# Simulated properties of K2NaCa6Ta6Tl2CuO24, polymorph S98 (part 1 of 3)

The nominal charges in K2NaCa6Ta6Tl2CuO24 are K +1, Na +1, Ca +2, Ta +5, Tl +1, Cu +1 and O -2. A structure search gave the polymorphs and their orderings their names. “The learned potential” is the interatomic potential of that search. PET-MAD and PET-OMat are open learned potentials, and are named wherever they're used. Our DFT code, like VASP, is a plane-wave DFT code. These logs supplement a report on the compound, whose other calculations supply the inputs that aren't derived here.

S98, an ordered state, as relaxed in r²SCAN+rVV10 with no U, in fractional coordinates:
P1; a 6.717, b 9.801, c 9.849, α 119.5, β 90.5, γ 90.0
K 0.159 0.335 0.663
K 0.929 0.019 0.016
Na 0.176 0.313 0.979
Ca 0.662 0.338 0.661
Ca 0.427 0.000 0.997
Ca 0.915 0.656 0.989
Ca 0.166 0.674 0.679
Ca 0.914 0.020 0.669
Ca 0.168 0.014 0.326
Ta 0.408 0.018 0.686
Ta 0.672 0.669 0.693
Ta 0.678 0.018 0.340
Ta 0.436 0.304 0.326
Ta 0.409 0.671 0.984
Ta 0.674 0.311 0.971
Tl 0.293 0.651 0.315
Tl 0.767 0.643 0.341
Cu 0.027 0.390 0.289
O 0.439 0.553 0.753
O 0.448 0.247 0.791
O 0.449 0.196 0.453
O 0.210 0.560 0.022
O 0.871 0.288 0.822
O 0.879 0.551 0.726
O 0.206 0.980 0.537
O 0.218 0.451 0.444
O 0.878 0.157 0.471
O 0.873 0.777 0.647
O 0.879 0.871 0.224
O 0.878 0.341 0.116
O 0.616 0.482 0.483
O 0.618 0.975 0.518
O 0.623 0.531 0.005
O 0.476 0.344 0.147
O 0.455 0.852 0.199
O 0.458 0.803 0.665
O 0.206 0.042 0.833
O 0.646 0.789 0.923
O 0.646 0.080 0.865
O 0.205 0.792 0.950
O 0.641 0.125 0.215
O 0.228 0.157 0.206
K has 8 or 9 O at 2.59–3.13 Å; Na has 6 O at 2.26–2.52 Å; Ca has 6 or 7 O at 2.25–2.76 Å; Ta has 6 O at 1.87–2.22 Å; Tl has 5 or 7 O at 2.63–3.24 Å (uncounted ones from 3.19); Cu has 2 O at 1.82–1.84 Å.
By those neighbours, no two K share an anion; no two Na share an anion; the Ca polyhedra share corners and edges with one another and form a three-dimensional network; the Ta polyhedra share corners and edges with one another and form sheets; the Tl polyhedra share corners with one another and form isolated groups; no two Cu share an anion. All the bonds between cations and anions together form a three-dimensional network.

A calculation below may use another cell or other axes, or relax the structure again.

## Charges and bonding of K2NaCa6Ta6Tl2CuO24 in polymorph S98

It is one ordered structure, in space group P1.

Bader's analysis divides space at the surfaces across which the electron density has no gradient, so that each nucleus has a basin. The basins were found in the density of all electrons, rebuilt from the projector-augmented waves, with the weights of Yu and Trinkle in critic2. The smooth valence density was then added up in them, since a grid can't resolve the cusps at the nuclei.

The cell has 42 atoms, and these vectors in Å, which fix the axes x, y and z and all fractional coordinates: a₁ = (6.7174, 0.0044, -0.0058); a₂ = (-0.0114, 9.8008, -0.0012); a₃ = (-0.0688, -4.8554, 8.5691). The density is that of r²SCAN+rVV10 in VASP at 600 eV, on a 3×2×2 mesh of k-points, and is tabulated on a grid of 120×180×180 points.

```
       N       E                     dE             d eps       ncg     rms          rms(c)
DAV:   1    -0.772761127495E+03   -0.77276E+03   -0.29169E+01  4592   0.339E+01    0.936E+01
DAV:   2    -0.770424710120E+03    0.23364E+01   -0.20853E+01  4640   0.411E+01    0.597E+01
DAV:   3    -0.772388044994E+03   -0.19633E+01   -0.27027E+01  4280   0.240E+01    0.340E+01
DAV:   4    -0.769793393956E+03    0.25947E+01   -0.66223E+00  4024   0.284E+01    0.531E+00
DAV:   5    -0.769965006626E+03   -0.17161E+00   -0.19423E+00  5584   0.376E+00    0.692E+00
DAV:   6    -0.769974415596E+03   -0.94090E-02   -0.11111E-01  5456   0.141E+00    0.534E+00
DAV:   7    -0.769970465325E+03    0.39503E-02   -0.60421E-02  5416   0.117E+00    0.451E+00
DAV:   8    -0.769987594104E+03   -0.17129E-01   -0.89162E-02  5080   0.193E+00    0.619E+00
DAV:   9    -0.769983246834E+03    0.43473E-02   -0.22504E-02  5536   0.585E-01    0.686E+00
DAV:  10    -0.769975595845E+03    0.76510E-02   -0.47341E-03  5896   0.421E-01    0.585E+00
DAV:  11    -0.769969926902E+03    0.56689E-02   -0.36656E-03  5440   0.347E-01    0.466E+00
DAV:  12    -0.769966722573E+03    0.32043E-02   -0.22076E-03  5016   0.241E-01    0.399E+00
DAV:  13    -0.769963673469E+03    0.30491E-02   -0.20662E-03  5080   0.261E-01    0.300E+00
DAV:  14    -0.769960845409E+03    0.28281E-02   -0.43244E-03  5232   0.365E-01    0.208E+00
DAV:  15    -0.769960227507E+03    0.61790E-03   -0.15935E-03  4768   0.160E-01    0.142E+00
DAV:  16    -0.769960077176E+03    0.15033E-03   -0.42141E-04  4008   0.729E-02    0.119E+00
DAV:  17    -0.769959560608E+03    0.51657E-03   -0.61855E-04  4216   0.158E-01    0.735E-01
DAV:  18    -0.769959357251E+03    0.20336E-03   -0.96610E-04  5320   0.150E-01    0.286E-01
DAV:  19    -0.769959357042E+03    0.20872E-06   -0.13862E-04  3952   0.464E-02    0.175E-01
DAV:  20    -0.769959360183E+03   -0.31402E-05   -0.16443E-05  2568   0.259E-02
   1 F= -.76995936E+03 E0= -.76995936E+03  d E =-.156003E-44
```

This is critic2's table, with the atoms in order of atomic number. Volumes are in bohr³, each of 0.14818 Å³. The last column has the valence electrons in each basin, and the columns cp, ncp and mult, which label the sites, aren't used. Nor are Pop and Lap, the sums of the whole density and its Laplacian, which the cusps spoil.

```
* Integrated atomic properties
# Integrable properties 1 to 4
# Id   cp   ncp   Name  Z   mult     Volume            Pop             Lap          electrons
  1    1    1      O    8   --   8.40025832E+01  9.32660752E+00 -1.77454652E+00  7.33580255E+00
  2    2    2      O    8   --   8.80887663E+01  9.31625742E+00  6.64705663E-02  7.31941934E+00
  3    3    3      O    8   --   8.40184729E+01  9.34376099E+00  8.10363440E+00  7.34060596E+00
  4    4    4      O    8   --   1.01478808E+02  9.31092512E+00 -6.54307406E-01  7.26291977E+00
  5    5    5      O    8   --   9.56090033E+01  9.31908626E+00 -1.66622693E+00  7.31966504E+00
  6    6    6      O    8   --   9.47932715E+01  9.31838452E+00  6.52709132E-01  7.33250953E+00
  7    7    7      O    8   --   1.00051837E+02  9.28813440E+00 -1.20118095E+00  7.29296010E+00
  8    8    8      O    8   --   9.16552825E+01  9.28146259E+00  1.13208760E+00  7.24734940E+00
  9    9    9      O    8   --   1.01831191E+02  9.27911922E+00 -4.14112149E-01  7.28439860E+00
  10   10   10     O    8   --   9.99603362E+01  9.28925410E+00 -1.02934336E-01  7.29355702E+00
  11   11   11     O    8   --   1.03248794E+02  9.28899979E+00 -3.21065775E+00  7.30216964E+00
  12   12   12     O    8   --   9.16743967E+01  9.20643067E+00  3.81758901E-02  7.20986972E+00
  13   13   13     O    8   --   9.54848386E+01  9.32431270E+00  5.92547197E-01  7.27697217E+00
  14   14   14     O    8   --   9.19488205E+01  9.33285112E+00  1.05780377E+01  7.33017352E+00
  15   15   15     O    8   --   9.23568228E+01  9.33734712E+00  9.24011770E+00  7.33555484E+00
  16   16   16     O    8   --   9.48323864E+01  9.32094522E+00  1.35567572E+01  7.31088975E+00
  17   17   17     O    8   --   9.31151253E+01  9.32364347E+00  2.44061290E+00  7.33169601E+00
  18   18   18     O    8   --   9.13344255E+01  9.35014019E+00  1.13758217E+01  7.33394593E+00
  19   19   19     O    8   --   9.91471465E+01  9.32270288E+00  1.18239103E+00  7.32417151E+00
  20   20   20     O    8   --   8.56701489E+01  9.33186660E+00 -9.59075639E-01  7.33296085E+00
  21   21   21     O    8   --   8.50453472E+01  9.32027447E+00  1.64819070E+00  7.33346861E+00
  22   22   22     O    8   --   9.57210429E+01  9.33438803E+00  1.96585058E+00  7.34514954E+00
  23   23   23     O    8   --   8.94695839E+01  9.29753622E+00  5.62768813E+00  7.28791657E+00
  24   24   24     O    8   --   9.22648046E+01  9.30715392E+00 -6.63595480E-01  7.30669487E+00
  25   25   25     Na   11  --   5.27065657E+01  1.02078748E+01 -2.92343744E+00  6.13343139E+00
  26   26   26     K    19  --   1.09431146E+02  1.86170271E+01  3.12256819E+00  8.18037300E+00
  27   27   27     K    19  --   1.09470090E+02  1.77840510E+01 -3.37461915E+00  8.17919510E+00
  28   28   28     Ca   20  --   7.42834998E+01  1.82545241E+01  8.26869495E-01  8.43117883E+00
  29   29   29     Ca   20  --   7.41760137E+01  1.82974116E+01 -2.08266228E+00  8.43462530E+00
  30   30   30     Ca   20  --   7.93254323E+01  1.90681204E+01  1.81129475E+00  8.41144068E+00
  31   31   31     Ca   20  --   7.99164817E+01  1.89267497E+01 -3.31196983E+00  8.40520470E+00
  32   32   32     Ca   20  --   7.90173352E+01  1.80274760E+01  5.22309493E-01  8.40901321E+00
  33   33   33     Ca   20  --   7.96115040E+01  1.82580888E+01  2.00262979E+00  8.40780405E+00
  34   34   34     Cu   29  --   9.96567964E+01  2.92974020E+01  6.52402453E-01  1.03151544E+01
  35   35   35     Ta   73  --   6.38072798E+01  6.90024976E+01 -8.21822779E+00  1.01093426E+01
  36   36   36     Ta   73  --   6.32207615E+01  6.71110586E+01  9.39850009E-01  1.01074577E+01
  37   37   37     Ta   73  --   6.41095720E+01  6.83116489E+01 -1.64240392E+01  1.01071600E+01
  38   38   38     Ta   73  --   6.34126415E+01  6.83447758E+01 -2.36054531E+01  1.00815582E+01
  39   39   39     Ta   73  --   6.35378750E+01  7.04536598E+01 -9.42460552E-01  1.01145296E+01
  40   40   40     Ta   73  --   6.38278717E+01  6.93992317E+01 -8.80180074E+00  1.01012238E+01
  41   41   41     Tl   81  --   1.73455624E+02  7.89503087E+01 -4.17020727E-01  1.43348291E+01
  42   42   42     Tl   81  --   1.71020092E+02  7.88615311E+01  2.66931138E+00  1.43456563E+01
------------------------------------------------------------------------------------------------
  Sum                            3.80678982E+03  9.80645022E+02 -4.69984052E-11  3.47999999E+02
```

critic2 took 17.3 s, reading the grids included, with 16 threads (AMD EPYC).

The basins hold 348.000 of the cell's 348 valence electrons, and fill 564.11 of its 564.11 Å³. An atom's charge is the valence count that the calculation gives it, less the electrons N in its basin. Its radius is that of a sphere of the basin's volume.

| Site | Atoms | Fractional position | Valence | N | Charge (e) | Volume (Å³) | Radius (Å) |
| --- | --- | --- | --- | --- | --- | --- | --- |
| K1 | 1 | 0.159 0.335 0.663 | 9 | 8.180 | +0.820 | 16.22 | 1.57 |
| K2 | 1 | 0.929 0.019 0.016 | 9 | 8.179 | +0.821 | 16.22 | 1.57 |
| Na | 1 | 0.176 0.313 0.979 | 7 | 6.133 | +0.867 | 7.81 | 1.23 |
| Ca1 | 1 | 0.662 0.338 0.661 | 10 | 8.431 | +1.569 | 11.01 | 1.38 |
| Ca2 | 1 | 0.427 0.000 0.997 | 10 | 8.435 | +1.565 | 10.99 | 1.38 |
| Ca3 | 1 | 0.915 0.656 0.989 | 10 | 8.411 | +1.589 | 11.75 | 1.41 |
| Ca4 | 1 | 0.166 0.674 0.679 | 10 | 8.405 | +1.595 | 11.84 | 1.41 |
| Ca5 | 1 | 0.914 0.020 0.669 | 10 | 8.409 | +1.591 | 11.71 | 1.41 |
| Ca6 | 1 | 0.168 0.014 0.326 | 10 | 8.408 | +1.592 | 11.80 | 1.41 |
| Ta1 | 1 | 0.408 0.018 0.686 | 13 | 10.109 | +2.891 | 9.46 | 1.31 |
| Ta2 | 1 | 0.672 0.669 0.693 | 13 | 10.107 | +2.893 | 9.37 | 1.31 |
| Ta3 | 1 | 0.678 0.018 0.340 | 13 | 10.107 | +2.893 | 9.50 | 1.31 |
| Ta4 | 1 | 0.436 0.304 0.326 | 13 | 10.082 | +2.918 | 9.40 | 1.31 |
| Ta5 | 1 | 0.409 0.671 0.984 | 13 | 10.114 | +2.886 | 9.42 | 1.31 |
| Ta6 | 1 | 0.674 0.311 0.971 | 13 | 10.101 | +2.899 | 9.46 | 1.31 |
| Tl1 | 1 | 0.293 0.651 0.315 | 15 | 14.335 | +0.665 | 25.70 | 1.83 |
| Tl2 | 1 | 0.767 0.643 0.341 | 15 | 14.346 | +0.654 | 25.34 | 1.82 |
| Cu | 1 | 0.027 0.390 0.289 | 11 | 10.315 | +0.685 | 14.77 | 1.52 |
| O1 | 1 | 0.439 0.553 0.753 | 6 | 7.336 | -1.336 | 12.45 | 1.44 |
| O2 | 1 | 0.448 0.247 0.791 | 6 | 7.319 | -1.319 | 13.05 | 1.46 |
| O3 | 1 | 0.449 0.196 0.453 | 6 | 7.341 | -1.341 | 12.45 | 1.44 |
| O4 | 1 | 0.210 0.560 0.022 | 6 | 7.263 | -1.263 | 15.04 | 1.53 |
| O5 | 1 | 0.871 0.288 0.822 | 6 | 7.320 | -1.320 | 14.17 | 1.50 |
| O6 | 1 | 0.879 0.551 0.726 | 6 | 7.332 | -1.332 | 14.05 | 1.50 |
| O7 | 1 | 0.206 0.980 0.537 | 6 | 7.293 | -1.293 | 14.83 | 1.52 |
| O8 | 1 | 0.218 0.451 0.444 | 6 | 7.247 | -1.247 | 13.58 | 1.48 |
| O9 | 1 | 0.878 0.157 0.471 | 6 | 7.284 | -1.284 | 15.09 | 1.53 |
| O10 | 1 | 0.873 0.777 0.647 | 6 | 7.294 | -1.294 | 14.81 | 1.52 |
| O11 | 1 | 0.879 0.871 0.224 | 6 | 7.302 | -1.302 | 15.30 | 1.54 |
| O12 | 1 | 0.878 0.341 0.116 | 6 | 7.210 | -1.210 | 13.58 | 1.48 |
| O13 | 1 | 0.616 0.482 0.483 | 6 | 7.277 | -1.277 | 14.15 | 1.50 |
| O14 | 1 | 0.618 0.975 0.518 | 6 | 7.330 | -1.330 | 13.63 | 1.48 |
| O15 | 1 | 0.623 0.531 0.005 | 6 | 7.336 | -1.336 | 13.69 | 1.48 |
| O16 | 1 | 0.476 0.344 0.147 | 6 | 7.311 | -1.311 | 14.05 | 1.50 |
| O17 | 1 | 0.455 0.852 0.199 | 6 | 7.332 | -1.332 | 13.80 | 1.49 |
| O18 | 1 | 0.458 0.803 0.665 | 6 | 7.334 | -1.334 | 13.53 | 1.48 |
| O19 | 1 | 0.206 0.042 0.833 | 6 | 7.324 | -1.324 | 14.69 | 1.52 |
| O20 | 1 | 0.646 0.789 0.923 | 6 | 7.333 | -1.333 | 12.69 | 1.45 |
| O21 | 1 | 0.646 0.080 0.865 | 6 | 7.333 | -1.333 | 12.60 | 1.44 |
| O22 | 1 | 0.205 0.792 0.950 | 6 | 7.345 | -1.345 | 14.18 | 1.50 |
| O23 | 1 | 0.641 0.125 0.215 | 6 | 7.288 | -1.288 | 13.26 | 1.47 |
| O24 | 1 | 0.228 0.157 0.206 | 6 | 7.307 | -1.307 | 13.67 | 1.48 |

For an error bar the charges were found again in r²SCAN with lighter settings: 500 eV, a 2×2×2 mesh, a grid of 96×144×144 points and no rVV10.

```
* Integrated atomic properties
# Integrable properties 1 to 4
# Id   cp   ncp   Name  Z   mult     Volume            Pop             Lap          electrons
  1    1    1      O    8   --   8.39201260E+01  9.33732539E+00 -4.35784545E+00  7.33562702E+00
  2    2    2      O    8   --   8.80081436E+01  9.36036535E+00  5.45365131E-01  7.31906942E+00
  3    3    3      O    8   --   8.39324233E+01  9.40783294E+00 -5.05234554E+00  7.34051860E+00
  4    4    4      O    8   --   1.01392450E+02  9.27318467E+00 -2.41969174E+00  7.26213021E+00
  5    5    5      O    8   --   9.54834119E+01  9.28916993E+00  1.50192554E+00  7.31847526E+00
  6    6    6      O    8   --   9.46522894E+01  9.29484405E+00 -4.77268361E-02  7.33172079E+00
  7    7    7      O    8   --   9.99475304E+01  9.31298209E+00 -1.43493749E+01  7.29248605E+00
  8    8    8      O    8   --   9.15891800E+01  9.40812891E+00  9.13112293E-01  7.24531470E+00
  9    9    9      O    8   --   1.01739882E+02  9.27471409E+00 -8.81588834E-02  7.28323824E+00
  10   10   10     O    8   --   9.98606675E+01  9.31797341E+00 -4.90550322E-01  7.29329878E+00
  11   11   11     O    8   --   1.03161908E+02  9.27306590E+00  1.03956082E+00  7.30130855E+00
  12   12   12     O    8   --   9.15329236E+01  9.20716969E+00  1.96220789E-01  7.20705819E+00
  13   13   13     O    8   --   9.55383340E+01  9.28410757E+00 -1.62021229E+00  7.27734846E+00
  14   14   14     O    8   --   9.19277924E+01  9.30197850E+00  7.32224479E+00  7.33011448E+00
  15   15   15     O    8   --   9.23120372E+01  9.32884254E+00  1.03619162E+01  7.33517927E+00
  16   16   16     O    8   --   9.47583007E+01  9.28678378E+00  2.12768641E+01  7.31021132E+00
  17   17   17     O    8   --   9.30649406E+01  9.32802292E+00  1.75468758E+00  7.33162036E+00
  18   18   18     O    8   --   9.12703793E+01  9.38277144E+00  1.21054032E+01  7.33358968E+00
  19   19   19     O    8   --   9.90753323E+01  9.37396138E+00  5.25334469E-01  7.32348620E+00
  20   20   20     O    8   --   8.55856566E+01  9.35328536E+00 -7.87314837E-01  7.33243668E+00
  21   21   21     O    8   --   8.49765441E+01  9.34602782E+00  3.09660192E+00  7.33321087E+00
  22   22   22     O    8   --   9.56325354E+01  9.35489127E+00 -7.06465480E-01  7.34442895E+00
  23   23   23     O    8   --   8.94637459E+01  9.28799972E+00 -8.81445313E+00  7.28819874E+00
  24   24   24     O    8   --   9.21577618E+01  9.33262662E+00 -1.52813166E+01  7.30591903E+00
  25   25   25     Na   11  --   5.28157896E+01  1.06134170E+01  3.96680648E+00  6.13342255E+00
  26   26   26     K    19  --   1.09385140E+02  1.79235103E+01 -6.14661088E+00  8.17921842E+00
  27   27   27     K    19  --   1.09465532E+02  1.78425087E+01 -2.79883151E+00  8.17818771E+00
  28   28   28     Ca   20  --   7.44214663E+01  1.76961630E+01 -1.04706367E+00  8.43119039E+00
  29   29   29     Ca   20  --   7.43093782E+01  1.83291357E+01  1.55500852E+00  8.43444079E+00
  30   30   30     Ca   20  --   7.94395018E+01  1.80987091E+01  5.93908357E-01  8.41094673E+00
  31   31   31     Ca   20  --   8.00345566E+01  1.96985701E+01  3.54774003E+00  8.40476635E+00
  32   32   32     Ca   20  --   7.91131712E+01  1.80658902E+01  1.48853431E+00  8.40834725E+00
  33   33   33     Ca   20  --   7.97284232E+01  2.22319262E+01  2.64708936E+01  8.40696832E+00
  34   34   34     Cu   29  --   9.94779024E+01  2.69949779E+01 -6.28182777E-01  1.03111601E+01
  35   35   35     Ta   73  --   6.39765423E+01  6.93728040E+01 -9.19210796E+00  1.01120929E+01
  36   36   36     Ta   73  --   6.34005311E+01  6.42401165E+01 -1.09887328E-01  1.01105056E+01
  37   37   37     Ta   73  --   6.42981165E+01  6.90642670E+01 -1.23664511E+00  1.01102576E+01
  38   38   38     Ta   73  --   6.35712375E+01  7.72951021E+01 -1.73839942E+01  1.00833610E+01
  39   39   39     Ta   73  --   6.37207144E+01  6.77290439E+01  1.27427496E+00  1.01176117E+01
  40   40   40     Ta   73  --   6.40127548E+01  6.88979537E+01 -1.11102486E+01  1.01038168E+01
  41   41   41     Tl   81  --   1.73539356E+02  7.61298510E+01  5.62742748E+00  1.43383233E+01
  42   42   42     Tl   81  --   1.71095407E+02  7.44910031E+01 -1.49480255E+00  1.43493903E+01
------------------------------------------------------------------------------------------------
  Sum                            3.80678982E+03  9.78433005E+02 -3.39128725E-12  3.47999998E+02
```

critic2 took 9.1 s, reading the grids included, with 16 threads (AMD EPYC).

Then they were found with those settings in the hybrid HSE06.

```
       N       E                     dE             d eps       ncg     rms          rms(c)
DAV:   1    -0.440228727500E+03   -0.44023E+03   -0.97958E+00  4404   0.144E+01    0.226E+02
DAV:   2    -0.440315182407E+03   -0.86455E-01   -0.11384E+00  5004   0.833E+00    0.235E+02
DAV:   3    -0.440311909194E+03    0.32732E-02   -0.27666E-01  5604   0.225E+00    0.226E+02
DAV:   4    -0.440307466744E+03    0.44425E-02   -0.53017E-02  4436   0.131E+00    0.187E+02
DAV:   5    -0.440308932413E+03   -0.14657E-02   -0.22568E-02  4156   0.535E-01    0.155E+02
DAV:   6    -0.440310940201E+03   -0.20078E-02   -0.48269E-03  2432   0.379E-01    0.122E+02
DAV:   7    -0.440312533422E+03   -0.15932E-02   -0.37745E-03  2328   0.323E-01    0.967E+01
DAV:   8    -0.440313780458E+03   -0.12470E-02   -0.25812E-03  2240   0.321E-01    0.766E+01
DAV:   9    -0.440314696760E+03   -0.91630E-03   -0.20631E-03  2068   0.297E-01    0.614E+01
DAV:  10    -0.440315355564E+03   -0.65880E-03   -0.16836E-03  1948   0.289E-01    0.491E+01
DAV:  11    -0.440315860805E+03   -0.50524E-03   -0.16303E-03  1928   0.259E-01    0.398E+01
DAV:  12    -0.440316205385E+03   -0.34458E-03   -0.86811E-04  1812   0.254E-01    0.309E+01
DAV:  13    -0.440316440191E+03   -0.23481E-03   -0.77927E-04  1776   0.233E-01    0.244E+01
DAV:  14    -0.440316614476E+03   -0.17429E-03   -0.69280E-04  1768   0.232E-01
   1 F= -.44031661E+03 E0= -.44031661E+03  d E =-.101586E-85
```

```
* Integrated atomic properties
# Integrable properties 1 to 4
# Id   cp   ncp   Name  Z   mult     Volume            Pop             Lap          electrons
  1    1    1      O    8   --   8.40550056E+01  9.35531660E+00 -4.17345595E+00  7.35301624E+00
  2    2    2      O    8   --   8.81263468E+01  9.37811959E+00  4.64390252E-01  7.33621690E+00
  3    3    3      O    8   --   8.40830698E+01  9.42609232E+00 -6.96080700E+00  7.35845005E+00
  4    4    4      O    8   --   1.01707919E+02  9.29207791E+00 -2.66618872E+00  7.28059773E+00
  5    5    5      O    8   --   9.56513675E+01  9.30664019E+00  1.24940846E+00  7.33551174E+00
  6    6    6      O    8   --   9.48803976E+01  9.31305505E+00 -5.59608758E-02  7.34934744E+00
  7    7    7      O    8   --   1.00326303E+02  9.33451165E+00 -1.37392387E+01  7.31349144E+00
  8    8    8      O    8   --   9.20976311E+01  9.42710671E+00  1.65282244E+00  7.26384766E+00
  9    9    9      O    8   --   1.02102482E+02  9.29268221E+00 -1.29026193E-01  7.30057433E+00
  10   10   10     O    8   --   1.00251905E+02  9.33874637E+00 -5.69438902E-01  7.31367587E+00
  11   11   11     O    8   --   1.03551882E+02  9.29458371E+00  1.54713707E+00  7.32241335E+00
  12   12   12     O    8   --   9.19417296E+01  9.22301614E+00  2.08248783E-01  7.22236137E+00
  13   13   13     O    8   --   9.60474156E+01  9.30681204E+00 -1.35247050E+00  7.29975206E+00
  14   14   14     O    8   --   9.22312456E+01  9.32361080E+00  7.61126958E+00  7.35128483E+00
  15   15   15     O    8   --   9.25904667E+01  9.34932662E+00  1.01285612E+01  7.35533520E+00
  16   16   16     O    8   --   9.51467736E+01  9.30791077E+00  1.98233547E+01  7.33118301E+00
  17   17   17     O    8   --   9.33540289E+01  9.34865003E+00  1.68781935E+00  7.35187186E+00
  18   18   18     O    8   --   9.15389473E+01  9.40307873E+00  1.19372437E+01  7.35347355E+00
  19   19   19     O    8   --   9.92233422E+01  9.39016270E+00  6.91815435E-01  7.33903211E+00
  20   20   20     O    8   --   8.57403094E+01  9.37165790E+00 -7.10842212E-01  7.35031674E+00
  21   21   21     O    8   --   8.51362019E+01  9.36399781E+00  3.10782932E+00  7.35082305E+00
  22   22   22     O    8   --   9.58286096E+01  9.37270686E+00 -5.28770320E-01  7.36168025E+00
  23   23   23     O    8   --   8.97299874E+01  9.30705835E+00 -8.66068996E+00  7.30660674E+00
  24   24   24     O    8   --   9.24628855E+01  9.35113823E+00 -1.48623871E+01  7.32407336E+00
  25   25   25     Na   11  --   5.29909964E+01  1.06140383E+01  3.74888540E+00  6.13412874E+00
  26   26   26     K    19  --   1.09370352E+02  1.79184219E+01 -5.94653079E+00  8.17481983E+00
  27   27   27     K    19  --   1.09485935E+02  1.78373468E+01 -2.71058837E+00  8.17389798E+00
  28   28   28     Ca   20  --   7.40640002E+01  1.76778969E+01 -6.68457902E-01  8.41366493E+00
  29   29   29     Ca   20  --   7.39535772E+01  1.83106522E+01  1.25578518E+00  8.41673990E+00
  30   30   30     Ca   20  --   7.91124343E+01  1.80809265E+01  5.58957052E-01  8.39407089E+00
  31   31   31     Ca   20  --   7.97118751E+01  1.96808693E+01  3.50945859E+00  8.38789817E+00
  32   32   32     Ca   20  --   7.87765935E+01  1.80478867E+01  1.73901323E+00  8.39119855E+00
  33   33   33     Ca   20  --   7.94087488E+01  2.22145858E+01  2.56380928E+01  8.39021533E+00
  34   34   34     Cu   29  --   9.85946629E+01  2.70177647E+01 -3.88088340E-01  1.03343765E+01
  35   35   35     Ta   73  --   6.36435564E+01  6.93262680E+01 -9.32204490E+00  1.00657389E+01
  36   36   36     Ta   73  --   6.30672061E+01  6.41927116E+01 -1.66993463E-01  1.00634306E+01
  37   37   37     Ta   73  --   6.39641730E+01  6.90183049E+01 -1.45927536E+00  1.00644730E+01
  38   38   38     Ta   73  --   6.32000007E+01  7.72456698E+01 -1.44344748E+01  1.00344747E+01
  39   39   39     Ta   73  --   6.33995362E+01  6.76824136E+01  1.32352227E+00  1.00712522E+01
  40   40   40     Ta   73  --   6.36367596E+01  6.88485948E+01 -1.10766793E+01  1.00548877E+01
  41   41   41     Tl   81  --   1.72532758E+02  7.60907965E+01  4.71120230E+00  1.43002541E+01
  42   42   42     Tl   81  --   1.70070400E+02  7.44503792E+01 -2.01240757E+00  1.43095387E+01
------------------------------------------------------------------------------------------------
  Sum                            3.80678982E+03  9.78433587E+02  1.08535403E-12  3.47999998E+02
```

The error bar is the root of the sum of the squares of the two changes in each element's mean. It covers the settings and the choice between these two functionals, and not the choice of how to divide space.

| Element | First run (e) | Lighter settings (e) | HSE06 (e) | ± |
| --- | --- | --- | --- | --- |
| K | +0.820 | +0.821 | +0.826 | 0.004 |
| Na | +0.867 | +0.867 | +0.866 | 0.001 |
| Ca | +1.583 | +1.584 | +1.601 | 0.017 |
| Ta | +2.896 | +2.894 | +2.941 | 0.047 |
| Tl | +0.660 | +0.656 | +0.695 | 0.039 |
| Cu | +0.685 | +0.689 | +0.666 | 0.024 |
| O | -1.308 | -1.307 | -1.326 | 0.019 |

Hirshfeld's rule divides space otherwise. It shares the density at each point among the atoms in proportion to their free, neutral densities, and usually gives smaller charges. Here it was applied to the smooth valence density of the first run.

```
* Integrated atomic properties
# Integrable properties 1 to 4
# Id   cp   ncp   Name  Z   mult     Volume            Pop             Lap          electrons
  1    1    1      O    8   --   5.14477941E+01  8.31792824E+00 -2.71530294E+00  6.32178668E+00
  2    2    2      O    8   --   5.34577752E+01  8.32757847E+00 -2.62758772E+00  6.32463285E+00
  3    3    3      O    8   --   5.15277453E+01  8.33792119E+00 -2.70428042E+00  6.32962703E+00
  4    4    4      O    8   --   5.92247945E+01  8.40451782E+00 -2.33126659E+00  6.34876983E+00
  5    5    5      O    8   --   5.62871482E+01  8.35299291E+00 -2.54864001E+00  6.34840844E+00
  6    6    6      O    8   --   5.55178318E+01  8.34251347E+00 -2.60367053E+00  6.35216272E+00
  7    7    7      O    8   --   5.72527664E+01  8.34562853E+00 -2.48331611E+00  6.34388083E+00
  8    8    8      O    8   --   5.55017995E+01  8.37914648E+00 -2.23603107E+00  6.33836612E+00
  9    9    9      O    8   --   5.85858256E+01  8.33506725E+00 -2.49936267E+00  6.33420965E+00
  10   10   10     O    8   --   5.71596416E+01  8.34423007E+00 -2.49680912E+00  6.34207401E+00
  11   11   11     O    8   --   5.83122034E+01  8.34333951E+00 -2.47853890E+00  6.35023320E+00
  12   12   12     O    8   --   5.61251700E+01  8.33537375E+00 -2.07952145E+00  6.32898719E+00
  13   13   13     O    8   --   5.57818608E+01  8.35792906E+00 -2.58156226E+00  6.30251040E+00
  14   14   14     O    8   --   5.38193486E+01  8.32537958E+00 -2.68820992E+00  6.31608857E+00
  15   15   15     O    8   --   5.37181882E+01  8.32159254E+00 -2.71023681E+00  6.31320857E+00
  16   16   16     O    8   --   5.58808193E+01  8.34027919E+00 -2.58564648E+00  6.32306116E+00
  17   17   17     O    8   --   5.40071860E+01  8.30805264E+00 -2.71060554E+00  6.30966285E+00
  18   18   18     O    8   --   5.33186283E+01  8.33149235E+00 -2.72329558E+00  6.30865892E+00
  19   19   19     O    8   --   5.74711287E+01  8.35344819E+00 -2.52900652E+00  6.34988165E+00
  20   20   20     O    8   --   5.19831427E+01  8.32084008E+00 -2.71747736E+00  6.31663203E+00
  21   21   21     O    8   --   5.18524893E+01  8.31325719E+00 -2.70259155E+00  6.32102633E+00
  22   22   22     O    8   --   5.53000923E+01  8.33039231E+00 -2.66790501E+00  6.33697660E+00
  23   23   23     O    8   --   5.43369370E+01  8.33870370E+00 -2.56502412E+00  6.32176801E+00
  24   24   24     O    8   --   5.55105707E+01  8.37170314E+00 -2.47007041E+00  6.36573689E+00
  25   25   25     Na   11  --   8.78246644E+01  1.08517931E+01  1.54436816E+00  6.77028130E+00
  26   26   26     K    19  --   1.30439476E+02  1.91034154E+01  1.55675460E+00  8.65879062E+00
  27   27   27     K    19  --   1.31084711E+02  1.82894591E+01  1.63101232E+00  8.67550129E+00
  28   28   28     Ca   20  --   1.31545139E+02  1.95564223E+01  4.02352593E+00  9.71046208E+00
  29   29   29     Ca   20  --   1.29155797E+02  1.96021855E+01  4.04819773E+00  9.71647117E+00
  30   30   30     Ca   20  --   1.46823517E+02  2.03464302E+01  3.84711640E+00  9.67246451E+00
  31   31   31     Ca   20  --   1.46987017E+02  2.02116633E+01  3.87577323E+00  9.67241140E+00
  32   32   32     Ca   20  --   1.45056203E+02  1.93080109E+01  3.89948016E+00  9.67178530E+00
  33   33   33     Ca   20  --   1.48298766E+02  1.95395030E+01  3.88777552E+00  9.67189477E+00
  34   34   34     Cu   29  --   1.09849747E+02  2.96561480E+01  3.98365369E-01  1.06827033E+01
  35   35   35     Ta   73  --   1.35217227E+02  7.11723528E+01  5.12385700E+00  1.23246815E+01
  36   36   36     Ta   73  --   1.33680147E+02  6.92884748E+01  5.14777608E+00  1.23303813E+01
  37   37   37     Ta   73  --   1.38149525E+02  7.04810874E+01  5.11351176E+00  1.23212750E+01
  38   38   38     Ta   73  --   1.36526750E+02  7.05597821E+01  5.38230976E+00  1.23357512E+01
  39   39   39     Ta   73  --   1.33693808E+02  7.26238346E+01  5.07012003E+00  1.23302761E+01
  40   40   40     Ta   73  --   1.36940797E+02  7.15890699E+01  5.27541036E+00  1.23338102E+01
  41   41   41     Tl   81  --   1.81726884E+02  7.91800421E+01  7.90454489E-01  1.45742251E+01
  42   42   42     Tl   81  --   1.80408752E+02  7.91060401E+01  8.40150168E-01  1.45984822E+01
------------------------------------------------------------------------------------------------
  Sum                            3.80678982E+03  9.80645022E+02 -8.76829720E-11  3.47999999E+02
```

critic2 took 51.6 s, reading the grids included, with 16 threads (AMD EPYC).

| Element | Valence | Mean N | Hirshfeld charge (e) | Bader charge (e) |
| --- | --- | --- | --- | --- |
| K | 9 | 8.667 | +0.333 | +0.820 |
| Na | 7 | 6.770 | +0.230 | +0.867 |
| Ca | 10 | 9.686 | +0.314 | +1.583 |
| Ta | 13 | 12.329 | +0.671 | +2.896 |
| Tl | 15 | 14.586 | +0.414 | +0.660 |
| Cu | 11 | 10.683 | +0.317 | +0.685 |
| O | 6 | 6.331 | -0.331 | -1.308 |

The nominal charges are oxidation states that were assumed with the composition, and not calculated, so they need not be this structure's. Against them the mean Bader charges are K +0.82 for +1 (82%), Na +0.87 for +1 (87%), Ca +1.58 for +2 (79%), Ta +2.90 for +5 (58%), Tl +0.66 for +1 (66%), Cu +0.68 for +1 (68%) and O -1.31 for -2 (65%).

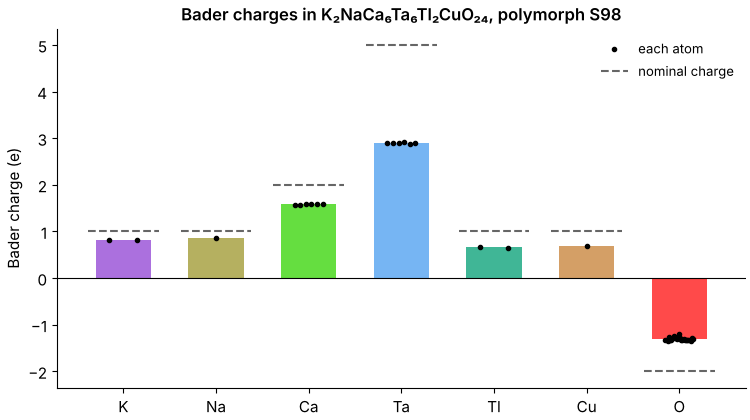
The Bader charge of each atom (dots) and each element's mean (bars), with the assumed nominal charges (dashed).

Neighbours are pairs with no third atom in the sphere that they span, and within 1.2 times either atom's nearest distance, with each distance scaled by the two covalent radii. A contact with under a fifth of the density of the densest one between the same elements is left out, as is one whose line dips twice. Along each pair's straight line the density of all electrons was interpolated, and its least value found. That lies close to the bond critical point of an unbent bond. It is low where closed shells touch, and higher where electrons are shared. Its place divides the distance into two radii.

| Pair | Distance (Å) | In the cell | Least density (e/Å³) | First radius (Å) | Second radius (Å) |
| --- | --- | --- | --- | --- | --- |
| Ta5–O4 | 1.875 | 1 | 1.185 | 0.99 | 0.88 |
| Ta1–O7 | 1.887 | 1 | 1.146 | 1.00 | 0.89 |
| Ta3–O9 | 1.887 | 1 | 1.159 | 1.00 | 0.89 |
| Ta3–O11 | 1.893 | 1 | 1.126 | 1.00 | 0.89 |
| Ta6–O12 | 1.894 | 1 | 1.084 | 1.00 | 0.89 |
| Ta2–O10 | 1.900 | 1 | 1.109 | 1.01 | 0.89 |
| Ta6–O5 | 1.914 | 1 | 1.082 | 1.01 | 0.90 |
| Ta1–O19 | 1.916 | 1 | 1.078 | 1.02 | 0.90 |
| Ta4–O24 | 1.929 | 1 | 1.050 | 1.02 | 0.91 |
| Ta2–O6 | 1.936 | 1 | 1.023 | 1.03 | 0.91 |
| Ta5–O22 | 1.944 | 1 | 1.007 | 1.03 | 0.91 |
| Ta1–O2 | 1.975 | 1 | 0.947 | 1.03 | 0.95 |
| Ta3–O23 | 1.980 | 1 | 0.929 | 1.03 | 0.95 |
| Ta6–O21 | 1.980 | 1 | 0.935 | 1.03 | 0.95 |
| Ta2–O20 | 1.984 | 1 | 0.927 | 1.03 | 0.95 |
| Ta4–O8 | 1.985 | 1 | 0.912 | 1.03 | 0.95 |
| Ta5–O1 | 1.994 | 1 | 0.904 | 1.04 | 0.96 |
| Ta5–O17 | 2.001 | 1 | 0.860 | 1.06 | 0.94 |
| Ta4–O3 | 2.007 | 1 | 0.878 | 1.04 | 0.96 |
| Ta4–O16 | 2.007 | 1 | 0.846 | 1.04 | 0.96 |
| Ta2–O13 | 2.008 | 1 | 0.845 | 1.06 | 0.94 |
| Ta6–O15 | 2.033 | 1 | 0.791 | 1.06 | 0.98 |
| Ta3–O14 | 2.037 | 1 | 0.786 | 1.06 | 0.98 |
| Ta1–O18 | 2.040 | 1 | 0.779 | 1.06 | 0.98 |
| Ta4–O13 | 2.046 | 1 | 0.757 | 1.08 | 0.96 |
| Ta2–O18 | 2.052 | 1 | 0.749 | 1.09 | 0.96 |
| Ta1–O14 | 2.067 | 1 | 0.723 | 1.07 | 0.99 |
| Ta5–O15 | 2.070 | 1 | 0.718 | 1.08 | 0.99 |
| Ta4–O23 | 2.078 | 1 | 0.723 | 1.08 | 1.00 |
| Ta6–O16 | 2.092 | 1 | 0.681 | 1.09 | 1.00 |
| Ta3–O17 | 2.131 | 1 | 0.619 | 1.11 | 1.02 |
| Ta6–O2 | 2.164 | 1 | 0.582 | 1.13 | 1.04 |
| Ta3–O3 | 2.186 | 1 | 0.555 | 1.14 | 1.05 |
| Ta2–O1 | 2.188 | 1 | 0.552 | 1.14 | 1.05 |
| Ta1–O21 | 2.216 | 1 | 0.516 | 1.15 | 1.06 |
| Ta5–O20 | 2.217 | 1 | 0.515 | 1.15 | 1.06 |
| Cu–O12 | 1.816 | 1 | 0.839 | 0.89 | 0.93 |
| Cu–O8 | 1.841 | 1 | 0.812 | 0.90 | 0.94 |
| Ca3–O11 | 2.250 | 1 | 0.335 | 1.12 | 1.12 |
| Ca6–O7 | 2.269 | 1 | 0.319 | 1.13 | 1.13 |
| Ca6–O24 | 2.276 | 1 | 0.322 | 1.14 | 1.14 |
| Ca3–O6 | 2.277 | 1 | 0.322 | 1.14 | 1.14 |
| Ca3–O4 | 2.282 | 1 | 0.314 | 1.14 | 1.14 |
| Ca5–O7 | 2.288 | 1 | 0.311 | 1.14 | 1.14 |
| Ca4–O8 | 2.300 | 1 | 0.299 | 1.15 | 1.15 |
| Ca4–O10 | 2.304 | 1 | 0.299 | 1.15 | 1.15 |
| Ca5–O10 | 2.304 | 1 | 0.292 | 1.15 | 1.15 |
| Ca1–O3 | 2.305 | 1 | 0.300 | 1.15 | 1.15 |
| Ca6–O11 | 2.305 | 1 | 0.299 | 1.15 | 1.15 |
| Ca2–O24 | 2.309 | 1 | 0.301 | 1.15 | 1.15 |
| Ca5–O5 | 2.311 | 1 | 0.295 | 1.16 | 1.16 |
| Ca1–O5 | 2.334 | 1 | 0.283 | 1.17 | 1.17 |
| Ca4–O22 | 2.339 | 1 | 0.277 | 1.17 | 1.17 |
| Ca2–O21 | 2.347 | 1 | 0.270 | 1.17 | 1.17 |
| Ca1–O9 | 2.349 | 1 | 0.271 | 1.17 | 1.17 |
| Ca2–O20 | 2.349 | 1 | 0.269 | 1.17 | 1.17 |
| Ca1–O6 | 2.358 | 1 | 0.267 | 1.18 | 1.18 |
| Ca2–O23 | 2.358 | 1 | 0.263 | 1.18 | 1.18 |
| Ca3–O15 | 2.365 | 1 | 0.259 | 1.18 | 1.18 |
| Ca2–O19 | 2.368 | 1 | 0.261 | 1.18 | 1.18 |
| Ca4–O18 | 2.374 | 1 | 0.254 | 1.19 | 1.19 |
| Ca2–O22 | 2.377 | 1 | 0.255 | 1.19 | 1.19 |
| Ca1–O1 | 2.378 | 1 | 0.253 | 1.19 | 1.19 |
| Ca5–O14 | 2.379 | 1 | 0.253 | 1.19 | 1.19 |
| Ca1–O2 | 2.380 | 1 | 0.249 | 1.19 | 1.19 |
| Ca6–O9 | 2.423 | 1 | 0.225 | 1.21 | 1.21 |
| Ca6–O17 | 2.428 | 1 | 0.223 | 1.21 | 1.21 |
| Ca4–O6 | 2.438 | 1 | 0.218 | 1.22 | 1.22 |
| Ca6–O3 | 2.461 | 1 | 0.207 | 1.23 | 1.23 |
| Ca5–O19 | 2.469 | 1 | 0.203 | 1.23 | 1.23 |
| Ca4–O1 | 2.473 | 1 | 0.202 | 1.24 | 1.24 |
| Ca3–O20 | 2.485 | 1 | 0.196 | 1.24 | 1.24 |
| Ca3–O22 | 2.494 | 1 | 0.192 | 1.25 | 1.25 |
| Ca5–O21 | 2.498 | 1 | 0.191 | 1.25 | 1.25 |
| Tl1–O4 | 2.627 | 1 | 0.225 | 1.39 | 1.23 |
| Tl2–Cu | 2.865 | 1 | 0.201 | 1.52 | 1.35 |
| Tl1–Cu | 3.026 | 1 | 0.151 | 1.60 | 1.42 |
| Na–O4 | 2.261 | 1 | 0.166 | 1.02 | 1.24 |
| Na–O19 | 2.321 | 1 | 0.148 | 1.04 | 1.28 |
| Na–O12 | 2.363 | 1 | 0.133 | 1.06 | 1.30 |
| K2–O23 | 2.592 | 1 | 0.157 | 1.32 | 1.27 |
| K2–O24 | 2.609 | 1 | 0.153 | 1.33 | 1.28 |
| K1–O9 | 2.620 | 1 | 0.150 | 1.34 | 1.28 |
| K1–O1 | 2.642 | 1 | 0.146 | 1.35 | 1.29 |
| K2–O21 | 2.653 | 1 | 0.141 | 1.35 | 1.30 |
| K1–O6 | 2.670 | 1 | 0.136 | 1.36 | 1.31 |
| K1–O2 | 2.670 | 1 | 0.135 | 1.36 | 1.31 |
| K1–O5 | 2.675 | 1 | 0.133 | 1.36 | 1.31 |
| K1–O3 | 2.682 | 1 | 0.133 | 1.37 | 1.31 |
| K2–O19 | 2.689 | 1 | 0.129 | 1.37 | 1.32 |
| K2–O22 | 2.726 | 1 | 0.120 | 1.39 | 1.34 |
| K2–O20 | 2.738 | 1 | 0.117 | 1.40 | 1.34 |
| K2–O12 | 2.824 | 1 | 0.096 | 1.44 | 1.38 |
| Tl1–Tl2 | 3.195 | 1 | 0.153 | 1.60 | 1.60 |
| Tl1–Tl2 | 3.550 | 1 | 0.086 | 1.77 | 1.77 |
| Na–Cu | 2.945 | 1 | 0.066 | 1.21 | 1.74 |
| K2–Cu | 3.344 | 1 | 0.051 | 1.61 | 1.74 |
| Ca4–Tl1 | 3.586 | 1 | 0.042 | 1.58 | 2.01 |
| Ca6–Tl1 | 3.602 | 1 | 0.041 | 1.58 | 2.02 |
| Ca3–Tl2 | 3.684 | 1 | 0.036 | 1.62 | 2.06 |
| Na–Tl1 | 3.424 | 1 | 0.038 | 1.37 | 2.05 |
| K1–Ca4 | 3.247 | 1 | 0.039 | 1.69 | 1.56 |
| K1–Ca6 | 3.256 | 1 | 0.038 | 1.69 | 1.56 |
| K1–Ca1 | 3.337 | 1 | 0.041 | 1.70 | 1.64 |
| K2–Ca2 | 3.352 | 1 | 0.041 | 1.71 | 1.64 |
| K2–Ca2 | 3.377 | 1 | 0.042 | 1.72 | 1.65 |
| K1–Ca1 | 3.381 | 1 | 0.041 | 1.72 | 1.66 |
| K2–Ca5 | 3.426 | 1 | 0.032 | 1.75 | 1.68 |
| K2–Ca3 | 3.434 | 1 | 0.032 | 1.75 | 1.68 |
| K1–Ca5 | 3.522 | 1 | 0.034 | 1.80 | 1.73 |
| K1–Na | 3.229 | 1 | 0.025 | 1.81 | 1.42 |
| K2–Na | 3.492 | 1 | 0.028 | 1.92 | 1.57 |

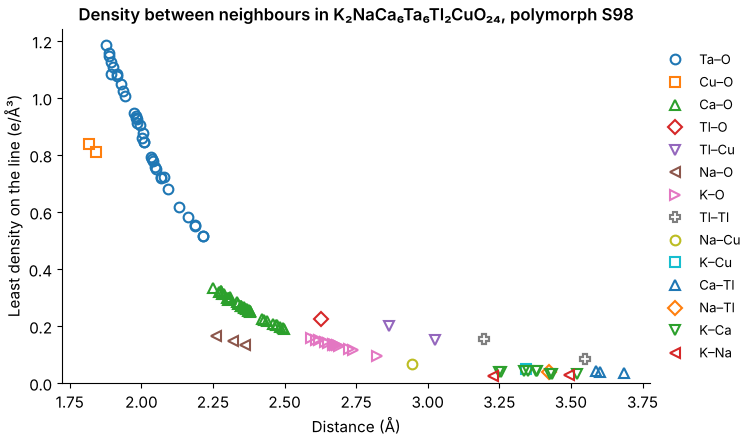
The least electron density on the straight line between each pair of neighbours, against their distance.

This is the density in e/Å³ along the densest contact of each pair of elements, against the share of the way from the first atom to the second.

| Share | Ta–O, 1.87 Å | Cu–O, 1.82 Å | Ca–O, 2.25 Å | Tl–O, 2.63 Å | Tl–Cu, 2.87 Å | Na–O, 2.26 Å | K–O, 2.59 Å | Tl–Tl, 3.20 Å | Na–Cu, 2.95 Å | K–Cu, 3.34 Å | Ca–Tl, 3.59 Å | Na–Tl, 3.42 Å | K–Ca, 3.38 Å | K–Na, 3.49 Å |
| --- | --- | --- | --- | --- | --- | --- | --- | --- | --- | --- | --- | --- | --- | --- |
| 0.15 | 118 | 42.2 | 7.97 | 26.5 | 20.7 | 12.1 | 5.21 | 15.3 | 5.55 | 3.81 | 4.12 | 3.16 | 3.78 | 3.61 |
| 0.20 | 35.5 | 23.7 | 5.34 | 11.7 | 8.75 | 5.12 | 3.65 | 5.79 | 1.74 | 2.17 | 1.76 | 0.827 | 2.12 | 1.92 |
| 0.25 | 14.2 | 11.2 | 3.67 | 5.21 | 3.59 | 2.1 | 2.36 | 2.18 | 0.562 | 0.991 | 0.628 | 0.234 | 0.957 | 0.828 |
| 0.30 | 7.37 | 5.04 | 2.17 | 2.32 | 1.55 | 0.877 | 1.32 | 0.92 | 0.2 | 0.418 | 0.217 | 0.081 | 0.401 | 0.333 |
| 0.35 | 4.16 | 2.38 | 1.19 | 1.1 | 0.748 | 0.392 | 0.693 | 0.452 | 0.0919 | 0.176 | 0.0861 | 0.0436 | 0.169 | 0.136 |
| 0.40 | 2.44 | 1.31 | 0.653 | 0.574 | 0.414 | 0.212 | 0.363 | 0.257 | 0.0664 | 0.0844 | 0.0483 | 0.0379 | 0.0811 | 0.0624 |
| 0.45 | 1.58 | 0.914 | 0.407 | 0.338 | 0.267 | 0.166 | 0.21 | 0.175 | 0.0703 | 0.0547 | 0.0423 | 0.0427 | 0.0501 | 0.0369 |
| 0.50 | 1.23 | 0.841 | 0.335 | 0.24 | 0.209 | 0.195 | 0.159 | 0.153 | 0.0887 | 0.0524 | 0.0512 | 0.0567 | 0.0418 | 0.0291 |
| 0.55 | 1.21 | 0.968 | 0.382 | 0.229 | 0.206 | 0.286 | 0.178 | 0.178 | 0.123 | 0.0655 | 0.0773 | 0.087 | 0.045 | 0.0275 |
| 0.60 | 1.43 | 1.27 | 0.537 | 0.291 | 0.249 | 0.457 | 0.265 | 0.262 | 0.181 | 0.0961 | 0.134 | 0.151 | 0.0632 | 0.0292 |
| 0.65 | 1.89 | 1.78 | 0.845 | 0.446 | 0.373 | 0.764 | 0.447 | 0.458 | 0.294 | 0.156 | 0.257 | 0.297 | 0.123 | 0.0373 |
| 0.70 | 2.63 | 2.56 | 1.4 | 0.77 | 0.686 | 1.31 | 0.811 | 0.926 | 0.566 | 0.294 | 0.541 | 0.645 | 0.306 | 0.0709 |
| 0.75 | 3.73 | 3.68 | 2.33 | 1.41 | 1.56 | 2.24 | 1.51 | 2.18 | 1.33 | 0.692 | 1.29 | 1.58 | 0.834 | 0.207 |
| 0.80 | 5.21 | 5.14 | 3.83 | 2.58 | 4.45 | 3.74 | 2.78 | 5.79 | 3.93 | 2.1 | 3.59 | 4.38 | 2.16 | 0.745 |
| 0.85 | 7.09 | 7.05 | 5.9 | 4.51 | 14.5 | 5.83 | 4.86 | 15.3 | 13.3 | 8.07 | 10.8 | 12.5 | 4.54 | 2.92 |

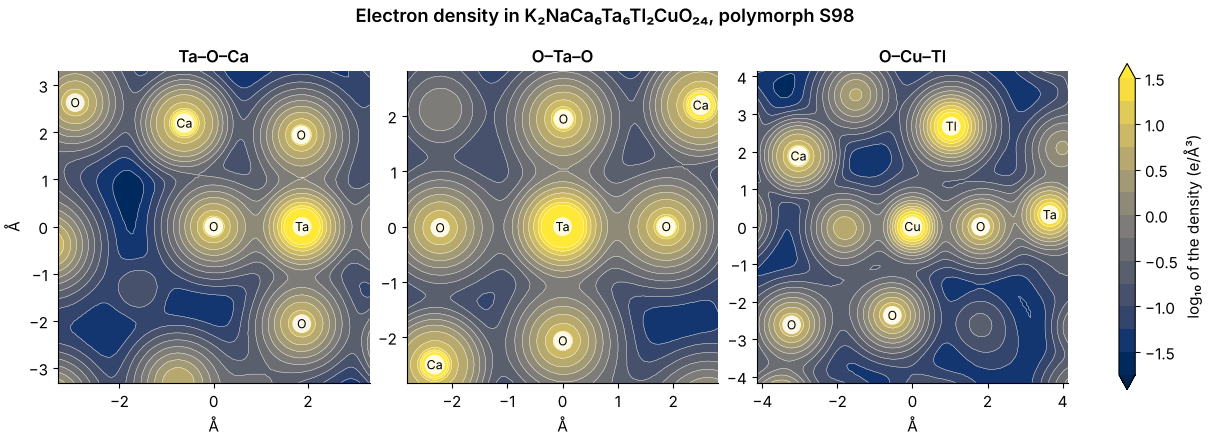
The density of all electrons in planes through Ta–O–Ca, O–Ta–O and O–Cu–Tl, with contours a quarter of a decade apart. Atoms within 0.35 Å of a plane are labelled.

The electron localisation function, ELF, is near 1 where electrons pair, 0.5 in a uniform gas, and near 0 between closed shells. It was found from the smooth valence orbitals on a grid of 40×60×60 points, so it is only qualitative near a nucleus, and means nothing inside the cores. These are its values along the same lines.

| Share | Ta–O | Cu–O | Ca–O | Tl–O | Tl–Cu | Na–O | K–O | Tl–Tl | Na–Cu | K–Cu | Ca–Tl | Na–Tl | K–Ca | K–Na |
| --- | --- | --- | --- | --- | --- | --- | --- | --- | --- | --- | --- | --- | --- | --- |
| 0.25 | 0.84 | 0.02 | 0.86 | 0.15 | 0.20 | 0.32 | 0.87 | 0.27 | 0.30 | 0.84 | 0.71 | 0.16 | 0.84 | 0.83 |
| 0.30 | 0.81 | 0.05 | 0.83 | 0.25 | 0.33 | 0.30 | 0.85 | 0.39 | 0.10 | 0.69 | 0.28 | 0.02 | 0.66 | 0.64 |
| 0.35 | 0.71 | 0.09 | 0.71 | 0.34 | 0.39 | 0.15 | 0.75 | 0.38 | 0.01 | 0.31 | 0.05 | 0.01 | 0.27 | 0.26 |
| 0.40 | 0.52 | 0.12 | 0.39 | 0.32 | 0.33 | 0.05 | 0.42 | 0.29 | 0.02 | 0.05 | 0.02 | 0.01 | 0.05 | 0.04 |
| 0.45 | 0.33 | 0.15 | 0.13 | 0.20 | 0.24 | 0.01 | 0.11 | 0.20 | 0.05 | 0.02 | 0.02 | 0.03 | 0.02 | 0.01 |
| 0.50 | 0.27 | 0.25 | 0.09 | 0.11 | 0.19 | 0.14 | 0.04 | 0.17 | 0.10 | 0.02 | 0.05 | 0.06 | 0.01 | 0.01 |
| 0.55 | 0.38 | 0.49 | 0.21 | 0.12 | 0.19 | 0.45 | 0.10 | 0.22 | 0.14 | 0.05 | 0.14 | 0.11 | 0.01 | 0.01 |
| 0.60 | 0.59 | 0.73 | 0.53 | 0.27 | 0.21 | 0.71 | 0.37 | 0.31 | 0.15 | 0.09 | 0.30 | 0.22 | 0.02 | 0.01 |
| 0.65 | 0.76 | 0.83 | 0.77 | 0.53 | 0.22 | 0.83 | 0.68 | 0.39 | 0.16 | 0.12 | 0.39 | 0.33 | 0.06 | 0.01 |
| 0.70 | 0.82 | 0.84 | 0.85 | 0.74 | 0.25 | 0.86 | 0.82 | 0.40 | 0.20 | 0.14 | 0.44 | 0.40 | 0.36 | 0.02 |
| 0.75 | 0.80 | 0.80 | 0.86 | 0.81 | 0.26 | 0.86 | 0.86 | 0.27 | 0.23 | 0.20 | 0.38 | 0.32 | 0.73 | 0.14 |

| Pair | Mean ELF where the density is least |
| --- | --- |
| Ta–O | 0.27 |
| Cu–O | 0.23 |
| Ca–O | 0.08 |
| Tl–O | 0.10 |
| Tl–Cu | 0.16 |
| Na–O | 0.02 |
| K–O | 0.04 |
| Tl–Tl | 0.13 |
| Na–Cu | 0.02 |
| K–Cu | 0.02 |
| Ca–Tl | 0.02 |
| Na–Tl | 0.01 |
| K–Ca | 0.01 |
| K–Na | 0.01 |

Its maxima above 0.6 that lie over 0.45 Å from every nucleus mark bonding pairs, lone pairs, or the closed outer shell of an anion or a cation. One this close to a heavy atom can lie inside its core. In a void with almost no density the function is unreliable. Those over 0.5 Å beyond the nearest atom's covalent radius aren't listed. This is the highest beside each site.

| Nearest site | ELF | Fractional position | Distance (Å) | Next nearest | Its distance (Å) |
| --- | --- | --- | --- | --- | --- |
| K2 | 0.88 | 0.950 0.017 0.083 | 0.69 | O24 | 2.27 |
| K1 | 0.88 | 0.100 0.350 0.617 | 0.67 | O9 | 2.27 |
| O8 | 0.87 | 0.225 0.517 0.500 | 0.61 | Ca4 | 1.72 |
| Ca2 | 0.87 | 0.450 0.067 0.017 | 0.60 | O21 | 2.05 |
| Ca3 | 0.87 | 0.925 0.650 0.050 | 0.64 | O11 | 2.02 |
| Ca1 | 0.87 | 0.650 0.267 0.633 | 0.62 | O3 | 2.05 |
| Ca4 | 0.87 | 0.150 0.667 0.617 | 0.59 | O8 | 2.01 |
| Ca5 | 0.87 | 0.925 0.950 0.617 | 0.63 | O10 | 1.90 |
| Ca6 | 0.87 | 0.225 0.067 0.367 | 0.61 | O3 | 1.87 |
| Ta3 | 0.87 | 0.725 0.033 0.317 | 0.46 | O23 | 1.73 |
| Ta1 | 0.87 | 0.375 0.967 0.667 | 0.49 | O18 | 1.69 |
| O4 | 0.87 | 0.175 0.500 0.017 | 0.61 | Na | 1.68 |
| O23 | 0.87 | 0.700 0.117 0.167 | 0.60 | K2 | 2.03 |
| Ta2 | 0.87 | 0.700 0.717 0.733 | 0.48 | O20 | 1.68 |
| Ta5 | 0.87 | 0.375 0.700 0.033 | 0.48 | O17 | 1.66 |
| Ta6 | 0.87 | 0.700 0.367 0.000 | 0.50 | O15 | 1.66 |
| Ta4 | 0.86 | 0.400 0.300 0.367 | 0.49 | O3 | 1.66 |
| O21 | 0.86 | 0.675 0.033 0.883 | 0.60 | Ca2 | 2.13 |
| O9 | 0.86 | 0.925 0.217 0.517 | 0.62 | K1 | 2.05 |
| O2 | 0.86 | 0.400 0.283 0.767 | 0.61 | K1 | 2.10 |
| O11 | 0.86 | 0.900 0.817 0.167 | 0.57 | Ca3 | 1.68 |
| O10 | 0.86 | 0.900 0.833 0.650 | 0.57 | Ca5 | 1.75 |
| O1 | 0.86 | 0.425 0.483 0.717 | 0.60 | Ca1 | 2.03 |
| O19 | 0.86 | 0.150 0.050 0.883 | 0.60 | K2 | 2.10 |
| O7 | 0.86 | 0.175 0.983 0.483 | 0.58 | Ca6 | 1.71 |
| O3 | 0.86 | 0.425 0.217 0.517 | 0.57 | Ca1 | 2.06 |
| O20 | 0.86 | 0.675 0.850 0.967 | 0.57 | Ca2 | 2.15 |
| O5 | 0.86 | 0.950 0.300 0.800 | 0.61 | K1 | 2.10 |
| O24 | 0.86 | 0.150 0.133 0.217 | 0.60 | Ca6 | 1.95 |
| O22 | 0.86 | 0.150 0.817 0.917 | 0.62 | Ca4 | 2.05 |
| O6 | 0.86 | 0.925 0.533 0.767 | 0.59 | Ca3 | 1.91 |
| O12 | 0.85 | 0.950 0.350 0.083 | 0.61 | Na | 1.77 |
| O18 | 0.85 | 0.375 0.783 0.667 | 0.59 | Ca4 | 1.81 |
| O14 | 0.85 | 0.700 0.967 0.533 | 0.59 | Ca5 | 1.84 |
| O16 | 0.85 | 0.400 0.350 0.117 | 0.60 | Na | 1.93 |
| O15 | 0.85 | 0.700 0.567 0.017 | 0.60 | Ca3 | 1.78 |
| O17 | 0.85 | 0.375 0.867 0.233 | 0.62 | Ca6 | 1.89 |
| O13 | 0.85 | 0.700 0.467 0.467 | 0.59 | Ta2 | 2.14 |

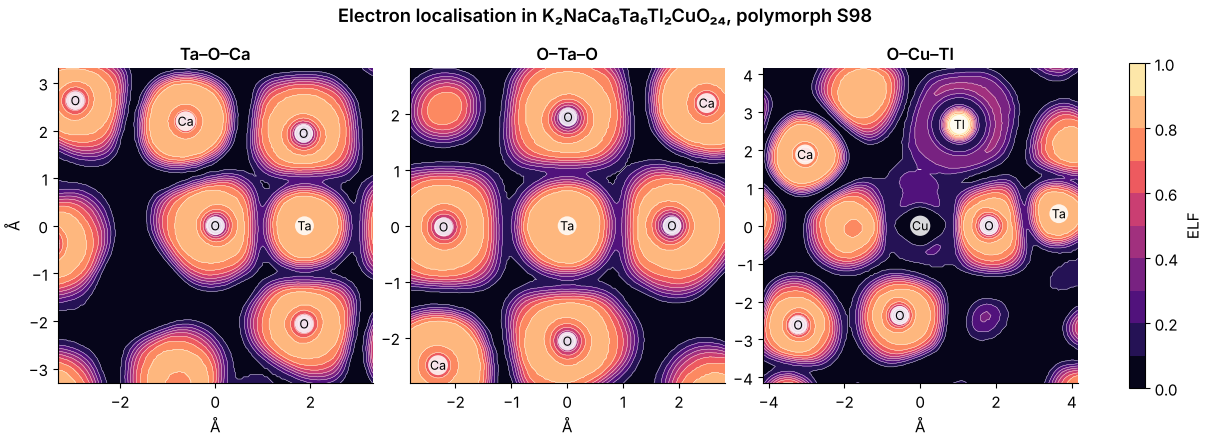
The electron localisation function of the valence electrons in planes through Ta–O–Ca, O–Ta–O and O–Cu–Tl. Atoms within 0.35 Å of a plane are labelled, and values inside their cores mean nothing. Any specks or ragged edges where the density is low are numerical noise.

VASP averages an electron's electrostatic energy in the smooth density over a small sphere round each nucleus. Between atoms of one element, a lower energy tends to bind the core electrons more tightly. It isn't a core level, which also feels exchange and correlation, and the true shape of the atom's own shells inside its sphere. So calculated core levels can split by more or less. These are VASP's values in eV, with the atoms in order of atomic number.

```
 average (electrostatic) potential at core
       1-117.9995       2-117.9904       3-117.9646       4-118.0883       5-117.7132
       6-117.8057       7-118.0636       8-118.1661       9-117.7111      10-118.1506
      11-118.0154      12-118.4109      13-118.2767      14-118.1155      15-118.2722
      16-118.1797      17-118.2081      18-118.2733      19-117.6453      20-118.0336
      21-118.0609      22-117.8125      23-117.9731      24-117.6132      25 -47.0334
      26 -79.6221      27 -79.4505      28 -96.4672      29 -96.4858      30 -96.6623
      31 -96.8368      32 -96.7347      33 -96.7043      34 -58.4022      35 -95.4890
      36 -95.5725      37 -95.4503      38 -95.6420      39 -95.5306      40 -95.5690
      41 -53.2300      42 -53.1396
```

| Site | Energy at the core (eV) | Below the element's mean (eV) | Madelung potential of the Bader charges (V) | Of the nominal charges (V) |
| --- | --- | --- | --- | --- |
| K1 | -79.622 | +0.09 | -9.65 | -14.43 |
| K2 | -79.451 | -0.09 | -9.86 | -14.53 |
| Na | -47.033 | 0.00 | -11.21 | -15.70 |
| Ca1 | -96.467 | -0.18 | -16.22 | -21.51 |
| Ca2 | -96.486 | -0.16 | -16.08 | -21.28 |
| Ca3 | -96.662 | +0.01 | -16.38 | -22.49 |
| Ca4 | -96.837 | +0.19 | -16.30 | -22.38 |
| Ca5 | -96.735 | +0.09 | -16.36 | -22.55 |
| Ca6 | -96.704 | +0.06 | -16.59 | -22.87 |
| Ta1 | -95.489 | -0.05 | -30.25 | -49.54 |
| Ta2 | -95.573 | +0.03 | -30.27 | -49.53 |
| Ta3 | -95.450 | -0.09 | -30.38 | -49.76 |
| Ta4 | -95.642 | +0.10 | -30.85 | -50.47 |
| Ta5 | -95.531 | -0.01 | -30.15 | -49.35 |
| Ta6 | -95.569 | +0.03 | -30.55 | -50.31 |
| Tl1 | -53.230 | +0.05 | -6.28 | -9.18 |
| Tl2 | -53.140 | -0.05 | -6.26 | -9.00 |
| Cu | -58.402 | 0.00 | -10.69 | -17.07 |
| O1 | -117.999 | -0.02 | +16.39 | +26.13 |
| O2 | -117.990 | -0.03 | +16.06 | +25.93 |
| O3 | -117.965 | -0.06 | +16.35 | +25.83 |
| O4 | -118.088 | +0.07 | +14.57 | +22.84 |
| O5 | -117.713 | -0.31 | +15.27 | +22.25 |
| O6 | -117.806 | -0.22 | +15.69 | +22.95 |
| O7 | -118.064 | +0.04 | +15.37 | +23.59 |
| O8 | -118.166 | +0.14 | +13.66 | +21.49 |
| O9 | -117.711 | -0.31 | +14.53 | +22.04 |
| O10 | -118.151 | +0.13 | +15.27 | +23.60 |
| O11 | -118.015 | -0.01 | +15.40 | +23.60 |
| O12 | -118.411 | +0.39 | +13.29 | +21.67 |
| O13 | -118.277 | +0.25 | +15.09 | +25.83 |
| O14 | -118.115 | +0.09 | +16.24 | +26.85 |
| O15 | -118.272 | +0.25 | +16.36 | +26.81 |
| O16 | -118.180 | +0.16 | +15.39 | +25.51 |
| O17 | -118.208 | +0.19 | +16.17 | +26.72 |
| O18 | -118.273 | +0.25 | +16.52 | +27.13 |
| O19 | -117.645 | -0.38 | +15.12 | +22.21 |
| O20 | -118.034 | +0.01 | +16.43 | +26.44 |
| O21 | -118.061 | +0.04 | +16.39 | +26.11 |
| O22 | -117.812 | -0.21 | +15.77 | +22.99 |
| O23 | -117.973 | -0.05 | +15.54 | +25.79 |
| O24 | -117.613 | -0.41 | +14.69 | +21.81 |

The Madelung potentials are Ewald sums over point charges at the other nuclei. A higher one binds electrons more tightly, but it leaves out the atom's own charge and the shapes of its neighbours, so it need not follow small shifts. Their energy, E = ½ Σ qV, is -14.42 eV per atom with the Bader charges and -35.87 with the nominal ones.

## Elastic constants of K2NaCa6Ta6Tl2CuO24, polymorph S98

The elastic tensor says how hard the crystal is to deform in each way, and so whether it is mechanically stable, how stiff a polycrystal or a film of it would be, and how fast sound travels in it. It is found here by straining the cell a little, relaxing the atoms and reading the stress.

### The set-up

The calculations are in VASP, with the projector augmented-wave method, plane waves up to 600 eV and r²SCAN+rVV10. The cell has 42 atoms, and its k-mesh is 3×3×3, centred on Γ. There is no spin polarisation or spin–orbit coupling. Every distorted cell keeps that mesh and the same Fourier grids, of which the finer is 180×250×250, so that the errors of the grids cancel between cells. VASP calculates one fixed geometry at a time, which is called a point, and a quasi-Newton optimiser outside it moves the atoms between points, with a first guess at the curvatures that it corrects as it goes. The first point of a run starts from rough orbitals in PBE.

These settings move the minimum a little, so the cell was relaxed again, from where an earlier relaxation had ended, and then the atoms alone. The points' volumes were 564.11, 564.07, 564.07, 564.07 and 564.07 Å³. A soft crystal's stress depends strongly on where its atoms sit, so the limit on forces is 3 meV/Å, or 6 after eight points. VASP's input for the last of these points was:

```
ENCUT = 600
PREC = Normal
LASPH = True
GGA_COMPAT = False
LMAXMIX = 6
LREAL = False
ISIF = 2
ALGO = Normal
EDIFF = 2.1e-06
NELM = 100
NELMIN = 5
NBANDS = 212
ISMEAR = 0
SIGMA = 0.03
NGXF = 180
NGYF = 250
NGZF = 250
NGX = 48
NGY = 64
NGZ = 64
AMIX = 0.4
AMIX_MAG = 0.6
BMIX_MAG = 0.3
AMIN = 0.1
METAGGA = R2SCAN
LUSE_VDW = True
IVDW_NL = 2
BPARAM = 11.95
CPARAM = 0.0093
```

At the first point the electrons settled in these cycles, whose columns are the step, the energy in eV, its change, the change of the band energy, the number of evaluations, and the residuals of the orbitals and of the density:

```
DAV:   1    -0.773183428137E+03   -0.77318E+03   -0.31816E+01  8096   0.354E+01    0.948E+01
DAV:   2    -0.770429665696E+03    0.27538E+01   -0.23085E+01  8184   0.406E+01    0.605E+01
DAV:   3    -0.772164592211E+03   -0.17349E+01   -0.25941E+01  7560   0.235E+01    0.343E+01
DAV:   4    -0.769744340832E+03    0.24203E+01   -0.70942E+00  7256   0.323E+01    0.618E+00
DAV:   5    -0.770034358933E+03   -0.29002E+00   -0.29746E+00  9824   0.532E+00    0.787E+00
DAV:   6    -0.769957072209E+03    0.77287E-01   -0.93379E-01  7856   0.488E+00    0.193E+00
DAV:   7    -0.769963178803E+03   -0.61066E-02   -0.13231E-01  9912   0.148E+00    0.327E+00
DAV:   8    -0.769960500531E+03    0.26783E-02   -0.13586E-02  9648   0.787E-01    0.443E-01
DAV:   9    -0.769959476899E+03    0.10236E-02   -0.89065E-03 10456   0.481E-01    0.901E-01
DAV:  10    -0.769959611070E+03   -0.13417E-03   -0.12736E-03 10056   0.207E-01    0.197E-01
DAV:  11    -0.769959363674E+03    0.24740E-03   -0.86944E-04  8840   0.209E-01    0.105E-01
DAV:  12    -0.769959395791E+03   -0.32118E-04   -0.24963E-04  8072   0.838E-02    0.946E-02
DAV:  13    -0.769959362599E+03    0.33192E-04   -0.14836E-04  8272   0.689E-02    0.318E-02
DAV:  14    -0.769959359522E+03    0.30772E-05   -0.45910E-05  6712   0.269E-02    0.162E-02
DAV:  15    -0.769959360479E+03   -0.95764E-06   -0.71965E-06  6048   0.137E-02
```

For each point the next listing has VASP's last cycle, its energy in eV and its stress, and then the largest force. The stress is in kbar, in the order xx, yy, zz, xy, yz, zx, and is positive in compression. Below, stresses are multiplied by −0.1, to be in GPa and positive in tension, and are put in the order xx, yy, zz, yz, xz, xy.

```
point 1
DAV:  15    -0.769959360479E+03   -0.95764E-06   -0.71965E-06  6048   0.137E-02
   1 F= -.76995936E+03 E0= -.76995936E+03  d E =-.825359E-66
  in kB      -2.57308    -1.59451    -1.85152    -0.06199     0.02478     0.01803
  largest force 41.4 meV/Å
point 2
DAV:   8    -0.769960042095E+03    0.32230E-06   -0.22053E-06  4768   0.128E-02
   1 F= -.76996004E+03 E0= -.76996004E+03  d E =-.176657E-54
  in kB      -2.44914    -2.46519    -2.46781    -0.01887     0.01272     0.04539
  largest force 3.9 meV/Å
point 3
DAV:   5    -0.769960042225E+03   -0.42688E-07   -0.30926E-07  3808   0.336E-03
   1 F= -.76996004E+03 E0= -.76996004E+03  d E =-.232238E-50
  in kB      -2.32663    -2.35249    -2.35298    -0.00952     0.00742     0.04242
  largest force 4.9 meV/Å
point 4
DAV:   6    -0.769960042472E+03   -0.20289E-06   -0.19738E-05  8088   0.201E-02
   1 F= -.76996004E+03 E0= -.76996004E+03  d E =-.406298E-46
  in kB      -2.33458    -2.35453    -2.30841     0.01603     0.00976     0.05366
  largest force 2.9 meV/Å
point 5
DAV:   5    -0.769960042768E+03   -0.37406E-07   -0.37684E-07  3592   0.366E-03
   1 F= -.76996004E+03 E0= -.76996004E+03  d E =-.574632E-43
  in kB      -2.36838    -2.38597    -2.34377     0.01618     0.00881     0.05112
  largest force 4.2 meV/Å
```

The last point's cell, and its atoms' positions in Å and forces in eV/Å, follow. The atoms are in the order 24 O, 1 Na, 2 K, 6 Ca, 1 Cu, 6 Ta and 2 Tl.

```
  volume of cell :      564.07
      direct lattice vectors                 reciprocal lattice vectors
     6.714598747 -0.001362690  0.000510742     0.148929141  0.000105506  0.001410987
    -0.006956387  9.803731742  0.001176815     0.000016302  0.101995046  0.057815871
    -0.077736200 -4.856868639  8.568197635    -0.000008880 -0.000014015  0.116702635

 POSITION                                       TOTAL-FORCE (eV/Angst)
 -----------------------------------------------------------------------------------
      2.88202      1.76258      6.45081         0.000525     -0.001755      0.001032
      2.94120     -1.41737      6.77857         0.000217      0.000126      0.000669
      2.97597     -0.28555      3.88561         0.000161     -0.000156      0.000790
      1.40325      5.38727      0.19433         0.000836      0.000455      0.000617
      5.78257     -1.16782      7.03985        -0.000127      0.001151      0.000938
      5.84262      1.87622      6.22121        -0.000861     -0.000396     -0.000050
      1.33581      6.99426      4.60164        -0.000178     -0.000112     -0.000178
      1.42513      2.26287      3.80284        -0.000480     -0.000872      0.000730
      5.85671     -0.75102      4.03646         0.000138     -0.001515      0.001164
      5.80383      4.47173      5.54102         0.000139     -0.000351      0.000549
      5.87664      7.45306      1.92231        -0.000484      0.001418     -0.001090
      5.88199      2.77846      0.99843        -0.000572     -0.001692      0.000298
      4.09701      2.38390      4.13317         0.000045      0.001815     -0.000566
      4.10439      7.04466      4.43913         0.000754      0.000317      0.000016
      4.17975      5.17599      0.04953        -0.000299      0.000954     -0.000473
      3.17735      2.65948      1.25854        -0.000746      0.000558     -0.000568
      3.03584      7.38888      1.70493         0.000016      0.001091      0.000276
      3.01768      4.64157      5.70018        -0.000243      0.000759      0.001218
      1.31605     -3.63168      7.13358         0.000926      0.000808     -0.000426
      4.26012      3.24603      7.90955         0.000620      0.000133      0.000023
      4.26881     -3.41359      7.40825        -0.000138      0.000847      0.000155
      1.29785      3.14647      8.13950         0.000406     -0.000252     -0.000806
      4.28759      0.17613      1.84574         0.000807     -0.000522      0.000400
      1.51730      0.53331      1.76657        -0.000435     -0.001492      0.000148
      1.10154     -1.68930      8.39043         0.000168     -0.000021     -0.000101
      1.01312      0.06459      5.67807         0.000343     -0.000379      0.000789
      6.23671      0.10970      0.14022         0.000125      0.000250      0.000353
      4.39198      0.10314      5.66258         0.000342      0.000477      0.000833
      2.78260      4.96063      8.53872         0.000346     -0.000826     -0.001116
      6.06238      1.63268      8.47443         0.000094      0.000299     -0.001364
      1.05762      3.30784      5.81824        -0.000478     -0.001102     -0.000251
      6.08429     -3.05163      5.73439        -0.000196      0.001704      0.000442
      1.10147     -1.45164      2.79788        -0.000096     -0.000739     -0.000081
      0.15253      2.40769      2.47833        -0.000400     -0.002306     -0.000316
      2.68499     -3.15731      5.88025        -0.000886      0.000529      0.001876
      4.45345      3.19398      5.93451         0.000314     -0.000646     -0.001413
      4.52763     -1.47531      2.91074        -0.000391      0.001104     -0.000228
      2.89882      1.39875      2.79526        -0.002321     -0.000650     -0.000232
      2.66680      1.79904      8.43371         0.001077     -0.000127     -0.000432
      4.44537     -1.66211      8.31691        -0.002490      0.001142      0.000536
      1.94454      4.85265      2.70558         0.002609      0.000234     -0.003282
      5.13497      4.64550      2.92615         0.000812     -0.000264     -0.000878
 -----------------------------------------------------------------------------------
    total drift:                                0.010805      0.004279     -0.011984
```

This is the unstrained structure of polymorph S98. Reduced by its symmetry, with the conventional cell in Å and degrees and one atom of each site, it is:

```
P1; a 6.715, b 9.804, c 9.849, α 119.5, β 90.4, γ 90.1
K 0.159 0.335 0.663
K 0.929 0.019 0.016
Na 0.176 0.313 0.979
Ca 0.662 0.338 0.661
Ca 0.427 0.000 0.996
Ca 0.915 0.657 0.989
Ca 0.166 0.674 0.679
Ca 0.914 0.020 0.669
Ca 0.168 0.014 0.327
Ta 0.408 0.018 0.686
Ta 0.672 0.669 0.692
Ta 0.678 0.018 0.340
Ta 0.436 0.304 0.326
Ta 0.409 0.671 0.984
Ta 0.674 0.311 0.971
Tl 0.294 0.651 0.316
Tl 0.769 0.643 0.341
Cu 0.026 0.389 0.289
O 0.439 0.553 0.753
O 0.447 0.247 0.791
O 0.449 0.196 0.453
O 0.210 0.561 0.023
O 0.871 0.288 0.822
O 0.879 0.551 0.726
O 0.206 0.979 0.537
O 0.218 0.451 0.444
O 0.878 0.157 0.471
O 0.873 0.777 0.647
O 0.879 0.871 0.224
O 0.878 0.341 0.116
O 0.616 0.482 0.482
O 0.618 0.975 0.518
O 0.623 0.531 0.006
O 0.475 0.344 0.147
O 0.455 0.852 0.199
O 0.458 0.803 0.665
O 0.206 0.042 0.833
O 0.646 0.788 0.923
O 0.646 0.080 0.865
O 0.205 0.792 0.950
O 0.641 0.125 0.215
O 0.229 0.157 0.206
K has 8 or 9 O at 2.59–3.14 Å; Na has 6 O at 2.26–2.51 Å; Ca has 6 or 7 O at 2.25–2.76 Å; Ta has 6 O at 1.88–2.22 Å; Tl has 5 or 6 O at 2.62–3.08 Å; Cu has 2 O at 1.82–1.84 Å.
```

Tensors and directions refer to the frame that has x along a and y along b. In it the conventional cell's vectors, in Å, are:

```
a = 6.7146 -0.0014 0.0005
b = -0.0070 9.8037 0.0012
c = -0.0777 -4.8569 8.5682
```

### The strained cells

Hooke's law in Voigt's notation is σ = C ε, where the indices 1 to 6 stand for xx, yy, zz, yz, xz and xy, and a shear is the engineering strain, twice the tensor's entry. The symmetry of this cell leaves 21 independent constants. Each strain gives six stresses, and 6 strains fix them all. Each is taken with both signs, and half the difference of the two stresses is used, which cancels the stress at rest and the term of second order. In each run the first point has the atoms carried along by the strain, and the later ones relax them at a fixed cell. The last geometry is calculated again, from its own orbitals, since the stress settles later than the energy. The forces' change between such repeats is their noise, and can take them a little over the limit.

Strain 1 is ε₁ = 1%.

```
point 1
DAV:  19    -0.769905797138E+03   -0.48407E-06   -0.76491E-06  5872   0.129E-02
   1 F= -.76990580E+03 E0= -.76990580E+03  d E =-.931387E-29
  in kB     -32.62047   -12.34460   -13.14342     0.24995     0.09394    -0.55237
  largest force 266.7 meV/Å
point 2
DAV:  10    -0.769924072852E+03    0.59793E-06   -0.38965E-06  4928   0.161E-02
   1 F= -.76992407E+03 E0= -.76992407E+03  d E =-.212799E-27
  in kB     -22.24339    -8.79769    -9.00029     0.28205    -0.24437    -0.96048
  largest force 8.0 meV/Å
point 3
DAV:   7    -0.769924131917E+03   -0.39378E-06   -0.48890E-06  4960   0.158E-02
   1 F= -.76992413E+03 E0= -.76992413E+03  d E =-.386910E-23
  in kB     -22.41967    -8.81627    -9.03243     0.31682    -0.22308    -0.95121
  largest force 3.5 meV/Å
point 4
DAV:   7    -0.769924126995E+03   -0.57786E-07   -0.18515E-06  3824   0.115E-02
   1 F= -.76992413E+03 E0= -.76992413E+03  d E =-.183463E-20
  in kB     -22.46058    -8.82824    -9.04243     0.33390    -0.21739    -0.94658
  largest force 3.2 meV/Å
point 5
DAV:  14    -0.769924134947E+03   -0.10186E-07   -0.77622E-08  3472   0.132E-03
   1 F= -.76992413E+03 E0= -.76992413E+03  d E =-.967977E-19
  in kB     -22.47563    -8.84636    -9.05667     0.32060    -0.21759    -0.94902
  largest force 2.3 meV/Å
point 6
DAV:  14    -0.769924134984E+03   -0.43656E-10   -0.46378E-09  3472   0.363E-04
   1 F= -.76992413E+03 E0= -.76992413E+03  d E =-.124625E-17
  in kB     -22.47558    -8.84610    -9.05661     0.32051    -0.21758    -0.94931
  largest force 2.3 meV/Å
```

The last point's cell, positions and forces are:

```
  volume of cell :      569.71
      direct lattice vectors                 reciprocal lattice vectors
     6.781744700 -0.001362700  0.000510700     0.147454596  0.000105506  0.001410988
    -0.007026000  9.803731700  0.001176800     0.000016141  0.101995047  0.057815871
    -0.078513600 -4.856868600  8.568197600    -0.000008791 -0.000014015  0.116702636

 POSITION                                       TOTAL-FORCE (eV/Angst)
 -----------------------------------------------------------------------------------
      2.91196      1.76362      6.45106         0.000159      0.000136      0.000309
      2.97660     -1.41947      6.78042         0.000325     -0.000422      0.000218
      3.00838     -0.28354      3.88690        -0.000038     -0.000088     -0.000369
      1.42158      5.38938      0.18803         0.000296      0.000188      0.000031
      5.82898     -1.16692      7.04344        -0.000678     -0.000229     -0.000038
      5.88833      1.87872      6.22123        -0.000395      0.000006      0.000080
      1.35441      7.00432      4.60627         0.000310      0.000131     -0.000052
      1.44554      2.27352      3.79397         0.000174     -0.000091     -0.000239
      5.90295     -0.76436      4.04044        -0.000408     -0.000216     -0.000290
      5.85345      4.47343      5.55138        -0.000335     -0.000436      0.000139
      5.92696      7.46172      1.91458        -0.000483      0.000090      0.000212
      5.93718      2.77767      1.00045        -0.000482      0.000113      0.000135
      4.12624      2.38813      4.13727        -0.000170     -0.000058     -0.000119
      4.13688      7.04458      4.43743        -0.000014      0.000148      0.000160
      4.21411      5.17331      0.04817         0.000048      0.000053     -0.000180
      3.22164      2.65442      1.26212         0.000460      0.000101      0.000086
      3.06904      7.38912      1.70216         0.000310      0.000068      0.000033
      3.05149      4.64340      5.70389         0.000336     -0.000197     -0.000071
      1.34027     -3.63297      7.13055         0.000397     -0.000221     -0.000040
      4.29642      3.24418      7.90934         0.000095      0.000087      0.000099
      4.30848     -3.41187      7.41025        -0.000186     -0.000061      0.000133
      1.32098      3.14579      8.13914         0.000339     -0.000032      0.000072
      4.32355      0.17403      1.84921        -0.000069     -0.000507     -0.000161
      1.54378      0.53375      1.76800         0.000451     -0.000088     -0.000195
      1.11422     -1.69261      8.39076         0.000012     -0.000217      0.000167
      1.01958      0.06491      5.67716        -0.000186     -0.000062     -0.000328
      6.29906      0.11075      0.14331        -0.000196     -0.000386      0.000333
      4.43052      0.10288      5.66428        -0.001533     -0.001038      0.001315
      2.81476      4.96053      8.53896         0.000307     -0.000187     -0.000303
      6.11969      1.61925      8.47295         0.000050      0.001275      0.000006
      1.06645      3.31822      5.82083         0.000115      0.000781      0.000170
      6.14208     -3.04249      5.72390        -0.000443      0.000415      0.000539
      1.10979     -1.45573      2.79002        -0.000764     -0.000874     -0.001640
      0.16696      2.41419      2.47005        -0.000178      0.000018      0.000158
      2.71156     -3.15406      5.87890        -0.000257     -0.000545      0.000496
      4.49540      3.19804      5.93956        -0.000159     -0.000041      0.000438
      4.57103     -1.47840      2.90704         0.000055      0.000935     -0.000285
      2.92692      1.39605      2.80070         0.000787      0.000859     -0.001408
      2.69183      1.79645      8.43016        -0.000489      0.001171      0.000792
      4.48987     -1.66636      8.32046        -0.000072     -0.000942     -0.000196
      1.99036      4.85242      2.70302         0.000782     -0.000087     -0.000428
      5.19211      4.62677      2.93039         0.001727      0.000451      0.000219
 -----------------------------------------------------------------------------------
    total drift:                                0.006889     -0.002810     -0.010951
```

Strain 1 reversed is ε₁ = −1%.

```
point 1
DAV:  28    -0.769903548069E+03    0.29613E-08   -0.49796E-06  5016   0.118E-02
   1 F= -.76990355E+03 E0= -.76990355E+03  d E =-.209989E-42
  in kB      30.49073     8.98544     9.94184    -0.24596    -0.09353     0.68151
  largest force 279.0 meV/Å
point 2
DAV:  10    -0.769922214488E+03    0.45280E-06   -0.31988E-06  4824   0.145E-02
   1 F= -.76992221E+03 E0= -.76992221E+03  d E =-.330588E-32
  in kB      19.19594     4.64447     4.81840    -0.27242     0.30511     1.01091
  largest force 11.1 meV/Å
point 3
DAV:   8    -0.769922311396E+03   -0.81884E-07   -0.15000E-06  4304   0.103E-02
   1 F= -.76992231E+03 E0= -.76992231E+03  d E =-.118683E-30
  in kB      19.37857     4.50755     4.83244    -0.28642     0.23710     1.04744
  largest force 5.2 meV/Å
point 4
DAV:   7    -0.769922299636E+03   -0.32440E-06   -0.12810E-05  6528   0.170E-02
   1 F= -.76992230E+03 E0= -.76992230E+03  d E =-.108061E-29
  in kB      19.33778     4.51152     4.85160    -0.23503     0.21954     1.08276
  largest force 4.5 meV/Å
point 5
DAV:  14    -0.769922329403E+03   -0.57407E-08   -0.80445E-08  3472   0.175E-03
   1 F= -.76992233E+03 E0= -.76992233E+03  d E =-.221506E-28
  in kB      19.28792     4.56598     4.81621    -0.25363     0.23360     1.08146
  largest force 1.6 meV/Å
point 6
DAV:  14    -0.769922329412E+03   -0.58208E-09   -0.47125E-09  3472   0.339E-04
   1 F= -.76992233E+03 E0= -.76992233E+03  d E =-.149564E-27
  in kB      19.28840     4.56589     4.81655    -0.25356     0.23389     1.08145
  largest force 1.7 meV/Å
```

The last point's cell, positions and forces are:

```
  volume of cell :      558.43
      direct lattice vectors                 reciprocal lattice vectors
     6.647452700 -0.001362700  0.000510700     0.150433477  0.000105505  0.001410986
    -0.006886800  9.803731700  0.001176800     0.000016467  0.101995047  0.057815871
    -0.076958800 -4.856868600  8.568197600    -0.000008969 -0.000014015  0.116702636

 POSITION                                       TOTAL-FORCE (eV/Angst)
 -----------------------------------------------------------------------------------
      2.85357      1.76110      6.45049        -0.000740      0.000191      0.000329
      2.90620     -1.41497      6.77659        -0.000555     -0.000046      0.000102
      2.94474     -0.28701      3.88516        -0.000904     -0.000102      0.000008
      1.38535      5.38543      0.19974        -0.000182      0.000265      0.000851
      5.73613     -1.16858      7.03757         0.000434     -0.000090      0.000524
      5.79676      1.87367      6.22127         0.000542      0.000433      0.000546
      1.31719      6.98437      4.59711        -0.000364     -0.001304     -0.000487
      1.40406      2.25120      3.81193        -0.000628     -0.000416      0.000379
      5.81091     -0.73918      4.03366        -0.000029     -0.000111     -0.000602
      5.75508      4.47060      5.53043        -0.000180      0.000341     -0.000045
      5.82707      7.44498      1.92908         0.000225     -0.000408      0.000627
      5.82507      2.77845      0.99788         0.000360     -0.000164     -0.001141
      4.06810      2.38070      4.12863         0.000761      0.001133     -0.000488
      4.07154      7.04482      4.43977         0.000263     -0.000592      0.000747
      4.14551      5.17860      0.05110         0.000285      0.000492      0.000525
      3.13191      2.66451      1.25535        -0.000535      0.000911     -0.000964
      3.00378      7.38875      1.70701        -0.000513      0.000269      0.000127
      2.98494      4.64066      5.69588        -0.000338     -0.000210     -0.000057
      1.29331     -3.63022      7.13727        -0.001077      0.000936     -0.000383
      4.22412      3.24880      7.90916         0.000137      0.000358      0.000247
      4.22922     -3.41486      7.40662         0.000356      0.000061     -0.000080
      1.27664      3.14809      8.13874        -0.000783     -0.000151      0.000104
      4.25244      0.17859      1.84307         0.000735      0.000033     -0.000340
      1.49155      0.53118      1.76560        -0.000813      0.000715      0.000309
      1.08476     -1.68584      8.38993         0.000033     -0.000055      0.000055
      1.00773      0.06449      5.67952        -0.000255      0.000456     -0.000250
      6.17491      0.10888      0.13659        -0.000362      0.000400     -0.000152
      4.35449      0.10368      5.66106        -0.000551     -0.000353      0.000384
      2.75157      4.96095      8.53862         0.000142      0.000061      0.000124
      6.00450      1.64565      8.47558        -0.000073     -0.000822      0.000753
      1.05041      3.29837      5.81546         0.000766      0.000580      0.000445
      6.02519     -3.05938      5.74383        -0.000182     -0.000065     -0.000543
      1.09494     -1.44896      2.80553         0.000161     -0.000112     -0.000440
      0.13512      2.39944      2.48851         0.000230     -0.000373      0.000152
      2.65848     -3.16014      5.88154         0.001193     -0.000031     -0.000457
      4.41227      3.19055      5.92899         0.000439     -0.000241      0.000405
      4.48515     -1.47216      2.91413         0.000264      0.000065     -0.000732
      2.86994      1.40127      2.78998         0.000244     -0.000276      0.000215
      2.64249      1.80194      8.43681         0.000078     -0.000282     -0.000281
      4.39986     -1.65765      8.31395        -0.000098     -0.000833     -0.000609
      1.89532      4.85126      2.70611         0.001592     -0.000605      0.000314
      5.07291      4.66275      2.92291        -0.000077     -0.000062     -0.000221
 -----------------------------------------------------------------------------------
    total drift:                                0.002146     -0.002256     -0.007400
```

Strain 2 is ε₂ = 1%.

```
point 1
DAV:  17    -0.769911318709E+03    0.10129E-06   -0.39278E-06  5040   0.116E-02
   1 F= -.76991132E+03 E0= -.76991132E+03  d E =-.131788E-36
  in kB     -12.01415   -29.13335   -12.09705     0.38217     0.18651     0.02745
  largest force 258.6 meV/Å
point 2
DAV:  10    -0.769928847526E+03    0.19714E-05   -0.94630E-06  6392   0.200E-02
   1 F= -.76992885E+03 E0= -.76992885E+03  d E =-.143420E-38
  in kB      -8.73573   -19.41134    -9.51794     0.33896    -0.20037     0.19088
  largest force 12.2 meV/Å
point 3
DAV:   7    -0.769928944196E+03   -0.49193E-06   -0.12168E-05  7080   0.176E-02
   1 F= -.76992894E+03 E0= -.76992894E+03  d E =-.789075E-36
  in kB      -8.75253   -19.63618    -9.51438     0.33764    -0.17242     0.18308
  largest force 4.3 meV/Å
point 4
DAV:  10    -0.769927867519E+03    0.20966E-05   -0.16047E-05  7544   0.171E-02
   1 F= -.76992787E+03 E0= -.76992787E+03  d E =-.127705E-33
  in kB      -8.88774   -20.34816    -9.52222     0.48912    -0.12940     0.25984
  largest force 30.9 meV/Å
point 5
DAV:  14    -0.769928915901E+03   -0.66255E-07   -0.22978E-07  3808   0.357E-03
   1 F= -.76992892E+03 E0= -.76992892E+03  d E =-.662046E-29
  in kB      -8.80173   -19.79894    -9.52847     0.36802    -0.17631     0.21312
  largest force 3.6 meV/Å
point 6
DAV:  14    -0.769928931056E+03   -0.45839E-08   -0.63393E-08  3472   0.145E-03
   1 F= -.76992893E+03 E0= -.76992893E+03  d E =-.384580E-26
  in kB      -8.80052   -19.80243    -9.56959     0.36600    -0.17409     0.20996
  largest force 1.7 meV/Å
point 7
DAV:  14    -0.769928905382E+03    0.34634E-08   -0.10100E-07  3600   0.218E-03
   1 F= -.76992891E+03 E0= -.76992891E+03  d E =-.879820E-24
  in kB      -8.79077   -19.75817    -9.68710     0.33250    -0.17647     0.16934
  largest force 8.8 meV/Å
point 8
DAV:  14    -0.769928949102E+03    0.76179E-08   -0.12746E-07  3472   0.224E-03
   1 F= -.76992895E+03 E0= -.76992895E+03  d E =-.176589E-22
  in kB      -8.79164   -19.76893    -9.58363     0.35426    -0.17558     0.20119
  largest force 1.7 meV/Å
point 9
DAV:  14    -0.769928949134E+03   -0.72760E-11   -0.42811E-09  3376   0.372E-04
   1 F= -.76992895E+03 E0= -.76992895E+03  d E =-.190157E-21
  in kB      -8.79514   -19.77193    -9.58632     0.35373    -0.17569     0.20146
  largest force 1.6 meV/Å
```

The last point's cell, positions and forces are:

```
  volume of cell :      569.71
      direct lattice vectors                 reciprocal lattice vectors
     6.714598700 -0.001376300  0.000510700     0.148929142  0.000104461  0.001410987
    -0.006956400  9.901769000  0.001176800     0.000016302  0.100985195  0.057815871
    -0.077736200 -4.905437300  8.568197600    -0.000008879 -0.000013876  0.116702636

 POSITION                                       TOTAL-FORCE (eV/Angst)
 -----------------------------------------------------------------------------------
      2.88166      1.78532      6.45042         0.000133     -0.000235     -0.000120
      2.93783     -1.44434      6.77648         0.000245      0.000231     -0.000440
      2.98004     -0.27945      3.89155         0.000156     -0.000135     -0.000077
      1.40032      5.45698      0.19335         0.000403     -0.000042     -0.000006
      5.77782     -1.19625      7.03131        -0.000147      0.000749      0.000215
      5.83866      1.89844      6.22142        -0.000120      0.000161     -0.000295
      1.33786      7.05687      4.60261         0.000040     -0.000266     -0.000264
      1.42373      2.27372      3.79197        -0.000168      0.000058      0.000048
      5.85479     -0.75239      4.04072         0.000197     -0.000162      0.000280
      5.80556      4.50226      5.54316        -0.000040      0.000155     -0.000172
      5.87846      7.54785      1.92815        -0.000103     -0.000091     -0.000194
      5.87873      2.82018      0.99806         0.000320     -0.000092      0.000348
      4.09076      2.41503      4.13023         0.000330      0.000352      0.000432
      4.10648      7.12309      4.44027         0.000023     -0.000373      0.000113
      4.17611      5.22335      0.03187        -0.000333     -0.000131     -0.000124
      3.17822      2.67918      1.26087         0.000055     -0.000150     -0.000050
      3.03932      7.46352      1.70464         0.000021     -0.000195     -0.000293
      3.02164      4.69149      5.71363         0.000119      0.000024      0.000170
      1.31985     -3.66056      7.13955         0.000254     -0.000101     -0.000285
      4.25966      3.27160      7.90777        -0.000053     -0.000029      0.000344
      4.26955     -3.43901      7.41313        -0.000032     -0.000152     -0.000268
      1.30150      3.17237      8.13616         0.000250      0.000258     -0.000026
      4.28487      0.17059      1.84488         0.000370      0.000153      0.000378
      1.52604      0.52900      1.76340         0.000084     -0.000067      0.000220
      1.09948     -1.69299      8.38481        -0.000194      0.000020      0.000357
      1.01189      0.06487      5.68869         0.000078      0.000062     -0.000054
      6.23785      0.11516      0.14186         0.000267      0.000072      0.000158
      4.38935      0.10802      5.67611         0.000161      0.000209      0.000238
      2.78814      4.99963      8.52697        -0.000275      0.000563      0.000005
      6.05717      1.66809      8.48289        -0.000288      0.000448     -0.000220
      1.06166      3.32517      5.80892        -0.000578     -0.000573     -0.000159
      6.08380     -3.09948      5.74121        -0.000334      0.000609     -0.000021
      1.10768     -1.46120      2.80817        -0.000462     -0.000347      0.000118
      0.15174      2.44061      2.47274         0.000510      0.000017     -0.000251
      2.68693     -3.19385      5.88320        -0.000479      0.000218      0.000426
      4.45292      3.22011      5.92918        -0.000513     -0.000206      0.000118
      4.52911     -1.48149      2.91900         0.000123     -0.000485      0.000244
      2.89863      1.40466      2.78717        -0.000024     -0.001028     -0.000363
      2.66676      1.82291      8.43635        -0.001080      0.001128      0.000187
      4.44064     -1.67616      8.31133        -0.000033     -0.000195     -0.000630
      1.94468      4.89192      2.69547         0.000709      0.000224      0.000048
      5.13040      4.68699      2.92850         0.000408     -0.000657     -0.000136
 -----------------------------------------------------------------------------------
    total drift:                                0.006199     -0.003797     -0.001278
```

Strain 2 reversed is ε₂ = −1%.

```
point 1
DAV:  15    -0.769909632464E+03    0.16984E-05   -0.53329E-06  5144   0.145E-02
   1 F= -.76990963E+03 E0= -.76990963E+03  d E =-.181578E-47
  in kB       8.47966    26.60896     8.38663    -0.41086    -0.20406     0.06471
  largest force 281.4 meV/Å
point 2
DAV:  11    -0.769928162288E+03    0.25685E-06   -0.15461E-06  4536   0.947E-03
   1 F= -.76992816E+03 E0= -.76992816E+03  d E =-.714239E-31
  in kB       4.55835    15.67742     5.23054    -0.35530     0.18461    -0.13740
  largest force 16.8 meV/Å
point 3
DAV:   8    -0.769928314895E+03    0.40217E-06   -0.12944E-06  4384   0.945E-03
   1 F= -.76992831E+03 E0= -.76992831E+03  d E =-.829497E-28
  in kB       4.46586    15.76439     5.04859    -0.36069     0.14636    -0.14039
  largest force 5.2 meV/Å
point 4
DAV:   7    -0.769928269325E+03   -0.17122E-05   -0.15341E-05  7864   0.196E-02
   1 F= -.76992827E+03 E0= -.76992827E+03  d E =-.782853E-26
  in kB       4.60993    15.96650     5.07480    -0.45191     0.15822    -0.17548
  largest force 4.2 meV/Å
point 5
DAV:  14    -0.769928307604E+03   -0.99171E-08   -0.10739E-07  3472   0.202E-03
   1 F= -.76992831E+03 E0= -.76992831E+03  d E =-.252853E-23
  in kB       4.61382    15.93461     5.12386    -0.40743     0.16199    -0.16776
  largest force 1.7 meV/Å
point 6
DAV:  14    -0.769928307616E+03   -0.65484E-09   -0.49260E-09  3472   0.354E-04
   1 F= -.76992831E+03 E0= -.76992831E+03  d E =-.150619E-21
  in kB       4.61380    15.93607     5.12391    -0.40758     0.16165    -0.16710
  largest force 1.6 meV/Å
```

The last point's cell, positions and forces are:

```
  volume of cell :      558.43
      direct lattice vectors                 reciprocal lattice vectors
     6.714598700 -0.001349100  0.000510700     0.148929142  0.000106571  0.001410987
    -0.006956400  9.705694400  0.001176800     0.000016303  0.103025300  0.057815871
    -0.077736200 -4.808299900  8.568197600    -0.000008879 -0.000014156  0.116702636

 POSITION                                       TOTAL-FORCE (eV/Angst)
 -----------------------------------------------------------------------------------
      2.88324      1.73917      6.45080         0.000251      0.000027     -0.000384
      2.94420     -1.38987      6.78206        -0.000048     -0.000519     -0.000042
      2.97181     -0.29072      3.87947        -0.000336     -0.000368     -0.000315
      1.40668      5.31765      0.19668         0.000759     -0.000581     -0.000694
      5.78724     -1.13859      7.05036         0.000119      0.000347      0.000139
      5.84635      1.85408      6.21954         0.000056      0.000024     -0.000051
      1.33402      6.93159      4.60050        -0.000087      0.000508      0.000265
      1.42482      2.24935      3.81415         0.000171      0.001364      0.000256
      5.85930     -0.74886      4.03191         0.000339      0.000757     -0.000695
      5.80279      4.44117      5.53889         0.000049      0.000128     -0.000754
      5.87532      7.36243      1.91349         0.000080     -0.001500      0.000419
      5.88266      2.73585      1.00049         0.000469     -0.000460      0.000515
      4.10231      2.35584      4.13475         0.000912     -0.000713      0.000572
      4.10274      6.96865      4.43851         0.000021      0.000460      0.000571
      4.18377      5.12899      0.06868         0.000106     -0.000317      0.000270
      3.17447      2.63924      1.25527         0.000123      0.000383      0.000474
      3.03257      7.31577      1.70410         0.000105     -0.000108     -0.000458
      3.01356      4.59214      5.68616         0.000524      0.000610     -0.001049
      1.31226     -3.60207      7.12752         0.000294     -0.001393     -0.000376
      4.26056      3.22049      7.91053         0.000153      0.000012      0.000508
      4.26814     -3.38788      7.40259         0.000344     -0.000041     -0.000003
      1.29437      3.11978      8.14137         0.000419     -0.000035      0.000282
      4.29017      0.18271      1.84637         0.000822      0.000476      0.000860
      1.50829      0.53712      1.76825        -0.000058      0.000183      0.000374
      1.10030     -1.68926      8.40331         0.000295      0.000433      0.000165
      1.01471      0.06387      5.66864         0.000109      0.000270     -0.000043
      6.23541      0.10306      0.13766         0.000188      0.000133      0.000828
      4.39470      0.09787      5.64902         0.000108      0.000126     -0.000666
      2.78437     -4.78471      8.54847         0.000242      0.000048      0.000540
      6.06834      1.59690      8.46478        -0.000081     -0.000251      0.000011
      1.05385      3.29001      5.82695        -0.000090      0.000605     -0.000593
      6.08529     -3.00258      5.72810        -0.000458      0.000016     -0.000482
      1.09564     -1.44249      2.78728         0.000116      0.000193      0.000548
      0.15021      2.37135      2.48584        -0.000415     -0.000038      0.000500
      2.68316     -3.12011      5.87753        -0.000056      0.000649      0.000299
      4.45425      3.16827      5.93939        -0.001193     -0.000303     -0.000687
      4.52679     -1.46802      2.90171        -0.000304     -0.000042      0.000301
      2.89754      1.39296      2.80279         0.000291     -0.000841     -0.001324
      2.66718      1.77506      8.43045        -0.000852      0.000494      0.000086
      4.44886     -1.64796      8.32275        -0.001041      0.000089      0.000144
      1.94894      4.81252      2.71434        -0.001287     -0.000248     -0.000011
      5.14409      4.60127      2.92550        -0.001158     -0.000578     -0.000299
 -----------------------------------------------------------------------------------
    total drift:                                0.005395     -0.003027     -0.000766
```

Strain 3 is ε₃ = 1%.

```
point 1
DAV:  15    -0.769906922291E+03   -0.98695E-06   -0.15844E-05  6384   0.139E-02
   1 F= -.76990692E+03 E0= -.76990692E+03  d E =-.184139E-43
  in kB     -13.03813   -12.25182   -31.91346    -0.24979    -0.02085    -0.78297
  largest force 261.5 meV/Å
point 2
DAV:  11    -0.769927625444E+03   -0.67213E-06   -0.49363E-06  5240   0.141E-02
   1 F= -.76992763E+03 E0= -.76992763E+03  d E =-.879720E-36
  in kB      -9.03952    -9.51436   -20.13883     0.20243    -0.27196    -0.82107
  largest force 15.7 meV/Å
point 3
DAV:   8    -0.769927756743E+03   -0.25160E-07   -0.27923E-06  4816   0.125E-02
   1 F= -.76992776E+03 E0= -.76992776E+03  d E =-.131047E-31
  in kB      -9.06963    -9.54334   -20.73867     0.06302    -0.27159    -0.80251
  largest force 4.0 meV/Å
point 4
DAV:   7    -0.769927765813E+03   -0.32179E-06   -0.24477E-06  4072   0.127E-02
   1 F= -.76992777E+03 E0= -.76992777E+03  d E =-.196993E-28
  in kB      -8.99994    -9.45107   -20.61708     0.04767    -0.25318    -0.80586
  largest force 3.4 meV/Å
point 5
DAV:  14    -0.769927664872E+03    0.14108E-07   -0.11025E-07  3656   0.236E-03
   1 F= -.76992766E+03 E0= -.76992766E+03  d E =-.603462E-24
  in kB      -9.04414    -9.40862   -20.35157     0.07296    -0.23957    -0.80848
  largest force 8.7 meV/Å
point 6
DAV:  14    -0.769927778311E+03   -0.17579E-07   -0.13735E-07  3520   0.221E-03
   1 F= -.76992778E+03 E0= -.76992778E+03  d E =-.114364E-21
  in kB      -9.02284    -9.46677   -20.51629     0.07028    -0.25419    -0.80815
  largest force 2.1 meV/Å
point 7
DAV:  14    -0.769927778367E+03    0.94587E-10   -0.57752E-09  3472   0.396E-04
   1 F= -.76992778E+03 E0= -.76992778E+03  d E =-.736664E-20
  in kB      -9.02461    -9.46789   -20.51724     0.07098    -0.25339    -0.80766
  largest force 2.3 meV/Å
```

The last point's cell, positions and forces are:

```
  volume of cell :      569.71
      direct lattice vectors                 reciprocal lattice vectors
     6.714598700 -0.001362700  0.000515800     0.148929142  0.000105506  0.001397017
    -0.006956400  9.803731700  0.001188600     0.000016302  0.101995047  0.057243437
    -0.077736200 -4.856868600  8.653879600    -0.000008879 -0.000014015  0.115547163

 POSITION                                       TOTAL-FORCE (eV/Angst)
 -----------------------------------------------------------------------------------
      2.88031      1.75802      6.52366         0.000103     -0.000042      0.000227
      2.94302     -1.41913      6.84746         0.000405     -0.000232      0.000221
      2.97279     -0.28203      3.91771         0.000263      0.000375     -0.000498
      1.40155      5.39789      0.19676         0.000412      0.000384     -0.000071
      5.77780     -1.17261      7.10498        -0.000397     -0.000109      0.000132
      5.83647      1.86903      6.29214        -0.000262      0.000092      0.000275
      1.33215      6.99960      4.67040         0.000827     -0.000198      0.000996
      1.42202      2.27947      3.81810         0.000795     -0.000078     -0.000355
      5.85321     -0.75135      4.07167        -0.000330      0.000263     -0.000643
      5.80173      4.45962      5.59224        -0.000393     -0.000814      0.000381
      5.87591      7.45698      1.94666        -0.000101     -0.000039      0.000157
      5.89393      2.78454      0.98665         0.000387      0.000440     -0.000211
      4.08681      2.37900      4.19002         0.000240     -0.000581      0.000031
      4.09726      7.05233      4.48953         0.000010     -0.000131      0.000008
      4.17873      5.17567      0.04555        -0.000052      0.000130     -0.000334
      3.19256      2.65016      1.27392         0.000632     -0.000194      0.000308
      3.03466      7.39461      1.70797         0.000032     -0.000387      0.000322
      3.01756      4.64088      5.75929         0.000130     -0.000191     -0.000023
      1.31821     -3.63176      7.20610         0.000391     -0.000581     -0.000408
      4.25864      3.25111      7.97934         0.000072      0.000185     -0.000140
      4.26666     -3.41404      7.48740        -0.000099     -0.000172     -0.000053
      1.30158      3.15302      8.20645        -0.000057     -0.000087      0.000029
      4.28992      0.17244      1.87794        -0.000200     -0.000303      0.000321
      1.52006      0.53158      1.79471         0.000077      0.000222      0.000485
      1.10683     -1.67968      8.46306        -0.000822      0.000274      0.000391
      1.01008      0.05898      5.73183        -0.000037     -0.000318      0.000054
      6.23777      0.11185      0.15342         0.000053     -0.000139      0.000024
      4.38470      0.09343      5.71145         0.000791      0.000668     -0.000629
      2.79187     -4.83431      8.63668         0.000935     -0.000463      0.000162
      6.05738      1.64841      8.56187         0.000250     -0.000440     -0.001122
      1.06027      3.29648      5.87033         0.000081      0.001213      0.000330
      6.07784     -3.06430      5.80099        -0.000047      0.001011     -0.001201
      1.10206     -1.45317      2.84539         0.000490     -0.000007      0.000656
      0.16268      2.41470      2.47428         0.000356     -0.000330     -0.000126
      2.68217     -3.16118      5.94700        -0.001460      0.000241     -0.000946
      4.44856      3.18645      5.99860         0.000092     -0.000087      0.000017
      4.52760     -1.47958      2.94587        -0.000759      0.000319      0.000635
      2.90159      1.40101      2.82213        -0.000386     -0.000118      0.000240
      2.66522      1.80743      8.51527         0.000258     -0.000764     -0.000062
      4.45077     -1.65775      8.39326         0.000772      0.000292      0.000250
      1.95552      4.86542      2.71818        -0.002124     -0.000617      0.000512
      5.13879      4.61182      2.96646        -0.001328      0.001310     -0.000343
 -----------------------------------------------------------------------------------
    total drift:                                0.006304     -0.005339      0.000239
```

Strain 3 reversed is ε₃ = −1%.

```
point 1
DAV:  17    -0.769904799842E+03   -0.73274E-06   -0.94652E-06  5336   0.129E-02
   1 F= -.76990480E+03 E0= -.76990480E+03  d E =-.266916E-51
  in kB      10.69988     9.76920    30.63798     0.33246     0.01758     0.95395
  largest force 270.9 meV/Å
point 2
DAV:  11    -0.769927037752E+03    0.57299E-06   -0.15764E-06  4744   0.111E-02
   1 F= -.76992704E+03 E0= -.76992704E+03  d E =-.495976E-36
  in kB       4.77886     5.30434    16.16802    -0.13246     0.36582     0.93559
  largest force 17.9 meV/Å
point 3
DAV:   8    -0.769927227428E+03    0.20357E-05   -0.35704E-06  4800   0.141E-02
   1 F= -.76992723E+03 E0= -.76992723E+03  d E =-.185491E-33
  in kB       4.77735     5.11821    16.37345    -0.04702     0.29451     1.03209
  largest force 4.2 meV/Å
point 4
DAV:   6    -0.769927236007E+03   -0.31170E-07   -0.10440E-05  5776   0.211E-02
   1 F= -.76992724E+03 E0= -.76992724E+03  d E =-.206176E-32
  in kB       4.76893     5.14649    16.39601    -0.04802     0.27725     1.00674
  largest force 3.1 meV/Å
point 5
DAV:  14    -0.769924956355E+03   -0.30443E-07   -0.52244E-07  3808   0.440E-03
   1 F= -.76992496E+03 E0= -.76992496E+03  d E =-.198720E-32
  in kB       4.58804     5.58304    16.33056    -0.00329     0.16512     0.76631
  largest force 40.2 meV/Å
point 6
DAV:  14    -0.769927218494E+03   -0.85369E-07   -0.53105E-07  3808   0.495E-03
   1 F= -.76992722E+03 E0= -.76992722E+03  d E =-.191594E-29
  in kB       4.78789     5.21893    16.40707    -0.04136     0.27018     0.99599
  largest force 4.1 meV/Å
point 7
DAV:  14    -0.769927234783E+03   -0.41109E-08   -0.76454E-08  3472   0.144E-03
   1 F= -.76992723E+03 E0= -.76992723E+03  d E =-.204454E-28
  in kB       4.79013     5.21882    16.41160    -0.04726     0.27741     0.99723
  largest force 2.3 meV/Å
point 8
DAV:  14    -0.769927145995E+03   -0.11794E-07   -0.15778E-07  3624   0.275E-03
   1 F= -.76992715E+03 E0= -.76992715E+03  d E =-.547736E-27
  in kB       4.79958     5.18054    16.36147    -0.15750     0.33446     1.01847
  largest force 8.0 meV/Å
point 9
DAV:  14    -0.769927247550E+03   -0.17659E-07   -0.15119E-07  3520   0.257E-03
   1 F= -.76992725E+03 E0= -.76992725E+03  d E =-.740081E-27
  in kB       4.80411     5.19642    16.41056    -0.06971     0.29516     1.00360
  largest force 2.0 meV/Å
point 10
DAV:  14    -0.769927247627E+03   -0.61118E-09   -0.72808E-09  3256   0.506E-04
   1 F= -.76992725E+03 E0= -.76992725E+03  d E =-.166174E-26
  in kB       4.80372     5.19642    16.41047    -0.06937     0.29508     1.00359
  largest force 1.9 meV/Å
```

The last point's cell, positions and forces are:

```
  volume of cell :      558.43
      direct lattice vectors                 reciprocal lattice vectors
     6.714598700 -0.001362700  0.000505600     0.148929142  0.000105506  0.001425239
    -0.006956400  9.803731700  0.001165000     0.000016302  0.101995047  0.058399870
    -0.077736200 -4.856868600  8.482515600    -0.000008879 -0.000014014  0.117881451

 POSITION                                       TOTAL-FORCE (eV/Angst)
 -----------------------------------------------------------------------------------
      2.88430      1.76754      6.37700         0.000205      0.000013      0.000481
      2.93893     -1.41501      6.70983         0.000507     -0.000314     -0.000090
      2.97900     -0.28872      3.85316         0.000212      0.000255     -0.000372
      1.40564      5.37599      0.19081         0.000412      0.000345      0.000007
      5.78714     -1.16241      6.97681        -0.000021     -0.000028      0.000343
      5.84881      1.88352      6.14885         0.000041     -0.000183      0.000230
      1.33909      6.98999      4.53312         0.000591     -0.000463      0.000136
      1.42759      2.24538      3.78682        -0.000058     -0.000102      0.000208
      5.86080     -0.74897      4.00030        -0.000008     -0.000346     -0.000238
      5.80647      4.48417      5.49075         0.000178     -0.000072      0.000276
      5.87740      7.45083      1.89701        -0.000059      0.000223     -0.000272
      5.86651      2.76921      1.01176        -0.000063      0.000050     -0.000573
      4.10683      2.39120      4.07487         0.000485      0.000072     -0.000018
      4.11242      7.03863      4.38908        -0.000055      0.000152      0.000175
      4.18076      5.17684      0.05302         0.000222      0.000078     -0.000062
      3.15927      2.67049      1.24378         0.000165      0.000064     -0.000126
      3.03720      7.38374      1.70081         0.000024     -0.000207     -0.000258
      3.01816      4.64317      5.64219         0.000222      0.000082      0.000278
      1.31363     -3.63065      7.06112         0.000326      0.000271     -0.000428
      4.26199      3.24068      7.83936         0.000251     -0.000224     -0.000339
      4.27051     -3.41251      7.32969         0.000030     -0.000040     -0.000247
      1.29404      3.13973      8.07224         0.000227     -0.000429      0.000025
      4.28501      0.18096      1.81325         0.000018     -0.000366      0.000386
      1.51446      0.53527      1.73701         0.000123     -0.000318      0.000216
      1.08946     -1.70243      8.32370        -0.000275      0.000054     -0.000031
      1.01640      0.06879      5.62594         0.000305     -0.000411     -0.000180
      6.23524      0.10710      0.12648         0.000254      0.000123      0.000072
      4.39923      0.11255      5.61390         0.000220     -0.000525      0.000239
      2.78046      4.95129      8.43838         0.000339      0.000524     -0.000319
      6.06797      1.61627      8.38640        -0.000324      0.000266     -0.000304
      1.05534      3.31932      5.76516        -0.000371     -0.000064      0.000250
      6.09105     -3.03872      5.66924         0.000033      0.001086      0.000188
      1.10109     -1.45039      2.74895         0.000130     -0.000206      0.000411
      0.13934      2.39678      2.48404         0.000733     -0.000280     -0.000257
      2.68728     -3.15227      5.81350        -0.001323      0.001275      0.000472
      4.45833      3.20161      5.86989        -0.000967     -0.000757     -0.000213
      4.52838     -1.46974      2.87527        -0.000784      0.000924      0.000499
      2.89496      1.39641      2.76783        -0.000438      0.000394     -0.000437
      2.66878      1.79076      8.35168        -0.001152     -0.000257     -0.000515
      4.43849     -1.66640      8.24108        -0.000228     -0.000335      0.000408
      1.94158      4.83790      2.68917         0.000062     -0.000192      0.000150
      5.13897      4.67689      2.88912        -0.000192     -0.000131     -0.000171
 -----------------------------------------------------------------------------------
    total drift:                               -0.007224     -0.009428     -0.001735
```

Strain 4 is ε₄ = 1.5%.

```
point 1
DAV:  17    -0.769923616497E+03    0.10607E-05   -0.19339E-05  6752   0.220E-02
   1 F= -.76992362E+03 E0= -.76992362E+03  d E =-.410734E-64
  in kB      -0.64845    -0.48608    -0.58203     0.12583   -13.79408    -0.52201
  largest force 241.8 meV/Å
point 2
DAV:  10    -0.769939841065E+03   -0.37299E-06   -0.16068E-05  7528   0.229E-02
   1 F= -.76993984E+03 E0= -.76993984E+03  d E =-.922499E-57
  in kB      -2.73417    -2.68085    -2.73969     0.22043    -7.45405    -0.30903
  largest force 14.4 meV/Å
point 3
DAV:   7    -0.769939943747E+03   -0.13474E-05   -0.68337E-06  5568   0.145E-02
   1 F= -.76993994E+03 E0= -.76993994E+03  d E =-.222432E-47
  in kB      -2.66101    -2.65405    -2.63306     0.14698    -7.62277    -0.27888
  largest force 5.8 meV/Å
point 4
DAV:   9    -0.769934246951E+03   -0.97197E-06   -0.18936E-05  7312   0.310E-02
   1 F= -.76993425E+03 E0= -.76993425E+03  d E =-.501780E-33
  in kB      -2.08844    -2.39908    -2.02483    -0.55343    -8.70441    -0.22077
  largest force 83.0 meV/Å
point 5
DAV:  14    -0.769939845335E+03   -0.31774E-07   -0.75703E-07  3832   0.502E-03
   1 F= -.76993985E+03 E0= -.76993985E+03  d E =-.864718E-29
  in kB      -2.56624    -2.63517    -2.52979     0.06618    -7.77878    -0.29587
  largest force 8.3 meV/Å
point 6
DAV:  14    -0.769939928777E+03   -0.16553E-07   -0.11897E-07  3544   0.225E-03
   1 F= -.76993993E+03 E0= -.76993993E+03  d E =-.312668E-26
  in kB      -2.58595    -2.61318    -2.55566     0.11073    -7.68609    -0.29153
  largest force 3.4 meV/Å
point 7
DAV:  14    -0.769939944441E+03   -0.94660E-08   -0.88622E-08  3472   0.181E-03
   1 F= -.76993994E+03 E0= -.76993994E+03  d E =-.229999E-24
  in kB      -2.60813    -2.62027    -2.57405     0.14135    -7.63557    -0.30558
  largest force 2.1 meV/Å
point 8
DAV:  14    -0.769939944453E+03   -0.13824E-09   -0.40837E-09  3472   0.331E-04
   1 F= -.76993994E+03 E0= -.76993994E+03  d E =-.690307E-23
  in kB      -2.60824    -2.61989    -2.57277     0.14148    -7.63637    -0.30508
  largest force 1.9 meV/Å
```

The last point's cell, positions and forces are:

```
  volume of cell :      564.04
      direct lattice vectors                 reciprocal lattice vectors
     6.714598700 -0.001358900  0.000500500     0.148929142  0.000094929  0.001410275
    -0.006956400  9.803740500  0.074704800     0.000016302  0.101567141  0.057054117
    -0.077736200 -4.792607100  8.531771100    -0.000008879 -0.000889335  0.116709305

 POSITION                                       TOTAL-FORCE (eV/Angst)
 -----------------------------------------------------------------------------------
      2.87846      1.81527      6.46860         0.000023     -0.000433      0.000255
      2.94466     -1.36151      6.75724        -0.000165     -0.000619      0.000494
      2.97887     -0.26273      3.88445        -0.000250     -0.000382     -0.000027
      1.40530      5.38187      0.25560        -0.000200     -0.000253     -0.000110
      5.78258     -1.11354      7.02300         0.000216     -0.000463     -0.000135
      5.84189      1.92757      6.23835        -0.000262     -0.000237     -0.000550
      1.33463      7.02822      4.65829        -0.000284      0.001876     -0.000080
      1.42161      2.27921      3.82081        -0.000450     -0.000464      0.000081
      5.85895     -0.73152      4.02858        -0.000446      0.000626     -0.000259
      5.79996      4.52180      5.56088        -0.000015     -0.000049      0.000478
      5.87801      7.48116      1.97721        -0.000043     -0.000099      0.000253
      5.87663      2.77092      1.01744        -0.000150      0.000127     -0.000124
      4.08944      2.41787      4.15226        -0.000157      0.000087      0.000347
      4.10251      7.06863      4.49090         0.000153      0.000155      0.000286
      4.18407      5.17148      0.08604        -0.000079      0.000101     -0.000093
      3.17255      2.68457      1.27789         0.000046      0.000434      0.000002
      3.03870      7.40918      1.75250        -0.000134     -0.000032     -0.000181
      3.01220      4.69001      5.74367        -0.000034      0.000009      0.000002
      1.31697     -3.57476      7.11930        -0.000344      0.000061     -0.000206
      4.26409      3.29763      7.92812        -0.000431      0.000444      0.000128
      4.26506     -3.36046      7.39204        -0.000074      0.000298     -0.000058
      1.29672      3.20182      8.15396        -0.000083     -0.000130      0.000624
      4.28439      0.20054      1.84494        -0.000349      0.000322     -0.000664
      1.51694      0.55647      1.76948         0.000053      0.000133     -0.000352
      1.10272     -1.63018      8.38445        -0.000323     -0.000074      0.000178
      1.01273      0.11510      5.67177        -0.000125      0.000045      0.000054
      6.23722      0.10305      0.14163        -0.000093     -0.000067     -0.000049
      4.39761      0.16235      5.64879         0.000406      0.000331     -0.000405
      2.78262      5.00469      8.58578         0.000162     -0.000744     -0.000544
      6.06495      1.70061      8.49523         0.000760     -0.000104      0.000131
      1.05418      3.35080      5.83473         0.000175     -0.001015      0.000264
      6.08102     -3.00008      5.71193         0.000184     -0.000194     -0.000366
      1.10248     -1.43198      2.78724         0.000163      0.000173     -0.000226
      0.14593      2.41382      2.49952         0.000218     -0.000015     -0.000197
      2.68375     -3.10749      5.86551         0.000821     -0.000154     -0.000016
      4.44843      3.24376      5.95384         0.000249     -0.000095      0.000134
      4.52931     -1.45448      2.90087         0.000801      0.000039      0.000315
      2.89437      1.42286      2.80201        -0.001107      0.000533     -0.000813
      2.66967      1.85612      8.45000         0.000905     -0.000761      0.000502
      4.44474     -1.60357      8.29821         0.000717      0.000484      0.000584
      1.95885      4.87378      2.76072        -0.000424      0.000012      0.000224
      5.15253      4.66024      2.94463        -0.000028      0.000094      0.000118
 -----------------------------------------------------------------------------------
    total drift:                                0.006302      0.001354     -0.001982
```

Strain 4 reversed is ε₄ = −1.5%.

```
point 1
DAV:  17    -0.769923372141E+03   -0.56138E-06   -0.78928E-06  5344   0.111E-02
   1 F= -.76992337E+03 E0= -.76992337E+03  d E =-.114647E-66
  in kB      -2.12785    -2.27481    -1.73222    -0.06467    13.89061     0.58353
  largest force 240.1 meV/Å
point 2
DAV:  10    -0.769939691994E+03    0.41706E-07   -0.84061E-06  6216   0.190E-02
   1 F= -.76993969E+03 E0= -.76993969E+03  d E =-.111789E-52
  in kB      -1.93781    -2.07133    -1.69743    -0.22311     7.40753     0.45101
  largest force 13.2 meV/Å
point 3
DAV:   7    -0.769939788142E+03    0.21805E-06   -0.59262E-06  5488   0.149E-02
   1 F= -.76993979E+03 E0= -.76993979E+03  d E =-.144362E-48
  in kB      -1.94698    -2.13602    -1.73788    -0.14118     7.52595     0.36750
  largest force 3.8 meV/Å
point 4
DAV:   7    -0.769939769227E+03   -0.13819E-05   -0.10892E-05  6712   0.187E-02
   1 F= -.76993977E+03 E0= -.76993977E+03  d E =-.882284E-46
  in kB      -1.96736    -2.11487    -1.75364    -0.09711     7.70353     0.35629
  largest force 5.5 meV/Å
point 5
DAV:  14    -0.769939569563E+03   -0.10550E-07   -0.12702E-07  3600   0.251E-03
   1 F= -.76993957E+03 E0= -.76993957E+03  d E =-.169122E-40
  in kB      -2.04479    -2.12999    -1.78482    -0.03057     7.81127     0.39491
  largest force 9.5 meV/Å
point 6
DAV:  14    -0.769939759902E+03   -0.72541E-08   -0.11607E-07  3504   0.233E-03
   1 F= -.76993976E+03 E0= -.76993976E+03  d E =-.770930E-33
  in kB      -1.98558    -2.11390    -1.74671    -0.10428     7.67730     0.40169
  largest force 2.7 meV/Å
point 7
DAV:  14    -0.769939759936E+03   -0.61846E-09   -0.66893E-09  3472   0.547E-04
   1 F= -.76993976E+03 E0= -.76993976E+03  d E =-.312588E-25
  in kB      -1.98649    -2.11430    -1.74788    -0.10428     7.67637     0.40147
  largest force 3.0 meV/Å
```

The last point's cell, positions and forces are:

```
  volume of cell :      564.04
      direct lattice vectors                 reciprocal lattice vectors
     6.714598700 -0.001366500  0.000520900     0.148929142  0.000116095  0.001411857
    -0.006956400  9.803722900 -0.072351200     0.000016302  0.102434428  0.058584130
    -0.077736200 -4.921130100  8.604624100    -0.000008879  0.000861304  0.116709096

 POSITION                                       TOTAL-FORCE (eV/Angst)
 -----------------------------------------------------------------------------------
      2.88632      1.70985      6.43233         0.000132     -0.000581     -0.000196
      2.93785     -1.47307      6.80070        -0.000573     -0.001163      0.000404
      2.97334     -0.30744      3.88720        -0.000248     -0.000135     -0.000202
      1.40207      5.39346      0.13325        -0.000357      0.000166     -0.001067
      5.78306     -1.22209      7.05776        -0.000219     -0.000262      0.000414
      5.84344      1.82456      6.20343        -0.000561     -0.000192     -0.000340
      1.33712      6.95873      4.54496        -0.000345     -0.000521     -0.000375
      1.42821      2.24628      3.78430         0.000759      0.002515     -0.000573
      5.85513     -0.77081      4.04473        -0.000700      0.000453     -0.000336
      5.80815      4.42145      5.52081        -0.000308     -0.000207      0.001262
      5.87569      7.42635      1.86675        -0.000351     -0.001117      0.000361
      5.88602      2.78429      0.97997         0.000139      0.001053     -0.000840
      4.10492      2.35232      4.11246         0.000348      0.000551      0.000240
      4.10608      7.02212      4.38810         0.000025      0.000209     -0.000285
      4.17604      5.18117      0.01193        -0.000668      0.000323      0.000237
      3.18168      2.63475      1.23886        -0.000408     -0.000968     -0.000323
      3.03277      7.36972      1.65704        -0.000431     -0.000626     -0.000154
      3.02361      4.59359      5.65775         0.000199     -0.000443     -0.000298
      1.31549     -3.68761      7.14858        -0.000372      0.000090     -0.000663
      4.25698      3.19449      7.89072        -0.000723      0.000568      0.000092
      4.27284     -3.46645      7.42408        -0.000002      0.000759     -0.000405
      1.29976      3.09130      8.12337        -0.000206      0.000201      0.000736
      4.29114      0.15201      1.84675        -0.000480     -0.000345      0.000121
      1.51786      0.50972      1.76290        -0.000061     -0.000558      0.000688
      1.09869     -1.74879      8.39935         0.000094     -0.000452      0.000447
      1.01414      0.01286      5.68621        -0.000156     -0.000493      0.001007
      6.23658      0.11674      0.13828        -0.000114      0.000473     -0.000569
      4.38688      0.04278      5.67687        -0.000091     -0.000570      0.000967
      2.79026     -4.88713      8.56365         0.000155      0.000540     -0.000693
      6.06033      1.56538      8.45335         0.000109     -0.001082     -0.000494
      1.06153      3.26484      5.80103         0.000172      0.000915      0.000098
      6.08767     -3.10320      5.75690        -0.000254     -0.000415      0.000871
      1.10038     -1.47105      2.80922         0.000213     -0.000272     -0.000036
      0.15695      2.39906      2.45810         0.000420      0.000765     -0.000579
      2.68647     -3.20714      5.89538         0.000177      0.000823      0.000954
      4.45899      3.14405      5.91485         0.000131      0.000425     -0.000139
      4.52645     -1.49555      2.92023         0.000811     -0.000688      0.001100
      2.90230      1.37441      2.78818        -0.000972      0.000835     -0.001751
      2.66480      1.74270      8.41684        -0.000494     -0.001154      0.000212
      4.44535     -1.72045      8.33564        -0.000422     -0.000157     -0.000489
      1.92757      4.83272      2.64930         0.002971      0.000198      0.000467
      5.11432      4.62577      2.90813         0.002661      0.000540      0.000130
 -----------------------------------------------------------------------------------
    total drift:                                0.012690     -0.007990     -0.009059
```

Strain 5 is ε₅ = 1.5%.

```
point 1
DAV:  15    -0.769917083442E+03   -0.13834E-05   -0.68530E-06  5848   0.151E-02
   1 F= -.76991708E+03 E0= -.76991708E+03  d E =-.267517E-60
  in kB      -2.54409    -1.86992    -2.82853     0.35012    -0.54674   -16.39479
  largest force 280.7 meV/Å
point 2
DAV:  10    -0.769937182383E+03    0.22698E-06   -0.14823E-05  7792   0.213E-02
   1 F= -.76993718E+03 E0= -.76993718E+03  d E =-.305088E-38
  in kB      -3.57247    -1.98907    -3.43381     0.48044    -0.34553    -8.58473
  largest force 22.3 meV/Å
point 3
DAV:   7    -0.769937270375E+03   -0.80201E-06   -0.70955E-06  5712   0.147E-02
   1 F= -.76993727E+03 E0= -.76993727E+03  d E =-.117154E-30
  in kB      -3.78757    -2.08202    -3.61377     0.42253    -0.31886    -8.84264
  largest force 3.1 meV/Å
point 4
DAV:   7    -0.769937264279E+03   -0.58134E-06   -0.38199E-06  4792   0.142E-02
   1 F= -.76993726E+03 E0= -.76993726E+03  d E =-.588678E-28
  in kB      -3.77477    -2.01030    -3.62448     0.41708    -0.32709    -8.83456
  largest force 4.5 meV/Å
point 5
DAV:  14    -0.769937116430E+03   -0.14632E-07   -0.18017E-07  3720   0.285E-03
   1 F= -.76993712E+03 E0= -.76993712E+03  d E =-.979419E-26
  in kB      -3.88592    -1.97154    -3.69097     0.49980    -0.35254    -8.71194
  largest force 9.3 meV/Å
point 6
DAV:  14    -0.769937267236E+03   -0.19791E-08   -0.10743E-07  3560   0.214E-03
   1 F= -.76993727E+03 E0= -.76993727E+03  d E =-.612840E-23
  in kB      -3.77702    -1.99444    -3.60609     0.45264    -0.33518    -8.75421
  largest force 2.3 meV/Å
point 7
DAV:  14    -0.769937267288E+03   -0.69849E-09   -0.49354E-09  3472   0.373E-04
   1 F= -.76993727E+03 E0= -.76993727E+03  d E =-.358781E-22
  in kB      -3.77799    -1.99526    -3.60676     0.45249    -0.33559    -8.75479
  largest force 2.4 meV/Å
```

The last point's cell, positions and forces are:

```
  volume of cell :      564.04
      direct lattice vectors                 reciprocal lattice vectors
     6.714602500 -0.001362700  0.050870200     0.148926937  0.000105506  0.000294035
    -0.006947600  9.803731700  0.001124600    -0.000417340  0.101995047  0.057819001
    -0.013474700 -4.856868600  8.567614600    -0.000884199 -0.000014014  0.116709267

 POSITION                                       TOTAL-FORCE (eV/Angst)
 -----------------------------------------------------------------------------------
      2.93443      1.76053      6.47560         0.000298     -0.000282      0.001103
      2.99530     -1.42188      6.81095         0.000193      0.000127      0.000985
      3.00222     -0.28442      3.91667        -0.000217     -0.000280      0.000388
      1.39526      5.38912      0.21951        -0.000502      0.000440      0.000841
      5.84194     -1.16808      7.07439        -0.001278     -0.001069      0.000857
      5.89505      1.87303      6.25351         0.000537     -0.000480     -0.000130
      1.38604      7.01076      4.62766         0.001076      0.001109      0.001399
      1.43824      2.27038      3.80969         0.000457      0.002086     -0.001150
      5.88253     -0.73337      4.05634        -0.000840      0.000718     -0.000995
      5.86149      4.46519      5.56520         0.000499     -0.000983     -0.001110
      5.89594      7.45377      1.95794        -0.000861     -0.000472      0.000884
      5.88296      2.77933      1.04271         0.000112     -0.001284      0.000154
      4.12636      2.38047      4.15999         0.000253     -0.000167     -0.000323
      4.15387      7.04650      4.46980         0.000190     -0.000753      0.000028
      4.17311      5.17418      0.07550        -0.000509      0.000155     -0.000680
      3.17780      2.66745      1.29189         0.000496      0.000071      0.000827
      3.05217      7.39002      1.72734         0.000133     -0.000411      0.000326
      3.07740      4.64537      5.72790         0.000711     -0.000303      0.000059
      1.36619     -3.63936      7.15318         0.000556     -0.000605     -0.000746
      4.31838      3.24367      7.93331        -0.000430      0.000166     -0.001144
      4.32961     -3.41152      7.44292        -0.000183     -0.000625     -0.000231
      1.35833      3.14601      8.15959        -0.000444      0.000019      0.000349
      4.29743      0.17656      1.86705        -0.000515     -0.000281     -0.000080
      1.53371      0.52956      1.79243        -0.000023      0.000136      0.000553
      1.16238     -1.68598      8.39647        -0.000046     -0.000504      0.000004
      1.05695      0.06027      5.68355        -0.000194     -0.000906     -0.000570
      6.24393      0.10812      0.19359        -0.000382      0.000469      0.000765
      4.43570      0.09939      5.69623        -0.000008      0.000653     -0.000125
      2.84926      4.95831      8.55981         0.000064     -0.000737      0.000478
      6.12007      1.63153      8.51156        -0.000671      0.000965      0.000193
      1.11596      3.31142      5.83280         0.000752      0.000200     -0.000462
      6.12951     -3.06334      5.78419        -0.000324     -0.000333     -0.000582
      1.12056     -1.46016      2.80343        -0.001154      0.000533      0.000151
      0.15752      2.40594      2.47886        -0.000301     -0.000384     -0.000200
      2.73306     -3.15368      5.90460        -0.001613     -0.000484     -0.000864
      4.50792      3.18891      5.95748        -0.001399      0.000457      0.000508
      4.54980     -1.46824      2.94150         0.001818     -0.000208     -0.000347
      2.91442      1.39630      2.82326         0.000182      0.001774     -0.001192
      2.72705      1.79982      8.45956         0.000678      0.000316     -0.000429
      4.51051     -1.66470      8.35602         0.000164      0.000895     -0.000878
      1.93771      4.83893      2.71227         0.001691      0.000955      0.001480
      5.13457      4.65866      2.96172         0.001035     -0.000696     -0.000095
 -----------------------------------------------------------------------------------
    total drift:                                0.011005     -0.005968     -0.009010
```

Strain 5 reversed is ε₅ = −1.5%.

```
point 1
DAV:  19    -0.769916011472E+03   -0.17306E-05   -0.15292E-05  5848   0.187E-02
   1 F= -.76991601E+03 E0= -.76991601E+03  d E =-.122101E-49
  in kB      -0.68766    -1.80629    -0.15882    -0.27155     0.53908    16.57956
  largest force 306.3 meV/Å
point 2
DAV:  11    -0.769936519603E+03    0.18930E-06   -0.15048E-06  4544   0.875E-03
   1 F= -.76993652E+03 E0= -.76993652E+03  d E =-.145635E-39
  in kB      -0.57980    -2.40510    -0.71815    -0.43801     0.39167     8.59312
  largest force 22.2 meV/Å
point 3
DAV:   9    -0.769936633398E+03    0.75829E-06   -0.69561E-06  5240   0.121E-02
   1 F= -.76993663E+03 E0= -.76993663E+03  d E =-.428451E-36
  in kB      -0.67991    -2.48050    -0.79000    -0.35546     0.33481     8.82279
  largest force 6.8 meV/Å
point 4
DAV:   8    -0.769936643853E+03    0.72010E-07   -0.12677E-06  4288   0.875E-03
   1 F= -.76993664E+03 E0= -.76993664E+03  d E =-.139238E-34
  in kB      -0.75563    -2.54826    -0.95149    -0.44753     0.33645     8.77814
  largest force 4.1 meV/Å
point 5
DAV:  14    -0.769936649311E+03   -0.17535E-08   -0.58598E-08  3472   0.144E-03
   1 F= -.76993665E+03 E0= -.76993665E+03  d E =-.178081E-32
  in kB      -0.70821    -2.50328    -0.90314    -0.43779     0.35199     8.71983
  largest force 2.3 meV/Å
point 6
DAV:  14    -0.769936649326E+03   -0.24011E-09   -0.37211E-09  3472   0.325E-04
   1 F= -.76993665E+03 E0= -.76993665E+03  d E =-.180162E-30
  in kB      -0.70776    -2.50344    -0.90313    -0.43771     0.35194     8.71922
  largest force 2.1 meV/Å
```

The last point's cell, positions and forces are:

```
  volume of cell :      564.04
      direct lattice vectors                 reciprocal lattice vectors
     6.714594900 -0.001362700 -0.049848800     0.148948102  0.000105505  0.002528098
    -0.006965200  9.803731700  0.001229000     0.000449947  0.101995047  0.057819246
    -0.141997700 -4.856868600  8.568780600     0.000866440 -0.000014015  0.116709134

 POSITION                                       TOTAL-FORCE (eV/Angst)
 -----------------------------------------------------------------------------------
      2.83108      1.76444      6.42562         0.000156     -0.000217      0.000025
      2.88766     -1.41244      6.74487        -0.000107     -0.000349     -0.000075
      2.95104     -0.28642      3.85461         0.000380     -0.000084      0.000127
      1.41188      5.38563      0.16740         0.000336     -0.000055     -0.000245
      5.72328     -1.16732      7.00725         0.000144     -0.000187     -0.000104
      5.78988      1.87933      6.18818         0.000149      0.000024      0.000078
      1.28564      6.97440      4.57374         0.000556      0.001697      0.001046
      1.41054      2.25088      3.79747         0.000580      0.000704     -0.000000
      5.83066     -0.77091      4.01833         0.000175      0.001214     -0.000801
      5.74672      4.47892      5.51806         0.000223     -0.000450     -0.000681
      5.85730      7.45537      1.88455        -0.000102     -0.000423      0.000493
      5.87882      2.77705      0.95619         0.000181      0.000149     -0.000116
      4.06718      2.39074      4.10458         0.000219     -0.000820      0.000110
      4.05507      7.04239      4.40761        -0.000042      0.000246      0.000441
      4.18676      5.17827      0.02421         0.000150      0.000030     -0.000337
      3.17468      2.65213      1.22502         0.000229      0.000434      0.000397
      3.01930      7.38837      1.68201         0.000343     -0.000312      0.000133
      2.95799      4.63819      5.67332         0.000312      0.000063     -0.000426
      1.26628     -3.62173      7.11390         0.000702     -0.000373     -0.000663
      4.20241      3.24874      7.88536         0.000297     -0.000083     -0.000014
      4.20787     -3.41502      7.37448         0.000217     -0.000218     -0.000144
      1.23871      3.14737      8.11750         0.000177     -0.000176      0.000083
      4.27828      0.17685      1.82479        -0.000186     -0.000073      0.000018
      1.50171      0.53580      1.74006         0.000025      0.000102     -0.000064
      1.03738     -1.69375      8.38787        -0.000001     -0.000084      0.000195
      0.96971      0.06999      5.67531        -0.000014     -0.000354      0.000045
      6.23028      0.11078      0.08564        -0.000108      0.000011     -0.000015
      4.34888      0.10649      5.62996         0.000415      0.000131     -0.000077
      2.71646      4.96321      8.51647         0.000075      0.000033      0.000059
      6.00536      1.63400      8.43690        -0.000344     -0.000053     -0.000377
      0.99976      3.30407      5.80233        -0.000171      0.000046     -0.000092
      6.03968     -3.03892      5.68465        -0.000110      0.000513     -0.000246
      1.08254     -1.44376      2.79312        -0.000166     -0.000680      0.000165
      0.14465      2.40627      2.48031        -0.000091      0.000101      0.000140
      2.63695     -3.16051      5.85511        -0.001089     -0.000315      0.000688
      4.39937      3.19939      5.91085         0.000329      0.000821     -0.000262
      4.50545     -1.48147      2.87958         0.000175     -0.000393     -0.000282
      2.88257      1.40104      2.76682         0.000170     -0.000867      0.000664
      2.60751      1.79881      8.40738        -0.000952      0.000540     -0.000590
      4.37944     -1.65928      8.27872        -0.000432      0.000135      0.000696
      1.95151      4.86354      2.69615        -0.001582      0.000589      0.000270
      5.13573      4.63381      2.89205        -0.001219     -0.001017     -0.000262
 -----------------------------------------------------------------------------------
    total drift:                                0.006449     -0.002516     -0.003555
```

Strain 6 is ε₆ = 1.5%.

```
point 1
DAV:  17    -0.769918939243E+03    0.36881E-06   -0.51390E-06  5352   0.110E-02
   1 F= -.76991894E+03 E0= -.76991894E+03  d E =-.460308E-39
  in kB      -1.28338    -1.01873    -2.24917   -15.58206     0.09213     0.34283
  largest force 300.5 meV/Å
point 2
DAV:  11    -0.769939642913E+03   -0.22723E-07   -0.13123E-06  4664   0.871E-03
   1 F= -.76993964E+03 E0= -.76993964E+03  d E =-.608647E-29
  in kB      -1.64338    -1.62206    -1.94299    -7.32198     0.17999     0.47063
  largest force 17.0 meV/Å
point 3
DAV:   9    -0.769939849379E+03    0.16323E-05   -0.97273E-06  5968   0.136E-02
   1 F= -.76993985E+03 E0= -.76993985E+03  d E =-.383695E-26
  in kB      -1.74889    -1.63376    -2.20447    -7.67518     0.17424     0.43610
  largest force 9.2 meV/Å
point 4
DAV:   7    -0.769939905782E+03   -0.93958E-06   -0.16718E-05  6904   0.206E-02
   1 F= -.76993991E+03 E0= -.76993991E+03  d E =-.370865E-24
  in kB      -1.78429    -1.67674    -2.10775    -7.62145     0.15601     0.45609
  largest force 3.1 meV/Å
point 5
DAV:  14    -0.769939873514E+03   -0.16727E-07   -0.14201E-07  3496   0.214E-03
   1 F= -.76993987E+03 E0= -.76993987E+03  d E =-.330232E-21
  in kB      -1.80628    -1.67608    -2.09581    -7.54406     0.14347     0.49258
  largest force 3.5 meV/Å
point 6
DAV:  14    -0.769939903390E+03   -0.10215E-07   -0.88937E-08  3472   0.175E-03
   1 F= -.76993990E+03 E0= -.76993990E+03  d E =-.127699E-18
  in kB      -1.78572    -1.67622    -2.11937    -7.55963     0.15057     0.47909
  largest force 2.0 meV/Å
point 7
DAV:  14    -0.769939915773E+03   -0.14690E-07   -0.11710E-07  3472   0.198E-03
   1 F= -.76993992E+03 E0= -.76993992E+03  d E =-.729839E-17
  in kB      -1.77100    -1.67552    -2.15928    -7.60375     0.15797     0.47309
  largest force 1.6 meV/Å
point 8
DAV:  14    -0.769939915798E+03   -0.60390E-09   -0.52881E-09  3400   0.391E-04
   1 F= -.76993992E+03 E0= -.76993992E+03  d E =-.197273E-42
  in kB      -1.77108    -1.67524    -2.15853    -7.60384     0.15784     0.47290
  largest force 1.5 meV/Å
```

The last point's cell, positions and forces are:

```
  volume of cell :      564.04
      direct lattice vectors                 reciprocal lattice vectors
     6.714588500  0.048996800  0.000510700     0.148936728 -0.001011520  0.001410986
     0.066571600  9.803679500  0.001176800    -0.000748703  0.102000663  0.057815871
    -0.114162700 -4.857451600  8.568197600    -0.000008774 -0.000013949  0.116702636

 POSITION                                       TOTAL-FORCE (eV/Angst)
 -----------------------------------------------------------------------------------
      2.89857      1.79082      6.45414         0.000225     -0.000341     -0.000021
      2.92764     -1.38889      6.77979         0.000392      0.000236     -0.000399
      2.97680     -0.26061      3.88462         0.000369      0.000360      0.000159
      1.45692      5.40494      0.18816         0.000277      0.000146     -0.000093
      5.76926     -1.14420      7.03770         0.000328      0.000455      0.000014
      5.86837      1.90644      6.22090        -0.000066      0.000130     -0.000007
      1.39822      7.02253      4.60125         0.000170     -0.000105     -0.000205
      1.44235      2.29014      3.80453         0.000125     -0.000057      0.000248
      5.84776     -0.71413      4.03638         0.000237     -0.000401      0.000130
      5.83151      4.50585      5.54147         0.000222     -0.000043     -0.000250
      5.95015      7.47808      1.93390        -0.000064      0.000606     -0.000069
      5.89627      2.80999      0.99744         0.000455     -0.000176      0.000073
      4.11497      2.40018      4.13602         0.000440      0.000283      0.000175
      4.16686      7.07354      4.44292         0.000082     -0.000080     -0.000006
      4.22936      5.20628      0.04981         0.000021     -0.000076      0.000201
      3.19259      2.68818      1.25904         0.000230     -0.000164     -0.000314
      3.10294      7.41452      1.70320        -0.000041     -0.000262      0.000130
      3.05051      4.66627      5.69001        -0.000192      0.000033      0.000267
      1.29493     -3.60883      7.13091         0.000139      0.000175     -0.000029
      4.28531      3.27300      7.90545        -0.000117     -0.000195      0.000161
      4.24515     -3.39015      7.40821         0.000065      0.000173     -0.000464
      1.31656      3.17091      8.14704         0.000236      0.000142     -0.000098
      4.28926      0.19899      1.84234         0.000214     -0.000008      0.000525
      1.52212      0.56229      1.76924         0.000311     -0.000079      0.000244
      1.07534     -1.67603      8.39350        -0.000519      0.000161      0.000443
      1.01363      0.07021      5.67394         0.000111     -0.000090     -0.000096
      6.23974      0.15718      0.14197         0.000183     -0.000059     -0.000085
      4.39172      0.13507      5.66339         0.000173      0.000301     -0.000287
      2.75376     -4.81915      8.53839        -0.000046      0.000152      0.000176
      6.07199      1.67783      8.47668        -0.000120     -0.000193     -0.000506
      1.09155      3.31667      5.82424        -0.000701     -0.000149     -0.000526
      6.07349     -3.01407      5.72864        -0.000107      0.000106      0.000093
      1.09515     -1.43011      2.79264         0.000193      0.000152      0.000696
      0.16799      2.41159      2.47953         0.000878     -0.000082     -0.000239
      2.66901     -3.13160      5.88179        -0.001180      0.000546     -0.000415
      4.48423      3.22320      5.93137        -0.000622     -0.000020      0.000042
      4.52115     -1.45016      2.91529        -0.001457     -0.000199      0.000435
      2.91299      1.42571      2.79380         0.000275      0.000195     -0.000118
      2.68197      1.82167      8.43598        -0.000616     -0.000790      0.000214
      4.42776     -1.63514      8.31260         0.000361      0.000234     -0.000003
      1.93260      4.87118      2.70637        -0.000639     -0.000240     -0.000164
      5.12356      4.68072      2.92243        -0.000224     -0.000777     -0.000033
 -----------------------------------------------------------------------------------
    total drift:                               -0.004506      0.000316      0.000799
```

Strain 6 reversed is ε₆ = −1.5%.

```
point 1
DAV:  26    -0.769918912413E+03    0.11029E-05   -0.23913E-06  4344   0.114E-02
   1 F= -.76991891E+03 E0= -.76991891E+03  d E =-.150879E-40
  in kB      -2.25724    -2.45932    -1.60945    15.57216    -0.09196    -0.26921
  largest force 325.4 meV/Å
point 2
DAV:  10    -0.769939720639E+03    0.30392E-07   -0.20195E-05  8184   0.223E-02
   1 F= -.76993972E+03 E0= -.76993972E+03  d E =-.174652E-39
  in kB      -2.51025    -2.75589    -2.46729     7.32845    -0.23443    -0.46109
  largest force 16.9 meV/Å
point 3
DAV:   8    -0.769939884258E+03    0.11444E-05   -0.13877E-05  6664   0.195E-02
   1 F= -.76993988E+03 E0= -.76993988E+03  d E =-.807034E-37
  in kB      -2.79485    -2.93626    -2.54995     7.67306    -0.16010    -0.35070
  largest force 7.6 meV/Å
point 4
DAV:   7    -0.769939829165E+03   -0.58339E-06   -0.46901E-06  5000   0.153E-02
   1 F= -.76993983E+03 E0= -.76993983E+03  d E =-.165886E-35
  in kB      -2.69655    -2.78301    -2.39932     7.76427    -0.17806    -0.32098
  largest force 3.6 meV/Å
point 5
DAV:  14    -0.769939876117E+03   -0.58062E-08   -0.78718E-08  3472   0.169E-03
   1 F= -.76993988E+03 E0= -.76993988E+03  d E =-.347754E-33
  in kB      -2.68014    -2.74584    -2.39077     7.75213    -0.17781    -0.33050
  largest force 3.9 meV/Å
point 6
DAV:  14    -0.769931825091E+03    0.98873E-07   -0.79639E-07  4144   0.638E-03
   1 F= -.76993183E+03 E0= -.76993183E+03  d E =-.365161E-31
  in kB      -2.48708    -2.24020    -2.72596     7.10042    -0.17383    -0.78303
  largest force 101.6 meV/Å
point 7
DAV:  14    -0.769939925778E+03    0.86176E-07   -0.80686E-07  4144   0.523E-03
   1 F= -.76993993E+03 E0= -.76993993E+03  d E =-.256622E-30
  in kB      -2.64307    -2.71952    -2.38597     7.66232    -0.17276    -0.36936
  largest force 5.1 meV/Å
point 8
DAV:  14    -0.769938727382E+03    0.11642E-08   -0.52984E-07  3816   0.463E-03
   1 F= -.76993873E+03 E0= -.76993873E+03  d E =-.356235E-28
  in kB      -2.49752    -2.60254    -2.55298     7.19183    -0.06222    -0.61655
  largest force 19.9 meV/Å
point 9
DAV:  14    -0.769939929238E+03   -0.48276E-07   -0.38142E-07  3808   0.405E-03
   1 F= -.76993993E+03 E0= -.76993993E+03  d E =-.118047E-28
  in kB      -2.62619    -2.71833    -2.41682     7.60360    -0.15278    -0.40271
  largest force 6.0 meV/Å
point 10
DAV:  14    -0.769939938372E+03   -0.64611E-08   -0.49210E-08  3472   0.136E-03
   1 F= -.76993994E+03 E0= -.76993994E+03  d E =-.399865E-28
  in kB      -2.62138    -2.72995    -2.40641     7.61118    -0.15257    -0.40415
  largest force 3.1 meV/Å
point 11
DAV:  14    -0.769939938393E+03   -0.38999E-08   -0.33258E-09  3352   0.436E-04
   1 F= -.76993994E+03 E0= -.76993994E+03  d E =-.930479E-28
  in kB      -2.62141    -2.72993    -2.40628     7.61140    -0.15265    -0.40414
  largest force 3.6 meV/Å
```

The last point's cell, positions and forces are:

```
  volume of cell :      564.04
      direct lattice vectors                 reciprocal lattice vectors
     6.714608900 -0.051722200  0.000510700     0.148938312  0.001222543  0.001410987
    -0.080484400  9.803783900  0.001176800     0.000781309  0.102000907  0.057815871
    -0.041309700 -4.856285600  8.568197600    -0.000008985 -0.000014082  0.116702636

 POSITION                                       TOTAL-FORCE (eV/Angst)
 -----------------------------------------------------------------------------------
      2.86707      1.73309      6.44756        -0.000318      0.000241      0.000027
      2.95447     -1.44502      6.77750        -0.000288     -0.000370      0.000356
      2.97584     -0.31024      3.88685        -0.000195     -0.000023     -0.000139
      1.34998      5.37092      0.20266         0.000015     -0.001481     -0.001126
      5.79490     -1.19035      7.04396        -0.000015     -0.001260     -0.000393
      5.81615      1.84626      6.22080         0.000104      0.000078      0.000465
      1.27340      6.96425      4.60170         0.001050      0.002021      0.001813
      1.40663      2.23453      3.80050         0.000910      0.000707      0.000098
      5.86671     -0.78982      4.03744         0.000464      0.001843     -0.000135
      5.77624      4.43818      5.54127         0.001353      0.000579     -0.002077
      5.80363      7.43000      1.90875        -0.000239     -0.001582      0.002215
      5.86407      2.74464      1.00070        -0.000717      0.000649      0.000190
      4.07823      2.37035      4.12854        -0.000383     -0.000796      0.000669
      4.04179      7.01607      4.43489         0.000143      0.000312      0.000368
      4.13017      5.14607      0.05108         0.000310     -0.000467     -0.000376
      3.15912      2.62937      1.25673        -0.000108      0.001855      0.000117
      2.96943      7.36523      1.70596         0.000225     -0.000314     -0.000000
      2.98428      4.61731      5.71042         0.000484      0.000020     -0.001015
      1.33775     -3.65273      7.13741         0.000111     -0.000753     -0.000533
      4.23484      3.22024      7.91272         0.000261      0.000029     -0.000250
      4.29218     -3.43645      7.40771        -0.000160      0.000071      0.000287
      1.28037      3.12226      8.12980         0.000666     -0.000743      0.000556
      4.28705      0.15422      1.84986        -0.000904      0.000153     -0.000370
      1.51280      0.50181      1.76427        -0.000138      0.001213     -0.000806
      1.11989     -1.70094      8.39007        -0.000113     -0.000400      0.000090
      1.01386      0.05791      5.68071        -0.000290      0.000393      0.000197
      6.23364      0.06320      0.13920        -0.000258      0.000228     -0.000806
      4.39321      0.07087      5.66160        -0.000773     -0.000144      0.000807
      2.74532      4.93693      8.53792        -0.000810      0.000634     -0.000363
      6.05297      1.58761      8.47146        -0.000374      0.000366      0.000421
      1.02369      3.29909      5.81104        -0.000186      0.000523      0.000560
      6.09479     -3.08786      5.74004        -0.000135      0.000638     -0.001187
      1.10859     -1.47557      2.80279        -0.000491     -0.000962     -0.000322
      0.13457      2.40055      2.47764        -0.000897      0.000544      0.000296
      2.70078     -3.18280      5.87919         0.000867     -0.001220      0.000128
      4.42239      3.16546      5.93680         0.000708      0.000143      0.001094
      4.53497     -1.50001      2.90588         0.000188     -0.002832     -0.002234
      2.88384      1.37131      2.79646         0.000934     -0.000279      0.000551
      2.65226      1.77684      8.43134        -0.001378     -0.000039      0.000262
      4.46044     -1.68877      8.32169        -0.000442     -0.001601      0.000687
      1.96282      4.83189      2.70397         0.000464      0.002176      0.000354
      5.15286      4.60904      2.93126         0.000356     -0.000153     -0.000476
 -----------------------------------------------------------------------------------
    total drift:                                0.005798     -0.002375     -0.009255
```

### From the stresses to their changes

With a finite basis, VASP's normal stresses carry an offset, which its energies don't, and which falls as one over the volume. It can be read from any strain that changes the volume, provided that both its cells settled and stayed in the same state. Between the two signs, Simpson's rule gives the work per volume as (σ₊ + 4σ₀ + σ₋)·ε/3, and the excess of that over the rise in energy per volume, divided by the change in relative volume, is the offset.

| strain | work (MPa) | rise in energy (MPa) | change in relative volume | offset (GPa) |
| --- | --- | --- | --- | --- |
| 1 | 4.22 | -0.51 | 0.020 | 0.237 |
| 2 | 4.46 | -0.18 | 0.020 | 0.232 |
| 3 | 4.49 | -0.15 | 0.020 | 0.232 |

Their median, 0.232 GPa, times the unstrained volume over the cell's own, is taken off every normal stress from here on. The values span 0.005 GPa. That leaves the unstrained cell with a stress of 0.005 0.006 0.002 -0.001 -0.005 -0.002 GPa.

Strain 1. Less the offset, the relaxed stress is 2.018 0.655 0.676 0.022 0.095 -0.032 GPa, and the opposite strain's -2.163 -0.691 -0.716 -0.023 -0.108 0.025. Half their difference is 2.091 0.673 0.696 0.023 0.102 -0.029 GPa. From the first points, with the atoms clamped, it is 3.158 1.069 1.157 -0.009 0.062 -0.025 GPa. The atoms relaxed away from where the strain put them. Taking half the difference between the two signs, the root mean square and the largest shift of each element are, in mÅ: O 10.3 and 18.1; Na 5.0 and 5.0; K 4.0 and 4.4; Ca 10.1 and 13.6; Cu 18.6 and 18.6; Ta 5.4 and 7.1; Tl 24.5 and 28.1.

Strain 2. Less the offset, the relaxed stress is 0.650 1.747 0.729 0.018 -0.020 -0.035 GPa, and the opposite strain's -0.696 -1.828 -0.747 -0.016 0.017 0.041. Half their difference is 0.673 1.788 0.738 0.017 -0.018 -0.038 GPa. From the first points, with the atoms clamped, it is 1.027 2.789 1.027 -0.020 0.002 -0.040 GPa. The atoms relaxed away from where the strain put them. Taking half the difference between the two signs, the root mean square and the largest shift of each element are, in mÅ: O 12.1 and 20.2; Na 17.7 and 17.7; K 8.2 and 10.1; Ca 17.5 and 22.0; Cu 12.4 and 12.4; Ta 8.9 and 11.8; Tl 10.8 and 13.1.

Strain 3. Less the offset, the relaxed stress is 0.673 0.717 1.822 0.025 0.081 -0.007 GPa, and the opposite strain's -0.715 -0.754 -1.876 -0.030 -0.100 0.007. Half their difference is 0.694 0.736 1.849 0.027 0.091 -0.007 GPa. From the first points, with the atoms clamped, it is 1.189 1.103 3.130 0.002 0.087 0.029 GPa. The atoms relaxed away from where the strain put them. Taking half the difference between the two signs, the root mean square and the largest shift of each element are, in mÅ: O 14.2 and 28.3; Na 20.2 and 20.2; K 10.0 and 12.4; Ca 16.6 and 20.3; Cu 33.1 and 33.1; Ta 8.8 and 10.3; Tl 27.8 and 33.9.

Strain 4. Less the offset, the relaxed stress is 0.029 0.030 0.025 0.764 0.031 -0.014 GPa, and the opposite strain's -0.034 -0.021 -0.057 -0.768 -0.040 0.010. Half their difference is 0.031 0.025 0.041 0.766 0.035 -0.012 GPa. From the first points, with the atoms clamped, it is -0.074 -0.089 -0.058 1.384 0.055 -0.010 GPa. The atoms relaxed away from where the strain put them. Taking half the difference between the two signs, the root mean square and the largest shift of each element are, in mÅ: O 11.7 and 22.1; Na 6.7 and 6.7; K 9.9 and 11.5; Ca 14.8 and 23.4; Cu 12.8 and 12.8; Ta 7.6 and 10.5; Tl 25.3 and 25.7.

Strain 5. Less the offset, the relaxed stress is 0.146 -0.033 0.128 0.034 0.875 -0.045 GPa, and the opposite strain's -0.161 0.018 -0.142 -0.035 -0.872 0.044. Half their difference is 0.154 -0.025 0.135 0.034 0.874 -0.045 GPa. From the first points, with the atoms clamped, it is 0.093 0.003 0.133 0.054 1.649 -0.031 GPa. The atoms relaxed away from where the strain put them. Taking half the difference between the two signs, the root mean square and the largest shift of each element are, in mÅ: O 15.3 and 31.5; Na 5.6 and 5.6; K 7.9 and 9.3; Ca 10.5 and 16.6; Cu 12.3 and 12.3; Ta 9.1 and 15.0; Tl 28.4 and 30.5.

Strain 6. Less the offset, the relaxed stress is -0.055 -0.065 -0.016 -0.016 -0.047 0.760 GPa, and the opposite strain's 0.030 0.041 0.008 0.015 0.040 -0.761. Half their difference is -0.043 -0.053 -0.012 -0.016 -0.044 0.761 GPa. From the first points, with the atoms clamped, it is -0.049 -0.072 0.032 -0.009 -0.031 1.558 GPa. The atoms relaxed away from where the strain put them. Taking half the difference between the two signs, the root mean square and the largest shift of each element are, in mÅ: O 14.5 and 29.3; Na 10.6 and 10.6; K 3.2 and 3.7; Ca 10.5 and 16.1; Cu 4.7 and 4.7; Ta 8.5 and 11.0; Tl 50.8 and 51.8.

### Checks

The energies give a second estimate of each strain's stiffness, ε·Cε/|ε|², which owes nothing to the stresses. It can be much noisier, since the number of plane waves changes in steps with the cell, and so is only a check against gross errors. The sag is the work done on a cell, by the trapezoid rule, less its rise in energy, as a mean over the two signs. It is near zero if the response is linear, and large if the atoms or electrons fell into another state.

| strain | stiffness from the stresses (GPa) | from the energies (GPa) | mean sag (meV/atom) | largest shift of an atom (mÅ) | largest stress that the fit misses (GPa) |
| --- | --- | --- | --- | --- | --- |
| 1 | 209.1 | 209.1 | 0.000 | 29.8 | 0.001 |
| 2 | 178.8 | 178.5 | 0.001 | 22.5 | 0.002 |
| 3 | 184.9 | 184.8 | 0.000 | 35.7 | 0.001 |
| 4 | 51.0 | 51.0 | 0.001 | 26.7 | 0.002 |
| 5 | 58.2 | 58.3 | 0.000 | 32.9 | 0.001 |
| 6 | 50.7 | 50.8 | -0.001 | 55.0 | 0.002 |

To test the k-mesh, strain 1's relaxed cells were calculated again on a 4×3×3 mesh, without relaxing further. Less the offset, the stress came out, in GPa, as:

```
strain 1          2.0128 0.6549 0.6786 0.0221 0.0956 -0.0316
strain 1 reversed -2.1654 -0.6912 -0.7116 -0.0231 -0.1071 0.0263
```

Divided by the strain's smallest component, 1%, the change in half their difference moves a constant by at most 0.14 GPa.

To test the strain's size, strain 6 was repeated at half of it.

For ε₆ = 0.75%, the points were:

```
point 1
DAV:  19    -0.769949660915E+03    0.17944E-05   -0.76786E-06  4928   0.137E-02
   1 F= -.76994966E+03 E0= -.76994966E+03  d E =-.533122E-56
  in kB      -1.61808    -1.50245    -2.03904    -7.76947     0.05101     0.18481
  largest force 152.7 meV/Å
point 2
DAV:  10    -0.769954823662E+03    0.35434E-08   -0.37407E-06  4688   0.161E-02
   1 F= -.76995482E+03 E0= -.76995482E+03  d E =-.104131E-37
  in kB      -2.12092    -2.07114    -2.19699    -3.65860     0.11835     0.25775
  largest force 9.5 meV/Å
point 3
DAV:   7    -0.769954851965E+03   -0.17690E-05   -0.20181E-05  8264   0.200E-02
   1 F= -.76995485E+03 E0= -.76995485E+03  d E =-.129406E-31
  in kB      -2.09664    -2.05025    -2.28274    -3.79323     0.08433     0.24667
  largest force 4.1 meV/Å
point 4
DAV:   5    -0.769954856385E+03    0.94756E-06   -0.54134E-06  4760   0.142E-02
   1 F= -.76995486E+03 E0= -.76995486E+03  d E =-.173794E-28
  in kB      -2.05855    -1.98833    -2.23149    -3.84035     0.08942     0.24355
  largest force 3.2 meV/Å
point 5
DAV:  14    -0.769953781928E+03   -0.14137E-07   -0.20418E-07  3808   0.331E-03
   1 F= -.76995378E+03 E0= -.76995378E+03  d E =-.926859E-24
  in kB      -2.23351    -1.89208    -2.11954    -4.64966     0.18469     0.16902
  largest force 48.9 meV/Å
point 6
DAV:  14    -0.769954859016E+03   -0.43598E-07   -0.18312E-07  3784   0.310E-03
   1 F= -.76995486E+03 E0= -.76995486E+03  d E =-.319512E-21
  in kB      -2.11013    -2.03264    -2.26165    -3.89189     0.09986     0.23526
  largest force 2.8 meV/Å
point 7
DAV:  14    -0.769954859084E+03   -0.56025E-09   -0.51916E-09  3472   0.369E-04
   1 F= -.76995486E+03 E0= -.76995486E+03  d E =-.649639E-20
  in kB      -2.11148    -2.03408    -2.26240    -3.89187     0.09983     0.23581
  largest force 3.1 meV/Å
```

For ε₆ = −0.75%, the points were:

```
point 1
DAV:  21    -0.769949699606E+03    0.52476E-06   -0.29140E-06  4816   0.929E-03
   1 F= -.76994970E+03 E0= -.76994970E+03  d E =-.139979E-46
  in kB      -2.13122    -2.24677    -1.75351     7.80105    -0.04142    -0.11743
  largest force 158.8 meV/Å
point 2
DAV:  10    -0.769954926239E+03    0.32557E-06   -0.37266E-06  4840   0.149E-02
   1 F= -.76995493E+03 E0= -.76995493E+03  d E =-.574905E-39
  in kB      -2.52238    -2.60875    -2.48066     3.64478    -0.11409    -0.20561
  largest force 10.0 meV/Å
point 3
DAV:   8    -0.769954953027E+03   -0.62025E-06   -0.35628E-06  4904   0.139E-02
   1 F= -.76995495E+03 E0= -.76995495E+03  d E =-.130528E-35
  in kB      -2.51114    -2.55582    -2.33131     3.82966    -0.06249    -0.14908
  largest force 6.5 meV/Å
point 4
DAV:   7    -0.769954989607E+03   -0.11457E-05   -0.11137E-05  6776   0.172E-02
   1 F= -.76995499E+03 E0= -.76995499E+03  d E =-.184063E-33
  in kB      -2.51792    -2.59119    -2.38259     3.82244    -0.07040    -0.17104
  largest force 2.6 meV/Å
point 5
DAV:  14    -0.769954990503E+03   -0.34634E-08   -0.30010E-08  3472   0.101E-03
   1 F= -.76995499E+03 E0= -.76995499E+03  d E =-.114640E-30
  in kB      -2.52659    -2.59774    -2.39165     3.82444    -0.06973    -0.17273
  largest force 2.1 meV/Å
```

Less the offset, the relaxed stress is -0.021 -0.029 -0.006 -0.010 -0.024 0.389 GPa, and the opposite strain's 0.020 0.028 0.007 0.007 0.017 -0.382. Half their difference is -0.021 -0.028 -0.006 -0.008 -0.020 0.386 GPa. Doubled, that is -0.042 -0.056 -0.013 -0.017 -0.041 0.772 GPa, against the whole strain's -0.043 -0.053 -0.012 -0.016 -0.044 0.761. The difference has a part of 0.0011 GPa that is common to the three normal stresses, and at most 0.0109 GPa besides. The first is read as noise in the pressure, which any strain would have, and over a normal strain of 1% it is 0.11 GPa in a constant. The second holds noise as well as any curvature, and over the whole strain's smallest component, 1.5%, it is 0.72 GPa.

### The tensor

A least-squares fit of a tensor with the crystal's symmetry to all these stresses has 15 to spare. It leaves at most 0.20 GPa unexplained in a constant, and a standard deviation of 0.11 GPa. With the atoms relaxed it is, in GPa:

```
   209.1     67.3     69.5      2.1     10.2     -2.8
    67.3    178.8     73.7      1.7     -1.7     -3.6
    69.5     73.7    184.9      2.7      9.0     -0.8
     2.1      1.7      2.7     51.0      2.3     -0.9
    10.2     -1.7      9.0      2.3     58.2     -2.9
    -2.8     -3.6     -0.8     -0.9     -2.9     50.7
```

With the atoms clamped it is:

```
   315.8    104.8    117.3     -3.7      6.2     -3.0
   104.8    278.9    106.5     -4.7      0.2     -4.5
   117.3    106.5    313.0     -2.6      8.8      2.4
    -3.7     -4.7     -2.6     92.3      3.7     -0.6
     6.2      0.2      8.8      3.7    109.9     -2.1
    -3.0     -4.5      2.4     -0.6     -2.1    103.8
```

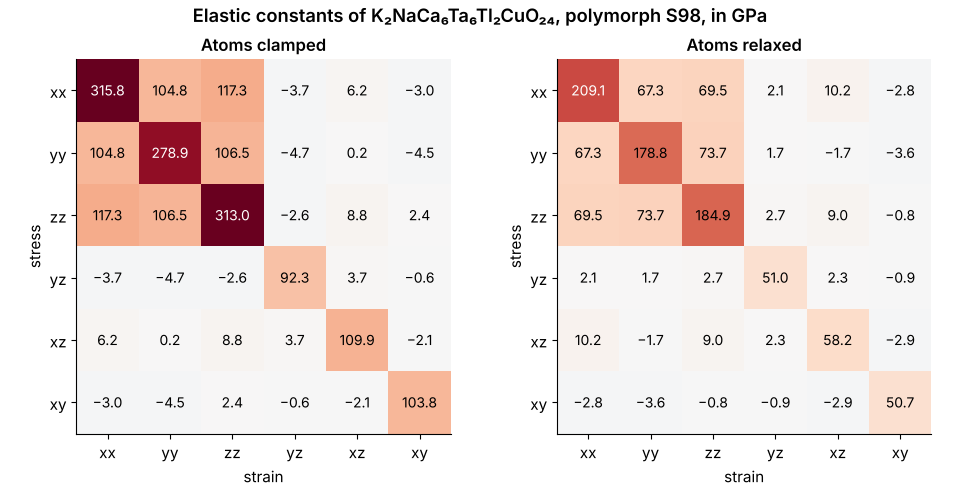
The elastic constants of polymorph S98 in GPa, with the atoms carried along by the strain (left) and after they relax (right). The atoms' own relaxation lowers the six diagonal constants by 34 to 51%.

The error bar of a constant is taken as the root of the summed squares of the fit's scatter, the change with the mesh and the change with the size of the strain, which is √(0.11² + 0.14² + 0.72²) = 0.75 GPa. A constant with an index of 1, 2 or 3 also has the noise in the pressure, which makes √(0.75² + 0.11²) = 0.75 GPa. It covers those alone, as far as the runs here test them. It leaves out the cutoff, the Fourier grids, the limit on forces, the stress left in the unstrained cell, the functional's error and the effect of temperature.

A crystal is mechanically stable if every strain costs energy, which needs all six eigenvalues to be positive in Kelvin's form, where each shear's row and column is multiplied by √2. They are 94.9, 100.4, 106.7, 121.9, 135.7 and 333.1 GPa. It is mechanically stable, since the tensor's least eigenvalue is 94.9 GPa, for a strain in the proportions ε₁ = −0.08, ε₂ = 0.46, ε₃ = −0.37, ε₄ = −0.11, ε₅ = 0.76, ε₆ = 1. This tests uniform strains only. The atoms relax within each strained cell's own size and symmetry, so an unstable vibration need not show.

### A polycrystal's moduli

The compliance is the tensor's inverse. In 1/TPa it is:

```
    5.84    -1.57    -1.53    -0.07    -0.82     0.14
   -1.57     7.15    -2.30    -0.08     0.87     0.43
   -1.53    -2.30     6.94    -0.20    -0.88    -0.20
   -0.07    -0.08    -0.20    19.65    -0.73     0.30
   -0.82     0.87    -0.88    -0.73    17.56     1.01
    0.14     0.43    -0.20     0.30     1.01    19.82
```

Voigt's bound gives every grain the same strain. With A = C₁₁ + C₂₂ + C₃₃ = 572.7, B = C₁₂ + C₁₃ + C₂₃ = 210.4 and D = C₄₄ + C₅₅ + C₆₆ = 160.0 GPa, the bulk modulus is (A + 2B)/9 = 110.4 GPa and the shear modulus (A − B + 3D)/15 = 56.2 GPa. Reuss's bound gives every grain the same stress. The same sums of the compliance are A′ = 19.93, B′ = -5.40 and D′ = 57.02 per TPa, so the bulk modulus is 1/(A′ + 2B′) = 109.4 GPa and the shear modulus 15/(4A′ − 4B′ + 3D′) = 55.1 GPa.

Hill's means of the two bounds are K = 109.9 GPa and G = 55.6 GPa. Young's modulus is then 9KG/(3K + G) = 142.8 GPa, and Poisson's ratio (3K − 2G)/(6K + 2G) = 0.284. The universal index of anisotropy comes from the ratios of the bounds, as 5 × 56.152/55.070 + 110.397/109.413 − 6 = 0.11, where an isotropic solid has 0.

Pugh's ratio K/G is 1.98. The larger it is, the more easily the crystal shears for its resistance to compression.

### How it depends on direction

Written with four indices, C_ijkl is the entry of Voigt's matrix, and S_ijkl is that of the compliance above, halved for each of its two pairs of indices that is a shear. Along a unit vector n, Young's modulus is 1/(S_ijkl n_i n_j n_k n_l), and the linear compressibility, by which a pressure shortens that direction, is S_ijkk n_i n_j. The shear modulus and Poisson's ratio also depend on a second direction at right angles, so the table has their ranges. The squares of the three sound speeds are the eigenvalues of C_ijkl n_j n_l over the density. The directions are those of the conventional cell.

| direction | Young's modulus (GPa) | linear compressibility (1/TPa) | shear modulus (GPa) | Poisson's ratio | sound speeds (km/s) |
| --- | --- | --- | --- | --- | --- |
| [1 0 0] | 171.2 | 2.74 | 49.5 to 58.2 | 0.26 to 0.27 | 2.72, 2.95, 5.59 |
| [0 1 0] | 139.9 | 3.28 | 49.9 to 51.5 | 0.19 to 0.35 | 2.72, 2.77, 5.16 |
| [0 0 1] | 136.7 | 3.31 | 50.7 to 60.9 | 0.20 to 0.34 | 2.75, 3.02, 5.13 |
| [1 1 0] | 127.4 | 3.28 | 54.1 to 61.5 | 0.25 to 0.33 | 2.85, 3.05, 5.05 |
| [1 −1 0] | 138.6 | 2.93 | 50.0 to 60.7 | 0.27 to 0.33 | 2.73, 3.04, 5.23 |
| [1 0 1] | 146.4 | 2.71 | 55.2 to 63.5 | 0.27 to 0.33 | 2.87, 3.08, 5.40 |
| [1 0 −1] | 136.3 | 3.55 | 48.7 to 59.9 | 0.22 to 0.30 | 2.70, 3.00, 5.06 |
| [0 1 1] | 142.1 | 3.01 | 49.1 to 56.6 | 0.22 to 0.36 | 2.71, 2.91, 5.25 |
| [0 1 −1] | 135.6 | 3.39 | 52.5 to 54.4 | 0.19 to 0.35 | 2.80, 2.86, 5.10 |
| [1 1 1] | 148.7 | 2.68 | 52.7 to 61.3 | 0.25 to 0.35 | 2.80, 3.05, 5.42 |
| [1 1 −1] | 136.8 | 3.56 | 50.1 to 55.1 | 0.18 to 0.34 | 2.74, 2.88, 5.07 |
| [1 −1 1] | 133.1 | 3.05 | 54.2 to 61.5 | 0.26 to 0.33 | 2.84, 3.06, 5.16 |
| [1 −1 −1] | 126.9 | 3.17 | 53.0 to 61.2 | 0.27 to 0.33 | 2.81, 3.03, 5.07 |

Over all directions, given as Cartesian unit vectors, Young's modulus runs from 125.6 GPa along (0.55, 0.81, 0.21) to 178.9 GPa along (0.96, -0.05, 0.29), and the linear compressibility runs from 2.47 per TPa along (0.85, -0.09, 0.52) to 3.59 per TPa along (-0.45, -0.63, 0.63). The shear modulus runs from 47.5 to 64.8 GPa, and Poisson's ratio from 0.17 to 0.37.

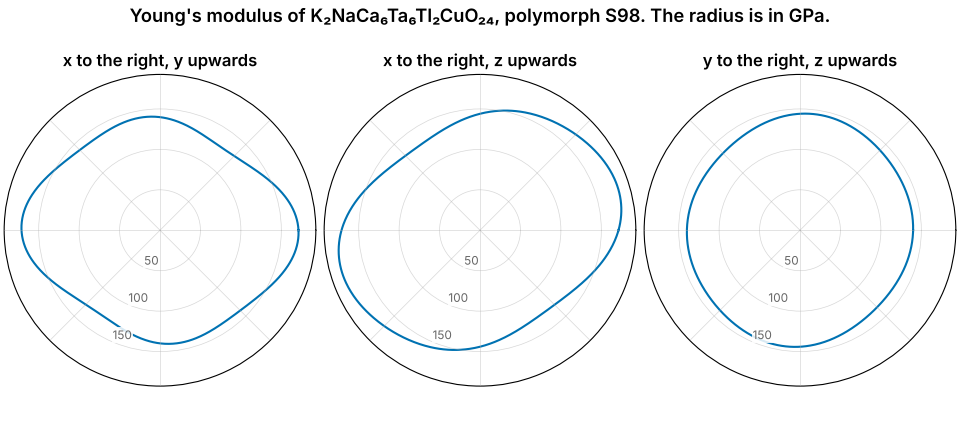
Young's modulus of polymorph S98 along each direction in the three Cartesian planes. An isotropic solid would give three equal circles. Over all directions, in these planes or not, it runs from 125.6 to 178.9 GPa.

### Sound and the Debye temperature

With the standard atomic masses, the cell's 2283.62 u in 564.07 Å³ make a density ρ of 6.723 g/cm³. In a polycrystal the longitudinal speed is √((K + 4G/3)/ρ) = 5.232 km/s and the transverse √(G/ρ) = 2.876 km/s. With these as v_l and v_t, Debye's mean speed is v = [(2/v_t³ + 1/v_l³)/3]^(−1/3) = 3.206 km/s. Averaging the single crystal's own 1/v³ over directions gives 3.199 km/s instead. With 42 atoms in the cell, Debye's wave number is k_D = (6π² N/V)^(1/3) = 1.6398 per Å, and the Debye temperature is ħ k_D v/k_B = 402 K. It governs the lattice's heat capacity at low temperatures, and ignores the optical branches.

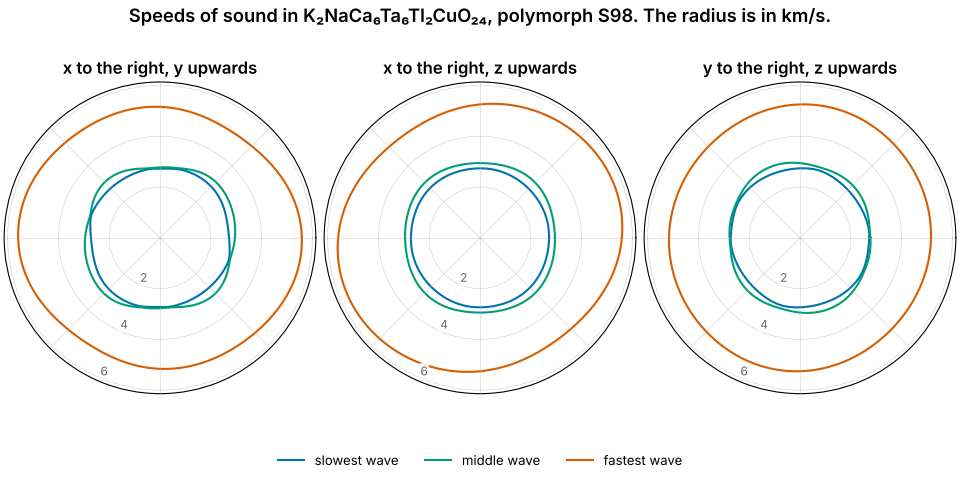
The phase speeds of the three sound waves of polymorph S98 along each direction in the three Cartesian planes. In these planes the slowest falls to 2.66 km/s, and the fastest reaches 5.68 km/s.

For error bars, the working above was repeated on 1,000 tensors. In each, every independent constant was shifted by a Gaussian draw with a standard deviation of 0.75 GPa. The noise in the pressure, 0.11 GPa, was drawn once for all the constants whose indices are both at most 3, and separately for each that has one such index. Half the range that holds the middle 68% of the results gives K = 109.9 ± 0.3 GPa, G = 55.6 ± 0.3 GPa, a Young's modulus of 142.8 ± 0.7 GPa, a Poisson's ratio of 0.284 ± 0.001, a longitudinal speed of 5.23 ± 0.01 km/s, a transverse speed of 2.88 ± 0.01 km/s and a Debye temperature of 402 ± 1 K. These leave out the uncertainty of Hill's mean itself, which the bounds put within ±0.5 GPa for K and ±0.5 GPa for G.

### Films

A film that is held to a substrate has an equal strain e in its plane and no stress on its faces. Its energy per volume is M e², where M is the plane's biaxial modulus, and its strain along the normal is proportional to e. The tensor gives these for the low-index planes:

| plane | biaxial modulus (GPa) | normal strain over e | energy at a misfit of 2% (meV/atom) |
| --- | --- | --- | --- |
| (1 0 0) | 210.7 | -0.65 | 7.1 |
| (0 1 0) | 200.8 | -0.81 | 6.7 |
| (0 0 1) | 205.7 | -0.77 | 6.9 |
| (1 1 0) | 186.3 | -0.83 | 6.2 |
| (1 0 1) | 199.9 | -0.67 | 6.7 |
| (1 0 −1) | 200.5 | -0.84 | 6.7 |
| (1 −1 0) | 190.1 | -0.82 | 6.4 |
| (0 1 1) | 200.0 | -0.79 | 6.7 |
| (0 1 −1) | 209.2 | -0.81 | 7.0 |
| (1 1 1) | 190.2 | -0.77 | 6.4 |
| (1 1 −1) | 209.1 | -0.79 | 7.0 |
| (1 −1 1) | 189.0 | -0.77 | 6.3 |
| (1 −1 −1) | 189.5 | -0.89 | 6.4 |

### How far to trust it

These are the constants of a perfect crystal at 0 K without vibrations. Warming usually softens a crystal, and pores soften a polycrystal much more. No error bar here covers the functional's own error. The cell has no centre of inversion, so a strain may polarise it. These constants are at zero electric field, and the sound speeds leave out the stiffening that such a polarisation would bring.

## Compression and biaxial strain of K2NaCa6Ta6Tl2CuO24, polymorph S98

The elastic constants hold for small strains. These calculations go further, to see how the crystal stiffens under pressure, which of its bonds give way, and what it would cost to hold it to a substrate. They also follow its gap.

### The set-up

The settings and the unstrained structure are those of the elastic constants: VASP with plane waves up to 600 eV and r²SCAN+rVV10, in a cell of 42 atoms with a 3×3×3 k-mesh. There is no spin polarisation or spin–orbit coupling. Normal stresses first have the finite basis's offset taken off, which the strained cells put at 0.232 GPa, with tension positive, times the unstrained volume over the cell's own. The unstrained cell keeps a stress of 0.005 0.006 0.002 -0.001 -0.005 -0.002 GPa, with tension positive and in the order xx, yy, zz, yz, xz, xy. All pressures, stresses and energies here are counted from the unstrained cell's. A gap is the least over the k-mesh and the two k-points at which an earlier k-mesh had its band edges, so an edge that moved elsewhere, or to another k-point that was equivalent before the strain, would be missed. The k-points are in the calculated cell's reciprocal vectors. A relaxation starts from a guess in the open learned potential PET-OMat, as far as that stays near the start, and DFT takes it to forces under 10 meV/Å, or 20 after eight points. One that doesn't get there may end by repeating its best geometry. For each point the listings have VASP's last cycle, its energy in eV and its stress, and then the largest force. The stress is in kbar, in the order xx, yy, zz, xy, yz, zx, and is positive in compression, so a tenth of the mean of the first three is a pressure in GPa. The unstrained cell's last point was:

```
DAV:   5    -0.769960042768E+03   -0.37406E-07   -0.37684E-07  3592   0.366E-03
   1 F= -.76996004E+03 E0= -.76996004E+03  d E =-.574632E-43
  in kB      -2.36838    -2.38597    -2.34377     0.01618     0.00881     0.05112
```

The levels, in eV, are:

```
on the mesh  k = 0.3333 0.3333 0.0000  highest filled 5.0908  lowest empty 7.8606
on the mesh  k = 0.0000 0.0000 0.3333  highest filled 4.9067  lowest empty 6.6784
at an edge   k = 0.5000 0.3333 0.0000  highest filled 5.1157  lowest empty 8.0949
at an edge   k = 0.0000 0.0000 0.3333  highest filled 4.9069  lowest empty 6.6786
```

The gap is 6.6784 − 5.1157 = 1.5627 eV.

### Under pressure

At each pressure the cell and the atoms relax to the least enthalpy, E + PV. The cell keeps its atoms and whatever symmetry it has, so a transition that needs a larger or less symmetric one would not show. Space groups are those found within 0.01 Å.

At a target of 1.50 GPa the points were:

```
point 1
DAV:  15    -0.769927965415E+03    0.19271E-05   -0.65077E-06  5536   0.126E-02
   1 F= -.76992797E+03 E0= -.76992797E+03  d E =-.153137E-58
  in kB      11.80435    11.92283    11.93912     0.02128     0.00575     0.06553
  largest force 14.4 meV/Å
point 2
DAV:   9    -0.769925049597E+03   -0.14296E-05   -0.22094E-06  4040   0.101E-02
   1 F= -.76992505E+03 E0= -.76992505E+03  d E =-.385717E-53
  in kB      12.61064    12.59703    12.63254     0.01550     0.00183     0.05289
  largest force 3.6 meV/Å
```

The last point's cell, positions and forces are:

```
  volume of cell :      556.54
      direct lattice vectors                 reciprocal lattice vectors
     6.687899216 -0.003274419  0.004507175     0.149522962  0.000148556  0.001328018
    -0.009728462  9.756520519  0.003942395     0.000011046  0.102472109  0.058054484
    -0.070936946 -4.831031076  8.527277976    -0.000079037 -0.000047454  0.117243175

 POSITION                                       TOTAL-FORCE (eV/Angst)
 -----------------------------------------------------------------------------------
      2.87554      1.75389      6.41926        -0.000422     -0.000451     -0.000645
      2.93265     -1.40144      6.74978        -0.000645      0.000802     -0.000605
      2.96479     -0.29003      3.86981        -0.000947      0.000269      0.000483
      1.39628      5.34683      0.20036        -0.000859     -0.000715     -0.000526
      5.77366     -1.15047      7.01677         0.001180      0.000638     -0.000379
      5.83221      1.86848      6.19045         0.000877     -0.000397     -0.000260
      1.33088      6.96003      4.57192        -0.000443      0.000714      0.000308
      1.41823      2.24466      3.80560        -0.000351     -0.000666     -0.000054
      5.84401     -0.74301      4.01736         0.001064      0.000869      0.000639
      5.78842      4.46239      5.51530         0.000811      0.000085      0.000549
      5.85531      7.40524      1.91379         0.000347      0.001300     -0.000974
      5.85225      2.75152      1.00902         0.000431     -0.000053     -0.000587
      4.09423      2.37233      4.10821        -0.000293     -0.000486     -0.000877
      4.09588      7.00547      4.42037         0.000056      0.000210      0.000273
      4.16640      5.15315      0.06453         0.000121      0.001217     -0.000292
      3.14935      2.65771      1.25264        -0.000364      0.000274     -0.000773
      3.02086      7.35088      1.70725        -0.000273      0.000895      0.000652
      3.00634      4.61944      5.66878        -0.000425     -0.000550      0.000231
      1.30896     -3.61601      7.09955        -0.001000      0.000050      0.000571
      4.25068      3.23308      7.88033         0.000792      0.000610      0.000021
      4.25910     -3.39999      7.37056         0.000454     -0.000791      0.000295
      1.28995      3.13222      8.11115        -0.001073      0.000563     -0.000203
      4.27392      0.18258      1.83164         0.000185      0.000599     -0.001149
      1.50233      0.53526      1.75539        -0.001273     -0.000081     -0.000681
      1.09614     -1.69281      8.36642        -0.003192     -0.000823      0.001176
      1.01661      0.06731      5.65063         0.000154     -0.000312      0.000968
      6.21116      0.10316      0.13584        -0.000788     -0.001912     -0.002257
      4.38524      0.10597      5.63490        -0.000211      0.000419      0.000612
      2.77054      4.93796      8.50119         0.000706     -0.000798     -0.001551
      6.04907      1.61406      8.43343         0.000109      0.000488     -0.000983
      1.05502      3.30257      5.79856        -0.000285     -0.000210      0.002541
      6.06853     -3.02569      5.70824         0.000286      0.000122      0.000792
      1.09745     -1.44579      2.77371         0.000206      0.000293     -0.000357
      0.13817      2.38171      2.48914         0.000089      0.000453      0.000823
      2.67931     -3.13702      5.84993        -0.000882     -0.000262      0.001557
      4.44260      3.18408      5.90759         0.000243     -0.000786      0.002982
      4.51257     -1.46752      2.89329        -0.000049     -0.000148     -0.000940
      2.88552      1.39583      2.78663         0.002138     -0.002271      0.001867
      2.66239      1.78604      8.39831        -0.000624      0.000789     -0.002070
      4.43186     -1.65446      8.28586         0.001629     -0.002344     -0.001297
      1.92471      4.82499      2.70581         0.002580      0.001587     -0.000615
      5.11707      4.64453      2.91033        -0.000060      0.000810      0.000731
 -----------------------------------------------------------------------------------
    total drift:                                0.002042     -0.013350      0.002299
```

The levels, in eV, are:

```
on the mesh  k = 0.3333 0.3333 0.0000  highest filled 5.2595  lowest empty 8.0148
on the mesh  k = 0.0000 0.0000 0.3333  highest filled 5.0795  lowest empty 6.8193
at an edge   k = 0.5000 0.3333 0.0000  highest filled 5.2822  lowest empty 8.2257
at an edge   k = 0.0000 0.0000 0.3333  highest filled 5.0795  lowest empty 6.8192
```

The gap is 6.8192 − 5.2822 = 1.5370 eV.

At a target of 4.00 GPa the points were:

```
point 1
DAV:  19    -0.769746136326E+03    0.16772E-05   -0.11986E-05  5432   0.148E-02
   1 F= -.76974614E+03 E0= -.76974614E+03  d E =-.681909E-67
  in kB      36.16408    36.52349    36.47894     0.00154    -0.00868     0.02998
  largest force 32.0 meV/Å
point 2
DAV:   9    -0.769736683203E+03    0.50029E-07   -0.17507E-06  4704   0.103E-02
   1 F= -.76973668E+03 E0= -.76973668E+03  d E =-.747785E-52
  in kB      37.34952    37.23749    37.32850     0.02962     0.01713     0.06736
  largest force 9.8 meV/Å
```

The last point's cell, positions and forces are:

```
  volume of cell :      545.40
      direct lattice vectors                 reciprocal lattice vectors
     6.648273248 -0.005234643  0.011078158     0.150413170  0.000194172  0.001187847
    -0.012559554  9.686102984  0.007028972    -0.000016109  0.103198272  0.058430454
    -0.060669768 -4.793410287  8.465973597    -0.000196810 -0.000085936  0.118069838

 POSITION                                       TOTAL-FORCE (eV/Angst)
 -----------------------------------------------------------------------------------
      2.86624      1.74125      6.37214        -0.000814      0.000467     -0.001082
      2.92081     -1.37861      6.70743         0.000019      0.000135      0.000975
      2.94828     -0.29667      3.84604        -0.001252      0.000075     -0.000365
      1.38636      5.28715      0.20794        -0.000166     -0.001626      0.001755
      5.76118     -1.12589      6.98071         0.000560      0.000941      0.001322
      5.81841      1.85614      6.14573         0.000200      0.000096      0.000576
      1.32591      6.91376      4.52788         0.000816     -0.009586      0.001639
      1.40951      2.21901      3.80915         0.000769      0.001362     -0.002279
      5.82552     -0.72771      3.98710         0.000640     -0.001103      0.001142
      5.76771      4.44701      5.47653        -0.001446     -0.000375     -0.002442
      5.82567      7.33165      1.90277        -0.000797     -0.001759      0.000844
      5.81174      2.71407      1.02369         0.000599      0.002472      0.001135
      4.09297      2.35105      4.07288         0.001335      0.000639     -0.002899
      4.08624      6.94832      4.39244         0.000116     -0.000021     -0.000204
      4.14748      5.11818      0.08589        -0.000470      0.001362      0.000945
      3.11118      2.65625      1.24624        -0.001648     -0.000135     -0.000853
      3.00081      7.29125      1.71093         0.000562     -0.000325      0.000435
      2.99223      4.58627      5.61939        -0.000175     -0.000800     -0.001143
      1.29960     -3.59465      7.04758         0.000027      0.000311      0.000082
      4.23807      3.21261      7.83684         0.001359      0.000109     -0.001166
      4.24588     -3.38062      7.31467         0.001650     -0.000531     -0.000391
      1.27993      3.11071      8.07091        -0.001193      0.000688      0.000892
      4.25314      0.19125      1.80985         0.000897      0.002032      0.000450
      1.48138      0.53934      1.73817        -0.001250      0.000245     -0.000148
      1.09077     -1.69401      8.32224         0.000130     -0.002328      0.000944
      1.02204      0.06997      5.60864         0.000244     -0.000644     -0.000581
      6.17388      0.09489      0.13067        -0.000620     -0.000808     -0.000964
      4.37512      0.10975      5.59352        -0.000503     -0.000567      0.000581
      2.75478      4.90398      8.44372         0.000336     -0.000455      0.000146
      6.02944      1.58505      8.37251        -0.000255      0.000065      0.000235
      1.05390      3.29411      5.77149        -0.000414      0.004375     -0.001455
      6.04587     -2.98849      5.66900        -0.000217      0.001011      0.000799
      1.09231     -1.43630      2.73582         0.001051      0.000837      0.000012
      0.11721      2.34688      2.50583         0.001942     -0.000791     -0.000240
      2.67185     -3.10672      5.80416        -0.000744      0.003622      0.001624
      4.42883      3.16832      5.86774        -0.000014      0.000123      0.003568
      4.49125     -1.45526      2.86735        -0.000461      0.002225     -0.001494
      2.86605      1.39177      2.77414         0.000217     -0.003008      0.002629
      2.65684      1.76583      8.34531         0.000922      0.001559     -0.003624
      4.41424     -1.64434      8.23920        -0.000992     -0.002914     -0.000342
      1.88287      4.78633      2.70526        -0.000373      0.000109     -0.001788
      5.07562      4.63923      2.88657        -0.000585      0.002917      0.000731
 -----------------------------------------------------------------------------------
    total drift:                               -0.006017     -0.004893     -0.005015
```

The levels, in eV, are:

```
on the mesh  k = 0.3333 0.3333 0.0000  highest filled 5.5195  lowest empty 8.2476
on the mesh  k = 0.0000 0.0000 0.3333  highest filled 5.3438  lowest empty 7.0418
at an edge   k = 0.5000 0.3333 0.0000  highest filled 5.5398  lowest empty 8.4289
at an edge   k = 0.0000 0.0000 0.3333  highest filled 5.3438  lowest empty 7.0416
```

The gap is 7.0416 − 5.5398 = 1.5018 eV.

At a target of 7.00 GPa the points were:

```
point 1
DAV:  17    -0.769345225437E+03   -0.47461E-06   -0.61155E-06  5256   0.107E-02
   1 F= -.76934523E+03 E0= -.76934523E+03  d E =-.228130E-76
  in kB      64.68925    65.19513    65.08044     0.05435    -0.02373     0.04340
  largest force 53.5 meV/Å
point 2
DAV:  10    -0.769312448133E+03   -0.70172E-06   -0.25227E-06  4432   0.139E-02
   1 F= -.76931245E+03 E0= -.76931245E+03  d E =-.114995E-70
  in kB      67.56402    67.53687    67.53606    -0.03055    -0.03604     0.07194
  largest force 6.9 meV/Å
```

The last point's cell, positions and forces are:

```
  volume of cell :      532.95
      direct lattice vectors                 reciprocal lattice vectors
     6.605578055 -0.006729403  0.019029767     0.151384522  0.000230804  0.001013073
    -0.014705513  9.604488369  0.009307551    -0.000063629  0.104060825  0.058885398
    -0.048941164 -4.750955439  8.395718515    -0.000343058 -0.000115886  0.119040752

 POSITION                                       TOTAL-FORCE (eV/Angst)
 -----------------------------------------------------------------------------------
      2.85796      1.72741      6.31648        -0.001105      0.000449     -0.000006
      2.90875     -1.35445      6.66145        -0.000970     -0.000044      0.000553
      2.93032     -0.30368      3.81810        -0.002000      0.000663     -0.000100
      1.37823      5.21604      0.21067        -0.000803     -0.002414      0.001881
      5.74932     -1.09965      6.94046         0.001133      0.000409      0.000726
      5.80749      1.84121      6.09404         0.000245      0.000213      0.000542
      1.32388      6.86018      4.47686        -0.000151     -0.003983      0.000588
      1.40160      2.19385      3.81284         0.001390     -0.000482     -0.004629
      5.80845     -0.70547      3.94963         0.001251      0.000343      0.001305
      5.74820      4.42839      5.43032        -0.000746     -0.000809     -0.005296
      5.79631      7.24686      1.88966        -0.002571     -0.001869      0.001912
      5.76795      2.67448      1.04336         0.001113      0.000041      0.000611
      4.09781      2.32175      4.03222        -0.000707     -0.001159     -0.003573
      4.08090      6.88840      4.36147        -0.000434     -0.000431      0.000087
      4.12919      5.07716      0.10843        -0.001005      0.001653      0.000099
      3.06941      2.65610      1.24157         0.002230      0.002779      0.000045
      2.98333      7.21955      1.71357         0.000258      0.000497      0.000838
      2.98298      4.54846      5.55491        -0.000324     -0.000695     -0.000384
      1.29268     -3.57606      6.98558        -0.000882      0.000284     -0.000348
      4.22733      3.18776      7.78510         0.001090     -0.001041     -0.001053
      4.23407     -3.35959      7.25165         0.001886     -0.000204     -0.001135
      1.27146      3.08457      8.02676        -0.001015     -0.000021      0.001751
      4.23074      0.20288      1.78460        -0.000274      0.002172      0.000555
      1.45938      0.54483      1.71757        -0.002272      0.002683     -0.001167
      1.08778     -1.70526      8.27443         0.001889     -0.002133      0.001165
      1.02947      0.07092      5.56271        -0.000324     -0.000012      0.000343
      6.13459      0.08673      0.12717        -0.001176     -0.001066     -0.002251
      4.36486      0.11195      5.54660        -0.000424     -0.000234      0.000670
      2.74147      4.86306      8.37742         0.001516     -0.000642     -0.001390
      6.01092      1.54931      8.30153        -0.000365      0.000614     -0.000248
      1.05677      3.28947      5.74245        -0.001914      0.003822      0.001068
      6.02422     -2.94601      5.62452         0.000232     -0.000734     -0.000349
      1.08946     -1.42584      2.69048        -0.000460     -0.000800      0.000315
      0.08846      2.31087      2.53070        -0.004089     -0.002779      0.004314
      2.66685     -3.07210      5.75054        -0.000181      0.002271      0.001678
      4.41832      3.14830      5.82040         0.001902      0.003147      0.005810
      4.47102     -1.43756      2.83630         0.000545      0.000537     -0.004064
      2.84267      1.38828      2.76076         0.004754     -0.000737      0.005021
      2.65326      1.74081      8.28285         0.002098      0.001734     -0.002660
      4.39716     -1.63445      8.18676        -0.001503     -0.003641     -0.003382
      1.81113      4.74036      2.69839         0.001208     -0.000073     -0.000306
      5.00516      4.63377      2.86081         0.000956      0.001691      0.000467
 -----------------------------------------------------------------------------------
    total drift:                                0.009766     -0.004330     -0.003393
```

The levels, in eV, are:

```
on the mesh  k = 0.3333 0.3333 0.0000  highest filled 5.8224  lowest empty 8.5164
on the mesh  k = 0.0000 0.0000 0.3333  highest filled 5.6521  lowest empty 7.3108
at an edge   k = 0.5000 0.3333 0.0000  highest filled 5.8397  lowest empty 8.6714
at an edge   k = 0.0000 0.0000 0.3333  highest filled 5.6520  lowest empty 7.3107
```

The gap is 7.3107 − 5.8397 = 1.4710 eV.

Together, the points are:

| pressure (GPa) | volume (Å³/atom) | energy (meV/atom) | a, b, c (Å) | space group | gap (eV) | Ca–O (Å) | Cu–O (Å) | K–O (Å) | Na–O (Å) | Ta–O (Å) | Tl–O (Å) |
| --- | --- | --- | --- | --- | --- | --- | --- | --- | --- | --- | --- |
| 0.000 | 13.430 | 0.00 | 6.7146, 9.8037, 9.8493 | P1 | 1.563 | 2.3717 | 1.8296 | 2.7639 | 2.4030 | 2.0143 | 2.8792 |
| 1.501 | 13.251 | 0.83 | 6.6879, 9.7565, 9.8009 | P1 | 1.537 | 2.3611 | 1.8278 | 2.7474 | 2.3902 | 2.0101 | 2.8607 |
| 3.975 | 12.986 | 5.32 | 6.6483, 9.6861, 9.7290 | P1 | 1.502 | 2.3451 | 1.8252 | 2.7227 | 2.3709 | 2.0037 | 2.8334 |
| 7.005 | 12.689 | 15.42 | 6.6056, 9.6045, 9.6469 | P1 | 1.471 | 2.3275 | 1.8228 | 2.6951 | 2.3504 | 1.9966 | 2.8027 |

By 7.00 GPa the crystal's lengths have changed by -1.87% on average, and its mean bond lengths by -1.86% for Ca–O, -0.37% for Cu–O, -2.49% for K–O, -2.19% for Na–O, -0.88% for Ta–O and -2.66% for Tl–O. The columns of bonds follow the same pairs of atoms at every pressure, those that at rest are within 1.2 times an atom's nearest distance and under 1 Å longer than the sum of the covalent radii, or else under 1.1 times that sum, counting only a cation's distances to anions.

The Birch–Murnaghan equation of third order is P = (3K/2)(x⁷ − x⁵)[1 + (3/4)(K′ − 4)(x² − 1)], with x = (V₀/V)^(1/3). With V₀ held at 13.430 Å³/atom, a fit to 4 points gives K = 109.9 ± 1.2 GPa and K′ = 4.10 ± 0.42, where the error bars are the standard errors of the fit. It returns the pressures 0.000 1.518 3.963 7.008 GPa, and misses none by more than 0.017. A single crystal under pressure has the same stress everywhere, so K should equal Reuss's bound from the elastic tensor, which is 109.4 GPa.

The parabola through the three points nearest to zero pressure gives the gap a slope of -18.21 ± 0.03 meV/GPa. Against the logarithm of the volume the slope, which is the gap's deformation potential, is +1.98 ± 0.09 eV. The error bar is the largest change as further points join the fit.

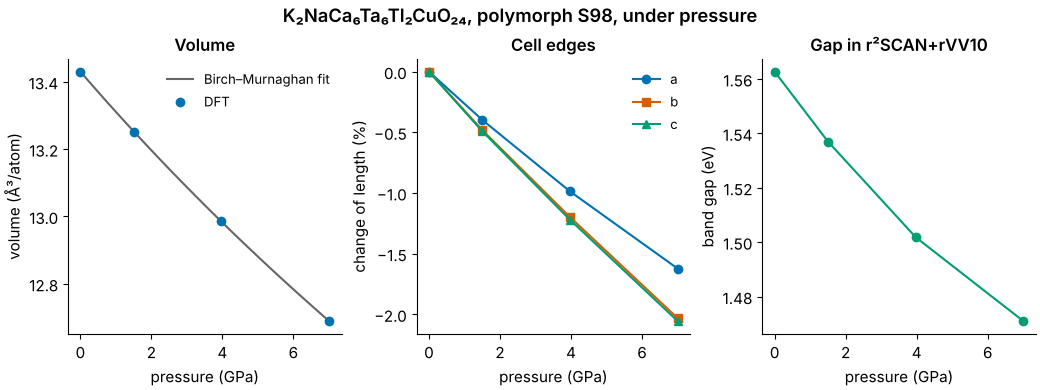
The volume of polymorph S98 against pressure (left), and the change in its cell's edges (middle) and its gap in DFT (right). That is the conventional P1 cell of these runs, whose a, b and c at rest are 6.71, 9.80 and 9.85 Å. At 7.00 GPa the volume is 5.5% smaller than at rest.

### As a strained film

The (0 0 1) planes are the lattice's most widely spaced, with the normal (0.00, 0.00, 1.00), and are the one orientation tried for a film. That plane is stretched or squeezed equally in all directions, as a substrate would hold it, with a positive misfit for a stretch, while the atoms, the thickness and the tilt of the cell's third axis relax. The cell is bulk crystal, with no surface or interface.

At a misfit of -2.0% the points were:

```
point 1
DAV:  15    -0.769656453661E+03   -0.19054E-06   -0.89419E-06  6088   0.145E-02
   1 F= -.76965645E+03 E0= -.76965645E+03  d E =-.965562E-50
  in kB      44.29907    36.26817    -5.00202    -0.88812     0.19557     0.02878
  largest force 32.4 meV/Å
point 2
DAV:   9    -0.769657904972E+03   -0.20785E-05   -0.26607E-06  4816   0.137E-02
   1 F= -.76965790E+03 E0= -.76965790E+03  d E =-.586681E-41
  in kB      45.47793    38.01446    -2.60106    -1.01941     0.01550     0.05890
  largest force 6.4 meV/Å
```

The last point's cell, positions and forces are:

```
  volume of cell :      550.30
      direct lattice vectors                 reciprocal lattice vectors
     6.580306701 -0.001335322  0.002996638     0.151968015  0.000107410  0.001332414
    -0.006817455  9.607656848  0.003060716    -0.000004792  0.104065522  0.056895483
    -0.072940332 -4.758033960  8.702746101    -0.000052326 -0.000036636  0.114885791

 POSITION                                       TOTAL-FORCE (eV/Angst)
 -----------------------------------------------------------------------------------
      2.82681      1.70614      6.56930        -0.000327     -0.001385     -0.000664
      2.88239     -1.36167      6.89458         0.000006      0.000000     -0.000633
      2.90330     -0.29179      3.92470        -0.000775      0.001154      0.001374
      1.37138      5.26186      0.21998        -0.000090      0.000336      0.000799
      5.69522     -1.12027      7.15880        -0.000029      0.000978     -0.001844
      5.75322      1.81519      6.33555         0.000790      0.000304      0.001757
      1.29392      6.86422      4.70478         0.000022      0.001306     -0.000914
      1.37906      2.24634      3.86682        -0.003154     -0.000123      0.002490
      5.76666     -0.71389      4.07300         0.000924      0.001454      0.001256
      5.70461      4.38666      5.59019        -0.000516     -0.002124     -0.003174
      5.77610      7.25587      1.96494        -0.000217     -0.000416     -0.000682
      5.78984      2.70819      0.98680        -0.001008     -0.000414     -0.000472
      4.03560      2.30634      4.22334         0.000344     -0.001430     -0.000692
      4.03030      6.91069      4.52590        -0.000504      0.001590     -0.000704
      4.11835      5.08527      0.08854        -0.000934      0.000721      0.000178
      3.10470      2.61306      1.27021         0.001364      0.000173     -0.000624
      2.96823      7.25534      1.71265        -0.000394      0.000363     -0.000428
      2.95049      4.54060      5.75043        -0.000678     -0.000772     -0.000685
      1.27120     -3.57636      7.24289         0.000546     -0.000141      0.001100
      4.19000      3.20990      8.02125         0.000200      0.001336     -0.000795
      4.19002     -3.36681      7.52016        -0.000271     -0.000248      0.000526
      1.25802      3.10813      8.25154        -0.000724      0.000672     -0.001198
      4.22855      0.18986      1.89396         0.000506      0.000670     -0.001500
      1.45437      0.53179      1.81838        -0.000796     -0.001444     -0.000924
      1.08477     -1.66280      8.51666        -0.003143      0.001523      0.005399
      1.00326      0.05545      5.73910        -0.000796      0.000237     -0.000161
      6.11397      0.10094      0.15761        -0.000030      0.000555      0.000501
      4.31354      0.07834      5.71123         0.000186     -0.000392     -0.000359
      2.79867      0.04641      0.01814         0.000877      0.001711      0.000281
      5.95373      1.61572      8.60009         0.000223      0.000500      0.000950
      1.04430      3.23546      5.91665        -0.000670     -0.000076     -0.000756
      5.96069     -2.99242      5.84964         0.001459     -0.000318      0.000862
      1.08341     -1.43536      2.86401        -0.001903      0.000229      0.000219
      0.12711      2.33956      2.50949         0.004115      0.000004     -0.002229
      2.62836     -3.09530      5.98429         0.000122     -0.000190     -0.001156
      4.37012      3.12260      6.03554         0.000939      0.000333      0.004513
      4.44399     -1.45897      2.95744         0.000375     -0.002988     -0.002161
      2.84469      1.39630      2.84506         0.000734      0.001920      0.000077
      2.62044      1.77138      8.56555         0.000157     -0.000106     -0.000707
      4.37430     -1.61859      8.44403         0.001641     -0.002176      0.000171
      1.84245      4.78494      2.74686         0.001708     -0.000391      0.002216
      5.00610      4.55164      2.97891        -0.000279     -0.002935     -0.001203
 -----------------------------------------------------------------------------------
    total drift:                               -0.005967     -0.001837      0.010877
```

The levels, in eV, are:

```
on the mesh  k = 0.3333 0.3333 0.0000  highest filled 5.4397  lowest empty 8.1517
on the mesh  k = 0.0000 0.0000 0.3333  highest filled 5.2419  lowest empty 6.9278
at an edge   k = 0.5000 0.3333 0.0000  highest filled 5.4604  lowest empty 8.3225
at an edge   k = 0.0000 0.0000 0.3333  highest filled 5.2419  lowest empty 6.9277
```

The gap is 6.9277 − 5.4604 = 1.4673 eV.

At a misfit of +2.0% the points were:

```
point 1
DAV:  17    -0.769681575561E+03    0.58514E-06   -0.52523E-06  5048   0.137E-02
   1 F= -.76968158E+03 E0= -.76968158E+03  d E =-.547906E-67
  in kB     -41.71261   -35.55389     0.58739     0.96669    -0.18921    -0.16965
  largest force 37.0 meV/Å
point 2
DAV:  11    -0.769684289097E+03    0.19847E-05   -0.30984E-06  4672   0.114E-02
   1 F= -.76968429E+03 E0= -.76968429E+03  d E =-.157032E-37
  in kB     -43.04886   -37.56523    -2.60208     1.34561     0.00521     0.09831
  largest force 16.3 meV/Å
point 3
DAV:   8    -0.769684562501E+03   -0.11613E-05   -0.72162E-06  5944   0.165E-02
   1 F= -.76968456E+03 E0= -.76968456E+03  d E =-.613611E-36
  in kB     -42.85107   -37.23673    -2.50070     1.22979     0.02196     0.06894
  largest force 5.8 meV/Å
```

The last point's cell, positions and forces are:

```
  volume of cell :      578.06
      direct lattice vectors                 reciprocal lattice vectors
     6.848890456 -0.001389978 -0.001081377     0.146009304  0.000104039  0.001465905
    -0.007094400  9.999807293 -0.003086782     0.000029573  0.100020080  0.058738141
    -0.081222771 -4.957612240  8.441928270     0.000018714  0.000036586  0.118478014

 POSITION                                       TOTAL-FORCE (eV/Angst)
 -----------------------------------------------------------------------------------
      2.93969      1.81313      6.33998        -0.000927      0.000539     -0.000801
      2.99903     -1.47650      6.67606        -0.000412      0.000668     -0.000592
      3.05394     -0.27438      3.85196        -0.000804     -0.000464     -0.001038
      1.43422      5.51857      0.17711        -0.002315     -0.001588     -0.002284
      5.86984     -1.21730      6.93584         0.000730     -0.000359     -0.001190
      5.93183      1.93351      6.11318        -0.000120     -0.000682      0.001203
      1.38019      7.13201      4.50629        -0.001314      0.001641      0.001288
      1.46704      2.28333      3.73668        -0.000939     -0.001358     -0.000443
      5.94746     -0.77858      3.99960        -0.000328      0.000571     -0.000866
      5.90672      4.55043      5.48272         0.000113      0.000215      0.000564
      5.98022      7.65246      1.87771        -0.000119     -0.000055      0.000997
      5.96272      2.84737      1.01997         0.002298     -0.000496     -0.002046
      4.15557      2.46109      4.04773        -0.000609     -0.000255      0.000304
      4.18329      7.19011      4.35929        -0.000824      0.001244      0.001355
      4.23894      5.26502      0.01876        -0.000057      0.000366     -0.000940
      3.23930      2.69613      1.24115         0.000533      0.001307      0.001298
      3.11115      7.53308      1.68819        -0.000155      0.000798      0.000520
      3.09102      4.74373      5.63906        -0.000892      0.000965      0.000135
      1.36692     -3.69510      7.03169        -0.000889     -0.000236     -0.000593
      4.32928      3.28378      7.79673        -0.000508     -0.000571      0.001842
      4.35177     -3.46402      7.30195        -0.000614     -0.000822      0.000097
      1.34213      3.18603      8.03157         0.000034     -0.000432      0.000118
      4.35089      0.16630      1.80274        -0.000673     -0.000327      0.000879
      1.58254      0.52298      1.72355        -0.000659      0.000477     -0.000558
      1.11338     -1.71797      8.27080         0.004624     -0.003438     -0.000559
      1.02520      0.06956      5.60936        -0.000439      0.000268     -0.000188
      6.36063      0.12258      0.13229        -0.000416     -0.000342      0.000118
      4.47106      0.12273      5.62179        -0.000792      0.000028     -0.001978
      2.85222      5.02425      8.36561        -0.000338      0.000393      0.000655
      6.16901      1.65107      8.35499         0.001128      0.000704      0.002253
      1.07528      3.37488      5.72532         0.000617     -0.001423     -0.000459
      6.20480     -3.11034      5.63070         0.000034     -0.002713     -0.001085
      1.13170     -1.48630      2.72315         0.000207      0.002615      0.000675
      0.16369      2.47295      2.45462        -0.000413      0.001400     -0.001080
      2.74259     -3.22010      5.78357         0.000777     -0.001775      0.000593
      4.54038      3.26287      5.83417         0.000039     -0.001313      0.000912
      4.61683     -1.48755      2.86788         0.000861      0.000806     -0.000176
      2.94992      1.39892      2.74943         0.001679      0.001163      0.001073
      2.71467      1.82722      8.30839         0.001483      0.000722     -0.000593
      4.51267     -1.71106      8.19928         0.001907      0.001997     -0.000844
      2.04914      4.90198      2.65696         0.000064      0.000146      0.000259
      5.26127      4.74730      2.87802        -0.001574     -0.000386      0.001176
 -----------------------------------------------------------------------------------
    total drift:                                0.005001     -0.001734     -0.000333
```

The levels, in eV, are:

```
on the mesh  k = 0.3333 0.3333 0.0000  highest filled 4.7376  lowest empty 7.5546
on the mesh  k = 0.0000 0.0000 0.3333  highest filled 4.5683  lowest empty 6.4283
at an edge   k = 0.5000 0.3333 0.0000  highest filled 4.7664  lowest empty 7.8755
at an edge   k = 0.0000 0.0000 0.3333  highest filled 4.5685  lowest empty 6.4281
```

The gap is 6.4281 − 4.7664 = 1.6617 eV.

The stress that the unstrained cell keeps does work on any strain, which would favour one sign. So the strain energy is the energy less V₀ σ₀:ε, where ε is the whole strain of the relaxed cell. Together, the points are:

| misfit (%) | energy (meV/atom) | strain energy (meV/atom) | from the elastic tensor (meV/atom) | mean tension in the plane (GPa) | strain along the normal (%) | space group | gap (eV) |
| --- | --- | --- | --- | --- | --- | --- | --- |
| -2.0 | 7.19 | 7.21 | 6.90 | -4.418 | 1.58 | P1 | 1.467 |
| 0.0 | 0.00 | 0.00 | 0.00 | 0.000 | 0.00 | P1 | 1.563 |
| 2.0 | 6.56 | 6.54 | 6.90 | 3.772 | -1.50 | P1 | 1.662 |

The elastic tensor gives this plane a biaxial modulus M of 205.7 GPa, an energy of M e² per volume, and a strain along the normal of -0.77 e. The strain energies depart from that as the response stops being linear.

A strain can split a band edge or change which band it is, so the gap's slope is given for each side, from the unstrained point and the nearest other. For each 1% by which the misfit rises it is +48 meV when squeezed and +49 meV when stretched.

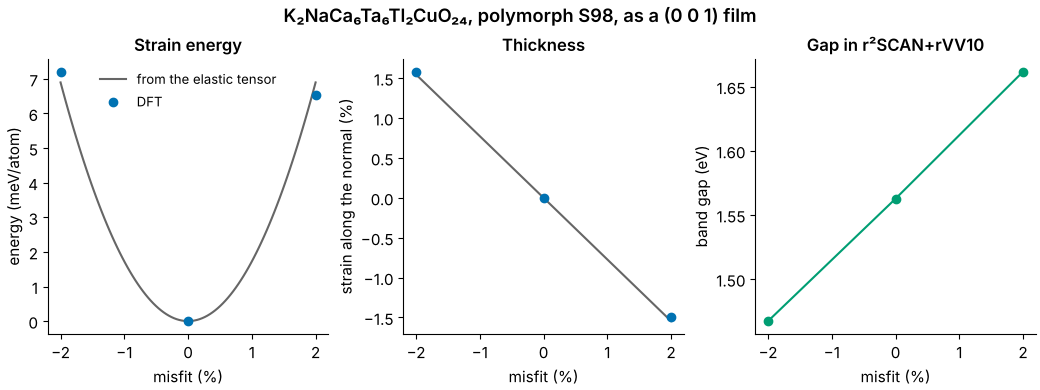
The strain energy of polymorph S98 when its (0 0 1) plane is stretched or squeezed equally in all directions (left), and its strain along the normal (middle) and its gap in DFT (right). The grey lines are what the elastic tensor predicts.

The gap's slope and its deformation potential come from the same points, yet the slope has a far tighter error bar. That one is probably small by chance.

### How far to trust it

The error bars are those of the fits, and leave out the functional's error and the effect of temperature. These runs follow this polymorph alone, in its own cell and symmetry, so they would miss most transitions. These gaps are those of r²SCAN+rVV10, which are usually too small, so their changes mean more than their sizes.

## Ideal strength of K2NaCa6Ta6Tl2CuO24, polymorph S98

The ideal strength is the highest stress that a perfect crystal bears before it gives way. A real one fails at its flaws far sooner, but the ideal strength sets the limit, and shows which bonds go first and whether shear or tension is the easier way to fail.

The settings and the unstrained structure are those of the elastic constants: VASP with plane waves up to 600 eV and r²SCAN+rVV10, in a cell of 42 atoms with a 3×3×3 k-mesh. There is no spin polarisation or spin–orbit coupling. A load is applied in steps, each to the last one's relaxed cell. One strain is imposed, and the other five and the atoms relax until those stresses match the unstrained cell's, to forces under 10 meV/Å, or 20 after eight points. A relaxation starts from a guess in the open learned potential PET-OMat, where that stays near the start. That guess could break a bond too soon, so where the stress falls by over 3% straight after its highest, the step is done again without it. A load ends once its stress has fallen by about 2% from its highest, or after twelve steps, or at a step that doesn't settle. So only the first peak is found, which may be a slip or a change of structure rather than a fracture. The first pull is across the most widely spaced planes. The shear slides the most widely spaced planes along their shortest repeat, in one sense only. The cell keeps whatever symmetry the load leaves it, so a weaker way of failing that breaks that symmetry, or needs a larger cell, would be missed. The numbers of k-points and of points in the Fourier grids stay as they were, so along a stretch the k-mesh gets finer and the grids coarser.

For each point the listings have VASP's last cycle, its energy in eV and its stress, and then the largest force. The stress is in kbar, in the order xx, yy, zz, xy, yz, zx, and is positive in compression. In the tables it is multiplied by −0.1 and resolved on the load. It is the true stress, and the strain is the engineering one. Normal stresses first have the finite basis's offset taken off, which is 0.232 GPa, with tension positive, times the unstrained volume over the cell's own. The unstrained cell keeps a stress of 0.005 0.006 0.002 -0.001 -0.005 -0.002 GPa, with tension positive and in the order xx, yy, zz, yz, xz, xy. Indices are the conventional cell's, and Cartesian directions refer to the frame that has x along a and y along b. The unstrained cell's last point was:

```
DAV:   5    -0.769960042768E+03   -0.37406E-07   -0.37684E-07  3592   0.366E-03
   1 F= -.76996004E+03 E0= -.76996004E+03  d E =-.574632E-43
  in kB      -2.36838    -2.38597    -2.34377     0.01618     0.00881     0.05112
```

Gaps are followed on the k-mesh alone, whose points are in the calculated cell's reciprocal vectors, so the true one may be smaller.

The levels, in eV, are:

```
on the mesh  k = 0.3333 0.3333 0.0000  highest filled 5.0908  lowest empty 7.8606
on the mesh  k = 0.0000 0.0000 0.3333  highest filled 4.9067  lowest empty 6.6784
```

The gap is 6.6784 − 5.0908 = 1.5876 eV.

### The pull across (0 0 1)

In Cartesian axes the pull is along (0.00, 0.00, 1.00). Each step adds a strain of 4% to the last cell. At step 3 the stress fell when the relaxation started from the guess, so that run is set aside, and from that step on the listings are of runs without one.

Step 1:

```
point 1
DAV:  18    -0.769562224260E+03   -0.19946E-05   -0.66099E-06  5072   0.207E-02
   1 F= -.76956222E+03 E0= -.76956222E+03  d E =-.862552E-21
  in kB       0.71127    -0.01978   -56.29807     0.13688     0.38686     0.15792
  largest force 55.2 meV/Å
point 2
DAV:  12    -0.769564013642E+03   -0.21559E-07   -0.16941E-06  3952   0.103E-02
   1 F= -.76956401E+03 E0= -.76956401E+03  d E =-.162745E-16
  in kB      -3.01700    -3.01560   -59.25207    -0.01112     0.00934     0.07069
  largest force 6.6 meV/Å
point 3
DAV:   8    -0.769564075784E+03   -0.36286E-06   -0.32040E-06  4296   0.128E-02
   1 F= -.76956408E+03 E0= -.76956408E+03  d E =-.133624E-42
  in kB      -2.56662    -2.59097   -58.96653    -0.00380    -0.00402     0.08044
  largest force 2.9 meV/Å
```

The last point's cell, positions and forces are:

```
  volume of cell :      574.73
      direct lattice vectors                 reciprocal lattice vectors
     6.658352326 -0.003802119 -0.011388646     0.150190177  0.000163735  0.001623748
    -0.010478375  9.686070633 -0.007513363     0.000154222  0.103284400  0.055684119
    -0.091146822 -4.806451568  8.915387939     0.000191985  0.000087251  0.112214620

 POSITION                                       TOTAL-FORCE (eV/Angst)
 -----------------------------------------------------------------------------------
      2.83870      1.71109      6.73328        -0.000650     -0.001306      0.000211
      2.91116     -1.39920      7.04867        -0.000026      0.000773     -0.000416
      2.92871     -0.28706      3.99777        -0.000470      0.000285      0.000513
      1.38695      5.34138      0.19636        -0.001128      0.000358     -0.000705
      5.72024     -1.16281      7.30563         0.000391      0.000760     -0.000740
      5.77549      1.81093      6.49378         0.001293     -0.000474      0.000480
      1.28923      6.92814      4.86272        -0.000087      0.000385      0.000157
      1.39120      2.29752      3.87879        -0.000569      0.000702      0.000484
      5.80522     -0.73829      4.15826         0.000294      0.001248      0.000154
      5.73911      4.37714      5.72486         0.000765     -0.000250      0.000432
      5.82284      7.33941      2.00729         0.000213     -0.000610     -0.000220
      5.88210      2.75918      0.94582         0.001189     -0.000407     -0.000464
      4.03111      2.31542      4.35429        -0.000271     -0.001816      0.001359
      4.04108      6.98169      4.63241        -0.000904      0.000073     -0.000242
      4.15213      5.12136      0.03877         0.000055      0.000595     -0.000201
      3.19019      2.60426      1.31125         0.001773     -0.000072      0.000737
      2.99837      7.32024      1.70398        -0.000417      0.000071     -0.000361
      2.97472      4.57024      5.90793         0.000222     -0.000561      0.000157
      1.29087     -3.60709      7.41468        -0.000228     -0.001075      0.000366
      4.21191      3.22632      8.18304        -0.000197      0.001327      0.000076
      4.21567     -3.39403      7.71990        -0.000648     -0.000363      0.000758
      1.27417      3.13248      8.41023        -0.000656      0.001370     -0.001007
      4.27158      0.16972      1.96845         0.000530      0.000224     -0.000246
      1.49651      0.52204      1.87430        -0.001038     -0.000656      0.001074
      1.09344     -1.65259      8.67246        -0.000947     -0.000260      0.000935
      0.98912      0.03511      5.87633        -0.000322      0.000202     -0.000723
      6.18854      0.10918      0.18050        -0.000270      0.000037      0.000178
      4.32543      0.04955      5.83395         0.000344      0.000900     -0.000441
      2.84632      0.05960      0.03039         0.000124     -0.000707      0.000001
      5.99026      1.65124      8.80298         0.000085     -0.000839      0.002806
      1.04299      3.23026      6.03133        -0.000379     -0.001011     -0.000516
      6.00389     -3.06163      5.99840        -0.000269     -0.000433     -0.000125
      1.09068     -1.45276      2.97417        -0.000114      0.000332     -0.000359
      0.17072      2.39730      2.48179         0.001318      0.000495     -0.000889
      2.63895     -3.13842      6.13947        -0.000348     -0.000113     -0.000767
      4.38859      3.11888      6.18415        -0.000075      0.000751     -0.001987
      4.48904     -1.48197      3.03882         0.001126      0.000444      0.000316
      2.87957      1.39746      2.90052        -0.000641     -0.000250     -0.001978
      2.62878      1.79810      8.75285         0.000502     -0.000344      0.001290
      4.42283     -1.63346      8.62045        -0.000242      0.000284      0.000478
      1.90515      4.83353      2.73545         0.000512     -0.000117     -0.000031
      5.06861      4.49466      3.08205         0.000160      0.000046     -0.000547
 -----------------------------------------------------------------------------------
    total drift:                               -0.001534     -0.006553      0.000622
```

The levels, in eV, are:

```
on the mesh  k = 0.3333 0.3333 0.0000  highest filled 4.9146  lowest empty 7.6446
on the mesh  k = 0.0000 0.0000 0.3333  highest filled 4.7108  lowest empty 6.5145
```

The gap is 6.5145 − 4.9146 = 1.5999 eV.

Step 2:

```
point 1
DAV:  16    -0.768387845410E+03   -0.34530E-06   -0.14278E-05  5552   0.298E-02
   1 F= -.76838785E+03 E0= -.76838785E+03  d E =-.388715E-33
  in kB      -0.22116    -1.25699  -108.90187     0.49584    -0.00560    -0.01169
  largest force 63.4 meV/Å
point 2
DAV:  11    -0.768391219924E+03    0.49796E-06   -0.16530E-06  4472   0.851E-03
   1 F= -.76839122E+03 E0= -.76839122E+03  d E =-.825939E-27
  in kB      -2.16003    -2.19822  -108.59303     0.06450     0.01112     0.08710
  largest force 10.3 meV/Å
point 3
DAV:   7    -0.768391246685E+03    0.12221E-05   -0.76163E-06  6040   0.169E-02
   1 F= -.76839125E+03 E0= -.76839125E+03  d E =-.726457E-25
  in kB      -2.36729    -2.36587  -108.42904     0.00705     0.04182     0.07478
  largest force 7.5 meV/Å
```

The last point's cell, positions and forces are:

```
  volume of cell :      587.07
      direct lattice vectors                 reciprocal lattice vectors
     6.603814924 -0.008576156 -0.013898204     0.151431371  0.000278601  0.001608900
    -0.017422277  9.592025897 -0.021177906     0.000248533  0.104372248  0.053686927
    -0.089801761 -4.772539103  9.278664033     0.000227391  0.000238640  0.107899083

 POSITION                                       TOTAL-FORCE (eV/Angst)
 -----------------------------------------------------------------------------------
      2.79979      1.66787      7.01914        -0.000102      0.000096      0.000884
      2.89804     -1.39354      7.32367         0.000387      0.000004      0.000468
      2.89168     -0.30134      4.12018         0.000188      0.000307      0.000412
      1.36363      5.30667      0.17986        -0.000573     -0.001620     -0.000547
      5.68137     -1.16462      7.59560        -0.000672      0.000240     -0.000491
      5.72109      1.74517      6.77678        -0.000228     -0.000156      0.000073
      1.24437      6.87575      5.13967         0.000340      0.000693     -0.000604
      1.34585      2.31126      3.95442        -0.000940     -0.000845     -0.000065
      5.77371     -0.71024      4.28099         0.000329      0.000425      0.000097
      5.68463      4.28330      5.93147        -0.000292     -0.000005      0.000736
      5.76662      7.24679      2.10564         0.001048     -0.000007     -0.000475
      5.87387      2.75296      0.91064         0.000118     -0.000470      0.001343
      3.96030      2.25233      4.59749         0.000139      0.000470     -0.000007
      4.00444      6.94336      4.84963        -0.000425     -0.000377      0.000741
      4.11363      5.07773      0.00967         0.000372      0.000267      0.000184
      3.17541      2.57366      1.40842        -0.001719     -0.000954      0.001746
      2.96116      7.26900      1.68092        -0.000188     -0.000414      0.000325
      2.94987      4.51332      6.15743        -0.000436     -0.000274      0.000020
      1.27587     -3.58925      7.71332         0.000234     -0.000434      0.000682
      4.17292      3.19364      8.47487        -0.000092     -0.000205     -0.000363
      4.17947     -3.37833      8.08190        -0.000584     -0.000367     -0.000427
      1.25290      3.11910      8.70201        -0.000421      0.000206      0.000403
      4.26130      0.16892      2.10182         0.000328     -0.000452     -0.000477
      1.48870      0.48452      1.98251        -0.000390     -0.001634     -0.000003
      1.09757     -1.62008      8.94488        -0.007418      0.000127     -0.000974
      0.97528      0.00263      6.07676        -0.000080     -0.000004      0.000250
      6.14069      0.10591      0.24335        -0.000595     -0.000390      0.000392
      4.26845     -0.01047      6.02117        -0.000256      0.000313      0.001064
      2.82841      0.09348      0.08687         0.001335      0.000373     -0.001909
      5.92883      1.66185      9.14938         0.001254      0.000402      0.000104
      1.03519      3.16318      6.25394        -0.000759     -0.000210      0.000227
      5.93758     -3.09798      6.30787         0.001433      0.000169      0.000391
      1.09654     -1.49057      3.14002         0.002279     -0.000862      0.000499
      0.16988      2.40425      2.49709        -0.000259     -0.000688     -0.000209
      2.59892     -3.12355      6.41143         0.004540      0.001887      0.000255
      4.32897      3.03327      6.44234        -0.000246      0.000862     -0.001418
      4.46939     -1.46956      3.18464         0.002565      0.001126      0.001574
      2.84046      1.38819      3.01206        -0.001717      0.000461     -0.000912
      2.60258      1.80512      9.08677         0.003818      0.001707     -0.001238
      4.42852     -1.61143      8.94061        -0.000869      0.000787     -0.002053
      1.89839      4.76495      2.65711         0.000280     -0.000612     -0.001249
      5.02471      4.39460      3.32324        -0.001731      0.000060      0.000553
 -----------------------------------------------------------------------------------
    total drift:                               -0.000728      0.004070     -0.001950
```

The levels, in eV, are:

```
on the mesh  k = 0.3333 0.3333 0.0000  highest filled 4.6936  lowest empty 7.3882
on the mesh  k = 0.0000 0.0000 0.3333  highest filled 4.4790  lowest empty 6.4164
```

The gap is 6.4164 − 4.6936 = 1.7228 eV.

Step 3:

```
point 1
DAV:  15    -0.766121615338E+03    0.11820E-05   -0.54096E-06  4632   0.203E-02
   1 F= -.76612162E+03 E0= -.76612162E+03  d E =-.328924E-90
  in kB     -34.86888   -33.47602  -201.64625    -0.42741    -0.76995    -1.10866
  largest force 1109.2 meV/Å
point 2
DAV:  13    -0.766552913203E+03   -0.11588E-05   -0.70073E-06  5704   0.198E-02
   1 F= -.76655291E+03 E0= -.76655291E+03  d E =-.307217E-16
  in kB      -0.79451    -1.05474  -134.90412     1.88319     0.38568    -0.71588
  largest force 786.4 meV/Å
point 3
DAV:  12    -0.766545370742E+03    0.10517E-05   -0.55222E-06  5552   0.185E-02
   1 F= -.76654537E+03 E0= -.76654537E+03  d E =-.243984E-96
  in kB       3.28529     2.11664  -136.08039    -0.87592     0.09493     1.24472
  largest force 771.2 meV/Å
point 4
DAV:  14    -0.766584023656E+03    0.10039E-05   -0.10947E-05  6544   0.194E-02
   1 F= -.76658402E+03 E0= -.76658402E+03  d E =-.213264-102
  in kB      -3.96086    -4.14558  -133.90176    -0.37478    -0.74988    -0.71601
  largest force 489.7 meV/Å
point 5
DAV:  13    -0.766490937656E+03   -0.41208E-06   -0.97507E-06  6728   0.195E-02
   1 F= -.76649094E+03 E0= -.76649094E+03  d E =-.248079E-38
  in kB      -6.55592    -3.43471  -126.98310     1.75648    -0.46028    -1.23685
  largest force 1666.8 meV/Å
point 6
DAV:  17    -0.766613357872E+03    0.17552E-06   -0.30080E-06  4560   0.126E-02
   1 F= -.76661336E+03 E0= -.76661336E+03  d E =-.269993-100
  in kB      -2.25780    -2.81148  -134.25349    -0.26428     0.00355     0.03825
  largest force 227.1 meV/Å
point 7
DAV:  12    -0.766622126677E+03    0.62328E-06   -0.44993E-06  5336   0.120E-02
   1 F= -.76662213E+03 E0= -.76662213E+03  d E =-.307222-122
  in kB       0.41217     0.18910  -128.02466    -0.04815    -1.66794    -1.82918
  largest force 344.5 meV/Å
point 8
DAV:  12    -0.766631058191E+03   -0.11607E-06   -0.17783E-06  4512   0.107E-02
   1 F= -.76663106E+03 E0= -.76663106E+03  d E =-.440494E-16
  in kB      -1.89604    -1.90230  -130.48272     0.10341    -0.22897     0.20711
  largest force 188.8 meV/Å
point 9
DAV:  16    -0.766650228720E+03   -0.51615E-06   -0.24909E-06  4200   0.115E-02
   1 F= -.76665023E+03 E0= -.76665023E+03  d E =-.126080E-21
  in kB      -2.71013    -2.17752  -126.65899     0.48205    -1.18496    -1.92911
  largest force 432.6 meV/Å
point 10
DAV:  14    -0.766655656838E+03    0.60041E-07   -0.26665E-06  4768   0.161E-02
   1 F= -.76665566E+03 E0= -.76665566E+03  d E =-.282728E-28
  in kB       0.38569     0.61177  -108.43310     2.49470    -1.57233    -4.30619
  largest force 1367.2 meV/Å
point 11
DAV:  13    -0.766681017032E+03    0.80842E-06   -0.35262E-06  4968   0.155E-02
   1 F= -.76668102E+03 E0= -.76668102E+03  d E =-.773588E-15
  in kB      -2.77627    -2.38781  -123.83278    -0.02549    -0.48057    -0.40519
  largest force 218.5 meV/Å
point 12
DAV:  13    -0.766681017197E+03   -0.77990E-06   -0.10996E-05  6096   0.150E-02
   1 F= -.76668102E+03 E0= -.76668102E+03  d E =-.849592E-35
  in kB      -2.87781    -2.49458  -123.93187    -0.01499    -0.44499    -0.37479
  largest force 220.0 meV/Å
point 13
DAV:  13    -0.766794641429E+03    0.40817E-06   -0.48429E-06  5216   0.164E-02
   1 F= -.76679464E+03 E0= -.76679464E+03  d E =-.360747E-43
  in kB      -1.09440    -0.55234  -109.40664    -0.08874    -3.51060    -2.36875
  largest force 240.9 meV/Å
point 14
DAV:  14    -0.766908694731E+03    0.66061E-06   -0.54893E-06  5576   0.198E-02
   1 F= -.76690869E+03 E0= -.76690869E+03  d E =-.260897E-28
  in kB       0.87869     1.39661   -95.18111    -0.30294    -5.49540    -3.56552
  largest force 634.7 meV/Å
point 15
DAV:  14    -0.767006869608E+03    0.92445E-06   -0.10929E-05  7136   0.234E-02
   1 F= -.76700687E+03 E0= -.76700687E+03  d E =-.965300E-39
  in kB      -2.10542    -1.51397   -85.01261    -1.47245    -2.00924    -0.06897
  largest force 553.7 meV/Å
point 16
DAV:  17    -0.767069365502E+03    0.16865E-06   -0.14440E-06  4176   0.996E-03
   1 F= -.76706937E+03 E0= -.76706937E+03  d E =-.693895E-34
  in kB      -2.10175    -1.94562   -78.46895    -0.17631    -2.37885    -2.33860
  largest force 638.0 meV/Å
point 17
DAV:  15    -0.767094236822E+03   -0.11489E-07   -0.14723E-05  7472   0.158E-02
   1 F= -.76709424E+03 E0= -.76709424E+03  d E =-.225899E-32
  in kB      -4.11196    -3.40441   -80.62919     1.06340    -0.45922    -0.12332
  largest force 705.2 meV/Å
point 18
DAV:  11    -0.767128902010E+03   -0.60078E-06   -0.18676E-05  7648   0.328E-02
   1 F= -.76712890E+03 E0= -.76712890E+03  d E =-.431941E-33
  in kB      -2.11378    -1.31698   -76.90463     0.01239     0.21301     1.03334
  largest force 222.2 meV/Å
point 19
DAV:  12    -0.767133376440E+03    0.95319E-06   -0.30086E-06  4872   0.122E-02
   1 F= -.76713338E+03 E0= -.76713338E+03  d E =-.214782E-34
  in kB      -3.00824    -1.55424   -76.85632    -0.78383     0.16276     0.00994
  largest force 263.3 meV/Å
```

The last point's cell, positions and forces are:

```
  volume of cell :      610.41
      direct lattice vectors                 reciprocal lattice vectors
     6.595294042 -0.010541074 -0.152759645     0.151734327  0.000512296  0.004759764
    -0.021590363  9.615691282 -0.346671908     0.001449060  0.105991789  0.055248310
    -0.290670647 -5.112862407  9.816456504     0.002412401  0.003751113  0.103894938

 POSITION                                       TOTAL-FORCE (eV/Angst)
 -----------------------------------------------------------------------------------
      2.62587      1.27487      7.18265         0.005659      0.000996     -0.045637
      2.77284     -1.63439      7.76360        -0.033965     -0.025930     -0.003705
      2.91931     -0.53078      3.99114         0.007156     -0.007085      0.013644
      1.44034      5.36090     -0.08723        -0.009017      0.000010     -0.009168
      5.63107     -1.44203      7.81526         0.000498     -0.010009      0.004854
      5.52627      1.35174      6.81788        -0.001239     -0.006354     -0.004273
      1.17198      6.61443      5.26315         0.013899     -0.027602      0.057954
      1.00498      2.09390      4.02889        -0.052759      0.032475      0.045910
      5.63509     -1.02935      4.20200        -0.122787     -0.050043     -0.201504
      5.51228      3.91608      6.07690        -0.024836      0.005866     -0.016324
      5.83892      7.59288      1.37546         0.024395     -0.009964      0.020114
      5.80205      2.92103      0.74216        -0.006965      0.009555     -0.014802
      3.69143      2.02311      4.73230        -0.013825      0.023293     -0.023055
      4.00204     -2.97201      5.73845         0.014906     -0.007190     -0.086389
      4.21448      5.19066     -0.26297        -0.011929      0.014630     -0.022358
      2.88406      2.77860      1.87015         0.025840      0.056373     -0.032119
      3.03282      7.36853      1.30138         0.090899      0.056972      0.001178
      2.75453      4.16728      6.33945        -0.014467      0.021136      0.011737
      1.16921     -3.86581      8.27444         0.021147      0.031312     -0.028271
      4.00110      2.87155      8.58475         0.000202      0.000171     -0.022532
      4.02126     -3.64596      8.58445        -0.024174     -0.059068      0.031051
      1.11336      2.78862      8.82192        -0.003561      0.010156     -0.014289
      4.30541      0.45764      1.93668        -0.043639      0.018997      0.004444
      1.47321      0.34001      1.95683        -0.016492     -0.031929     -0.050513
      0.96781     -1.92055      9.38334         0.000988      0.002035      0.001237
      0.83740     -0.40827      6.28836        -0.009266     -0.002475     -0.002990
      6.19268      0.16408      0.02924         0.009500      0.019786     -0.018894
      4.14751     -0.54544      5.98338         0.008790     -0.002138     -0.037914
      2.80502      0.12558     -0.04731         0.013242     -0.049421      0.053771
      5.81207      1.39434      9.17741        -0.011676     -0.017130      0.022936
      0.86327      2.80105      6.39274         0.001723     -0.019529     -0.029614
      5.92496     -3.52054      6.71688         0.007999      0.017204      0.013901
      1.06266     -1.66952      3.23906         0.002645      0.037480     -0.055387
     -0.08555      2.43811      2.52147         0.013793     -0.016951      0.023907
      2.53465     -3.45711      6.85370        -0.030677      0.012217      0.005548
      4.14906      2.67512      6.55764         0.017386     -0.012024      0.008094
      4.46519     -1.21299      2.71249         0.019020     -0.150959      0.214868
      2.55131      1.37154      3.11576         0.033144      0.023991      0.065038
      2.46608      1.47657      9.19473         0.038470      0.000284      0.105092
      4.35658     -1.79103      9.09167         0.071549      0.115678     -0.026067
      1.57974      4.73703      2.38827        -0.005767      0.012970      0.014644
      4.68958      4.29295      3.47487        -0.005810     -0.017786      0.025886
 -----------------------------------------------------------------------------------
    total drift:                               -0.000044      0.004556     -0.013887
```

The levels, in eV, are:

```
on the mesh  k = 0.3333 0.3333 0.0000  highest filled 3.9856  lowest empty 6.7552
on the mesh  k = 0.0000 0.0000 0.0000  highest filled 3.8026  lowest empty 6.2701
```

The gap is 6.2701 − 3.9856 = 2.2845 eV.

The table follows the longest of each kind of bond that the unstrained crystal has, which are the contacts within 1.2 times an atom's nearest distance and under 1 Å longer than the sum of the covalent radii, or else under 1.1 times that sum, counting only a cation's distances to anions. Together, the steps are:

| strain (%) | stress (GPa) | energy (meV/atom) | volume (Å³/atom) | space group | gap on the mesh (eV) | longest Ca–O (Å) | longest Cu–O (Å) | longest K–O (Å) | longest Na–O (Å) | longest Ta–O (Å) | longest Tl–O (Å) |
| --- | --- | --- | --- | --- | --- | --- | --- | --- | --- | --- | --- |
| 0.00 | 0.002 | 0.00 | 13.430 | P1 | 1.588 | 2.762 | 1.843 | 3.135 | 2.513 | 2.216 | 3.077 |
| 4.00 | 5.669 | 9.43 | 13.684 | P1 | 1.600 | 2.722 | 1.858 | 3.288 | 2.596 | 2.247 | 3.239 |
| 8.16 | 10.620 | 37.35 | 13.978 | P1 | 1.723 | 2.691 | 1.875 | 3.436 | 2.706 | 2.314 | 3.504 |
| 12.54 | 7.471 | 67.30 | 14.533 | P1 | 2.284 | 2.893 | 1.892 | 3.517 | 2.849 | 3.531 | 4.077 |

At step 3 the atoms were still moving when the relaxation stopped, with a force of 263 meV/Å, so that row is no relaxed state. In the relaxed steps the other five stresses stay within 0.025 GPa of the unstrained cell's. The first step's rise in stress over its strain is 141.7 GPa, where the elastic tensor, calculated separately, gives 144.0 for a very small one. The work of a step is the mean of stress times volume at its two ends, times its logarithmic strain, summed over the components. Up to step 2 that comes to 37.1 meV per atom, against a rise in energy of 37.4.

The stress was at its highest in the last relaxed step, and the next step did not settle, so that stress, 10.62 GPa at a strain of 8.2%, is only a lower bound on this path's strength.

### The shear on (0 0 −1) along [1 0 0]

In Cartesian axes the plane's normal is (0.00, 0.00, -1.00), and the side that it faces slides along (1.00, 0.00, 0.00). Each step adds a strain of 5.3% to the last cell.

Step 1:

```
point 1
DAV:  17    -0.769675041788E+03    0.10665E-05   -0.16384E-05  6528   0.185E-02
   1 F= -.76967504E+03 E0= -.76967504E+03  d E =-.549335E-59
  in kB      -1.45030    -1.72562    -1.77239     0.00609    -0.13583    28.59870
  largest force 78.8 meV/Å
point 2
DAV:  11    -0.769678571646E+03    0.87122E-06   -0.28452E-06  4664   0.104E-02
   1 F= -.76967857E+03 E0= -.76967857E+03  d E =-.548341E-44
  in kB      -2.86882    -2.82641    -2.66974     0.10715     0.04042    29.56437
  largest force 13.8 meV/Å
point 3
DAV:   9    -0.769678697763E+03   -0.11099E-05   -0.34466E-06  4472   0.139E-02
   1 F= -.76967870E+03 E0= -.76967870E+03  d E =-.175777E-40
  in kB      -2.37749    -2.36207    -2.31507     0.00801     0.02820    29.51251
  largest force 8.1 meV/Å
```

The last point's cell, positions and forces are:

```
  volume of cell :      565.97
      direct lattice vectors                 reciprocal lattice vectors
     6.729259437 -0.009608553  0.000511970     0.148604454  0.000280897  0.009321420
    -0.019052840  9.781661542  0.008978544     0.000141522  0.102179584  0.057536167
    -0.529916410 -4.838374461  8.593865514    -0.000009001 -0.000106770  0.116301405

 POSITION                                       TOTAL-FORCE (eV/Angst)
 -----------------------------------------------------------------------------------
      2.53405      1.76353      6.46549        -0.000083      0.001038      0.000199
      2.58646     -1.39499      6.75591        -0.000914     -0.000505      0.000007
      2.79523     -0.28909      3.86347        -0.001389      0.000641     -0.000497
      1.42715      5.36634      0.13605         0.000248     -0.001104     -0.001210
      5.39518     -1.16812      7.09898         0.000805     -0.000972     -0.000647
      5.49384      1.87825      6.28868        -0.000778      0.000834      0.000660
      1.03056      6.91517      4.56882        -0.002427      0.003072      0.000460
      1.27107      2.21914      3.83128         0.002003      0.003168     -0.001012
      5.66259     -0.82489      4.13756         0.000318      0.002363      0.000206
      5.46019      4.48276      5.63081        -0.000392      0.000018     -0.000162
      5.75573      7.44452      1.95549        -0.001275     -0.003202      0.004401
      5.86005      2.76744      1.00626         0.000545     -0.000753     -0.002199
      3.88364      2.39850      4.16478         0.000540     -0.001999      0.001251
      3.80778      7.02018      4.45767         0.000322      0.000563      0.001068
      4.20789      5.16677      0.07354         0.000049      0.000195     -0.001258
      3.14824      2.62774      1.23751         0.001512      0.001639      0.000879
      2.92943      7.36620      1.70841        -0.001643     -0.000212     -0.001565
      2.65855      4.61894      5.70082        -0.000014     -0.000215     -0.000698
      0.96141     -3.58973      7.11761         0.000406     -0.000252     -0.000625
      3.84950      3.25368      7.96131        -0.000418     -0.000248     -0.000135
      3.86307     -3.41348      7.43321        -0.000148     -0.000963      0.000941
      0.87897      3.14998      8.11780         0.000600     -0.000010      0.001133
      4.21226      0.17781      1.89812        -0.000472     -0.000830     -0.001182
      1.42371      0.54100      1.72400        -0.000198      0.000633     -0.000755
      0.66007     -1.69865      8.43693        -0.000081     -0.004503      0.000007
      0.70425      0.08617      5.72085         0.000250      0.001152     -0.002405
      6.22850      0.10568      0.11743        -0.001764     -0.000441      0.001865
      4.09547      0.10907      5.67800        -0.002323      0.001525      0.000099
      2.33995     -4.81605      8.56789        -0.001284     -0.003342      0.000701
      5.64462      1.63619      8.53539         0.000204      0.000254      0.003260
      0.69809      3.29066      5.80846        -0.000083      0.003285      0.003046
      5.78925     -3.00677      5.73641         0.003767      0.000005     -0.005068
      0.95886     -1.41933      2.82921        -0.002075      0.003185     -0.005287
      0.05713      2.40588      2.49609         0.000214      0.000873      0.000027
      2.36745     -3.16106      5.88082         0.004848      0.002823      0.005865
      4.10822      3.20418      5.99390         0.001375     -0.002009      0.002864
      4.38066     -1.49672      2.92802        -0.002244     -0.002426      0.000529
      2.77319      1.40629      2.78491         0.002018      0.000326     -0.000179
      2.23664      1.79832      8.43856        -0.000256     -0.001739      0.000525
      4.00713     -1.64638      8.32619         0.001829     -0.001808     -0.003387
      1.86761      4.89226      2.73971        -0.001783     -0.001694     -0.001444
      5.03297      4.58008      2.95381         0.000193      0.001635     -0.000277
 -----------------------------------------------------------------------------------
    total drift:                                0.009268     -0.004913      0.002898
```

The levels, in eV, are:

```
on the mesh  k = 0.3333 0.3333 0.0000  highest filled 5.0110  lowest empty 7.7712
on the mesh  k = 0.0000 0.0000 0.3333  highest filled 4.8168  lowest empty 6.6259
```

The gap is 6.6259 − 5.0110 = 1.6149 eV.

Step 2:

```
point 1
DAV:  19    -0.768866739189E+03   -0.28955E-06   -0.35689E-06  4896   0.101E-02
   1 F= -.76886674E+03 E0= -.76886674E+03  d E =-.358583E-74
  in kB      -1.20799    -1.50200    -1.92220    -0.09993     0.27914    54.84703
  largest force 57.9 meV/Å
point 2
DAV:  11    -0.768869636782E+03    0.10884E-05   -0.21929E-06  4488   0.116E-02
   1 F= -.76886964E+03 E0= -.76886964E+03  d E =-.128312E-59
  in kB      -2.82487    -2.79555    -2.62218     0.15378     0.03906    55.59090
  largest force 13.2 meV/Å
point 3
DAV:   7    -0.768869728127E+03   -0.20158E-05   -0.18946E-05  7504   0.277E-02
   1 F= -.76886973E+03 E0= -.76886973E+03  d E =-.236624E-57
  in kB      -2.52238    -2.48690    -2.37224     0.05634    -0.00130    55.47438
  largest force 5.5 meV/Å
```

The last point's cell, positions and forces are:

```
  volume of cell :      568.87
      direct lattice vectors                 reciprocal lattice vectors
     6.738510652 -0.015760703  0.000505740     0.148400425  0.000413561  0.017155778
    -0.028476492  9.766418449  0.010895116     0.000235042  0.102328535  0.057218598
    -0.985208506 -4.828151418  8.638611248    -0.000008984 -0.000129082  0.115686178

 POSITION                                       TOTAL-FORCE (eV/Angst)
 -----------------------------------------------------------------------------------
      2.18709      1.75932      6.49294        -0.000327      0.000288     -0.000147
      2.23875     -1.37947      6.73536        -0.000143     -0.000092      0.000623
      2.63015     -0.29196      3.84280        -0.001206     -0.000034     -0.000122
      1.45682      5.35447      0.05762         0.000826      0.000217     -0.001941
      5.00112     -1.19394      7.16497         0.000524     -0.000617     -0.000758
      5.13510      1.86976      6.37328        -0.000010      0.000507     -0.000005
      0.73013      6.84222      4.54166        -0.000782      0.000829     -0.000014
      1.10885      2.15136      3.86779         0.000358      0.002521      0.000273
      5.44957     -0.89597      4.24172         0.000784      0.000786      0.001103
      5.11858      4.48353      5.72779         0.000548      0.000617      0.000633
      5.62804      7.45500      1.98928         0.001950     -0.003315      0.001422
      5.83920      2.77228      1.01498         0.000183     -0.001766     -0.000393
      3.66994      2.41741      4.20143         0.000876     -0.000613      0.000942
      3.51039      6.99687      4.47772         0.000064      0.000299      0.000630
      4.24363      5.16181      0.08499         0.000235     -0.000231     -0.001050
      3.12056      2.61018      1.23180         0.000581     -0.000188     -0.000677
      2.82548      7.33965      1.70375        -0.000726     -0.000346     -0.000447
      2.30487      4.59538      5.70003        -0.000264      0.000535     -0.000264
      0.60963     -3.55009      7.11269         0.000080      0.000062      0.000309
      3.43948      3.26245      8.01776         0.000311      0.000198     -0.000952
      3.44207     -3.42193      7.48894        -0.000253     -0.000634     -0.000442
      0.47555      3.15783      8.09951         0.000362      0.000545     -0.000540
      4.12993      0.18213      1.95271        -0.001034     -0.000996     -0.000824
      1.34017      0.54992      1.68581        -0.000780      0.001008     -0.000706
      0.20777     -1.71354      8.51094         0.000661      0.000279     -0.000126
      0.36823      0.10145      5.81358        -0.000035      0.001032      0.001066
      6.22984      0.10528      0.08541        -0.000384     -0.001218      0.000632
      3.78841      0.10411      5.71062        -0.000359     -0.000163      0.000047
      1.88806     -4.79225      8.61612        -0.000222     -0.000452     -0.000204
      5.22296      1.65324      8.62017         0.000283      0.000253      0.000700
      0.35069      3.26156      5.79735        -0.001242      0.000082      0.000890
      5.49299     -2.98822      5.74667         0.000179      0.000626      0.000409
      0.78659     -1.36224      2.89930        -0.000864      0.001098     -0.002361
     -0.04477      2.40242      2.52255        -0.000446      0.000298     -0.000426
      2.04900     -3.17136      5.89181         0.003975      0.001281      0.003652
      3.76411      3.20752      6.05813        -0.000276     -0.000363      0.000391
      4.21907     -1.51244      2.95062        -0.001876     -0.002229      0.000309
      2.65420      1.41810      2.77666         0.001701     -0.000304     -0.001826
      1.81051      1.79862      8.45593        -0.002871     -0.002148      0.000518
      3.57096     -1.63429      8.34923         0.001602     -0.000463     -0.001651
      1.75142      4.95167      2.78180        -0.002109      0.003317      0.001978
      4.89096      4.51509      2.97266         0.000124     -0.000505     -0.000651
 -----------------------------------------------------------------------------------
    total drift:                                0.005699     -0.003517      0.000075
```

The levels, in eV, are:

```
on the mesh  k = 0.3333 0.3333 0.0000  highest filled 4.9241  lowest empty 7.6485
on the mesh  k = 0.0000 0.0000 0.3333  highest filled 4.7462  lowest empty 6.5834
```

The gap is 6.5834 − 4.9241 = 1.6593 eV.

Step 3:

```
point 1
DAV:  14    -0.767636082877E+03   -0.75758E-06   -0.15610E-05  7136   0.175E-02
   1 F= -.76763608E+03 E0= -.76763608E+03  d E =-.788451-103
  in kB      -1.83146    -1.93111    -1.59271    -0.02390     0.60425    64.86719
  largest force 96.6 meV/Å
point 2
DAV:  13    -0.767646521034E+03    0.16498E-05   -0.67702E-06  6048   0.227E-02
   1 F= -.76764652E+03 E0= -.76764652E+03  d E =-.532191E-72
  in kB      -2.98846    -2.37963    -3.35877     0.23189     0.09406    67.71788
  largest force 172.9 meV/Å
point 3
DAV:  11    -0.767648999345E+03    0.14555E-06   -0.42758E-06  5296   0.112E-02
   1 F= -.76764900E+03 E0= -.76764900E+03  d E =-.522553E-60
  in kB      -2.27447    -2.33987    -2.13337    -0.00233    -0.06463    67.90830
  largest force 21.4 meV/Å
point 4
DAV:   8    -0.767649187161E+03    0.78965E-06   -0.33611E-06  4984   0.159E-02
   1 F= -.76764919E+03 E0= -.76764919E+03  d E =-.866688E-56
  in kB      -2.41258    -2.41221    -2.37442     0.02831     0.00858    68.08761
  largest force 8.8 meV/Å
point 5
DAV:  11    -0.767648222226E+03   -0.19310E-07   -0.16648E-06  4608   0.113E-02
   1 F= -.76764822E+03 E0= -.76764822E+03  d E =-.364974E-50
  in kB      -2.55245    -2.27320    -2.69044     0.07427     0.13839    69.11098
  largest force 72.1 meV/Å
point 6
DAV:  10    -0.767649207794E+03    0.40155E-06   -0.41371E-06  5320   0.122E-02
   1 F= -.76764921E+03 E0= -.76764921E+03  d E =-.165479E-44
  in kB      -2.35141    -2.32236    -2.32635     0.02526     0.02671    68.46821
  largest force 8.1 meV/Å
```

The last point's cell, positions and forces are:

```
  volume of cell :      573.95
      direct lattice vectors                 reciprocal lattice vectors
     6.754875812 -0.027627556  0.000490934     0.148042093  0.000657031  0.024847390
    -0.046332438  9.742572580  0.018431734     0.000415262  0.102537105  0.056644235
    -1.440942087 -4.807084181  8.712322876    -0.000009221 -0.000216964  0.114658716

 POSITION                                       TOTAL-FORCE (eV/Angst)
 -----------------------------------------------------------------------------------
      1.83555      1.73571      6.53316        -0.000852     -0.000080      0.000332
      1.92560     -1.36372      6.73391         0.000649      0.000637      0.001896
      2.49610     -0.33104      3.80514        -0.000209     -0.000031      0.001027
      0.05048      0.52439      8.70672         0.000986     -0.000537     -0.001158
      4.63327     -1.25377      7.23809        -0.000334     -0.000178      0.001878
      4.75956      1.84495      6.48058         0.000659     -0.000003     -0.000789
      0.44355      6.88957      4.56333        -0.000166     -0.001708      0.001135
      0.87359      1.85678      3.92262        -0.004163      0.002537     -0.006478
      5.18296     -0.93302      4.37394         0.001805      0.000034     -0.000094
      4.78702      4.45730      5.83558        -0.000643      0.000139      0.000255
      5.52654      7.52647      2.06588        -0.001126     -0.001551     -0.000534
      5.86135      2.82116      1.04140        -0.001479      0.003845     -0.001614
      3.40263      2.44001      4.24790         0.001130     -0.000582     -0.001655
      3.22124      6.92063      4.49708        -0.000091      0.000064      0.001099
      4.31722      5.14730      0.06062        -0.001380     -0.002459      0.000266
      3.12841      2.61824      1.26250         0.000226     -0.000971     -0.000866
      2.80808      7.24819      1.66356        -0.000315      0.000202      0.000912
      1.93753      4.56768      5.71915         0.001502      0.000451      0.000500
      0.26642     -3.50510      7.13041        -0.000000      0.000109      0.000439
      3.04193      3.26598      8.08046         0.000787      0.000533     -0.000547
      3.02445     -3.42657      7.58935         0.000721      0.000059     -0.000665
      0.09796      3.15236      8.08746         0.000064     -0.000065     -0.000146
      4.04646      0.18696      2.00717        -0.001765      0.001863     -0.001185
      1.29718      0.57430      1.60298        -0.000154      0.003105      0.000835
     -0.23162     -1.73667      8.66721        -0.000737     -0.000629     -0.001429
     -0.04267      0.05739      6.05946        -0.000371     -0.000016     -0.001374
      4.84915     -4.71449      8.71001         0.001431     -0.001972     -0.001090
      3.45974      0.09337      5.75715         0.000876     -0.001046      0.000482
      1.46350     -4.78547      8.67737        -0.000239      0.000139     -0.000336
      6.26222      6.53296      0.05327        -0.000528     -0.002813     -0.000748
      0.01189      3.16499      5.77356        -0.001209     -0.000450      0.000901
      5.20728     -2.99810      5.75900        -0.000013      0.000309      0.000091
      0.42655     -1.02654      3.13883         0.000907      0.001240      0.001756
     -0.14505      2.37378      2.57040         0.002181     -0.001959      0.001960
      1.72822     -3.17245      5.93454        -0.001365     -0.000737     -0.001411
      3.41791      3.20073      6.13080         0.000280     -0.000454      0.001688
      4.02652     -1.54460      2.99027         0.000505      0.002995      0.000727
      2.56414      1.40958      2.75294        -0.001320     -0.000478      0.002757
      1.40198      1.78048      8.48461        -0.000274      0.001695      0.000558
      3.18234     -1.61855      8.39627         0.003234      0.000301      0.001298
      1.55363      5.16163      2.85205         0.000239     -0.001695     -0.000508
      4.67800      4.41717      2.94857         0.000550      0.000156     -0.000162
 -----------------------------------------------------------------------------------
    total drift:                               -0.003427     -0.003117     -0.000191
```

The levels, in eV, are:

```
on the mesh  k = 0.3333 0.3333 0.0000  highest filled 4.7980  lowest empty 7.5149
on the mesh  k = 0.0000 0.0000 0.3333  highest filled 4.7206  lowest empty 6.6399
```

The gap is 6.6399 − 4.7980 = 1.8419 eV.

Step 4:

```
point 1
DAV:  19    -0.766262651960E+03   -0.10114E-05   -0.11749E-05  5800   0.135E-02
   1 F= -.76626265E+03 E0= -.76626265E+03  d E =-.283180E-48
  in kB      -1.37149    -1.87251    -1.68373    -0.22753     0.31047    76.43442
  largest force 108.6 meV/Å
point 2
DAV:  13    -0.766276234623E+03    0.87234E-06   -0.13148E-05  6408   0.246E-02
   1 F= -.76627623E+03 E0= -.76627623E+03  d E =-.837721E-31
  in kB      -2.50577    -2.40763    -2.84244     0.33155     0.05015    75.64486
  largest force 156.9 meV/Å
point 3
DAV:  12    -0.766283014525E+03    0.35181E-06   -0.22664E-06  4568   0.119E-02
   1 F= -.76628301E+03 E0= -.76628301E+03  d E =-.758697E-27
  in kB      -2.01403    -2.06155    -1.69413     0.23896    -0.46057    74.44272
  largest force 120.1 meV/Å
point 4
DAV:  14    -0.766296082822E+03    0.72806E-06   -0.64390E-06  5840   0.196E-02
   1 F= -.76629608E+03 E0= -.76629608E+03  d E =-.138007E-20
  in kB      -1.00990    -1.69598    -0.21514     0.20154    -1.21932    69.95381
  largest force 291.3 meV/Å
point 5
DAV:  14    -0.766300182474E+03    0.31629E-06   -0.59320E-06  5448   0.141E-02
   1 F= -.76630018E+03 E0= -.76630018E+03  d E =-.121202E-37
  in kB      -1.00623    -1.91952    -0.82701    -0.84333    -0.75827    66.03979
  largest force 251.5 meV/Å
point 6
DAV:  11    -0.766308473850E+03   -0.18518E-05   -0.13577E-05  6768   0.169E-02
   1 F= -.76630847E+03 E0= -.76630847E+03  d E =-.262653E-37
  in kB      -2.53229    -2.13034    -1.90782    -0.65818    -0.10867    68.32814
  largest force 134.8 meV/Å
point 7
DAV:  12    -0.766295708251E+03    0.33595E-06   -0.91500E-06  6640   0.174E-02
   1 F= -.76629571E+03 E0= -.76629571E+03  d E =-.103149E-32
  in kB      -2.61528    -1.97429    -3.35092     0.31455    -0.74575    64.36483
  largest force 444.1 meV/Å
point 8
DAV:  12    -0.766310730405E+03    0.15234E-05   -0.65863E-06  5848   0.124E-02
   1 F= -.76631073E+03 E0= -.76631073E+03  d E =-.625788E-39
  in kB      -2.06254    -2.44473    -2.13949    -0.44310    -0.00230    67.37032
  largest force 52.7 meV/Å
point 9
DAV:  11    -0.766311584691E+03   -0.42348E-06   -0.20661E-06  4472   0.105E-02
   1 F= -.76631158E+03 E0= -.76631158E+03  d E =-.794326E-34
  in kB      -2.26763    -2.30095    -2.30517    -0.31226     0.07169    66.40732
  largest force 46.4 meV/Å
point 10
DAV:   8    -0.766311726151E+03   -0.15394E-05   -0.24061E-06  4464   0.133E-02
   1 F= -.76631173E+03 E0= -.76631173E+03  d E =-.327183E-34
  in kB      -2.26587    -2.21250    -2.27525    -0.40576     0.10541    66.69355
  largest force 11.6 meV/Å
```

The last point's cell, positions and forces are:

```
  volume of cell :      586.58
      direct lattice vectors                 reciprocal lattice vectors
     6.760011785 -0.001223739  0.000874299     0.147924687  0.000487335  0.031993868
    -0.009332173  9.720793571 -0.104920761     0.000011406  0.103483779  0.056655548
    -1.925887136 -4.915785332  8.979279622    -0.000014270  0.001209136  0.112026400

 POSITION                                       TOTAL-FORCE (eV/Angst)
 -----------------------------------------------------------------------------------
      1.49191      1.67535      6.68347        -0.000749      0.000422      0.002896
      1.72362     -1.40164      6.78968        -0.000668      0.000797      0.000576
      2.22820     -0.49435      3.89819         0.000528      0.001350     -0.001299
     -0.34777      0.46237      8.76943         0.001065      0.001520      0.000570
      4.42517     -1.32924      7.35063        -0.006389     -0.000131      0.004256
      4.43865      1.78517      6.70777        -0.001183      0.001500      0.000037
      0.21450      6.85590      4.60374        -0.001790     -0.001084      0.001635
      0.49490      1.61840      3.97958         0.004691     -0.000894      0.001577
      4.87434     -1.02500      4.55345        -0.000497     -0.000314     -0.001278
      4.46755      4.36966      5.96446        -0.001715     -0.000847      0.001115
      5.37887      7.47775      2.09693        -0.001146     -0.000069     -0.000431
      5.85055      2.88365      0.97603         0.003137     -0.002181      0.002472
      3.07153      2.24642      4.48247        -0.001096      0.004046     -0.003568
      2.98192      6.74470      4.47073         0.000033     -0.001208      0.001503
      2.52514      0.27544      8.90339        -0.001318      0.004411      0.000033
      2.87431      2.60992      1.59250        -0.002019     -0.006506      0.002134
      2.74611      7.13678      1.57567        -0.000257     -0.000653     -0.003812
      1.62296      4.47957      5.78472         0.001231     -0.000382      0.000645
     -0.04630     -3.49781      7.30443        -0.001385     -0.000287      0.002683
      2.69123      3.23347      8.24873         0.001220      0.001190     -0.000830
      2.61747     -3.44974      7.85611        -0.001875     -0.003369      0.002504
     -0.21501      3.13518      8.20784         0.000212      0.000061      0.001287
      3.86152      0.13920      2.19139        -0.001084      0.000374     -0.001814
      1.15525      0.44639      1.64035         0.000988      0.000719     -0.000121
      1.32210      3.13975     -0.00520         0.002769     -0.000847     -0.000861
     -0.32319     -0.07096      6.22029         0.001245     -0.001159     -0.000556
      4.57379     -4.70139      8.72311         0.004692      0.001671     -0.000584
      3.19134      0.08428      5.80334         0.001492     -0.004404     -0.000249
      3.01020      0.14034      0.02683         0.000268      0.000802      0.005174
      6.34102      6.65773      0.03291        -0.000212      0.000699     -0.000532
     -0.30734      3.03822      5.86640         0.001642     -0.001969     -0.001708
      4.95178     -3.08940      5.80611         0.004387     -0.000735     -0.003194
      0.08386     -0.91213      3.29492        -0.003271     -0.001540      0.001816
     -0.34868      2.28146      2.55538        -0.001662      0.002598     -0.001610
      1.42440     -3.25343      6.09800        -0.001440     -0.001809     -0.001753
      3.09466      3.11791      6.29234         0.000751     -0.000983     -0.001212
      3.78006     -1.63528      3.10807        -0.002651      0.001938      0.001426
      2.30499      1.30261      2.88300        -0.004417      0.002989     -0.003847
      0.99821      1.71607      8.63025         0.000696      0.000125      0.001200
      2.96379     -1.59601      8.41176         0.008866      0.005736     -0.004736
      1.31804      5.26267      2.85194        -0.001261     -0.000239     -0.000399
      4.36815      4.20080      2.87519        -0.001829     -0.001335     -0.001145
 -----------------------------------------------------------------------------------
    total drift:                                0.003751     -0.002778     -0.002026
```

The levels, in eV, are:

```
on the mesh  k = 0.3333 0.3333 0.0000  highest filled 4.6139  lowest empty 7.3171
on the mesh  k = 0.0000 0.3333 0.3333  highest filled 4.4733  lowest empty 6.8362
```

The gap is 6.8362 − 4.6139 = 2.2223 eV.

The table follows the longest of each kind of bond that the unstrained crystal has, which are the contacts within 1.2 times an atom's nearest distance and under 1 Å longer than the sum of the covalent radii, or else under 1.1 times that sum, counting only a cation's distances to anions. Together, the steps are:

| strain (%) | stress (GPa) | energy (meV/atom) | volume (Å³/atom) | space group | gap on the mesh (eV) | longest Ca–O (Å) | longest Cu–O (Å) | longest K–O (Å) | longest Na–O (Å) | longest Ta–O (Å) | longest Tl–O (Å) |
| --- | --- | --- | --- | --- | --- | --- | --- | --- | --- | --- | --- |
| 0.00 | 0.005 | 0.00 | 13.430 | P1 | 1.588 | 2.762 | 1.843 | 3.135 | 2.513 | 2.216 | 3.077 |
| 5.34 | 2.951 | 6.70 | 13.475 | P1 | 1.615 | 2.752 | 1.814 | 3.191 | 2.575 | 2.224 | 3.118 |
| 10.71 | 5.547 | 25.96 | 13.545 | P1 | 1.659 | 2.765 | 1.790 | 3.309 | 2.718 | 2.233 | 3.214 |
| 16.13 | 6.847 | 55.02 | 13.666 | P1 | 1.842 | 3.206 | 1.770 | 3.417 | 2.921 | 2.249 | 3.540 |
| 21.58 | 6.669 | 86.86 | 13.966 | P1 | 2.222 | 3.541 | 1.783 | 3.649 | 3.214 | 3.038 | 3.903 |

In the relaxed steps the other five stresses stay within 0.041 GPa of the unstrained cell's. The first step's rise in stress over its strain is 55.1 GPa, where the elastic tensor, calculated separately, gives 57.0 for a very small one. The work of a step is the mean of stress times volume at its two ends, times its logarithmic strain, summed over the components. Up to step 3 that comes to 53.7 meV per atom, against a rise in energy of 55.0.

The highest stress is 6.85 GPa, at step 3, so the peak lies at a strain between 10.7 and 21.6%. If the curve bends downwards, no step rises by more than the one before it, so the peak is at most 2 × 6.847 − 5.547 = 8.15 GPa. The strength is then 6.85 to 8.15 GPa. At step 4 the bond that has stretched most in proportion, which need not be the longest, is Ca–O, from 2.43 Å at rest to 3.54. By the last relaxed step a new bond has formed, Tl–O, from 3.53 Å at rest to 2.75, so the structure is rearranging and not only stretching. A contact that was no bond at rest counts as a new one once it comes from beyond 1.25 to within 1.15 times its atom's nearest distance at rest, or from beyond 1.5 to within 1.2, if it is then under 1 Å longer than the sum of the covalent radii.

### All the loads

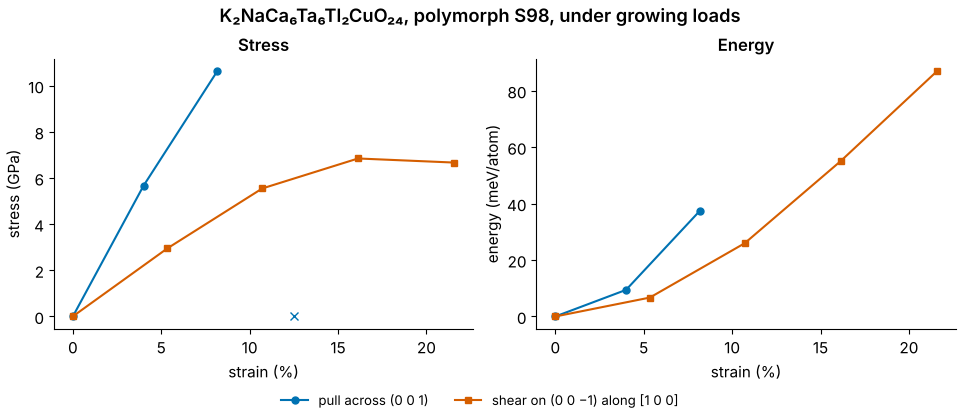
The stress (left) and the energy (right) of polymorph S98 along each load, with the other strains and the atoms relaxed at every step. A curve's peak, which lies near its highest point, is its ideal strength. A curve that ends without a peak gives only a lower bound on its strength. A cross at zero stress marks the strain of a further step, which isn't drawn since its atoms didn't settle.

In the pull across (0 0 1), the atoms were still moving when the last step stopped, with a force of 263 meV/Å. By then the volume had changed by +4.0% in that step and one Ca–O contact had come from 3.13 Å at rest to a bond's 2.44, so the structure may have been changing into another. These strengths are for a perfect crystal at 0 K, with its symmetry kept, and along these loads alone. The weakest direction may be another, and vibrations and flaws would lower them all. Their ranges come from the steps' size alone, and leave out the k-mesh and the functional's error.

## Vibrations at the zone centre, in DFT: polymorph S98 of K2NaCa6Ta6Tl2CuO24

### The relaxed cell

Frequencies are curvatures of the energy at its minimum, and a low one moves a lot with a small error in the structure. So the cell and the atoms were relaxed again with the settings that give the forces: r²SCAN+rVV10 in our DFT code, with projector-augmented waves up to 500 eV and a mesh of 5×4×4 k-points through Γ. All the runs here are without spin polarisation or spin–orbit coupling. Our DFT code's steps follow, between which the energy can also shift slightly as the basis follows the cell. The aim was forces under 0.004 eV/Å and stresses under 0.01 GPa.

| Step | Energy above the lowest (meV/atom) | Largest force component (eV/Å) | Pressure (GPa) |
| --- | --- | --- | --- |
| 1 | 0.058 | 0.1291 | -0.143 |
| 2 | 0.047 | 0.0656 | 0.131 |
| 3 | 0.013 | 0.0452 | -0.032 |
| 4 | 0.001 | 0.0082 | -0.006 |
| 5 | 0.000 | 0.0019 | -0.002 |

The volume went from 13.431 to 13.432 Å³ per atom. The total energy at rest is -2818.6717 eV per atom, which compares only with runs of the same build and settings. The space group is P1 and the point group 1. The gap on this mesh is 1.57 eV. The primitive cell that it returned, averaged over that symmetry, has these vectors, as rows in Å. They fix the Cartesian axes x, y and z of every tensor below:

```
 6.7167  -0.0015   0.0003
-0.0072   9.8027   0.0023
-0.0780  -4.8554   8.5672
```

| Atom | Fractional coordinates in the primitive cell |
| --- | --- |
| O1 | 0.43826 0.55291 0.75297 |
| O2 | 0.44743 0.24715 0.79086 |
| O3 | 0.44846 0.19561 0.45337 |
| O4 | 0.21000 0.56100 0.02296 |
| O5 | 0.87080 0.28840 0.82189 |
| O6 | 0.87894 0.55118 0.72573 |
| O7 | 0.20626 0.97937 0.53696 |
| O8 | 0.21758 0.45053 0.44339 |
| O9 | 0.87767 0.15660 0.47103 |
| O10 | 0.87241 0.77644 0.64636 |
| O11 | 0.87850 0.87155 0.22419 |
| O12 | 0.87729 0.34129 0.11664 |
| O13 | 0.61579 0.48250 0.48248 |
| O14 | 0.61807 0.97515 0.51771 |
| O15 | 0.62279 0.53069 0.00564 |
| O16 | 0.47544 0.34426 0.14712 |
| O17 | 0.45540 0.85209 0.19853 |
| O18 | 0.45811 0.80335 0.66538 |
| O19 | 0.20582 0.04199 0.83237 |
| O20 | 0.64624 0.78829 0.92277 |
| O21 | 0.64616 0.08051 0.86473 |
| O22 | 0.20512 0.79141 0.94989 |
| O23 | 0.64129 0.12479 0.21555 |
| O24 | 0.22887 0.15659 0.20606 |
| Na1 | 0.17562 0.31299 0.97970 |
| K1 | 0.15873 0.33486 0.66253 |
| K2 | 0.92923 0.01935 0.01632 |
| Ca1 | 0.66163 0.33811 0.66082 |
| Ca2 | 0.42747 0.99950 0.99625 |
| Ca3 | 0.91462 0.65641 0.98887 |
| Ca4 | 0.16634 0.67382 0.67881 |
| Ca5 | 0.91353 0.02052 0.66913 |
| Ca6 | 0.16829 0.01335 0.32625 |
| Cu1 | 0.02623 0.38915 0.28919 |
| Ta1 | 0.40741 0.01806 0.68613 |
| Ta2 | 0.67222 0.66909 0.69250 |
| Ta3 | 0.67873 0.01787 0.33964 |
| Ta4 | 0.43551 0.30422 0.32614 |
| Ta5 | 0.40885 0.67104 0.98421 |
| Ta6 | 0.67390 0.31139 0.97068 |
| Tl1 | 0.29513 0.65107 0.31539 |
| Tl2 | 0.76973 0.64278 0.34173 |

### Displaced cells and force constants

Each atom that symmetry doesn't relate to an earlier one was moved by 0.015 Å, in as many directions as its site's symmetry needs, and in both senses unless symmetry turns one into the other. That takes 252 cells, where there would be 252 without symmetry. Our DFT code returned these energies in eV (at zero smearing) and forces along x, y and z in eV/Å, with the shifts in Å:

```
at rest; energy -118384.209402
O1 -0.00053 0.00017 0.00038
O2 -0.00027 -0.00029 -0.00021
O3 -0.00079 0.00103 -0.00045
O4 0.00017 0.00023 0.00003
O5 0.00033 -0.00018 -0.00052
O6 0.00031 0.00013 0.00051
O7 0.00031 0.00009 -0.00037
O8 -0.00092 -0.00035 -0.00119
O9 0.00012 -0.00009 -0.00013
O10 0.00032 -0.00004 -0.00033
O11 -0.00003 0.00069 0.00004
O12 -0.00041 -0.00064 -0.00051
O13 0.00004 0.00077 -0.00055
O14 0.00052 -0.00050 -0.00071
O15 -0.00050 -0.00080 -0.00019
O16 0.00064 -0.00032 0.00033
O17 0.00043 0.00052 0.00127
O18 0.00042 0.00043 0.00031
O19 0.00062 -0.00006 -0.00011
O20 0.00015 0.00026 -0.00018
O21 0.00024 -0.00038 0.00003
O22 0.00006 0.00031 0.00029
O23 0.00116 -0.00075 -0.00026
O24 0.00014 0.00056 -0.00043
Na1 -0.00022 0.00049 0.00007
K1 0.00003 0.00016 -0.00010
K2 -0.00029 0.00015 -0.00046
Ca1 0.00037 -0.00072 -0.00013
Ca2 -0.00014 0.00023 -0.00026
Ca3 0.00020 -0.00054 -0.00006
Ca4 -0.00037 -0.00069 0.00011
Ca5 -0.00010 -0.00007 -0.00053
Ca6 -0.00023 0.00074 0.00063
Cu1 0.00110 0.00059 0.00191
Ta1 -0.00039 -0.00083 0.00084
Ta2 0.00018 0.00013 0.00076
Ta3 -0.00039 -0.00038 -0.00024
Ta4 -0.00140 0.00151 0.00022
Ta5 -0.00036 -0.00118 -0.00102
Ta6 -0.00065 0.00012 0.00080
Tl1 0.00002 -0.00010 0.00007
Tl2 0.00004 -0.00044 0.00044

O1 moved by 0.01500 0.00000 0.00000; energy -118384.208216
O1 -0.15794 -0.02571 0.01961
O2 -0.00313 0.00071 0.00025
O3 -0.00396 -0.00053 -0.00195
O4 0.00276 0.00376 -0.01208
O5 0.00305 -0.00108 0.00106
O6 0.03159 -0.00030 0.00030
O7 0.00043 0.00151 -0.00127
O8 -0.00129 -0.00026 0.00709
O9 0.00276 -0.00165 -0.00350
O10 0.03174 0.02029 -0.00740
O11 0.00098 0.00102 -0.00021
O12 0.00057 -0.00088 -0.00018
O13 -0.00158 0.00209 -0.02242
O14 -0.00023 0.00029 -0.00248
O15 -0.00373 -0.00417 0.00909
O16 -0.00062 -0.00077 0.00000
O17 -0.00418 -0.00930 -0.01465
O18 -0.00748 0.00372 -0.00038
O19 0.00091 -0.00041 0.00059
O20 0.01029 0.02827 0.02921
O21 -0.00080 0.00054 0.00032
O22 0.01372 -0.02006 -0.02544
O23 0.00035 -0.00145 0.00053
O24 -0.00179 -0.00164 -0.00150
Na1 -0.00049 -0.00095 0.00033
K1 0.00683 0.00770 0.00186
K2 -0.00226 0.00068 -0.00108
Ca1 0.01747 -0.00639 -0.00290
Ca2 0.00573 0.00213 -0.00134
Ca3 -0.01025 -0.00027 -0.00366
Ca4 -0.00532 0.00316 -0.00684
Ca5 -0.00090 -0.00364 -0.00079
Ca6 -0.00179 0.00102 0.00275
Cu1 -0.00048 0.00067 0.00155
Ta1 0.00128 -0.00331 0.00149
Ta2 0.01367 -0.01100 0.00865
Ta3 0.00523 0.00323 0.00455
Ta4 0.00974 0.00540 0.00305
Ta5 0.04830 0.00848 0.01215
Ta6 0.00018 0.00220 0.00040
Tl1 0.00049 -0.00130 0.00239
Tl2 0.00009 -0.00184 0.00295

O1 moved by -0.01500 0.00000 0.00000; energy -118384.208245
O1 0.15437 0.02343 -0.01674
O2 0.00260 -0.00122 -0.00064
O3 0.00237 0.00258 0.00104
O4 -0.00223 -0.00324 0.01226
O5 -0.00241 0.00072 -0.00203
O6 -0.03026 0.00056 0.00068
O7 0.00021 -0.00133 0.00051
O8 -0.00051 -0.00045 -0.00958
O9 -0.00258 0.00141 0.00313
O10 -0.03067 -0.02008 0.00667
O11 -0.00105 0.00036 0.00028
O12 -0.00139 -0.00039 -0.00086
O13 0.00153 -0.00056 0.02114
O14 0.00126 -0.00128 0.00102
O15 0.00256 0.00268 -0.00949
O16 0.00190 0.00014 0.00063
O17 0.00476 0.01008 0.01674
O18 0.00827 -0.00289 0.00103
O19 0.00034 0.00031 -0.00079
O20 -0.01017 -0.02735 -0.02901
O21 0.00127 -0.00126 -0.00024
O22 -0.01351 0.02093 0.02645
O23 0.00196 -0.00008 -0.00106
O24 0.00206 0.00275 0.00062
Na1 0.00003 0.00192 -0.00019
K1 -0.00725 -0.00789 -0.00232
K2 0.00168 -0.00038 0.00015
Ca1 -0.01598 0.00412 0.00217
Ca2 -0.00601 -0.00164 0.00081
Ca3 0.01067 -0.00080 0.00339
Ca4 0.00370 -0.00381 0.00672
Ca5 0.00072 0.00345 -0.00027
Ca6 0.00128 0.00050 -0.00145
Cu1 0.00268 0.00050 0.00229
Ta1 -0.00210 0.00161 0.00019
Ta2 -0.01125 0.01353 -0.00814
Ta3 -0.00583 -0.00388 -0.00487
Ta4 -0.01257 -0.00232 -0.00260
Ta5 -0.04863 -0.01065 -0.01453
Ta6 -0.00143 -0.00210 0.00117
Tl1 -0.00045 0.00106 -0.00221
Tl2 0.00001 0.00095 -0.00201

O1 moved by -0.00001 0.01500 0.00000; energy -118384.208272
O1 -0.02639 -0.15099 -0.02813
O2 0.00082 0.01664 0.00096
O3 -0.00094 0.00126 0.00733
O4 0.00127 -0.00426 -0.01010
O5 -0.00034 0.00425 -0.00361
O6 0.00351 -0.01390 0.00129
O7 0.00032 0.00271 -0.00118
O8 -0.00073 -0.00290 -0.00384
O9 -0.00009 0.00314 0.00606
O10 0.01480 0.02205 -0.00807
O11 -0.00152 0.00162 0.00363
O12 -0.00239 0.00103 -0.00322
O13 0.00067 -0.00807 -0.01358
O14 0.00106 0.00352 -0.00274
O15 -0.00966 0.00763 -0.01775
O16 0.00152 0.00135 -0.00198
O17 -0.00315 -0.00307 -0.00764
O18 -0.00252 0.02872 -0.00491
O19 0.00157 0.00436 0.00014
O20 0.02820 0.01535 0.03014
O21 -0.00003 0.00651 0.00160
O22 -0.00981 -0.00064 0.01920
O23 0.00086 -0.00170 0.00266
O24 0.00015 0.00015 0.00101
Na1 -0.00057 -0.00099 0.00108
K1 0.00473 0.00886 0.00138
K2 -0.00048 -0.00126 -0.00177
Ca1 -0.00421 0.01468 0.00057
Ca2 0.00094 -0.00427 -0.00414
Ca3 0.00003 0.00619 -0.00102
Ca4 0.00012 0.01215 0.00130
Ca5 0.00017 -0.00684 -0.00113
Ca6 -0.00093 -0.00008 -0.00194
Cu1 0.00128 0.00022 0.00231
Ta1 -0.00174 -0.02373 -0.00294
Ta2 -0.00615 0.02242 0.01008
Ta3 0.00132 -0.00362 -0.00568
Ta4 0.00101 0.00914 -0.00031
Ta5 0.00481 0.04913 0.01964
Ta6 0.00210 -0.01458 0.00665
Tl1 -0.00003 -0.00103 0.00321
Tl2 0.00038 -0.00118 0.00552

O1 moved by 0.00001 -0.01500 0.00000; energy -118384.208272
O1 0.02255 0.15032 0.03100
O2 -0.00133 -0.01743 -0.00132
O3 -0.00066 0.00078 -0.00835
O4 -0.00084 0.00489 0.01018
O5 0.00101 -0.00461 0.00265
O6 -0.00290 0.01408 -0.00022
O7 0.00026 -0.00252 0.00037
O8 -0.00109 0.00219 0.00150
O9 0.00031 -0.00340 -0.00649
O10 -0.01400 -0.02177 0.00738
O11 0.00147 -0.00026 -0.00359
O12 0.00161 -0.00232 0.00223
O13 -0.00065 0.00950 0.01255
O14 0.00000 -0.00448 0.00123
O15 0.00870 -0.00912 0.01753
O16 -0.00025 -0.00200 0.00266
O17 0.00380 0.00373 0.00969
O18 0.00334 -0.02721 0.00538
O19 -0.00036 -0.00449 -0.00030
O20 -0.02740 -0.01486 -0.02982
O21 0.00053 -0.00727 -0.00149
O22 0.00987 0.00105 -0.01848
O23 0.00145 0.00020 -0.00321
O24 0.00012 0.00096 -0.00189
Na1 0.00012 0.00196 -0.00096
K1 -0.00513 -0.00887 -0.00178
K2 -0.00011 0.00157 0.00084
Ca1 0.00599 -0.01707 -0.00139
Ca2 -0.00120 0.00480 0.00356
Ca3 0.00032 -0.00727 0.00090
Ca4 -0.00147 -0.01298 -0.00140
Ca5 -0.00036 0.00669 0.00007
Ca6 0.00042 0.00159 0.00328
Cu1 0.00090 0.00096 0.00151
Ta1 0.00100 0.02199 0.00462
Ta2 0.00854 -0.02078 -0.00939
Ta3 -0.00192 0.00296 0.00544
Ta4 -0.00381 -0.00617 0.00073
Ta5 -0.00523 -0.05126 -0.02234
Ta6 -0.00342 0.01478 -0.00519
Tl1 0.00008 0.00080 -0.00301
Tl2 -0.00029 0.00032 -0.00460

O1 moved by -0.00012 -0.00740 0.01305; energy -118384.207689
O1 0.02893 0.04764 -0.23710
O2 -0.00126 -0.00877 -0.00498
O3 -0.00141 0.00813 0.00436
O4 -0.01977 -0.01458 0.01657
O5 0.00144 -0.00224 -0.00455
O6 -0.00839 0.00746 -0.00715
O7 0.00038 -0.00119 0.00168
O8 0.00286 -0.00193 0.01190
O9 0.00273 0.00275 0.00452
O10 -0.01741 -0.02548 0.00897
O11 -0.00040 0.00131 0.00298
O12 0.00163 -0.00265 0.00262
O13 -0.01373 -0.00344 0.03911
O14 0.00031 -0.00358 0.00395
O15 0.02082 -0.02878 0.01988
O16 -0.00056 -0.00446 0.00686
O17 0.01627 0.02517 0.04634
O18 0.00415 -0.02803 0.00190
O19 0.00062 -0.00196 -0.00249
O20 0.01231 0.01943 -0.01644
O21 -0.00044 -0.00499 -0.00345
O22 -0.01764 0.02393 -0.00299
O23 0.00006 0.00490 0.00213
O24 0.00317 0.00576 0.00393
Na1 0.00001 0.00356 0.00009
K1 -0.00104 -0.00312 0.00322
K2 0.00026 -0.00074 0.00036
Ca1 0.00317 -0.01214 0.00607
Ca2 -0.00149 -0.00380 0.00279
Ca3 0.00400 -0.00351 0.00442
Ca4 -0.00627 -0.00358 0.01098
Ca5 -0.00047 0.00540 0.00057
Ca6 0.00214 -0.00213 -0.00375
Cu1 -0.00029 0.00058 -0.00026
Ta1 0.00022 0.01568 0.00423
Ta2 0.03272 0.02140 0.02233
Ta3 -0.01010 -0.01183 -0.01572
Ta4 -0.00838 -0.01219 -0.02282
Ta5 -0.02571 -0.03998 0.10372
Ta6 -0.00346 0.02207 0.00171
Tl1 -0.00012 0.00575 -0.00898
Tl2 0.00012 0.00415 -0.00743

O1 moved by 0.00012 0.00740 -0.01305; energy -118384.207721
O1 -0.02947 -0.04996 0.22718
O2 0.00072 0.00831 0.00448
O3 -0.00016 -0.00604 -0.00510
O4 0.01958 0.01467 -0.01620
O5 -0.00073 0.00194 0.00336
O6 0.00885 -0.00736 0.00822
O7 0.00024 0.00141 -0.00238
O8 -0.00477 0.00119 -0.01431
O9 -0.00242 -0.00283 -0.00458
O10 0.01801 0.02539 -0.00973
O11 0.00035 0.00014 -0.00290
O12 -0.00245 0.00135 -0.00369
O13 0.01430 0.00504 -0.04100
O14 0.00074 0.00259 -0.00529
O15 -0.02127 0.02661 -0.01989
O16 0.00183 0.00378 -0.00621
O17 -0.01510 -0.02363 -0.04271
O18 -0.00328 0.02912 -0.00121
O19 0.00060 0.00183 0.00228
O20 -0.01232 -0.01920 0.01553
O21 0.00090 0.00420 0.00347
O22 0.01760 -0.02300 0.00312
O23 0.00227 -0.00640 -0.00266
O24 -0.00289 -0.00465 -0.00481
Na1 -0.00047 -0.00254 0.00009
K1 0.00111 0.00348 -0.00341
K2 -0.00083 0.00105 -0.00127
Ca1 -0.00229 0.01053 -0.00653
Ca2 0.00115 0.00429 -0.00324
Ca3 -0.00348 0.00231 -0.00437
Ca4 0.00501 0.00276 -0.01095
Ca5 0.00027 -0.00555 -0.00164
Ca6 -0.00255 0.00356 0.00494
Cu1 0.00247 0.00061 0.00408
Ta1 -0.00097 -0.01742 -0.00263
Ta2 -0.03078 -0.01950 -0.02129
Ta3 0.00910 0.01085 0.01494
Ta4 0.00564 0.01537 0.02315
Ta5 0.02323 0.03822 -0.09419
Ta6 0.00213 -0.02160 0.00016
Tl1 0.00015 -0.00589 0.00900
Tl2 -0.00005 -0.00503 0.00824

O2 moved by 0.01500 0.00000 0.00000; energy -118384.208205
O1 -0.00339 0.00124 -0.00018
O2 -0.15981 -0.00171 -0.04282
O3 -0.00404 -0.00101 0.00075
O4 0.00053 -0.00415 -0.00319
O5 0.03496 0.00239 0.00068
O6 0.00177 0.00388 0.00008
O7 0.00507 0.00783 0.01088
O8 -0.00058 -0.00108 0.00117
O9 0.00311 -0.00114 -0.00147
O10 0.00113 -0.00005 0.00058
O11 0.00072 0.00084 0.00029
O12 0.02366 -0.00798 0.02199
O13 -0.00050 0.00245 0.00113
O14 -0.00421 -0.00642 -0.00477
O15 -0.00334 0.01357 0.00824
O16 -0.00549 -0.00135 0.00359
O17 -0.00081 0.00119 0.00120
O18 -0.00678 0.02111 -0.00128
O19 0.01296 0.02844 -0.00425
O20 -0.00086 0.00010 -0.00145
O21 0.00829 -0.04194 0.01032
O22 -0.00102 0.00235 -0.00107
O23 0.00049 -0.00178 0.00059
O24 0.00051 -0.00072 -0.00070
Na1 -0.00118 0.00237 0.00361
K1 0.00544 -0.00351 0.00435
K2 -0.00236 0.00072 0.00055
Ca1 0.01793 0.00473 -0.00273
Ca2 0.00555 0.00026 0.00229
Ca3 -0.00265 -0.00278 -0.00010
Ca4 -0.00220 -0.00319 -0.00124
Ca5 -0.01148 0.00357 0.00218
Ca6 -0.00082 0.00248 -0.00282
Cu1 0.00058 0.00199 -0.00121
Ta1 0.05036 -0.01641 0.00497
Ta2 0.00726 -0.00646 0.00169
Ta3 0.00024 -0.00047 0.00023
Ta4 -0.00042 0.00362 -0.00244
Ta5 0.00970 -0.00373 0.00154
Ta6 0.02103 0.00440 -0.00728
Tl1 0.00027 -0.00193 -0.00146
Tl2 0.00036 -0.00173 -0.00235

O2 moved by -0.01500 0.00000 0.00000; energy -118384.208227
O1 0.00234 -0.00090 0.00094
O2 0.15641 0.00044 0.03925
O3 0.00245 0.00301 -0.00160
O4 -0.00015 0.00468 0.00330
O5 -0.03335 -0.00264 -0.00163
O6 -0.00120 -0.00352 0.00092
O7 -0.00428 -0.00784 -0.01164
O8 -0.00123 0.00038 -0.00354
O9 -0.00290 0.00090 0.00115
O10 -0.00050 -0.00003 -0.00123
O11 -0.00078 0.00055 -0.00021
O12 -0.02406 0.00658 -0.02280
O13 0.00058 -0.00087 -0.00220
O14 0.00510 0.00539 0.00347
O15 0.00225 -0.01504 -0.00855
O16 0.00671 0.00069 -0.00292
O17 0.00167 -0.00013 0.00137
O18 0.00737 -0.01987 0.00188
O19 -0.01167 -0.02896 0.00405
O20 0.00116 0.00044 0.00107
O21 -0.00804 0.04051 -0.01017
O22 0.00114 -0.00172 0.00163
O23 0.00183 0.00027 -0.00110
O24 -0.00023 0.00183 -0.00016
Na1 0.00024 -0.00143 -0.00305
K1 -0.00585 0.00424 -0.00484
K2 0.00178 -0.00041 -0.00147
Ca1 -0.01654 -0.00540 0.00199
Ca2 -0.00583 0.00020 -0.00279
Ca3 0.00307 0.00164 -0.00005
Ca4 0.00142 0.00176 0.00145
Ca5 0.01130 -0.00360 -0.00316
Ca6 0.00034 -0.00097 0.00407
Cu1 0.00162 -0.00082 0.00501
Ta1 -0.05074 0.01522 -0.00300
Ta2 -0.00674 0.00654 -0.00015
Ta3 -0.00096 -0.00021 -0.00080
Ta4 -0.00241 -0.00057 0.00285
Ta5 -0.01044 0.00133 -0.00353
Ta6 -0.02043 -0.00426 0.01151
Tl1 -0.00023 0.00171 0.00156
Tl2 -0.00026 0.00083 0.00321

O2 moved by -0.00001 0.01500 0.00000; energy -118384.207282
O1 0.00045 0.01731 0.00023
O2 -0.00088 -0.28044 -0.03803
O3 -0.00118 0.00105 -0.01087
O4 -0.00159 0.00650 0.00730
O5 0.00854 -0.01002 0.00260
O6 -0.00206 0.01130 0.00021
O7 0.02031 -0.00693 0.02135
O8 -0.00094 0.00099 -0.00201
O9 0.00023 -0.00654 -0.00499
O10 0.00212 0.00633 0.00152
O11 0.00026 0.00116 0.00128
O12 0.00506 -0.00324 0.00509
O13 -0.00021 0.00479 -0.00037
O14 -0.01206 -0.00673 0.01858
O15 0.01053 0.01192 0.01988
O16 -0.00009 -0.00376 0.00144
O17 0.00090 0.00318 0.00612
O18 -0.01312 0.03974 -0.00211
O19 0.02476 0.02216 -0.01139
O20 0.00086 0.00710 -0.00170
O21 -0.04009 0.03087 -0.02560
O22 -0.00253 0.00792 -0.00084
O23 0.00284 -0.00168 -0.00325
O24 -0.00148 -0.00065 -0.00382
Na1 0.00195 0.00827 -0.00087
K1 -0.00252 0.00629 -0.00103
K2 -0.00086 -0.00085 0.00160
Ca1 0.00225 0.00736 0.00080
Ca2 0.00011 -0.00522 0.00722
Ca3 -0.00068 -0.00440 -0.00140
Ca4 -0.00179 -0.00901 -0.00028
Ca5 -0.00410 0.00584 -0.00155
Ca6 0.00024 0.00494 -0.00236
Cu1 0.00119 0.00170 0.00181
Ta1 0.02081 0.12471 0.05386
Ta2 0.00829 -0.02702 0.00491
Ta3 -0.00058 0.00946 -0.00437
Ta4 -0.00097 -0.00052 0.00650
Ta5 0.00457 -0.02380 -0.00890
Ta6 -0.02862 0.05382 -0.02738
Tl1 0.00005 -0.00199 -0.00589
Tl2 0.00000 -0.00192 -0.00323

O2 moved by 0.00001 -0.01500 0.00000; energy -118384.207234
O1 -0.00150 -0.01676 0.00054
O2 0.00126 0.29122 0.04485
O3 -0.00043 0.00104 0.00997
O4 0.00185 -0.00612 -0.00722
O5 -0.00821 0.00957 -0.00361
O6 0.00273 -0.01109 0.00083
O7 -0.02020 0.00740 -0.02252
O8 -0.00090 -0.00171 -0.00042
O9 0.00000 0.00636 0.00470
O10 -0.00147 -0.00641 -0.00221
O11 -0.00033 0.00022 -0.00122
O12 -0.00626 0.00213 -0.00655
O13 0.00027 -0.00328 -0.00083
O14 0.01329 0.00592 -0.02013
O15 -0.01134 -0.01357 -0.02000
O16 0.00142 0.00324 -0.00112
O17 -0.00004 -0.00214 -0.00361
O18 0.01412 -0.03951 0.00280
O19 -0.02419 -0.02262 0.01163
O20 -0.00054 -0.00661 0.00140
O21 0.04148 -0.03210 0.02620
O22 0.00266 -0.00734 0.00145
O23 -0.00055 0.00026 0.00271
O24 0.00177 0.00183 0.00296
Na1 -0.00249 -0.00729 0.00108
K1 0.00228 -0.00579 0.00061
K2 0.00031 0.00112 -0.00254
Ca1 -0.00067 -0.00792 -0.00181
Ca2 -0.00045 0.00562 -0.00781
Ca3 0.00110 0.00338 0.00128
Ca4 0.00110 0.00769 0.00052
Ca5 0.00407 -0.00611 0.00039
Ca6 -0.00072 -0.00352 0.00370
Cu1 0.00102 -0.00055 0.00208
Ta1 -0.02352 -0.13816 -0.05984
Ta2 -0.00812 0.02741 -0.00338
Ta3 -0.00015 -0.01030 0.00395
Ta4 -0.00182 0.00340 -0.00590
Ta5 -0.00530 0.02158 0.00674
Ta6 0.02834 -0.05347 0.03010
Tl1 -0.00001 0.00187 0.00612
Tl2 0.00008 0.00111 0.00419

O2 moved by -0.00012 -0.00740 0.01305; energy -118384.208307
O1 -0.00061 -0.00719 -0.00368
O2 -0.03591 0.10386 -0.10934
O3 -0.00053 -0.00836 0.01623
O4 0.00058 0.00347 -0.00067
O5 0.00496 0.00706 -0.01456
O6 -0.00032 -0.00534 -0.00182
O7 0.00109 0.01114 0.00015
O8 -0.00021 -0.00203 0.00129
O9 -0.00061 0.00217 0.00409
O10 -0.00102 -0.00330 -0.00063
O11 -0.00180 0.00254 0.00296
O12 0.01958 -0.00729 0.02330
O13 0.00046 -0.00089 0.00330
O14 -0.00605 0.01066 0.01221
O15 -0.00003 0.01278 -0.00050
O16 -0.00159 -0.00828 0.02242
O17 0.00129 0.00194 0.00388
O18 -0.00278 0.00850 0.00064
O19 -0.00611 -0.01287 -0.01015
O20 -0.00002 -0.00173 -0.00204
O21 0.03083 -0.03945 0.00022
O22 0.00004 -0.00051 -0.00076
O23 0.00079 -0.00546 0.00512
O24 0.00128 -0.00206 0.00296
Na1 -0.00076 -0.00265 0.00469
K1 0.00323 -0.00398 0.00554
K2 -0.00066 0.00179 -0.00119
Ca1 -0.00345 -0.00938 0.01384
Ca2 0.00152 0.00550 -0.00271
Ca3 -0.00038 -0.00179 0.00108
Ca4 -0.00127 0.00197 0.00009
Ca5 -0.00046 -0.00310 0.00573
Ca6 -0.00091 0.00038 -0.00291
Cu1 -0.00018 0.00189 -0.00146
Ta1 0.00351 -0.04834 0.03526
Ta2 0.00237 0.00715 0.00084
Ta3 0.00242 0.00036 -0.01484
Ta4 -0.00224 0.01820 -0.01713
Ta5 0.00154 -0.00489 0.00591
Ta6 -0.00820 -0.01635 0.01731
Tl1 0.00001 -0.00253 -0.00197
Tl2 0.00052 -0.00359 -0.00264

O2 moved by 0.00012 0.00740 -0.01305; energy -118384.208311
O1 -0.00047 0.00764 0.00448
O2 0.03185 -0.10595 0.10730
O3 -0.00104 0.01048 -0.01741
O4 -0.00023 -0.00303 0.00070
O5 -0.00432 -0.00741 0.01336
O6 0.00093 0.00575 0.00287
O7 -0.00036 -0.01107 -0.00072
O8 -0.00164 0.00136 -0.00364
O9 0.00086 -0.00243 -0.00439
O10 0.00167 0.00324 -0.00002
O11 0.00176 -0.00117 -0.00290
O12 -0.02012 0.00584 -0.02400
O13 -0.00036 0.00251 -0.00431
O14 0.00705 -0.01183 -0.01352
O15 -0.00101 -0.01432 0.00004
O16 0.00287 0.00751 -0.02134
O17 -0.00044 -0.00091 -0.00135
O18 0.00340 -0.00705 -0.00012
O19 0.00736 0.01281 0.00970
O20 0.00031 0.00227 0.00167
O21 -0.02977 0.03795 -0.00055
O22 0.00007 0.00116 0.00133
O23 0.00155 0.00392 -0.00569
O24 -0.00104 0.00315 -0.00387
Na1 -0.00003 0.00363 -0.00422
K1 -0.00357 0.00459 -0.00591
K2 0.00006 -0.00150 0.00029
Ca1 0.00526 0.00902 -0.01479
Ca2 -0.00176 -0.00502 0.00227
Ca3 0.00079 0.00071 -0.00121
Ca4 0.00049 -0.00342 0.00010
Ca5 0.00020 0.00295 -0.00679
Ca6 0.00045 0.00117 0.00415
Cu1 0.00235 -0.00073 0.00528
Ta1 -0.00397 0.04721 -0.03318
Ta2 -0.00182 -0.00716 0.00067
Ta3 -0.00321 -0.00096 0.01435
Ta4 -0.00054 -0.01514 0.01752
Ta5 -0.00223 0.00255 -0.00795
Ta6 0.00903 0.01672 -0.01370
Tl1 0.00003 0.00228 0.00207
Tl2 -0.00043 0.00267 0.00350

O3 moved by 0.01500 0.00000 0.00000; energy -118384.208174
O1 -0.00368 0.00003 -0.00047
O2 -0.00351 -0.00066 -0.00017
O3 -0.16320 0.02011 0.01132
O4 0.00043 -0.00103 -0.00031
O5 0.00206 -0.00220 0.00296
O6 0.00353 0.00226 0.00035
O7 0.00110 0.00801 -0.00533
O8 0.00173 -0.01401 0.00101
O9 0.03199 -0.00528 0.00302
O10 0.00128 0.00019 -0.00071
O11 0.03144 -0.01120 -0.01681
O12 0.00036 -0.00062 0.00001
O13 -0.00278 0.00940 -0.00180
O14 -0.00279 -0.01445 0.00692
O15 -0.00139 -0.00237 0.00055
O16 -0.00145 -0.00719 0.01204
O17 -0.00611 -0.00080 0.00043
O18 -0.00108 0.00094 0.00067
O19 -0.00029 0.00009 0.00087
O20 -0.00101 -0.00007 -0.00123
O21 -0.00084 0.00053 -0.00001
O22 0.00060 0.00079 0.00000
O23 0.00817 0.01112 -0.04504
O24 0.00811 -0.01236 0.02800
Na1 -0.00082 0.00098 -0.00023
K1 0.00484 -0.00229 -0.00528
K2 -0.00261 -0.00070 -0.00038
Ca1 0.02449 0.00241 0.01364
Ca2 0.00535 -0.00143 -0.00074
Ca3 -0.00056 0.00097 0.00286
Ca4 -0.00108 0.00084 0.00270
Ca5 -0.00338 0.00135 -0.00217
Ca6 -0.00648 -0.00735 0.00168
Cu1 -0.00256 0.00149 0.00132
Ta1 0.01101 -0.00304 0.00046
Ta2 0.00143 -0.00211 -0.00041
Ta3 0.01636 0.00798 0.00865
Ta4 0.04590 0.01428 -0.01421
Ta5 0.00122 0.00026 -0.00026
Ta6 0.00430 0.00195 -0.00417
Tl1 0.00019 0.00149 -0.00076
Tl2 -0.00029 0.00165 0.00108

O3 moved by -0.01500 0.00000 0.00000; energy -118384.208209
O1 0.00264 0.00032 0.00119
O2 0.00298 0.00010 -0.00027
O3 0.15940 -0.01495 -0.01130
O4 -0.00007 0.00148 0.00037
O5 -0.00146 0.00179 -0.00388
O6 -0.00293 -0.00194 0.00065
O7 -0.00042 -0.00796 0.00467
O8 -0.00348 0.01341 -0.00347
O9 -0.03101 0.00492 -0.00318
O10 -0.00065 -0.00029 0.00005
O11 -0.03112 0.01246 0.01661
O12 -0.00118 -0.00067 -0.00103
O13 0.00271 -0.00797 0.00060
O14 0.00372 0.01334 -0.00826
O15 0.00039 0.00071 -0.00091
O16 0.00245 0.00626 -0.01086
O17 0.00693 0.00187 0.00213
O18 0.00193 -0.00009 -0.00004
O19 0.00152 -0.00022 -0.00106
O20 0.00131 0.00059 0.00084
O21 0.00131 -0.00127 0.00011
O22 -0.00046 -0.00018 0.00056
O23 -0.00613 -0.01231 0.04389
O24 -0.00768 0.01372 -0.02920
Na1 0.00036 0.00002 0.00035
K1 -0.00527 0.00270 0.00555
K2 0.00202 0.00098 -0.00053
Ca1 -0.02293 -0.00365 -0.01268
Ca2 -0.00563 0.00187 0.00020
Ca3 0.00098 -0.00204 -0.00295
Ca4 0.00034 -0.00222 -0.00246
Ca5 0.00321 -0.00144 0.00106
Ca6 0.00502 0.00820 -0.00097
Cu1 0.00475 -0.00034 0.00252
Ta1 -0.01185 0.00136 0.00113
Ta2 -0.00103 0.00238 0.00206
Ta3 -0.01512 -0.01091 -0.01047
Ta4 -0.04847 -0.01175 0.01453
Ta5 -0.00197 -0.00259 -0.00175
Ta6 -0.00542 -0.00162 0.00556
Tl1 -0.00016 -0.00163 0.00091
Tl2 0.00038 -0.00246 -0.00019

O3 moved by -0.00001 0.01500 0.00000; energy -118384.207838
O1 -0.00208 0.00036 0.00863
O2 -0.00228 -0.00021 -0.01109
O3 0.01660 -0.21065 0.06712
O4 0.00018 0.00239 -0.00039
O5 0.00408 0.00007 -0.00640
O6 0.00186 -0.00192 0.00412
O7 0.00292 0.01256 -0.00675
O8 -0.01838 0.01941 0.00082
O9 -0.00945 -0.00688 -0.00542
O10 0.00170 0.00412 0.00036
O11 -0.01971 0.01942 0.02201
O12 -0.00088 0.00041 -0.00311
O13 0.01661 0.03262 0.01397
O14 -0.01097 0.02967 -0.01264
O15 -0.00097 0.00409 -0.00059
O16 0.01581 0.02599 -0.04269
O17 0.00352 0.01462 0.02296
O18 -0.00124 0.00820 0.00053
O19 0.00306 0.00213 -0.00649
O20 -0.00038 -0.00068 0.00525
O21 -0.00064 -0.00109 -0.00595
O22 -0.00008 -0.00081 0.00350
O23 0.01500 -0.02922 -0.00975
O24 -0.01678 -0.01279 -0.01928
Na1 0.00054 -0.00033 0.00224
K1 -0.00115 0.00524 0.00131
K2 0.00015 0.00165 -0.00034
Ca1 0.00577 0.01478 0.01009
Ca2 -0.00095 0.00401 0.00230
Ca3 -0.00024 -0.00260 -0.00550
Ca4 -0.00010 -0.00369 -0.00504
Ca5 0.00083 -0.00251 0.00429
Ca6 -0.00345 0.01237 -0.00317
Cu1 0.00373 0.00181 0.00400
Ta1 -0.00534 -0.01404 0.02411
Ta2 -0.00180 -0.00950 -0.01724
Ta3 0.03067 0.01121 -0.03589
Ta4 -0.01833 0.09940 -0.00570
Ta5 0.00072 -0.00549 -0.01613
Ta6 -0.00873 -0.00610 0.02151
Tl1 0.00011 -0.00881 -0.00005
Tl2 0.00000 -0.00924 0.00055

O3 moved by 0.00001 -0.01500 0.00000; energy -118384.207842
O1 0.00102 -0.00012 -0.00791
O2 0.00174 -0.00022 0.01058
O3 -0.01861 0.20577 -0.06084
O4 0.00015 -0.00192 0.00039
O5 -0.00334 -0.00029 0.00518
O6 -0.00119 0.00201 -0.00308
O7 -0.00242 -0.01241 0.00604
O8 0.01607 -0.01971 -0.00313
O9 0.00959 0.00693 0.00526
O10 -0.00104 -0.00421 -0.00097
O11 0.01970 -0.01817 -0.02191
O12 0.00007 -0.00171 0.00201
O13 -0.01609 -0.03042 -0.01474
O14 0.01240 -0.03133 0.01149
O15 -0.00002 -0.00565 0.00015
O16 -0.01426 -0.02591 0.04241
O17 -0.00264 -0.01362 -0.02061
O18 0.00206 -0.00731 0.00014
O19 -0.00183 -0.00224 0.00630
O20 0.00068 0.00120 -0.00555
O21 0.00111 0.00033 0.00599
O22 0.00019 0.00143 -0.00292
O23 -0.01297 0.02734 0.00982
O24 0.01693 0.01340 0.01839
Na1 -0.00097 0.00131 -0.00205
K1 0.00119 -0.00491 -0.00153
K2 -0.00072 -0.00134 -0.00060
Ca1 -0.00489 -0.01629 -0.01014
Ca2 0.00061 -0.00351 -0.00287
Ca3 0.00065 0.00150 0.00539
Ca4 -0.00064 0.00233 0.00517
Ca5 -0.00104 0.00228 -0.00535
Ca6 0.00249 -0.01123 0.00406
Cu1 -0.00150 -0.00058 -0.00012
Ta1 0.00467 0.01223 -0.02255
Ta2 0.00211 0.00981 0.01844
Ta3 -0.02992 -0.01324 0.03419
Ta4 0.01482 -0.08775 0.00028
Ta5 -0.00143 0.00311 0.01421
Ta6 0.00724 0.00622 -0.01951
Tl1 -0.00006 0.00854 0.00020
Tl2 0.00007 0.00833 0.00038

O3 moved by -0.00012 -0.00740 0.01305; energy -118384.207341
O1 -0.00105 0.00686 0.00492
O2 0.00178 -0.00942 0.01694
O3 0.00141 0.15398 -0.22563
O4 0.00014 0.00001 0.00213
O5 -0.00277 -0.00579 0.01011
O6 0.00018 0.00832 0.00000
O7 -0.00342 -0.01076 0.00106
O8 0.01303 -0.01276 -0.01123
O9 0.00531 -0.00077 -0.00909
O10 0.00042 -0.00101 -0.00135
O11 0.00374 -0.00253 -0.00336
O12 0.00154 -0.00409 0.00447
O13 -0.00958 -0.01079 -0.01700
O14 0.01224 -0.02385 -0.00114
O15 -0.00072 -0.00249 0.00309
O16 -0.01235 -0.02096 0.03833
O17 -0.00015 0.00237 -0.00087
O18 0.00104 -0.00415 0.00057
O19 -0.00200 -0.00340 0.00672
O20 0.00075 0.00314 0.00132
O21 0.00135 -0.00286 0.00663
O22 -0.00071 0.00321 0.00142
O23 -0.04134 0.00664 0.04612
O24 0.02605 -0.00316 0.02794
Na1 -0.00073 0.00214 -0.00312
K1 -0.00211 -0.00136 0.00512
K2 -0.00039 -0.00061 -0.00257
Ca1 0.00810 -0.00420 0.01463
Ca2 -0.00067 -0.00295 -0.00925
Ca3 0.00023 -0.00143 -0.00137
Ca4 -0.00033 -0.00076 0.00370
Ca5 -0.00061 0.00277 -0.00329
Ca6 0.00370 -0.00629 0.01626
Cu1 -0.00120 0.00194 0.00180
Ta1 0.00352 0.01824 -0.01484
Ta2 0.00119 -0.00227 0.00942
Ta3 -0.02257 -0.00739 0.05696
Ta4 0.01168 -0.07951 0.05490
Ta5 0.00021 -0.00403 -0.00666
Ta6 0.00550 0.01023 -0.02683
Tl1 -0.00018 0.00529 0.00107
Tl2 -0.00025 0.00442 0.00202

O3 moved by 0.00012 0.00740 -0.01305; energy -118384.207317
O1 -0.00003 -0.00654 -0.00411
O2 -0.00230 0.00872 -0.01712
O3 -0.00359 -0.16250 0.23035
O4 0.00021 0.00049 -0.00209
O5 0.00350 0.00546 -0.01124
O6 0.00048 -0.00804 0.00105
O7 0.00392 0.01094 -0.00191
O8 -0.01521 0.01226 0.00908
O9 -0.00529 0.00063 0.00870
O10 0.00022 0.00093 0.00070
O11 -0.00411 0.00416 0.00381
O12 -0.00234 0.00282 -0.00550
O13 0.00980 0.01235 0.01616
O14 -0.01102 0.02267 -0.00045
O15 -0.00028 0.00099 -0.00346
O16 0.01380 0.02060 -0.03838
O17 0.00105 -0.00111 0.00368
O18 -0.00020 0.00504 0.00006
O19 0.00324 0.00328 -0.00700
O20 -0.00046 -0.00264 -0.00163
O21 -0.00086 0.00207 -0.00665
O22 0.00083 -0.00262 -0.00080
O23 0.04482 -0.00849 -0.04757
O24 -0.02655 0.00414 -0.02948
Na1 0.00030 -0.00118 0.00328
K1 0.00191 0.00179 -0.00512
K2 -0.00017 0.00094 0.00164
Ca1 -0.00644 0.00320 -0.01380
Ca2 0.00035 0.00352 0.00872
Ca3 0.00017 0.00030 0.00115
Ca4 -0.00042 -0.00063 -0.00356
Ca5 0.00042 -0.00296 0.00230
Ca6 -0.00438 0.00769 -0.01508
Cu1 0.00345 -0.00077 0.00204
Ta1 -0.00431 -0.01982 0.01670
Ta2 -0.00079 0.00251 -0.00800
Ta3 0.02277 0.00582 -0.05798
Ta4 -0.01522 0.09341 -0.05942
Ta5 -0.00091 0.00159 0.00444
Ta6 -0.00698 -0.01009 0.02860
Tl1 0.00022 -0.00561 -0.00092
Tl2 0.00033 -0.00537 -0.00112

O4 moved by 0.01500 0.00000 0.00000; energy -118384.207401
O1 0.00190 0.00118 -0.02168
O2 0.00003 -0.00199 -0.00071
O3 -0.00055 0.00106 -0.00048
O4 -0.26805 -0.14208 0.02512
O5 0.01153 0.00433 0.00030
O6 0.00692 -0.00583 0.00640
O7 -0.00020 -0.00002 -0.00032
O8 -0.00165 0.00065 -0.00224
O9 0.00178 -0.00014 0.00058
O10 0.00260 0.00241 -0.00307
O11 0.00736 -0.00681 -0.00760
O12 0.00516 0.00143 0.00080
O13 0.00054 0.00059 -0.00449
O14 0.00154 -0.00070 0.00010
O15 0.04822 -0.01650 -0.00268
O16 0.00073 0.00014 0.00004
O17 0.00448 0.01067 0.02637
O18 -0.00018 0.00258 -0.00199
O19 0.00012 0.00155 0.00016
O20 0.03103 0.01425 -0.01326
O21 0.00081 0.00092 -0.00053
O22 -0.02418 0.00417 -0.00084
O23 0.00197 0.00069 0.00112
O24 -0.00048 0.00193 0.00033
Na1 0.00252 -0.00253 -0.00048
K1 0.00312 0.00067 -0.00325
K2 -0.00037 -0.00035 -0.00115
Ca1 -0.00342 0.00175 0.00099
Ca2 0.00032 -0.00413 -0.00042
Ca3 0.02088 -0.01114 0.00029
Ca4 0.00224 -0.00054 0.00244
Ca5 -0.00005 -0.00189 -0.00109
Ca6 0.00375 0.00212 0.00046
Cu1 0.00150 -0.00004 0.00239
Ta1 0.00031 -0.00194 0.00092
Ta2 -0.01025 -0.00068 0.01568
Ta3 -0.01450 -0.00128 -0.00472
Ta4 -0.00004 -0.00086 0.00115
Ta5 0.17279 0.13494 -0.03329
Ta6 -0.01422 0.01313 0.00443
Tl1 0.00590 -0.00064 0.01185
Tl2 -0.00196 -0.00111 0.00242

O4 moved by -0.01500 0.00000 0.00000; energy -118384.207427
O1 -0.00309 -0.00094 0.02229
O2 -0.00066 0.00146 0.00031
O3 -0.00106 0.00103 -0.00042
O4 0.26212 0.12947 -0.02178
O5 -0.01086 -0.00479 -0.00143
O6 -0.00632 0.00613 -0.00555
O7 0.00083 0.00017 -0.00045
O8 -0.00020 -0.00128 -0.00014
O9 -0.00152 -0.00003 -0.00082
O10 -0.00193 -0.00246 0.00241
O11 -0.00748 0.00829 0.00785
O12 -0.00597 -0.00277 -0.00179
O13 -0.00050 0.00093 0.00334
O14 -0.00054 -0.00032 -0.00147
O15 -0.04843 0.01450 0.00225
O16 0.00049 -0.00076 0.00063
O17 -0.00374 -0.00962 -0.02364
O18 0.00095 -0.00165 0.00255
O19 0.00112 -0.00166 -0.00037
O20 -0.03056 -0.01353 0.01272
O21 -0.00038 -0.00171 0.00055
O22 0.02400 -0.00396 0.00152
O23 0.00033 -0.00214 -0.00165
O24 0.00075 -0.00080 -0.00119
Na1 -0.00298 0.00354 0.00065
K1 -0.00313 -0.00036 0.00296
K2 -0.00024 0.00062 0.00022
Ca1 0.00421 -0.00316 -0.00122
Ca2 -0.00056 0.00455 -0.00010
Ca3 -0.02347 0.01194 -0.00089
Ca4 -0.00302 -0.00086 -0.00219
Ca5 -0.00017 0.00175 0.00003
Ca6 -0.00425 -0.00062 0.00080
Cu1 0.00067 0.00123 0.00142
Ta1 -0.00102 0.00023 0.00074
Ta2 0.01073 0.00082 -0.01397
Ta3 0.01382 0.00045 0.00413
Ta4 -0.00269 0.00382 -0.00071
Ta5 -0.16456 -0.12556 0.02834
Ta6 0.01311 -0.01262 -0.00277
Tl1 -0.00592 0.00038 -0.01149
Tl2 0.00206 0.00026 -0.00159

O4 moved by -0.00001 0.01500 0.00000; energy -118384.207256
O1 0.00292 -0.00447 -0.01901
O2 -0.00466 0.00602 0.00703
O3 -0.00205 0.00317 0.00048
O4 -0.14003 -0.28726 0.04038
O5 0.00778 0.00217 0.00304
O6 0.00092 -0.00283 -0.00304
O7 0.00047 -0.00272 -0.00148
O8 -0.00175 0.00253 -0.00357
O9 0.00250 0.00097 0.00320
O10 0.00308 0.00474 -0.00475
O11 -0.00041 -0.00005 0.00404
O12 0.00432 0.00201 -0.00071
O13 -0.00145 -0.00004 -0.00775
O14 -0.00044 -0.00197 0.00305
O15 -0.00094 -0.02052 0.00129
O16 -0.00200 0.00686 -0.00540
O17 0.00998 0.00931 0.02658
O18 -0.00287 0.00738 -0.00541
O19 0.00080 0.00607 -0.00079
O20 0.01919 0.02098 -0.01732
O21 0.00036 0.00496 -0.00024
O22 -0.00261 0.05123 -0.01603
O23 0.00079 0.00360 0.00149
O24 0.00002 0.00523 0.00179
Na1 0.00261 0.02450 0.00392
K1 0.00019 0.00340 -0.00367
K2 0.00057 -0.00378 -0.00157
Ca1 -0.00061 0.00434 -0.00132
Ca2 -0.00234 -0.01043 -0.00168
Ca3 -0.02188 0.02936 -0.00615
Ca4 0.00052 -0.00280 0.01132
Ca5 -0.00075 -0.00272 -0.00166
Ca6 0.00157 -0.00039 -0.00523
Cu1 0.00176 -0.00069 0.00267
Ta1 0.00114 -0.01048 -0.00113
Ta2 -0.00297 -0.00625 0.02388
Ta3 -0.00764 -0.00570 -0.01290
Ta4 0.00120 -0.00794 0.00517
Ta5 0.13274 0.16869 -0.03324
Ta6 -0.00284 -0.00050 0.00039
Tl1 0.00354 0.00348 0.01133
Tl2 -0.00080 0.00049 0.00307

O4 moved by 0.00001 -0.01500 0.00000; energy -118384.207274
O1 -0.00407 0.00468 0.01968
O2 0.00416 -0.00659 -0.00751
O3 0.00046 -0.00113 -0.00138
O4 0.13126 0.28276 -0.03658
O5 -0.00711 -0.00247 -0.00409
O6 -0.00024 0.00303 0.00411
O7 0.00014 0.00292 0.00072
O8 -0.00010 -0.00318 0.00119
O9 -0.00224 -0.00116 -0.00346
O10 -0.00245 -0.00483 0.00408
O11 0.00040 0.00138 -0.00402
O12 -0.00519 -0.00330 -0.00034
O13 0.00154 0.00158 0.00667
O14 0.00150 0.00098 -0.00448
O15 -0.00025 0.01894 -0.00165
O16 0.00336 -0.00759 0.00612
O17 -0.00907 -0.00823 -0.02386
O18 0.00373 -0.00652 0.00600
O19 0.00045 -0.00618 0.00053
O20 -0.01876 -0.02020 0.01686
O21 0.00013 -0.00569 0.00030
O22 0.00256 -0.04925 0.01610
O23 0.00154 -0.00512 -0.00200
O24 0.00026 -0.00410 -0.00263
Na1 -0.00339 -0.02643 -0.00431
K1 -0.00015 -0.00312 0.00338
K2 -0.00113 0.00408 0.00063
Ca1 0.00134 -0.00579 0.00103
Ca2 0.00200 0.01086 0.00113
Ca3 0.02108 -0.03015 0.00585
Ca4 -0.00125 0.00147 -0.01103
Ca5 0.00056 0.00256 0.00061
Ca6 -0.00203 0.00190 0.00649
Cu1 0.00043 0.00186 0.00115
Ta1 -0.00195 0.00880 0.00285
Ta2 0.00328 0.00657 -0.02234
Ta3 0.00680 0.00496 0.01242
Ta4 -0.00399 0.01099 -0.00483
Ta5 -0.12253 -0.16472 0.02879
Ta6 0.00150 0.00057 0.00129
Tl1 -0.00350 -0.00380 -0.01126
Tl2 0.00089 -0.00138 -0.00217

O4 moved by -0.00012 -0.00740 0.01305; energy -118384.208281
O1 -0.01276 -0.00635 0.02134
O2 -0.00093 0.00297 -0.00089
O3 -0.00046 -0.00039 0.00100
O4 0.08734 0.17350 -0.07238
O5 0.00208 0.00268 -0.00345
O6 0.00288 -0.00104 0.00523
O7 0.00118 0.00506 0.00498
O8 0.00028 -0.00850 0.00181
O9 0.00021 0.00062 0.00026
O10 -0.00364 -0.00587 0.00531
O11 -0.00242 0.00383 -0.00284
O12 -0.00576 -0.00184 -0.00450
O13 0.00201 0.00053 0.00764
O14 0.00102 0.00143 -0.00068
O15 -0.00534 0.01370 -0.00745
O16 0.00407 -0.00526 0.00035
O17 0.00284 0.00179 -0.01985
O18 0.00534 -0.00518 0.00957
O19 0.00006 -0.00318 0.00159
O20 -0.01440 -0.01627 0.01384
O21 0.00056 -0.00179 0.00024
O22 0.00244 -0.04108 0.00259
O23 0.00156 -0.00324 -0.00164
O24 0.00084 -0.00359 -0.00319
Na1 -0.00137 -0.00902 0.00156
K1 -0.00164 -0.00331 -0.00436
K2 -0.00109 0.00296 0.00096
Ca1 0.00201 -0.00476 -0.00262
Ca2 0.00180 0.00790 0.00179
Ca3 0.01222 -0.01821 0.01279
Ca4 -0.00066 0.00508 -0.01325
Ca5 0.00067 0.00008 -0.00195
Ca6 -0.00127 -0.00167 0.00272
Cu1 0.00098 0.00137 0.00231
Ta1 -0.00290 -0.00161 -0.00609
Ta2 0.00234 0.01337 -0.02204
Ta3 0.00343 -0.00010 0.00414
Ta4 -0.00604 0.01073 -0.00254
Ta5 -0.07742 -0.09798 0.05662
Ta6 0.00031 -0.00574 0.01129
Tl1 -0.00125 -0.00202 0.00132
Tl2 0.00083 0.00036 -0.00149

O4 moved by 0.00012 0.00740 -0.01305; energy -118384.208282
O1 0.01192 0.00682 -0.02067
O2 0.00037 -0.00347 0.00054
O3 -0.00110 0.00242 -0.00191
O4 -0.09154 -0.17671 0.07080
O5 -0.00137 -0.00297 0.00244
O6 -0.00223 0.00127 -0.00413
O7 -0.00055 -0.00480 -0.00566
O8 -0.00211 0.00771 -0.00420
O9 0.00002 -0.00082 -0.00054
O10 0.00426 0.00576 -0.00592
O11 0.00238 -0.00244 0.00283
O12 0.00490 0.00057 0.00340
O13 -0.00190 0.00099 -0.00867
O14 0.00003 -0.00238 -0.00072
O15 0.00403 -0.01518 0.00707
O16 -0.00272 0.00456 0.00025
O17 -0.00212 -0.00080 0.02235
O18 -0.00442 0.00602 -0.00879
O19 0.00117 0.00307 -0.00178
O20 0.01454 0.01666 -0.01410
O21 -0.00007 0.00106 -0.00017
O22 -0.00237 0.04222 -0.00180
O23 0.00077 0.00171 0.00109
O24 -0.00056 0.00469 0.00230
Na1 0.00089 0.00978 -0.00156
K1 0.00170 0.00364 0.00401
K2 0.00051 -0.00265 -0.00187
Ca1 -0.00128 0.00334 0.00230
Ca2 -0.00211 -0.00739 -0.00230
Ca3 -0.01234 0.01724 -0.01272
Ca4 -0.00004 -0.00642 0.01336
Ca5 -0.00085 -0.00026 0.00085
Ca6 0.00079 0.00316 -0.00141
Cu1 0.00121 -0.00022 0.00154
Ta1 0.00208 -0.00017 0.00761
Ta2 -0.00206 -0.01304 0.02325
Ta3 -0.00419 -0.00062 -0.00453
Ta4 0.00319 -0.00761 0.00300
Ta5 0.08201 0.09909 -0.05796
Ta6 -0.00161 0.00572 -0.00957
Tl1 0.00150 0.00163 -0.00034
Tl2 -0.00078 -0.00122 0.00242

O5 moved by 0.01500 0.00000 0.00000; energy -118384.207668
O1 0.00223 -0.00049 0.00127
O2 0.03357 0.00801 0.01008
O3 0.00099 0.00473 -0.00193
O4 0.01139 0.00772 0.00636
O5 -0.23044 -0.04040 0.11328
O6 -0.00432 0.00528 -0.00130
O7 0.00655 -0.00253 -0.00113
O8 0.00060 0.00024 -0.00453
O9 -0.00533 0.00027 -0.00748
O10 -0.00115 -0.00356 -0.00088
O11 -0.00034 0.00018 -0.00001
O12 -0.02021 -0.00144 0.00064
O13 -0.00121 -0.00073 -0.00382
O14 -0.00120 -0.00005 -0.00076
O15 0.01281 -0.02664 -0.01451
O16 0.02661 0.01188 -0.03121
O17 0.00069 -0.00061 0.00067
O18 0.00120 0.00176 0.00000
O19 0.01439 -0.00500 -0.00260
O20 0.00021 0.00131 0.00061
O21 0.00863 0.02373 0.00514
O22 0.00192 0.00042 0.00073
O23 -0.00045 0.00283 -0.00196
O24 0.00191 0.00312 -0.00063
Na1 -0.00524 0.00254 -0.00547
K1 0.00343 0.00298 -0.00275
K2 0.00077 0.00090 -0.00146
Ca1 0.02535 -0.01172 0.01136
Ca2 -0.00243 -0.00198 -0.00110
Ca3 0.00562 -0.00780 -0.00538
Ca4 -0.00140 -0.00162 0.00104
Ca5 0.01018 0.00924 0.00243
Ca6 -0.00158 0.00031 0.00317
Cu1 0.00043 0.00018 0.00171
Ta1 -0.01782 -0.01136 -0.00682
Ta2 0.00472 -0.00127 0.00248
Ta3 0.00483 -0.00049 0.00420
Ta4 -0.00274 -0.00974 0.01192
Ta5 -0.01533 0.00312 -0.00261
Ta6 0.13237 0.03334 -0.08179
Tl1 -0.00098 0.00244 0.00035
Tl2 0.00072 0.00088 0.00277

O5 moved by -0.01500 0.00000 0.00000; energy -118384.207624
O1 -0.00324 0.00085 -0.00052
O2 -0.03474 -0.00878 -0.01073
O3 -0.00253 -0.00269 0.00104
O4 -0.01100 -0.00719 -0.00625
O5 0.23775 0.04241 -0.12245
O6 0.00494 -0.00514 0.00235
O7 -0.00597 0.00268 0.00034
O8 -0.00245 -0.00093 0.00216
O9 0.00556 -0.00046 0.00733
O10 0.00182 0.00353 0.00023
O11 0.00028 0.00121 0.00008
O12 0.01959 0.00028 -0.00197
O13 0.00132 0.00228 0.00276
O14 0.00231 -0.00095 -0.00065
O15 -0.01371 0.02529 0.01427
O16 -0.02580 -0.01264 0.03220
O17 0.00019 0.00167 0.00190
O18 -0.00033 -0.00094 0.00063
O19 -0.01314 0.00475 0.00238
O20 0.00012 -0.00079 -0.00098
O21 -0.00799 -0.02470 -0.00515
O22 -0.00180 0.00020 -0.00015
O23 0.00279 -0.00435 0.00144
O24 -0.00165 -0.00202 -0.00023
Na1 0.00539 -0.00170 0.00598
K1 -0.00291 -0.00233 0.00218
K2 -0.00134 -0.00061 0.00055
Ca1 -0.02533 0.01116 -0.01258
Ca2 0.00213 0.00246 0.00058
Ca3 -0.00514 0.00685 0.00533
Ca4 0.00069 0.00023 -0.00083
Ca5 -0.01025 -0.00939 -0.00351
Ca6 0.00113 0.00118 -0.00189
Cu1 0.00180 0.00099 0.00212
Ta1 0.01691 0.00991 0.00864
Ta2 -0.00447 0.00155 -0.00098
Ta3 -0.00567 -0.00027 -0.00476
Ta4 -0.00007 0.01285 -0.01158
Ta5 0.01457 -0.00550 0.00059
Ta6 -0.14020 -0.03655 0.09236
Tl1 0.00103 -0.00265 -0.00023
Tl2 -0.00064 -0.00175 -0.00188

O5 moved by -0.00001 0.01500 0.00000; energy -118384.208365
O1 -0.00144 0.00459 0.00049
O2 0.00236 -0.01003 0.00263
O3 -0.00281 0.00123 -0.00687
O4 0.00475 0.00253 0.00464
O5 -0.04051 -0.13796 0.04951
O6 -0.00414 0.01989 -0.00541
O7 -0.00164 -0.00156 0.00408
O8 -0.00106 0.00023 -0.00340
O9 -0.00001 -0.00457 -0.00495
O10 0.00388 0.01228 -0.00114
O11 -0.00057 0.00138 0.00236
O12 -0.00494 -0.00438 -0.02002
O13 -0.00133 0.00210 -0.00462
O14 0.00163 -0.00399 0.00585
O15 -0.02268 0.00399 0.01965
O16 0.00749 0.00878 -0.01201
O17 0.00084 0.00267 0.00499
O18 -0.00169 0.00806 0.00181
O19 -0.00518 0.00357 0.00138
O20 -0.00028 0.00499 -0.00020
O21 0.02959 0.02391 -0.00458
O22 -0.00096 0.00530 0.00056
O23 0.00144 0.00101 -0.00247
O24 -0.00018 0.00169 -0.00267
Na1 -0.00046 0.00706 -0.00017
K1 0.00226 0.00576 -0.00185
K2 0.00034 -0.00343 0.00130
Ca1 -0.00485 0.01680 -0.00485
Ca2 -0.00161 -0.00535 0.00248
Ca3 -0.00146 -0.01514 -0.01116
Ca4 -0.00138 -0.00504 0.00144
Ca5 -0.00039 0.02837 0.01076
Ca6 -0.00027 0.00176 -0.00012
Cu1 0.00260 -0.00049 0.00320
Ta1 -0.00388 0.00160 -0.01155
Ta2 0.00567 -0.01911 0.00634
Ta3 0.00077 0.00307 -0.00204
Ta4 -0.00021 -0.00440 0.00978
Ta5 0.00358 -0.01282 -0.00270
Ta6 0.03692 0.05415 -0.02741
Tl1 0.00009 0.00093 -0.00257
Tl2 -0.00028 0.00055 -0.00037

O5 moved by 0.00001 -0.01500 0.00000; energy -118384.208366
O1 0.00036 -0.00426 0.00029
O2 -0.00262 0.00957 -0.00293
O3 0.00118 0.00088 0.00588
O4 -0.00436 -0.00211 -0.00455
O5 0.04188 0.13851 -0.04827
O6 0.00472 -0.01927 0.00628
O7 0.00233 0.00177 -0.00485
O8 -0.00078 -0.00095 0.00098
O9 0.00028 0.00437 0.00479
O10 -0.00326 -0.01243 0.00046
O11 0.00049 0.00003 -0.00224
O12 0.00404 0.00328 0.01882
O13 0.00138 -0.00059 0.00342
O14 -0.00062 0.00304 -0.00731
O15 0.02148 -0.00570 -0.01981
O16 -0.00585 -0.00928 0.01214
O17 0.00002 -0.00161 -0.00242
O18 0.00251 -0.00714 -0.00121
O19 0.00651 -0.00369 -0.00158
O20 0.00057 -0.00447 -0.00013
O21 -0.02981 -0.02515 0.00479
O22 0.00110 -0.00468 0.00003
O23 0.00088 -0.00244 0.00194
O24 0.00046 -0.00052 0.00181
Na1 0.00007 -0.00607 0.00032
K1 -0.00205 -0.00538 0.00154
K2 -0.00093 0.00373 -0.00226
Ca1 0.00498 -0.01771 0.00393
Ca2 0.00134 0.00579 -0.00305
Ca3 0.00186 0.01398 0.01087
Ca4 0.00060 0.00366 -0.00119
Ca5 0.00060 -0.03068 -0.01362
Ca6 -0.00020 -0.00029 0.00139
Cu1 -0.00039 0.00166 0.00065
Ta1 0.00311 -0.00349 0.01322
Ta2 -0.00515 0.01928 -0.00476
Ta3 -0.00156 -0.00391 0.00155
Ta4 -0.00257 0.00721 -0.00913
Ta5 -0.00432 0.01054 0.00062
Ta6 -0.03865 -0.05305 0.02963
Tl1 -0.00005 -0.00108 0.00272
Tl2 0.00037 -0.00138 0.00132

O5 moved by -0.00012 -0.00740 0.01305; energy -118384.207510
O1 0.00122 -0.00469 -0.00510
O2 -0.00067 0.00720 -0.01410
O3 0.00313 -0.00415 0.01051
O4 -0.00146 0.00208 -0.00350
O5 0.13023 0.11143 -0.22618
O6 0.00372 -0.01795 0.00249
O7 -0.00497 0.00394 -0.00112
O8 0.00025 -0.00252 0.00311
O9 0.00534 0.00238 0.02608
O10 0.00078 -0.00026 0.00178
O11 -0.00121 0.00409 0.00264
O12 0.01208 -0.01428 0.05187
O13 0.00194 -0.00109 0.00726
O14 0.00436 0.00439 0.00008
O15 -0.00719 0.02245 -0.00400
O16 -0.02068 -0.01688 0.03763
O17 0.00206 0.00287 0.00390
O18 0.00157 -0.00312 -0.00059
O19 0.00006 0.00037 -0.00459
O20 0.00107 -0.00161 -0.00270
O21 -0.01826 -0.02447 -0.01448
O22 -0.00108 -0.00042 -0.00123
O23 0.00327 -0.00857 0.00468
O24 0.00053 -0.00388 0.00219
Na1 0.00020 -0.00329 0.00792
K1 -0.00130 -0.00307 0.00424
K2 -0.00111 0.00380 -0.00040
Ca1 0.00202 -0.00978 0.01216
Ca2 0.00153 0.00488 -0.00078
Ca3 -0.00101 0.00173 0.00851
Ca4 0.00127 0.00205 -0.00179
Ca5 -0.00236 -0.01226 0.00709
Ca6 0.00226 0.00022 -0.00316
Cu1 -0.00360 0.00366 -0.00202
Ta1 0.00632 -0.00715 0.01558
Ta2 -0.00787 0.01313 -0.00282
Ta3 -0.01192 -0.00558 -0.01787
Ta4 -0.00409 0.02138 -0.01884
Ta5 0.00499 -0.00712 0.00581
Ta6 -0.10217 -0.05068 0.11663
Tl1 0.00017 -0.00396 -0.00133
Tl2 0.00055 -0.00529 -0.00548

O5 moved by 0.00012 0.00740 -0.01305; energy -118384.207550
O1 -0.00231 0.00510 0.00598
O2 0.00033 -0.00774 0.01366
O3 -0.00475 0.00616 -0.01150
O4 0.00171 -0.00171 0.00350
O5 -0.11946 -0.11096 0.21923
O6 -0.00307 0.01836 -0.00143
O7 0.00554 -0.00377 0.00044
O8 -0.00207 0.00182 -0.00549
O9 -0.00510 -0.00261 -0.02669
O10 -0.00009 0.00029 -0.00244
O11 0.00118 -0.00274 -0.00263
O12 -0.01247 0.01264 -0.05151
O13 -0.00185 0.00269 -0.00830
O14 -0.00334 -0.00544 -0.00140
O15 0.00652 -0.02411 0.00333
O16 0.02190 0.01606 -0.03664
O17 -0.00123 -0.00187 -0.00143
O18 -0.00075 0.00406 0.00124
O19 0.00106 -0.00042 0.00439
O20 -0.00077 0.00212 0.00237
O21 0.01875 0.02360 0.01420
O22 0.00121 0.00102 0.00181
O23 -0.00096 0.00706 -0.00524
O24 -0.00027 0.00498 -0.00310
Na1 -0.00028 0.00420 -0.00753
K1 0.00183 0.00367 -0.00475
K2 0.00052 -0.00351 -0.00048
Ca1 -0.00275 0.00963 -0.01372
Ca2 -0.00180 -0.00442 0.00031
Ca3 0.00142 -0.00261 -0.00857
Ca4 -0.00201 -0.00348 0.00198
Ca5 0.00219 0.01205 -0.00825
Ca6 -0.00274 0.00131 0.00442
Cu1 0.00569 -0.00246 0.00582
Ta1 -0.00697 0.00541 -0.01403
Ta2 0.00823 -0.01304 0.00427
Ta3 0.01122 0.00497 0.01747
Ta4 0.00132 -0.01837 0.01934
Ta5 -0.00572 0.00494 -0.00791
Ta6 0.09069 0.04903 -0.10845
Tl1 -0.00013 0.00373 0.00148
Tl2 -0.00046 0.00436 0.00634

O6 moved by 0.01500 0.00000 0.00000; energy -118384.207756
O1 0.03019 0.00336 -0.00732
O2 0.00124 -0.00268 -0.00226
O3 0.00246 0.00255 0.00027
O4 0.00676 0.00080 0.00337
O5 -0.00429 -0.00455 0.00081
O6 -0.21874 0.10194 -0.02176
O7 0.00197 -0.00220 0.00098
O8 0.00895 -0.00084 -0.01148
O9 -0.00341 -0.00184 -0.00126
O10 -0.02230 -0.00242 0.00077
O11 -0.00180 0.00309 0.00374
O12 -0.00082 -0.00092 -0.00011
O13 0.01608 0.00299 0.03040
O14 -0.00054 -0.00234 0.00146
O15 -0.00074 -0.00141 -0.00180
O16 0.00080 -0.00070 0.00189
O17 0.00199 0.00043 0.00129
O18 0.03766 -0.02876 0.00398
O19 0.00279 -0.00119 -0.00176
O20 0.01401 -0.00990 -0.02674
O21 -0.00089 -0.00306 -0.00126
O22 0.01727 0.00195 0.00965
O23 0.00142 -0.00022 -0.00144
O24 0.00252 0.00103 -0.00049
Na1 -0.00066 0.00173 -0.00040
K1 0.00408 -0.00434 -0.00172
K2 0.00088 -0.00087 -0.00072
Ca1 0.02233 0.00986 0.00478
Ca2 -0.00310 0.00026 0.00170
Ca3 0.01171 -0.00252 -0.00855
Ca4 -0.00777 -0.00733 0.00227
Ca5 0.00038 0.00263 -0.00023
Ca6 -0.00103 0.00131 0.00079
Cu1 0.00203 0.00079 0.00327
Ta1 -0.00119 0.01233 0.00274
Ta2 0.11138 -0.06615 0.01663
Ta3 0.00300 -0.00091 -0.00083
Ta4 -0.01630 -0.00280 -0.00497
Ta5 -0.02177 -0.00259 0.00866
Ta6 0.00300 0.00286 -0.00077
Tl1 -0.00069 -0.00036 -0.00179
Tl2 0.00111 0.00100 -0.00171

O6 moved by -0.01500 0.00000 0.00000; energy -118384.207715
O1 -0.03166 -0.00312 0.00827
O2 -0.00172 0.00212 0.00186
O3 -0.00400 -0.00051 -0.00117
O4 -0.00648 -0.00037 -0.00328
O5 0.00497 0.00432 -0.00190
O6 0.22555 -0.10979 0.02549
O7 -0.00137 0.00240 -0.00174
O8 -0.01074 0.00010 0.00897
O9 0.00365 0.00170 0.00103
O10 0.02318 0.00193 -0.00134
O11 0.00179 -0.00176 -0.00375
O12 0.00001 -0.00035 -0.00094
O13 -0.01597 -0.00146 -0.03181
O14 0.00162 0.00136 -0.00290
O15 -0.00015 -0.00017 0.00140
O16 0.00050 0.00008 -0.00127
O17 -0.00110 0.00063 0.00129
O18 -0.03724 0.02996 -0.00337
O19 -0.00157 0.00111 0.00157
O20 -0.01354 0.01052 0.02668
O21 0.00141 0.00234 0.00134
O22 -0.01711 -0.00128 -0.00888
O23 0.00092 -0.00129 0.00092
O24 -0.00225 0.00009 -0.00039
Na1 0.00022 -0.00074 0.00054
K1 -0.00357 0.00417 0.00136
K2 -0.00145 0.00118 -0.00019
Ca1 -0.02240 -0.01243 -0.00544
Ca2 0.00279 0.00020 -0.00225
Ca3 -0.01118 0.00144 0.00843
Ca4 0.00829 0.00688 -0.00231
Ca5 -0.00054 -0.00279 -0.00083
Ca6 0.00059 0.00018 0.00048
Cu1 0.00019 0.00038 0.00057
Ta1 0.00039 -0.01415 -0.00109
Ta2 -0.11782 0.07517 -0.01714
Ta3 -0.00388 0.00016 0.00033
Ta4 0.01344 0.00586 0.00545
Ta5 0.02089 0.00032 -0.01093
Ta6 -0.00438 -0.00271 0.00244
Tl1 0.00074 0.00016 0.00196
Tl2 -0.00103 -0.00188 0.00260

O6 moved by -0.00001 0.01500 0.00000; energy -118384.207648
O1 -0.00094 -0.01381 0.00098
O2 0.00342 0.01089 -0.00018
O3 0.00129 -0.00091 0.00779
O4 -0.00584 -0.00268 -0.00303
O5 0.00553 0.01929 -0.01016
O6 0.11026 -0.23465 0.02309
O7 -0.00051 0.00391 -0.00198
O8 -0.00288 -0.00380 -0.00146
O9 0.00269 0.00789 0.00891
O10 0.00540 0.05222 -0.01989
O11 0.00092 -0.00007 -0.00155
O12 -0.00198 0.00010 -0.00453
O13 -0.00601 -0.01458 -0.01730
O14 0.00198 0.00547 -0.00379
O15 0.00459 -0.00098 -0.00538
O16 0.00205 0.00082 -0.00263
O17 0.00126 0.00071 0.00431
O18 -0.02196 0.03835 -0.00194
O19 0.00089 0.00483 0.00137
O20 -0.02049 -0.00069 0.02684
O21 0.00197 0.00747 0.00311
O22 0.00130 -0.00434 0.00412
O23 0.00143 -0.00242 0.00268
O24 -0.00017 -0.00047 0.00119
Na1 0.00058 -0.00097 0.00127
K1 -0.00201 0.00684 0.00105
K2 -0.00078 -0.00126 -0.00300
Ca1 0.00073 0.01239 -0.00049
Ca2 0.00117 -0.00268 -0.00415
Ca3 -0.00173 0.01196 0.00456
Ca4 -0.00026 0.02099 -0.00223
Ca5 -0.00001 -0.01268 -0.00263
Ca6 0.00113 -0.00102 -0.00142
Cu1 0.00104 0.00080 0.00170
Ta1 -0.00260 -0.02531 -0.00310
Ta2 -0.07421 0.11096 -0.01673
Ta3 -0.00694 -0.00663 -0.00786
Ta4 0.00306 0.01072 0.00115
Ta5 0.00526 0.01672 -0.00362
Ta6 -0.00932 -0.01215 0.01350
Tl1 0.00015 -0.00026 0.00332
Tl2 0.00049 -0.00100 0.00817

O6 moved by 0.00001 -0.01500 0.00000; energy -118384.207669
O1 -0.00002 0.01417 -0.00021
O2 -0.00398 -0.01152 -0.00019
O3 -0.00291 0.00301 -0.00882
O4 0.00613 0.00318 0.00306
O5 -0.00491 -0.01989 0.00928
O6 -0.10165 0.23006 -0.01928
O7 0.00113 -0.00373 0.00121
O8 0.00098 0.00310 -0.00082
O9 -0.00245 -0.00813 -0.00929
O10 -0.00459 -0.05093 0.01868
O11 -0.00093 0.00139 0.00151
O12 0.00120 -0.00140 0.00355
O13 0.00638 0.01596 0.01641
O14 -0.00095 -0.00645 0.00232
O15 -0.00561 -0.00052 0.00503
O16 -0.00079 -0.00149 0.00334
O17 -0.00043 0.00032 -0.00184
O18 0.02272 -0.03715 0.00259
O19 0.00034 -0.00499 -0.00156
O20 0.02081 0.00097 -0.02699
O21 -0.00152 -0.00825 -0.00302
O22 -0.00129 0.00493 -0.00361
O23 0.00087 0.00096 -0.00322
O24 0.00045 0.00160 -0.00206
Na1 -0.00103 0.00195 -0.00114
K1 0.00252 -0.00692 -0.00139
K2 0.00019 0.00158 0.00208
Ca1 -0.00125 -0.01525 -0.00023
Ca2 -0.00145 0.00319 0.00362
Ca3 0.00215 -0.01306 -0.00468
Ca4 0.00045 -0.02174 0.00222
Ca5 -0.00021 0.01250 0.00156
Ca6 -0.00160 0.00251 0.00273
Cu1 0.00114 0.00038 0.00210
Ta1 0.00187 0.02372 0.00477
Ta2 0.06617 -0.10562 0.01639
Ta3 0.00617 0.00592 0.00756
Ta4 -0.00588 -0.00785 -0.00080
Ta5 -0.00587 -0.01917 0.00169
Ta6 0.00811 0.01239 -0.01209
Tl1 -0.00010 0.00007 -0.00317
Tl2 -0.00040 0.00016 -0.00721

O6 moved by -0.00012 -0.00740 0.01305; energy -118384.208026
O1 -0.00064 0.00771 -0.00722
O2 -0.00248 -0.00606 -0.00273
O3 -0.00198 0.00512 -0.00328
O4 0.00836 -0.00143 0.00446
O5 -0.00380 -0.01495 0.00331
O6 -0.06947 0.13092 -0.13823
O7 0.00063 -0.00204 0.00056
O8 -0.00170 0.00094 0.00302
O9 0.00049 0.00097 -0.00039
O10 -0.00308 -0.04041 0.00441
O11 -0.00480 0.00771 0.01256
O12 0.00138 -0.00180 0.00353
O13 0.02501 0.00392 0.02987
O14 -0.00017 -0.00401 0.00191
O15 -0.00672 -0.00863 0.00451
O16 -0.00112 -0.00285 0.00605
O17 0.00069 0.00140 0.00457
O18 0.01782 -0.02625 0.00482
O19 0.00067 -0.00216 -0.00221
O20 -0.01222 0.01719 -0.00829
O21 -0.00148 -0.00515 -0.00316
O22 0.00708 0.00592 0.00019
O23 -0.00012 0.00331 0.00061
O24 0.00233 0.00352 0.00180
Na1 -0.00096 0.00233 -0.00072
K1 -0.00089 -0.00124 0.00287
K2 -0.00031 -0.00148 0.00009
Ca1 0.00417 -0.00413 0.01087
Ca2 -0.00013 -0.00210 0.00077
Ca3 0.00374 -0.01186 0.03831
Ca4 0.00100 -0.01366 0.01335
Ca5 -0.00018 0.00802 0.00157
Ca6 -0.00148 -0.00006 -0.00076
Cu1 0.00108 0.00070 0.00002
Ta1 0.00093 0.01425 0.00531
Ta2 0.04015 -0.06151 0.04636
Ta3 0.00458 -0.00479 -0.00547
Ta4 -0.00967 -0.01249 -0.01293
Ta5 -0.00290 -0.00539 -0.00044
Ta6 0.00635 0.01495 -0.00780
Tl1 -0.00023 0.00240 -0.00487
Tl2 0.00003 0.00316 -0.00713

O6 moved by 0.00012 0.00740 -0.01305; energy -118384.208028
O1 -0.00025 -0.00734 0.00786
O2 0.00193 0.00548 0.00224
O3 0.00040 -0.00304 0.00243
O4 -0.00784 0.00190 -0.00442
O5 0.00445 0.01448 -0.00438
O6 0.07238 -0.13329 0.13464
O7 0.00001 0.00223 -0.00128
O8 -0.00015 -0.00164 -0.00538
O9 -0.00023 -0.00109 0.00020
O10 0.00374 0.04097 -0.00491
O11 0.00464 -0.00614 -0.01223
O12 -0.00219 0.00051 -0.00455
O13 -0.02531 -0.00244 -0.03126
O14 0.00119 0.00300 -0.00330
O15 0.00558 0.00693 -0.00484
O16 0.00239 0.00218 -0.00538
O17 0.00015 -0.00034 -0.00205
O18 -0.01681 0.02696 -0.00435
O19 0.00059 0.00201 0.00198
O20 0.01270 -0.01667 0.00769
O21 0.00192 0.00436 0.00320
O22 -0.00693 -0.00525 0.00028
O23 0.00243 -0.00480 -0.00115
O24 -0.00207 -0.00240 -0.00268
Na1 0.00050 -0.00133 0.00087
K1 0.00094 0.00156 -0.00308
K2 -0.00028 0.00178 -0.00100
Ca1 -0.00343 0.00260 -0.01112
Ca2 -0.00017 0.00260 -0.00126
Ca3 -0.00288 0.01043 -0.03441
Ca4 -0.00123 0.01258 -0.01317
Ca5 -0.00003 -0.00817 -0.00263
Ca6 0.00099 0.00153 0.00200
Cu1 0.00110 0.00048 0.00380
Ta1 -0.00167 -0.01579 -0.00365
Ta2 -0.04312 0.06404 -0.04390
Ta3 -0.00526 0.00392 0.00486
Ta4 0.00692 0.01556 0.01334
Ta5 0.00212 0.00281 -0.00136
Ta6 -0.00759 -0.01458 0.00945
Tl1 0.00027 -0.00259 0.00497
Tl2 0.00007 -0.00401 0.00799

O7 moved by 0.01500 0.00000 0.00000; energy -118384.207481
O1 -0.00043 0.00019 0.00049
O2 0.00436 0.02008 0.01214
O3 -0.00010 0.00366 -0.00313
O4 -0.00034 0.00038 0.00114
O5 0.00658 -0.00210 -0.00758
O6 0.00199 -0.00071 0.00042
O7 -0.25734 0.04429 -0.12917
O8 -0.00120 -0.00049 -0.00158
O9 0.01886 -0.00589 0.00621
O10 0.00721 0.00864 -0.00300
O11 0.00657 -0.00131 0.00271
O12 0.00232 -0.00009 0.00328
O13 0.00068 -0.00019 -0.00195
O14 0.05171 0.00711 -0.01446
O15 0.00005 0.00226 0.00127
O16 -0.00040 0.00043 0.00362
O17 0.00028 0.00180 0.00258
O18 0.00551 -0.02349 -0.00193
O19 -0.02481 -0.00299 0.00513
O20 0.00101 -0.00129 0.00063
O21 0.02936 0.00393 0.01811
O22 -0.00041 -0.00063 0.00127
O23 0.00194 -0.00128 0.00119
O24 -0.00166 -0.00387 0.00150
Na1 0.00095 -0.00024 -0.00038
K1 0.00340 0.00232 0.00204
K2 -0.00035 0.00095 -0.00101
Ca1 -0.00381 -0.00263 0.00253
Ca2 0.00021 0.00250 -0.00464
Ca3 -0.00004 -0.00083 -0.00151
Ca4 0.00326 -0.00117 0.00189
Ca5 0.02007 0.00344 -0.00947
Ca6 0.00599 0.00767 -0.00571
Cu1 0.00074 0.00073 0.00139
Ta1 0.15876 -0.03791 0.12300
Ta2 -0.01320 0.00544 0.00200
Ta3 -0.01819 -0.01194 0.00677
Ta4 0.00028 0.00306 0.00114
Ta5 0.00080 -0.00184 -0.00402
Ta6 -0.01115 -0.01110 -0.00915
Tl1 0.00268 -0.00485 -0.00332
Tl2 -0.00215 -0.00206 -0.00039

O7 moved by -0.01500 0.00000 0.00000; energy -118384.207500
O1 -0.00065 0.00014 0.00029
O2 -0.00500 -0.02044 -0.01257
O3 -0.00162 -0.00168 0.00226
O4 0.00068 0.00004 -0.00103
O5 -0.00594 0.00186 0.00664
O6 -0.00135 0.00093 0.00060
O7 0.25225 -0.04082 0.11621
O8 -0.00064 -0.00021 -0.00082
O9 -0.01864 0.00591 -0.00657
O10 -0.00661 -0.00890 0.00234
O11 -0.00658 0.00272 -0.00270
O12 -0.00310 -0.00120 -0.00426
O13 -0.00062 0.00168 0.00081
O14 -0.04976 -0.00794 0.01267
O15 -0.00108 -0.00381 -0.00163
O16 0.00160 -0.00105 -0.00287
O17 0.00050 -0.00076 -0.00001
O18 -0.00473 0.02419 0.00247
O19 0.02570 0.00299 -0.00572
O20 -0.00072 0.00180 -0.00097
O21 -0.02873 -0.00463 -0.01779
O22 0.00053 0.00125 -0.00068
O23 0.00032 -0.00015 -0.00173
O24 0.00190 0.00492 -0.00234
Na1 -0.00142 0.00123 0.00052
K1 -0.00340 -0.00192 -0.00221
K2 -0.00026 -0.00064 0.00005
Ca1 0.00459 0.00116 -0.00276
Ca2 -0.00045 -0.00202 0.00407
Ca3 0.00043 -0.00026 0.00138
Ca4 -0.00402 -0.00022 -0.00165
Ca5 -0.02317 -0.00402 0.01029
Ca6 -0.00653 -0.00621 0.00697
Cu1 0.00145 0.00045 0.00243
Ta1 -0.15125 0.03312 -0.11050
Ta2 0.01363 -0.00505 -0.00050
Ta3 0.01760 0.01097 -0.00703
Ta4 -0.00299 0.00004 -0.00074
Ta5 -0.00146 -0.00051 0.00192
Ta6 0.00994 0.01124 0.01055
Tl1 -0.00267 0.00454 0.00334
Tl2 0.00225 0.00125 0.00133

O7 moved by -0.00001 0.01500 0.00000; energy -118384.208774
O1 0.00090 0.00280 0.00040
O2 0.00758 -0.00751 0.00858
O3 0.00728 0.01359 -0.00581
O4 0.00008 -0.00258 0.00408
O5 -0.00229 -0.00188 0.00295
O6 -0.00199 0.00395 0.00020
O7 0.04327 -0.08409 0.09278
O8 -0.00253 0.00410 -0.00105
O9 -0.01504 0.00354 -0.00485
O10 0.00380 0.00315 -0.00173
O11 -0.00221 -0.00335 -0.00299
O12 0.00051 -0.00099 0.00078
O13 0.00107 0.00514 0.00180
O14 -0.00123 -0.01036 0.00443
O15 -0.00057 -0.00203 0.00032
O16 -0.00015 0.00496 -0.00097
O17 0.00075 -0.00369 -0.00397
O18 -0.00949 0.00961 -0.00512
O19 0.00005 -0.00535 -0.02004
O20 -0.00001 0.00164 -0.00216
O21 -0.00574 -0.00167 -0.00708
O22 0.00022 0.00043 -0.00155
O23 0.00079 0.00199 -0.00458
O24 0.00217 0.00892 -0.00360
Na1 -0.00047 0.00118 -0.00140
K1 0.00127 -0.00536 -0.00340
K2 -0.00032 -0.00088 0.00136
Ca1 -0.00010 -0.00297 -0.00376
Ca2 0.00014 -0.00178 0.00402
Ca3 0.00022 0.00014 0.00094
Ca4 -0.00113 -0.00726 0.00182
Ca5 0.00541 0.01168 -0.00654
Ca6 -0.00457 0.02081 -0.02042
Cu1 0.00189 -0.00026 0.00192
Ta1 -0.03347 0.05300 -0.03582
Ta2 0.00358 -0.01059 0.00217
Ta3 0.00356 0.00764 0.00758
Ta4 -0.00247 -0.01467 0.00496
Ta5 0.00055 0.00165 0.00176
Ta6 -0.00006 0.00630 -0.00247
Tl1 -0.00097 0.00160 -0.00284
Tl2 -0.00028 -0.00058 -0.00062

O7 moved by 0.00001 -0.01500 0.00000; energy -118384.208782
O1 -0.00194 -0.00244 0.00038
O2 -0.00809 0.00683 -0.00897
O3 -0.00870 -0.01138 0.00482
O4 0.00026 0.00306 -0.00407
O5 0.00294 0.00145 -0.00399
O6 0.00261 -0.00369 0.00083
O7 -0.04205 0.08221 -0.09117
O8 0.00069 -0.00480 -0.00134
O9 0.01508 -0.00373 0.00453
O10 -0.00320 -0.00322 0.00112
O11 0.00212 0.00471 0.00307
O12 -0.00137 -0.00031 -0.00188
O13 -0.00098 -0.00358 -0.00288
O14 0.00195 0.00928 -0.00567
O15 -0.00039 0.00035 -0.00072
O16 0.00150 -0.00565 0.00152
O17 0.00012 0.00472 0.00652
O18 0.01055 -0.00876 0.00596
O19 0.00122 0.00551 0.01969
O20 0.00031 -0.00110 0.00182
O21 0.00590 0.00079 0.00673
O22 -0.00010 0.00022 0.00212
O23 0.00155 -0.00351 0.00400
O24 -0.00190 -0.00777 0.00268
Na1 0.00002 -0.00015 0.00157
K1 -0.00122 0.00584 0.00321
K2 -0.00026 0.00115 -0.00225
Ca1 0.00084 0.00157 0.00345
Ca2 -0.00043 0.00218 -0.00448
Ca3 0.00021 -0.00122 -0.00106
Ca4 0.00039 0.00590 -0.00165
Ca5 -0.00544 -0.01171 0.00528
Ca6 0.00395 -0.01871 0.02030
Cu1 0.00032 0.00143 0.00192
Ta1 0.03250 -0.05374 0.03697
Ta2 -0.00323 0.01082 -0.00068
Ta3 -0.00430 -0.00822 -0.00815
Ta4 -0.00037 0.01764 -0.00444
Ta5 -0.00130 -0.00402 -0.00378
Ta6 -0.00125 -0.00578 0.00429
Tl1 0.00106 -0.00191 0.00292
Tl2 0.00037 -0.00030 0.00151

O7 moved by -0.00012 -0.00740 0.01305; energy -118384.207092
O1 -0.00200 -0.00180 0.00200
O2 0.00556 0.02221 0.00664
O3 -0.00905 -0.01068 0.00052
O4 0.00027 0.00063 0.00281
O5 0.00097 0.00453 -0.00080
O6 0.00262 -0.00313 0.00080
O7 -0.12946 0.11990 -0.28733
O8 -0.00049 -0.00075 -0.00357
O9 0.01435 -0.00470 -0.00084
O10 -0.00072 -0.00387 -0.00324
O11 0.00904 0.00157 0.00457
O12 0.00347 -0.00032 0.00649
O13 -0.00167 -0.00395 -0.00604
O14 0.00354 0.00943 -0.02203
O15 -0.00202 0.00544 0.00279
O16 -0.00383 -0.00088 0.01044
O17 -0.00346 0.00419 0.01229
O18 0.01054 -0.02538 -0.00289
O19 -0.00027 -0.01741 0.05645
O20 0.00038 -0.00300 0.00319
O21 0.01985 0.00465 0.02757
O22 0.00023 -0.00308 0.00426
O23 0.00097 -0.00341 0.00538
O24 -0.00498 -0.01283 0.00720
Na1 0.00033 -0.00286 -0.00355
K1 0.00050 0.00108 0.00527
K2 0.00051 0.00303 -0.00494
Ca1 -0.00091 -0.00212 0.00691
Ca2 -0.00220 0.00714 -0.01162
Ca3 -0.00064 -0.00183 -0.00432
Ca4 0.00145 0.00634 0.00244
Ca5 -0.01886 -0.01027 0.02911
Ca6 0.00764 -0.02121 0.03585
Cu1 0.00040 0.00201 0.00072
Ta1 0.11044 -0.05605 0.15304
Ta2 -0.00787 0.01560 0.00212
Ta3 -0.00571 -0.00348 0.00000
Ta4 0.00438 0.01497 -0.00364
Ta5 0.00144 -0.00339 -0.01321
Ta6 -0.00510 -0.01566 -0.02021
Tl1 0.00085 -0.00788 -0.00248
Tl2 -0.00052 -0.00282 0.00192

O7 moved by 0.00012 0.00740 -0.01305; energy -118384.207119
O1 0.00096 0.00214 -0.00127
O2 -0.00624 -0.02270 -0.00719
O3 0.00755 0.01281 -0.00134
O4 0.00006 -0.00024 -0.00271
O5 -0.00023 -0.00492 -0.00033
O6 -0.00198 0.00339 0.00020
O7 0.12188 -0.12145 0.28200
O8 -0.00138 0.00008 0.00123
O9 -0.01419 0.00449 0.00072
O10 0.00143 0.00390 0.00256
O11 -0.00930 -0.00021 -0.00449
O12 -0.00430 -0.00094 -0.00754
O13 0.00178 0.00554 0.00500
O14 -0.00283 -0.01052 0.02073
O15 0.00105 -0.00710 -0.00319
O16 0.00515 0.00032 -0.00983
O17 0.00443 -0.00321 -0.00990
O18 -0.00969 0.02621 0.00347
O19 0.00135 0.01693 -0.05513
O20 -0.00006 0.00351 -0.00362
O21 -0.01928 -0.00544 -0.02729
O22 -0.00010 0.00365 -0.00374
O23 0.00137 0.00191 -0.00588
O24 0.00540 0.01427 -0.00808
Na1 -0.00078 0.00382 0.00372
K1 -0.00047 -0.00065 -0.00550
K2 -0.00104 -0.00275 0.00404
Ca1 0.00165 0.00073 -0.00721
Ca2 0.00183 -0.00666 0.01114
Ca3 0.00106 0.00079 0.00424
Ca4 -0.00218 -0.00776 -0.00218
Ca5 0.01741 0.01015 -0.02978
Ca6 -0.00878 0.02558 -0.03851
Cu1 0.00182 -0.00086 0.00309
Ta1 -0.10064 0.05321 -0.14470
Ta2 0.00819 -0.01543 -0.00057
Ta3 0.00497 0.00281 -0.00078
Ta4 -0.00732 -0.01214 0.00396
Ta5 -0.00216 0.00118 0.01132
Ta6 0.00377 0.01587 0.02196
Tl1 -0.00082 0.00774 0.00251
Tl2 0.00060 0.00194 -0.00106

O8 moved by 0.01500 0.00000 0.00000; energy -118384.207579
O1 -0.00098 0.00035 0.00484
O2 0.00005 -0.00032 0.00059
O3 0.00175 -0.01629 0.00612
O4 -0.00056 -0.00061 0.00096
O5 0.00188 -0.00031 0.00073
O6 0.01019 -0.00181 -0.00132
O7 0.00003 -0.00154 -0.00080
O8 -0.24261 0.07147 -0.01128
O9 0.00494 0.00242 0.00306
O10 0.00589 0.00110 -0.00290
O11 0.00294 -0.00361 -0.00154
O12 0.00667 0.00172 0.00861
O13 0.05045 0.01144 0.01896
O14 0.00031 -0.00488 0.00136
O15 0.00052 -0.00125 0.00041
O16 0.00449 0.01450 -0.01775
O17 -0.00133 -0.00421 0.00051
O18 -0.00127 0.00076 0.00019
O19 0.00011 -0.00016 -0.00102
O20 0.00041 -0.00123 0.00003
O21 0.00126 0.00099 -0.00093
O22 -0.00104 0.00058 -0.00342
O23 0.02531 -0.03002 -0.01020
O24 -0.02119 -0.00139 -0.00669
Na1 0.00123 0.00010 -0.00068
K1 0.00337 -0.00160 0.00001
K2 -0.00087 -0.00070 0.00031
Ca1 -0.00304 -0.00006 -0.00412
Ca2 0.00120 0.00163 0.00362
Ca3 -0.00018 0.00051 0.00128
Ca4 0.00557 -0.00140 0.00341
Ca5 -0.00029 0.00056 -0.00051
Ca6 0.00155 0.00223 -0.00020
Cu1 0.08548 -0.02192 0.07149
Ta1 0.00056 0.00060 0.00123
Ta2 -0.01082 -0.00632 -0.01510
Ta3 -0.00756 0.01717 -0.00814
Ta4 0.09026 -0.02849 -0.03929
Ta5 0.00164 0.00043 -0.00221
Ta6 -0.01520 -0.00277 0.00155
Tl1 0.00155 0.00249 -0.00292
Tl2 -0.00269 -0.00016 0.00183

O8 moved by -0.01500 0.00000 0.00000; energy -118384.207622
O1 -0.00019 -0.00001 -0.00413
O2 -0.00060 -0.00027 -0.00104
O3 -0.00345 0.01816 -0.00686
O4 0.00089 0.00104 -0.00084
O5 -0.00117 -0.00003 -0.00181
O6 -0.00950 0.00204 0.00247
O7 0.00058 0.00170 0.00002
O8 0.23776 -0.06843 0.02027
O9 -0.00468 -0.00264 -0.00330
O10 -0.00518 -0.00115 0.00226
O11 -0.00296 0.00495 0.00159
O12 -0.00746 -0.00292 -0.00996
O13 -0.04893 -0.00956 -0.01947
O14 0.00071 0.00383 -0.00274
O15 -0.00154 -0.00029 -0.00080
O16 -0.00317 -0.01491 0.01814
O17 0.00213 0.00518 0.00202
O18 0.00203 0.00008 0.00041
O19 0.00112 0.00003 0.00079
O20 -0.00015 0.00172 -0.00034
O21 -0.00079 -0.00176 0.00096
O22 0.00114 0.00003 0.00393
O23 -0.02245 0.02808 0.00955
O24 0.02120 0.00249 0.00591
Na1 -0.00167 0.00088 0.00083
K1 -0.00335 0.00186 -0.00019
K2 0.00026 0.00100 -0.00121
Ca1 0.00381 -0.00136 0.00381
Ca2 -0.00145 -0.00113 -0.00410
Ca3 0.00056 -0.00158 -0.00140
Ca4 -0.00630 0.00004 -0.00316
Ca5 0.00008 -0.00070 -0.00055
Ca6 -0.00203 -0.00072 0.00146
Cu1 -0.08750 0.02373 -0.07347
Ta1 -0.00129 -0.00221 0.00047
Ta2 0.01130 0.00645 0.01627
Ta3 0.00681 -0.01770 0.00759
Ta4 -0.08747 0.02723 0.03421
Ta5 -0.00225 -0.00276 0.00024
Ta6 0.01385 0.00294 0.00020
Tl1 -0.00150 -0.00260 0.00294
Tl2 0.00277 -0.00076 -0.00091

O8 moved by -0.00001 0.01500 0.00000; energy -118384.208644
O1 -0.00042 -0.00236 -0.00289
O2 -0.00099 0.00106 -0.00140
O3 -0.01436 0.02049 -0.00390
O4 0.00113 0.00309 -0.00771
O5 0.00091 0.00041 -0.00266
O6 -0.00016 -0.00332 0.00001
O7 0.00017 0.00455 0.00169
O8 0.06781 -0.10047 -0.06273
O9 0.00167 0.00325 -0.00067
O10 -0.00430 -0.00041 0.00162
O11 -0.00348 0.00623 0.00329
O12 -0.00798 -0.00806 -0.00846
O13 -0.00508 -0.01213 -0.00791
O14 0.00185 0.00485 -0.00298
O15 -0.00011 -0.00122 -0.00118
O16 0.00012 -0.01467 0.00874
O17 0.00446 0.00926 0.00254
O18 0.00379 0.00352 0.00315
O19 0.00065 0.00040 0.00219
O20 0.00059 0.00153 0.00040
O21 -0.00042 -0.00127 0.00075
O22 0.00141 0.00150 0.00606
O23 -0.00841 0.01736 0.00627
O24 0.00006 0.01789 0.03116
Na1 -0.00092 0.00162 0.00084
K1 -0.00147 0.00148 0.00305
K2 -0.00096 0.00038 -0.00235
Ca1 0.00226 0.00044 0.00480
Ca2 0.00129 -0.00189 -0.00643
Ca3 0.00139 -0.00168 -0.00018
Ca4 -0.00499 0.01506 0.01574
Ca5 0.00024 -0.00253 -0.00061
Ca6 -0.00157 -0.01087 0.00019
Cu1 -0.00941 0.02076 -0.00506
Ta1 -0.00146 -0.00710 -0.00080
Ta2 0.00068 0.00732 0.00104
Ta3 0.00265 -0.01881 -0.00337
Ta4 -0.02903 0.04497 0.01756
Ta5 -0.00510 -0.00479 0.00162
Ta6 0.00597 0.00305 0.00280
Tl1 0.00030 0.00143 0.00568
Tl2 0.00119 -0.00031 0.00016

O8 moved by 0.00001 -0.01500 0.00000; energy -118384.208651
O1 -0.00062 0.00273 0.00358
O2 0.00047 -0.00165 0.00098
O3 0.01305 -0.01865 0.00295
O4 -0.00080 -0.00262 0.00766
O5 -0.00026 -0.00077 0.00164
O6 0.00080 0.00358 0.00096
O7 0.00045 -0.00436 -0.00240
O8 -0.07229 0.10041 0.06056
O9 -0.00145 -0.00344 0.00040
O10 0.00492 0.00031 -0.00226
O11 0.00341 -0.00483 -0.00323
O12 0.00716 0.00678 0.00735
O13 0.00505 0.01373 0.00676
O14 -0.00078 -0.00585 0.00155
O15 -0.00086 -0.00042 0.00079
O16 0.00109 0.01402 -0.00804
O17 -0.00354 -0.00812 -0.00004
O18 -0.00290 -0.00265 -0.00249
O19 0.00058 -0.00053 -0.00240
O20 -0.00026 -0.00100 -0.00079
O21 0.00091 0.00053 -0.00067
O22 -0.00129 -0.00088 -0.00548
O23 0.01052 -0.01867 -0.00671
O24 0.00017 -0.01690 -0.03270
Na1 0.00048 -0.00062 -0.00072
K1 0.00151 -0.00137 -0.00307
K2 0.00039 -0.00008 0.00143
Ca1 -0.00152 -0.00190 -0.00507
Ca2 -0.00160 0.00234 0.00589
Ca3 -0.00096 0.00059 0.00007
Ca4 0.00414 -0.01637 -0.01479
Ca5 -0.00042 0.00238 -0.00045
Ca6 0.00112 0.01236 0.00108
Cu1 0.01254 -0.02012 0.00978
Ta1 0.00066 0.00544 0.00245
Ta2 -0.00034 -0.00698 0.00059
Ta3 -0.00347 0.01791 0.00299
Ta4 0.02818 -0.04222 -0.01843
Ta5 0.00431 0.00241 -0.00355
Ta6 -0.00728 -0.00276 -0.00128
Tl1 -0.00019 -0.00133 -0.00556
Tl2 -0.00111 -0.00048 0.00074

O8 moved by -0.00012 -0.00740 0.01305; energy -118384.208183
O1 0.00675 -0.00089 0.01390
O2 0.00215 -0.00166 0.00245
O3 0.00793 -0.00678 -0.00803
O4 -0.00122 -0.00325 0.00564
O5 -0.00288 -0.00239 0.00373
O6 -0.00849 0.00158 0.00473
O7 0.00005 -0.00196 -0.00370
O8 -0.04444 -0.00511 -0.18879
O9 -0.00276 -0.00295 -0.00324
O10 -0.00250 0.00416 -0.00281
O11 0.00069 -0.00038 -0.00027
O12 0.00943 0.00257 0.00399
O13 0.00676 0.00353 -0.01079
O14 0.00093 -0.00147 -0.00249
O15 0.00056 -0.00517 0.00267
O16 -0.00720 -0.00133 0.00939
O17 -0.00012 -0.00088 0.00552
O18 0.00148 0.00657 -0.00041
O19 0.00097 0.00145 0.00081
O20 -0.00018 0.00246 0.00404
O21 0.00048 0.00086 0.00269
O22 0.00200 -0.00072 0.00751
O23 -0.00514 0.00881 0.00440
O24 -0.00307 0.01893 0.00480
Na1 -0.00026 0.00113 -0.00220
K1 0.00117 0.00316 -0.00113
K2 -0.00014 -0.00097 -0.00196
Ca1 -0.00066 0.00275 -0.00089
Ca2 -0.00032 -0.00215 -0.00421
Ca3 0.00049 0.00070 -0.00411
Ca4 -0.00389 0.00380 0.01799
Ca5 0.00034 -0.00063 -0.00049
Ca6 -0.00055 0.00305 0.00408
Cu1 0.08288 -0.02482 0.09943
Ta1 -0.00085 -0.00414 0.00182
Ta2 0.00178 -0.00842 0.00201
Ta3 0.00005 -0.00061 0.00867
Ta4 -0.03987 0.00689 0.04866
Ta5 -0.00120 0.00354 -0.01647
Ta6 0.00055 0.00474 -0.01167
Tl1 -0.00185 -0.00383 0.00115
Tl2 0.00011 -0.00018 0.00366

O8 moved by 0.00012 0.00740 -0.01305; energy -118384.208199
O1 -0.00766 0.00125 -0.01293
O2 -0.00267 0.00105 -0.00289
O3 -0.00944 0.00878 0.00702
O4 0.00155 0.00369 -0.00557
O5 0.00354 0.00201 -0.00475
O6 0.00899 -0.00128 -0.00369
O7 0.00057 0.00215 0.00297
O8 0.04821 0.00417 0.18849
O9 0.00295 0.00275 0.00292
O10 0.00313 -0.00423 0.00212
O11 -0.00077 0.00180 0.00034
O12 -0.01047 -0.00394 -0.00520
O13 -0.00692 -0.00197 0.00948
O14 0.00013 0.00049 0.00103
O15 -0.00154 0.00356 -0.00303
O16 0.00871 0.00066 -0.00899
O17 0.00102 0.00199 -0.00296
O18 -0.00063 -0.00570 0.00101
O19 0.00026 -0.00157 -0.00100
O20 0.00050 -0.00189 -0.00438
O21 0.00000 -0.00165 -0.00264
O22 -0.00189 0.00137 -0.00691
O23 0.00716 -0.00990 -0.00489
O24 0.00331 -0.01784 -0.00549
Na1 -0.00018 -0.00013 0.00232
K1 -0.00116 -0.00312 0.00118
K2 -0.00045 0.00126 0.00100
Ca1 0.00139 -0.00418 0.00066
Ca2 0.00003 0.00262 0.00363
Ca3 -0.00007 -0.00179 0.00395
Ca4 0.00299 -0.00456 -0.01701
Ca5 -0.00052 0.00049 -0.00057
Ca6 0.00008 -0.00161 -0.00277
Cu1 -0.08586 0.02590 -0.09933
Ta1 0.00005 0.00252 -0.00013
Ta2 -0.00139 0.00863 -0.00033
Ta3 -0.00084 -0.00033 -0.00899
Ta4 0.03737 -0.00438 -0.04738
Ta5 0.00049 -0.00593 0.01434
Ta6 -0.00195 -0.00448 0.01328
Tl1 0.00198 0.00397 -0.00111
Tl2 -0.00005 -0.00065 -0.00277

O9 moved by 0.01500 0.00000 0.00000; energy -118384.207497
O1 0.00217 -0.00002 0.00324
O2 0.00276 -0.00016 -0.00095
O3 0.03049 -0.00834 0.00054
O4 0.00181 0.00259 0.00149
O5 -0.00509 -0.00032 0.00525
O6 -0.00322 0.00266 0.00233
O7 0.01912 -0.01506 0.00772
O8 0.00389 0.00123 -0.00354
O9 -0.25289 -0.07789 -0.10990
O10 -0.00060 -0.00100 -0.00068
O11 -0.02722 0.00243 -0.00025
O12 -0.00053 -0.00099 0.00055
O13 -0.00019 -0.00056 -0.00096
O14 0.02001 0.03107 -0.01935
O15 -0.00160 0.00181 0.00052
O16 0.00102 -0.00193 0.00235
O17 0.03399 0.01617 0.02188
O18 0.00132 0.00055 -0.00048
O19 0.00287 -0.00073 0.00092
O20 -0.00076 0.00038 0.00249
O21 0.00065 -0.00132 0.00102
O22 0.00173 -0.00055 0.00210
O23 0.01063 -0.01923 0.01349
O24 0.01066 0.00626 -0.00164
Na1 -0.00055 0.00065 -0.00084
K1 0.00622 0.00275 0.00698
K2 0.00095 0.00030 0.00043
Ca1 0.02441 -0.00736 -0.01141
Ca2 -0.00227 0.00172 -0.00249
Ca3 0.00070 -0.00174 -0.00262
Ca4 -0.00109 -0.00214 -0.00106
Ca5 0.00851 0.00992 -0.00654
Ca6 -0.00726 0.00144 0.00671
Cu1 0.00143 -0.00135 0.00322
Ta1 -0.02169 -0.00053 0.00446
Ta2 0.00313 -0.00072 0.00014
Ta3 0.15308 0.05480 0.09181
Ta4 -0.01768 0.01399 -0.00186
Ta5 -0.00141 -0.00532 -0.01335
Ta6 0.00247 0.00022 -0.00347
Tl1 -0.00094 -0.00153 0.00160
Tl2 0.00092 -0.00220 0.00022

O9 moved by -0.01500 0.00000 0.00000; energy -118384.207459
O1 -0.00318 0.00037 -0.00250
O2 -0.00324 -0.00040 0.00054
O3 -0.03250 0.01065 -0.00145
O4 -0.00149 -0.00215 -0.00144
O5 0.00579 -0.00002 -0.00648
O6 0.00384 -0.00246 -0.00134
O7 -0.01838 0.01505 -0.00836
O8 -0.00573 -0.00189 0.00116
O9 0.26014 0.08345 0.11794
O10 0.00125 0.00094 0.00003
O11 0.02741 -0.00078 0.00074
O12 -0.00028 -0.00028 -0.00160
O13 0.00033 0.00209 -0.00010
O14 -0.01883 -0.03233 0.01808
O15 0.00064 -0.00345 -0.00091
O16 0.00029 0.00132 -0.00174
O17 -0.03341 -0.01531 -0.01951
O18 -0.00046 0.00029 0.00111
O19 -0.00165 0.00061 -0.00113
O20 0.00110 0.00014 -0.00287
O21 -0.00015 0.00057 -0.00097
O22 -0.00163 0.00116 -0.00156
O23 -0.00816 0.01785 -0.01408
O24 -0.01032 -0.00503 0.00070
Na1 0.00011 0.00034 0.00099
K1 -0.00562 -0.00213 -0.00661
K2 -0.00152 -0.00001 -0.00136
Ca1 -0.02452 0.00657 0.01229
Ca2 0.00197 -0.00127 0.00198
Ca3 -0.00026 0.00065 0.00248
Ca4 0.00037 0.00074 0.00127
Ca5 -0.00855 -0.01031 0.00565
Ca6 0.00817 -0.00045 -0.00633
Cu1 0.00079 0.00251 0.00062
Ta1 0.02079 -0.00113 -0.00283
Ta2 -0.00283 0.00101 0.00139
Ta3 -0.16192 -0.06150 -0.10188
Ta4 0.01466 -0.01116 0.00235
Ta5 0.00067 0.00303 0.01144
Ta6 -0.00387 -0.00001 0.00517
Tl1 0.00098 0.00136 -0.00147
Tl2 -0.00084 0.00131 0.00067

O9 moved by -0.00001 0.01500 0.00000; energy -118384.208436
O1 -0.00207 0.00343 0.00545
O2 -0.00129 -0.00674 -0.00123
O3 -0.00587 -0.00593 -0.00522
O4 0.00012 0.00130 0.00146
O5 0.00071 -0.00464 -0.00020
O6 -0.00146 0.00817 0.00625
O7 -0.00555 0.00371 -0.00366
O8 0.00165 0.00299 -0.00256
O9 -0.07923 -0.12867 -0.09988
O10 0.00146 0.00446 -0.00092
O11 -0.00343 0.01485 0.03361
O12 -0.00142 0.00006 -0.00129
O13 -0.00129 0.00623 0.00042
O14 0.03005 0.02446 -0.01436
O15 -0.00063 0.00073 0.00137
O16 0.00121 0.00122 -0.00163
O17 0.01149 0.01309 0.01350
O18 -0.00094 0.00617 -0.00023
O19 0.00207 0.00136 -0.00348
O20 -0.00057 0.00024 0.00385
O21 -0.00002 -0.00145 -0.00329
O22 -0.00023 0.00021 0.00246
O23 -0.00814 -0.01148 -0.00882
O24 0.00163 0.00006 -0.00330
Na1 -0.00032 0.00070 0.00028
K1 0.00193 0.00391 0.00201
K2 -0.00030 0.00086 0.00092
Ca1 0.00024 0.00816 -0.00048
Ca2 0.00000 0.00080 0.00131
Ca3 0.00045 -0.00254 -0.00684
Ca4 -0.00145 -0.00396 -0.00132
Ca5 0.00239 -0.00555 0.00973
Ca6 -0.00111 0.01711 0.00515
Cu1 0.00050 -0.00202 0.00429
Ta1 -0.00772 -0.00239 0.01722
Ta2 0.00488 -0.01168 -0.00336
Ta3 0.06288 0.07617 0.05806
Ta4 -0.00124 -0.00151 0.00536
Ta5 0.00021 -0.00348 -0.01295
Ta6 0.00038 0.00146 0.00220
Tl1 -0.00036 -0.00424 -0.00019
Tl2 0.00035 -0.00565 0.00036

O9 moved by 0.00001 -0.01500 0.00000; energy -118384.208440
O1 0.00099 -0.00311 -0.00464
O2 0.00075 0.00616 0.00081
O3 0.00438 0.00787 0.00432
O4 0.00024 -0.00082 -0.00141
O5 -0.00002 0.00431 -0.00088
O6 0.00207 -0.00785 -0.00515
O7 0.00628 -0.00357 0.00291
O8 -0.00342 -0.00369 0.00016
O9 0.08174 0.12830 0.10143
O10 -0.00081 -0.00455 0.00026
O11 0.00336 -0.01344 -0.03402
O12 0.00060 -0.00134 0.00024
O13 0.00131 -0.00463 -0.00151
O14 -0.02953 -0.02571 0.01305
O15 -0.00038 -0.00231 -0.00174
O16 0.00006 -0.00188 0.00229
O17 -0.01034 -0.01192 -0.01062
O18 0.00178 -0.00529 0.00086
O19 -0.00085 -0.00150 0.00329
O20 0.00084 0.00027 -0.00416
O21 0.00050 0.00070 0.00337
O22 0.00038 0.00039 -0.00184
O23 0.01053 0.00991 0.00829
O24 -0.00133 0.00102 0.00243
Na1 -0.00013 0.00028 -0.00013
K1 -0.00186 -0.00363 -0.00220
K2 -0.00029 -0.00055 -0.00185
Ca1 0.00035 -0.00953 0.00045
Ca2 -0.00029 -0.00031 -0.00187
Ca3 -0.00005 0.00145 0.00668
Ca4 0.00069 0.00258 0.00151
Ca5 -0.00255 0.00523 -0.01072
Ca6 0.00089 -0.01559 -0.00396
Cu1 0.00165 0.00313 -0.00041
Ta1 0.00697 0.00073 -0.01558
Ta2 -0.00445 0.01188 0.00480
Ta3 -0.06609 -0.07634 -0.06055
Ta4 -0.00156 0.00470 -0.00488
Ta5 -0.00090 0.00108 0.01073
Ta6 -0.00167 -0.00125 -0.00059
Tl1 0.00039 0.00401 0.00035
Tl2 -0.00025 0.00476 0.00054

O9 moved by -0.00012 -0.00740 0.01305; energy -118384.208568
O1 -0.00269 0.00402 0.00552
O2 -0.00094 -0.00133 0.00212
O3 0.00425 -0.00018 -0.00959
O4 0.00080 0.00260 0.00136
O5 -0.00628 -0.00221 0.02344
O6 0.00023 0.00407 0.00186
O7 0.00867 -0.00566 -0.00189
O8 0.00057 -0.00248 -0.00382
O9 -0.05643 -0.02304 -0.14145
O10 -0.00076 -0.00363 -0.00120
O11 -0.00480 0.02559 0.01400
O12 0.00223 -0.00313 0.00502
O13 -0.00131 -0.00156 -0.00526
O14 -0.02242 -0.01780 -0.01128
O15 -0.00256 0.00396 0.00284
O16 -0.00151 -0.00492 0.00624
O17 0.01267 0.01009 0.02079
O18 0.00109 -0.00366 0.00067
O19 0.00057 -0.00312 0.00358
O20 0.00007 0.00083 0.00369
O21 -0.00057 -0.00294 0.00385
O22 -0.00014 0.00099 0.00359
O23 0.02482 -0.01456 0.01672
O24 -0.00056 -0.00297 0.00093
Na1 -0.00093 0.00070 -0.00188
K1 0.00274 -0.00018 0.00601
K2 0.00048 0.00167 -0.00466
Ca1 -0.00116 -0.00458 0.01355
Ca2 -0.00138 0.00207 -0.00677
Ca3 0.00009 -0.00395 -0.00598
Ca4 -0.00064 -0.00035 0.00059
Ca5 -0.00201 0.01895 -0.00884
Ca6 -0.00037 -0.00256 0.01589
Cu1 0.00104 0.00303 0.00111
Ta1 0.00135 0.00486 -0.00680
Ta2 0.00159 0.00111 0.00148
Ta3 0.04454 0.00785 0.07388
Ta4 -0.00866 0.01626 0.00924
Ta5 0.00119 -0.00738 -0.01458
Ta6 0.00718 0.00361 -0.01792
Tl1 0.00013 0.00024 0.00183
Tl2 -0.00022 -0.00035 0.00218

O9 moved by 0.00012 0.00740 -0.01305; energy -118384.208578
O1 0.00160 -0.00367 -0.00469
O2 0.00039 0.00075 -0.00258
O3 -0.00567 0.00214 0.00872
O4 -0.00045 -0.00211 -0.00130
O5 0.00687 0.00187 -0.02397
O6 0.00042 -0.00383 -0.00085
O7 -0.00797 0.00583 0.00108
O8 -0.00239 0.00177 0.00145
O9 0.05807 0.02411 0.14030
O10 0.00138 0.00347 0.00053
O11 0.00471 -0.02438 -0.01375
O12 -0.00302 0.00183 -0.00600
O13 0.00139 0.00309 0.00418
O14 0.02332 0.01674 0.00964
O15 0.00153 -0.00549 -0.00319
O16 0.00276 0.00426 -0.00551
O17 -0.01151 -0.00876 -0.01805
O18 -0.00024 0.00451 -0.00005
O19 0.00070 0.00299 -0.00379
O20 0.00023 -0.00033 -0.00401
O21 0.00102 0.00216 -0.00379
O22 0.00026 -0.00039 -0.00298
O23 -0.02294 0.01316 -0.01754
O24 0.00086 0.00407 -0.00179
Na1 0.00047 0.00028 0.00201
K1 -0.00260 0.00057 -0.00619
K2 -0.00107 -0.00135 0.00375
Ca1 0.00163 0.00339 -0.01348
Ca2 0.00110 -0.00156 0.00624
Ca3 0.00032 0.00282 0.00582
Ca4 -0.00010 -0.00102 -0.00038
Ca5 0.00181 -0.01908 0.00793
Ca6 0.00012 0.00398 -0.01466
Cu1 0.00113 -0.00187 0.00272
Ta1 -0.00216 -0.00652 0.00856
Ta2 -0.00121 -0.00081 -0.00001
Ta3 -0.04662 -0.01011 -0.07406
Ta4 0.00587 -0.01315 -0.00896
Ta5 -0.00188 0.00495 0.01234
Ta6 -0.00835 -0.00335 0.01935
Tl1 -0.00009 -0.00047 -0.00168
Tl2 0.00031 -0.00054 -0.00129

O10 moved by 0.01500 0.00000 0.00000; energy -118384.207640
O1 0.03058 0.01449 -0.01143
O2 0.00057 0.00151 -0.00071
O3 0.00018 0.00239 0.00044
O4 0.00242 0.00298 -0.00292
O5 -0.00114 0.00336 0.00197
O6 -0.02229 0.00528 -0.00084
O7 0.00720 0.00363 0.00044
O8 0.00464 -0.00499 -0.00707
O9 -0.00080 0.00103 -0.00072
O10 -0.23439 -0.10926 0.02595
O11 -0.00053 0.00052 -0.00135
O12 -0.00089 -0.00051 -0.00039
O13 0.00646 0.01104 0.02385
O14 0.00035 -0.00080 -0.00206
O15 -0.00106 0.00215 -0.00172
O16 0.00135 -0.00126 0.00185
O17 0.00117 0.00014 -0.00234
O18 0.04823 -0.01395 -0.00175
O19 0.01514 0.00559 0.00115
O20 0.00241 0.00063 -0.02130
O21 0.00027 -0.00365 -0.00089
O22 0.00598 -0.00490 0.00523
O23 0.00114 -0.00101 -0.00065
O24 0.00305 0.00031 0.00031
Na1 -0.00032 -0.00045 -0.00018
K1 -0.00018 -0.00011 -0.00068
K2 0.00246 0.00068 -0.00340
Ca1 0.00112 -0.00544 -0.00023
Ca2 -0.00429 0.00348 0.00085
Ca3 0.00269 -0.00099 0.00182
Ca4 0.01840 -0.01072 0.00065
Ca5 0.00662 -0.00972 -0.00252
Ca6 -0.00044 -0.00014 0.00155
Cu1 0.00116 0.00140 0.00107
Ta1 -0.01621 0.01171 0.00489
Ta2 0.13741 0.10193 -0.02886
Ta3 0.00074 -0.00169 0.00249
Ta4 -0.01397 -0.00111 -0.00712
Ta5 -0.01043 -0.00303 0.01333
Ta6 0.00127 -0.00093 -0.00009
Tl1 -0.00192 -0.00053 0.00259
Tl2 0.00579 0.00094 0.00888

O10 moved by -0.01500 0.00000 0.00000; energy -118384.207602
O1 -0.03182 -0.01435 0.01237
O2 -0.00105 -0.00207 0.00033
O3 -0.00175 -0.00035 -0.00135
O4 -0.00211 -0.00256 0.00298
O5 0.00183 -0.00376 -0.00304
O6 0.02319 -0.00466 0.00176
O7 -0.00661 -0.00337 -0.00119
O8 -0.00644 0.00422 0.00453
O9 0.00104 -0.00123 0.00046
O10 0.24053 0.12056 -0.02989
O11 0.00047 0.00083 0.00143
O12 0.00007 -0.00073 -0.00060
O13 -0.00632 -0.00955 -0.02518
O14 0.00078 -0.00023 0.00066
O15 0.00014 -0.00384 0.00142
O16 -0.00003 0.00064 -0.00123
O17 -0.00028 0.00091 0.00494
O18 -0.04825 0.01522 0.00244
O19 -0.01392 -0.00558 -0.00126
O20 -0.00199 0.00000 0.02114
O21 0.00033 0.00283 0.00090
O22 -0.00584 0.00550 -0.00451
O23 0.00120 -0.00050 0.00012
O24 -0.00280 0.00081 -0.00121
Na1 -0.00011 0.00144 0.00032
K1 0.00026 0.00047 0.00047
K2 -0.00300 -0.00038 0.00256
Ca1 -0.00042 0.00407 -0.00004
Ca2 0.00396 -0.00306 -0.00141
Ca3 -0.00225 -0.00006 -0.00197
Ca4 -0.01649 0.00757 -0.00003
Ca5 -0.00673 0.00959 0.00142
Ca6 -0.00001 0.00162 -0.00029
Cu1 0.00105 -0.00024 0.00280
Ta1 0.01524 -0.01367 -0.00326
Ta2 -0.14474 -0.11178 0.03328
Ta3 -0.00156 0.00098 -0.00301
Ta4 0.01112 0.00417 0.00767
Ta5 0.00963 0.00081 -0.01555
Ta6 -0.00265 0.00124 0.00171
Tl1 0.00194 0.00032 -0.00238
Tl2 -0.00567 -0.00184 -0.00822

O10 moved by -0.00001 0.01500 0.00000; energy -118384.207296
O1 0.01959 0.02197 -0.01620
O2 -0.00028 0.00607 -0.00035
O3 -0.00056 0.00522 0.00077
O4 0.00261 0.00502 -0.00391
O5 -0.00327 0.01223 0.00625
O6 -0.00175 0.05104 -0.01678
O7 0.00917 0.00328 -0.00296
O8 0.00017 -0.00068 0.00347
O9 -0.00086 0.00443 -0.00172
O10 -0.11071 -0.28034 0.03855
O11 0.00073 0.00043 -0.00386
O12 0.00093 -0.00231 -0.00017
O13 0.01102 0.01113 0.02636
O14 -0.00468 0.00740 -0.00921
O15 -0.00424 0.00884 -0.00400
O16 -0.00103 -0.00247 0.00566
O17 -0.00109 -0.00062 -0.00644
O18 0.00402 -0.02176 0.00173
O19 0.01224 0.00149 0.00400
O20 0.00400 -0.00458 -0.02056
O21 -0.00724 0.00689 0.00995
O22 0.00032 -0.00275 -0.00367
O23 -0.00068 0.00142 -0.00006
O24 0.00300 0.00169 0.00187
Na1 -0.00072 -0.00118 -0.00100
K1 0.00055 -0.00448 -0.00098
K2 0.00003 0.00349 -0.00396
Ca1 -0.00103 -0.01307 -0.00178
Ca2 -0.00139 0.00701 -0.00191
Ca3 0.00119 -0.00352 0.01008
Ca4 -0.01616 0.02803 -0.00562
Ca5 0.00608 0.03549 0.00002
Ca6 -0.00116 -0.00166 0.00374
Cu1 0.00029 0.00112 0.00037
Ta1 -0.00407 0.00164 0.00119
Ta2 0.09120 0.13822 -0.02937
Ta3 0.00155 -0.00762 0.01045
Ta4 -0.00951 -0.00519 -0.01517
Ta5 -0.00380 -0.00879 0.02185
Ta6 0.00392 -0.01127 -0.00738
Tl1 -0.00023 0.00167 0.00263
Tl2 0.00185 0.00703 0.00817

O10 moved by 0.00001 -0.01500 0.00000; energy -118384.207283
O1 -0.02074 -0.02186 0.01704
O2 -0.00026 -0.00667 -0.00005
O3 -0.00104 -0.00311 -0.00171
O4 -0.00226 -0.00455 0.00398
O5 0.00381 -0.01246 -0.00705
O6 0.00253 -0.05210 0.01834
O7 -0.00836 -0.00310 0.00219
O8 -0.00206 0.00003 -0.00579
O9 0.00107 -0.00458 0.00136
O10 0.11889 0.28318 -0.04289
O11 -0.00076 0.00090 0.00390
O12 -0.00169 0.00103 -0.00078
O13 -0.01098 -0.00961 -0.02756
O14 0.00558 -0.00829 0.00768
O15 0.00322 -0.01040 0.00369
O16 0.00229 0.00183 -0.00494
O17 0.00192 0.00164 0.00893
O18 -0.00288 0.02253 -0.00115
O19 -0.01092 -0.00171 -0.00415
O20 -0.00357 0.00523 0.02024
O21 0.00764 -0.00767 -0.00978
O22 -0.00025 0.00342 0.00418
O23 0.00298 -0.00288 -0.00050
O24 -0.00275 -0.00054 -0.00275
Na1 0.00026 0.00216 0.00111
K1 -0.00054 0.00477 0.00078
K2 -0.00060 -0.00314 0.00311
Ca1 0.00185 0.01161 0.00155
Ca2 0.00111 -0.00650 0.00141
Ca3 -0.00078 0.00238 -0.01028
Ca4 0.01664 -0.02979 0.00600
Ca5 -0.00567 -0.03140 -0.00078
Ca6 0.00067 0.00313 -0.00242
Cu1 0.00190 0.00004 0.00346
Ta1 0.00328 -0.00304 0.00039
Ta2 -0.10053 -0.14372 0.03343
Ta3 -0.00228 0.00682 -0.01074
Ta4 0.00676 0.00813 0.01559
Ta5 0.00312 0.00636 -0.02385
Ta6 -0.00512 0.01151 0.00875
Tl1 0.00027 -0.00184 -0.00250
Tl2 -0.00178 -0.00779 -0.00734

O10 moved by -0.00012 -0.00740 0.01305; energy -118384.208259
O1 -0.01680 -0.01745 0.01414
O2 0.00051 -0.00184 0.00048
O3 -0.00125 -0.00044 -0.00177
O4 -0.00343 -0.00599 0.00539
O5 0.00161 -0.00699 -0.00211
O6 0.00251 -0.04242 0.00426
O7 -0.00637 -0.00274 -0.00270
O8 -0.00376 0.00155 -0.00492
O9 0.00030 -0.00284 -0.00053
O10 0.08538 0.17709 -0.07391
O11 -0.00045 -0.00282 0.00336
O12 0.00039 0.00359 0.00557
O13 -0.00124 -0.00047 -0.02393
O14 0.00515 -0.00615 0.00127
O15 0.00440 -0.00870 0.00827
O16 0.00179 0.00311 0.00009
O17 0.00188 0.00030 0.00856
O18 -0.00579 0.01515 -0.00676
O19 0.00071 0.00344 -0.00309
O20 -0.01147 -0.00523 0.02061
O21 0.00041 0.00419 -0.00063
O22 0.00246 -0.00051 0.00490
O23 0.00128 -0.00093 0.00125
O24 -0.00157 0.00247 0.00007
Na1 0.00026 0.00102 -0.00058
K1 -0.00066 0.00300 0.00102
K2 -0.00178 -0.00406 -0.00472
Ca1 0.00196 0.00752 0.00199
Ca2 0.00192 -0.00510 -0.00254
Ca3 -0.00037 0.00549 -0.01134
Ca4 0.00924 -0.01791 0.01273
Ca5 -0.00286 -0.01343 0.00615
Ca6 0.00032 0.00252 -0.00138
Cu1 0.00295 -0.00103 0.00366
Ta1 0.00029 -0.00677 0.00967
Ta2 -0.06708 -0.08949 0.05853
Ta3 -0.00192 0.00592 -0.00618
Ta4 0.00452 0.00054 0.00786
Ta5 0.00212 0.01302 -0.02244
Ta6 -0.00549 0.00050 -0.00577
Tl1 0.00041 -0.00022 -0.00239
Tl2 -0.00054 -0.00689 -0.00208

O10 moved by 0.00012 0.00740 -0.01305; energy -118384.208273
O1 0.01584 0.01785 -0.01341
O2 -0.00106 0.00122 -0.00092
O3 -0.00034 0.00252 0.00087
O4 0.00378 0.00646 -0.00538
O5 -0.00094 0.00663 0.00106
O6 -0.00181 0.04205 -0.00341
O7 0.00704 0.00294 0.00202
O8 0.00192 -0.00225 0.00261
O9 -0.00005 0.00265 0.00027
O10 -0.08028 -0.17348 0.07403
O11 0.00040 0.00424 -0.00329
O12 -0.00120 -0.00493 -0.00668
O13 0.00145 0.00206 0.02285
O14 -0.00420 0.00522 -0.00265
O15 -0.00545 0.00713 -0.00877
O16 -0.00053 -0.00382 0.00055
O17 -0.00104 0.00076 -0.00606
O18 0.00692 -0.01435 0.00737
O19 0.00047 -0.00363 0.00286
O20 0.01157 0.00563 -0.02084
O21 0.00010 -0.00506 0.00059
O22 -0.00236 0.00116 -0.00439
O23 0.00103 -0.00055 -0.00179
O24 0.00185 -0.00136 -0.00094
Na1 -0.00072 -0.00003 0.00073
K1 0.00070 -0.00269 -0.00123
K2 0.00119 0.00435 0.00390
Ca1 -0.00119 -0.00897 -0.00225
Ca2 -0.00219 0.00556 0.00207
Ca3 0.00075 -0.00660 0.01125
Ca4 -0.00949 0.01637 -0.01268
Ca5 0.00275 0.01383 -0.00701
Ca6 -0.00080 -0.00105 0.00265
Cu1 -0.00078 0.00220 0.00015
Ta1 -0.00105 0.00534 -0.00811
Ta2 0.06226 0.08621 -0.05731
Ta3 0.00116 -0.00673 0.00570
Ta4 -0.00735 0.00248 -0.00751
Ta5 -0.00276 -0.01544 0.02062
Ta6 0.00425 -0.00015 0.00755
Tl1 -0.00034 0.00003 0.00250
Tl2 0.00046 0.00616 0.00250

O11 moved by 0.01500 0.00000 0.00000; energy -118384.207641
O1 0.00051 -0.00131 -0.00090
O2 0.00049 0.00001 -0.00207
O3 0.03039 -0.01851 -0.00677
O4 0.00758 -0.00019 -0.00292
O5 0.00003 -0.00070 -0.00219
O6 -0.00147 0.00105 -0.00437
O7 0.00691 -0.00212 0.00907
O8 0.00202 -0.00379 -0.00227
O9 -0.02698 -0.00365 -0.00795
O10 -0.00019 0.00070 -0.00041
O11 -0.23377 0.07814 0.09386
O12 -0.00086 -0.00116 -0.00061
O13 -0.00113 -0.00240 -0.00169
O14 0.00692 0.01437 -0.01988
O15 -0.00111 -0.00267 0.00017
O16 0.00137 -0.00383 0.00222
O17 0.04147 0.00659 0.01444
O18 0.00125 0.00203 -0.00016
O19 0.00249 0.00080 -0.00082
O20 -0.00003 0.00113 0.00298
O21 0.00023 -0.00034 -0.00022
O22 0.01233 -0.00120 -0.00574
O23 0.00757 -0.02254 0.01000
O24 0.00763 0.00830 0.00145
Na1 -0.00034 0.00100 0.00034
K1 0.00006 0.00009 0.00060
K2 0.00327 -0.00297 0.00015
Ca1 0.00073 0.00197 0.00415
Ca2 -0.00411 -0.00067 -0.00310
Ca3 0.00642 0.00181 0.00862
Ca4 -0.00056 -0.00046 0.00235
Ca5 0.00375 -0.00175 -0.00107
Ca6 0.01820 0.00576 0.00798
Cu1 0.00099 0.00092 0.00142
Ta1 -0.01426 -0.00420 0.00529
Ta2 0.00231 -0.00117 0.00225
Ta3 0.14780 -0.06948 -0.08485
Ta4 -0.01266 0.01625 -0.00532
Ta5 -0.01505 -0.00366 -0.01290
Ta6 0.00024 0.00259 0.00206
Tl1 -0.00300 0.00258 -0.00094
Tl2 0.00253 0.00264 -0.00220

O11 moved by -0.01500 0.00000 0.00000; energy -118384.207611
O1 -0.00152 0.00168 0.00163
O2 -0.00101 -0.00058 0.00167
O3 -0.03216 0.02086 0.00595
O4 -0.00727 0.00061 0.00291
O5 0.00064 0.00036 0.00116
O6 0.00212 -0.00081 0.00546
O7 -0.00624 0.00221 -0.00967
O8 -0.00388 0.00310 -0.00010
O9 0.02765 0.00318 0.00737
O10 0.00082 -0.00079 -0.00027
O11 0.23979 -0.08506 -0.10307
O12 0.00006 -0.00011 -0.00039
O13 0.00128 0.00404 0.00064
O14 -0.00582 -0.01553 0.01860
O15 0.00020 0.00110 -0.00053
O16 -0.00005 0.00323 -0.00160
O17 -0.04123 -0.00571 -0.01222
O18 -0.00037 -0.00122 0.00081
O19 -0.00128 -0.00094 0.00064
O20 0.00046 -0.00063 -0.00323
O21 0.00027 -0.00041 0.00030
O22 -0.01222 0.00183 0.00618
O23 -0.00514 0.02115 -0.01070
O24 -0.00732 -0.00702 -0.00237
Na1 -0.00010 -0.00001 -0.00020
K1 0.00002 0.00021 -0.00084
K2 -0.00380 0.00334 -0.00112
Ca1 -0.00003 -0.00344 -0.00445
Ca2 0.00378 0.00114 0.00262
Ca3 -0.00594 -0.00290 -0.00870
Ca4 -0.00015 -0.00092 -0.00214
Ca5 -0.00392 0.00162 0.00003
Ca6 -0.01616 -0.00298 -0.00539
Cu1 0.00121 0.00024 0.00241
Ta1 0.01344 0.00260 -0.00375
Ta2 -0.00203 0.00144 -0.00084
Ta3 -0.15703 0.07590 0.09271
Ta4 0.00976 -0.01346 0.00575
Ta5 0.01414 0.00138 0.01111
Ta6 -0.00159 -0.00240 -0.00048
Tl1 0.00301 -0.00269 0.00106
Tl2 -0.00242 -0.00365 0.00314

O11 moved by -0.00001 0.01500 0.00000; energy -118384.208378
O1 -0.00021 0.00112 0.00161
O2 -0.00013 0.00017 0.00217
O3 -0.01254 0.01975 0.00621
O4 -0.00736 -0.00047 0.00313
O5 -0.00017 0.00050 0.00378
O6 0.00274 -0.00061 0.00807
O7 -0.00171 -0.00391 -0.00167
O8 -0.00519 0.00515 0.00065
O9 0.00176 0.01402 0.03687
O10 0.00017 -0.00028 -0.00449
O11 0.08327 -0.13721 -0.13163
O12 0.00033 0.00204 0.00281
O13 0.00501 0.01079 0.00030
O14 0.00068 -0.01613 0.00739
O15 0.00300 0.00399 0.00295
O16 0.00176 0.00604 -0.00186
O17 -0.00097 -0.01024 -0.00602
O18 0.00124 -0.00214 -0.00043
O19 0.00092 -0.00028 -0.00079
O20 0.00032 -0.00345 -0.00245
O21 0.00018 0.00133 0.00042
O22 0.00016 -0.00423 -0.00032
O23 -0.01450 0.02204 -0.00490
O24 0.00023 0.00574 -0.00134
Na1 -0.00002 -0.00075 -0.00056
K1 -0.00075 -0.00098 -0.00288
K2 -0.00224 -0.00084 0.00391
Ca1 0.00183 -0.00492 -0.00712
Ca2 0.00159 0.00131 0.00423
Ca3 -0.00402 0.01556 0.01488
Ca4 0.00061 -0.00100 0.00003
Ca5 -0.00119 0.00365 0.00033
Ca6 0.00969 0.02037 0.01122
Cu1 0.00173 -0.00160 0.00208
Ta1 0.00355 0.00293 -0.00206
Ta2 -0.00422 0.00094 0.00233
Ta3 -0.07005 0.08454 0.05687
Ta4 0.00362 -0.02311 -0.00299
Ta5 0.00091 0.00808 -0.00278
Ta6 -0.00207 -0.00746 -0.00433
Tl1 0.00151 -0.00227 0.00141
Tl2 0.00049 -0.00820 0.00502

O11 moved by 0.00001 -0.01500 0.00000; energy -118384.208360
O1 -0.00086 -0.00077 -0.00081
O2 -0.00041 -0.00076 -0.00263
O3 0.01116 -0.01786 -0.00719
O4 0.00776 0.00098 -0.00313
O5 0.00085 -0.00085 -0.00484
O6 -0.00212 0.00086 -0.00707
O7 0.00232 0.00414 0.00090
O8 0.00336 -0.00590 -0.00302
O9 -0.00148 -0.01427 -0.03665
O10 0.00048 0.00019 0.00390
O11 -0.08018 0.13796 0.12915
O12 -0.00114 -0.00332 -0.00389
O13 -0.00498 -0.00938 -0.00134
O14 0.00043 0.01510 -0.00881
O15 -0.00406 -0.00560 -0.00340
O16 -0.00050 -0.00673 0.00252
O17 0.00208 0.01137 0.00865
O18 -0.00040 0.00302 0.00108
O19 0.00032 0.00016 0.00057
O20 0.00001 0.00396 0.00220
O21 0.00028 -0.00209 -0.00037
O22 -0.00005 0.00486 0.00094
O23 0.01657 -0.02335 0.00443
O24 0.00004 -0.00469 0.00049
Na1 -0.00044 0.00174 0.00071
K1 0.00079 0.00130 0.00269
K2 0.00166 0.00129 -0.00492
Ca1 -0.00107 0.00350 0.00689
Ca2 -0.00188 -0.00081 -0.00475
Ca3 0.00453 -0.01668 -0.01569
Ca4 -0.00136 -0.00037 0.00016
Ca5 0.00099 -0.00382 -0.00137
Ca6 -0.00960 -0.01889 -0.00972
Cu1 0.00043 0.00280 0.00176
Ta1 -0.00431 -0.00461 0.00379
Ta2 0.00462 -0.00067 -0.00095
Ta3 0.06515 -0.08477 -0.05467
Ta4 -0.00636 0.02640 0.00332
Ta5 -0.00162 -0.01061 0.00061
Ta6 0.00080 0.00773 0.00601
Tl1 -0.00148 0.00204 -0.00127
Tl2 -0.00039 0.00739 -0.00421

O11 moved by -0.00012 -0.00740 0.01305; energy -118384.208701
O1 -0.00092 0.00284 0.00451
O2 -0.00013 0.00057 0.00216
O3 -0.00960 0.01082 0.00337
O4 -0.00287 0.00409 -0.00239
O5 0.00055 0.00149 0.00112
O6 0.00239 -0.00086 0.00847
O7 0.00362 -0.00051 0.00324
O8 -0.00018 -0.00024 -0.00080
O9 -0.00090 0.02247 0.01225
O10 -0.00080 -0.00330 0.00313
O11 0.04718 -0.04530 -0.13191
O12 -0.00077 -0.00170 -0.00326
O13 0.00006 -0.00011 0.00447
O14 -0.00971 -0.00242 0.01083
O15 0.00066 0.00586 -0.00064
O16 0.00080 -0.00020 -0.00158
O17 -0.00020 0.00056 -0.00899
O18 0.00148 -0.00386 0.00297
O19 -0.00200 -0.00230 0.00359
O20 0.00796 -0.00154 0.01393
O21 0.00175 -0.00173 0.00233
O22 -0.01046 0.00171 0.00548
O23 0.00917 -0.00502 -0.01105
O24 -0.00213 -0.00194 -0.00397
Na1 -0.00005 0.00002 0.00007
K1 -0.00018 -0.00100 -0.00201
K2 0.00099 0.00595 -0.00241
Ca1 0.00073 -0.00380 -0.00494
Ca2 -0.00082 0.00429 -0.00007
Ca3 -0.00395 0.00857 0.02799
Ca4 0.00008 0.00018 -0.00384
Ca5 -0.00086 0.00204 -0.00724
Ca6 0.00507 0.00049 0.01506
Cu1 0.00119 0.00096 0.00249
Ta1 0.00341 0.00400 -0.00996
Ta2 -0.00162 0.00352 -0.01517
Ta3 -0.03731 0.00742 0.06792
Ta4 -0.00143 -0.00114 0.00771
Ta5 0.00210 -0.01001 0.00198
Ta6 -0.00103 -0.00394 0.00123
Tl1 -0.00003 0.00030 0.00260
Tl2 -0.00128 0.00278 0.00134

O11 moved by 0.00012 0.00740 -0.01305; energy -118384.208700
O1 -0.00015 -0.00254 -0.00375
O2 -0.00041 -0.00113 -0.00260
O3 0.00830 -0.00915 -0.00434
O4 0.00324 -0.00364 0.00246
O5 0.00012 -0.00185 -0.00219
O6 -0.00176 0.00109 -0.00749
O7 -0.00297 0.00076 -0.00399
O8 -0.00163 -0.00051 -0.00159
O9 0.00110 -0.02247 -0.01272
O10 0.00146 0.00323 -0.00380
O11 -0.04735 0.04701 0.13455
O12 -0.00005 0.00042 0.00221
O13 -0.00004 0.00155 -0.00558
O14 0.01054 0.00157 -0.01211
O15 -0.00168 -0.00747 0.00027
O16 0.00046 -0.00050 0.00228
O17 0.00129 0.00056 0.01168
O18 -0.00064 0.00475 -0.00236
O19 0.00324 0.00219 -0.00381
O20 -0.00782 0.00207 -0.01449
O21 -0.00128 0.00099 -0.00227
O22 0.01072 -0.00112 -0.00493
O23 -0.00687 0.00351 0.01062
O24 0.00243 0.00303 0.00317
Na1 -0.00041 0.00097 0.00007
K1 0.00023 0.00133 0.00183
K2 -0.00155 -0.00553 0.00135
Ca1 0.00002 0.00240 0.00476
Ca2 0.00053 -0.00383 -0.00050
Ca3 0.00452 -0.01056 -0.02917
Ca4 -0.00083 -0.00155 0.00408
Ca5 0.00067 -0.00222 0.00614
Ca6 -0.00561 0.00093 -0.01399
Cu1 0.00099 0.00023 0.00133
Ta1 -0.00416 -0.00569 0.01163
Ta2 0.00199 -0.00324 0.01677
Ta3 0.03631 -0.00773 -0.06933
Ta4 -0.00135 0.00445 -0.00742
Ta5 -0.00283 0.00768 -0.00420
Ta6 -0.00024 0.00418 0.00038
Tl1 0.00007 -0.00051 -0.00245
Tl2 0.00135 -0.00368 -0.00043

O12 moved by 0.01500 0.00000 0.00000; energy -118384.207296
O1 0.00046 -0.00182 0.00160
O2 0.02338 0.00535 0.02584
O3 0.00000 0.00053 0.00152
O4 0.00574 0.00501 -0.00336
O5 -0.01936 -0.00479 0.01114
O6 -0.00010 -0.00146 0.00166
O7 0.00301 0.00103 0.00463
O8 0.00623 -0.00795 0.00616
O9 -0.00001 -0.00111 0.00232
O10 -0.00016 0.00129 0.00129
O11 -0.00049 0.00142 0.00003
O12 -0.27922 0.06532 -0.21107
O13 -0.00129 0.00029 0.00202
O14 -0.00110 0.00109 0.00487
O15 0.00367 -0.02351 -0.00518
O16 0.05000 0.01086 -0.02255
O17 0.00125 0.00038 -0.00020
O18 0.00039 0.00502 0.00235
O19 0.00582 0.00143 -0.00473
O20 0.00002 0.00032 -0.00007
O21 0.00333 0.01779 0.01176
O22 0.00167 -0.00056 0.00022
O23 0.00125 -0.00067 -0.00163
O24 0.01285 -0.00280 0.00129
Na1 0.00752 0.00217 -0.00251
K1 0.00004 0.00188 -0.00126
K2 0.00307 0.00124 0.00189
Ca1 0.00045 0.00311 -0.00477
Ca2 -0.00353 -0.00296 0.00244
Ca3 0.00331 -0.00057 0.00209
Ca4 -0.00064 -0.00161 -0.00293
Ca5 0.00205 -0.00306 -0.00292
Ca6 -0.00029 0.00248 -0.00122
Cu1 0.06510 -0.00817 0.07916
Ta1 -0.00883 -0.01620 -0.01149
Ta2 0.00106 -0.00103 -0.00397
Ta3 0.00029 0.00026 -0.00328
Ta4 -0.01472 -0.00894 0.01650
Ta5 -0.01123 0.00495 0.00080
Ta6 0.13817 -0.03659 0.10427
Tl1 -0.00243 -0.00179 0.00098
Tl2 0.00323 -0.00765 -0.00364

O12 moved by -0.01500 0.00000 0.00000; energy -118384.207274
O1 -0.00150 0.00218 -0.00084
O2 -0.02434 -0.00600 -0.02667
O3 -0.00155 0.00148 -0.00242
O4 -0.00539 -0.00451 0.00340
O5 0.02044 0.00422 -0.01160
O6 0.00073 0.00172 -0.00063
O7 -0.00241 -0.00085 -0.00540
O8 -0.00788 0.00718 -0.00827
O9 0.00024 0.00091 -0.00257
O10 0.00081 -0.00133 -0.00201
O11 0.00044 -0.00005 0.00004
O12 0.28521 -0.06902 0.21554
O13 0.00140 0.00128 -0.00308
O14 0.00218 -0.00212 -0.00632
O15 -0.00459 0.02209 0.00488
O16 -0.04983 -0.01170 0.02361
O17 -0.00038 0.00068 0.00275
O18 0.00048 -0.00419 -0.00172
O19 -0.00460 -0.00160 0.00449
O20 0.00030 0.00021 -0.00030
O21 -0.00272 -0.01876 -0.01173
O22 -0.00156 0.00120 0.00036
O23 0.00114 -0.00080 0.00105
O24 -0.01257 0.00384 -0.00214
Na1 -0.00670 -0.00092 0.00187
K1 0.00004 -0.00156 0.00104
K2 -0.00361 -0.00101 -0.00282
Ca1 0.00024 -0.00453 0.00451
Ca2 0.00322 0.00344 -0.00297
Ca3 -0.00289 -0.00048 -0.00223
Ca4 -0.00008 0.00022 0.00313
Ca5 -0.00222 0.00289 0.00184
Ca6 -0.00016 -0.00099 0.00249
Cu1 -0.06181 0.00831 -0.07086
Ta1 0.00804 0.01468 0.01327
Ta2 -0.00077 0.00126 0.00549
Ta3 -0.00110 -0.00103 0.00282
Ta4 0.01178 0.01211 -0.01616
Ta5 0.01052 -0.00736 -0.00283
Ta6 -0.14793 0.04047 -0.11274
Tl1 0.00246 0.00156 -0.00087
Tl2 -0.00312 0.00684 0.00469

O12 moved by -0.00001 0.01500 0.00000; energy -118384.208772
O1 -0.00077 0.00184 -0.00097
O2 -0.00748 -0.00293 -0.00928
O3 -0.00077 0.00210 -0.00381
O4 0.00230 0.00290 0.00014
O5 -0.00053 -0.00411 -0.01810
O6 0.00003 0.00086 -0.00039
O7 0.00088 -0.00024 -0.00017
O8 0.00149 -0.00775 -0.00159
O9 -0.00023 0.00061 -0.00257
O10 0.00043 -0.00172 0.00365
O11 -0.00055 0.00337 0.00033
O12 0.06708 -0.08316 0.08218
O13 -0.00051 -0.00164 -0.00446
O14 -0.00030 0.00173 -0.00128
O15 -0.01116 0.01105 -0.00477
O16 0.00190 -0.00917 0.00264
O17 0.00076 0.00287 0.00344
O18 0.00001 0.00028 0.00076
O19 -0.00239 -0.00098 0.00378
O20 0.00135 0.00282 0.00040
O21 0.00872 -0.00680 0.00966
O22 -0.00258 0.00416 0.00024
O23 0.00566 0.00720 -0.00489
O24 -0.00799 0.00267 -0.00392
Na1 0.00259 0.00546 -0.00281
K1 -0.00012 -0.00028 0.00096
K2 0.00063 0.00139 -0.00080
Ca1 0.00084 -0.00223 0.00322
Ca2 -0.00069 -0.00160 -0.00259
Ca3 -0.00094 -0.00660 0.00065
Ca4 -0.00048 -0.00088 0.00048
Ca5 -0.00070 0.00147 -0.00242
Ca6 -0.00021 -0.00144 0.00188
Cu1 -0.01559 0.02076 -0.02385
Ta1 0.00124 0.00571 -0.00129
Ta2 0.00178 0.00080 0.00213
Ta3 0.00032 -0.00869 0.00500
Ta4 -0.00144 0.00725 0.00793
Ta5 0.00449 -0.01178 -0.00106
Ta6 -0.04405 0.05549 -0.03964
Tl1 -0.00008 0.00139 -0.00065
Tl2 -0.00294 0.00782 0.00190

O12 moved by 0.00001 -0.01500 0.00000; energy -118384.208787
O1 -0.00028 -0.00151 0.00173
O2 0.00710 0.00245 0.00901
O3 -0.00082 -0.00002 0.00294
O4 -0.00189 -0.00241 -0.00014
O5 0.00116 0.00355 0.01719
O6 0.00060 -0.00064 0.00141
O7 -0.00023 0.00043 -0.00051
O8 -0.00314 0.00708 -0.00071
O9 0.00048 -0.00079 0.00235
O10 0.00022 0.00162 -0.00425
O11 0.00049 -0.00199 -0.00026
O12 -0.06744 0.08275 -0.08296
O13 0.00061 0.00315 0.00338
O14 0.00129 -0.00267 -0.00004
O15 0.01000 -0.01283 0.00415
O16 -0.00026 0.00863 -0.00219
O17 0.00010 -0.00184 -0.00091
O18 0.00082 0.00065 -0.00010
O19 0.00366 0.00090 -0.00402
O20 -0.00107 -0.00231 -0.00077
O21 -0.00821 0.00632 -0.00951
O22 0.00274 -0.00357 0.00033
O23 -0.00346 -0.00881 0.00442
O24 0.00835 -0.00152 0.00308
Na1 -0.00307 -0.00452 0.00302
K1 0.00018 0.00062 -0.00119
K2 -0.00111 -0.00170 -0.00029
Ca1 -0.00011 0.00084 -0.00354
Ca2 0.00038 0.00201 0.00211
Ca3 0.00138 0.00551 -0.00073
Ca4 -0.00026 -0.00050 -0.00027
Ca5 0.00052 -0.00169 0.00128
Ca6 -0.00027 0.00294 -0.00064
Cu1 0.01729 -0.01902 0.02723
Ta1 -0.00207 -0.00752 0.00276
Ta2 -0.00139 -0.00052 -0.00064
Ta3 -0.00108 0.00796 -0.00556
Ta4 -0.00142 -0.00437 -0.00738
Ta5 -0.00530 0.00950 -0.00095
Ta6 0.04243 -0.05607 0.04129
Tl1 0.00012 -0.00157 0.00080
Tl2 0.00292 -0.00853 -0.00085

O12 moved by -0.00012 -0.00740 0.01305; energy -118384.206834
O1 -0.00012 -0.00299 0.00286
O2 0.02254 0.00607 0.03054
O3 -0.00036 -0.00171 0.00489
O4 0.00020 -0.00130 -0.00404
O5 0.00211 -0.01496 0.04945
O6 0.00081 -0.00372 0.00300
O7 0.00329 0.00140 0.00720
O8 0.00615 -0.00351 -0.00021
O9 0.00122 -0.00110 0.00617
O10 0.00037 0.00105 0.00395
O11 0.00015 0.00227 -0.00120
O12 -0.21593 0.11125 -0.33241
O13 -0.00102 0.00199 0.00793
O14 -0.00301 0.00198 0.00895
O15 0.00871 -0.02563 -0.00644
O16 0.00108 0.00665 -0.01766
O17 0.00025 -0.00118 -0.00251
O18 -0.00084 0.00670 0.00345
O19 0.00128 0.00404 -0.00084
O20 -0.00080 -0.00120 0.00081
O21 0.00582 0.01993 0.00703
O22 0.00212 -0.00222 0.00021
O23 -0.00224 -0.01042 0.00160
O24 0.00959 -0.00631 -0.00077
Na1 -0.00558 -0.00335 0.01141
K1 0.00110 0.00297 -0.00313
K2 0.00050 -0.00076 0.00421
Ca1 -0.00202 0.00605 -0.00885
Ca2 -0.00165 -0.00154 0.00588
Ca3 0.00238 0.00544 0.00279
Ca4 -0.00091 -0.00157 -0.00418
Ca5 0.00135 -0.00807 -0.00879
Ca6 -0.00031 0.00306 -0.00185
Cu1 0.08429 -0.02731 0.13100
Ta1 -0.00472 -0.01854 -0.01802
Ta2 0.00099 -0.00059 -0.00984
Ta3 -0.00088 0.00518 -0.00843
Ta4 -0.00608 0.00351 0.00022
Ta5 -0.00880 0.01123 0.00169
Ta6 0.09998 -0.05521 0.13365
Tl1 -0.00095 -0.00348 0.00222
Tl2 -0.00008 -0.00412 -0.00192

O12 moved by 0.00012 0.00740 -0.01305; energy -118384.206841
O1 -0.00094 0.00337 -0.00208
O2 -0.02322 -0.00663 -0.03145
O3 -0.00123 0.00379 -0.00584
O4 0.00010 0.00172 0.00411
O5 -0.00131 0.01501 -0.05201
O6 -0.00019 0.00402 -0.00198
O7 -0.00267 -0.00123 -0.00796
O8 -0.00761 0.00281 -0.00207
O9 -0.00100 0.00089 -0.00650
O10 0.00029 -0.00111 -0.00467
O11 -0.00019 -0.00090 0.00126
O12 0.21702 -0.11303 0.33037
O13 0.00107 -0.00041 -0.00898
O14 0.00406 -0.00304 -0.01039
O15 -0.00976 0.02427 0.00614
O16 0.00049 -0.00728 0.01827
O17 0.00060 0.00223 0.00505
O18 0.00168 -0.00584 -0.00283
O19 -0.00011 -0.00417 0.00070
O20 0.00111 0.00174 -0.00116
O21 -0.00524 -0.02093 -0.00688
O22 -0.00202 0.00287 0.00037
O23 0.00453 0.00888 -0.00217
O24 -0.00926 0.00740 -0.00015
Na1 0.00565 0.00440 -0.01148
K1 -0.00107 -0.00266 0.00293
K2 -0.00106 0.00095 -0.00515
Ca1 0.00281 -0.00754 0.00863
Ca2 0.00137 0.00198 -0.00642
Ca3 -0.00200 -0.00654 -0.00295
Ca4 0.00018 0.00017 0.00439
Ca5 -0.00156 0.00803 0.00773
Ca6 -0.00017 -0.00157 0.00314
Cu1 -0.07503 0.02697 -0.11830
Ta1 0.00400 0.01700 0.01970
Ta2 -0.00065 0.00077 0.01134
Ta3 0.00013 -0.00590 0.00800
Ta4 0.00328 -0.00056 0.00041
Ta5 0.00817 -0.01363 -0.00373
Ta6 -0.11146 0.05715 -0.13807
Tl1 0.00100 0.00331 -0.00207
Tl2 0.00017 0.00326 0.00286

O13 moved by 0.01500 0.00000 0.00000; energy -118384.208410
O1 -0.00200 0.00084 -0.01540
O2 -0.00081 -0.00053 0.00010
O3 -0.00349 0.01732 -0.00231
O4 0.00071 -0.00124 0.00141
O5 -0.00093 -0.00152 0.00086
O6 0.01635 -0.00609 0.02628
O7 0.00097 0.00112 -0.00176
O8 0.04813 -0.00537 0.00419
O9 -0.00015 -0.00142 -0.00242
O10 0.00666 0.01098 0.00455
O11 -0.00122 0.00568 0.00290
O12 -0.00178 -0.00118 -0.00211
O13 -0.13181 -0.04468 -0.07007
O14 -0.00051 0.00187 -0.00163
O15 -0.00216 -0.00360 -0.00025
O16 -0.00302 -0.00801 0.01488
O17 -0.00118 0.00137 0.00400
O18 -0.00456 -0.00040 -0.00444
O19 0.00135 0.00063 0.00128
O20 -0.00523 -0.00354 0.01897
O21 -0.00105 0.00027 0.00160
O22 0.00133 0.00134 0.00179
O23 -0.00595 0.00567 0.00177
O24 0.02599 0.01007 0.01066
Na1 -0.00115 0.00128 -0.00048
K1 -0.00241 0.00041 0.00161
K2 -0.00132 -0.00088 -0.00229
Ca1 0.00876 0.00612 0.00168
Ca2 0.00264 -0.00343 -0.00473
Ca3 -0.00157 0.00009 -0.00383
Ca4 -0.00961 0.00088 0.00569
Ca5 -0.00059 -0.00359 -0.00106
Ca6 -0.00263 -0.00379 0.00156
Cu1 -0.00366 0.00385 -0.00009
Ta1 0.00000 -0.00299 0.00083
Ta2 0.03872 0.00654 -0.00803
Ta3 0.00823 -0.00938 -0.00119
Ta4 0.01460 0.01527 0.01966
Ta5 0.00519 0.00405 -0.00270
Ta6 0.00726 0.00433 -0.00519
Tl1 -0.00064 0.00353 -0.00136
Tl2 0.00250 -0.00189 0.00515

O13 moved by -0.01500 0.00000 0.00000; energy -118384.208397
O1 0.00111 -0.00049 0.01609
O2 0.00027 -0.00005 -0.00055
O3 0.00200 -0.01535 0.00149
O4 -0.00032 0.00174 -0.00140
O5 0.00161 0.00119 -0.00194
O6 -0.01569 0.00628 -0.02484
O7 -0.00033 -0.00094 0.00103
O8 -0.05125 0.00468 -0.00675
O9 0.00038 0.00119 0.00217
O10 -0.00612 -0.01102 -0.00495
O11 0.00118 -0.00431 -0.00286
O12 0.00091 -0.00005 0.00095
O13 0.13435 0.04816 0.07133
O14 0.00154 -0.00289 0.00025
O15 0.00114 0.00206 -0.00016
O16 0.00437 0.00746 -0.01435
O17 0.00203 -0.00034 -0.00154
O18 0.00551 0.00116 0.00507
O19 -0.00010 -0.00077 -0.00150
O20 0.00574 0.00410 -0.01958
O21 0.00152 -0.00106 -0.00157
O22 -0.00118 -0.00074 -0.00124
O23 0.00834 -0.00725 -0.00232
O24 -0.02594 -0.00898 -0.01157
Na1 0.00070 -0.00030 0.00064
K1 0.00246 -0.00009 -0.00185
K2 0.00074 0.00119 0.00139
Ca1 -0.00796 -0.00774 -0.00189
Ca2 -0.00294 0.00396 0.00426
Ca3 0.00200 -0.00121 0.00374
Ca4 0.00882 -0.00229 -0.00558
Ca5 0.00039 0.00346 0.00000
Ca6 0.00215 0.00530 -0.00028
Cu1 0.00578 -0.00270 0.00411
Ta1 -0.00077 0.00145 0.00084
Ta2 -0.03870 -0.00616 0.00945
Ta3 -0.00899 0.00872 0.00072
Ta4 -0.01849 -0.01401 -0.02172
Ta5 -0.00599 -0.00651 0.00085
Ta6 -0.00855 -0.00415 0.00694
Tl1 0.00066 -0.00378 0.00149
Tl2 -0.00239 0.00104 -0.00432

O13 moved by -0.00001 0.01500 0.00000; energy -118384.208561
O1 0.00084 -0.00855 -0.00960
O2 0.00139 0.00375 0.00016
O3 0.00775 0.03222 0.00412
O4 0.00002 -0.00057 -0.00072
O5 -0.00116 0.00117 -0.00192
O6 0.00247 -0.01512 -0.00460
O7 -0.00063 0.00444 -0.00337
O8 0.00969 -0.01325 -0.00521
O9 -0.00119 0.00533 0.00026
O10 0.01067 0.01034 0.00432
O11 -0.00323 0.01077 0.00474
O12 -0.00088 -0.00305 -0.00047
O13 -0.04595 -0.11278 -0.08443
O14 0.00133 0.00671 -0.00493
O15 -0.00180 -0.00329 -0.00165
O16 -0.00255 -0.01158 0.00973
O17 0.00037 0.00524 0.00745
O18 -0.01219 0.02447 0.01185
O19 -0.00036 0.00270 0.00276
O20 -0.01009 -0.00343 0.02826
O21 0.00044 0.00261 0.00287
O22 -0.00021 0.00101 0.00222
O23 -0.00299 0.01355 0.00885
O24 0.02582 0.01695 0.01502
Na1 -0.00066 0.00122 -0.00049
K1 -0.00115 0.00006 0.00230
K2 -0.00118 -0.00072 -0.00339
Ca1 0.00600 -0.00835 0.01718
Ca2 0.00287 -0.00335 -0.00959
Ca3 -0.00187 -0.00017 -0.00015
Ca4 -0.00067 0.00396 0.00082
Ca5 0.00013 -0.00665 -0.00120
Ca6 -0.00335 -0.00626 0.00089
Cu1 0.00030 0.00301 0.00058
Ta1 0.00024 -0.02005 0.00153
Ta2 0.01670 0.05815 0.01407
Ta3 0.01032 -0.02606 -0.00602
Ta4 -0.01863 0.02645 -0.00367
Ta5 0.00651 0.00374 -0.00457
Ta6 0.00290 0.00262 -0.00277
Tl1 0.00053 0.00093 0.00291
Tl2 0.00343 0.00181 0.00594

O13 moved by 0.00001 -0.01500 0.00000; energy -118384.208535
O1 -0.00180 0.00902 0.01004
O2 -0.00193 -0.00433 -0.00054
O3 -0.00964 -0.03081 -0.00517
O4 0.00035 0.00105 0.00074
O5 0.00184 -0.00152 0.00093
O6 -0.00196 0.01542 0.00539
O7 0.00124 -0.00427 0.00262
O8 -0.01123 0.01259 0.00294
O9 0.00146 -0.00553 -0.00053
O10 -0.00994 -0.01041 -0.00472
O11 0.00320 -0.00938 -0.00472
O12 0.00010 0.00175 -0.00051
O13 0.04677 0.11481 0.08293
O14 -0.00028 -0.00774 0.00352
O15 0.00078 0.00171 0.00126
O16 0.00387 0.01100 -0.00898
O17 0.00046 -0.00426 -0.00501
O18 0.01284 -0.02333 -0.01092
O19 0.00156 -0.00281 -0.00294
O20 0.01038 0.00406 -0.02854
O21 0.00005 -0.00335 -0.00278
O22 0.00034 -0.00041 -0.00167
O23 0.00530 -0.01511 -0.00950
O24 -0.02559 -0.01599 -0.01595
Na1 0.00021 -0.00024 0.00062
K1 0.00122 0.00023 -0.00252
K2 0.00059 0.00101 0.00247
Ca1 -0.00528 0.00651 -0.01735
Ca2 -0.00315 0.00384 0.00906
Ca3 0.00229 -0.00093 0.00010
Ca4 -0.00009 -0.00525 -0.00057
Ca5 -0.00032 0.00649 0.00012
Ca6 0.00289 0.00773 0.00042
Cu1 0.00190 -0.00184 0.00320
Ta1 -0.00099 0.01830 0.00010
Ta2 -0.01568 -0.05755 -0.01066
Ta3 -0.01118 0.02541 0.00563
Ta4 0.01449 -0.02405 0.00253
Ta5 -0.00724 -0.00609 0.00271
Ta6 -0.00419 -0.00238 0.00426
Tl1 -0.00052 -0.00106 -0.00276
Tl2 -0.00313 -0.00231 -0.00518

O13 moved by -0.00012 -0.00740 0.01305; energy -118384.208366
O1 -0.02036 -0.00692 0.03914
O2 0.00036 -0.00210 0.00353
O3 -0.00609 -0.00207 -0.01226
O4 -0.00315 -0.00564 0.00495
O5 -0.00176 -0.00434 0.00594
O6 0.02642 -0.00698 0.02543
O7 -0.00043 -0.00002 -0.00327
O8 0.01039 -0.00035 -0.01275
O9 0.00041 -0.00190 -0.00457
O10 0.01660 0.01827 -0.01260
O11 0.00054 -0.00355 0.00311
O12 0.00208 -0.00287 0.00604
O13 -0.03775 -0.01623 -0.16782
O14 0.00220 -0.00021 -0.00408
O15 0.00186 -0.00918 0.00493
O16 0.00243 -0.00438 0.02492
O17 0.00199 0.00347 0.01051
O18 -0.00783 0.01485 -0.00346
O19 0.00082 0.00172 0.00217
O20 -0.00813 -0.00485 0.02584
O21 -0.00021 0.00215 0.00397
O22 -0.00044 0.00354 0.00528
O23 -0.00160 0.01148 0.00229
O24 0.01873 0.01170 0.01533
Na1 -0.00081 0.00193 -0.00211
K1 -0.00019 0.00237 0.00153
K2 -0.00077 -0.00194 -0.00318
Ca1 -0.00038 0.01812 -0.00160
Ca2 0.00230 -0.00658 -0.00733
Ca3 -0.00070 0.00237 -0.00997
Ca4 -0.00293 -0.00335 0.00621
Ca5 -0.00003 -0.00340 0.00046
Ca6 0.00037 -0.00236 0.00252
Cu1 0.00032 0.00213 0.00139
Ta1 -0.00057 -0.00854 0.00133
Ta2 0.01007 -0.00149 0.05396
Ta3 -0.00296 -0.00473 0.00603
Ta4 -0.00834 -0.01365 0.02668
Ta5 0.00386 0.00605 -0.02370
Ta6 0.00560 0.00934 -0.02062
Tl1 -0.00089 0.00536 -0.00095
Tl2 -0.00106 0.00277 0.00684

O13 moved by 0.00012 0.00740 -0.01305; energy -118384.208406
O1 0.01883 0.00720 -0.03767
O2 -0.00091 0.00148 -0.00398
O3 0.00453 0.00429 0.01130
O4 0.00350 0.00609 -0.00489
O5 0.00246 0.00397 -0.00698
O6 -0.02525 0.00717 -0.02409
O7 0.00106 0.00022 0.00252
O8 -0.01189 -0.00044 0.01051
O9 -0.00015 0.00175 0.00428
O10 -0.01581 -0.01827 0.01172
O11 -0.00062 0.00505 -0.00302
O12 -0.00286 0.00157 -0.00706
O13 0.03737 0.01641 0.16271
O14 -0.00117 -0.00076 0.00266
O15 -0.00287 0.00757 -0.00530
O16 -0.00131 0.00364 -0.02467
O17 -0.00111 -0.00235 -0.00791
O18 0.00868 -0.01410 0.00396
O19 0.00042 -0.00186 -0.00238
O20 0.00851 0.00540 -0.02619
O21 0.00068 -0.00294 -0.00393
O22 0.00055 -0.00286 -0.00467
O23 0.00388 -0.01291 -0.00277
O24 -0.01821 -0.01038 -0.01623
Na1 0.00037 -0.00093 0.00225
K1 0.00023 -0.00204 -0.00171
K2 0.00017 0.00223 0.00224
Ca1 0.00118 -0.01981 0.00171
Ca2 -0.00256 0.00706 0.00677
Ca3 0.00112 -0.00348 0.00984
Ca4 0.00213 0.00197 -0.00590
Ca5 -0.00017 0.00323 -0.00153
Ca6 -0.00087 0.00377 -0.00124
Cu1 0.00187 -0.00093 0.00238
Ta1 -0.00019 0.00696 0.00036
Ta2 -0.00919 0.00388 -0.04867
Ta3 0.00227 0.00379 -0.00655
Ta4 0.00463 0.01580 -0.02658
Ta5 -0.00461 -0.00850 0.02157
Ta6 -0.00696 -0.00908 0.02229
Tl1 0.00091 -0.00553 0.00104
Tl2 0.00134 -0.00334 -0.00611

O14 moved by 0.01500 0.00000 0.00000; energy -118384.208115
O1 -0.00128 0.00069 0.00044
O2 -0.00483 -0.01285 -0.01494
O3 -0.00396 -0.01077 0.00629
O4 0.00121 -0.00073 0.00006
O5 -0.00145 0.00100 0.00456
O6 -0.00076 0.00157 0.00056
O7 0.05037 -0.00145 0.00279
O8 -0.00110 0.00094 -0.00001
O9 0.01952 0.02997 -0.00945
O10 0.00008 -0.00525 0.00214
O11 0.00624 0.00094 -0.01149
O12 -0.00203 -0.00144 -0.00500
O13 -0.00100 0.00154 0.00180
O14 -0.17171 -0.03896 0.06085
O15 -0.00224 -0.00172 -0.00182
O16 -0.00125 0.00143 -0.00145
O17 -0.00328 -0.00241 0.00488
O18 -0.00413 0.01893 -0.00345
O19 0.03778 0.00926 -0.02222
O20 -0.00139 0.00122 -0.00144
O21 -0.00669 -0.00127 -0.00375
O22 0.00063 0.00182 -0.00116
O23 -0.00732 0.01790 -0.00757
O24 0.00009 0.00051 -0.00218
Na1 -0.00146 0.00190 0.00169
K1 -0.00285 0.00122 -0.00144
K2 -0.00184 -0.00063 0.00136
Ca1 0.00734 -0.00268 -0.00530
Ca2 0.00364 -0.00165 0.00568
Ca3 -0.00052 0.00042 0.00336
Ca4 -0.00308 -0.00401 -0.00103
Ca5 0.00984 0.00156 0.00523
Ca6 -0.00998 0.00566 -0.00360
Cu1 0.00117 0.00006 0.00267
Ta1 0.02231 0.00079 -0.01198
Ta2 0.01100 -0.00563 -0.00058
Ta3 0.04631 -0.00789 0.00344
Ta4 0.00542 -0.00218 -0.00498
Ta5 0.00067 -0.00132 0.00043
Ta6 0.01049 0.00207 0.00844
Tl1 -0.00045 -0.00347 -0.00339
Tl2 0.00039 0.00488 0.00161

O14 moved by -0.01500 0.00000 0.00000; energy -118384.208090
O1 0.00021 -0.00037 0.00035
O2 0.00449 0.01249 0.01457
O3 0.00255 0.01262 -0.00713
O4 -0.00087 0.00121 0.00000
O5 0.00206 -0.00125 -0.00553
O6 0.00140 -0.00135 0.00047
O7 -0.05110 0.00166 -0.00368
O8 -0.00070 -0.00169 -0.00241
O9 -0.01933 -0.02963 0.00900
O10 0.00051 0.00501 -0.00280
O11 -0.00649 0.00067 0.01152
O12 0.00125 0.00015 0.00405
O13 0.00105 -0.00006 -0.00296
O14 0.17472 0.03886 -0.06726
O15 0.00123 0.00017 0.00147
O16 0.00251 -0.00215 0.00221
O17 0.00426 0.00350 -0.00217
O18 0.00507 -0.01829 0.00406
O19 -0.03701 -0.00950 0.02228
O20 0.00169 -0.00072 0.00114
O21 0.00719 0.00055 0.00387
O22 -0.00049 -0.00123 0.00179
O23 0.00985 -0.01961 0.00714
O24 0.00023 0.00062 0.00136
Na1 0.00100 -0.00093 -0.00159
K1 0.00290 -0.00094 0.00125
K2 0.00127 0.00094 -0.00233
Ca1 -0.00655 0.00139 0.00518
Ca2 -0.00397 0.00216 -0.00633
Ca3 0.00093 -0.00153 -0.00354
Ca4 0.00235 0.00270 0.00126
Ca5 -0.00823 -0.00207 -0.00495
Ca6 0.00947 -0.00428 0.00498
Cu1 0.00100 0.00113 0.00115
Ta1 -0.02536 -0.00371 0.01760
Ta2 -0.01065 0.00606 0.00208
Ta3 -0.04719 0.00743 -0.00463
Ta4 -0.00830 0.00544 0.00538
Ta5 -0.00139 -0.00108 -0.00262
Ta6 -0.01178 -0.00187 -0.00705
Tl1 0.00046 0.00328 0.00358
Tl2 -0.00027 -0.00579 -0.00068

O14 moved by -0.00001 0.01500 0.00000; energy -118384.208380
O1 0.00025 0.00417 -0.00088
O2 -0.00619 -0.00668 0.00905
O3 -0.01484 0.03181 -0.01016
O4 -0.00001 -0.00124 0.00137
O5 0.00080 -0.00372 0.00312
O6 -0.00153 0.00608 -0.00015
O7 0.00793 -0.00972 0.00562
O8 -0.00527 0.00500 0.00067
O9 0.03223 0.02520 -0.00549
O10 0.00008 0.00780 -0.00239
O11 0.01502 -0.01504 -0.01096
O12 0.00118 0.00154 0.00357
O13 0.00242 0.00801 0.00389
O14 -0.03904 -0.13631 0.08155
O15 0.00067 -0.00314 0.00041
O16 0.00219 0.00551 -0.00504
O17 -0.00512 -0.00724 -0.00813
O18 0.00527 0.02350 -0.01098
O19 0.00918 0.00962 -0.01052
O20 -0.00039 0.00187 -0.00459
O21 -0.00017 -0.00393 -0.01040
O22 0.00024 0.00167 -0.00263
O23 -0.01029 0.02505 -0.00944
O24 -0.00268 0.00434 -0.00421
Na1 0.00028 0.00134 0.00023
K1 -0.00060 -0.00038 -0.00265
K2 -0.00092 -0.00118 0.00234
Ca1 0.00039 -0.01338 -0.01240
Ca2 0.00166 -0.00124 0.00787
Ca3 0.00024 0.00174 0.00363
Ca4 -0.00151 -0.00485 -0.00019
Ca5 0.00054 0.01076 -0.00402
Ca6 -0.00382 0.00518 0.00159
Cu1 0.00116 -0.00036 0.00232
Ta1 -0.01131 0.01704 0.00900
Ta2 0.00604 -0.01976 0.00384
Ta3 0.01655 0.04978 -0.02511
Ta4 0.00520 -0.02062 0.00356
Ta5 -0.00058 0.00084 0.00576
Ta6 -0.00528 0.00685 -0.00040
Tl1 -0.00116 -0.00129 -0.00398
Tl2 0.00118 -0.00462 -0.00460

O14 moved by 0.00001 -0.01500 0.00000; energy -118384.208410
O1 -0.00132 -0.00383 0.00167
O2 0.00563 0.00595 -0.00955
O3 0.01293 -0.02919 0.00902
O4 0.00037 0.00170 -0.00134
O5 -0.00010 0.00330 -0.00420
O6 0.00217 -0.00583 0.00118
O7 -0.00704 0.00991 -0.00631
O8 0.00344 -0.00569 -0.00305
O9 -0.03115 -0.02496 0.00518
O10 0.00064 -0.00790 0.00181
O11 -0.01486 0.01615 0.01101
O12 -0.00204 -0.00286 -0.00474
O13 -0.00234 -0.00644 -0.00496
O14 0.03856 0.13219 -0.07867
O15 -0.00167 0.00149 -0.00081
O16 -0.00089 -0.00614 0.00559
O17 0.00597 0.00823 0.01075
O18 -0.00463 -0.02286 0.01190
O19 -0.00763 -0.00970 0.00997
O20 0.00069 -0.00134 0.00425
O21 0.00062 0.00319 0.01031
O22 -0.00012 -0.00103 0.00321
O23 0.01263 -0.02640 0.00889
O24 0.00296 -0.00323 0.00327
Na1 -0.00073 -0.00032 -0.00005
K1 0.00064 0.00073 0.00241
K2 0.00032 0.00145 -0.00323
Ca1 0.00038 0.01198 0.01200
Ca2 -0.00191 0.00164 -0.00834
Ca3 0.00017 -0.00282 -0.00371
Ca4 0.00078 0.00342 0.00038
Ca5 -0.00077 -0.01091 0.00291
Ca6 0.00329 -0.00360 -0.00036
Cu1 0.00103 0.00153 0.00153
Ta1 0.01025 -0.01856 -0.00715
Ta2 -0.00570 0.02001 -0.00236
Ta3 -0.01665 -0.04797 0.02062
Ta4 -0.00804 0.02360 -0.00300
Ta5 -0.00013 -0.00320 -0.00782
Ta6 0.00408 -0.00651 0.00227
Tl1 0.00118 0.00105 0.00411
Tl2 -0.00103 0.00374 0.00549

O14 moved by -0.00012 -0.00740 0.01305; energy -118384.207534
O1 -0.00242 -0.00353 0.00461
O2 -0.00086 0.01983 0.01762
O3 0.01263 -0.02438 -0.00187
O4 0.00093 0.00419 0.00126
O5 0.00009 0.00724 0.00157
O6 0.00313 -0.00547 0.00194
O7 -0.01540 0.00935 -0.02248
O8 0.00297 -0.00493 -0.00497
O9 -0.03167 -0.02453 -0.01439
O10 -0.00070 -0.01114 -0.00156
O11 -0.02387 0.01522 0.02065
O12 0.00371 -0.00222 0.00693
O13 -0.00193 -0.00644 -0.00821
O14 0.07709 0.13229 -0.20876
O15 -0.00269 0.00831 0.00344
O16 -0.00158 -0.00825 0.01338
O17 0.01639 0.00839 0.03458
O18 -0.00092 -0.03487 0.00765
O19 -0.02917 -0.01800 0.03521
O20 0.00043 -0.00282 0.00765
O21 0.00315 0.00283 0.02995
O22 0.00107 -0.00345 0.00684
O23 0.02365 -0.04806 0.01987
O24 0.00290 -0.00255 0.00545
Na1 0.00043 -0.00215 -0.00347
K1 0.00167 -0.00158 0.00362
K2 0.00134 0.00330 -0.00606
Ca1 -0.00304 -0.00383 0.01342
Ca2 -0.00452 0.00783 -0.01643
Ca3 -0.00005 -0.00480 -0.00925
Ca4 0.00134 0.00644 0.00197
Ca5 0.00738 -0.00991 0.01892
Ca6 0.00377 -0.00273 0.00429
Cu1 0.00039 0.00279 0.00041
Ta1 0.01115 -0.00515 0.02293
Ta2 -0.00837 0.02587 -0.00154
Ta3 -0.02699 -0.02143 0.05315
Ta4 -0.01320 0.02794 0.00054
Ta5 -0.00038 -0.00956 -0.02284
Ta6 -0.00683 -0.01493 -0.02673
Tl1 -0.00013 -0.00150 0.00470
Tl2 -0.00094 -0.00361 0.00606

O14 moved by 0.00012 0.00740 -0.01305; energy -118384.207506
O1 0.00139 0.00387 -0.00391
O2 0.00040 -0.02028 -0.01820
O3 -0.01432 0.02646 0.00124
O4 -0.00062 -0.00383 -0.00117
O5 0.00060 -0.00765 -0.00270
O6 -0.00251 0.00574 -0.00095
O7 0.01641 -0.00913 0.02146
O8 -0.00490 0.00430 0.00261
O9 0.03247 0.02456 0.01495
O10 0.00140 0.01120 0.00084
O11 0.02445 -0.01423 -0.02097
O12 -0.00447 0.00102 -0.00786
O13 0.00204 0.00805 0.00712
O14 -0.07567 -0.14044 0.21217
O15 0.00173 -0.01001 -0.00382
O16 0.00285 0.00772 -0.01274
O17 -0.01588 -0.00750 -0.03260
O18 0.00165 0.03546 -0.00702
O19 0.03008 0.01760 -0.03495
O20 -0.00012 0.00333 -0.00809
O21 -0.00261 -0.00353 -0.02949
O22 -0.00096 0.00405 -0.00632
O23 -0.02175 0.04771 -0.02090
O24 -0.00268 0.00375 -0.00630
Na1 -0.00087 0.00314 0.00362
K1 -0.00164 0.00193 -0.00385
K2 -0.00195 -0.00304 0.00517
Ca1 0.00387 0.00273 -0.01365
Ca2 0.00427 -0.00738 0.01597
Ca3 0.00046 0.00381 0.00923
Ca4 -0.00206 -0.00785 -0.00171
Ca5 -0.00659 0.00972 -0.01942
Ca6 -0.00438 0.00428 -0.00316
Cu1 0.00180 -0.00164 0.00341
Ta1 -0.01650 0.00275 -0.01723
Ta2 0.00861 -0.02573 0.00318
Ta3 0.02898 0.02795 -0.06295
Ta4 0.01066 -0.02518 -0.00034
Ta5 -0.00034 0.00739 0.02101
Ta6 0.00543 0.01505 0.02841
Tl1 0.00013 0.00125 -0.00468
Tl2 0.00110 0.00256 -0.00533

O15 moved by 0.01500 0.00000 0.00000; energy -118384.208131
O1 -0.00358 -0.00903 0.01923
O2 -0.00297 0.01072 0.00659
O3 -0.00169 0.00058 -0.00098
O4 0.04787 -0.00011 -0.00501
O5 0.01355 -0.02240 -0.02091
O6 -0.00002 0.00524 -0.00375
O7 0.00089 0.00000 -0.00215
O8 0.00011 0.00002 0.00022
O9 -0.00100 -0.00021 -0.00254
O10 -0.00027 -0.00374 0.00319
O11 -0.00071 0.00426 0.00345
O12 0.00364 -0.01128 0.00409
O13 -0.00162 -0.00053 0.00139
O14 -0.00122 0.00065 -0.00256
O15 -0.16861 0.06392 0.00299
O16 -0.00360 0.00408 0.00135
O17 -0.00345 -0.01087 -0.01444
O18 -0.00179 -0.00189 -0.00034
O19 0.00160 -0.00204 0.00009
O20 -0.00705 -0.00220 0.00230
O21 -0.00469 -0.01413 -0.01067
O22 0.03392 -0.02220 0.00837
O23 -0.00005 -0.00209 -0.00065
O24 0.00058 -0.00165 -0.00105
Na1 -0.00445 -0.00207 -0.00076
K1 -0.00278 -0.00123 -0.00066
K2 -0.00166 0.00191 -0.00045
Ca1 0.00816 -0.00403 0.00506
Ca2 0.00345 0.00556 -0.00135
Ca3 0.01307 0.00807 -0.00225
Ca4 -0.00362 0.00029 -0.00436
Ca5 -0.00196 0.00282 0.00220
Ca6 -0.00304 0.00169 0.00351
Cu1 -0.00061 0.00285 0.00033
Ta1 0.00464 -0.00221 0.00520
Ta2 0.01216 0.00438 -0.00427
Ta3 0.00981 0.00168 0.00563
Ta4 -0.00051 0.00294 -0.00013
Ta5 0.02711 -0.01219 -0.00489
Ta6 0.03991 0.00767 0.00707
Tl1 -0.00062 -0.00283 0.00659
Tl2 0.00105 -0.00040 -0.00464

O15 moved by -0.01500 0.00000 0.00000; energy -118384.208135
O1 0.00271 0.00935 -0.01869
O2 0.00262 -0.01114 -0.00687
O3 0.00010 0.00153 0.00008
O4 -0.04880 0.00050 0.00524
O5 -0.01297 0.02173 0.01964
O6 0.00057 -0.00496 0.00462
O7 -0.00023 0.00018 0.00148
O8 -0.00195 -0.00073 -0.00264
O9 0.00125 0.00004 0.00232
O10 0.00093 0.00373 -0.00389
O11 0.00059 -0.00280 -0.00323
O12 -0.00462 0.00988 -0.00524
O13 0.00168 0.00205 -0.00256
O14 0.00224 -0.00168 0.00124
O15 0.16965 -0.07094 -0.00260
O16 0.00501 -0.00457 -0.00087
O17 0.00442 0.01204 0.01726
O18 0.00262 0.00288 0.00098
O19 -0.00034 0.00197 -0.00031
O20 0.00739 0.00276 -0.00273
O21 0.00538 0.01361 0.01089
O22 -0.03420 0.02311 -0.00790
O23 0.00235 0.00067 0.00011
O24 -0.00029 0.00284 0.00019
Na1 0.00398 0.00313 0.00092
K1 0.00283 0.00159 0.00048
K2 0.00108 -0.00167 -0.00047
Ca1 -0.00736 0.00267 -0.00554
Ca2 -0.00378 -0.00522 0.00085
Ca3 -0.01076 -0.00766 0.00201
Ca4 0.00287 -0.00170 0.00466
Ca5 0.00180 -0.00299 -0.00332
Ca6 0.00257 -0.00024 -0.00231
Cu1 0.00281 -0.00172 0.00349
Ta1 -0.00550 0.00041 -0.00372
Ta2 -0.01177 -0.00428 0.00593
Ta3 -0.01059 -0.00255 -0.00629
Ta4 -0.00228 -0.00005 0.00070
Ta5 -0.03026 0.01392 0.00251
Ta6 -0.04141 -0.00798 -0.00538
Tl1 0.00061 0.00270 -0.00654
Tl2 -0.00095 -0.00044 0.00555

O15 moved by -0.00001 0.01500 0.00000; energy -118384.207442
O1 -0.00392 0.00844 -0.02677
O2 0.01398 0.01256 0.02264
O3 -0.00232 0.00588 0.00032
O4 -0.01522 -0.01970 0.00531
O5 -0.02541 0.00488 0.02846
O6 -0.00030 -0.00016 -0.00851
O7 0.00333 -0.00110 0.00615
O8 -0.00141 -0.00074 -0.00642
O9 0.00274 0.00143 0.00618
O10 0.00332 0.00957 -0.00403
O11 -0.00189 0.00542 0.01034
O12 -0.02288 0.01120 -0.02234
O13 -0.00276 -0.00170 -0.01159
O14 -0.00041 -0.00282 0.00846
O15 0.06736 -0.25904 -0.01429
O16 0.01595 0.02346 -0.02588
O17 -0.00215 0.02047 0.02947
O18 -0.00173 0.01620 -0.00029
O19 0.00174 0.00682 -0.00059
O20 0.00353 0.02746 -0.01755
O21 0.01711 0.03996 0.03028
O22 -0.02771 0.03804 -0.00954
O23 0.00055 0.00743 -0.00073
O24 0.00103 0.00767 -0.00003
Na1 0.00062 0.00287 0.00088
K1 0.00130 0.00414 0.00019
K2 0.00110 -0.00614 -0.00089
Ca1 -0.00281 0.01372 -0.00230
Ca2 -0.00461 -0.01667 0.00055
Ca3 0.00946 0.02012 -0.00168
Ca4 0.00121 -0.00407 0.00955
Ca5 0.00278 -0.00544 -0.00709
Ca6 0.00155 -0.00159 -0.00594
Cu1 0.00362 -0.00454 0.00494
Ta1 -0.01082 -0.01503 -0.01779
Ta2 -0.00489 -0.01697 0.02940
Ta3 -0.00728 -0.01289 -0.02113
Ta4 -0.00047 -0.01348 0.01829
Ta5 0.01147 0.01944 0.00279
Ta6 -0.02336 0.06193 -0.00979
Tl1 -0.00020 0.00721 -0.00384
Tl2 -0.00125 0.00576 0.00491

O15 moved by 0.00001 -0.01500 0.00000; energy -118384.207424
O1 0.00292 -0.00832 0.02747
O2 -0.01463 -0.01292 -0.02323
O3 0.00076 -0.00386 -0.00118
O4 0.01587 0.01978 -0.00522
O5 0.02655 -0.00479 -0.03008
O6 0.00094 0.00030 0.00964
O7 -0.00275 0.00128 -0.00698
O8 -0.00045 0.00006 0.00408
O9 -0.00251 -0.00161 -0.00646
O10 -0.00266 -0.00968 0.00321
O11 0.00188 -0.00416 -0.01037
O12 0.02273 -0.01267 0.02193
O13 0.00290 0.00330 0.01055
O14 0.00147 0.00182 -0.00995
O15 -0.06776 0.26585 0.01673
O16 -0.01502 -0.02446 0.02703
O17 0.00292 -0.01934 -0.02670
O18 0.00256 -0.01543 0.00084
O19 -0.00051 -0.00695 0.00034
O20 -0.00314 -0.02655 0.01694
O21 -0.01694 -0.04175 -0.03098
O22 0.02750 -0.03693 0.01003
O23 0.00178 -0.00899 0.00025
O24 -0.00078 -0.00656 -0.00079
Na1 -0.00111 -0.00196 -0.00074
K1 -0.00127 -0.00385 -0.00043
K2 -0.00171 0.00648 -0.00004
Ca1 0.00363 -0.01530 0.00164
Ca2 0.00437 0.01720 -0.00112
Ca3 -0.00792 -0.02056 0.00146
Ca4 -0.00193 0.00273 -0.00933
Ca5 -0.00301 0.00535 0.00612
Ca6 -0.00200 0.00311 0.00722
Cu1 -0.00147 0.00578 -0.00120
Ta1 0.01023 0.01332 0.01973
Ta2 0.00512 0.01744 -0.02779
Ta3 0.00640 0.01224 0.02069
Ta4 -0.00232 0.01660 -0.01812
Ta5 -0.01672 -0.01760 -0.00537
Ta6 0.02451 -0.07415 0.00995
Tl1 0.00018 -0.00747 0.00411
Tl2 0.00138 -0.00680 -0.00384

O15 moved by -0.00012 -0.00740 0.01305; energy -118384.208611
O1 0.00910 -0.01902 0.02465
O2 0.00004 0.01074 -0.00186
O3 0.00061 -0.00172 0.00227
O4 0.00539 0.01119 -0.00909
O5 0.00047 0.01485 -0.00876
O6 -0.00073 -0.00430 0.00711
O7 0.00008 0.00114 -0.00032
O8 -0.00017 -0.00102 0.00375
O9 -0.00054 0.00050 0.00055
O10 -0.00251 -0.00809 0.00807
O11 0.00122 0.00105 -0.00400
O12 0.00645 -0.01041 0.00176
O13 0.00141 0.00075 0.00929
O14 -0.00044 0.00116 -0.00130
O15 -0.02956 0.11441 -0.05679
O16 -0.00848 -0.02105 0.01412
O17 -0.00271 -0.00017 -0.01008
O18 0.00069 -0.00704 0.00175
O19 0.00020 -0.00188 -0.00037
O20 -0.00192 -0.01642 0.00698
O21 -0.00840 -0.02112 -0.01405
O22 0.01467 -0.01853 0.00792
O23 0.00204 -0.00505 0.00032
O24 0.00008 -0.00422 -0.00068
Na1 -0.00017 -0.00079 0.00183
K1 -0.00084 -0.00150 -0.00169
K2 -0.00110 0.00325 0.00049
Ca1 0.00345 -0.00902 -0.01617
Ca2 0.00204 0.00868 0.00179
Ca3 -0.00551 -0.01137 0.00825
Ca4 -0.00271 0.00233 -0.00626
Ca5 -0.00179 -0.00051 0.00003
Ca6 -0.00052 0.00160 0.00235
Cu1 -0.00103 0.00381 0.00021
Ta1 0.00557 -0.00006 0.00536
Ta2 0.00846 0.01824 -0.02025
Ta3 0.00057 0.00182 0.00281
Ta4 -0.00277 0.01225 -0.01395
Ta5 -0.00619 -0.01355 0.01976
Ta6 0.01222 -0.02668 0.04127
Tl1 0.00224 -0.00343 -0.00057
Tl2 0.00107 -0.00086 -0.00645

O15 moved by 0.00012 0.00740 -0.01305; energy -118384.208602
O1 -0.01049 0.01978 -0.02431
O2 -0.00052 -0.01121 0.00161
O3 -0.00219 0.00373 -0.00319
O4 -0.00484 -0.01084 0.00913
O5 0.00011 -0.01506 0.00788
O6 0.00144 0.00461 -0.00611
O7 0.00056 -0.00094 -0.00039
O8 -0.00168 0.00031 -0.00613
O9 0.00078 -0.00071 -0.00083
O10 0.00317 0.00804 -0.00866
O11 -0.00126 0.00031 0.00403
O12 -0.00721 0.00895 -0.00292
O13 -0.00132 0.00080 -0.01039
O14 0.00147 -0.00216 -0.00009
O15 0.02934 -0.11618 0.05674
O16 0.00958 0.01998 -0.01335
O17 0.00360 0.00113 0.01256
O18 0.00013 0.00801 -0.00111
O19 0.00103 0.00177 0.00016
O20 0.00223 0.01711 -0.00732
O21 0.00888 0.02027 0.01419
O22 -0.01448 0.01911 -0.00743
O23 0.00030 0.00350 -0.00085
O24 0.00017 0.00528 -0.00021
Na1 -0.00028 0.00175 -0.00167
K1 0.00090 0.00185 0.00146
K2 0.00051 -0.00295 -0.00141
Ca1 -0.00271 0.00770 0.01582
Ca2 -0.00231 -0.00820 -0.00229
Ca3 0.00611 0.01040 -0.00831
Ca4 0.00198 -0.00372 0.00642
Ca5 0.00161 0.00031 -0.00113
Ca6 0.00005 -0.00009 -0.00107
Cu1 0.00319 -0.00261 0.00361
Ta1 -0.00637 -0.00170 -0.00376
Ta2 -0.00814 -0.01809 0.02176
Ta3 -0.00133 -0.00249 -0.00325
Ta4 -0.00003 -0.00910 0.01432
Ta5 0.00429 0.01227 -0.02144
Ta6 -0.01317 0.02595 -0.04014
Tl1 -0.00221 0.00319 0.00076
Tl2 -0.00092 -0.00005 0.00737

O16 moved by 0.01500 0.00000 0.00000; energy -118384.208380
O1 -0.00179 0.00106 -0.00052
O2 -0.00638 -0.00106 -0.00329
O3 -0.00284 0.01621 -0.00704
O4 0.00030 -0.00241 0.00241
O5 0.02674 0.00653 -0.02102
O6 0.00046 0.00155 -0.00072
O7 -0.00069 -0.00072 -0.00602
O8 0.00298 -0.00091 -0.01050
O9 0.00047 0.00049 -0.00227
O10 0.00100 -0.00171 0.00007
O11 0.00066 0.00185 0.00090
O12 0.05028 0.00050 0.00093
O13 -0.00372 -0.00248 -0.00032
O14 -0.00135 0.00108 -0.00243
O15 -0.00483 0.01475 -0.00183
O16 -0.13737 -0.03415 0.06568
O17 -0.00129 0.00142 0.00344
O18 -0.00102 -0.00065 -0.00119
O19 0.00111 -0.00041 0.00303
O20 -0.00054 0.00079 -0.00022
O21 -0.00308 -0.01038 -0.01281
O22 -0.00067 0.00161 0.00059
O23 -0.00162 -0.01100 0.00546
O24 0.01489 0.02513 -0.00808
Na1 -0.00179 0.00139 -0.00138
K1 -0.00133 -0.00068 0.00153
K2 -0.00292 0.00178 -0.00138
Ca1 0.00385 -0.00256 0.00493
Ca2 0.00697 -0.00223 -0.00600
Ca3 -0.00211 -0.00357 -0.00113
Ca4 -0.00113 0.00002 0.00322
Ca5 -0.00274 0.00312 0.00323
Ca6 -0.00226 -0.00195 0.00197
Cu1 -0.00292 0.00454 -0.00187
Ta1 0.00875 0.00061 0.00772
Ta2 0.00165 0.00063 0.00299
Ta3 0.00477 -0.00305 -0.00284
Ta4 0.02898 -0.00631 0.00323
Ta5 0.00818 -0.00624 -0.00255
Ta6 0.02081 0.00477 -0.01320
Tl1 0.00137 0.00541 0.00143
Tl2 0.00010 -0.00278 -0.00407

O16 moved by -0.01500 0.00000 0.00000; energy -118384.208374
O1 0.00074 -0.00070 0.00125
O2 0.00581 0.00046 0.00281
O3 0.00105 -0.01385 0.00600
O4 0.00007 0.00296 -0.00236
O5 -0.02567 -0.00685 0.01985
O6 0.00015 -0.00129 0.00171
O7 0.00131 0.00093 0.00525
O8 -0.00467 0.00004 0.00825
O9 -0.00026 -0.00067 0.00197
O10 -0.00037 0.00160 -0.00072
O11 -0.00076 -0.00041 -0.00078
O12 -0.04955 -0.00174 -0.00191
O13 0.00368 0.00394 -0.00093
O14 0.00240 -0.00201 0.00095
O15 0.00376 -0.01620 0.00146
O16 0.13595 0.03224 -0.06130
O17 0.00216 -0.00031 -0.00086
O18 0.00189 0.00148 0.00181
O19 0.00014 0.00024 -0.00329
O20 0.00085 -0.00025 -0.00015
O21 0.00343 0.00947 0.01281
O22 0.00078 -0.00095 -0.00002
O23 0.00377 0.00969 -0.00603
O24 -0.01456 -0.02437 0.00734
Na1 0.00087 -0.00026 0.00118
K1 0.00137 0.00099 -0.00171
K2 0.00235 -0.00145 0.00045
Ca1 -0.00308 0.00112 -0.00511
Ca2 -0.00730 0.00256 0.00534
Ca3 0.00252 0.00244 0.00100
Ca4 0.00040 -0.00139 -0.00300
Ca5 0.00255 -0.00325 -0.00425
Ca6 0.00176 0.00339 -0.00071
Cu1 0.00508 -0.00330 0.00554
Ta1 -0.00953 -0.00226 -0.00594
Ta2 -0.00128 -0.00032 -0.00138
Ta3 -0.00545 0.00209 0.00236
Ta4 -0.03140 0.00940 -0.00277
Ta5 -0.00888 0.00377 0.00053
Ta6 -0.02082 -0.00333 0.01183
Tl1 -0.00137 -0.00558 -0.00132
Tl2 0.00005 0.00191 0.00492

O16 moved by -0.00001 0.01500 0.00000; energy -118384.208410
O1 -0.00098 0.00185 -0.00342
O2 -0.00127 -0.00380 -0.01122
O3 -0.00752 0.02689 -0.00970
O4 0.00060 0.00746 -0.00155
O5 0.01243 0.00888 -0.01404
O6 -0.00008 0.00127 -0.00173
O7 0.00107 0.00542 0.00202
O8 0.01369 -0.01459 -0.01033
O9 -0.00149 0.00146 -0.00450
O10 -0.00063 -0.00218 0.00244
O11 -0.00356 0.00707 0.00379
O12 0.01065 -0.00957 0.00255
O13 -0.00767 -0.01048 -0.01166
O14 0.00230 0.00531 -0.00652
O15 0.00393 0.02329 -0.01029
O16 -0.03194 -0.13132 0.08837
O17 0.00232 0.00785 0.00608
O18 0.00144 -0.00125 0.00115
O19 0.00119 -0.00258 0.00324
O20 0.00054 0.00447 -0.00052
O21 -0.00518 -0.00750 0.00737
O22 -0.00164 0.00663 0.00047
O23 -0.01427 0.03255 -0.00949
O24 0.02892 0.02670 -0.00549
Na1 0.00098 0.00499 0.00013
K1 -0.00048 -0.00062 0.00270
K2 -0.00050 0.00042 -0.00299
Ca1 0.00259 -0.00172 0.00839
Ca2 -0.00063 -0.01231 -0.01509
Ca3 -0.00118 -0.00520 -0.00087
Ca4 -0.00069 0.00127 0.00161
Ca5 0.00073 0.00114 0.00065
Ca6 -0.00187 -0.00780 0.00291
Cu1 -0.00337 0.00445 0.00053
Ta1 -0.00328 0.00488 0.00183
Ta2 0.00159 0.00322 0.00713
Ta3 0.00525 -0.02063 0.00397
Ta4 0.00817 0.05024 -0.02883
Ta5 0.00620 -0.02181 0.00052
Ta6 -0.01543 0.01875 0.01311
Tl1 -0.00011 -0.00275 -0.00698
Tl2 -0.00085 -0.00038 -0.00564

O16 moved by 0.00001 -0.01500 0.00000; energy -118384.208403
O1 -0.00007 -0.00150 0.00415
O2 0.00076 0.00320 0.01090
O3 0.00591 -0.02495 0.00877
O4 -0.00030 -0.00699 0.00155
O5 -0.01205 -0.00920 0.01329
O6 0.00070 -0.00103 0.00273
O7 -0.00041 -0.00520 -0.00264
O8 -0.01569 0.01406 0.00791
O9 0.00175 -0.00164 0.00431
O10 0.00126 0.00211 -0.00306
O11 0.00350 -0.00569 -0.00373
O12 -0.01181 0.00821 -0.00358
O13 0.00779 0.01210 0.01048
O14 -0.00129 -0.00634 0.00520
O15 -0.00473 -0.02460 0.00963
O16 0.03430 0.13402 -0.09218
O17 -0.00145 -0.00682 -0.00355
O18 -0.00058 0.00216 -0.00050
O19 0.00003 0.00251 -0.00341
O20 -0.00022 -0.00394 0.00013
O21 0.00565 0.00685 -0.00724
O22 0.00175 -0.00601 0.00009
O23 0.01693 -0.03465 0.00920
O24 -0.02930 -0.02604 0.00469
Na1 -0.00148 -0.00396 -0.00002
K1 0.00055 0.00095 -0.00293
K2 -0.00007 -0.00016 0.00209
Ca1 -0.00187 0.00033 -0.00868
Ca2 0.00031 0.01260 0.01466
Ca3 0.00159 0.00415 0.00077
Ca4 -0.00005 -0.00264 -0.00140
Ca5 -0.00090 -0.00135 -0.00180
Ca6 0.00139 0.00929 -0.00169
Cu1 0.00564 -0.00332 0.00334
Ta1 0.00245 -0.00662 -0.00036
Ta2 -0.00123 -0.00296 -0.00556
Ta3 -0.00599 0.01990 -0.00460
Ta4 -0.01157 -0.04998 0.03389
Ta5 -0.00687 0.01943 -0.00251
Ta6 0.01463 -0.01858 -0.01195
Tl1 0.00005 0.00267 0.00714
Tl2 0.00097 -0.00041 0.00654

O16 moved by -0.00012 -0.00740 0.01305; energy -118384.207463
O1 -0.00058 -0.00266 0.00768
O2 0.00308 0.00250 0.02761
O3 0.01259 -0.04954 0.02191
O4 -0.00034 -0.00838 -0.00198
O5 -0.03326 -0.01507 0.03697
O6 0.00188 -0.00302 0.00589
O7 0.00275 -0.00368 0.00801
O8 -0.02411 0.01418 0.01669
O9 0.00271 -0.00258 0.00696
O10 0.00216 0.00569 0.00067
O11 0.00340 -0.00442 -0.00484
O12 -0.02660 0.00574 -0.01874
O13 0.01677 0.01467 0.03469
O14 -0.00192 -0.00808 0.01262
O15 -0.00160 -0.03554 0.00544
O16 0.07295 0.14810 -0.21498
O17 -0.00034 -0.00664 -0.00583
O18 -0.00198 0.00938 0.00349
O19 0.00069 0.00575 0.00279
O20 -0.00147 -0.00279 0.00329
O21 -0.00279 0.01788 0.01945
O22 0.00275 -0.00473 0.00072
O23 0.01671 -0.02951 -0.00319
O24 -0.02864 -0.02585 -0.01293
Na1 -0.00284 -0.00169 0.00390
K1 0.00164 0.00311 -0.00524
K2 0.00101 -0.00235 0.00322
Ca1 -0.00507 0.00634 -0.01600
Ca2 -0.00396 -0.00720 0.01398
Ca3 0.00237 0.00626 0.00225
Ca4 -0.00016 -0.00466 -0.00674
Ca5 0.00154 -0.00550 -0.00851
Ca6 0.00332 0.00935 -0.00142
Cu1 0.00601 -0.00370 0.00719
Ta1 -0.00556 -0.01475 -0.02542
Ta2 -0.00185 -0.01067 -0.02139
Ta3 -0.01281 0.02414 -0.00297
Ta4 -0.02118 -0.03568 0.08822
Ta5 -0.00978 0.02304 -0.00192
Ta6 0.03471 -0.00088 0.00218
Tl1 -0.00160 -0.00319 0.00895
Tl2 -0.00065 -0.00339 0.00740

O16 moved by 0.00012 0.00740 -0.01305; energy -118384.207501
O1 -0.00049 0.00304 -0.00685
O2 -0.00368 -0.00318 -0.02842
O3 -0.01397 0.05032 -0.02225
O4 0.00062 0.00872 0.00212
O5 0.03443 0.01504 -0.03868
O6 -0.00125 0.00333 -0.00485
O7 -0.00218 0.00371 -0.00889
O8 0.02167 -0.01453 -0.01882
O9 -0.00245 0.00236 -0.00727
O10 -0.00145 -0.00568 -0.00141
O11 -0.00339 0.00570 0.00487
O12 0.02546 -0.00719 0.01822
O13 -0.01635 -0.01280 -0.03528
O14 0.00299 0.00695 -0.01405
O15 0.00068 0.03436 -0.00581
O16 -0.07263 -0.14071 0.20861
O17 0.00116 0.00762 0.00836
O18 0.00278 -0.00847 -0.00289
O19 0.00053 -0.00586 -0.00289
O20 0.00175 0.00334 -0.00360
O21 0.00322 -0.01890 -0.01935
O22 -0.00263 0.00536 -0.00013
O23 -0.01427 0.02801 0.00233
O24 0.02846 0.02682 0.01137
Na1 0.00202 0.00280 -0.00410
K1 -0.00157 -0.00278 0.00501
K2 -0.00158 0.00261 -0.00415
Ca1 0.00578 -0.00781 0.01569
Ca2 0.00362 0.00727 -0.01463
Ca3 -0.00200 -0.00734 -0.00243
Ca4 -0.00057 0.00320 0.00694
Ca5 -0.00176 0.00542 0.00747
Ca6 -0.00375 -0.00775 0.00271
Cu1 -0.00370 0.00481 -0.00325
Ta1 0.00497 0.01331 0.02711
Ta2 0.00217 0.01070 0.02273
Ta3 0.01182 -0.02467 0.00273
Ta4 0.01613 0.02989 -0.07626
Ta5 0.00925 -0.02536 -0.00021
Ta6 -0.03228 0.00245 -0.00482
Tl1 0.00159 0.00326 -0.00860
Tl2 0.00078 0.00262 -0.00633

O17 moved by 0.01500 0.00000 0.00000; energy -118384.208346
O1 -0.00512 -0.00333 0.01657
O2 -0.00151 0.00020 0.00106
O3 -0.00733 0.00415 0.00055
O4 0.00440 0.00977 0.00817
O5 0.00058 0.00025 0.00163
O6 0.00185 0.00099 0.00133
O7 0.00023 0.00036 -0.00467
O8 -0.00266 0.00367 0.00042
O9 0.03406 0.01092 0.02041
O10 0.00103 -0.00158 0.00052
O11 0.04187 -0.00086 -0.00133
O12 0.00041 -0.00030 -0.00053
O13 -0.00155 0.00075 0.00126
O14 -0.00330 -0.00611 0.01476
O15 -0.00451 -0.00325 -0.00528
O16 -0.00108 0.00159 0.00050
O17 -0.14157 -0.03253 -0.05281
O18 -0.00126 -0.00182 0.00026
O19 -0.00033 -0.00148 0.00107
O20 -0.00065 0.00111 -0.01537
O21 -0.00049 -0.00055 0.00064
O22 0.01312 -0.00571 0.02709
O23 -0.00232 0.01990 -0.00090
O24 -0.00214 -0.00549 -0.00223
Na1 -0.00049 -0.00082 -0.00034
K1 -0.00135 -0.00085 -0.00129
K2 -0.00287 0.00038 0.00081
Ca1 0.00390 -0.00439 -0.00393
Ca2 0.00735 0.00496 0.00043
Ca3 -0.00977 0.00115 0.00546
Ca4 -0.00199 -0.00015 -0.00328
Ca5 -0.00241 0.00251 -0.00289
Ca6 0.00320 -0.00304 0.00022
Cu1 0.00101 0.00047 0.00208
Ta1 0.00871 0.00234 -0.00361
Ta2 0.00511 0.00505 0.00109
Ta3 0.01273 0.00212 -0.00304
Ta4 0.01087 -0.00557 -0.00199
Ta5 0.04330 0.00721 -0.00522
Ta6 0.00012 -0.00028 -0.00070
Tl1 0.00138 -0.00511 0.00341
Tl2 -0.00053 0.00337 -0.00025

O17 moved by -0.01500 0.00000 0.00000; energy -118384.208342
O1 0.00382 0.00363 -0.01545
O2 0.00098 -0.00074 -0.00144
O3 0.00571 -0.00200 -0.00144
O4 -0.00382 -0.00927 -0.00839
O5 0.00007 -0.00057 -0.00262
O6 -0.00125 -0.00070 -0.00028
O7 0.00045 -0.00027 0.00404
O8 0.00079 -0.00433 -0.00276
O9 -0.03334 -0.01095 -0.02040
O10 -0.00043 0.00143 -0.00115
O11 -0.04084 0.00213 0.00133
O12 -0.00123 -0.00096 -0.00051
O13 0.00165 0.00084 -0.00222
O14 0.00425 0.00499 -0.01597
O15 0.00336 0.00183 0.00493
O16 0.00237 -0.00218 0.00012
O17 0.14048 0.03078 0.05208
O18 0.00213 0.00260 0.00040
O19 0.00155 0.00133 -0.00124
O20 0.00079 -0.00062 0.01512
O21 0.00098 -0.00020 -0.00055
O22 -0.01287 0.00634 -0.02684
O23 0.00448 -0.02114 0.00026
O24 0.00246 0.00673 0.00131
Na1 0.00005 0.00178 0.00048
K1 0.00139 0.00114 0.00104
K2 0.00229 -0.00009 -0.00169
Ca1 -0.00311 0.00287 0.00356
Ca2 -0.00766 -0.00428 -0.00098
Ca3 0.01020 -0.00217 -0.00542
Ca4 0.00123 -0.00120 0.00344
Ca5 0.00222 -0.00260 0.00177
Ca6 -0.00498 0.00526 0.00194
Cu1 0.00121 0.00070 0.00176
Ta1 -0.00947 -0.00392 0.00511
Ta2 -0.00465 -0.00469 0.00021
Ta3 -0.01186 -0.00115 0.00494
Ta4 -0.01365 0.00838 0.00235
Ta5 -0.04365 -0.00978 0.00301
Ta6 -0.00141 0.00034 0.00228
Tl1 -0.00137 0.00489 -0.00321
Tl2 0.00063 -0.00419 0.00115

O17 moved by -0.00001 0.01500 0.00000; energy -118384.208573
O1 -0.01021 -0.00330 0.02638
O2 0.00039 0.00236 0.00293
O3 -0.00212 0.01519 0.00961
O4 0.01028 0.00901 0.00643
O5 -0.00079 0.00196 0.00339
O6 0.00021 0.00034 0.00163
O7 0.00159 -0.00410 0.00149
O8 -0.00562 0.00832 0.00207
O9 0.01585 0.01249 0.01793
O10 -0.00007 -0.00118 -0.00122
O11 0.00602 -0.01014 -0.00607
O12 -0.00055 0.00172 -0.00116
O13 0.00091 0.00555 0.00556
O14 -0.00244 -0.00824 0.00396
O15 -0.01187 0.01901 0.01011
O16 0.00151 0.00703 -0.00371
O17 -0.03135 -0.11113 -0.07661
O18 -0.00019 -0.00170 -0.00054
O19 -0.00009 0.00036 -0.00073
O20 0.00139 -0.00683 -0.00950
O21 0.00167 0.00296 0.00106
O22 0.00053 -0.01434 -0.00833
O23 0.00898 0.03061 0.00536
O24 -0.00260 0.01119 0.00059
Na1 -0.00011 -0.00196 -0.00049
K1 -0.00093 -0.00108 -0.00300
K2 -0.00109 -0.00052 0.00155
Ca1 0.00295 -0.00429 -0.00858
Ca2 0.00221 -0.00937 0.01506
Ca3 -0.00058 0.00455 0.00098
Ca4 -0.00218 0.00011 0.00055
Ca5 -0.00033 0.00207 -0.00248
Ca6 -0.00207 0.01130 0.00362
Cu1 0.00280 -0.00032 0.00235
Ta1 0.00022 0.00088 -0.00292
Ta2 0.00622 0.00547 -0.00149
Ta3 -0.01363 0.01918 -0.00979
Ta4 0.00864 -0.02706 -0.00813
Ta5 0.01598 0.05627 0.01588
Ta6 -0.00077 -0.01616 -0.00146
Tl1 0.00064 -0.00507 0.00486
Tl2 0.00056 -0.00115 0.00290

O17 moved by 0.00001 -0.01500 0.00000; energy -118384.208559
O1 0.00917 0.00353 -0.02566
O2 -0.00093 -0.00296 -0.00338
O3 0.00054 -0.01305 -0.01036
O4 -0.01002 -0.00853 -0.00666
O5 0.00149 -0.00232 -0.00447
O6 0.00041 -0.00006 -0.00059
O7 -0.00097 0.00430 -0.00228
O8 0.00377 -0.00905 -0.00439
O9 -0.01559 -0.01253 -0.01821
O10 0.00070 0.00107 0.00060
O11 -0.00622 0.01146 0.00607
O12 -0.00026 -0.00299 0.00010
O13 -0.00080 -0.00395 -0.00654
O14 0.00346 0.00724 -0.00546
O15 0.01103 -0.02080 -0.01075
O16 -0.00023 -0.00765 0.00435
O17 0.03181 0.11172 0.07975
O18 0.00104 0.00255 0.00118
O19 0.00131 -0.00049 0.00049
O20 -0.00115 0.00726 0.00935
O21 -0.00119 -0.00373 -0.00104
O22 -0.00029 0.01489 0.00913
O23 -0.00635 -0.03147 -0.00576
O24 0.00281 -0.01000 -0.00144
Na1 -0.00034 0.00295 0.00064
K1 0.00099 0.00140 0.00279
K2 0.00050 0.00085 -0.00246
Ca1 -0.00221 0.00285 0.00831
Ca2 -0.00248 0.00997 -0.01551
Ca3 0.00098 -0.00571 -0.00113
Ca4 0.00144 -0.00148 -0.00041
Ca5 0.00014 -0.00222 0.00144
Ca6 0.00134 -0.00969 -0.00218
Cu1 -0.00061 0.00148 0.00147
Ta1 -0.00100 -0.00252 0.00468
Ta2 -0.00584 -0.00521 0.00284
Ta3 0.01373 -0.01978 0.01018
Ta4 -0.01138 0.02998 0.00845
Ta5 -0.01717 -0.05876 -0.01951
Ta6 -0.00054 0.01646 0.00314
Tl1 -0.00070 0.00471 -0.00470
Tl2 -0.00044 0.00024 -0.00203

O17 moved by -0.00012 -0.00740 0.01305; energy -118384.208388
O1 -0.00939 -0.00565 0.02748
O2 -0.00065 0.00264 0.00324
O3 -0.00081 0.01296 0.00304
O4 0.01680 0.01774 -0.01158
O5 0.00036 0.00200 0.00200
O6 0.00035 0.00267 0.00477
O7 0.00078 -0.00238 0.00726
O8 0.00077 -0.00360 0.00206
O9 0.00998 0.00405 0.01625
O10 -0.00267 -0.00616 0.00360
O11 0.00811 -0.00032 -0.01081
O12 -0.00163 0.00009 -0.00293
O13 0.00203 0.00381 0.00873
O14 0.00517 -0.00482 0.02601
O15 -0.00860 0.01386 -0.00283
O16 0.00210 0.00022 -0.00238
O17 -0.02803 -0.01109 -0.16219
O18 0.00239 -0.00784 0.00426
O19 -0.00120 -0.00416 0.00530
O20 -0.01510 -0.00611 0.02846
O21 0.00061 -0.00184 0.00370
O22 0.02542 -0.00852 0.02602
O23 -0.00446 -0.00414 -0.01098
O24 0.00221 -0.00129 -0.00562
Na1 -0.00028 -0.00127 0.00039
K1 -0.00058 -0.00197 -0.00289
K2 -0.00067 0.00251 0.00126
Ca1 0.00246 -0.00745 -0.00634
Ca2 0.00035 0.01876 -0.00367
Ca3 -0.00307 -0.00309 0.00512
Ca4 -0.00141 0.00162 -0.00898
Ca5 -0.00132 0.00291 -0.00434
Ca6 0.00027 -0.00170 0.01025
Cu1 0.00006 -0.00086 0.00190
Ta1 0.00612 0.00766 -0.01872
Ta2 0.00443 0.00768 -0.01961
Ta3 -0.01600 -0.01739 0.00584
Ta4 -0.00630 -0.00306 0.00504
Ta5 0.01071 0.00158 0.06537
Ta6 -0.00002 -0.00864 0.00058
Tl1 0.00160 0.00697 0.00574
Tl2 -0.00094 0.00358 0.00026

O17 moved by 0.00012 0.00740 -0.01305; energy -118384.208348
O1 0.00830 0.00604 -0.02682
O2 0.00012 -0.00319 -0.00366
O3 -0.00076 -0.01097 -0.00401
O4 -0.01665 -0.01738 0.01193
O5 0.00031 -0.00233 -0.00306
O6 0.00028 -0.00247 -0.00377
O7 -0.00021 0.00262 -0.00799
O8 -0.00257 0.00279 -0.00446
O9 -0.00997 -0.00444 -0.01667
O10 0.00331 0.00608 -0.00427
O11 -0.00836 0.00174 0.01086
O12 0.00080 -0.00137 0.00188
O13 -0.00197 -0.00234 -0.00988
O14 -0.00393 0.00389 -0.02702
O15 0.00761 -0.01540 0.00258
O16 -0.00082 -0.00090 0.00305
O17 0.02976 0.01456 0.16968
O18 -0.00154 0.00872 -0.00364
O19 0.00242 0.00404 -0.00550
O20 0.01576 0.00669 -0.02933
O21 -0.00012 0.00110 -0.00362
O22 -0.02589 0.00926 -0.02582
O23 0.00678 0.00250 0.01049
O24 -0.00194 0.00233 0.00478
Na1 -0.00017 0.00226 -0.00024
K1 0.00065 0.00230 0.00270
K2 0.00010 -0.00221 -0.00222
Ca1 -0.00174 0.00604 0.00613
Ca2 -0.00066 -0.01830 0.00299
Ca3 0.00352 0.00201 -0.00534
Ca4 0.00066 -0.00298 0.00922
Ca5 0.00113 -0.00311 0.00331
Ca6 -0.00081 0.00321 -0.00894
Cu1 0.00212 0.00205 0.00193
Ta1 -0.00684 -0.00934 0.02035
Ta2 -0.00405 -0.00736 0.02122
Ta3 0.01567 0.01701 -0.00610
Ta4 0.00342 0.00631 -0.00456
Ta5 -0.01191 -0.00662 -0.07227
Ta6 -0.00127 0.00881 0.00103
Tl1 -0.00164 -0.00723 -0.00554
Tl2 0.00105 -0.00446 0.00066

O18 moved by 0.01500 0.00000 0.00000; energy -118384.208087
O1 -0.00842 -0.00278 0.00295
O2 -0.00745 -0.01403 -0.01163
O3 -0.00229 -0.00065 -0.00068
O4 -0.00040 -0.00310 0.00378
O5 0.00108 -0.00230 -0.00036
O6 0.03798 -0.02235 0.00817
O7 0.00553 -0.00986 0.00571
O8 -0.00255 0.00296 0.00183
O9 0.00100 -0.00147 -0.00012
O10 0.04920 0.00352 -0.00531
O11 0.00077 0.00152 0.00175
O12 -0.00048 -0.00105 -0.00223
O13 -0.00506 -0.01181 -0.01732
O14 -0.00416 0.00436 0.00067
O15 -0.00269 -0.00301 -0.00111
O16 -0.00081 0.00069 -0.00189
O17 -0.00126 -0.00009 0.00320
O18 -0.17610 0.07619 -0.00098
O19 0.01741 -0.02454 -0.01888
O20 -0.00301 -0.00780 0.01882
O21 -0.00166 0.01213 0.00722
O22 -0.00011 0.00563 -0.00404
O23 0.00064 -0.00098 -0.00064
O24 -0.00168 -0.00047 -0.00215
Na1 -0.00096 0.00192 0.00146
K1 -0.00137 0.00175 -0.00017
K2 -0.00300 -0.00135 -0.00062
Ca1 0.00375 0.00516 -0.00095
Ca2 0.00899 -0.00364 0.00562
Ca3 -0.00293 0.00066 -0.00486
Ca4 0.00806 0.00457 -0.00077
Ca5 -0.00934 -0.00545 -0.00237
Ca6 -0.00079 0.00303 -0.00169
Cu1 0.00036 0.00053 0.00225
Ta1 0.04283 0.01040 0.00707
Ta2 0.03279 -0.02279 0.00154
Ta3 0.00026 0.00059 -0.00202
Ta4 0.00880 0.00539 0.00755
Ta5 0.01139 0.00261 -0.00590
Ta6 0.00521 -0.00142 0.00651
Tl1 0.00075 -0.00119 -0.00554
Tl2 -0.00029 -0.00147 0.00620

O18 moved by -0.01500 0.00000 0.00000; energy -118384.208086
O1 0.00733 0.00310 -0.00212
O2 0.00670 0.01322 0.01105
O3 0.00072 0.00265 -0.00022
O4 0.00073 0.00350 -0.00369
O5 -0.00045 0.00190 -0.00066
O6 -0.03692 0.02230 -0.00704
O7 -0.00471 0.01019 -0.00630
O8 0.00075 -0.00372 -0.00435
O9 -0.00078 0.00124 -0.00014
O10 -0.04730 -0.00345 0.00448
O11 -0.00085 -0.00012 -0.00164
O12 -0.00038 -0.00023 0.00113
O13 0.00502 0.01323 0.01595
O14 0.00504 -0.00552 -0.00191
O15 0.00171 0.00129 0.00072
O16 0.00210 -0.00132 0.00246
O17 0.00213 0.00114 -0.00059
O18 0.17462 -0.06975 0.00062
O19 -0.01610 0.02479 0.01894
O20 0.00314 0.00836 -0.01895
O21 0.00194 -0.01303 -0.00728
O22 0.00029 -0.00503 0.00474
O23 0.00170 -0.00055 0.00010
O24 0.00195 0.00157 0.00124
Na1 0.00050 -0.00091 -0.00128
K1 0.00141 -0.00137 -0.00004
K2 0.00242 0.00162 -0.00032
Ca1 -0.00297 -0.00645 0.00067
Ca2 -0.00933 0.00404 -0.00589
Ca3 0.00335 -0.00171 0.00465
Ca4 -0.01057 -0.00740 0.00107
Ca5 0.00919 0.00515 0.00128
Ca6 0.00033 -0.00151 0.00291
Cu1 0.00185 0.00066 0.00161
Ta1 -0.04349 -0.01145 -0.00554
Ta2 -0.02970 0.01855 0.00055
Ta3 -0.00102 -0.00124 0.00137
Ta4 -0.01156 -0.00225 -0.00695
Ta5 -0.01212 -0.00483 0.00373
Ta6 -0.00640 0.00182 -0.00468
Tl1 -0.00072 0.00095 0.00565
Tl2 0.00043 0.00054 -0.00525

O18 moved by -0.00001 0.01500 0.00000; energy -118384.207347
O1 0.00275 0.02793 -0.01645
O2 0.02042 0.03984 0.03176
O3 -0.00027 0.00883 -0.00136
O4 0.00228 0.00718 -0.00238
O5 0.00168 0.00743 -0.00030
O6 -0.02891 0.03762 -0.00893
O7 -0.02386 0.00931 -0.02535
O8 -0.00060 0.00278 0.00766
O9 0.00025 0.00565 -0.00161
O10 -0.01449 -0.02208 0.00393
O11 0.00161 -0.00191 -0.00640
O12 0.00424 -0.00082 0.00669
O13 -0.00068 0.02463 0.02952
O14 0.01935 0.02288 -0.02807
O15 -0.00287 0.01505 0.00015
O16 -0.00044 -0.00203 0.00965
O17 -0.00180 -0.00162 -0.00952
O18 0.07293 -0.27571 -0.00675
O19 -0.02976 0.00651 0.02792
O20 -0.00288 0.00628 -0.02544
O21 0.01570 0.01442 0.02323
O22 -0.00004 -0.00100 -0.00824
O23 -0.00158 0.00456 -0.00028
O24 0.00349 0.00397 0.00358
Na1 0.00095 -0.00245 -0.00331
K1 0.00130 -0.00628 -0.00050
K2 0.00109 0.00405 -0.00088
Ca1 -0.00358 -0.01828 0.00031
Ca2 -0.00394 0.01626 -0.00402
Ca3 0.00130 -0.00391 0.00907
Ca4 0.00676 0.01936 -0.00208
Ca5 0.00408 0.00477 0.00090
Ca6 -0.00070 -0.00445 0.00883
Cu1 0.00037 0.00067 -0.00092
Ta1 -0.02609 0.07068 -0.01229
Ta2 0.00989 0.02540 -0.00020
Ta3 -0.00042 -0.01279 0.02077
Ta4 -0.01075 -0.01368 -0.02162
Ta5 -0.00443 -0.01574 0.02586
Ta6 -0.01201 -0.01414 -0.02235
Tl1 -0.00056 0.00567 0.00296
Tl2 0.00018 0.00513 -0.00345

O18 moved by 0.00001 -0.01500 0.00000; energy -118384.207374
O1 -0.00389 -0.02801 0.01748
O2 -0.02059 -0.03945 -0.03144
O3 -0.00132 -0.00669 0.00040
O4 -0.00196 -0.00673 0.00258
O5 -0.00102 -0.00778 -0.00068
O6 0.02984 -0.03788 0.01002
O7 0.02383 -0.00903 0.02400
O8 -0.00128 -0.00338 -0.00995
O9 -0.00001 -0.00580 0.00129
O10 0.01476 0.02223 -0.00462
O11 -0.00163 0.00324 0.00639
O12 -0.00497 -0.00046 -0.00760
O13 0.00086 -0.02318 -0.03086
O14 -0.01789 -0.02351 0.02613
O15 0.00189 -0.01657 -0.00044
O16 0.00170 0.00139 -0.00892
O17 0.00262 0.00263 0.01197
O18 -0.07326 0.26858 0.00513
O19 0.03037 -0.00701 -0.02746
O20 0.00312 -0.00554 0.02511
O21 -0.01510 -0.01538 -0.02297
O22 0.00017 0.00174 0.00868
O23 0.00385 -0.00598 -0.00032
O24 -0.00322 -0.00282 -0.00448
Na1 -0.00139 0.00341 0.00340
K1 -0.00122 0.00655 0.00029
K2 -0.00164 -0.00373 -0.00002
Ca1 0.00428 0.01676 -0.00053
Ca2 0.00355 -0.01560 0.00391
Ca3 -0.00091 0.00279 -0.00919
Ca4 -0.00863 -0.02138 0.00238
Ca5 -0.00415 -0.00476 -0.00199
Ca6 0.00022 0.00588 -0.00742
Cu1 0.00182 0.00050 0.00472
Ta1 0.02300 -0.06009 0.01454
Ta2 -0.00441 -0.02935 0.00256
Ta3 -0.00034 0.01191 -0.02096
Ta4 0.00806 0.01657 0.02203
Ta5 0.00383 0.01318 -0.02795
Ta6 0.01050 0.01448 0.02361
Tl1 0.00057 -0.00577 -0.00299
Tl2 -0.00004 -0.00598 0.00420

O18 moved by -0.00012 -0.00740 0.01305; energy -118384.208533
O1 -0.00272 -0.01817 0.00773
O2 -0.01167 -0.02177 -0.01655
O3 -0.00073 -0.00259 0.00033
O4 -0.00285 -0.00815 0.00755
O5 -0.00061 -0.00261 -0.00079
O6 0.01766 -0.02028 0.00867
O7 0.01007 -0.00907 0.00585
O8 -0.00117 0.00056 -0.00485
O9 -0.00063 -0.00336 0.00067
O10 0.00519 0.01214 -0.00876
O11 -0.00125 0.00130 0.00546
O12 -0.00091 -0.00017 -0.00067
O13 -0.00369 -0.00094 -0.01338
O14 -0.01176 -0.02170 0.01423
O15 0.00013 -0.00912 0.00081
O16 -0.00012 0.00123 -0.00065
O17 0.00146 0.00082 0.01007
O18 -0.03534 0.12871 -0.06054
O19 0.00249 0.01359 -0.01108
O20 0.00981 -0.01757 0.02362
O21 0.00073 0.01019 -0.00311
O22 -0.00134 -0.00384 0.00721
O23 0.00289 -0.00311 0.00274
O24 -0.00182 0.00127 0.00156
Na1 -0.00097 0.00083 0.00048
K1 -0.00081 0.00328 0.00075
K2 -0.00114 -0.00190 -0.00177
Ca1 0.00265 0.00828 0.00183
Ca2 0.00391 -0.01042 -0.01528
Ca3 -0.00189 0.00287 -0.00630
Ca4 -0.00572 -0.01175 0.00868
Ca5 -0.00068 -0.00244 0.00300
Ca6 0.00006 0.00403 -0.00428
Cu1 0.00164 0.00077 0.00228
Ta1 0.01256 -0.02605 0.04388
Ta2 -0.00068 -0.01832 0.02471
Ta3 0.00015 0.00822 -0.01583
Ta4 0.00155 0.00348 0.00369
Ta5 0.00738 0.01677 -0.02084
Ta6 0.00591 0.00132 0.00708
Tl1 0.00036 -0.00247 -0.00761
Tl2 0.00188 -0.00390 -0.00053

O18 moved by 0.00012 0.00740 -0.01305; energy -118384.208533
O1 0.00165 0.01831 -0.00698
O2 0.01118 0.02136 0.01611
O3 -0.00086 0.00470 -0.00124
O4 0.00319 0.00859 -0.00753
O5 0.00128 0.00223 -0.00025
O6 -0.01708 0.02052 -0.00754
O7 -0.00953 0.00945 -0.00653
O8 -0.00067 -0.00125 0.00253
O9 0.00090 0.00322 -0.00093
O10 -0.00478 -0.01215 0.00811
O11 0.00121 0.00008 -0.00540
O12 0.00008 -0.00111 -0.00039
O13 0.00374 0.00263 0.01238
O14 0.01306 0.02116 -0.01580
O15 -0.00110 0.00743 -0.00120
O16 0.00141 -0.00187 0.00130
O17 -0.00062 0.00021 -0.00754
O18 0.03514 -0.12799 0.06071
O19 -0.00117 -0.01390 0.01076
O20 -0.00917 0.01772 -0.02359
O21 -0.00032 -0.01112 0.00300
O22 0.00138 0.00441 -0.00661
O23 -0.00058 0.00168 -0.00326
O24 0.00209 -0.00011 -0.00240
Na1 0.00052 0.00017 -0.00032
K1 0.00087 -0.00297 -0.00096
K2 0.00056 0.00217 0.00087
Ca1 -0.00192 -0.00974 -0.00211
Ca2 -0.00419 0.01079 0.01497
Ca3 0.00230 -0.00394 0.00623
Ca4 0.00480 0.01026 -0.00852
Ca5 0.00048 0.00237 -0.00412
Ca6 -0.00053 -0.00257 0.00555
Cu1 0.00055 0.00040 0.00154
Ta1 -0.01382 0.02584 -0.04179
Ta2 0.00262 0.01727 -0.02357
Ta3 -0.00094 -0.00910 0.01543
Ta4 -0.00439 -0.00058 -0.00334
Ta5 -0.00805 -0.01903 0.01880
Ta6 -0.00721 -0.00097 -0.00542
Tl1 -0.00036 0.00232 0.00775
Tl2 -0.00178 0.00308 0.00136

O19 moved by 0.01500 0.00000 0.00000; energy -118384.207673
O1 -0.00025 0.00114 0.00095
O2 0.01198 0.02429 0.00607
O3 -0.00171 0.00349 -0.00210
O4 -0.00033 0.00040 -0.00052
O5 0.01407 -0.00595 -0.00426
O6 0.00249 0.00041 0.00073
O7 -0.02507 -0.00060 -0.00165
O8 -0.00143 -0.00032 -0.00077
O9 0.00239 0.00139 0.00062
O10 0.01482 0.01148 0.00648
O11 0.00186 0.00099 -0.00280
O12 0.00481 -0.00365 -0.00136
O13 0.00076 -0.00020 -0.00087
O14 0.03812 0.00797 -0.02979
O15 0.00046 0.00034 -0.00002
O16 0.00109 0.00025 0.00075
O17 -0.00053 -0.00018 -0.00123
O18 0.01712 -0.02975 -0.01453
O19 -0.23229 -0.03785 0.12354
O20 0.00301 -0.00079 0.00014
O21 0.02999 0.00476 0.00664
O22 -0.00439 0.00507 -0.00166
O23 0.00285 0.00226 -0.00176
O24 -0.00367 0.00076 -0.00407
Na1 0.00529 0.00390 0.00146
K1 0.00131 0.00104 -0.00091
K2 0.00208 0.00247 -0.00211
Ca1 -0.00222 -0.00291 -0.00059
Ca2 0.02266 -0.00873 0.00836
Ca3 -0.00047 -0.00115 0.00069
Ca4 0.00578 -0.00874 -0.00464
Ca5 -0.01245 0.00479 -0.01114
Ca6 0.00034 -0.00092 0.00287
Cu1 0.00137 0.00058 0.00340
Ta1 0.13687 0.03678 -0.08427
Ta2 -0.01823 0.00371 0.00013
Ta3 -0.00216 -0.00980 0.01013
Ta4 0.00146 0.00135 0.00257
Ta5 0.00263 -0.00333 0.00017
Ta6 -0.01996 -0.00700 -0.00654
Tl1 0.00063 0.00074 0.00155
Tl2 -0.00109 0.00151 0.00040

O19 moved by -0.01500 0.00000 0.00000; energy -118384.207688
O1 -0.00082 -0.00079 -0.00017
O2 -0.01265 -0.02465 -0.00641
O3 0.00010 -0.00140 0.00117
O4 0.00067 0.00005 0.00056
O5 -0.01345 0.00572 0.00326
O6 -0.00186 -0.00015 0.00029
O7 0.02544 0.00061 0.00134
O8 -0.00041 -0.00039 -0.00161
O9 -0.00214 -0.00153 -0.00092
O10 -0.01425 -0.01170 -0.00719
O11 -0.00190 0.00039 0.00285
O12 -0.00561 0.00238 0.00037
O13 -0.00069 0.00172 -0.00025
O14 -0.03667 -0.00892 0.02806
O15 -0.00149 -0.00190 -0.00035
O16 0.00012 -0.00091 -0.00011
O17 0.00136 0.00122 0.00374
O18 -0.01639 0.03035 0.01502
O19 0.22671 0.03510 -0.11508
O20 -0.00274 0.00131 -0.00048
O21 -0.02916 -0.00542 -0.00640
O22 0.00450 -0.00432 0.00218
O23 -0.00058 -0.00372 0.00121
O24 0.00393 0.00036 0.00310
Na1 -0.00578 -0.00288 -0.00128
K1 -0.00127 -0.00071 0.00069
K2 -0.00305 -0.00243 0.00154
Ca1 0.00298 0.00146 0.00032
Ca2 -0.02213 0.00840 -0.00797
Ca3 0.00086 0.00006 -0.00081
Ca4 -0.00660 0.00718 0.00476
Ca5 0.01115 -0.00462 0.00934
Ca6 -0.00083 0.00242 -0.00161
Cu1 0.00080 0.00060 0.00043
Ta1 -0.13023 -0.03483 0.07671
Ta2 0.01868 -0.00343 0.00136
Ta3 0.00142 0.00896 -0.01048
Ta4 -0.00419 0.00168 -0.00206
Ta5 -0.00325 0.00092 -0.00218
Ta6 0.01884 0.00710 0.00801
Tl1 -0.00059 -0.00094 -0.00142
Tl2 0.00117 -0.00236 0.00051

O19 moved by -0.00001 0.01500 0.00000; energy -118384.208533
O1 -0.00087 0.00459 0.00070
O2 0.02872 0.02228 -0.00207
O3 -0.00063 0.00319 -0.00305
O4 0.00178 0.00634 -0.00006
O5 -0.00459 0.00346 0.00195
O6 -0.00085 0.00504 0.00088
O7 -0.00263 -0.00546 -0.02313
O8 -0.00101 0.00010 0.00079
O9 -0.00056 0.00131 -0.00284
O10 0.00587 0.00157 0.00466
O11 0.00083 0.00048 -0.00263
O12 0.00110 -0.00158 0.00370
O13 0.00074 0.00352 0.00307
O14 0.00968 0.00914 -0.01533
O15 -0.00249 0.00605 0.00160
O16 0.00031 -0.00288 0.00557
O17 -0.00096 0.00096 -0.00317
O18 -0.02412 0.00724 0.01960
O19 -0.03594 -0.11581 0.05285
O20 -0.00102 0.00381 -0.00048
O21 0.00266 -0.00818 0.00372
O22 -0.00409 0.01684 -0.00594
O23 -0.00060 0.00096 -0.00657
O24 -0.00007 -0.00142 -0.00549
Na1 -0.00041 0.01579 0.00543
K1 0.00064 -0.00395 0.00131
K2 0.00145 0.00567 -0.00208
Ca1 -0.00088 -0.00683 0.00208
Ca2 -0.00297 0.01483 -0.00244
Ca3 -0.00111 -0.00406 0.00100
Ca4 -0.00164 -0.01532 -0.00993
Ca5 0.00166 0.01372 -0.00205
Ca6 -0.00035 -0.00193 0.00549
Cu1 0.00056 0.00137 0.00108
Ta1 0.02710 0.04563 -0.02304
Ta2 0.00454 -0.01131 -0.00056
Ta3 0.00117 -0.00624 0.01047
Ta4 -0.00099 0.00344 -0.00043
Ta5 0.00592 -0.01631 0.00370
Ta6 -0.00597 0.00267 -0.01603
Tl1 -0.00009 0.00100 -0.00032
Tl2 0.00006 0.00027 -0.00194

O19 moved by 0.00001 -0.01500 0.00000; energy -118384.208534
O1 -0.00016 -0.00425 0.00005
O2 -0.02867 -0.02251 0.00154
O3 -0.00095 -0.00117 0.00214
O4 -0.00144 -0.00591 0.00014
O5 0.00518 -0.00380 -0.00299
O6 0.00146 -0.00478 0.00013
O7 0.00332 0.00540 0.02251
O8 -0.00081 -0.00083 -0.00321
O9 0.00079 -0.00155 0.00258
O10 -0.00529 -0.00162 -0.00537
O11 -0.00091 0.00091 0.00275
O12 -0.00192 0.00029 -0.00471
O13 -0.00066 -0.00199 -0.00419
O14 -0.00902 -0.01019 0.01439
O15 0.00152 -0.00771 -0.00197
O16 0.00097 0.00221 -0.00489
O17 0.00184 0.00010 0.00580
O18 0.02524 -0.00631 -0.01922
O19 0.03660 0.11580 -0.05457
O20 0.00134 -0.00328 0.00012
O21 -0.00235 0.00735 -0.00374
O22 0.00427 -0.01655 0.00668
O23 0.00296 -0.00251 0.00611
O24 0.00031 0.00255 0.00460
Na1 -0.00020 -0.01360 -0.00438
K1 -0.00058 0.00426 -0.00149
K2 -0.00212 -0.00539 0.00122
Ca1 0.00163 0.00542 -0.00230
Ca2 0.00315 -0.01472 0.00240
Ca3 0.00155 0.00298 -0.00115
Ca4 0.00091 0.01404 0.01030
Ca5 -0.00197 -0.01388 0.00100
Ca6 -0.00012 0.00344 -0.00428
Cu1 0.00163 -0.00019 0.00275
Ta1 -0.02766 -0.04830 0.02444
Ta2 -0.00416 0.01153 0.00210
Ta3 -0.00196 0.00565 -0.01116
Ta4 -0.00181 -0.00036 0.00089
Ta5 -0.00675 0.01408 -0.00581
Ta6 0.00467 -0.00225 0.01761
Tl1 0.00013 -0.00122 0.00043
Tl2 0.00003 -0.00117 0.00282

O19 moved by -0.00012 -0.00740 0.01305; energy -118384.207549
O1 0.00025 -0.00181 -0.00207
O2 -0.01816 -0.02153 -0.01488
O3 -0.00001 -0.00562 0.00458
O4 -0.00040 -0.00340 0.00143
O5 0.00052 -0.00067 -0.00550
O6 -0.00060 -0.00100 -0.00108
O7 0.00660 -0.01436 0.05616
O8 -0.00166 0.00143 -0.00012
O9 0.00133 -0.00375 0.00324
O10 -0.00144 0.00268 -0.00378
O11 -0.00111 0.00019 0.00474
O12 -0.00520 0.00324 -0.00149
O13 0.00091 0.00193 0.00140
O14 -0.02372 -0.01419 0.03654
O15 0.00067 -0.00464 -0.00158
O16 0.00356 0.00385 0.00223
O17 0.00213 -0.00023 0.00859
O18 -0.00420 0.02152 -0.00641
O19 0.11965 0.10370 -0.22280
O20 0.00222 -0.00513 -0.00529
O21 0.00038 0.00676 -0.01239
O22 0.00385 -0.01803 0.00369
O23 0.00479 -0.00645 0.01122
O24 0.00304 0.00106 0.01765
Na1 -0.00094 -0.00475 0.00378
K1 -0.00066 0.00360 0.00001
K2 -0.00178 -0.00392 0.00386
Ca1 0.00163 0.00443 -0.00065
Ca2 -0.00083 -0.00638 0.00872
Ca3 0.00171 0.00227 -0.00117
Ca4 -0.00133 0.00322 0.00891
Ca5 -0.00290 -0.00868 0.01812
Ca6 -0.00005 0.00914 -0.00973
Cu1 0.00192 -0.00051 0.00019
Ta1 -0.08332 -0.05134 0.11324
Ta2 0.00453 -0.00399 0.00759
Ta3 -0.00255 0.01636 -0.02104
Ta4 -0.00800 -0.00173 -0.01372
Ta5 -0.00753 0.01219 -0.00456
Ta6 0.00618 -0.00695 0.01768
Tl1 0.00011 -0.00453 -0.00423
Tl2 0.00041 -0.00402 -0.00102

O19 moved by 0.00012 0.00740 -0.01305; energy -118384.207521
O1 -0.00129 0.00218 0.00279
O2 0.01756 0.02099 0.01472
O3 -0.00155 0.00770 -0.00544
O4 0.00072 0.00380 -0.00139
O5 0.00026 0.00025 0.00443
O6 0.00120 0.00129 0.00208
O7 -0.00618 0.01486 -0.05845
O8 -0.00020 -0.00211 -0.00221
O9 -0.00109 0.00357 -0.00346
O10 0.00220 -0.00265 0.00319
O11 0.00105 0.00117 -0.00468
O12 0.00439 -0.00451 0.00041
O13 -0.00080 -0.00032 -0.00241
O14 0.02485 0.01334 -0.03829
O15 -0.00164 0.00298 0.00117
O16 -0.00225 -0.00444 -0.00162
O17 -0.00127 0.00124 -0.00609
O18 0.00464 -0.02046 0.00733
O19 -0.12760 -0.10485 0.22881
O20 -0.00187 0.00559 0.00481
O21 -0.00001 -0.00753 0.01242
O22 -0.00374 0.01847 -0.00314
O23 -0.00245 0.00499 -0.01166
O24 -0.00274 0.00012 -0.01832
Na1 0.00049 0.00575 -0.00359
K1 0.00072 -0.00327 -0.00026
K2 0.00075 0.00396 -0.00443
Ca1 -0.00089 -0.00586 0.00034
Ca2 0.00177 0.00587 -0.00813
Ca3 -0.00129 -0.00332 0.00107
Ca4 0.00059 -0.00481 -0.00873
Ca5 0.00179 0.00879 -0.01982
Ca6 -0.00041 -0.00769 0.01102
Cu1 0.00029 0.00166 0.00363
Ta1 0.09239 0.05136 -0.11757
Ta2 -0.00413 0.00402 -0.00598
Ta3 0.00175 -0.01709 0.02049
Ta4 0.00512 0.00458 0.01402
Ta5 0.00678 -0.01440 0.00261
Ta6 -0.00756 0.00723 -0.01590
Tl1 -0.00007 0.00439 0.00437
Tl2 -0.00033 0.00317 0.00189

O20 moved by 0.01500 0.00000 0.00000; energy -118384.208283
O1 0.00979 0.02777 0.03010
O2 -0.00127 0.00039 -0.00002
O3 -0.00196 0.00052 -0.00007
O4 0.03074 0.01908 -0.00554
O5 0.00037 -0.00062 0.00030
O6 0.01404 -0.02064 -0.02561
O7 0.00118 -0.00007 -0.00019
O8 -0.00062 0.00007 -0.00134
O9 -0.00081 -0.00080 -0.00063
O10 0.00243 0.00370 -0.01145
O11 -0.00030 0.00085 0.00925
O12 -0.00055 0.00057 -0.00092
O13 -0.00530 -0.00933 -0.01574
O14 -0.00102 -0.00106 -0.00070
O15 -0.00769 0.00253 -0.00077
O16 -0.00005 0.00006 -0.00129
O17 -0.00024 0.00179 -0.01566
O18 -0.00257 -0.00262 0.00950
O19 0.00350 -0.00123 0.00158
O20 -0.14883 -0.01090 0.01374
O21 -0.00289 0.00067 0.00061
O22 0.02955 0.00001 0.00002
O23 -0.00163 -0.00117 -0.00148
O24 0.00124 -0.00160 -0.00409
Na1 -0.00056 -0.00085 -0.00005
K1 -0.00210 0.00073 -0.00077
K2 0.00330 0.00357 -0.00004
Ca1 0.00603 0.00129 -0.00105
Ca2 0.01881 -0.00846 -0.00275
Ca3 -0.00443 0.00374 -0.00781
Ca4 -0.01048 -0.00070 -0.00260
Ca5 -0.00082 -0.00271 -0.00047
Ca6 -0.00348 0.00160 0.00174
Cu1 0.00064 0.00057 0.00213
Ta1 0.00077 0.00163 0.00020
Ta2 0.05181 0.00902 0.01428
Ta3 0.01076 0.00086 -0.00005
Ta4 0.00464 0.00530 0.00514
Ta5 0.00599 -0.01843 0.00621
Ta6 0.00137 -0.00207 0.00103
Tl1 0.00021 -0.00199 0.00266
Tl2 0.00038 -0.00109 0.00267

O20 moved by -0.01500 0.00000 0.00000; energy -118384.208266
O1 -0.01066 -0.02782 -0.02989
O2 0.00074 -0.00101 -0.00042
O3 0.00037 0.00159 -0.00083
O4 -0.03085 -0.01891 0.00563
O5 0.00028 0.00024 -0.00134
O6 -0.01351 0.02063 0.02618
O7 -0.00055 0.00025 -0.00054
O8 -0.00119 -0.00078 -0.00104
O9 0.00105 0.00062 0.00037
O10 -0.00197 -0.00388 0.01068
O11 0.00019 0.00054 -0.00905
O12 -0.00028 -0.00185 -0.00010
O13 0.00567 0.01114 0.01507
O14 0.00206 0.00003 -0.00068
O15 0.00675 -0.00411 0.00037
O16 0.00133 -0.00070 0.00199
O17 0.00120 -0.00075 0.01838
O18 0.00358 0.00339 -0.00886
O19 -0.00225 0.00112 -0.00185
O20 0.15164 0.01374 -0.01594
O21 0.00337 -0.00150 -0.00058
O22 -0.03011 0.00060 0.00059
O23 0.00395 -0.00031 0.00094
O24 -0.00090 0.00278 0.00330
Na1 0.00010 0.00186 0.00019
K1 0.00215 -0.00041 0.00057
K2 -0.00356 -0.00296 -0.00073
Ca1 -0.00529 -0.00275 0.00080
Ca2 -0.01987 0.00991 0.00266
Ca3 0.00565 -0.00551 0.00796
Ca4 0.00972 -0.00070 0.00295
Ca5 0.00064 0.00260 -0.00058
Ca6 0.00299 -0.00012 -0.00053
Cu1 0.00155 0.00060 0.00168
Ta1 -0.00158 -0.00316 0.00150
Ta2 -0.05180 -0.00894 -0.01232
Ta3 -0.01149 -0.00168 -0.00047
Ta4 -0.00762 -0.00241 -0.00487
Ta5 -0.00847 0.01416 -0.00728
Ta6 -0.00263 0.00236 0.00058
Tl1 -0.00018 0.00182 -0.00258
Tl2 -0.00028 0.00026 -0.00183

O20 moved by -0.00001 0.01500 0.00000; energy -118384.208293
O1 0.02704 0.01530 0.03105
O2 -0.00045 0.00657 0.00135
O3 -0.00111 0.00010 0.00234
O4 0.01397 0.02063 -0.00708
O5 0.00140 0.00456 0.00000
O6 -0.00989 -0.00058 0.01935
O7 -0.00125 0.00146 -0.00337
O8 -0.00239 0.00091 0.00202
O9 0.00024 -0.00011 0.00053
O10 0.00058 -0.00505 -0.00934
O11 0.00085 -0.00301 -0.00415
O12 -0.00033 0.00192 -0.00072
O13 -0.00365 -0.00276 -0.00834
O14 0.00150 0.00110 -0.00333
O15 -0.00297 0.02591 -0.00412
O16 0.00116 0.00387 -0.00076
O17 0.00131 -0.00648 -0.01006
O18 -0.00766 0.00627 -0.01677
O19 -0.00044 0.00349 -0.00431
O20 -0.01065 -0.14797 -0.03556
O21 0.00171 0.01714 0.00034
O22 0.00289 -0.01325 0.00096
O23 0.00068 -0.00015 0.00951
O24 -0.00108 0.00210 0.00651
Na1 -0.00010 -0.00252 -0.00024
K1 -0.00016 -0.00118 -0.00145
K2 0.00130 0.00566 -0.00042
Ca1 0.00127 -0.00514 -0.00397
Ca2 -0.00868 0.02173 0.00048
Ca3 0.00196 0.01075 0.00233
Ca4 -0.00037 0.00597 -0.00087
Ca5 -0.00051 -0.00263 0.00132
Ca6 -0.00059 0.00261 0.00088
Cu1 0.00118 -0.00035 0.00140
Ta1 0.00109 -0.01378 0.00736
Ta2 0.00429 0.05383 0.02088
Ta3 0.00028 0.00769 -0.00035
Ta4 0.00114 -0.00278 -0.00620
Ta5 -0.01254 0.01426 0.00837
Ta6 -0.00157 -0.02330 -0.00397
Tl1 0.00050 -0.00145 0.00522
Tl2 0.00000 -0.00136 0.00325

O20 moved by 0.00001 -0.01500 0.00000; energy -118384.208282
O1 -0.02858 -0.01491 -0.03096
O2 -0.00011 -0.00714 -0.00182
O3 -0.00046 0.00198 -0.00323
O4 -0.01378 -0.02055 0.00716
O5 -0.00070 -0.00490 -0.00109
O6 0.01057 0.00106 -0.01848
O7 0.00185 -0.00127 0.00259
O8 0.00057 -0.00161 -0.00438
O9 0.00000 -0.00007 -0.00079
O10 -0.00004 0.00477 0.00868
O11 -0.00091 0.00440 0.00418
O12 -0.00045 -0.00321 -0.00025
O13 0.00397 0.00470 0.00772
O14 -0.00045 -0.00210 0.00190
O15 0.00197 -0.02809 0.00387
O16 0.00011 -0.00455 0.00151
O17 -0.00040 0.00762 0.01258
O18 0.00849 -0.00554 0.01725
O19 0.00166 -0.00360 0.00402
O20 0.01381 0.14907 0.03322
O21 -0.00124 -0.01768 -0.00036
O22 -0.00275 0.01393 -0.00044
O23 0.00165 -0.00133 -0.00992
O24 0.00139 -0.00092 -0.00722
Na1 -0.00035 0.00351 0.00039
K1 0.00022 0.00148 0.00125
K2 -0.00157 -0.00509 -0.00036
Ca1 -0.00055 0.00364 0.00374
Ca2 0.00712 -0.01999 -0.00045
Ca3 -0.00093 -0.01245 -0.00217
Ca4 -0.00032 -0.00735 0.00108
Ca5 0.00031 0.00253 -0.00234
Ca6 0.00013 -0.00111 0.00038
Cu1 0.00101 0.00152 0.00241
Ta1 -0.00184 0.01218 -0.00555
Ta2 -0.00421 -0.05379 -0.01870
Ta3 -0.00106 -0.00841 -0.00012
Ta4 -0.00412 0.00566 0.00638
Ta5 0.01010 -0.01780 -0.00962
Ta6 0.00024 0.02361 0.00558
Tl1 -0.00046 0.00126 -0.00512
Tl2 0.00009 0.00051 -0.00243

O20 moved by -0.00012 -0.00740 0.01305; energy -118384.207745
O1 0.01117 0.01875 -0.01584
O2 -0.00127 -0.00501 -0.00361
O3 -0.00152 0.00619 0.00229
O4 -0.01823 -0.02498 0.00908
O5 0.00051 -0.00253 -0.00334
O6 -0.01792 0.02396 -0.00331
O7 0.00176 -0.00229 0.00354
O8 -0.00004 -0.00048 0.00173
O9 0.00240 0.00341 0.00539
O10 -0.01808 -0.01524 0.01456
O11 0.00230 0.00050 0.01514
O12 -0.00033 -0.00142 0.00086
O13 0.01855 0.02714 0.04319
O14 -0.00106 -0.00511 0.00626
O15 0.00295 -0.02924 0.00043
O16 0.00036 -0.00270 0.00415
O17 -0.01347 -0.00427 0.03142
O18 0.02059 -0.02418 0.01974
O19 0.00137 -0.00208 -0.00319
O20 0.02004 0.04500 -0.22623
O21 -0.00058 -0.00981 -0.00450
O22 -0.00859 0.00767 -0.00747
O23 -0.00115 0.00802 0.00555
O24 0.00402 0.00550 0.00221
Na1 -0.00034 0.00289 0.00071
K1 0.00061 -0.00065 0.00087
K2 -0.00119 -0.00322 0.00302
Ca1 -0.00070 -0.00511 0.00213
Ca2 0.00404 -0.01374 0.00792
Ca3 -0.00554 -0.00274 0.01196
Ca4 0.00312 -0.00371 0.00385
Ca5 0.00016 0.00692 -0.00100
Ca6 0.00032 -0.00216 -0.00351
Cu1 0.00125 0.00048 0.00081
Ta1 -0.00209 0.01971 -0.00039
Ta2 -0.02391 -0.04230 0.10385
Ta3 -0.00319 -0.01147 -0.02339
Ta4 -0.01090 -0.01282 -0.01614
Ta5 0.03520 0.02505 0.02144
Ta6 -0.00057 0.01746 0.00593
Tl1 -0.00014 0.00450 -0.00788
Tl2 0.00003 0.00409 -0.00819

O20 moved by 0.00012 0.00740 -0.01305; energy -118384.207711
O1 -0.01190 -0.01809 0.01717
O2 0.00075 0.00446 0.00321
O3 -0.00006 -0.00414 -0.00321
O4 0.01857 0.02538 -0.00891
O5 0.00016 0.00219 0.00230
O6 0.01869 -0.02399 0.00480
O7 -0.00114 0.00251 -0.00426
O8 -0.00181 -0.00027 -0.00412
O9 -0.00216 -0.00359 -0.00566
O10 0.01919 0.01551 -0.01549
O11 -0.00224 0.00090 -0.01500
O12 -0.00048 0.00011 -0.00193
O13 -0.01885 -0.02614 -0.04535
O14 0.00212 0.00416 -0.00768
O15 -0.00397 0.02744 -0.00086
O16 0.00092 0.00202 -0.00356
O17 0.01390 0.00523 -0.02828
O18 -0.02028 0.02557 -0.01948
O19 -0.00016 0.00192 0.00313
O20 -0.02038 -0.04189 0.23718
O21 0.00104 0.00894 0.00463
O22 0.00885 -0.00688 0.00797
O23 0.00348 -0.00952 -0.00624
O24 -0.00381 -0.00448 -0.00328
Na1 -0.00011 -0.00190 -0.00056
K1 -0.00057 0.00096 -0.00109
K2 0.00062 0.00354 -0.00393
Ca1 0.00149 0.00367 -0.00245
Ca2 -0.00448 0.01436 -0.00825
Ca3 0.00643 0.00109 -0.01192
Ca4 -0.00394 0.00243 -0.00379
Ca5 -0.00034 -0.00715 -0.00012
Ca6 -0.00077 0.00361 0.00483
Cu1 0.00092 0.00071 0.00304
Ta1 0.00135 -0.02160 0.00186
Ta2 0.02597 0.04189 -0.11452
Ta3 0.00235 0.01057 0.02300
Ta4 0.00830 0.01611 0.01686
Ta5 -0.03722 -0.02882 -0.02298
Ta6 -0.00073 -0.01712 -0.00424
Tl1 0.00019 -0.00469 0.00808
Tl2 0.00006 -0.00499 0.00918

O21 moved by 0.01500 0.00000 0.00000; energy -118384.208287
O1 -0.00156 -0.00012 -0.00054
O2 0.00802 -0.04075 0.01154
O3 -0.00186 0.00017 0.00030
O4 0.00077 0.00034 0.00046
O5 0.00858 0.02972 -0.00487
O6 -0.00083 0.00186 -0.00046
O7 0.02915 -0.00565 0.01896
O8 0.00010 -0.00101 -0.00129
O9 0.00050 -0.00034 -0.00120
O10 0.00026 -0.00754 -0.00440
O11 -0.00006 0.00063 0.00174
O12 0.00255 0.00790 0.01069
O13 -0.00125 0.00096 -0.00097
O14 -0.00640 -0.00090 0.00232
O15 -0.00539 0.01596 -0.00051
O16 -0.00254 -0.00572 -0.00629
O17 -0.00031 0.00193 0.00248
O18 -0.00132 0.01576 0.00958
O19 0.02986 0.00242 0.00178
O20 -0.00298 0.00173 -0.00030
O21 -0.14851 -0.00409 -0.02780
O22 0.00196 0.00407 0.00005
O23 -0.00159 -0.00123 -0.00029
O24 0.00330 -0.00085 -0.00238
Na1 -0.00482 0.00159 0.00097
K1 -0.00215 0.00056 0.00059
K2 0.00659 -0.00400 0.00544
Ca1 0.00590 -0.00047 0.00194
Ca2 0.01892 0.00740 -0.00492
Ca3 -0.00136 -0.00267 -0.00101
Ca4 -0.00363 -0.00240 -0.00021
Ca5 -0.00593 0.00413 0.00773
Ca6 -0.00106 0.00289 -0.00224
Cu1 -0.00054 0.00208 0.00048
Ta1 0.00889 0.00016 -0.01835
Ta2 0.01229 -0.00124 0.00216
Ta3 0.00150 0.00001 -0.00211
Ta4 -0.00060 0.00159 0.00256
Ta5 0.00536 -0.00685 0.00011
Ta6 0.04951 -0.01568 0.00104
Tl1 -0.00009 -0.00097 -0.00183
Tl2 0.00073 -0.00139 -0.00086

O21 moved by -0.01500 0.00000 0.00000; energy -118384.208268
O1 0.00051 0.00044 0.00134
O2 -0.00832 0.04083 -0.01205
O3 0.00028 0.00192 -0.00123
O4 -0.00042 0.00010 -0.00041
O5 -0.00804 -0.02967 0.00387
O6 0.00146 -0.00162 0.00149
O7 -0.02894 0.00596 -0.01997
O8 -0.00194 0.00031 -0.00111
O9 -0.00030 0.00018 0.00091
O10 0.00033 0.00734 0.00368
O11 -0.00002 0.00074 -0.00168
O12 -0.00350 -0.00904 -0.01167
O13 0.00132 0.00058 -0.00015
O14 0.00748 -0.00011 -0.00372
O15 0.00467 -0.01806 0.00015
O16 0.00396 0.00512 0.00682
O17 0.00117 -0.00093 0.00003
O18 0.00228 -0.01503 -0.00903
O19 -0.02930 -0.00264 -0.00207
O20 0.00329 -0.00121 -0.00005
O21 0.15133 0.00416 0.03061
O22 -0.00179 -0.00356 0.00054
O23 0.00390 -0.00021 -0.00027
O24 -0.00300 0.00204 0.00156
Na1 0.00437 -0.00065 -0.00086
K1 0.00220 -0.00025 -0.00080
K2 -0.00669 0.00391 -0.00600
Ca1 -0.00516 -0.00096 -0.00224
Ca2 -0.02000 -0.00782 0.00501
Ca3 0.00182 0.00163 0.00089
Ca4 0.00288 0.00107 0.00045
Ca5 0.00652 -0.00417 -0.00946
Ca6 0.00058 -0.00142 0.00354
Cu1 0.00273 -0.00093 0.00335
Ta1 -0.01143 -0.00170 0.01790
Ta2 -0.01188 0.00155 -0.00070
Ta3 -0.00223 -0.00078 0.00168
Ta4 -0.00225 0.00131 -0.00205
Ta5 -0.00624 0.00470 -0.00217
Ta6 -0.05118 0.01551 0.00011
Tl1 0.00012 0.00080 0.00201
Tl2 -0.00063 0.00054 0.00180

O21 moved by -0.00001 0.01500 0.00000; energy -118384.207182
O1 0.00037 0.00708 -0.00101
O2 -0.04198 0.03143 -0.02756
O3 0.00011 0.00029 -0.00367
O4 0.00148 0.00555 0.00143
O5 0.02491 0.02457 -0.01427
O6 -0.00240 0.00801 -0.00055
O7 0.00472 -0.00121 0.00496
O8 0.00046 -0.00126 -0.00024
O9 -0.00082 -0.00120 -0.00368
O10 -0.00286 0.00728 0.00906
O11 0.00000 0.00242 -0.00053
O12 0.01810 -0.00732 0.01962
O13 0.00071 0.00375 0.00409
O14 -0.00042 -0.00412 0.00111
O15 -0.01445 0.04038 -0.00099
O16 -0.00936 -0.00760 0.01736
O17 0.00026 0.00389 0.00153
O18 0.01289 0.01535 0.02098
O19 0.00580 -0.00778 0.00374
O20 0.00124 0.01756 -0.00107
O21 -0.00398 -0.29751 -0.04423
O22 -0.00194 0.01120 -0.00051
O23 0.00143 -0.00072 -0.00882
O24 -0.00005 -0.00530 -0.00758
Na1 -0.00145 0.00292 -0.00080
K1 -0.00036 -0.00111 0.00167
K2 -0.00313 0.00673 -0.00175
Ca1 0.00067 -0.00607 0.00688
Ca2 0.00352 0.01091 -0.00014
Ca3 -0.00133 -0.00830 -0.00039
Ca4 -0.00125 -0.00476 -0.00146
Ca5 0.00381 0.01685 -0.00155
Ca6 -0.00007 0.00060 0.00198
Cu1 -0.00034 0.00423 0.00051
Ta1 -0.02392 0.04898 -0.02274
Ta2 0.00489 -0.02465 -0.00762
Ta3 0.00020 -0.00231 0.00441
Ta4 -0.00241 0.01183 -0.00125
Ta5 0.00747 -0.02700 0.00338
Ta6 0.01933 0.13041 0.05941
Tl1 -0.00006 -0.00168 -0.00350
Tl2 0.00020 -0.00236 -0.00612

O21 moved by 0.00001 -0.01500 0.00000; energy -118384.207250
O1 -0.00144 -0.00670 0.00172
O2 0.04047 -0.03154 0.02653
O3 -0.00169 0.00171 0.00277
O4 -0.00115 -0.00510 -0.00135
O5 -0.02353 -0.02448 0.01272
O6 0.00301 -0.00770 0.00153
O7 -0.00381 0.00124 -0.00531
O8 -0.00228 0.00054 -0.00213
O9 0.00107 0.00095 0.00342
O10 0.00362 -0.00728 -0.00977
O11 -0.00007 -0.00100 0.00065
O12 -0.01845 0.00581 -0.02024
O13 -0.00063 -0.00221 -0.00516
O14 0.00140 0.00301 -0.00216
O15 0.01328 -0.04129 0.00055
O16 0.01049 0.00677 -0.01662
O17 0.00061 -0.00280 0.00112
O18 -0.01228 -0.01445 -0.02064
O19 -0.00434 0.00775 -0.00397
O20 -0.00095 -0.01726 0.00074
O21 0.00425 0.28544 0.03715
O22 0.00202 -0.01051 0.00107
O23 0.00093 -0.00082 0.00830
O24 0.00032 0.00640 0.00674
Na1 0.00095 -0.00187 0.00099
K1 0.00039 0.00146 -0.00186
K2 0.00280 -0.00655 0.00105
Ca1 0.00013 0.00470 -0.00708
Ca2 -0.00471 -0.01125 0.00040
Ca3 0.00170 0.00715 0.00024
Ca4 0.00051 0.00332 0.00166
Ca5 -0.00376 -0.01696 0.00034
Ca6 -0.00039 0.00095 -0.00080
Cu1 0.00249 -0.00301 0.00327
Ta1 0.02220 -0.05071 0.02341
Ta2 -0.00450 0.02479 0.00927
Ta3 -0.00097 0.00167 -0.00509
Ta4 -0.00044 -0.00872 0.00165
Ta5 -0.00800 0.02449 -0.00542
Ta6 -0.01926 -0.11879 -0.05009
Tl1 0.00011 0.00143 0.00358
Tl2 -0.00011 0.00142 0.00691

O21 moved by -0.00012 -0.00740 0.01305; energy -118384.208276
O1 -0.00071 -0.00188 -0.00163
O2 0.02862 -0.03767 0.00090
O3 -0.00129 -0.00379 0.00485
O4 -0.00095 -0.00265 -0.00059
O5 -0.00717 -0.01656 -0.01030
O6 0.00052 -0.00110 -0.00065
O7 0.01352 -0.00518 0.02095
O8 -0.00244 0.00072 0.00136
O9 0.00146 -0.00244 0.00383
O10 0.00113 0.00502 -0.00068
O11 -0.00026 0.00017 0.00279
O12 0.00076 0.01094 0.00128
O13 0.00111 0.00177 0.00255
O14 -0.00228 -0.00770 0.02278
O15 -0.00288 0.00525 0.00111
O16 -0.00559 0.00970 0.01489
O17 0.00103 -0.00025 0.00531
O18 0.00058 0.01307 -0.00157
O19 0.00355 0.00700 -0.01249
O20 0.00017 -0.00809 -0.00414
O21 -0.02054 0.10873 -0.11129
O22 -0.00075 -0.00555 -0.00167
O23 0.00235 -0.00836 0.01253
O24 -0.00086 0.00163 0.00607
Na1 -0.00031 -0.00078 0.00300
K1 -0.00020 0.00206 -0.00079
K2 0.00452 -0.00494 0.00668
Ca1 0.00141 0.00472 -0.00268
Ca2 -0.00927 -0.01246 0.01610
Ca3 -0.00046 0.00206 0.00050
Ca4 -0.00066 -0.00173 0.00104
Ca5 0.00271 -0.00730 0.00678
Ca6 0.00024 0.00486 -0.00503
Cu1 0.00091 0.00051 0.00073
Ta1 -0.01210 -0.01915 0.01058
Ta2 0.00109 -0.00263 0.00831
Ta3 -0.00171 0.01312 -0.01744
Ta4 0.00071 0.00381 -0.01513
Ta5 0.00110 0.00568 -0.00092
Ta6 0.00244 -0.04404 0.03661
Tl1 0.00030 -0.00346 -0.00247
Tl2 0.00014 -0.00314 -0.00196

O21 moved by 0.00012 0.00740 -0.01305; energy -118384.208267
O1 -0.00033 0.00221 0.00240
O2 -0.02971 0.03776 -0.00097
O3 -0.00031 0.00588 -0.00572
O4 0.00130 0.00308 0.00065
O5 0.00789 0.01625 0.00953
O6 0.00010 0.00134 0.00167
O7 -0.01303 0.00552 -0.02201
O8 0.00057 -0.00140 -0.00372
O9 -0.00120 0.00229 -0.00406
O10 -0.00050 -0.00508 0.00005
O11 0.00023 0.00117 -0.00275
O12 -0.00162 -0.01209 -0.00244
O13 -0.00101 -0.00020 -0.00362
O14 0.00334 0.00681 -0.02472
O15 0.00211 -0.00749 -0.00144
O16 0.00686 -0.01016 -0.01427
O17 -0.00019 0.00124 -0.00284
O18 0.00034 -0.01219 0.00231
O19 -0.00231 -0.00712 0.01236
O20 0.00015 0.00849 0.00374
O21 0.02376 -0.10803 0.11277
O22 0.00088 0.00601 0.00222
O23 -0.00005 0.00684 -0.01289
O24 0.00112 -0.00043 -0.00687
Na1 -0.00012 0.00177 -0.00285
K1 0.00026 -0.00174 0.00056
K2 -0.00463 0.00492 -0.00735
Ca1 -0.00069 -0.00616 0.00234
Ca2 0.00772 0.01180 -0.01587
Ca3 0.00091 -0.00308 -0.00061
Ca4 -0.00007 0.00035 -0.00081
Ca5 -0.00231 0.00722 -0.00849
Ca6 -0.00071 -0.00336 0.00630
Cu1 0.00129 0.00062 0.00311
Ta1 0.00958 0.01741 -0.01036
Ta2 -0.00073 0.00284 -0.00676
Ta3 0.00091 -0.01392 0.01702
Ta4 -0.00349 -0.00097 0.01550
Ta5 -0.00200 -0.00776 -0.00110
Ta6 -0.00404 0.04372 -0.03546
Tl1 -0.00026 0.00329 0.00263
Tl2 -0.00006 0.00230 0.00289

O22 moved by 0.01500 0.00000 0.00000; energy -118384.207834
O1 0.01302 -0.00970 -0.02546
O2 -0.00137 -0.00290 -0.00172
O3 -0.00028 0.00090 -0.00142
O4 -0.02406 -0.00220 0.00106
O5 0.00220 -0.00122 -0.00241
O6 0.01748 0.00141 0.00937
O7 -0.00016 0.00025 -0.00009
O8 -0.00203 0.00101 0.00183
O9 0.00180 -0.00039 -0.00051
O10 0.00626 0.00025 0.00264
O11 0.01222 0.00082 -0.01189
O12 0.00122 -0.00330 0.00038
O13 0.00128 0.00048 -0.00128
O14 0.00107 -0.00033 0.00059
O15 0.03373 -0.02854 0.00125
O16 -0.00010 -0.00203 0.00246
O17 0.01338 0.00095 0.03127
O18 0.00017 0.00032 -0.00130
O19 -0.00384 -0.00430 0.00187
O20 0.03018 0.00315 -0.00841
O21 0.00209 -0.00237 -0.00202
O22 -0.21004 0.10721 -0.02579
O23 0.00392 0.00019 0.00057
O24 -0.00386 -0.00247 -0.00234
Na1 0.00010 0.00176 0.00027
K1 0.00138 -0.00096 -0.00033
K2 0.00155 -0.00108 -0.00071
Ca1 -0.00245 -0.00059 0.00190
Ca2 0.02110 0.01061 0.00263
Ca3 -0.01169 -0.01210 0.00228
Ca4 0.01151 -0.00237 -0.00968
Ca5 -0.00097 0.00195 -0.00100
Ca6 0.00531 0.00039 0.00793
Cu1 0.00065 0.00116 0.00182
Ta1 0.00345 0.00136 -0.00065
Ta2 -0.02059 -0.00096 0.01032
Ta3 -0.01647 -0.00251 -0.00244
Ta4 0.00111 0.00282 0.00016
Ta5 0.11344 -0.07050 0.01922
Ta6 -0.00214 0.01274 0.00321
Tl1 0.00092 0.00159 -0.00208
Tl2 -0.00054 -0.00054 -0.00140

O22 moved by -0.01500 0.00000 0.00000; energy -118384.207861
O1 -0.01422 0.00995 0.02594
O2 0.00080 0.00229 0.00127
O3 -0.00133 0.00117 0.00050
O4 0.02412 0.00303 -0.00109
O5 -0.00152 0.00083 0.00135
O6 -0.01690 -0.00120 -0.00853
O7 0.00078 -0.00007 -0.00064
O8 0.00016 -0.00169 -0.00415
O9 -0.00156 0.00021 0.00025
O10 -0.00556 -0.00032 -0.00333
O11 -0.01233 0.00058 0.01210
O12 -0.00201 0.00202 -0.00139
O13 -0.00123 0.00104 0.00014
O14 -0.00005 -0.00069 -0.00196
O15 -0.03438 0.02665 -0.00162
O16 0.00135 0.00136 -0.00178
O17 -0.01261 0.00012 -0.02842
O18 0.00058 0.00053 0.00195
O19 0.00506 0.00408 -0.00203
O20 -0.02947 -0.00254 0.00787
O21 -0.00165 0.00159 0.00206
O22 0.20442 -0.09910 0.02405
O23 -0.00164 -0.00165 -0.00110
O24 0.00411 0.00349 0.00139
Na1 -0.00056 -0.00077 -0.00012
K1 -0.00134 0.00126 0.00011
K2 -0.00248 0.00175 -0.00011
Ca1 0.00322 -0.00083 -0.00215
Ca2 -0.02059 -0.00905 -0.00290
Ca3 0.01110 0.01030 -0.00226
Ca4 -0.01238 0.00100 0.00981
Ca5 0.00076 -0.00210 -0.00006
Ca6 -0.00584 0.00110 -0.00652
Cu1 0.00152 0.00002 0.00199
Ta1 -0.00414 -0.00294 0.00227
Ta2 0.02112 0.00113 -0.00857
Ta3 0.01575 0.00171 0.00190
Ta4 -0.00380 0.00023 0.00030
Ta5 -0.10792 0.05995 -0.01936
Ta6 0.00087 -0.01235 -0.00158
Tl1 -0.00087 -0.00178 0.00222
Tl2 0.00062 -0.00032 0.00226

O22 moved by -0.00001 0.01500 0.00000; energy -118384.207698
O1 -0.02104 -0.00056 0.02660
O2 0.00178 0.00735 0.00316
O3 -0.00030 -0.00010 0.00228
O4 0.00418 0.04978 -0.01907
O5 0.00045 0.00483 0.00147
O6 0.00198 -0.00449 0.00435
O7 -0.00064 0.00021 -0.00421
O8 -0.00066 0.00086 -0.00167
O9 -0.00074 -0.00019 0.00059
O10 -0.00486 -0.00316 -0.00307
O11 -0.00150 -0.00386 -0.00098
O12 -0.00128 0.00323 -0.00125
O13 0.00109 0.00149 0.00358
O14 0.00206 0.00087 -0.00427
O15 -0.02311 0.03651 -0.00081
O16 0.00192 0.00599 -0.00185
O17 -0.00574 -0.01399 -0.01738
O18 0.00576 -0.00098 -0.00516
O19 0.00533 0.01674 -0.01165
O20 -0.00021 -0.01334 0.00049
O21 0.00407 0.01050 -0.00046
O22 0.09930 -0.22660 0.02156
O23 0.00240 -0.00340 0.00677
O24 0.00389 0.01185 0.01338
Na1 -0.00036 -0.00481 -0.00098
K1 -0.00063 -0.00146 -0.00301
K2 -0.00078 0.00472 -0.00040
Ca1 0.00160 -0.00375 -0.00398
Ca2 -0.00078 0.01259 0.00011
Ca3 -0.00512 0.01759 -0.00142
Ca4 -0.00195 0.01225 0.00755
Ca5 0.00190 -0.00264 0.00159
Ca6 -0.00119 0.00585 -0.00565
Cu1 0.00219 -0.00113 0.00159
Ta1 -0.01033 -0.01185 0.01293
Ta2 0.00501 0.01822 -0.00196
Ta3 0.00441 0.00747 0.00205
Ta4 -0.00752 -0.00764 -0.00947
Ta5 -0.05956 0.10369 -0.01879
Ta6 -0.00195 -0.02503 -0.00449
Tl1 0.00073 -0.00242 0.00855
Tl2 0.00016 -0.00122 0.00350

O22 moved by 0.00001 -0.01500 0.00000; energy -118384.207663
O1 0.01999 0.00114 -0.02604
O2 -0.00230 -0.00791 -0.00361
O3 -0.00127 0.00214 -0.00317
O4 -0.00401 -0.05072 0.01967
O5 0.00023 -0.00515 -0.00254
O6 -0.00123 0.00478 -0.00326
O7 0.00124 0.00000 0.00342
O8 -0.00121 -0.00152 -0.00062
O9 0.00097 -0.00001 -0.00088
O10 0.00555 0.00302 0.00244
O11 0.00156 0.00524 0.00093
O12 0.00048 -0.00451 0.00024
O13 -0.00098 0.00007 -0.00460
O14 -0.00099 -0.00184 0.00279
O15 0.02223 -0.03846 0.00040
O16 -0.00064 -0.00666 0.00256
O17 0.00632 0.01526 0.01977
O18 -0.00490 0.00176 0.00577
O19 -0.00408 -0.01666 0.01129
O20 0.00042 0.01385 -0.00084
O21 -0.00356 -0.01121 0.00045
O22 -0.10718 0.23230 -0.02363
O23 -0.00004 0.00184 -0.00720
O24 -0.00363 -0.01066 -0.01410
Na1 -0.00008 0.00581 0.00113
K1 0.00069 0.00175 0.00281
K2 -0.00019 -0.00404 -0.00040
Ca1 -0.00087 0.00227 0.00373
Ca2 0.00169 -0.01073 -0.00030
Ca3 0.00476 -0.01931 0.00146
Ca4 0.00120 -0.01356 -0.00743
Ca5 -0.00207 0.00251 -0.00261
Ca6 0.00073 -0.00430 0.00707
Cu1 0.00000 0.00230 0.00222
Ta1 0.00947 0.01019 -0.01108
Ta2 -0.00475 -0.01788 0.00335
Ta3 -0.00519 -0.00809 -0.00243
Ta4 0.00470 0.01063 0.00975
Ta5 0.06707 -0.11140 0.01861
Ta6 0.00062 0.02522 0.00611
Tl1 -0.00070 0.00221 -0.00851
Tl2 -0.00008 0.00033 -0.00263

O22 moved by -0.00012 -0.00740 0.01305; energy -118384.208156
O1 -0.01318 0.01704 -0.00624
O2 -0.00242 -0.00501 -0.00348
O3 -0.00128 0.00438 0.00090
O4 -0.00269 -0.03879 0.00374
O5 0.00064 -0.00239 -0.00287
O6 0.00743 0.00575 0.00055
O7 0.00163 -0.00155 0.00460
O8 -0.00420 0.00400 0.00897
O9 0.00213 0.00183 0.00388
O10 0.00700 -0.00194 0.00376
O11 -0.00457 0.00238 0.00544
O12 -0.00005 -0.00257 -0.00027
O13 0.00084 0.00211 0.00340
O14 -0.00151 -0.00370 0.00614
O15 0.01740 -0.02750 0.00310
O16 0.00029 -0.00326 0.00191
O17 0.02698 0.00015 0.03220
O18 -0.00595 -0.00622 0.00569
O19 -0.00333 -0.01369 0.00583
O20 -0.00026 0.00754 -0.00775
O21 -0.00187 -0.00641 -0.00204
O22 -0.07211 0.13366 -0.11559
O23 0.00009 0.00384 -0.00333
O24 0.00120 0.00354 -0.00181
Na1 -0.00011 0.00381 0.00117
K1 0.00002 -0.00173 0.00037
K2 -0.00146 -0.00067 0.00308
Ca1 0.00051 -0.00316 0.00006
Ca2 0.00308 -0.00258 0.01068
Ca3 0.00418 -0.01140 0.01368
Ca4 0.00121 -0.00912 0.01742
Ca5 -0.00198 0.00377 -0.00227
Ca6 0.00192 -0.00383 -0.00986
Cu1 0.00015 0.00080 0.00099
Ta1 0.00803 0.01332 -0.00887
Ta2 -0.00130 -0.00361 -0.00003
Ta3 -0.00767 -0.01230 -0.01329
Ta4 0.00077 -0.00257 -0.00390
Ta5 0.04066 -0.06547 0.04899
Ta6 -0.00001 0.01557 0.00677
Tl1 -0.00002 0.00427 -0.00772
Tl2 -0.00024 0.00168 -0.00396

O22 moved by 0.00012 0.00740 -0.01305; energy -118384.208146
O1 0.01195 -0.01670 0.00725
O2 0.00192 0.00446 0.00308
O3 -0.00030 -0.00232 -0.00181
O4 0.00301 0.03866 -0.00388
O5 0.00001 0.00206 0.00185
O6 -0.00683 -0.00554 0.00057
O7 -0.00101 0.00175 -0.00536
O8 0.00245 -0.00484 -0.01154
O9 -0.00187 -0.00201 -0.00413
O10 -0.00651 0.00184 -0.00441
O11 0.00450 -0.00100 -0.00539
O12 -0.00077 0.00128 -0.00078
O13 -0.00075 -0.00058 -0.00447
O14 0.00257 0.00272 -0.00757
O15 -0.01853 0.02602 -0.00331
O16 0.00101 0.00261 -0.00127
O17 -0.02567 0.00091 -0.02930
O18 0.00694 0.00716 -0.00512
O19 0.00458 0.01369 -0.00602
O20 0.00041 -0.00704 0.00751
O21 0.00235 0.00564 0.00216
O22 0.06956 -0.13016 0.11957
O23 0.00223 -0.00534 0.00276
O24 -0.00094 -0.00248 0.00086
Na1 -0.00033 -0.00283 -0.00103
K1 0.00004 0.00205 -0.00060
K2 0.00086 0.00098 -0.00400
Ca1 0.00024 0.00169 -0.00036
Ca2 -0.00331 0.00320 -0.01120
Ca3 -0.00417 0.01005 -0.01376
Ca4 -0.00229 0.00792 -0.02019
Ca5 0.00180 -0.00395 0.00120
Ca6 -0.00239 0.00528 0.01117
Cu1 0.00206 0.00038 0.00286
Ta1 -0.00886 -0.01509 0.01052
Ta2 0.00172 0.00408 0.00131
Ta3 0.00684 0.01150 0.01281
Ta4 -0.00363 0.00566 0.00442
Ta5 -0.03801 0.06069 -0.05193
Ta6 -0.00130 -0.01544 -0.00517
Tl1 0.00005 -0.00448 0.00789
Tl2 0.00033 -0.00255 0.00488

O23 moved by 0.01500 0.00000 0.00000; energy -118384.208110
O1 -0.00133 -0.00012 -0.00105
O2 -0.00094 0.00140 0.00029
O3 0.00648 0.01490 -0.04167
O4 0.00100 -0.00014 0.00028
O5 -0.00128 0.00011 0.00205
O6 0.00056 0.00041 -0.00079
O7 0.00112 -0.00028 -0.00081
O8 0.02280 -0.00982 -0.01337
O9 0.00947 -0.00952 0.02223
O10 0.00029 -0.00187 -0.00122
O11 0.00626 -0.01491 0.00057
O12 -0.00038 0.00397 -0.00186
O13 -0.00706 -0.00337 -0.00607
O14 -0.00794 -0.01189 0.01866
O15 -0.00170 -0.00141 0.00045
O16 -0.00202 -0.01586 0.00921
O17 -0.00290 0.00820 -0.00084
O18 -0.00011 -0.00226 0.00076
O19 0.00236 -0.00182 0.00302
O20 -0.00264 -0.00022 -0.00311
O21 -0.00251 -0.00014 0.00153
O22 0.00286 0.00151 -0.00022
O23 -0.17276 0.04851 0.04374
O24 0.04090 -0.00157 0.00328
Na1 -0.00132 0.00078 -0.00079
K1 -0.00200 -0.00104 -0.00006
K2 0.01029 -0.00254 -0.01136
Ca1 0.00584 -0.00298 -0.00088
Ca2 0.01866 -0.00023 0.00647
Ca3 -0.00050 0.00179 0.00364
Ca4 -0.00094 0.00105 0.00329
Ca5 -0.00194 0.00223 -0.00257
Ca6 -0.01189 -0.00402 0.00209
Cu1 -0.00353 0.00064 -0.00036
Ta1 0.00651 0.00117 -0.00595
Ta2 0.00133 0.00304 0.00554
Ta3 0.04730 0.00895 -0.02212
Ta4 0.03255 -0.01628 -0.00677
Ta5 0.00058 -0.00132 -0.00137
Ta6 0.00863 -0.00058 -0.00427
Tl1 -0.00025 0.00265 0.00021
Tl2 0.00012 0.00287 0.00031

O23 moved by -0.01500 0.00000 0.00000; energy -118384.208059
O1 0.00028 0.00047 0.00184
O2 0.00040 -0.00200 -0.00075
O3 -0.00781 -0.01312 0.04135
O4 -0.00065 0.00061 -0.00023
O5 0.00196 -0.00046 -0.00311
O6 0.00006 -0.00015 0.00182
O7 -0.00049 0.00048 0.00006
O8 -0.02496 0.00908 0.01106
O9 -0.00932 0.00914 -0.02227
O10 0.00035 0.00179 0.00057
O11 -0.00646 0.01616 -0.00037
O12 -0.00048 -0.00514 0.00075
O13 0.00723 0.00494 0.00507
O14 0.00924 0.01106 -0.02038
O15 0.00070 -0.00017 -0.00083
O16 0.00338 0.01537 -0.00867
O17 0.00390 -0.00710 0.00346
O18 0.00096 0.00316 -0.00014
O19 -0.00107 0.00174 -0.00332
O20 0.00294 0.00075 0.00283
O21 0.00298 -0.00064 -0.00147
O22 -0.00271 -0.00094 0.00080
O23 0.17845 -0.05351 -0.04507
O24 -0.04180 0.00282 -0.00423
Na1 0.00087 0.00020 0.00095
K1 0.00206 0.00136 -0.00014
K2 -0.01019 0.00281 0.00970
Ca1 -0.00510 0.00156 0.00065
Ca2 -0.01960 0.00067 -0.00801
Ca3 0.00091 -0.00288 -0.00379
Ca4 0.00020 -0.00243 -0.00308
Ca5 0.00178 -0.00240 0.00155
Ca6 0.01139 0.00563 -0.00089
Cu1 0.00573 0.00040 0.00418
Ta1 -0.00743 -0.00288 0.00779
Ta2 -0.00095 -0.00281 -0.00410
Ta3 -0.04833 -0.00928 0.02146
Ta4 -0.03749 0.02260 0.00933
Ta5 -0.00133 -0.00107 -0.00076
Ta6 -0.00989 0.00082 0.00598
Tl1 0.00028 -0.00290 -0.00007
Tl2 -0.00002 -0.00378 0.00056

O23 moved by -0.00001 0.01500 0.00000; energy -118384.207723
O1 -0.00120 -0.00077 0.00632
O2 -0.00129 -0.00127 -0.00617
O3 0.01108 -0.02711 -0.00796
O4 0.00159 0.00460 -0.00036
O5 0.00393 0.00155 -0.00849
O6 0.00084 -0.00156 0.00422
O7 -0.00025 0.00285 -0.00185
O8 -0.03008 0.01777 0.01952
O9 -0.01829 -0.01052 -0.02223
O10 0.00007 0.00211 0.00069
O11 -0.02159 0.02315 0.00769
O12 -0.00030 0.00735 -0.00708
O13 0.00651 0.01514 0.02176
O14 0.01914 0.02496 -0.04061
O15 -0.00187 0.00741 -0.00048
O16 -0.00988 0.03368 -0.01398
O17 0.02075 0.03133 0.01512
O18 0.00021 0.00569 0.00057
O19 0.00358 0.00161 -0.00558
O20 -0.00028 0.00092 0.01028
O21 -0.00027 -0.00040 -0.00864
O22 0.00097 -0.00223 0.00408
O23 0.05263 -0.22186 0.06397
O24 -0.01802 -0.01248 -0.00637
Na1 0.00050 -0.00045 0.00234
K1 0.00120 0.00187 0.00027
K2 -0.00031 0.00466 -0.00022
Ca1 -0.00189 0.00429 0.00253
Ca2 0.00105 0.01247 0.00835
Ca3 0.00061 -0.00470 -0.00684
Ca4 -0.00057 -0.00234 -0.00559
Ca5 0.00216 -0.00348 0.00479
Ca6 0.00577 0.00695 -0.00024
Cu1 0.00154 -0.00010 0.00377
Ta1 -0.01059 -0.00686 0.01982
Ta2 -0.00013 -0.00427 -0.01760
Ta3 -0.02755 0.10383 -0.01599
Ta4 0.02025 0.03023 -0.02588
Ta5 -0.00252 -0.01162 -0.01980
Ta6 -0.00758 -0.01200 0.02593
Tl1 -0.00020 -0.01031 0.00048
Tl2 0.00024 -0.01010 -0.00049

O23 moved by 0.00001 -0.01500 0.00000; energy -118384.207709
O1 0.00016 0.00113 -0.00558
O2 0.00076 0.00068 0.00573
O3 -0.01229 0.02945 0.00640
O4 -0.00124 -0.00412 0.00037
O5 -0.00325 -0.00191 0.00745
O6 -0.00022 0.00182 -0.00320
O7 0.00088 -0.00264 0.00116
O8 0.02806 -0.01823 -0.02187
O9 0.01881 0.01087 0.02213
O10 0.00058 -0.00220 -0.00131
O11 0.02210 -0.02223 -0.00780
O12 -0.00043 -0.00865 0.00602
O13 -0.00642 -0.01353 -0.02265
O14 -0.01841 -0.02656 0.03995
O15 0.00089 -0.00901 0.00007
O16 0.01079 -0.03353 0.01427
O17 -0.02031 -0.03075 -0.01281
O18 0.00063 -0.00485 0.00012
O19 -0.00239 -0.00186 0.00554
O20 0.00057 -0.00027 -0.01055
O21 0.00074 -0.00049 0.00878
O22 -0.00086 0.00300 -0.00352
O23 -0.04960 0.22773 -0.07294
O24 0.01855 0.01327 0.00533
Na1 -0.00093 0.00147 -0.00219
K1 -0.00117 -0.00156 -0.00047
K2 -0.00030 -0.00438 -0.00064
Ca1 0.00271 -0.00574 -0.00275
Ca2 -0.00148 -0.01189 -0.00912
Ca3 -0.00019 0.00361 0.00682
Ca4 -0.00016 0.00096 0.00578
Ca5 -0.00239 0.00335 -0.00593
Ca6 -0.00639 -0.00564 0.00152
Cu1 0.00064 0.00134 0.00009
Ta1 0.01002 0.00529 -0.01846
Ta2 0.00048 0.00450 0.01894
Ta3 0.02862 -0.11431 0.02230
Ta4 -0.02558 -0.02515 0.02831
Ta5 0.00182 0.00914 0.01799
Ta6 0.00611 0.01241 -0.02419
Tl1 0.00025 0.01015 -0.00039
Tl2 -0.00016 0.00932 0.00137

O23 moved by -0.00012 -0.00740 0.01305; energy -118384.207267
O1 0.00051 0.00321 0.00129
O2 0.00098 -0.00240 0.00669
O3 -0.04585 0.00643 0.04549
O4 0.00068 -0.00041 -0.00028
O5 -0.00292 -0.00295 0.00729
O6 -0.00098 0.00354 0.00099
O7 0.00185 -0.00501 0.00389
O8 0.00484 -0.00362 -0.00371
O9 0.02148 -0.00210 0.02392
O10 0.00011 -0.00093 0.00081
O11 0.01995 -0.01453 -0.01706
O12 -0.00155 -0.00867 0.00235
O13 -0.00136 0.00160 -0.00454
O14 -0.01517 -0.02125 0.03510
O15 -0.00014 -0.00529 0.00029
O16 0.01066 -0.02479 0.00000
O17 -0.01023 -0.00998 -0.01369
O18 0.00022 -0.00218 0.00320
O19 -0.00219 -0.00643 0.01094
O20 -0.00066 0.00842 0.00536
O21 0.00050 -0.00780 0.01275
O22 0.00031 0.00765 -0.00120
O23 0.01565 0.17513 -0.22997
O24 0.01179 0.00283 -0.01068
Na1 -0.00059 0.00177 -0.00139
K1 -0.00045 -0.00112 -0.00217
K2 -0.00689 -0.00153 0.00802
Ca1 0.00004 -0.00535 -0.00904
Ca2 0.00303 -0.00388 0.00618
Ca3 0.00045 0.00024 0.00522
Ca4 -0.00032 -0.00179 -0.00026
Ca5 -0.00180 0.00482 -0.00785
Ca6 -0.00409 -0.00138 0.00713
Cu1 0.00241 0.00107 0.00369
Ta1 0.00888 0.00962 -0.02459
Ta2 0.00102 -0.00277 -0.00374
Ta3 0.02264 -0.11721 0.08132
Ta4 -0.03530 0.00365 0.06345
Ta5 -0.00071 -0.00366 0.00800
Ta6 0.00352 0.01637 -0.01663
Tl1 -0.00016 0.00499 0.00147
Tl2 -0.00019 0.00566 0.00200

O23 moved by 0.00012 0.00740 -0.01305; energy -118384.207317
O1 -0.00155 -0.00284 -0.00057
O2 -0.00151 0.00185 -0.00705
O3 0.04319 -0.00412 -0.04558
O4 -0.00032 0.00085 0.00035
O5 0.00356 0.00260 -0.00825
O6 0.00159 -0.00325 -0.00003
O7 -0.00123 0.00516 -0.00465
O8 -0.00624 0.00269 0.00097
O9 -0.02064 0.00207 -0.02363
O10 0.00053 0.00079 -0.00147
O11 -0.01950 0.01568 0.01669
O12 0.00085 0.00740 -0.00329
O13 0.00134 -0.00030 0.00313
O14 0.01600 0.01992 -0.03590
O15 -0.00086 0.00366 -0.00066
O16 -0.00956 0.02434 0.00086
O17 0.01097 0.01108 0.01605
O18 0.00064 0.00294 -0.00259
O19 0.00337 0.00630 -0.01110
O20 0.00098 -0.00790 -0.00576
O21 -0.00002 0.00715 -0.01281
O22 -0.00019 -0.00707 0.00174
O23 -0.01411 -0.16499 0.22372
O24 -0.01103 -0.00172 0.00997
Na1 0.00013 -0.00077 0.00150
K1 0.00048 0.00140 0.00197
K2 0.00674 0.00172 -0.00926
Ca1 0.00075 0.00382 0.00879
Ca2 -0.00422 0.00413 -0.00795
Ca3 -0.00004 -0.00129 -0.00525
Ca4 -0.00041 0.00046 0.00057
Ca5 0.00157 -0.00491 0.00673
Ca6 0.00346 0.00272 -0.00577
Cu1 -0.00026 0.00017 0.00009
Ta1 -0.00948 -0.01120 0.02612
Ta2 -0.00064 0.00314 0.00548
Ta3 -0.02152 0.10437 -0.07589
Ta4 0.03152 0.00028 -0.06272
Ta5 -0.00004 0.00133 -0.00999
Ta6 -0.00480 -0.01617 0.01800
Tl1 0.00021 -0.00510 -0.00135
Tl2 0.00028 -0.00639 -0.00112

O24 moved by 0.01500 0.00000 0.00000; energy -118384.207700
O1 -0.00247 0.00018 0.00386
O2 0.00010 -0.00192 0.00020
O3 0.00699 -0.01590 0.02037
O4 -0.00044 0.00011 0.00075
O5 0.00211 -0.00049 -0.00021
O6 0.00272 -0.00019 0.00290
O7 -0.00148 0.00214 -0.00523
O8 -0.02217 -0.00056 -0.00526
O9 0.01061 0.00136 0.00003
O10 0.00325 0.00284 -0.00063
O11 0.00747 0.00077 -0.00246
O12 0.01226 -0.00875 0.00578
O13 0.02631 0.02664 0.03573
O14 0.00044 -0.00334 0.00093
O15 -0.00007 0.00012 0.00027
O16 0.01533 0.02892 -0.01593
O17 -0.00192 -0.00217 0.00209
O18 -0.00141 0.00380 -0.00004
O19 -0.00318 -0.00026 0.00312
O20 0.00119 -0.00097 0.00365
O21 0.00336 -0.00057 -0.00119
O22 -0.00391 0.00410 0.00363
O23 0.04296 -0.01921 0.00290
O24 -0.22825 -0.08479 -0.08778
Na1 0.00163 0.00288 -0.00121
K1 0.00079 0.00045 0.00103
K2 0.00735 0.00221 0.00837
Ca1 -0.00146 0.00108 -0.00289
Ca2 0.02653 -0.00426 -0.01613
Ca3 -0.00093 -0.00164 -0.00186
Ca4 0.00003 -0.00177 -0.00022
Ca5 -0.00117 0.00025 -0.00110
Ca6 0.00841 0.00056 0.00540
Cu1 -0.00477 0.01320 0.00936
Ta1 0.00428 -0.00078 0.00121
Ta2 -0.00096 -0.00637 -0.01382
Ta3 -0.01594 0.02029 -0.00727
Ta4 0.11947 0.04750 0.04808
Ta5 0.00390 -0.00237 -0.00327
Ta6 -0.01606 -0.00133 0.00560
Tl1 0.00138 -0.00104 -0.00125
Tl2 -0.00232 -0.00072 0.00255

O24 moved by -0.01500 0.00000 0.00000; energy -118384.207733
O1 0.00138 0.00016 -0.00307
O2 -0.00065 0.00132 -0.00063
O3 -0.00879 0.01780 -0.02112
O4 0.00079 0.00036 -0.00071
O5 -0.00145 0.00014 -0.00082
O6 -0.00206 0.00043 -0.00185
O7 0.00208 -0.00192 0.00443
O8 0.02022 -0.00042 0.00256
O9 -0.01037 -0.00161 -0.00022
O10 -0.00259 -0.00291 -0.00001
O11 -0.00747 0.00057 0.00254
O12 -0.01316 0.00758 -0.00686
O13 -0.02563 -0.02479 -0.03635
O14 0.00057 0.00231 -0.00229
O15 -0.00094 -0.00169 -0.00066
O16 -0.01412 -0.02931 0.01642
O17 0.00268 0.00326 0.00045
O18 0.00222 -0.00290 0.00069
O19 0.00442 0.00012 -0.00323
O20 -0.00094 0.00149 -0.00397
O21 -0.00294 -0.00021 0.00123
O22 0.00405 -0.00341 -0.00301
O23 -0.03973 0.01731 -0.00337
O24 0.22112 0.08060 0.08194
Na1 -0.00210 -0.00184 0.00133
K1 -0.00074 -0.00013 -0.00122
K2 -0.00865 -0.00209 -0.00996
Ca1 0.00222 -0.00250 0.00262
Ca2 -0.02608 0.00436 0.01431
Ca3 0.00133 0.00056 0.00174
Ca4 -0.00079 0.00041 0.00046
Ca5 0.00095 -0.00040 0.00004
Ca6 -0.00897 0.00085 -0.00408
Cu1 0.00686 -0.01215 -0.00552
Ta1 -0.00494 -0.00086 0.00042
Ta2 0.00135 0.00660 0.01517
Ta3 0.01534 -0.02080 0.00665
Ta4 -0.11580 -0.03852 -0.04094
Ta5 -0.00455 -0.00007 0.00120
Ta6 0.01481 0.00157 -0.00396
Tl1 -0.00133 0.00085 0.00138
Tl2 0.00240 -0.00015 -0.00165

O24 moved by -0.00001 0.01500 0.00000; energy -118384.208192
O1 -0.00270 -0.00023 0.00609
O2 -0.00154 -0.00154 -0.00393
O3 -0.01390 -0.01196 -0.01224
O4 0.00153 0.00489 -0.00207
O5 0.00291 0.00093 -0.00496
O6 0.00077 -0.00090 0.00332
O7 -0.00403 0.00836 -0.01112
O8 -0.00288 0.01705 0.02999
O9 0.00571 -0.00054 -0.00439
O10 0.00006 0.00106 0.00251
O11 0.00755 0.00592 0.00021
O12 -0.00372 0.00146 -0.00724
O13 0.00946 0.01723 0.02140
O14 0.00047 0.00329 -0.00218
O15 -0.00273 0.00630 -0.00165
O16 0.02565 0.02624 -0.01488
O17 -0.00561 0.01104 0.00510
O18 -0.00059 0.00381 0.00303
O19 0.00080 -0.00207 -0.00064
O20 -0.00204 0.00180 0.00637
O21 -0.00121 -0.00625 -0.00210
O22 -0.00291 0.01154 0.01004
O23 -0.00121 -0.01352 -0.00502
O24 -0.08349 -0.16162 -0.04692
Na1 0.00063 -0.00125 0.00313
K1 0.00003 0.00177 0.00138
K2 -0.00111 0.00331 -0.00067
Ca1 0.00050 0.00140 0.00173
Ca2 0.00295 0.01072 -0.00211
Ca3 -0.00170 -0.00441 -0.00214
Ca4 -0.00066 -0.00245 -0.00835
Ca5 -0.00143 -0.00139 0.00048
Ca6 0.00403 0.03053 -0.00689
Cu1 -0.00291 0.00942 0.00237
Ta1 0.00486 -0.00225 0.00567
Ta2 0.00154 -0.00109 -0.01517
Ta3 -0.00218 -0.00183 0.00350
Ta4 0.06800 0.07056 0.03481
Ta5 0.00764 -0.01696 -0.00876
Ta6 -0.00755 -0.00301 0.02152
Tl1 0.00033 -0.00775 0.00122
Tl2 0.00063 -0.00768 -0.00039

O24 moved by 0.00001 -0.01500 0.00000; energy -118384.208165
O1 0.00168 0.00059 -0.00538
O2 0.00101 0.00095 0.00350
O3 0.01218 0.01422 0.01125
O4 -0.00120 -0.00445 0.00213
O5 -0.00222 -0.00128 0.00392
O6 -0.00016 0.00117 -0.00233
O7 0.00475 -0.00832 0.01063
O8 0.00097 -0.01773 -0.03196
O9 -0.00557 0.00041 0.00413
O10 0.00057 -0.00116 -0.00316
O11 -0.00777 -0.00453 -0.00014
O12 0.00294 -0.00274 0.00620
O13 -0.00956 -0.01568 -0.02279
O14 0.00058 -0.00428 0.00077
O15 0.00176 -0.00793 0.00125
O16 -0.02385 -0.02650 0.01529
O17 0.00660 -0.01015 -0.00263
O18 0.00145 -0.00297 -0.00239
O19 0.00041 0.00190 0.00053
O20 0.00235 -0.00121 -0.00676
O21 0.00169 0.00546 0.00219
O22 0.00304 -0.01096 -0.00958
O23 0.00323 0.01221 0.00440
O24 0.08161 0.16471 0.04165
Na1 -0.00107 0.00226 -0.00300
K1 0.00002 -0.00147 -0.00159
K2 0.00056 -0.00299 -0.00023
Ca1 0.00026 -0.00285 -0.00197
Ca2 -0.00324 -0.01029 0.00149
Ca3 0.00213 0.00333 0.00205
Ca4 -0.00007 0.00107 0.00859
Ca5 0.00127 0.00126 -0.00158
Ca6 -0.00523 -0.03208 0.00988
Cu1 0.00482 -0.00788 0.00162
Ta1 -0.00570 0.00065 -0.00414
Ta2 -0.00120 0.00135 0.01677
Ta3 0.00149 0.00080 -0.00400
Ta4 -0.06746 -0.06731 -0.03174
Ta5 -0.00841 0.01465 0.00688
Ta6 0.00615 0.00328 -0.01986
Tl1 -0.00027 0.00764 -0.00110
Tl2 -0.00056 0.00684 0.00126

O24 moved by -0.00012 -0.00740 0.01305; energy -118384.208287
O1 -0.00035 0.00165 0.00258
O2 0.00014 -0.00260 0.00337
O3 0.03082 -0.00882 0.02510
O4 0.00016 -0.00015 -0.00059
O5 -0.00113 -0.00266 0.00322
O6 0.00001 0.00206 0.00212
O7 0.00418 -0.00680 0.01118
O8 -0.00524 0.01884 0.00429
O9 -0.00381 -0.00236 0.00190
O10 0.00108 0.00138 -0.00008
O11 -0.00224 -0.00269 -0.00405
O12 0.00261 -0.00464 0.00076
O13 0.00467 0.00574 0.01151
O14 -0.00098 -0.00561 0.00399
O15 0.00006 -0.00398 0.00047
O16 -0.01829 -0.01792 -0.00672
O17 0.00193 -0.00381 -0.00540
O18 -0.00051 0.00219 0.00292
O19 -0.00256 -0.00347 0.01548
O20 -0.00196 0.00547 0.00260
O21 -0.00077 -0.00371 0.00403
O22 -0.00007 0.00669 0.00085
O23 0.00501 0.00077 -0.01117
O24 -0.03123 0.04478 -0.14522
Na1 -0.00092 0.00645 -0.00281
K1 0.00076 0.00022 -0.00408
K2 0.00510 -0.00012 0.00756
Ca1 -0.00128 -0.00130 -0.00612
Ca2 -0.00818 -0.00247 0.01989
Ca3 0.00032 -0.00037 0.00153
Ca4 0.00002 -0.00299 -0.00297
Ca5 -0.00051 0.00180 -0.00446
Ca6 -0.00379 -0.03473 0.02420
Cu1 0.00080 0.00046 0.00837
Ta1 0.00271 0.00500 -0.01640
Ta2 0.00034 -0.00538 -0.00670
Ta3 -0.00506 0.00973 0.00831
Ta4 0.02604 -0.00427 0.05187
Ta5 0.00026 -0.00261 0.00344
Ta6 0.00264 0.00691 -0.00839
Tl1 -0.00056 0.00131 0.00167
Tl2 -0.00029 0.00198 0.00201

O24 moved by 0.00012 0.00740 -0.01305; energy -118384.208315
O1 -0.00070 -0.00128 -0.00186
O2 -0.00065 0.00205 -0.00377
O3 -0.03167 0.01074 -0.02546
O4 0.00018 0.00061 0.00065
O5 0.00179 0.00232 -0.00423
O6 0.00060 -0.00178 -0.00114
O7 -0.00352 0.00692 -0.01184
O8 0.00346 -0.01955 -0.00690
O9 0.00396 0.00218 -0.00218
O10 -0.00045 -0.00150 -0.00059
O11 0.00211 0.00406 0.00409
O12 -0.00345 0.00339 -0.00172
O13 -0.00487 -0.00456 -0.01312
O14 0.00205 0.00459 -0.00547
O15 -0.00106 0.00238 -0.00084
O16 0.01978 0.01743 0.00757
O17 -0.00105 0.00483 0.00787
O18 0.00140 -0.00142 -0.00232
O19 0.00382 0.00336 -0.01597
O20 0.00233 -0.00500 -0.00306
O21 0.00128 0.00298 -0.00395
O22 0.00017 -0.00606 -0.00026
O23 -0.00302 -0.00205 0.01059
O24 0.03120 -0.04041 0.14440
Na1 0.00048 -0.00556 0.00297
K1 -0.00070 0.00007 0.00384
K2 -0.00589 0.00034 -0.00859
Ca1 0.00201 -0.00020 0.00585
Ca2 0.00861 0.00254 -0.02132
Ca3 0.00009 -0.00071 -0.00163
Ca4 -0.00076 0.00165 0.00324
Ca5 0.00036 -0.00193 0.00341
Ca6 0.00265 0.03315 -0.02174
Cu1 0.00148 0.00063 -0.00461
Ta1 -0.00365 -0.00664 0.01815
Ta2 -0.00001 0.00570 0.00848
Ta3 0.00431 -0.01062 -0.00857
Ta4 -0.02879 0.00798 -0.05169
Ta5 -0.00095 0.00027 -0.00542
Ta6 -0.00392 -0.00668 0.00990
Tl1 0.00061 -0.00144 -0.00155
Tl2 0.00037 -0.00279 -0.00114

Na1 moved by 0.01500 0.00000 0.00000; energy -118384.208972
O1 -0.00078 -0.00017 0.00046
O2 -0.00073 0.00194 0.00044
O3 -0.00138 0.00179 -0.00062
O4 0.00290 0.00315 0.00044
O5 -0.00523 -0.00041 -0.00053
O6 -0.00013 0.00093 0.00013
O7 0.00150 -0.00015 0.00014
O8 0.00053 -0.00105 -0.00162
O9 -0.00021 -0.00019 -0.00099
O10 0.00022 -0.00053 -0.00004
O11 -0.00014 0.00090 0.00036
O12 0.00613 0.00211 -0.00503
O13 -0.00088 0.00034 -0.00148
O14 -0.00070 0.00000 0.00031
O15 -0.00471 0.00002 0.00032
O16 -0.00047 0.00085 -0.00164
O17 0.00016 0.00064 0.00128
O18 -0.00030 0.00160 0.00011
O19 0.00616 -0.00011 -0.00092
O20 -0.00017 0.00039 -0.00025
O21 -0.00435 -0.00157 -0.00079
O22 0.00039 0.00017 0.00034
O23 0.00007 -0.00003 -0.00029
O24 0.00201 0.00141 -0.00073
Na1 -0.05698 -0.00223 0.01121
K1 -0.00232 0.00000 0.00032
K2 0.00026 0.00344 -0.00076
Ca1 0.00305 -0.00084 0.00051
Ca2 0.00124 -0.00382 -0.00045
Ca3 0.00070 -0.00423 -0.00036
Ca4 -0.00079 -0.00100 0.00000
Ca5 0.00063 0.00345 0.00480
Ca6 -0.00064 0.00085 0.00049
Cu1 0.00005 0.00294 -0.00413
Ta1 0.00197 -0.01015 -0.00755
Ta2 0.00164 -0.00009 0.00105
Ta3 0.00083 -0.00051 -0.00033
Ta4 -0.00162 -0.00302 0.00631
Ta5 0.00092 0.00169 -0.00085
Ta6 0.05110 0.00137 -0.00106
Tl1 -0.00097 0.00146 0.00244
Tl2 0.00103 -0.00135 -0.00096

Na1 moved by -0.01500 0.00000 0.00000; energy -118384.208975
O1 -0.00026 0.00052 0.00030
O2 0.00068 -0.00249 -0.00122
O3 -0.00020 0.00027 -0.00028
O4 -0.00259 -0.00284 -0.00041
O5 0.00540 0.00013 -0.00068
O6 0.00075 -0.00068 0.00089
O7 -0.00088 0.00034 -0.00089
O8 -0.00237 0.00034 -0.00077
O9 0.00045 0.00000 0.00073
O10 0.00043 0.00046 -0.00061
O11 0.00009 0.00048 -0.00029
O12 -0.00809 -0.00357 0.00455
O13 0.00097 0.00121 0.00039
O14 0.00176 -0.00101 -0.00174
O15 0.00372 -0.00170 -0.00070
O16 0.00220 -0.00160 0.00257
O17 0.00070 0.00041 0.00127
O18 0.00116 -0.00074 0.00052
O19 -0.00491 0.00010 0.00074
O20 0.00049 0.00014 -0.00012
O21 0.00484 0.00084 0.00088
O22 -0.00027 0.00046 0.00024
O23 0.00225 -0.00146 -0.00025
O24 -0.00172 -0.00029 -0.00012
Na1 0.05729 0.00360 -0.01135
K1 0.00238 0.00029 -0.00048
K2 -0.00083 -0.00316 -0.00016
Ca1 -0.00233 -0.00059 -0.00080
Ca2 -0.00155 0.00426 -0.00006
Ca3 -0.00026 0.00318 0.00024
Ca4 0.00006 -0.00038 0.00022
Ca5 -0.00079 -0.00362 -0.00591
Ca6 0.00017 0.00064 0.00078
Cu1 0.00218 -0.00177 0.00796
Ta1 -0.00284 0.00846 0.00916
Ta2 -0.00130 0.00034 0.00046
Ta3 -0.00161 -0.00026 -0.00016
Ta4 -0.00121 0.00602 -0.00588
Ta5 -0.00174 -0.00403 -0.00116
Ta6 -0.05232 -0.00114 0.00269
Tl1 0.00099 -0.00167 -0.00233
Tl2 -0.00094 0.00048 0.00187

Na1 moved by -0.00001 0.01500 0.00000; energy -118384.208854
O1 -0.00197 -0.00130 0.00305
O2 0.00162 0.00747 0.00060
O3 -0.00032 0.00021 0.00099
O4 -0.00269 0.02713 0.00387
O5 0.00244 0.00640 -0.00109
O6 0.00156 -0.00133 0.00180
O7 -0.00043 0.00075 -0.00384
O8 -0.00131 0.00076 0.00016
O9 0.00028 0.00011 0.00022
O10 -0.00062 -0.00171 -0.00068
O11 0.00048 -0.00055 -0.00121
O12 0.00114 0.00437 -0.00212
O13 0.00083 0.00150 0.00152
O14 0.00194 0.00033 -0.00327
O15 -0.00311 0.00163 -0.00031
O16 0.00147 0.00413 0.00033
O17 -0.00087 -0.00194 -0.00218
O18 0.00185 -0.00251 -0.00096
O19 0.00410 0.01402 0.00176
O20 -0.00120 -0.00275 0.00085
O21 0.00136 0.00200 -0.00006
O22 0.00132 -0.00498 0.00110
O23 0.00145 -0.00171 0.00065
O24 0.00247 -0.00119 0.00545
Na1 -0.00336 -0.07376 -0.01629
K1 -0.00015 0.00134 -0.00587
K2 0.00325 0.00532 -0.00115
Ca1 0.00026 -0.00123 -0.00157
Ca2 -0.00488 0.00845 -0.00062
Ca3 -0.00388 0.00514 0.00012
Ca4 -0.00054 0.00124 -0.00022
Ca5 0.00351 -0.00077 0.00383
Ca6 -0.00017 0.00212 0.00083
Cu1 0.00302 -0.00024 -0.00244
Ta1 -0.01229 -0.00402 0.01521
Ta2 0.00010 0.00395 -0.00199
Ta3 -0.00004 0.00139 0.00164
Ta4 -0.00558 -0.00014 -0.00691
Ta5 0.00994 0.01397 -0.00311
Ta6 -0.00244 -0.01251 0.00356
Tl1 0.00162 0.00008 0.00718
Tl2 -0.00021 -0.00120 0.00122

Na1 moved by 0.00001 -0.01500 0.00000; energy -118384.208848
O1 0.00090 0.00165 -0.00226
O2 -0.00218 -0.00809 -0.00103
O3 -0.00127 0.00185 -0.00191
O4 0.00335 -0.02380 -0.00331
O5 -0.00181 -0.00672 0.00003
O6 -0.00092 0.00159 -0.00077
O7 0.00105 -0.00057 0.00310
O8 -0.00052 -0.00148 -0.00254
O9 -0.00004 -0.00030 -0.00051
O10 0.00127 0.00162 0.00003
O11 -0.00053 0.00194 0.00127
O12 -0.00193 -0.00561 0.00108
O13 -0.00075 0.00004 -0.00261
O14 -0.00090 -0.00134 0.00185
O15 0.00209 -0.00320 -0.00007
O16 -0.00019 -0.00482 0.00039
O17 0.00173 0.00298 0.00470
O18 -0.00098 0.00335 0.00158
O19 -0.00267 -0.01539 -0.00292
O20 0.00151 0.00329 -0.00120
O21 -0.00089 -0.00279 0.00013
O22 -0.00121 0.00563 -0.00054
O23 0.00087 0.00021 -0.00119
O24 -0.00224 0.00232 -0.00643
Na1 0.00242 0.07302 0.01697
K1 0.00020 -0.00105 0.00562
K2 -0.00391 -0.00510 0.00024
Ca1 0.00048 -0.00022 0.00131
Ca2 0.00469 -0.00810 0.00008
Ca3 0.00424 -0.00614 -0.00024
Ca4 -0.00019 -0.00261 0.00043
Ca5 -0.00370 0.00066 -0.00490
Ca6 -0.00030 -0.00064 0.00045
Cu1 -0.00083 0.00148 0.00624
Ta1 0.01150 0.00243 -0.01355
Ta2 0.00025 -0.00367 0.00348
Ta3 -0.00073 -0.00216 -0.00209
Ta4 0.00284 0.00327 0.00736
Ta5 -0.01061 -0.01626 0.00110
Ta6 0.00115 0.01274 -0.00195
Tl1 -0.00157 -0.00031 -0.00700
Tl2 0.00030 0.00031 -0.00034

Na1 moved by -0.00012 -0.00740 0.01305; energy -118384.209062
O1 0.00040 0.00179 -0.00044
O2 0.00186 -0.00497 0.00322
O3 -0.00129 0.00330 -0.00331
O4 0.00118 -0.00867 0.00190
O5 -0.00579 -0.00358 0.00722
O6 -0.00069 0.00188 -0.00033
O7 0.00026 -0.00151 -0.00305
O8 -0.00141 -0.00023 -0.00374
O9 -0.00074 -0.00001 -0.00216
O10 0.00057 -0.00014 -0.00133
O11 -0.00004 0.00075 0.00034
O12 -0.00335 -0.00568 0.01039
O13 -0.00083 -0.00007 -0.00402
O14 0.00127 -0.00079 -0.00294
O15 0.00009 -0.00129 0.00201
O16 -0.00076 -0.00253 0.00452
O17 0.00072 0.00125 0.00301
O18 0.00093 -0.00106 -0.00031
O19 0.00011 -0.00300 0.00488
O20 0.00072 0.00148 -0.00022
O21 0.00052 -0.00233 0.00257
O22 -0.00040 0.00202 0.00046
O23 0.00026 0.00169 -0.00105
O24 -0.00217 0.00411 -0.00478
Na1 0.01160 0.02211 -0.03918
K1 0.00033 -0.00547 0.00846
K2 -0.00222 -0.00290 -0.00159
Ca1 0.00028 -0.00258 0.00248
Ca2 0.00214 -0.00382 -0.00311
Ca3 0.00193 -0.00335 -0.00174
Ca4 -0.00015 -0.00095 0.00185
Ca5 0.00281 0.00435 0.00308
Ca6 -0.00056 -0.00078 0.00217
Cu1 -0.00351 -0.00211 0.01298
Ta1 -0.00458 0.01089 0.00776
Ta2 -0.00016 -0.00091 0.00384
Ta3 0.00020 -0.00236 0.00205
Ta4 0.00462 -0.00239 0.00981
Ta5 -0.00428 -0.00774 -0.00264
Ta6 -0.00021 0.00932 -0.02286
Tl1 0.00087 0.00476 0.00238
Tl2 -0.00053 0.00152 0.00151

Na1 moved by 0.00012 0.00740 -0.01305; energy -118384.209068
O1 -0.00147 -0.00145 0.00118
O2 -0.00207 0.00442 -0.00397
O3 -0.00032 -0.00123 0.00240
O4 -0.00078 0.00930 -0.00172
O5 0.00619 0.00332 -0.00845
O6 0.00134 -0.00164 0.00134
O7 0.00034 0.00173 0.00228
O8 -0.00045 -0.00049 0.00135
O9 0.00101 -0.00016 0.00190
O10 0.00007 0.00004 0.00068
O11 -0.00002 0.00064 -0.00026
O12 0.00208 0.00437 -0.01125
O13 0.00091 0.00161 0.00292
O14 -0.00021 -0.00021 0.00149
O15 -0.00108 -0.00030 -0.00238
O16 0.00226 0.00177 -0.00360
O17 0.00015 -0.00019 -0.00045
O18 -0.00007 0.00190 0.00092
O19 0.00115 0.00297 -0.00506
O20 -0.00041 -0.00095 -0.00016
O21 -0.00004 0.00157 -0.00252
O22 0.00051 -0.00138 0.00011
O23 0.00204 -0.00318 0.00053
O24 0.00240 -0.00293 0.00385
Na1 -0.01182 -0.02139 0.03904
K1 -0.00028 0.00590 -0.00882
K2 0.00162 0.00319 0.00064
Ca1 0.00046 0.00113 -0.00272
Ca2 -0.00240 0.00429 0.00254
Ca3 -0.00152 0.00226 0.00164
Ca4 -0.00059 -0.00040 -0.00162
Ca5 -0.00303 -0.00454 -0.00411
Ca6 0.00009 0.00224 -0.00091
Cu1 0.00551 0.00322 -0.00880
Ta1 0.00384 -0.01261 -0.00598
Ta2 0.00051 0.00119 -0.00232
Ta3 -0.00098 0.00156 -0.00254
Ta4 -0.00727 0.00545 -0.00934
Ta5 0.00354 0.00534 0.00066
Ta6 -0.00104 -0.00909 0.02448
Tl1 -0.00082 -0.00492 -0.00226
Tl2 0.00061 -0.00238 -0.00064

K1 moved by 0.01500 0.00000 0.00000; energy -118384.208699
O1 0.00678 0.00537 0.00213
O2 0.00565 -0.00289 0.00254
O3 0.00453 -0.00020 -0.00362
O4 0.00332 0.00042 -0.00175
O5 0.00325 0.00181 -0.00089
O6 0.00389 -0.00189 -0.00171
O7 0.00374 0.00132 0.00093
O8 0.00247 -0.00183 -0.00069
O9 0.00576 0.00166 0.00380
O10 0.00010 0.00050 -0.00080
O11 -0.00001 -0.00007 -0.00063
O12 -0.00040 -0.00079 0.00064
O13 -0.00239 -0.00043 -0.00147
O14 -0.00234 -0.00111 0.00082
O15 -0.00329 0.00048 -0.00050
O16 -0.00071 -0.00084 0.00186
O17 -0.00094 -0.00044 0.00000
O18 -0.00097 0.00170 0.00005
O19 0.00191 0.00055 -0.00054
O20 -0.00196 0.00008 0.00037
O21 -0.00193 -0.00075 -0.00046
O22 0.00142 -0.00035 -0.00009
O23 -0.00086 0.00043 -0.00015
O24 0.00091 0.00057 0.00041
Na1 -0.00258 0.00034 0.00028
K1 -0.09371 -0.00553 -0.00002
K2 -0.00052 0.00014 -0.00042
Ca1 0.03619 -0.00061 -0.00017
Ca2 0.00029 0.00020 -0.00020
Ca3 0.00075 -0.00309 -0.00562
Ca4 -0.00586 -0.00058 0.00011
Ca5 0.00054 0.00692 -0.00020
Ca6 -0.00570 0.00068 0.00033
Cu1 0.00030 0.00007 0.00212
Ta1 0.00222 -0.01267 -0.00018
Ta2 0.01216 -0.00318 0.00170
Ta3 0.01232 0.00167 0.00417
Ta4 0.00216 0.00756 -0.00922
Ta5 0.00221 0.00385 0.00959
Ta6 0.01107 0.00154 -0.00305
Tl1 0.00006 -0.00022 0.00011
Tl2 0.00015 -0.00040 0.00050

K1 moved by -0.01500 0.00000 0.00000; energy -118384.208698
O1 -0.00730 -0.00450 -0.00112
O2 -0.00565 0.00191 -0.00266
O3 -0.00557 0.00215 0.00225
O4 -0.00293 0.00007 0.00184
O5 -0.00309 -0.00250 0.00020
O6 -0.00376 0.00264 0.00289
O7 -0.00307 -0.00118 -0.00167
O8 -0.00425 0.00114 -0.00175
O9 -0.00609 -0.00214 -0.00462
O10 0.00054 -0.00059 0.00015
O11 -0.00005 0.00147 0.00071
O12 -0.00041 -0.00048 -0.00168
O13 0.00248 0.00194 0.00040
O14 0.00340 0.00014 -0.00222
O15 0.00231 -0.00209 0.00009
O16 0.00199 0.00019 -0.00120
O17 0.00180 0.00148 0.00253
O18 0.00182 -0.00082 0.00058
O19 -0.00067 -0.00068 0.00033
O20 0.00228 0.00045 -0.00073
O21 0.00242 0.00000 0.00053
O22 -0.00129 0.00097 0.00066
O23 0.00320 -0.00193 -0.00038
O24 -0.00062 0.00056 -0.00128
Na1 0.00212 0.00069 -0.00019
K1 0.09373 0.00605 -0.00026
K2 -0.00007 0.00016 -0.00050
Ca1 -0.03547 -0.00081 -0.00010
Ca2 -0.00057 0.00027 -0.00032
Ca3 -0.00029 0.00202 0.00552
Ca4 0.00513 -0.00092 0.00009
Ca5 -0.00068 -0.00710 -0.00086
Ca6 0.00523 0.00085 0.00104
Cu1 0.00191 0.00109 0.00172
Ta1 -0.00308 0.01092 0.00184
Ta2 -0.01183 0.00350 -0.00016
Ta3 -0.01315 -0.00245 -0.00476
Ta4 -0.00504 -0.00448 0.00956
Ta5 -0.00301 -0.00616 -0.01155
Ta6 -0.01240 -0.00136 0.00473
Tl1 -0.00002 0.00002 0.00002
Tl2 -0.00006 -0.00047 0.00039

K1 moved by -0.00001 0.01500 0.00000; energy -118384.208877
O1 0.00754 0.00922 0.00179
O2 -0.00399 0.00563 -0.00168
O3 -0.00331 0.00613 0.00059
O4 0.00070 0.00350 -0.00211
O5 0.00286 0.00535 -0.00112
O6 -0.00422 0.00723 0.00283
O7 0.00244 -0.00560 -0.00254
O8 -0.00263 0.00119 0.00314
O9 0.00251 0.00367 0.00155
O10 0.00005 -0.00466 0.00032
O11 -0.00008 -0.00045 -0.00196
O12 0.00132 -0.00109 0.00249
O13 0.00029 0.00069 0.00195
O14 0.00159 -0.00107 -0.00302
O15 -0.00191 0.00319 0.00014
O16 -0.00020 -0.00111 0.00326
O17 -0.00058 -0.00072 -0.00191
O18 0.00196 -0.00597 0.00029
O19 0.00147 -0.00415 0.00152
O20 0.00073 -0.00106 -0.00186
O21 0.00064 -0.00168 0.00149
O22 -0.00107 -0.00129 -0.00283
O23 -0.00004 0.00097 -0.00076
O24 0.00043 0.00219 0.00056
Na1 -0.00037 0.00171 -0.00576
K1 -0.00580 -0.07021 -0.01031
K2 -0.00026 0.00090 -0.00047
Ca1 0.00026 -0.00953 0.00000
Ca2 -0.00018 0.00226 -0.00074
Ca3 -0.00242 -0.00066 0.00550
Ca4 0.00043 0.01926 0.00138
Ca5 0.00646 0.01034 -0.00036
Ca6 -0.00100 0.00094 0.01077
Cu1 -0.00012 0.00077 -0.00019
Ta1 -0.01235 0.01676 -0.00119
Ta2 -0.00394 0.01052 -0.00072
Ta3 0.00305 -0.00026 0.00589
Ta4 0.00434 -0.00343 -0.00862
Ta5 0.00508 -0.00157 0.01103
Ta6 0.00017 -0.00006 -0.00896
Tl1 0.00017 0.00162 0.00078
Tl2 -0.00006 0.00052 -0.00009

K1 moved by 0.00001 -0.01500 0.00000; energy -118384.208875
O1 -0.00805 -0.00851 -0.00082
O2 0.00376 -0.00645 0.00140
O3 0.00170 -0.00402 -0.00150
O4 -0.00033 -0.00301 0.00218
O5 -0.00244 -0.00579 0.00025
O6 0.00429 -0.00653 -0.00167
O7 -0.00178 0.00560 0.00178
O8 0.00083 -0.00166 -0.00568
O9 -0.00236 -0.00387 -0.00190
O10 0.00064 0.00460 -0.00097
O11 0.00004 0.00182 0.00202
O12 -0.00212 -0.00019 -0.00350
O13 -0.00021 0.00086 -0.00303
O14 -0.00057 0.00004 0.00164
O15 0.00091 -0.00479 -0.00051
O16 0.00147 0.00046 -0.00260
O17 0.00142 0.00176 0.00443
O18 -0.00115 0.00685 0.00035
O19 -0.00028 0.00406 -0.00175
O20 -0.00042 0.00160 0.00150
O21 -0.00017 0.00089 -0.00144
O22 0.00116 0.00192 0.00335
O23 0.00236 -0.00246 0.00021
O24 -0.00015 -0.00106 -0.00145
Na1 -0.00008 -0.00069 0.00595
K1 0.00567 0.06992 0.00959
K2 -0.00033 -0.00061 -0.00044
Ca1 0.00049 0.00809 -0.00026
Ca2 -0.00009 -0.00179 0.00024
Ca3 0.00282 -0.00046 -0.00561
Ca4 -0.00116 -0.02026 -0.00114
Ca5 -0.00679 -0.01062 -0.00070
Ca6 0.00053 0.00063 -0.00953
Cu1 0.00231 0.00041 0.00400
Ta1 0.01186 -0.01865 0.00288
Ta2 0.00428 -0.01032 0.00226
Ta3 -0.00380 -0.00043 -0.00634
Ta4 -0.00713 0.00636 0.00905
Ta5 -0.00572 -0.00086 -0.01300
Ta6 -0.00146 0.00033 0.01053
Tl1 -0.00013 -0.00181 -0.00066
Tl2 0.00015 -0.00140 0.00097

K1 moved by -0.00012 -0.00740 0.01305; energy -118384.209011
O1 -0.00264 -0.00289 0.00385
O2 0.00582 -0.00411 0.00598
O3 -0.00418 -0.00024 0.00472
O4 -0.00282 -0.00447 -0.00480
O5 -0.00342 -0.00456 0.00362
O6 0.00103 -0.00218 0.00299
O7 0.00110 -0.00005 0.00447
O8 0.00003 0.00176 -0.00316
O9 0.00468 -0.00020 0.00613
O10 -0.00002 0.00148 0.00004
O11 0.00063 -0.00117 -0.00227
O12 -0.00223 0.00051 -0.00450
O13 0.00143 0.00292 0.00104
O14 -0.00116 -0.00243 0.00291
O15 -0.00027 -0.00252 -0.00177
O16 0.00246 0.00252 -0.00485
O17 -0.00009 -0.00138 -0.00139
O18 -0.00040 0.00325 0.00099
O19 -0.00054 0.00320 -0.00008
O20 -0.00070 -0.00025 0.00096
O21 0.00066 0.00179 -0.00048
O22 0.00040 -0.00143 0.00087
O23 0.00180 -0.00126 -0.00193
O24 0.00095 0.00106 -0.00414
Na1 0.00022 -0.00515 0.00885
K1 0.00360 0.02642 -0.04477
K2 -0.00031 -0.00028 0.00039
Ca1 0.00041 0.00344 -0.00798
Ca2 -0.00007 -0.00027 0.00174
Ca3 -0.00299 0.00420 0.00317
Ca4 -0.00086 -0.00979 -0.00507
Ca5 -0.00341 -0.00557 -0.00392
Ca6 -0.00066 0.00947 0.00764
Cu1 0.00295 -0.00066 0.00484
Ta1 0.00540 -0.01187 -0.00602
Ta2 0.00233 -0.00305 -0.00264
Ta3 0.00132 0.00601 0.00358
Ta4 -0.01268 -0.00417 0.01407
Ta5 0.00600 0.00945 0.00124
Ta6 -0.00401 -0.00460 0.01267
Tl1 0.00005 -0.00195 0.00194
Tl2 0.00014 -0.00100 0.00112

K1 moved by 0.00012 0.00740 -0.01305; energy -118384.209017
O1 0.00152 0.00319 -0.00305
O2 -0.00590 0.00323 -0.00622
O3 0.00286 0.00228 -0.00585
O4 0.00315 0.00488 0.00496
O5 0.00354 0.00392 -0.00434
O6 -0.00042 0.00245 -0.00196
O7 -0.00046 0.00019 -0.00520
O8 -0.00179 -0.00218 0.00049
O9 -0.00464 -0.00012 -0.00649
O10 0.00068 -0.00154 -0.00071
O11 -0.00067 0.00254 0.00233
O12 0.00146 -0.00180 0.00349
O13 -0.00137 -0.00138 -0.00217
O14 0.00220 0.00142 -0.00431
O15 -0.00072 0.00090 0.00140
O16 -0.00121 -0.00317 0.00551
O17 0.00093 0.00241 0.00392
O18 0.00123 -0.00236 -0.00036
O19 0.00173 -0.00328 -0.00011
O20 0.00100 0.00078 -0.00130
O21 -0.00018 -0.00256 0.00055
O22 -0.00028 0.00205 -0.00028
O23 0.00051 -0.00020 0.00138
O24 -0.00072 0.00007 0.00331
Na1 -0.00066 0.00603 -0.00854
K1 -0.00382 -0.02547 0.04455
K2 -0.00028 0.00057 -0.00131
Ca1 0.00034 -0.00487 0.00772
Ca2 -0.00020 0.00072 -0.00227
Ca3 0.00339 -0.00524 -0.00332
Ca4 0.00012 0.00839 0.00537
Ca5 0.00320 0.00543 0.00281
Ca6 0.00019 -0.00808 -0.00636
Cu1 -0.00076 0.00186 -0.00105
Ta1 -0.00609 0.01020 0.00759
Ta2 -0.00194 0.00322 0.00420
Ta3 -0.00207 -0.00674 -0.00401
Ta4 0.01014 0.00724 -0.01381
Ta5 -0.00667 -0.01172 -0.00334
Ta6 0.00269 0.00484 -0.01111
Tl1 -0.00001 0.00177 -0.00180
Tl2 -0.00006 0.00014 -0.00022

K2 moved by 0.01500 0.00000 0.00000; energy -118384.208666
O1 -0.00250 -0.00002 0.00088
O2 -0.00235 -0.00088 -0.00098
O3 -0.00311 0.00147 -0.00035
O4 0.00011 0.00108 -0.00041
O5 0.00138 0.00046 -0.00109
O6 0.00147 -0.00035 0.00023
O7 0.00026 0.00006 0.00050
O8 -0.00148 -0.00104 -0.00141
O9 0.00135 -0.00010 0.00076
O10 0.00304 0.00026 -0.00185
O11 0.00348 -0.00127 0.00044
O12 0.00291 0.00025 0.00090
O13 -0.00099 -0.00011 -0.00159
O14 -0.00103 -0.00112 0.00081
O15 -0.00187 0.00060 -0.00033
O16 -0.00200 -0.00056 0.00166
O17 -0.00216 -0.00026 0.00035
O18 -0.00229 0.00180 0.00010
O19 0.00341 0.00186 -0.00072
O20 0.00340 0.00154 -0.00044
O21 0.00660 -0.00315 0.00347
O22 0.00226 -0.00016 -0.00125
O23 0.01102 -0.00072 -0.00763
O24 0.00852 -0.00019 0.00584
Na1 0.00031 0.00408 -0.00011
K1 -0.00020 0.00019 -0.00011
K2 -0.09773 0.00384 -0.00226
Ca1 0.00079 -0.00070 -0.00025
Ca2 0.03483 0.00000 -0.00033
Ca3 -0.00382 -0.00024 0.00013
Ca4 -0.00016 -0.00297 -0.00422
Ca5 -0.00448 -0.00009 -0.00036
Ca6 0.00020 -0.00347 0.00692
Cu1 -0.00069 0.00252 0.00300
Ta1 0.01142 0.00094 -0.00310
Ta2 0.00243 0.00395 0.00954
Ta3 0.00258 0.00697 -0.01020
Ta4 0.01228 0.00365 0.00234
Ta5 0.00980 -0.00470 -0.00034
Ta6 0.00290 -0.01295 0.00105
Tl1 0.00008 -0.00017 0.00004
Tl2 0.00004 -0.00030 0.00039

K2 moved by -0.01500 0.00000 0.00000; energy -118384.208674
O1 0.00143 0.00036 -0.00012
O2 0.00179 0.00029 0.00054
O3 0.00151 0.00060 -0.00055
O4 0.00024 -0.00062 0.00046
O5 -0.00073 -0.00081 0.00005
O6 -0.00086 0.00061 0.00078
O7 0.00035 0.00012 -0.00125
O8 -0.00035 0.00031 -0.00099
O9 -0.00112 -0.00009 -0.00103
O10 -0.00243 -0.00037 0.00116
O11 -0.00359 0.00263 -0.00033
O12 -0.00377 -0.00150 -0.00194
O13 0.00107 0.00165 0.00051
O14 0.00208 0.00012 -0.00223
O15 0.00087 -0.00221 -0.00005
O16 0.00326 -0.00012 -0.00102
O17 0.00300 0.00133 0.00218
O18 0.00313 -0.00093 0.00056
O19 -0.00172 -0.00171 0.00012
O20 -0.00347 -0.00134 -0.00005
O21 -0.00668 0.00278 -0.00381
O22 -0.00178 0.00043 0.00171
O23 -0.00947 -0.00073 0.00785
O24 -0.00748 0.00147 -0.00602
Na1 -0.00078 -0.00307 0.00025
K1 0.00025 0.00013 -0.00010
K2 0.09738 -0.00369 0.00084
Ca1 -0.00004 -0.00073 -0.00001
Ca2 -0.03510 0.00042 -0.00026
Ca3 0.00422 -0.00077 -0.00024
Ca4 -0.00061 0.00158 0.00441
Ca5 0.00428 -0.00011 -0.00062
Ca6 -0.00073 0.00494 -0.00562
Cu1 0.00284 -0.00136 0.00079
Ta1 -0.01214 -0.00253 0.00472
Ta2 -0.00199 -0.00372 -0.00808
Ta3 -0.00327 -0.00780 0.00981
Ta4 -0.01503 -0.00058 -0.00180
Ta5 -0.01049 0.00228 -0.00172
Ta6 -0.00409 0.01331 0.00055
Tl1 -0.00004 -0.00003 0.00009
Tl2 0.00005 -0.00057 0.00050

K2 moved by -0.00001 0.01500 0.00000; energy -118384.208931
O1 0.00000 -0.00125 -0.00145
O2 0.00030 -0.00127 0.00113
O3 -0.00163 0.00252 -0.00050
O4 -0.00033 -0.00371 0.00102
O5 0.00111 -0.00377 0.00167
O6 -0.00070 -0.00129 -0.00216
O7 0.00110 -0.00092 0.00237
O8 -0.00178 -0.00011 -0.00234
O9 0.00028 0.00060 0.00200
O10 0.00084 0.00325 -0.00329
O11 -0.00319 -0.00046 0.00603
O12 0.00065 0.00123 -0.00053
O13 -0.00098 -0.00009 -0.00343
O14 -0.00026 -0.00182 0.00218
O15 0.00131 -0.00711 -0.00019
O16 0.00227 -0.00002 -0.00236
O17 0.00067 -0.00017 0.00359
O18 -0.00106 0.00431 0.00016
O19 0.00317 0.00549 -0.00157
O20 0.00323 0.00548 -0.00106
O21 -0.00385 0.00635 -0.00199
O22 -0.00113 0.00448 0.00175
O23 -0.00147 0.00375 0.00038
O24 0.00228 0.00371 0.00111
Na1 0.00311 0.00574 -0.00045
K1 0.00002 0.00091 -0.00017
K2 0.00369 -0.06291 0.00503
Ca1 0.00037 0.00106 -0.00074
Ca2 -0.00020 -0.00831 0.00005
Ca3 0.00117 0.01477 0.00125
Ca4 -0.00251 -0.00049 0.00549
Ca5 -0.00036 0.00065 -0.00894
Ca6 -0.00413 0.00118 -0.00598
Cu1 0.00326 0.00259 0.00757
Ta1 0.00111 -0.00144 -0.00658
Ta2 0.00489 -0.00021 0.01259
Ta3 0.00720 -0.00303 -0.01121
Ta4 0.00109 -0.00101 0.00437
Ta5 -0.00454 0.00975 -0.00267
Ta6 -0.01491 0.01859 -0.00361
Tl1 0.00009 0.00133 -0.00045
Tl2 -0.00019 0.00162 0.00197

K2 moved by 0.00001 -0.01500 0.00000; energy -118384.208927
O1 -0.00106 0.00158 0.00221
O2 -0.00083 0.00071 -0.00154
O3 0.00005 -0.00047 -0.00039
O4 0.00064 0.00415 -0.00097
O5 -0.00040 0.00339 -0.00268
O6 0.00136 0.00155 0.00322
O7 -0.00049 0.00111 -0.00314
O8 -0.00008 -0.00057 -0.00003
O9 -0.00004 -0.00081 -0.00226
O10 -0.00022 -0.00337 0.00262
O11 0.00313 0.00167 -0.00590
O12 -0.00160 -0.00186 -0.00033
O13 0.00108 0.00164 0.00236
O14 0.00131 0.00082 -0.00360
O15 -0.00227 0.00551 -0.00020
O16 -0.00096 -0.00059 0.00299
O17 0.00019 0.00120 -0.00106
O18 0.00191 -0.00346 0.00046
O19 -0.00173 -0.00556 0.00118
O20 -0.00329 -0.00527 0.00055
O21 0.00407 -0.00693 0.00190
O22 0.00170 -0.00427 -0.00130
O23 0.00390 -0.00529 -0.00097
O24 -0.00201 -0.00259 -0.00197
Na1 -0.00349 -0.00468 0.00058
K1 0.00004 -0.00059 -0.00005
K2 -0.00396 0.06314 -0.00553
Ca1 0.00036 -0.00249 0.00045
Ca2 -0.00010 0.00880 -0.00055
Ca3 -0.00077 -0.01614 -0.00140
Ca4 0.00179 -0.00087 -0.00529
Ca5 0.00017 -0.00085 0.00784
Ca6 0.00368 0.00037 0.00727
Cu1 -0.00103 -0.00140 -0.00365
Ta1 -0.00189 -0.00024 0.00830
Ta2 -0.00460 0.00052 -0.01114
Ta3 -0.00802 0.00238 0.01077
Ta4 -0.00392 0.00393 -0.00400
Ta5 0.00385 -0.01207 0.00062
Ta6 0.01330 -0.01807 0.00517
Tl1 -0.00005 -0.00153 0.00059
Tl2 0.00028 -0.00248 -0.00108

K2 moved by -0.00012 -0.00740 0.01305; energy -118384.208894
O1 -0.00131 -0.00027 0.00144
O2 0.00034 0.00201 -0.00058
O3 -0.00029 0.00039 -0.00246
O4 -0.00019 0.00119 0.00041
O5 -0.00090 0.00311 -0.00069
O6 0.00058 -0.00138 0.00112
O7 -0.00056 0.00217 -0.00535
O8 0.00016 -0.00210 -0.00302
O9 0.00084 0.00077 -0.00472
O10 -0.00255 -0.00472 -0.00496
O11 0.00202 0.00501 -0.00252
O12 0.00105 -0.00162 0.00409
O13 -0.00103 -0.00134 -0.00327
O14 0.00254 0.00258 -0.00637
O15 -0.00135 0.00192 0.00054
O16 -0.00093 -0.00267 0.00405
O17 0.00142 0.00261 0.00289
O18 0.00104 -0.00186 -0.00115
O19 -0.00191 -0.00409 0.00368
O20 -0.00117 -0.00242 0.00367
O21 0.00683 -0.00468 0.00718
O22 0.00049 -0.00186 0.00308
O23 -0.00698 -0.00279 0.00828
O24 0.00715 -0.00111 0.00689
Na1 -0.00211 -0.00270 -0.00112
K1 0.00007 -0.00022 0.00077
K2 -0.00252 0.03549 -0.05718
Ca1 0.00032 -0.00108 0.00208
Ca2 -0.00063 0.00433 -0.00812
Ca3 -0.00027 -0.00699 -0.00456
Ca4 -0.00276 0.00336 0.00262
Ca5 0.00089 -0.00805 0.01327
Ca6 0.00693 -0.00548 0.01045
Cu1 0.00096 0.00415 0.00218
Ta1 -0.00537 -0.00502 0.01240
Ta2 0.00536 0.00950 0.00201
Ta3 -0.01320 -0.00869 0.01616
Ta4 -0.00108 0.01008 0.00467
Ta5 0.00162 -0.00394 -0.00435
Ta6 0.00627 -0.01209 -0.00570
Tl1 0.00011 -0.00020 0.00061
Tl2 0.00011 -0.00131 0.00163

K2 moved by 0.00012 0.00740 -0.01305; energy -118384.208906
O1 0.00026 0.00061 -0.00069
O2 -0.00089 -0.00259 0.00014
O3 -0.00129 0.00164 0.00157
O4 0.00052 -0.00076 -0.00035
O5 0.00161 -0.00351 -0.00038
O6 0.00005 0.00163 -0.00012
O7 0.00114 -0.00197 0.00459
O8 -0.00201 0.00140 0.00065
O9 -0.00055 -0.00095 0.00441
O10 0.00321 0.00470 0.00425
O11 -0.00214 -0.00376 0.00276
O12 -0.00189 0.00036 -0.00513
O13 0.00113 0.00289 0.00220
O14 -0.00146 -0.00357 0.00495
O15 0.00037 -0.00354 -0.00093
O16 0.00221 0.00204 -0.00340
O17 -0.00055 -0.00156 -0.00031
O18 -0.00020 0.00275 0.00177
O19 0.00373 0.00427 -0.00432
O20 0.00150 0.00296 -0.00406
O21 -0.00692 0.00426 -0.00741
O22 -0.00035 0.00245 -0.00252
O23 0.00886 0.00132 -0.00849
O24 -0.00655 0.00236 -0.00758
Na1 0.00167 0.00370 0.00129
K1 -0.00001 0.00055 -0.00097
K2 0.00232 -0.03581 0.05624
Ca1 0.00041 -0.00034 -0.00234
Ca2 0.00033 -0.00387 0.00763
Ca3 0.00068 0.00593 0.00438
Ca4 0.00203 -0.00477 -0.00238
Ca5 -0.00109 0.00804 -0.01458
Ca6 -0.00725 0.00689 -0.00907
Cu1 0.00123 -0.00298 0.00161
Ta1 0.00464 0.00337 -0.01070
Ta2 -0.00503 -0.00931 -0.00043
Ta3 0.01214 0.00778 -0.01644
Ta4 -0.00174 -0.00707 -0.00430
Ta5 -0.00236 0.00166 0.00228
Ta6 -0.00766 0.01238 0.00744
Tl1 -0.00006 0.00000 -0.00048
Tl2 -0.00002 0.00043 -0.00075

Ca1 moved by 0.01500 0.00000 0.00000; energy -118384.208440
O1 0.01579 -0.00445 0.00104
O2 0.01660 0.00076 -0.00395
O3 0.02248 0.00623 0.01049
O4 -0.00366 -0.00076 0.00131
O5 0.02605 -0.00546 0.00007
O6 0.02308 0.00164 0.00582
O7 -0.00390 -0.00035 -0.00215
O8 -0.00436 0.00151 -0.00130
O9 0.02502 -0.00041 -0.00202
O10 0.00110 -0.00148 0.00067
O11 0.00036 0.00214 0.00126
O12 -0.00029 -0.00017 -0.00302
O13 0.00836 0.00649 0.00180
O14 0.00746 -0.00051 -0.00464
O15 0.00724 -0.00403 0.00165
O16 0.00410 0.00191 -0.00462
O17 0.00393 0.00311 0.00517
O18 0.00378 -0.00349 0.00075
O19 -0.00200 -0.00132 0.00061
O20 0.00581 0.00116 -0.00087
O21 0.00577 -0.00009 0.00143
O22 -0.00278 0.00154 0.00112
O23 0.00663 -0.00305 -0.00191
O24 -0.00172 0.00068 -0.00228
Na1 0.00247 0.00038 -0.00005
K1 0.03586 0.00007 0.00021
K2 0.00012 0.00015 -0.00051
Ca1 -0.12854 0.00546 -0.01964
Ca2 -0.00077 0.00033 -0.00028
Ca3 0.00287 0.00333 0.00920
Ca4 0.00689 -0.00050 0.00040
Ca5 0.00308 -0.01034 -0.00112
Ca6 0.00711 0.00129 0.00059
Cu1 0.00232 0.00093 0.00177
Ta1 0.00156 0.01907 0.00527
Ta2 -0.03297 0.00858 -0.00175
Ta3 -0.03331 -0.00450 -0.00999
Ta4 -0.00145 -0.01449 0.02042
Ta5 0.00128 -0.00688 -0.02148
Ta6 -0.03122 -0.00391 0.01008
Tl1 0.00012 0.00006 0.00004
Tl2 -0.00030 -0.00065 0.00048

Ca1 moved by -0.01500 0.00000 0.00000; energy -118384.208428
O1 -0.01765 0.00573 0.00021
O2 -0.01787 -0.00219 0.00406
O3 -0.02494 -0.00446 -0.01272
O4 0.00397 0.00119 -0.00131
O5 -0.02464 0.00435 -0.00031
O6 -0.02164 -0.00036 -0.00446
O7 0.00450 0.00059 0.00141
O8 0.00249 -0.00227 -0.00102
O9 -0.02392 -0.00032 0.00080
O10 -0.00044 0.00140 -0.00133
O11 -0.00041 -0.00076 -0.00121
O12 -0.00051 -0.00111 0.00200
O13 -0.00836 -0.00480 -0.00295
O14 -0.00644 -0.00053 0.00316
O15 -0.00829 0.00241 -0.00192
O16 -0.00283 -0.00256 0.00527
O17 -0.00307 -0.00206 -0.00264
O18 -0.00294 0.00436 -0.00011
O19 0.00321 0.00119 -0.00082
O20 -0.00551 -0.00067 0.00050
O21 -0.00529 -0.00064 -0.00139
O22 0.00288 -0.00092 -0.00053
O23 -0.00431 0.00154 0.00141
O24 0.00197 0.00044 0.00140
Na1 -0.00292 0.00059 0.00022
K1 -0.03580 0.00024 -0.00042
K2 -0.00071 0.00014 -0.00042
Ca1 0.12950 -0.00641 0.01946
Ca2 0.00049 0.00014 -0.00024
Ca3 -0.00253 -0.00438 -0.00926
Ca4 -0.00763 -0.00080 -0.00017
Ca5 -0.00334 0.01010 0.00005
Ca6 -0.00758 0.00017 0.00060
Cu1 -0.00015 0.00024 0.00204
Ta1 -0.00222 -0.02082 -0.00358
Ta2 0.03330 -0.00871 0.00313
Ta3 0.03246 0.00384 0.00980
Ta4 -0.00117 0.01758 -0.02007
Ta5 -0.00186 0.00457 0.01954
Ta6 0.02988 0.00439 -0.00866
Tl1 -0.00007 -0.00026 0.00009
Tl2 0.00037 -0.00023 0.00041

Ca1 moved by -0.00001 0.01500 0.00000; energy -118384.208131
O1 -0.00625 0.01656 -0.00342
O2 0.00440 0.00689 -0.00610
O3 0.00219 0.01667 0.00400
O4 0.00263 0.00530 -0.00174
O5 -0.01081 0.01676 -0.00160
O6 0.01202 0.01469 0.00481
O7 -0.00157 -0.00220 -0.00330
O8 -0.00027 0.00084 0.00348
O9 -0.00674 0.00863 0.00002
O10 -0.00447 -0.01241 0.00212
O11 0.00269 -0.00355 -0.00593
O12 0.00342 -0.00217 0.00649
O13 0.00701 -0.00650 0.01719
O14 -0.00151 -0.01312 -0.01154
O15 -0.00386 0.01373 -0.00158
O16 -0.00120 -0.00134 0.00785
O17 -0.00322 -0.00308 -0.00858
O18 0.00625 -0.01712 0.00080
O19 -0.00158 -0.00621 0.00231
O20 0.00217 -0.00413 -0.00772
O21 0.00048 -0.00578 0.00320
O22 0.00017 -0.00269 -0.00421
O23 -0.00110 0.00428 -0.00275
O24 0.00192 0.00271 0.00013
Na1 -0.00036 -0.00001 -0.00234
K1 0.00010 -0.00865 -0.00033
K2 -0.00027 0.00193 0.00013
Ca1 0.00611 -0.16913 -0.01497
Ca2 -0.00025 0.00492 -0.00003
Ca3 0.00329 -0.00220 0.01118
Ca4 0.00142 0.00590 -0.00146
Ca5 -0.00841 0.01730 -0.00006
Ca6 -0.00206 0.00075 0.00471
Cu1 0.00091 0.00055 -0.00005
Ta1 0.01319 0.03476 0.00133
Ta2 -0.00678 0.08669 0.00578
Ta3 0.00516 0.00478 0.04325
Ta4 -0.01356 -0.01353 -0.02002
Ta5 -0.00428 -0.00440 0.02839
Ta6 0.00256 0.00801 -0.04793
Tl1 0.00017 0.00153 0.00059
Tl2 0.00025 0.00406 -0.00200

Ca1 moved by 0.00001 -0.01500 0.00000; energy -118384.208167
O1 0.00429 -0.01520 0.00473
O2 -0.00570 -0.00840 0.00627
O3 -0.00385 -0.01440 -0.00514
O4 -0.00229 -0.00483 0.00179
O5 0.01210 -0.01774 0.00135
O6 -0.01025 -0.01297 -0.00333
O7 0.00221 0.00235 0.00258
O8 -0.00158 -0.00149 -0.00582
O9 0.00721 -0.00905 -0.00072
O10 0.00505 0.01228 -0.00275
O11 -0.00273 0.00487 0.00593
O12 -0.00421 0.00089 -0.00747
O13 -0.00683 0.00836 -0.01812
O14 0.00257 0.01224 0.01039
O15 0.00285 -0.01529 0.00126
O16 0.00249 0.00072 -0.00721
O17 0.00405 0.00407 0.01106
O18 -0.00535 0.01790 -0.00017
O19 0.00279 0.00604 -0.00254
O20 -0.00185 0.00464 0.00730
O21 0.00001 0.00498 -0.00321
O22 -0.00007 0.00333 0.00478
O23 0.00344 -0.00576 0.00215
O24 -0.00167 -0.00154 -0.00105
Na1 -0.00010 0.00099 0.00249
K1 -0.00004 0.00897 0.00010
K2 -0.00031 -0.00163 -0.00103
Ca1 -0.00585 0.16485 0.01202
Ca2 -0.00005 -0.00444 -0.00045
Ca3 -0.00287 0.00108 -0.01124
Ca4 -0.00214 -0.00726 0.00169
Ca5 0.00843 -0.01762 -0.00098
Ca6 0.00159 0.00081 -0.00341
Cu1 0.00128 0.00061 0.00387
Ta1 -0.01424 -0.03655 0.00049
Ta2 0.00723 -0.08446 -0.00409
Ta3 -0.00579 -0.00509 -0.04386
Ta4 0.01065 0.01606 0.02048
Ta5 0.00355 0.00197 -0.03029
Ta6 -0.00377 -0.00766 0.04988
Tl1 -0.00013 -0.00172 -0.00047
Tl2 -0.00016 -0.00493 0.00284

Ca1 moved by -0.00012 -0.00740 0.01305; energy -118384.208269
O1 -0.00029 -0.00677 0.00926
O2 -0.00542 -0.00351 0.01819
O3 0.00854 0.00203 0.01598
O4 -0.00006 -0.00332 -0.00214
O5 0.01684 -0.01311 0.01174
O6 -0.00092 -0.00669 0.00944
O7 0.00358 -0.00192 0.00640
O8 -0.00465 0.00335 -0.00188
O9 -0.00680 -0.00505 0.01268
O10 0.00258 0.00465 -0.00026
O11 0.00238 -0.00334 -0.00533
O12 -0.00634 0.00306 -0.01105
O13 -0.00192 0.01946 -0.00258
O14 -0.00310 -0.00490 0.01222
O15 0.00575 -0.00976 -0.01648
O16 0.00591 0.00762 -0.01497
O17 -0.00106 -0.00508 -0.00433
O18 -0.00318 0.00951 0.00224
O19 0.00130 0.00488 -0.00072
O20 -0.00169 -0.00092 0.00393
O21 0.00190 0.00838 -0.00061
O22 0.00178 -0.00156 0.00085
O23 0.00158 -0.00086 -0.00665
O24 -0.00313 0.00115 -0.00581
Na1 0.00039 -0.00051 0.00317
K1 -0.00033 0.00463 -0.00779
K2 -0.00040 -0.00126 0.00117
Ca1 -0.01833 0.07188 -0.13389
Ca2 -0.00005 -0.00188 0.00399
Ca3 0.00514 0.00864 0.00507
Ca4 -0.00141 -0.00342 -0.00204
Ca5 0.00379 -0.00892 -0.00804
Ca6 -0.00011 0.00507 0.00225
Cu1 0.00190 -0.00128 0.00463
Ta1 -0.00570 -0.02615 -0.01659
Ta2 0.00200 -0.03293 -0.02371
Ta3 0.00091 0.03577 0.02661
Ta4 0.01752 -0.01787 0.03813
Ta5 -0.01066 0.01814 0.00137
Ta6 -0.00768 -0.04264 0.06895
Tl1 -0.00015 -0.00138 0.00198
Tl2 -0.00043 -0.00319 0.00468

Ca1 moved by 0.00012 0.00740 -0.01305; energy -118384.208278
O1 -0.00079 0.00711 -0.00828
O2 0.00396 0.00180 -0.01785
O3 -0.01099 -0.00018 -0.01795
O4 0.00038 0.00371 0.00221
O5 -0.01488 0.01146 -0.01145
O6 0.00153 0.00719 -0.00841
O7 -0.00295 0.00210 -0.00713
O8 0.00284 -0.00406 -0.00054
O9 0.00733 0.00449 -0.01336
O10 -0.00192 -0.00465 -0.00045
O11 -0.00243 0.00471 0.00538
O12 0.00550 -0.00433 0.01001
O13 0.00194 -0.01782 0.00113
O14 0.00412 0.00384 -0.01361
O15 -0.00664 0.00791 0.01600
O16 -0.00459 -0.00823 0.01557
O17 0.00193 0.00613 0.00690
O18 0.00400 -0.00856 -0.00162
O19 -0.00010 -0.00500 0.00052
O20 0.00199 0.00148 -0.00425
O21 -0.00141 -0.00908 0.00067
O22 -0.00167 0.00220 -0.00022
O23 0.00075 -0.00055 0.00614
O24 0.00340 0.00002 0.00492
Na1 -0.00083 0.00149 -0.00301
K1 0.00038 -0.00428 0.00758
K2 -0.00017 0.00153 -0.00210
Ca1 0.01947 -0.06926 0.13229
Ca2 -0.00025 0.00230 -0.00453
Ca3 -0.00469 -0.00962 -0.00526
Ca4 0.00066 0.00198 0.00231
Ca5 -0.00395 0.00874 0.00691
Ca6 -0.00037 -0.00358 -0.00099
Cu1 0.00030 0.00245 -0.00080
Ta1 0.00491 0.02440 0.01815
Ta2 -0.00149 0.03288 0.02571
Ta3 -0.00156 -0.03689 -0.02709
Ta4 -0.02077 0.02091 -0.03813
Ta5 0.00984 -0.02027 -0.00375
Ta6 0.00646 0.04192 -0.06594
Tl1 0.00019 0.00120 -0.00184
Tl2 0.00052 0.00235 -0.00377

Ca2 moved by 0.01500 0.00000 0.00000; energy -118384.208432
O1 0.00534 0.00127 -0.00046
O2 0.00542 -0.00002 0.00189
O3 0.00470 0.00025 -0.00145
O4 0.00061 -0.00195 0.00105
O5 -0.00194 -0.00165 0.00053
O6 -0.00262 0.00143 0.00124
O7 0.00064 0.00038 -0.00253
O8 0.00041 0.00110 -0.00055
O9 -0.00199 0.00005 -0.00149
O10 -0.00378 -0.00128 0.00131
O11 -0.00395 0.00244 0.00018
O12 -0.00376 -0.00121 -0.00259
O13 0.00284 0.00378 0.00398
O14 0.00433 0.00129 -0.00471
O15 0.00312 -0.00529 -0.00020
O16 0.00780 -0.00074 -0.00418
O17 0.00795 0.00282 0.00326
O18 0.00961 -0.00330 0.00287
O19 0.02260 -0.00278 -0.00351
O20 0.01992 -0.00816 0.00022
O21 0.02013 0.00423 -0.00757
O22 0.02050 -0.00139 0.00335
O23 0.02065 0.00054 0.00533
O24 0.02608 0.00384 -0.00750
Na1 0.00119 -0.00427 -0.00002
K1 0.00046 0.00011 -0.00005
K2 0.03468 0.00014 -0.00068
Ca1 -0.00026 -0.00081 -0.00008
Ca2 -0.12915 0.00035 0.00869
Ca3 0.00706 -0.00086 0.00029
Ca4 0.00241 0.00375 0.00912
Ca5 0.00684 -0.00038 -0.00096
Ca6 0.00317 0.00573 -0.00739
Cu1 0.00339 -0.00133 0.00120
Ta1 -0.03277 -0.00516 0.01077
Ta2 0.00183 -0.00751 -0.02228
Ta3 0.00073 -0.01388 0.01415
Ta4 -0.03332 -0.00320 -0.00503
Ta5 -0.03154 0.00898 -0.00179
Ta6 0.00069 0.02296 0.00533
Tl1 -0.00018 0.00022 -0.00004
Tl2 0.00015 -0.00052 0.00036

Ca2 moved by -0.01500 0.00000 0.00000; energy -118384.208438
O1 -0.00639 -0.00089 0.00125
O2 -0.00595 -0.00060 -0.00230
O3 -0.00628 0.00180 0.00051
O4 -0.00027 0.00239 -0.00099
O5 0.00263 0.00130 -0.00157
O6 0.00327 -0.00118 -0.00023
O7 -0.00002 -0.00020 0.00177
O8 -0.00224 -0.00179 -0.00182
O9 0.00225 -0.00025 0.00123
O10 0.00446 0.00122 -0.00192
O11 0.00393 -0.00102 -0.00016
O12 0.00298 -0.00013 0.00155
O13 -0.00275 -0.00224 -0.00507
O14 -0.00329 -0.00228 0.00331
O15 -0.00411 0.00368 -0.00019
O16 -0.00647 0.00018 0.00492
O17 -0.00706 -0.00189 -0.00069
O18 -0.00871 0.00418 -0.00238
O19 -0.02219 0.00332 0.00254
O20 -0.01876 0.00761 -0.00100
O21 -0.01878 -0.00403 0.00691
O22 -0.02119 0.00106 -0.00299
O23 -0.01761 -0.00201 -0.00481
O24 -0.02654 -0.00239 0.00779
Na1 -0.00160 0.00530 0.00016
K1 -0.00040 0.00021 -0.00016
K2 -0.03526 0.00019 -0.00019
Ca1 0.00100 -0.00062 -0.00019
Ca2 0.12860 0.00020 -0.00924
Ca3 -0.00664 -0.00030 -0.00043
Ca4 -0.00309 -0.00517 -0.00898
Ca5 -0.00703 0.00028 -0.00015
Ca6 -0.00358 -0.00428 0.00874
Cu1 -0.00119 0.00250 0.00265
Ta1 0.03206 0.00325 -0.00887
Ta2 -0.00161 0.00771 0.02366
Ta3 -0.00163 0.01309 -0.01457
Ta4 0.03050 0.00615 0.00512
Ta5 0.03087 -0.01102 -0.00015
Ta6 -0.00212 -0.02261 -0.00372
Tl1 0.00024 -0.00042 0.00017
Tl2 -0.00007 -0.00035 0.00053

Ca2 moved by -0.00001 0.01500 0.00000; energy -118384.208244
O1 0.00134 -0.00435 -0.00679
O2 -0.00025 -0.00569 0.00280
O3 -0.00245 0.00478 -0.00202
O4 -0.00414 -0.01040 0.00273
O5 -0.00188 -0.00572 0.00166
O6 0.00036 -0.00282 -0.00386
O7 0.00257 -0.00189 0.00644
O8 0.00045 -0.00243 -0.00509
O9 0.00162 0.00045 0.00230
O10 0.00359 0.00670 -0.00260
O11 -0.00092 0.00173 0.00527
O12 -0.00362 -0.00244 -0.00359
O13 -0.00364 -0.00280 -0.01043
O14 -0.00140 -0.00196 0.00721
O15 0.00486 -0.01769 -0.00003
O16 -0.00177 -0.01276 -0.01519
O17 0.00500 -0.00915 0.01701
O18 -0.00341 0.01634 -0.00291
O19 -0.00821 0.01491 0.00085
O20 -0.00844 0.02044 -0.00488
O21 0.00826 0.01114 -0.00785
O22 0.00934 0.01125 0.00350
O23 0.00071 0.01134 0.00210
O24 -0.00420 0.01111 0.00274
Na1 -0.00431 0.00882 0.00005
K1 -0.00001 0.00218 0.00047
K2 -0.00053 -0.00841 -0.00059
Ca1 0.00047 0.00396 0.00010
Ca2 -0.00022 -0.15409 0.00045
Ca3 0.00186 0.00611 -0.00169
Ca4 0.00314 -0.00201 0.01106
Ca5 -0.00057 -0.00068 -0.00534
Ca6 0.00370 -0.00090 -0.00840
Cu1 0.00078 0.00058 0.00356
Ta1 0.00376 0.00463 -0.04792
Ta2 -0.00532 -0.00222 0.03369
Ta3 -0.00850 -0.00781 -0.01763
Ta4 0.00281 -0.00071 0.04084
Ta5 -0.00603 0.07631 0.00008
Ta6 0.01508 0.03778 0.00146
Tl1 -0.00017 0.00477 -0.00138
Tl2 0.00022 0.00156 0.00190

Ca2 moved by 0.00001 -0.01500 0.00000; energy -118384.208222
O1 -0.00241 0.00472 0.00761
O2 -0.00030 0.00514 -0.00315
O3 0.00085 -0.00274 0.00119
O4 0.00455 0.01090 -0.00270
O5 0.00256 0.00542 -0.00268
O6 0.00029 0.00306 0.00488
O7 -0.00194 0.00207 -0.00721
O8 -0.00230 0.00180 0.00277
O9 -0.00137 -0.00066 -0.00253
O10 -0.00295 -0.00681 0.00195
O11 0.00089 -0.00039 -0.00525
O12 0.00278 0.00118 0.00255
O13 0.00375 0.00440 0.00941
O14 0.00242 0.00093 -0.00860
O15 -0.00591 0.01617 -0.00035
O16 0.00304 0.01216 0.01559
O17 -0.00422 0.01018 -0.01472
O18 0.00428 -0.01553 0.00350
O19 0.00894 -0.01463 -0.00167
O20 0.00995 -0.02128 0.00394
O21 -0.00693 -0.01103 0.00730
O22 -0.01031 -0.01209 -0.00326
O23 0.00163 -0.01302 -0.00249
O24 0.00446 -0.00988 -0.00334
Na1 0.00376 -0.00773 0.00008
K1 0.00006 -0.00187 -0.00070
K2 -0.00006 0.00870 -0.00032
Ca1 0.00029 -0.00540 -0.00041
Ca2 -0.00048 0.15762 0.00180
Ca3 -0.00146 -0.00722 0.00156
Ca4 -0.00391 0.00066 -0.01091
Ca5 0.00040 0.00055 0.00428
Ca6 -0.00420 0.00251 0.00969
Cu1 0.00143 0.00055 0.00027
Ta1 -0.00463 -0.00642 0.04920
Ta2 0.00573 0.00254 -0.03234
Ta3 0.00780 0.00744 0.01712
Ta4 -0.00573 0.00318 -0.04038
Ta5 0.00517 -0.08043 -0.00217
Ta6 -0.01602 -0.03734 0.00000
Tl1 0.00020 -0.00498 0.00156
Tl2 -0.00013 -0.00244 -0.00099

Ca2 moved by -0.00012 -0.00740 0.01305; energy -118384.208166
O1 -0.00245 -0.00097 0.00503
O2 0.00187 0.00888 -0.00046
O3 -0.00044 0.00140 -0.00736
O4 0.00217 0.00423 0.00006
O5 0.00073 0.00499 -0.00080
O6 0.00205 -0.00183 0.00173
O7 -0.00456 0.00476 -0.01302
O8 0.00175 -0.00466 -0.00618
O9 -0.00253 0.00100 -0.00704
O10 -0.00026 -0.00477 -0.00235
O11 -0.00205 0.00407 -0.00013
O12 0.00355 -0.00179 0.00602
O13 -0.00208 -0.00560 -0.00740
O14 0.00664 0.00724 -0.01669
O15 -0.00413 0.00826 0.00218
O16 -0.00316 -0.00709 0.01488
O17 -0.00129 0.01868 -0.00228
O18 0.00720 -0.01070 -0.01517
O19 0.01122 -0.00892 0.00603
O20 0.00221 -0.00959 0.01015
O21 -0.00741 -0.00554 0.01922
O22 -0.00258 -0.00542 0.00965
O23 0.00793 0.00087 0.01059
O24 -0.01154 -0.00600 0.01825
Na1 0.00158 -0.00384 -0.00291
K1 0.00009 -0.00125 0.00138
K2 -0.00050 0.00461 -0.00813
Ca1 0.00032 -0.00282 0.00412
Ca2 0.00868 0.07457 -0.14619
Ca3 -0.00114 -0.00339 -0.00252
Ca4 0.00427 0.00855 0.00378
Ca5 0.00177 -0.00283 0.00636
Ca6 -0.00803 -0.00775 0.01485
Cu1 -0.00076 0.00407 0.00184
Ta1 -0.00804 -0.04249 0.07128
Ta2 -0.01159 0.02260 0.00132
Ta3 0.01288 -0.01944 0.03093
Ta4 0.00167 0.04208 0.03514
Ta5 0.00271 -0.03479 -0.02233
Ta6 -0.00633 -0.02714 -0.01931
Tl1 -0.00020 -0.00172 0.00345
Tl2 -0.00023 -0.00054 0.00212

Ca2 moved by 0.00012 0.00740 -0.01305; energy -118384.208163
O1 0.00138 0.00128 -0.00430
O2 -0.00243 -0.00954 0.00002
O3 -0.00116 0.00059 0.00646
O4 -0.00183 -0.00386 0.00004
O5 -0.00004 -0.00534 -0.00026
O6 -0.00141 0.00206 -0.00078
O7 0.00525 -0.00458 0.01232
O8 -0.00359 0.00399 0.00381
O9 0.00279 -0.00122 0.00679
O10 0.00093 0.00476 0.00167
O11 0.00197 -0.00266 0.00025
O12 -0.00436 0.00051 -0.00707
O13 0.00214 0.00712 0.00626
O14 -0.00564 -0.00827 0.01535
O15 0.00316 -0.00995 -0.00255
O16 0.00446 0.00651 -0.01422
O17 0.00215 -0.01741 0.00496
O18 -0.00645 0.01185 0.01577
O19 -0.01108 0.00981 -0.00737
O20 -0.00183 0.01004 -0.01078
O21 0.00905 0.00596 -0.01999
O22 0.00263 0.00572 -0.00909
O23 -0.00481 -0.00230 -0.00993
O24 0.01110 0.00755 -0.01807
Na1 -0.00204 0.00484 0.00308
K1 -0.00004 0.00159 -0.00158
K2 -0.00009 -0.00435 0.00718
Ca1 0.00044 0.00143 -0.00437
Ca2 -0.00892 -0.07802 0.14647
Ca3 0.00157 0.00236 0.00234
Ca4 -0.00504 -0.01001 -0.00348
Ca5 -0.00197 0.00270 -0.00744
Ca6 0.00737 0.00918 -0.01343
Cu1 0.00297 -0.00291 0.00199
Ta1 0.00713 0.04179 -0.07119
Ta2 0.01206 -0.02256 0.00061
Ta3 -0.01341 0.01867 -0.03122
Ta4 -0.00453 -0.03861 -0.03453
Ta5 -0.00357 0.03264 0.01981
Ta6 0.00509 0.02748 0.02107
Tl1 0.00024 0.00148 -0.00334
Tl2 0.00032 -0.00035 -0.00123

Ca3 moved by 0.01500 0.00000 0.00000; energy -118384.208258
O1 -0.01102 -0.00001 0.00457
O2 -0.00314 -0.00117 -0.00140
O3 -0.00158 0.00060 -0.00067
O4 0.02385 -0.02201 0.00237
O5 0.00568 -0.00187 -0.00279
O6 0.01173 -0.00176 0.00340
O7 0.00008 0.00009 -0.00134
O8 -0.00129 0.00083 -0.00020
O9 0.00060 0.00017 -0.00010
O10 0.00279 0.00096 -0.00040
O11 0.00618 -0.00360 -0.00723
O12 0.00269 -0.00180 0.00138
O13 -0.00176 -0.00131 -0.00279
O14 -0.00022 -0.00048 -0.00096
O15 0.01041 0.00725 -0.00177
O16 -0.00168 -0.00170 0.00203
O17 -0.00958 -0.00032 -0.00315
O18 -0.00275 0.00156 -0.00150
O19 -0.00005 -0.00139 0.00087
O20 -0.00536 0.00195 -0.00638
O21 -0.00136 -0.00189 -0.00162
O22 -0.01084 -0.00454 0.00217
O23 0.00043 -0.00033 0.00022
O24 -0.00100 -0.00136 -0.00141
Na1 0.00024 -0.00358 -0.00025
K1 0.00052 -0.00246 -0.00527
K2 -0.00432 0.00107 -0.00049
Ca1 0.00312 0.00236 0.00725
Ca2 0.00673 0.00193 -0.00081
Ca3 -0.15301 0.01245 -0.00771
Ca4 -0.00054 0.00334 -0.01053
Ca5 -0.00097 -0.00028 -0.00037
Ca6 -0.00023 0.00402 0.00673
Cu1 0.00060 0.00097 0.00168
Ta1 0.00246 -0.00083 0.00144
Ta2 0.00580 -0.00362 0.02495
Ta3 0.00392 -0.00257 -0.00431
Ta4 0.00174 0.00270 0.00026
Ta5 0.11926 -0.00202 -0.00338
Ta6 -0.00047 0.02030 0.00385
Tl1 0.00319 -0.00292 0.00703
Tl2 -0.00086 0.00124 -0.00325

Ca3 moved by -0.01500 0.00000 0.00000; energy -118384.208261
O1 0.00989 0.00030 -0.00368
O2 0.00259 0.00061 0.00100
O3 -0.00004 0.00149 -0.00022
O4 -0.02051 0.02096 -0.00196
O5 -0.00509 0.00144 0.00178
O6 -0.01116 0.00212 -0.00221
O7 0.00055 0.00008 0.00060
O8 -0.00055 -0.00152 -0.00218
O9 -0.00036 -0.00033 -0.00013
O10 -0.00215 -0.00101 -0.00027
O11 -0.00618 0.00494 0.00723
O12 -0.00351 0.00052 -0.00240
O13 0.00180 0.00285 0.00169
O14 0.00122 -0.00055 -0.00041
O15 -0.01343 -0.01017 0.00152
O16 0.00295 0.00107 -0.00138
O17 0.01039 0.00125 0.00549
O18 0.00354 -0.00065 0.00212
O19 0.00128 0.00126 -0.00106
O20 0.00472 -0.00092 0.00583
O21 0.00182 0.00114 0.00170
O22 0.01195 0.00537 -0.00161
O23 0.00184 -0.00113 -0.00078
O24 0.00127 0.00247 0.00052
Na1 -0.00071 0.00454 0.00039
K1 -0.00052 0.00277 0.00503
K2 0.00372 -0.00087 -0.00043
Ca1 -0.00228 -0.00380 -0.00758
Ca2 -0.00697 -0.00140 0.00029
Ca3 0.15158 -0.01128 0.00761
Ca4 -0.00030 -0.00470 0.01066
Ca5 0.00076 0.00014 -0.00070
Ca6 -0.00035 -0.00251 -0.00541
Cu1 0.00159 0.00020 0.00215
Ta1 -0.00319 -0.00084 0.00019
Ta2 -0.00508 0.00381 -0.02360
Ta3 -0.00430 0.00173 0.00378
Ta4 -0.00449 0.00030 0.00020
Ta5 -0.11948 -0.00013 0.00128
Ta6 -0.00071 -0.02017 -0.00232
Tl1 -0.00314 0.00268 -0.00679
Tl2 0.00097 -0.00208 0.00413

Ca3 moved by -0.00001 0.01500 0.00000; energy -118384.208715
O1 -0.00026 0.00691 0.00086
O2 -0.00246 -0.00419 -0.00386
O3 0.00070 -0.00101 -0.00260
O4 -0.01088 0.02984 -0.00353
O5 -0.00695 -0.01468 -0.00629
O6 -0.00174 0.01264 -0.00516
O7 0.00003 0.00077 -0.00148
O8 0.00013 -0.00150 -0.00041
O9 -0.00107 -0.00208 -0.00515
O10 -0.00012 -0.00296 0.00495
O11 0.00224 0.01685 0.02066
O12 -0.00043 -0.00666 0.00292
O13 0.00067 0.00115 0.00300
O14 0.00149 0.00177 -0.00434
O15 0.00693 0.01922 -0.00108
O16 -0.00235 -0.00500 0.00544
O17 0.00209 0.00567 0.00128
O18 0.00159 -0.00288 0.00234
O19 -0.00002 -0.00358 0.00112
O20 0.00446 0.01217 0.00413
O21 -0.00189 -0.00810 -0.00141
O22 -0.01083 0.01902 -0.00173
O23 0.00351 -0.00489 -0.00174
O24 -0.00098 -0.00331 -0.00245
Na1 -0.00389 0.00610 0.00001
K1 -0.00252 0.00008 0.00524
K2 -0.00002 0.01573 0.00089
Ca1 0.00422 -0.00230 0.00945
Ca2 -0.00043 0.00688 0.00020
Ca3 0.01233 -0.09108 -0.00588
Ca4 0.00375 0.00052 -0.00993
Ca5 -0.00076 0.00379 0.00198
Ca6 0.00412 0.00216 0.00738
Cu1 -0.00019 0.00224 0.00072
Ta1 0.00067 0.00507 0.00390
Ta2 -0.00654 0.00013 -0.02595
Ta3 -0.01237 0.00638 0.01490
Ta4 -0.00292 0.00877 -0.00039
Ta5 0.00214 -0.05609 0.00785
Ta6 0.01870 0.02695 -0.00341
Tl1 -0.00143 -0.00025 -0.00456
Tl2 0.00122 -0.00029 -0.00781

Ca3 moved by 0.00001 -0.01500 0.00000; energy -118384.208732
O1 -0.00080 -0.00655 -0.00009
O2 0.00196 0.00358 0.00346
O3 -0.00231 0.00310 0.00169
O4 0.01219 -0.02968 0.00372
O5 0.00772 0.01446 0.00537
O6 0.00224 -0.01239 0.00631
O7 0.00060 -0.00059 0.00076
O8 -0.00197 0.00078 -0.00200
O9 0.00132 0.00192 0.00492
O10 0.00081 0.00295 -0.00559
O11 -0.00248 -0.01540 -0.01966
O12 -0.00032 0.00545 -0.00399
O13 -0.00063 0.00039 -0.00417
O14 -0.00046 -0.00279 0.00296
O15 -0.00876 -0.02147 0.00074
O16 0.00366 0.00435 -0.00483
O17 -0.00125 -0.00460 0.00128
O18 -0.00078 0.00382 -0.00171
O19 0.00120 0.00346 -0.00130
O20 -0.00479 -0.01104 -0.00471
O21 0.00241 0.00735 0.00148
O22 0.01155 -0.01788 0.00222
O23 -0.00116 0.00343 0.00117
O24 0.00121 0.00442 0.00155
Na1 0.00353 -0.00518 0.00014
K1 0.00258 0.00029 -0.00546
K2 -0.00056 -0.01519 -0.00178
Ca1 -0.00348 0.00098 -0.00975
Ca2 0.00014 -0.00644 -0.00073
Ca3 -0.01157 0.08981 0.00481
Ca4 -0.00447 -0.00198 0.01011
Ca5 0.00057 -0.00397 -0.00309
Ca6 -0.00458 -0.00071 -0.00608
Cu1 0.00240 -0.00108 0.00314
Ta1 -0.00143 -0.00676 -0.00232
Ta2 0.00694 -0.00018 0.02739
Ta3 0.01165 -0.00726 -0.01542
Ta4 0.00015 -0.00574 0.00091
Ta5 -0.00293 0.05364 -0.00988
Ta6 -0.02049 -0.02688 0.00508
Tl1 0.00147 0.00008 0.00467
Tl2 -0.00115 -0.00053 0.00874

Ca3 moved by -0.00012 -0.00740 0.01305; energy -118384.208323
O1 -0.00361 -0.00396 0.00394
O2 0.00082 0.00044 0.00206
O3 0.00099 -0.00266 -0.00330
O4 0.00647 -0.01953 0.01155
O5 -0.00078 -0.00263 0.00541
O6 -0.00641 -0.00183 0.03988
O7 -0.00081 0.00062 -0.00362
O8 -0.00029 0.00011 -0.00565
O9 -0.00150 -0.00496 -0.00687
O10 0.00220 0.01023 -0.00918
O11 0.00616 0.00663 0.02708
O12 0.00150 0.00297 0.00103
O13 -0.00354 0.00052 -0.01229
O14 0.00305 0.00155 -0.00630
O15 -0.00646 -0.01240 0.00770
O16 0.00121 0.00127 -0.00026
O17 0.00442 -0.00107 0.00713
O18 -0.00425 0.00997 -0.00248
O19 0.00157 0.00261 -0.00130
O20 -0.00899 -0.00340 0.01048
O21 0.00048 0.00314 0.00113
O22 0.00778 -0.00985 0.01418
O23 0.00324 -0.00462 0.00235
O24 -0.00088 0.00068 0.00110
Na1 0.00134 -0.00208 -0.00151
K1 -0.00355 0.00504 0.00326
K2 -0.00023 -0.00634 -0.00490
Ca1 0.00646 0.00977 0.00586
Ca2 0.00025 -0.00449 -0.00371
Ca3 -0.01068 0.03841 -0.14314
Ca4 -0.01203 -0.00962 0.01346
Ca5 0.00038 -0.00280 0.00151
Ca6 0.00521 0.00610 0.00353
Cu1 0.00202 -0.00019 0.00320
Ta1 -0.00260 -0.00769 0.00559
Ta2 0.03413 -0.03114 0.03489
Ta3 -0.01761 0.01566 0.01383
Ta4 -0.00059 0.00426 0.00533
Ta5 0.00090 0.03434 -0.03013
Ta6 -0.00612 -0.01109 -0.00899
Tl1 0.00268 -0.00300 0.00474
Tl2 -0.00234 -0.00899 0.01349

Ca3 moved by 0.00012 0.00740 -0.01305; energy -118384.208295
O1 0.00263 0.00435 -0.00331
O2 -0.00136 -0.00107 -0.00254
O3 -0.00259 0.00478 0.00243
O4 -0.00555 0.01990 -0.01159
O5 0.00140 0.00216 -0.00650
O6 0.00657 0.00246 -0.04286
O7 0.00142 -0.00045 0.00287
O8 -0.00159 -0.00079 0.00331
O9 0.00177 0.00483 0.00667
O10 -0.00152 -0.01039 0.00854
O11 -0.00649 -0.00414 -0.02555
O12 -0.00225 -0.00422 -0.00199
O13 0.00365 0.00108 0.01120
O14 -0.00201 -0.00260 0.00490
O15 0.00517 0.01054 -0.00820
O16 0.00006 -0.00193 0.00098
O17 -0.00356 0.00214 -0.00453
O18 0.00514 -0.00919 0.00309
O19 -0.00034 -0.00275 0.00108
O20 0.00922 0.00416 -0.01124
O21 -0.00002 -0.00395 -0.00110
O22 -0.00740 0.01076 -0.01380
O23 -0.00094 0.00317 -0.00288
O24 0.00116 0.00048 -0.00195
Na1 -0.00178 0.00310 0.00163
K1 0.00363 -0.00477 -0.00343
K2 -0.00035 0.00661 0.00404
Ca1 -0.00576 -0.01131 -0.00609
Ca2 -0.00054 0.00493 0.00320
Ca3 0.01191 -0.04133 0.14690
Ca4 0.01159 0.00840 -0.01344
Ca5 -0.00057 0.00272 -0.00255
Ca6 -0.00569 -0.00460 -0.00231
Cu1 0.00017 0.00135 0.00063
Ta1 0.00184 0.00612 -0.00388
Ta2 -0.03454 0.03182 -0.03383
Ta3 0.01691 -0.01649 -0.01446
Ta4 -0.00222 -0.00132 -0.00498
Ta5 -0.00176 -0.03700 0.02828
Ta6 0.00479 0.01159 0.01046
Tl1 -0.00260 0.00281 -0.00465
Tl2 0.00238 0.00802 -0.01247

Ca4 moved by 0.01500 0.00000 0.00000; energy -118384.208286
O1 -0.00454 0.00070 -0.00556
O2 -0.00207 -0.00174 -0.00207
O3 -0.00148 0.00130 -0.00024
O4 0.00280 0.00110 0.00019
O5 -0.00070 -0.00116 0.00078
O6 -0.00835 -0.00045 0.00157
O7 0.00396 -0.00066 0.00132
O8 0.00498 -0.00491 -0.00774
O9 -0.00061 -0.00116 -0.00104
O10 0.01645 -0.01578 0.00118
O11 -0.00023 0.00167 0.00111
O12 -0.00069 -0.00074 -0.00121
O13 -0.00915 0.00054 -0.00359
O14 -0.00219 -0.00165 0.00058
O15 -0.00372 0.00075 -0.00203
O16 -0.00011 -0.00064 0.00036
O17 -0.00116 -0.00129 -0.00096
O18 0.01069 0.00875 -0.00133
O19 0.00684 -0.00129 -0.00188
O20 -0.00991 0.00025 0.00371
O21 -0.00300 -0.00127 -0.00085
O22 0.01204 -0.00132 0.00149
O23 0.00060 -0.00096 -0.00034
O24 0.00056 0.00026 -0.00016
Na1 -0.00065 0.00032 0.00022
K1 -0.00545 0.00101 -0.00027
K2 -0.00005 -0.00199 -0.00442
Ca1 0.00761 0.00103 -0.00024
Ca2 0.00256 0.00377 0.00715
Ca3 0.00013 0.00355 -0.01126
Ca4 -0.14811 0.00770 -0.00233
Ca5 -0.00006 -0.00876 -0.00104
Ca6 -0.00101 0.00126 0.00088
Cu1 -0.00052 0.00148 0.00250
Ta1 -0.00061 0.01849 0.00353
Ta2 0.12148 -0.00365 -0.00074
Ta3 0.00233 0.00036 -0.00004
Ta4 0.00200 -0.00006 -0.00374
Ta5 0.00442 -0.00419 0.02283
Ta6 0.00272 -0.00014 0.00133
Tl1 -0.00099 0.00103 -0.00418
Tl2 0.00316 -0.00149 0.00659

Ca4 moved by -0.01500 0.00000 0.00000; energy -118384.208288
O1 0.00448 -0.00088 0.00657
O2 0.00155 0.00115 0.00162
O3 -0.00007 0.00075 -0.00065
O4 -0.00245 -0.00067 -0.00015
O5 0.00138 0.00082 -0.00184
O6 0.00772 0.00028 -0.00044
O7 -0.00332 0.00085 -0.00206
O8 -0.00689 0.00420 0.00524
O9 0.00085 0.00098 0.00079
O10 -0.01844 0.01703 -0.00211
O11 0.00017 -0.00030 -0.00105
O12 -0.00013 -0.00053 0.00017
O13 0.00927 0.00113 0.00273
O14 0.00324 0.00064 -0.00198
O15 0.00277 -0.00239 0.00165
O16 0.00142 0.00001 0.00027
O17 0.00206 0.00233 0.00351
O18 -0.00795 -0.00667 0.00188
O19 -0.00554 0.00124 0.00165
O20 0.01029 0.00032 -0.00419
O21 0.00350 0.00049 0.00089
O22 -0.01184 0.00182 -0.00096
O23 0.00174 -0.00055 -0.00020
O24 -0.00025 0.00084 -0.00074
Na1 0.00021 0.00067 -0.00007
K1 0.00553 -0.00055 0.00006
K2 -0.00050 0.00230 0.00352
Ca1 -0.00691 -0.00254 -0.00003
Ca2 -0.00294 -0.00329 -0.00760
Ca3 0.00037 -0.00466 0.01123
Ca4 0.14912 -0.01087 0.00217
Ca5 -0.00008 0.00869 -0.00002
Ca6 0.00055 0.00024 0.00036
Cu1 0.00278 -0.00031 0.00137
Ta1 -0.00028 -0.02004 -0.00180
Ta2 -0.12159 0.00377 0.00239
Ta3 -0.00313 -0.00111 -0.00046
Ta4 -0.00515 0.00310 0.00416
Ta5 -0.00547 0.00192 -0.02469
Ta6 -0.00404 0.00039 0.00033
Tl1 0.00100 -0.00128 0.00435
Tl2 -0.00308 0.00065 -0.00580

Ca4 moved by -0.00001 0.01500 0.00000; energy -118384.208686
O1 0.00329 0.01246 0.00402
O2 -0.00277 -0.00865 -0.00188
O3 0.00072 -0.00199 -0.00220
O4 0.00030 -0.00194 0.00541
O5 -0.00056 -0.00453 0.00016
O6 -0.00717 0.02123 -0.00246
O7 -0.00020 -0.00653 0.00403
O8 -0.00155 0.01529 0.01209
O9 -0.00129 -0.00336 -0.00159
O10 -0.00928 0.02907 -0.00380
O11 0.00020 0.00038 0.00087
O12 -0.00133 -0.00083 -0.00165
O13 0.00164 0.00537 -0.00099
O14 -0.00285 -0.00464 0.00515
O15 0.00051 -0.00424 0.00137
O16 0.00135 0.00164 -0.00309
O17 0.00098 0.00132 0.00441
O18 0.00679 0.02113 -0.00075
O19 -0.00741 -0.01482 -0.00394
O20 0.00016 0.00692 0.00007
O21 -0.00151 -0.00441 -0.00349
O22 -0.00158 0.01320 -0.00222
O23 0.00291 -0.00242 -0.00248
O24 -0.00095 -0.00121 -0.00412
Na1 -0.00054 0.00242 0.00086
K1 0.00021 0.01976 0.00064
K2 -0.00257 0.00032 0.00431
Ca1 0.00051 0.00588 0.00050
Ca2 0.00433 -0.00115 0.00971
Ca3 0.00422 0.00074 -0.00964
Ca4 0.00894 -0.09472 0.00226
Ca5 -0.00721 0.01148 -0.00126
Ca6 -0.00008 0.00368 -0.00055
Cu1 0.00361 0.00078 0.00564
Ta1 0.02018 0.02491 -0.00512
Ta2 0.00429 -0.05429 0.01044
Ta3 -0.00058 0.00472 -0.00212
Ta4 -0.01058 0.00682 0.01346
Ta5 -0.00564 -0.00237 -0.02449
Ta6 0.00079 0.00627 0.00445
Tl1 0.00075 -0.00168 -0.00803
Tl2 -0.00107 -0.00201 -0.00391

Ca4 moved by 0.00001 -0.01500 0.00000; energy -118384.208704
O1 -0.00369 -0.01268 -0.00302
O2 0.00218 0.00806 0.00143
O3 -0.00234 0.00403 0.00134
O4 -0.00001 0.00232 -0.00539
O5 0.00129 0.00417 -0.00125
O6 0.00703 -0.02150 0.00361
O7 0.00076 0.00663 -0.00472
O8 -0.00010 -0.01614 -0.01534
O9 0.00159 0.00319 0.00137
O10 0.00899 -0.02876 0.00301
O11 -0.00027 0.00102 -0.00076
O12 0.00050 -0.00045 0.00059
O13 -0.00155 -0.00385 -0.00013
O14 0.00386 0.00364 -0.00651
O15 -0.00147 0.00256 -0.00175
O16 -0.00006 -0.00227 0.00371
O17 -0.00008 -0.00027 -0.00179
O18 -0.00515 -0.01961 0.00134
O19 0.00852 0.01455 0.00362
O20 0.00015 -0.00640 -0.00043
O21 0.00196 0.00367 0.00352
O22 0.00181 -0.01261 0.00276
O23 -0.00057 0.00089 0.00195
O24 0.00123 0.00231 0.00323
Na1 0.00008 -0.00142 -0.00068
K1 -0.00016 -0.01976 -0.00086
K2 0.00197 -0.00006 -0.00521
Ca1 0.00023 -0.00727 -0.00075
Ca2 -0.00459 0.00151 -0.01019
Ca3 -0.00382 -0.00175 0.00955
Ca4 -0.00980 0.09369 -0.00133
Ca5 0.00684 -0.01151 0.00019
Ca6 -0.00038 -0.00218 0.00173
Cu1 -0.00141 0.00041 -0.00180
Ta1 -0.02047 -0.02641 0.00672
Ta2 -0.00386 0.05456 -0.00893
Ta3 -0.00022 -0.00550 0.00153
Ta4 0.00775 -0.00369 -0.01301
Ta5 0.00488 0.00033 0.02249
Ta6 -0.00208 -0.00599 -0.00273
Tl1 -0.00071 0.00142 0.00815
Tl2 0.00116 0.00111 0.00482

Ca4 moved by -0.00012 -0.00740 0.01305; energy -118384.208477
O1 -0.00804 -0.00500 0.01047
O2 -0.00019 0.00352 0.00043
O3 0.00070 -0.00194 0.00155
O4 0.00206 0.01101 -0.01041
O5 0.00161 0.00313 -0.00209
O6 0.00570 -0.01250 0.01427
O7 0.00203 0.00483 0.00061
O8 0.00239 0.00480 0.01660
O9 -0.00018 0.00029 0.00037
O10 0.00471 -0.01915 0.01122
O11 0.00184 0.00077 -0.00438
O12 -0.00258 -0.00022 -0.00407
O13 0.00423 -0.00091 0.00610
O14 0.00121 0.00132 -0.00193
O15 -0.00491 0.00911 -0.00266
O16 0.00300 0.00005 -0.00408
O17 -0.00276 0.00054 -0.00913
O18 -0.00327 -0.01151 0.00839
O19 0.00042 -0.00156 0.00558
O20 -0.00221 -0.00389 0.00305
O21 0.00084 0.00029 0.00194
O22 -0.00751 0.00036 0.02540
O23 0.00309 -0.00489 -0.00238
O24 0.00035 -0.00596 -0.00593
Na1 -0.00016 -0.00075 0.00125
K1 -0.00001 -0.00847 -0.00511
K2 -0.00294 0.00477 0.00233
Ca1 0.00049 -0.00533 -0.00339
Ca2 0.00553 0.01047 0.00386
Ca3 -0.01115 -0.00999 0.01328
Ca4 -0.00602 0.04796 -0.11567
Ca5 0.00294 -0.00603 -0.00286
Ca6 -0.00005 0.00077 0.00479
Cu1 0.00300 0.00275 0.00607
Ta1 -0.00626 -0.01192 -0.00621
Ta2 -0.00075 0.03589 -0.02877
Ta3 -0.00065 0.00193 0.00436
Ta4 -0.01531 0.01581 0.00926
Ta5 0.03027 -0.03181 0.03118
Ta6 -0.00125 -0.00744 0.00654
Tl1 -0.00292 -0.00870 0.01587
Tl2 0.00271 -0.00243 0.00438

Ca4 moved by 0.00012 0.00740 -0.01305; energy -118384.208481
O1 0.00714 0.00507 -0.00931
O2 -0.00032 -0.00405 -0.00082
O3 -0.00228 0.00398 -0.00246
O4 -0.00177 -0.01053 0.01047
O5 -0.00094 -0.00346 0.00108
O6 -0.00543 0.01243 -0.01307
O7 -0.00147 -0.00469 -0.00142
O8 -0.00395 -0.00634 -0.02009
O9 0.00042 -0.00049 -0.00066
O10 -0.00459 0.01920 -0.01179
O11 -0.00185 0.00059 0.00440
O12 0.00179 -0.00106 0.00306
O13 -0.00416 0.00242 -0.00726
O14 -0.00015 -0.00229 0.00046
O15 0.00387 -0.01064 0.00230
O16 -0.00173 -0.00065 0.00472
O17 0.00359 0.00046 0.01167
O18 0.00436 0.01259 -0.00765
O19 0.00086 0.00155 -0.00576
O20 0.00246 0.00437 -0.00328
O21 -0.00035 -0.00099 -0.00183
O22 0.00797 0.00004 -0.02188
O23 -0.00076 0.00336 0.00182
O24 -0.00012 0.00704 0.00501
Na1 -0.00029 0.00171 -0.00113
K1 0.00006 0.00882 0.00482
K2 0.00233 -0.00444 -0.00328
Ca1 0.00026 0.00392 0.00312
Ca2 -0.00578 -0.00991 -0.00444
Ca3 0.01127 0.00875 -0.01322
Ca4 0.00466 -0.04793 0.11289
Ca5 -0.00314 0.00583 0.00184
Ca6 -0.00042 0.00074 -0.00350
Cu1 -0.00077 -0.00161 -0.00222
Ta1 0.00552 0.01005 0.00801
Ta2 0.00126 -0.03535 0.03009
Ta3 -0.00013 -0.00264 -0.00477
Ta4 0.01248 -0.01272 -0.00866
Ta5 -0.03025 0.02913 -0.03279
Ta6 -0.00006 0.00760 -0.00500
Tl1 0.00303 0.00859 -0.01593
Tl2 -0.00265 0.00155 -0.00344

Ca5 moved by 0.01500 0.00000 0.00000; energy -118384.208256
O1 -0.00135 0.00044 0.00011
O2 -0.01169 -0.00444 -0.00308
O3 -0.00410 0.00195 -0.00054
O4 0.00024 -0.00043 0.00053
O5 0.01049 -0.00071 -0.00326
O6 0.00077 0.00022 0.00049
O7 0.02338 0.00568 -0.01868
O8 -0.00110 -0.00002 -0.00051
O9 0.00860 0.00240 -0.00091
O10 0.00702 0.00584 -0.00016
O11 0.00380 -0.00039 -0.00143
O12 0.00172 -0.00126 0.00085
O13 -0.00046 0.00099 -0.00035
O14 0.00861 0.00029 0.00721
O15 -0.00240 0.00210 -0.00051
O16 -0.00203 0.00049 0.00269
O17 -0.00190 0.00029 -0.00029
O18 -0.00888 0.00465 0.00189
O19 -0.01063 0.00167 -0.00175
O20 -0.00059 -0.00015 -0.00012
O21 -0.00644 0.00335 0.00525
O22 -0.00080 0.00231 -0.00077
O23 -0.00071 0.00152 -0.00093
O24 -0.00092 -0.00080 -0.00171
Na1 0.00046 0.00411 0.00550
K1 0.00060 0.00680 -0.00014
K2 -0.00469 -0.00010 0.00045
Ca1 0.00363 -0.00910 -0.00042
Ca2 0.00681 -0.00027 0.00171
Ca3 -0.00067 -0.00122 0.00009
Ca4 -0.00040 -0.00775 -0.00038
Ca5 -0.15304 -0.00034 0.01679
Ca6 -0.00002 0.00655 -0.00736
Cu1 0.00068 0.00084 0.00191
Ta1 0.12079 0.00236 -0.00180
Ta2 0.00479 0.00442 0.00060
Ta3 -0.00051 -0.01309 0.01551
Ta4 0.00136 0.00187 -0.00018
Ta5 0.00265 -0.00220 -0.00004
Ta6 0.00664 -0.01880 -0.01621
Tl1 0.00152 -0.00296 -0.00340
Tl2 -0.00123 0.00288 0.00342

Ca5 moved by -0.01500 0.00000 0.00000; energy -118384.208268
O1 0.00027 -0.00010 0.00067
O2 0.01108 0.00375 0.00252
O3 0.00249 0.00008 -0.00035
O4 0.00011 0.00088 -0.00047
O5 -0.00994 0.00027 0.00233
O6 -0.00015 0.00001 0.00054
O7 -0.01987 -0.00520 0.01647
O8 -0.00073 -0.00069 -0.00188
O9 -0.00846 -0.00256 0.00052
O10 -0.00634 -0.00589 -0.00049
O11 -0.00387 0.00178 0.00150
O12 -0.00254 -0.00004 -0.00185
O13 0.00051 0.00054 -0.00077
O14 -0.00947 -0.00102 -0.00980
O15 0.00136 -0.00369 0.00015
O16 0.00326 -0.00115 -0.00199
O17 0.00273 0.00076 0.00283
O18 0.00964 -0.00357 -0.00126
O19 0.01296 -0.00192 0.00180
O20 0.00087 0.00068 -0.00021
O21 0.00601 -0.00420 -0.00469
O22 0.00092 -0.00166 0.00134
O23 0.00301 -0.00303 0.00040
O24 0.00119 0.00190 0.00083
Na1 -0.00096 -0.00309 -0.00531
K1 -0.00062 -0.00645 -0.00007
K2 0.00407 0.00044 -0.00145
Ca1 -0.00279 0.00774 0.00017
Ca2 -0.00705 0.00069 -0.00217
Ca3 0.00106 0.00011 -0.00023
Ca4 -0.00042 0.00631 0.00059
Ca5 0.15091 -0.00047 -0.01601
Ca6 -0.00050 -0.00500 0.00855
Cu1 0.00150 0.00035 0.00191
Ta1 -0.12104 -0.00415 0.00363
Ta2 -0.00408 -0.00413 0.00086
Ta3 -0.00010 0.01246 -0.01604
Ta4 -0.00413 0.00120 0.00063
Ta5 -0.00331 -0.00017 -0.00200
Ta6 -0.00755 0.01926 0.01787
Tl1 -0.00148 0.00273 0.00348
Tl2 0.00136 -0.00375 -0.00248

Ca5 moved by -0.00001 0.01500 0.00000; energy -118384.208437
O1 -0.00406 -0.00660 0.00279
O2 0.00335 0.00575 -0.00025
O3 0.00061 -0.00133 0.00151
O4 -0.00165 -0.00241 -0.00130
O5 0.00944 0.03052 0.00322
O6 0.00303 -0.01245 0.00270
O7 0.00402 0.01174 -0.00540
O8 -0.00030 -0.00280 -0.00320
O9 0.01024 -0.00537 0.01882
O10 -0.00953 0.03123 0.00265
O11 -0.00172 0.00444 0.00456
O12 -0.00338 0.00095 -0.00890
O13 -0.00347 -0.00578 -0.00807
O14 0.00241 0.01038 -0.00588
O15 0.00239 -0.00616 -0.00368
O16 0.00383 0.00094 -0.00520
O17 0.00298 0.00267 0.00594
O18 -0.00480 0.00510 0.00019
O19 0.00540 0.01368 -0.00222
O20 -0.00248 -0.00232 0.00638
O21 0.00442 0.01657 0.00133
O22 0.00207 -0.00227 0.00327
O23 0.00347 -0.00414 0.00341
O24 0.00047 -0.00075 0.00097
Na1 0.00331 -0.00024 0.00481
K1 0.00711 0.01069 -0.00043
K2 -0.00028 0.00093 -0.00926
Ca1 -0.00995 0.01683 -0.00050
Ca2 -0.00048 -0.00035 -0.00381
Ca3 -0.00001 0.00333 -0.00101
Ca4 -0.00900 0.01073 -0.00027
Ca5 0.00053 -0.12816 -0.02775
Ca6 0.00442 0.00026 -0.00532
Cu1 0.00150 0.00094 0.00243
Ta1 -0.00640 -0.02741 0.00834
Ta2 0.02560 0.03405 -0.00705
Ta3 -0.01797 -0.00734 -0.02074
Ta4 -0.00083 0.00852 0.00405
Ta5 -0.00032 0.00588 -0.00714
Ta6 -0.02604 -0.01204 0.03456
Tl1 -0.00059 -0.00048 0.00245
Tl2 0.00260 0.00227 0.01307

Ca5 moved by 0.00001 -0.01500 0.00000; energy -118384.208429
O1 0.00303 0.00694 -0.00207
O2 -0.00384 -0.00620 -0.00014
O3 -0.00219 0.00346 -0.00240
O4 0.00199 0.00287 0.00133
O5 -0.00918 -0.02854 -0.00249
O6 -0.00238 0.01273 -0.00169
O7 -0.00340 -0.01164 0.00470
O8 -0.00156 0.00210 0.00087
O9 -0.00997 0.00541 -0.01898
O10 0.00977 -0.03565 -0.00370
O11 0.00166 -0.00303 -0.00453
O12 0.00258 -0.00220 0.00788
O13 0.00359 0.00737 0.00707
O14 -0.00122 -0.01129 0.00437
O15 -0.00342 0.00463 0.00332
O16 -0.00254 -0.00156 0.00588
O17 -0.00213 -0.00162 -0.00346
O18 0.00578 -0.00441 0.00041
O19 -0.00403 -0.01393 0.00212
O20 0.00283 0.00284 -0.00683
O21 -0.00389 -0.01724 -0.00122
O22 -0.00198 0.00288 -0.00273
O23 -0.00116 0.00269 -0.00394
O24 -0.00019 0.00189 -0.00182
Na1 -0.00375 0.00118 -0.00467
K1 -0.00692 -0.01027 0.00021
K2 -0.00030 -0.00057 0.00838
Ca1 0.01049 -0.01808 0.00022
Ca2 0.00018 0.00089 0.00326
Ca3 0.00042 -0.00443 0.00094
Ca4 0.00844 -0.01226 0.00050
Ca5 0.00024 0.13020 0.02512
Ca6 -0.00487 0.00113 0.00663
Cu1 0.00069 0.00023 0.00139
Ta1 0.00545 0.02588 -0.00684
Ta2 -0.02569 -0.03413 0.00863
Ta3 0.01710 0.00630 0.02033
Ta4 -0.00200 -0.00557 -0.00371
Ta5 -0.00039 -0.00827 0.00522
Ta6 0.02465 0.01203 -0.03291
Tl1 0.00063 0.00033 -0.00229
Tl2 -0.00255 -0.00309 -0.01230

Ca5 moved by -0.00012 -0.00740 0.01305; energy -118384.208732
O1 0.00099 0.00298 0.00000
O2 0.00037 -0.00406 0.00565
O3 -0.00284 0.00639 -0.00186
O4 0.00058 0.00056 -0.00129
O5 -0.00182 -0.00418 0.01178
O6 -0.00076 0.00450 0.00050
O7 -0.00981 -0.01085 0.02852
O8 -0.00121 0.00077 -0.00020
O9 -0.01020 0.01144 -0.01290
O10 0.00324 -0.01654 0.00474
O11 0.00032 -0.00039 -0.00842
O12 -0.00099 -0.00306 -0.00557
O13 0.00132 0.00342 0.00383
O14 0.00367 -0.00876 0.01898
O15 0.00047 -0.00388 -0.00109
O16 0.00233 0.00011 -0.00428
O17 -0.00283 -0.00222 -0.00584
O18 0.00152 -0.00070 0.00461
O19 -0.01019 -0.00834 0.01936
O20 0.00153 0.00314 -0.00295
O21 0.00540 -0.00963 0.00691
O22 -0.00136 0.00341 -0.00188
O23 -0.00174 0.00557 -0.00674
O24 -0.00053 0.00210 -0.00455
Na1 0.00270 0.00464 0.00347
K1 -0.00314 -0.00492 -0.00319
K2 -0.00015 -0.00758 0.01378
Ca1 0.00486 -0.00886 -0.00715
Ca2 -0.00039 -0.00364 0.00598
Ca3 0.00046 -0.00028 0.00367
Ca4 0.00349 -0.00693 -0.00243
Ca5 0.01538 0.04091 -0.07873
Ca6 -0.00827 -0.00454 0.01101
Cu1 0.00150 -0.00052 0.00324
Ta1 0.00394 0.01835 -0.05309
Ta2 -0.01044 -0.01613 -0.00023
Ta3 0.02428 -0.00746 0.02917
Ta4 -0.00037 -0.00604 0.00332
Ta5 -0.00119 -0.00271 0.00523
Ta6 -0.00997 0.02382 0.01533
Tl1 -0.00049 0.00297 0.00194
Tl2 0.00030 0.00711 0.00143

Ca5 moved by 0.00012 0.00740 -0.01305; energy -118384.208744
O1 -0.00206 -0.00264 0.00079
O2 -0.00091 0.00346 -0.00607
O3 0.00129 -0.00434 0.00092
O4 -0.00024 -0.00008 0.00135
O5 0.00237 0.00374 -0.01286
O6 0.00139 -0.00427 0.00053
O7 0.01138 0.01108 -0.02965
O8 -0.00063 -0.00150 -0.00219
O9 0.01052 -0.01162 0.01251
O10 -0.00274 0.01580 -0.00565
O11 -0.00032 0.00178 0.00859
O12 0.00024 0.00171 0.00457
O13 -0.00125 -0.00191 -0.00497
O14 -0.00323 0.00797 -0.02095
O15 -0.00150 0.00233 0.00075
O16 -0.00108 -0.00079 0.00500
O17 0.00371 0.00331 0.00839
O18 -0.00068 0.00155 -0.00398
O19 0.01209 0.00798 -0.01907
O20 -0.00120 -0.00259 0.00264
O21 -0.00555 0.00874 -0.00623
O22 0.00144 -0.00275 0.00247
O23 0.00410 -0.00708 0.00620
O24 0.00077 -0.00102 0.00366
Na1 -0.00313 -0.00360 -0.00335
K1 0.00321 0.00522 0.00304
K2 -0.00043 0.00775 -0.01448
Ca1 -0.00414 0.00741 0.00700
Ca2 0.00010 0.00412 -0.00652
Ca3 -0.00005 -0.00087 -0.00385
Ca4 -0.00423 0.00555 0.00260
Ca5 -0.01551 -0.04050 0.07813
Ca6 0.00799 0.00609 -0.00987
Cu1 0.00069 0.00170 0.00059
Ta1 -0.00478 -0.01994 0.05468
Ta2 0.01086 0.01645 0.00165
Ta3 -0.02559 0.00677 -0.02993
Ta4 -0.00243 0.00916 -0.00286
Ta5 0.00050 0.00028 -0.00729
Ta6 0.00868 -0.02331 -0.01396
Tl1 0.00053 -0.00317 -0.00179
Tl2 -0.00021 -0.00799 -0.00048

Ca6 moved by 0.01500 0.00000 0.00000; energy -118384.208341
O1 -0.00205 -0.00051 0.00269
O2 -0.00083 0.00021 -0.00073
O3 -0.00599 -0.00169 0.00268
O4 0.00418 0.00203 -0.00010
O5 -0.00102 -0.00021 0.00230
O6 -0.00049 0.00148 -0.00014
O7 0.00652 -0.00413 0.00667
O8 0.00088 -0.00168 -0.00229
O9 -0.00826 -0.00101 -0.00084
O10 0.00010 -0.00096 -0.00021
O11 0.01590 0.00986 0.01137
O12 -0.00047 -0.00061 -0.00058
O13 -0.00233 -0.00234 -0.00160
O14 -0.00918 -0.00400 0.00178
O15 -0.00329 0.00097 0.00046
O16 -0.00135 -0.00195 0.00344
O17 0.00524 -0.00150 0.00059
O18 -0.00012 -0.00004 0.00038
O19 0.00120 -0.00018 0.00006
O20 -0.00307 -0.00010 0.00023
O21 -0.00057 -0.00022 0.00066
O22 0.00566 -0.00067 0.00225
O23 -0.01042 0.00524 -0.00125
O24 0.00887 0.00521 -0.00134
Na1 -0.00062 0.00055 -0.00027
K1 -0.00542 -0.00064 -0.00114
K2 0.00021 -0.00375 0.00547
Ca1 0.00770 -0.00251 -0.00091
Ca2 0.00319 0.00421 -0.00686
Ca3 0.00028 0.00379 0.00863
Ca4 -0.00114 -0.00053 0.00040
Ca5 0.00019 0.00455 -0.00720
Ca6 -0.14088 -0.02130 -0.00729
Cu1 -0.00008 0.00033 0.00243
Ta1 0.00308 -0.00353 0.00426
Ta2 0.00281 0.00073 0.00156
Ta3 0.12079 -0.00234 0.00318
Ta4 0.00945 0.02668 -0.00877
Ta5 -0.00050 -0.00787 -0.01899
Ta6 0.00248 -0.00040 -0.00133
Tl1 -0.00173 -0.00457 0.00075
Tl2 0.00106 0.00340 -0.00034

Ca6 moved by -0.01500 0.00000 0.00000; energy -118384.208336
O1 0.00101 0.00084 -0.00191
O2 0.00033 -0.00075 0.00031
O3 0.00550 0.00425 -0.00315
O4 -0.00383 -0.00157 0.00015
O5 0.00169 -0.00013 -0.00337
O6 0.00112 -0.00125 0.00117
O7 -0.00599 0.00439 -0.00748
O8 -0.00269 0.00100 -0.00007
O9 0.00716 0.00102 0.00102
O10 0.00053 0.00087 -0.00045
O11 -0.01846 -0.00946 -0.01219
O12 -0.00034 -0.00067 -0.00044
O13 0.00245 0.00390 0.00054
O14 0.01028 0.00312 -0.00338
O15 0.00231 -0.00257 -0.00084
O16 0.00267 0.00132 -0.00279
O17 -0.00294 0.00192 0.00122
O18 0.00100 0.00088 0.00024
O19 0.00003 0.00004 -0.00023
O20 0.00340 0.00062 -0.00055
O21 0.00107 -0.00053 -0.00059
O22 -0.00549 0.00124 -0.00173
O23 0.01285 -0.00690 0.00075
O24 -0.00852 -0.00403 0.00062
Na1 0.00018 0.00043 0.00041
K1 0.00551 0.00089 0.00081
K2 -0.00072 0.00406 -0.00642
Ca1 -0.00700 0.00112 0.00072
Ca2 -0.00356 -0.00370 0.00629
Ca3 0.00017 -0.00490 -0.00882
Ca4 0.00042 -0.00084 -0.00019
Ca5 -0.00029 -0.00475 0.00620
Ca6 0.14273 0.02352 0.00960
Cu1 0.00231 0.00082 0.00139
Ta1 -0.00423 0.00187 -0.00268
Ta2 -0.00248 -0.00044 -0.00007
Ta3 -0.12228 0.00154 -0.00355
Ta4 -0.01261 -0.02342 0.00904
Ta5 -0.00031 0.00553 0.01685
Ta6 -0.00381 0.00062 0.00295
Tl1 0.00174 0.00442 -0.00058
Tl2 -0.00097 -0.00432 0.00123

Ca6 moved by -0.00001 0.01500 0.00000; energy -118384.208407
O1 -0.00026 -0.00066 -0.00339
O2 0.00146 0.00394 0.00176
O3 -0.00850 0.01304 -0.00187
O4 0.00151 -0.00094 -0.00335
O5 -0.00010 0.00084 -0.00054
O6 0.00088 -0.00163 -0.00142
O7 0.00736 0.01943 -0.01514
O8 0.00052 -0.01201 -0.00511
O9 0.00093 0.01630 0.00546
O10 -0.00055 -0.00244 0.00034
O11 0.00400 0.02027 0.01084
O12 0.00135 -0.00284 0.00095
O13 -0.00453 -0.00624 -0.00812
O14 0.00548 0.00386 -0.00218
O15 0.00047 -0.00319 -0.00054
O16 -0.00205 -0.00885 0.00530
O17 -0.00354 0.01095 0.00419
O18 0.00269 -0.00474 0.00119
O19 -0.00106 -0.00276 0.00807
O20 0.00102 0.00213 -0.00246
O21 0.00240 -0.00055 0.00470
O22 -0.00028 0.00537 -0.00214
O23 -0.00370 0.00562 0.00088
O24 0.00042 0.03341 -0.02259
Na1 -0.00012 0.00188 -0.00089
K1 -0.00006 0.00027 0.01008
K2 -0.00450 0.00052 -0.00739
Ca1 0.00094 -0.00076 0.00481
Ca2 0.00487 -0.00151 -0.01092
Ca3 0.00346 0.00092 0.00694
Ca4 0.00014 0.00224 0.00183
Ca5 0.00568 -0.00048 -0.00683
Ca6 -0.02329 -0.13382 0.03591
Cu1 -0.00284 0.00613 0.00182
Ta1 -0.01749 0.00215 -0.02064
Ta2 -0.00161 0.00568 0.00482
Ta3 0.00378 -0.04000 -0.01537
Ta4 0.03379 0.04415 0.01064
Ta5 -0.00558 -0.00073 0.01340
Ta6 -0.00109 0.00269 -0.00467
Tl1 -0.00263 0.01742 0.00133
Tl2 0.00062 0.00490 0.00038

Ca6 moved by 0.00001 -0.01500 0.00000; energy -118384.208399
O1 -0.00078 0.00101 0.00410
O2 -0.00199 -0.00452 -0.00216
O3 0.00704 -0.01056 0.00097
O4 -0.00122 0.00135 0.00347
O5 0.00076 -0.00121 -0.00044
O6 -0.00025 0.00190 0.00241
O7 -0.00651 -0.02011 0.01605
O8 -0.00242 0.01122 0.00267
O9 -0.00099 -0.01640 -0.00558
O10 0.00121 0.00236 -0.00102
O11 -0.00470 -0.01898 -0.01098
O12 -0.00211 0.00154 -0.00192
O13 0.00456 0.00776 0.00694
O14 -0.00447 -0.00493 0.00081
O15 -0.00146 0.00152 0.00016
O16 0.00330 0.00825 -0.00461
O17 0.00474 -0.01004 -0.00200
O18 -0.00185 0.00558 -0.00059
O19 0.00227 0.00261 -0.00820
O20 -0.00071 -0.00159 0.00204
O21 -0.00191 -0.00020 -0.00459
O22 0.00043 -0.00478 0.00260
O23 0.00592 -0.00695 -0.00146
O24 0.00069 -0.02920 0.01994
Na1 -0.00033 -0.00089 0.00101
K1 0.00010 -0.00004 -0.01027
K2 0.00390 -0.00030 0.00644
Ca1 -0.00018 -0.00070 -0.00511
Ca2 -0.00513 0.00190 0.01036
Ca3 -0.00307 -0.00195 -0.00704
Ca4 -0.00088 -0.00361 -0.00153
Ca5 -0.00587 0.00039 0.00576
Ca6 0.02139 0.13251 -0.03405
Cu1 0.00500 -0.00488 0.00200
Ta1 0.01669 -0.00372 0.02220
Ta2 0.00196 -0.00544 -0.00321
Ta3 -0.00431 0.03911 0.01484
Ta4 -0.03577 -0.04064 -0.01010
Ta5 0.00492 -0.00142 -0.01530
Ta6 -0.00021 -0.00240 0.00615
Tl1 0.00273 -0.01781 -0.00123
Tl2 -0.00055 -0.00574 0.00051

Ca6 moved by -0.00012 -0.00740 0.01305; energy -118384.208265
O1 0.00118 -0.00166 -0.00342
O2 -0.00414 -0.00506 -0.00626
O3 0.00420 -0.00787 0.01409
O4 -0.00068 -0.00433 0.00087
O5 0.00277 -0.00136 -0.00466
O6 0.00018 -0.00080 -0.00095
O7 -0.00847 -0.02892 0.03633
O8 -0.00239 0.00499 0.00392
O9 0.00529 -0.00418 0.01484
O10 0.00158 0.00385 -0.00115
O11 0.00342 0.00003 0.01436
O12 -0.00287 0.00153 -0.00312
O13 0.00310 0.00447 0.00518
O14 -0.00566 -0.00185 0.00427
O15 0.00159 -0.00541 -0.00155
O16 0.00316 0.00594 -0.00310
O17 0.00170 -0.00217 0.01067
O18 -0.00271 0.01010 -0.00104
O19 0.00337 0.00552 -0.01207
O20 0.00074 -0.00041 -0.00314
O21 -0.00334 0.00089 -0.00728
O22 0.00643 -0.00761 -0.01210
O23 0.00490 -0.00461 0.00515
O24 0.00461 -0.02065 0.02825
Na1 -0.00040 -0.00001 0.00219
K1 -0.00020 0.00897 0.00687
K2 0.00716 -0.00576 0.00940
Ca1 0.00004 0.00285 0.00101
Ca2 -0.00956 -0.00680 0.01459
Ca3 0.00387 0.00457 0.00278
Ca4 -0.00039 -0.00314 0.00285
Ca5 -0.00997 -0.00513 0.01013
Ca6 0.00402 0.09701 -0.11989
Cu1 0.00406 -0.00359 0.00076
Ta1 0.02710 -0.01325 0.03520
Ta2 0.00143 -0.00582 0.00327
Ta3 -0.00705 0.00622 -0.03112
Ta4 -0.02812 -0.02032 -0.02585
Ta5 -0.01174 0.01453 0.00480
Ta6 0.00029 0.00135 0.01226
Tl1 0.00162 -0.00892 -0.00615
Tl2 -0.00015 -0.00320 -0.00111

Ca6 moved by 0.00012 0.00740 -0.01305; energy -118384.208273
O1 -0.00224 0.00204 0.00416
O2 0.00355 0.00439 0.00578
O3 -0.00586 0.01002 -0.01506
O4 0.00103 0.00476 -0.00085
O5 -0.00208 0.00096 0.00361
O6 0.00045 0.00109 0.00195
O7 0.00951 0.02602 -0.03311
O8 0.00054 -0.00570 -0.00633
O9 -0.00525 0.00401 -0.01487
O10 -0.00090 -0.00389 0.00051
O11 -0.00361 0.00132 -0.01417
O12 0.00207 -0.00282 0.00207
O13 -0.00302 -0.00289 -0.00627
O14 0.00655 0.00073 -0.00551
O15 -0.00258 0.00375 0.00114
O16 -0.00185 -0.00652 0.00369
O17 -0.00083 0.00311 -0.00832
O18 0.00351 -0.00913 0.00169
O19 -0.00217 -0.00563 0.01185
O20 -0.00044 0.00098 0.00273
O21 0.00380 -0.00169 0.00732
O22 -0.00640 0.00843 0.01277
O23 -0.00263 0.00322 -0.00578
O24 -0.00362 0.02489 -0.03049
Na1 -0.00005 0.00102 -0.00202
K1 0.00024 -0.00855 -0.00712
K2 -0.00789 0.00610 -0.01041
Ca1 0.00072 -0.00427 -0.00135
Ca2 0.00948 0.00734 -0.01525
Ca3 -0.00348 -0.00565 -0.00277
Ca4 -0.00035 0.00173 -0.00266
Ca5 0.00957 0.00493 -0.01105
Ca6 -0.00567 -0.09564 0.11802
Cu1 -0.00186 0.00478 0.00309
Ta1 -0.02738 0.01146 -0.03321
Ta2 -0.00105 0.00596 -0.00176
Ta3 0.00652 -0.00705 0.03042
Ta4 0.02541 0.02325 0.02656
Ta5 0.01115 -0.01695 -0.00652
Ta6 -0.00158 -0.00103 -0.01055
Tl1 -0.00157 0.00874 0.00617
Tl2 0.00023 0.00237 0.00197

Cu1 moved by 0.01500 0.00000 0.00000; energy -118384.207905
O1 -0.00210 0.00037 -0.00110
O2 -0.00081 -0.00022 -0.00166
O3 -0.00445 0.00361 -0.00167
O4 0.00058 0.00088 0.00029
O5 -0.00034 0.00132 -0.00502
O6 0.00123 0.00008 0.00047
O7 -0.00005 0.00087 -0.00075
O8 0.08785 -0.01166 0.09371
O9 0.00045 -0.00066 -0.00050
O10 0.00038 -0.00085 0.00134
O11 -0.00013 0.00134 0.00052
O12 0.06247 -0.01646 0.07991
O13 -0.00455 0.00001 -0.00192
O14 0.00061 -0.00044 -0.00148
O15 -0.00220 0.00175 -0.00116
O16 -0.00329 -0.00479 0.00325
O17 0.00034 0.00224 0.00104
O18 -0.00032 -0.00030 0.00052
O19 0.00090 -0.00060 0.00053
O20 -0.00030 0.00035 0.00004
O21 -0.00140 -0.00181 -0.00102
O22 -0.00038 0.00140 -0.00019
O23 -0.00344 -0.00031 0.00147
O24 -0.00563 -0.00350 -0.00320
Na1 -0.00130 0.00242 -0.00405
K1 -0.00077 -0.00106 0.00133
K2 -0.00205 0.00230 0.00059
Ca1 0.00160 -0.00091 0.00069
Ca2 0.00214 -0.00009 -0.00256
Ca3 -0.00029 -0.00184 0.00026
Ca4 -0.00200 0.00181 0.00367
Ca5 -0.00051 0.00034 0.00017
Ca6 -0.00143 -0.00317 0.00180
Cu1 -0.20136 0.04214 -0.17113
Ta1 0.00059 -0.00044 0.00144
Ta2 0.00171 0.00082 -0.00132
Ta3 0.00160 -0.00083 -0.00107
Ta4 0.04730 -0.00285 -0.00230
Ta5 0.00154 -0.00378 0.00056
Ta6 0.01770 -0.00320 0.01537
Tl1 0.00239 0.00643 -0.00190
Tl2 0.00765 -0.01070 -0.00489

Cu1 moved by -0.01500 0.00000 0.00000; energy -118384.207892
O1 0.00106 -0.00002 0.00187
O2 0.00022 -0.00038 0.00115
O3 0.00287 -0.00162 0.00078
O4 -0.00025 -0.00045 -0.00021
O5 0.00104 -0.00167 0.00397
O6 -0.00061 0.00018 0.00053
O7 0.00066 -0.00070 0.00000
O8 -0.08513 0.01023 -0.08947
O9 -0.00020 0.00048 0.00024
O10 0.00027 0.00076 -0.00204
O11 0.00008 0.00003 -0.00045
O12 -0.06443 0.01639 -0.08565
O13 0.00489 0.00161 0.00087
O14 0.00045 -0.00058 0.00006
O15 0.00122 -0.00334 0.00084
O16 0.00471 0.00423 -0.00272
O17 0.00054 -0.00117 0.00148
O18 0.00117 0.00115 0.00009
O19 0.00033 0.00047 -0.00074
O20 0.00061 0.00017 -0.00042
O21 0.00187 0.00102 0.00106
O22 0.00050 -0.00080 0.00077
O23 0.00583 -0.00121 -0.00202
O24 0.00601 0.00424 0.00208
Na1 0.00083 -0.00143 0.00414
K1 0.00084 0.00138 -0.00154
K2 0.00148 -0.00199 -0.00150
Ca1 -0.00087 -0.00055 -0.00095
Ca2 -0.00243 0.00056 0.00205
Ca3 0.00070 0.00076 -0.00039
Ca4 0.00130 -0.00321 -0.00347
Ca5 0.00032 -0.00047 -0.00122
Ca6 0.00097 0.00468 -0.00054
Cu1 0.19952 -0.04160 0.17327
Ta1 -0.00137 -0.00116 0.00026
Ta2 -0.00139 -0.00057 0.00292
Ta3 -0.00242 0.00009 0.00059
Ta4 -0.04989 0.00572 0.00293
Ta5 -0.00225 0.00147 -0.00258
Ta6 -0.01903 0.00346 -0.01386
Tl1 -0.00227 -0.00648 0.00205
Tl2 -0.00777 0.01027 0.00583

Cu1 moved by -0.00001 0.01500 0.00000; energy -118384.208920
O1 -0.00044 -0.00020 0.00019
O2 0.00110 0.00082 0.00187
O3 0.00012 0.00220 0.00179
O4 -0.00047 -0.00105 0.00023
O5 -0.00006 -0.00123 0.00235
O6 0.00051 0.00035 0.00077
O7 0.00044 -0.00077 0.00076
O8 -0.02372 0.02038 -0.01917
O9 -0.00180 -0.00267 0.00119
O10 0.00114 0.00052 -0.00189
O11 0.00032 -0.00153 -0.00079
O12 -0.00868 0.01913 -0.02066
O13 0.00340 0.00324 0.00264
O14 0.00000 -0.00147 0.00127
O15 0.00180 -0.00595 0.00064
O16 0.00452 0.00358 -0.00231
O17 0.00031 -0.00039 -0.00089
O18 0.00036 0.00053 0.00056
O19 0.00061 0.00072 -0.00092
O20 0.00014 -0.00067 -0.00083
O21 0.00174 0.00323 0.00203
O22 0.00063 -0.00141 -0.00042
O23 0.00130 -0.00151 -0.00016
O24 0.01285 0.00898 0.00435
Na1 0.00212 -0.00039 -0.00345
K1 -0.00048 0.00035 -0.00146
K2 0.00164 0.00213 0.00475
Ca1 0.00071 -0.00074 -0.00228
Ca2 -0.00206 0.00025 0.00373
Ca3 0.00059 0.00112 -0.00002
Ca4 0.00054 -0.00055 0.00269
Ca5 0.00015 0.00029 -0.00158
Ca6 -0.00047 0.00625 -0.00106
Cu1 0.04321 -0.06483 0.04445
Ta1 -0.00127 -0.00167 -0.00178
Ta2 -0.00103 -0.00093 0.00060
Ta3 0.00105 0.00504 -0.00075
Ta4 -0.02027 -0.01678 -0.01305
Ta5 -0.00225 0.00360 0.00066
Ta6 -0.01176 -0.00011 -0.01026
Tl1 0.00717 0.00705 -0.00043
Tl2 -0.01373 0.01507 0.00673

Cu1 moved by 0.00001 -0.01500 0.00000; energy -118384.208906
O1 -0.00060 0.00054 0.00064
O2 -0.00171 -0.00143 -0.00243
O3 -0.00171 -0.00019 -0.00271
O4 0.00080 0.00150 -0.00014
O5 0.00075 0.00091 -0.00346
O6 0.00010 -0.00008 0.00028
O7 0.00016 0.00092 -0.00158
O8 0.02199 -0.02047 0.01651
O9 0.00205 0.00248 -0.00148
O10 -0.00050 -0.00057 0.00120
O11 -0.00036 0.00287 0.00087
O12 0.00782 -0.02065 0.01938
O13 -0.00316 -0.00162 -0.00369
O14 0.00107 0.00042 -0.00274
O15 -0.00277 0.00436 -0.00095
O16 -0.00333 -0.00421 0.00300
O17 0.00054 0.00141 0.00348
O18 0.00048 0.00036 0.00004
O19 0.00063 -0.00085 0.00069
O20 0.00016 0.00119 0.00050
O21 -0.00127 -0.00401 -0.00198
O22 -0.00051 0.00202 0.00103
O23 0.00107 -0.00007 -0.00038
O24 -0.01252 -0.00833 -0.00551
Na1 -0.00259 0.00133 0.00360
K1 0.00054 -0.00001 0.00125
K2 -0.00224 -0.00186 -0.00575
Ca1 0.00003 -0.00068 0.00203
Ca2 0.00178 0.00023 -0.00427
Ca3 -0.00018 -0.00220 -0.00015
Ca4 -0.00125 -0.00091 -0.00255
Ca5 -0.00034 -0.00042 0.00057
Ca6 0.00002 -0.00477 0.00233
Cu1 -0.04066 0.06535 -0.04017
Ta1 0.00050 0.00005 0.00357
Ta2 0.00138 0.00108 0.00085
Ta3 -0.00188 -0.00572 0.00026
Ta4 0.01709 0.02025 0.01386
Ta5 0.00154 -0.00593 -0.00280
Ta6 0.01062 0.00026 0.01201
Tl1 -0.00690 -0.00707 0.00058
Tl2 0.01331 -0.01553 -0.00570

Cu1 moved by -0.00012 -0.00740 0.01305; energy -118384.207618
O1 -0.00088 0.00070 -0.00146
O2 -0.00369 -0.00097 -0.00478
O3 -0.00173 0.00219 -0.00064
O4 0.00091 0.00151 0.00070
O5 0.00039 0.00146 -0.00522
O6 0.00138 -0.00016 -0.00158
O7 -0.00021 0.00049 -0.00215
O8 0.07551 -0.01654 0.10509
O9 0.00220 0.00323 -0.00042
O10 -0.00084 -0.00164 0.00141
O11 -0.00062 0.00189 0.00110
O12 0.06482 -0.03164 0.11683
O13 -0.00329 -0.00153 -0.00324
O14 0.00145 0.00029 -0.00301
O15 -0.00298 0.00441 -0.00075
O16 -0.00449 -0.00340 0.00612
O17 0.00063 0.00131 0.00257
O18 0.00074 -0.00205 -0.00085
O19 0.00191 -0.00116 -0.00184
O20 0.00036 0.00028 -0.00122
O21 -0.00174 -0.00336 -0.00284
O22 -0.00029 0.00086 -0.00044
O23 -0.00081 0.00118 0.00236
O24 0.00050 -0.00342 0.00383
Na1 -0.00654 -0.00284 0.01035
K1 0.00046 -0.00175 0.00247
K2 -0.00026 0.00401 0.00001
Ca1 0.00006 -0.00241 0.00267
Ca2 0.00014 0.00167 -0.00147
Ca3 -0.00019 -0.00240 0.00058
Ca4 -0.00029 0.00244 0.00478
Ca5 -0.00022 0.00020 0.00159
Ca6 0.00036 -0.00199 0.00024
Cu1 -0.16698 0.06790 -0.23688
Ta1 -0.00038 0.00162 0.00621
Ta2 0.00039 0.00447 0.00567
Ta3 -0.00204 -0.00478 -0.00173
Ta4 0.01972 -0.00374 -0.01627
Ta5 0.00136 -0.00504 -0.00024
Ta6 0.01996 -0.00404 0.01993
Tl1 -0.00165 0.00018 -0.00185
Tl2 0.00681 -0.00749 -0.00555

Cu1 moved by 0.00012 0.00740 -0.01305; energy -118384.207546
O1 -0.00017 -0.00036 0.00225
O2 0.00310 0.00037 0.00425
O3 0.00016 -0.00018 -0.00023
O4 -0.00056 -0.00106 -0.00064
O5 0.00033 -0.00179 0.00416
O6 -0.00075 0.00040 0.00262
O7 0.00082 -0.00033 0.00137
O8 -0.07171 0.01627 -0.10362
O9 -0.00195 -0.00341 0.00017
O10 0.00147 0.00158 -0.00206
O11 0.00056 -0.00055 -0.00102
O12 -0.07292 0.03213 -0.12690
O13 0.00353 0.00314 0.00217
O14 -0.00040 -0.00133 0.00156
O15 0.00199 -0.00597 0.00042
O16 0.00577 0.00282 -0.00545
O17 0.00023 -0.00032 0.00000
O18 0.00011 0.00293 0.00145
O19 -0.00069 0.00105 0.00161
O20 -0.00005 0.00023 0.00086
O21 0.00222 0.00258 0.00288
O22 0.00042 -0.00027 0.00102
O23 0.00318 -0.00272 -0.00288
O24 -0.00004 0.00439 -0.00483
Na1 0.00629 0.00391 -0.01060
K1 -0.00039 0.00205 -0.00267
K2 -0.00031 -0.00374 -0.00091
Ca1 0.00066 0.00097 -0.00294
Ca2 -0.00045 -0.00119 0.00098
Ca3 0.00059 0.00133 -0.00072
Ca4 -0.00043 -0.00381 -0.00455
Ca5 0.00002 -0.00035 -0.00263
Ca6 -0.00081 0.00354 0.00100
Cu1 0.17080 -0.06911 0.24642
Ta1 -0.00038 -0.00323 -0.00446
Ta2 -0.00003 -0.00423 -0.00416
Ta3 0.00122 0.00410 0.00122
Ta4 -0.02290 0.00677 0.01666
Ta5 -0.00208 0.00272 -0.00185
Ta6 -0.02142 0.00425 -0.01840
Tl1 0.00170 -0.00035 0.00199
Tl2 -0.00678 0.00672 0.00652

Ta1 moved by 0.01500 0.00000 0.00000; energy -118384.205548
O1 0.00118 -0.00120 0.00032
O2 0.04984 0.02160 0.01696
O3 0.01067 -0.00402 0.00133
O4 0.00082 0.00180 -0.00195
O5 -0.01696 -0.00378 0.00490
O6 -0.00049 -0.00209 0.00072
O7 0.15061 -0.03143 0.09844
O8 0.00001 -0.00143 -0.00231
O9 -0.02112 -0.00752 -0.00242
O10 -0.01533 -0.00359 -0.00178
O11 -0.01390 0.00463 0.00650
O12 -0.00884 0.00101 -0.00468
O13 0.00045 0.00137 -0.00043
O14 0.02557 -0.01083 0.00785
O15 0.00463 -0.01138 0.00077
O16 0.00984 -0.00321 -0.00729
O17 0.00955 0.00115 0.00916
O18 0.04314 -0.02396 0.00199
O19 0.12995 0.02584 -0.08000
O20 0.00136 0.00174 -0.00131
O21 0.01117 -0.02371 -0.02481
O22 0.00384 -0.00960 0.00444
O23 0.00814 -0.01105 0.00451
O24 0.00475 0.00586 0.00626
Na1 0.00221 -0.01135 -0.01143
K1 0.00272 -0.01190 -0.00033
K2 0.01152 0.00164 -0.00522
Ca1 0.00218 0.01306 0.00159
Ca2 -0.03265 0.00444 -0.00703
Ca3 0.00305 0.00052 -0.00198
Ca4 -0.00047 0.01958 0.00486
Ca5 0.12071 -0.00586 0.00218
Ca6 0.00343 -0.01636 0.02225
Cu1 0.00208 -0.00030 0.00142
Ta1 -0.51079 -0.01386 -0.02609
Ta2 0.00967 -0.01090 0.00035
Ta3 0.01368 0.04909 -0.05624
Ta4 -0.01200 0.00060 -0.00185
Ta5 -0.01096 0.00443 -0.00374
Ta6 0.00752 0.05863 0.03554
Tl1 -0.00451 0.01020 0.01103
Tl2 0.00368 -0.00788 -0.00243

Ta1 moved by -0.01500 0.00000 0.00000; energy -118384.205478
O1 -0.00220 0.00153 0.00048
O2 -0.05126 -0.02267 -0.01767
O3 -0.01219 0.00596 -0.00221
O4 -0.00050 -0.00130 0.00201
O5 0.01777 0.00325 -0.00607
O6 0.00109 0.00237 0.00029
O7 -0.15946 0.03447 -0.10976
O8 -0.00185 0.00069 -0.00009
O9 0.02136 0.00719 0.00227
O10 0.01613 0.00379 0.00114
O11 0.01380 -0.00321 -0.00638
O12 0.00802 -0.00228 0.00362
O13 -0.00033 0.00012 -0.00070
O14 -0.02213 0.01068 -0.01218
O15 -0.00551 0.00966 -0.00112
O16 -0.00845 0.00251 0.00788
O17 -0.00862 -0.00008 -0.00659
O18 -0.04315 0.02500 -0.00136
O19 -0.13721 -0.02922 0.08833
O20 -0.00099 -0.00120 0.00098
O21 -0.00915 0.02241 0.02605
O22 -0.00374 0.01019 -0.00382
O23 -0.00580 0.00954 -0.00504
O24 -0.00447 -0.00471 -0.00712
Na1 -0.00259 0.01243 0.01169
K1 -0.00259 0.01230 0.00013
K2 -0.01204 -0.00139 0.00435
Ca1 -0.00159 -0.01436 -0.00180
Ca2 0.03218 -0.00389 0.00625
Ca3 -0.00260 -0.00159 0.00187
Ca4 -0.00014 -0.02104 -0.00463
Ca5 -0.12110 0.00579 -0.00341
Ca6 -0.00387 0.01783 -0.02106
Cu1 0.00012 0.00148 0.00241
Ta1 0.52637 0.01130 0.03242
Ta2 -0.00984 0.01122 0.00113
Ta3 -0.01445 -0.04944 0.05501
Ta4 0.00915 0.00247 0.00232
Ta5 0.01016 -0.00678 0.00163
Ta6 -0.00937 -0.05769 -0.03366
Tl1 0.00455 -0.01029 -0.01075
Tl2 -0.00358 0.00696 0.00327

Ta1 moved by -0.00001 0.01500 0.00000; energy -118384.206238
O1 -0.00301 -0.02265 0.00638
O2 -0.01511 0.13787 0.02301
O3 -0.00303 -0.01214 0.01409
O4 -0.00091 -0.00939 -0.00630
O5 -0.01031 0.00242 -0.00641
O6 0.01354 -0.02439 0.00398
O7 -0.03522 0.05311 -0.03313
O8 0.00050 -0.00662 -0.00850
O9 0.00042 -0.00157 0.00549
O10 0.01290 0.00227 -0.00580
O11 -0.00341 0.00444 0.00765
O12 -0.01583 0.00594 -0.01734
O13 -0.00219 -0.01837 -0.02028
O14 0.00245 0.01718 0.00529
O15 -0.00181 -0.01493 -0.00729
O16 0.00208 0.00539 -0.01248
O17 0.00353 0.00221 0.01192
O18 0.01229 0.05937 0.00690
O19 0.03681 0.04737 -0.03225
O20 0.00250 -0.01265 0.01616
O21 0.00059 0.04942 0.00677
O22 0.00221 -0.01067 0.01032
O23 0.00316 -0.00680 0.00826
O24 0.00020 -0.00088 0.00543
Na1 -0.00958 -0.00274 0.01175
K1 -0.01189 0.01797 -0.00290
K2 0.00147 -0.00043 -0.00560
Ca1 0.02049 0.03507 -0.00881
Ca2 -0.00438 0.00582 -0.04529
Ca3 0.00021 0.00535 -0.00460
Ca4 0.01870 0.02479 0.00219
Ca5 0.00319 -0.02668 0.00629
Ca6 -0.00295 0.00357 -0.01181
Cu1 0.00145 -0.00028 0.00421
Ta1 -0.01441 -0.42121 0.01940
Ta2 -0.07434 0.09263 -0.00908
Ta3 0.00561 0.00835 -0.03232
Ta4 0.00039 0.01877 0.00619
Ta5 -0.00291 0.02758 -0.01537
Ta6 0.06624 -0.02968 0.07803
Tl1 0.00253 -0.00183 0.01506
Tl2 -0.00220 -0.00302 0.01086

Ta1 moved by 0.00001 -0.01500 0.00000; energy -118384.206262
O1 0.00193 0.02307 -0.00571
O2 0.01647 -0.12502 -0.01592
O3 0.00139 0.01412 -0.01472
O4 0.00126 0.00989 0.00631
O5 0.01094 -0.00266 0.00534
O6 -0.01292 0.02463 -0.00301
O7 0.03590 -0.05363 0.03272
O8 -0.00231 0.00592 0.00623
O9 -0.00021 0.00154 -0.00582
O10 -0.01249 -0.00244 0.00521
O11 0.00336 -0.00308 -0.00768
O12 0.01503 -0.00728 0.01630
O13 0.00226 0.01997 0.01930
O14 -0.00199 -0.01847 -0.00583
O15 0.00082 0.01342 0.00692
O16 -0.00078 -0.00612 0.01323
O17 -0.00271 -0.00118 -0.00957
O18 -0.00945 -0.07149 -0.00765
O19 -0.03449 -0.04661 0.03167
O20 -0.00228 0.01331 -0.01665
O21 -0.00126 -0.05031 -0.00775
O22 -0.00208 0.01134 -0.00987
O23 -0.00088 0.00533 -0.00880
O24 0.00013 0.00202 -0.00630
Na1 0.00904 0.00370 -0.01146
K1 0.01170 -0.01743 0.00263
K2 -0.00199 0.00077 0.00468
Ca1 -0.01943 -0.03625 0.00851
Ca2 0.00397 -0.00521 0.04534
Ca3 0.00020 -0.00647 0.00456
Ca4 -0.01985 -0.02651 -0.00199
Ca5 -0.00312 0.02660 -0.00755
Ca6 0.00245 -0.00232 0.01332
Cu1 0.00073 0.00144 -0.00040
Ta1 0.01011 0.41961 -0.02509
Ta2 0.07562 -0.09339 0.01061
Ta3 -0.00635 -0.00944 0.03225
Ta4 -0.00325 -0.01566 -0.00599
Ta5 0.00221 -0.03007 0.01365
Ta6 -0.06752 0.03028 -0.07610
Tl1 -0.00252 0.00182 -0.01486
Tl2 0.00231 0.00226 -0.01000

Ta1 moved by -0.00012 -0.00740 0.01305; energy -118384.205634
O1 0.00123 0.00820 -0.00101
O2 0.01049 -0.01592 0.05202
O3 -0.00014 0.02766 -0.01175
O4 0.00078 0.00327 -0.00465
O5 -0.00099 -0.01218 0.01097
O6 -0.00453 0.00881 0.00132
O7 0.11319 -0.05692 0.14357
O8 -0.00127 0.00130 0.00260
O9 0.00332 0.01501 -0.00247
O10 -0.00228 -0.00083 0.01154
O11 0.00570 -0.00371 -0.01601
O12 -0.00343 -0.00571 -0.01207
O13 0.00112 0.01078 0.01000
O14 -0.01165 -0.00182 0.01853
O15 0.00400 -0.00999 -0.00129
O16 0.00577 -0.00225 -0.01886
O17 -0.00499 -0.00359 -0.02550
O18 0.00023 -0.04402 0.03258
O19 -0.09252 -0.04530 0.12248
O20 -0.00162 0.01233 -0.00618
O21 -0.01551 -0.04512 -0.00363
O22 -0.00230 0.01633 -0.00850
O23 -0.00588 0.01897 -0.02051
O24 0.00042 0.00545 -0.01828
Na1 -0.00293 0.01475 0.00832
K1 0.00493 -0.01022 -0.00650
K2 -0.00464 -0.00605 0.00997
Ca1 -0.00563 -0.01804 -0.01288
Ca2 0.01075 -0.04528 0.07023
Ca3 0.00072 -0.00079 0.00848
Ca4 -0.00757 -0.01865 -0.01100
Ca5 -0.00506 0.01970 -0.05406
Ca6 0.00399 -0.01916 0.03021
Cu1 0.00142 -0.00128 0.00480
Ta1 -0.00844 0.22744 -0.44969
Ta2 0.02933 -0.04140 -0.00642
Ta3 -0.01289 -0.05393 0.07496
Ta4 0.00000 -0.02295 0.01859
Ta5 0.00017 -0.01064 0.02131
Ta6 -0.00237 0.07198 0.02302
Tl1 0.00022 0.01921 0.01307
Tl2 -0.00119 0.01451 0.00277

Ta1 moved by 0.00012 0.00740 -0.01305; energy -118384.205594
O1 -0.00231 -0.00778 0.00180
O2 -0.01123 0.01519 -0.05306
O3 -0.00156 -0.02597 0.01103
O4 -0.00044 -0.00274 0.00476
O5 0.00171 0.01183 -0.01200
O6 0.00517 -0.00855 -0.00033
O7 -0.12246 0.05842 -0.15098
O8 -0.00053 -0.00207 -0.00502
O9 -0.00308 -0.01518 0.00219
O10 0.00289 0.00073 -0.01216
O11 -0.00573 0.00515 0.01605
O12 0.00275 0.00436 0.01119
O13 -0.00106 -0.00936 -0.01119
O14 0.01670 0.00156 -0.02373
O15 -0.00497 0.00850 0.00101
O16 -0.00455 0.00145 0.01968
O17 0.00583 0.00471 0.02811
O18 0.00074 0.04329 -0.03277
O19 0.08497 0.04297 -0.11653
O20 0.00188 -0.01168 0.00587
O21 0.01713 0.04384 0.00520
O22 0.00242 -0.01558 0.00909
O23 0.00817 -0.02049 0.01993
O24 -0.00015 -0.00443 0.01732
Na1 0.00246 -0.01362 -0.00821
K1 -0.00490 0.01057 0.00640
K2 0.00406 0.00634 -0.01087
Ca1 0.00637 0.01660 0.01286
Ca2 -0.01097 0.04474 -0.06929
Ca3 -0.00031 -0.00035 -0.00861
Ca4 0.00679 0.01727 0.01115
Ca5 0.00478 -0.01989 0.05313
Ca6 -0.00464 0.02073 -0.02917
Cu1 0.00076 0.00251 -0.00098
Ta1 0.02169 -0.22614 0.45457
Ta2 -0.02897 0.04162 0.00783
Ta3 0.01240 0.05314 -0.07576
Ta4 -0.00275 0.02638 -0.01817
Ta5 -0.00083 0.00804 -0.02343
Ta6 0.00063 -0.07134 -0.02210
Tl1 -0.00019 -0.01944 -0.01287
Tl2 0.00130 -0.01534 -0.00184

Ta2 moved by 0.01500 0.00000 0.00000; energy -118384.205690
O1 0.01101 -0.00795 0.03294
O2 0.00672 0.00793 0.00692
O3 0.00041 -0.00094 -0.00040
O4 -0.01030 -0.00289 0.00068
O5 0.00493 0.00524 -0.00666
O6 0.11880 -0.07402 0.01059
O7 -0.01309 0.00348 -0.00778
O8 -0.01205 0.00018 0.00093
O9 0.00310 0.00457 0.00416
O10 0.14580 0.10076 -0.02047
O11 0.00215 -0.00371 -0.00450
O12 0.00052 0.00094 0.00132
O13 0.03919 0.01702 0.02006
O14 0.01131 0.00537 -0.00701
O15 0.01141 -0.00577 0.00658
O16 0.00209 0.00109 -0.00121
O17 0.00525 0.00651 0.00955
O18 0.03017 0.00934 0.00250
O19 -0.01784 0.00419 0.00714
O20 0.05242 0.00460 -0.02630
O21 0.01229 0.00429 0.00381
O22 -0.02085 0.00519 0.00100
O23 0.00229 -0.00107 0.00053
O24 -0.00102 0.00192 0.00052
Na1 0.00124 0.00042 -0.00034
K1 0.01199 -0.00398 0.00012
K2 0.00189 0.00491 0.00825
Ca1 -0.03269 -0.00761 -0.00245
Ca2 0.00165 -0.00525 -0.01686
Ca3 0.00557 -0.00735 0.03574
Ca4 0.12126 0.00355 0.00231
Ca5 0.00433 0.02559 0.00177
Ca6 0.00240 -0.00104 0.00108
Cu1 0.00261 -0.00062 0.00151
Ta1 0.00937 -0.07544 -0.00811
Ta2 -0.49749 -0.02322 0.01593
Ta3 -0.01039 -0.00233 -0.00158
Ta4 0.00739 0.00798 0.01348
Ta5 0.00646 -0.00086 -0.07130
Ta6 -0.01305 -0.00235 0.00088
Tl1 0.00219 0.00088 0.00634
Tl2 -0.00947 0.00044 -0.02160

Ta2 moved by -0.01500 0.00000 0.00000; energy -118384.205753
O1 -0.01393 0.00673 -0.03193
O2 -0.00728 -0.00849 -0.00734
O3 -0.00205 0.00296 -0.00048
O4 0.01068 0.00337 -0.00064
O5 -0.00426 -0.00560 0.00563
O6 -0.11045 0.06628 -0.00786
O7 0.01374 -0.00332 0.00708
O8 0.01008 -0.00082 -0.00308
O9 -0.00286 -0.00477 -0.00441
O10 -0.13640 -0.09118 0.01694
O11 -0.00219 0.00512 0.00462
O12 -0.00132 -0.00223 -0.00239
O13 -0.03821 -0.01536 -0.02111
O14 -0.01034 -0.00639 0.00565
O15 -0.01252 0.00422 -0.00704
O16 -0.00084 -0.00173 0.00178
O17 -0.00450 -0.00555 -0.00711
O18 -0.03237 -0.00499 -0.00246
O19 0.01907 -0.00448 -0.00739
O20 -0.05119 -0.00397 0.02513
O21 -0.01188 -0.00513 -0.00384
O22 0.02086 -0.00453 -0.00066
O23 0.00000 -0.00047 -0.00106
O24 0.00129 -0.00080 -0.00141
Na1 -0.00170 0.00057 0.00050
K1 -0.01199 0.00422 -0.00036
K2 -0.00253 -0.00458 -0.00910
Ca1 0.03358 0.00649 0.00212
Ca2 -0.00179 0.00578 0.01655
Ca3 -0.00530 0.00614 -0.03565
Ca4 -0.12181 -0.00480 -0.00229
Ca5 -0.00455 -0.02568 -0.00289
Ca6 -0.00290 0.00253 0.00020
Cu1 -0.00049 0.00179 0.00236
Ta1 -0.01011 0.07454 0.00968
Ta2 0.48400 0.01852 -0.01315
Ta3 0.00970 0.00164 0.00104
Ta4 -0.00971 -0.00474 -0.01282
Ta5 -0.00669 -0.00145 0.07003
Ta6 0.01178 0.00258 0.00082
Tl1 -0.00215 -0.00107 -0.00624
Tl2 0.00948 -0.00139 0.02269

Ta2 moved by -0.00001 0.01500 0.00000; energy -118384.205683
O1 -0.01354 0.02092 0.03618
O2 -0.00676 -0.02749 -0.00750
O3 -0.00302 -0.00862 -0.00862
O4 -0.00060 -0.00624 0.01157
O5 -0.00108 -0.01936 0.00357
O6 -0.06665 0.10565 -0.01033
O7 0.00556 -0.01058 0.01147
O8 -0.00730 0.00677 -0.00700
O9 -0.00075 -0.01185 -0.00565
O10 0.11165 0.14391 -0.02156
O11 -0.00134 0.00150 0.00442
O12 -0.00157 0.00003 -0.00098
O13 0.00624 0.05859 0.02805
O14 -0.00533 -0.02040 0.01767
O15 0.00385 -0.01810 0.01096
O16 0.00113 0.00277 -0.01028
O17 0.00528 0.00584 0.01303
O18 -0.02251 0.02973 -0.00529
O19 0.00420 -0.01147 -0.01115
O20 0.00922 0.05441 -0.01819
O21 -0.00113 -0.02527 -0.01724
O22 -0.00096 0.01836 0.00608
O23 0.00409 -0.00514 -0.00609
O24 -0.00637 -0.00065 -0.00757
Na1 -0.00044 0.00431 0.00104
K1 -0.00332 0.01057 0.00216
K2 0.00355 -0.00025 0.01021
Ca1 0.00905 0.08392 0.01048
Ca2 -0.00777 -0.00224 0.02438
Ca3 -0.00349 -0.00030 -0.03613
Ca4 -0.00416 -0.05518 0.01017
Ca5 0.00427 0.03409 0.00007
Ca6 0.00035 0.00630 -0.00300
Cu1 0.00178 -0.00042 0.00638
Ta1 -0.01157 0.09235 0.00563
Ta2 -0.02593 -0.49634 0.03776
Ta3 0.00027 0.01759 -0.00821
Ta4 0.02604 0.01765 0.04312
Ta5 -0.00080 -0.01643 -0.07403
Ta6 0.00233 0.03210 0.00954
Tl1 -0.00070 -0.00285 -0.01380
Tl2 -0.00181 -0.00819 -0.03123

Ta2 moved by 0.00001 -0.01500 0.00000; energy -118384.205688
O1 0.01100 -0.02228 -0.03502
O2 0.00626 0.02694 0.00703
O3 0.00148 0.01070 0.00786
O4 0.00088 0.00657 -0.01149
O5 0.00176 0.01904 -0.00474
O6 0.07477 -0.11096 0.01264
O7 -0.00494 0.01083 -0.01217
O8 0.00545 -0.00752 0.00463
O9 0.00099 0.01171 0.00551
O10 -0.10188 -0.13806 0.01859
O11 0.00127 -0.00011 -0.00424
O12 0.00072 -0.00128 -0.00013
O13 -0.00641 -0.05707 -0.03142
O14 0.00638 0.01939 -0.01899
O15 -0.00478 0.01628 -0.01138
O16 0.00017 -0.00341 0.01077
O17 -0.00445 -0.00483 -0.01038
O18 0.01889 -0.02503 0.00500
O19 -0.00297 0.01137 0.01095
O20 -0.00869 -0.05322 0.01736
O21 0.00169 0.02417 0.01709
O22 0.00108 -0.01773 -0.00551
O23 -0.00176 0.00363 0.00562
O24 0.00661 0.00181 0.00668
Na1 -0.00001 -0.00331 -0.00087
K1 0.00337 -0.01027 -0.00238
K2 -0.00411 0.00048 -0.01106
Ca1 -0.00833 -0.08723 -0.01100
Ca2 0.00747 0.00252 -0.02471
Ca3 0.00393 -0.00062 0.03616
Ca4 0.00347 0.05368 -0.00994
Ca5 -0.00430 -0.03404 -0.00120
Ca6 -0.00082 -0.00483 0.00422
Cu1 0.00040 0.00159 -0.00250
Ta1 0.01052 -0.09374 -0.00415
Ta2 0.01530 0.49482 -0.03218
Ta3 -0.00106 -0.01837 0.00745
Ta4 -0.02873 -0.01449 -0.04268
Ta5 0.00041 0.01472 0.07205
Ta6 -0.00367 -0.03165 -0.00756
Tl1 0.00072 0.00263 0.01397
Tl2 0.00189 0.00717 0.03218

Ta2 moved by -0.00012 -0.00740 0.01305; energy -118384.205764
O1 0.01257 -0.00220 0.00950
O2 0.00369 0.01671 0.00546
O3 -0.00077 -0.00979 0.00352
O4 0.01356 0.02357 -0.01682
O5 0.00251 0.01411 -0.00330
O6 0.04992 -0.06794 0.04323
O7 -0.00109 0.00659 -0.00412
O8 -0.01136 -0.00368 0.00280
O9 -0.00003 0.00209 0.00128
O10 -0.07788 -0.09587 0.05195
O11 0.00196 0.00171 -0.01731
O12 -0.00396 0.00025 -0.01026
O13 -0.01149 -0.01852 0.03920
O14 0.00218 0.01199 -0.01059
O15 -0.00716 0.03272 -0.01272
O16 0.00231 0.00372 -0.01346
O17 -0.00162 -0.00408 -0.02616
O18 0.01028 -0.01391 0.02651
O19 -0.00154 0.00442 0.01144
O20 0.00632 -0.00846 0.13425
O21 0.00208 0.00443 0.01187
O22 0.00901 -0.01096 -0.00445
O23 0.00393 -0.01455 -0.01101
O24 -0.00937 -0.01282 -0.01261
Na1 0.00013 -0.00379 0.00134
K1 0.00237 -0.00624 -0.00540
K2 0.00550 0.01066 0.00136
Ca1 -0.00572 -0.03857 -0.02789
Ca2 -0.01648 0.03031 0.00425
Ca3 0.02346 -0.02402 0.03919
Ca4 -0.00093 0.03459 -0.02957
Ca5 -0.00235 -0.02397 -0.00565
Ca6 0.00017 0.00153 0.00694
Cu1 -0.00111 0.00098 0.00458
Ta1 0.00464 -0.05478 -0.01342
Ta2 0.02519 0.27506 -0.40365
Ta3 -0.00219 0.00515 0.02358
Ta4 0.04219 0.04963 0.04701
Ta5 -0.06185 -0.05944 0.08498
Ta6 -0.00349 -0.02910 0.01270
Tl1 0.00210 -0.00763 0.01648
Tl2 -0.00570 -0.01992 0.04503

Ta2 moved by 0.00012 0.00740 -0.01305; energy -118384.205786
O1 -0.01396 0.00203 -0.00823
O2 -0.00422 -0.01721 -0.00586
O3 -0.00081 0.01170 -0.00442
O4 -0.01315 -0.02303 0.01682
O5 -0.00182 -0.01438 0.00228
O6 -0.04720 0.06647 -0.04218
O7 0.00169 -0.00639 0.00330
O8 0.00946 0.00300 -0.00520
O9 0.00025 -0.00235 -0.00161
O10 0.08375 0.09940 -0.05253
O11 -0.00198 -0.00043 0.01718
O12 0.00316 -0.00149 0.00924
O13 0.01058 0.01725 -0.04585
O14 -0.00110 -0.01292 0.00906
O15 0.00616 -0.03406 0.01232
O16 -0.00100 -0.00426 0.01396
O17 0.00250 0.00504 0.02848
O18 -0.01042 0.01557 -0.02546
O19 0.00276 -0.00445 -0.01157
O20 -0.00710 0.01021 -0.12185
O21 -0.00159 -0.00517 -0.01175
O22 -0.00878 0.01151 0.00508
O23 -0.00155 0.01290 0.01038
O24 0.00944 0.01379 0.01156
Na1 -0.00057 0.00473 -0.00119
K1 -0.00235 0.00655 0.00513
K2 -0.00602 -0.01028 -0.00230
Ca1 0.00653 0.03710 0.02725
Ca2 0.01599 -0.02955 -0.00471
Ca3 -0.02234 0.02242 -0.03868
Ca4 0.00005 -0.03587 0.02972
Ca5 0.00218 0.02368 0.00463
Ca6 -0.00063 0.00001 -0.00562
Cu1 0.00328 0.00019 -0.00072
Ta1 -0.00540 0.05285 0.01522
Ta2 -0.02869 -0.27477 0.39606
Ta3 0.00137 -0.00568 -0.02378
Ta4 -0.04451 -0.04626 -0.04610
Ta5 0.06008 0.05648 -0.08609
Ta6 0.00214 0.02908 -0.01105
Tl1 -0.00209 0.00740 -0.01631
Tl2 0.00587 0.01917 -0.04454

Ta3 moved by 0.01500 0.00000 0.00000; energy -118384.205347
O1 0.00498 0.00180 -0.00965
O2 0.00030 -0.00049 0.00290
O3 0.01408 0.03180 -0.00857
O4 -0.01395 -0.00696 0.00018
O5 0.00558 0.00101 -0.01308
O6 0.00376 -0.00641 0.00248
O7 -0.01764 0.00408 -0.00457
O8 -0.00812 0.00271 0.00101
O9 0.16231 0.06740 0.09490
O10 0.00148 0.00186 -0.00099
O11 0.15730 -0.07045 -0.08324
O12 0.00029 0.00008 -0.00071
O13 0.00862 0.01149 0.00264
O14 0.04772 0.01611 -0.02288
O15 0.00965 -0.00758 -0.00287
O16 0.00569 0.00531 -0.01055
O17 0.01193 -0.01364 -0.02520
O18 0.00104 0.00037 0.00094
O19 -0.00115 0.00151 -0.00172
O20 0.01123 0.00092 -0.00281
O21 0.00209 0.00022 -0.00111
O22 -0.01601 0.00509 -0.00540
O23 0.04936 -0.02890 0.00982
O24 -0.01558 -0.00140 -0.00697
Na1 0.00099 0.00084 0.00096
K1 0.01272 0.00360 0.00393
K2 0.00260 0.00779 -0.01071
Ca1 -0.03240 0.00465 0.00398
Ca2 0.00112 -0.00785 0.01021
Ca3 0.00430 -0.01258 -0.02667
Ca4 0.00235 -0.00087 -0.00028
Ca5 -0.00037 -0.01763 0.01824
Ca6 0.12144 0.00489 -0.00375
Cu1 0.00308 0.00205 0.00090
Ta1 0.01391 0.00513 -0.01019
Ta2 -0.00984 0.00080 -0.00105
Ta3 -0.54328 0.03836 -0.01131
Ta4 0.00120 -0.06085 0.03720
Ta5 0.00755 0.02134 0.06417
Ta6 -0.01133 -0.00070 0.00882
Tl1 0.00469 0.00730 -0.00364
Tl2 -0.00369 -0.01222 0.00471

Ta3 moved by -0.01500 0.00000 0.00000; energy -118384.205451
O1 -0.00608 -0.00145 0.01047
O2 -0.00089 -0.00005 -0.00333
O3 -0.01742 -0.02879 0.00892
O4 0.01438 0.00750 -0.00013
O5 -0.00492 -0.00134 0.01209
O6 -0.00313 0.00669 -0.00147
O7 0.01814 -0.00375 0.00359
O8 0.00626 -0.00341 -0.00336
O9 -0.15275 -0.06185 -0.08615
O10 -0.00082 -0.00199 0.00036
O11 -0.14758 0.06466 0.07528
O12 -0.00109 -0.00132 -0.00035
O13 -0.00862 -0.01002 -0.00370
O14 -0.04578 -0.01712 0.02163
O15 -0.01075 0.00608 0.00251
O16 -0.00453 -0.00595 0.01130
O17 -0.01268 0.01367 0.02642
O18 -0.00024 0.00044 -0.00028
O19 0.00242 -0.00162 0.00149
O20 -0.01101 -0.00044 0.00258
O21 -0.00164 -0.00096 0.00121
O22 0.01620 -0.00448 0.00615
O23 -0.04624 0.02718 -0.01000
O24 0.01571 0.00229 0.00618
Na1 -0.00145 0.00015 -0.00081
K1 -0.01275 -0.00327 -0.00409
K2 -0.00325 -0.00744 0.00972
Ca1 0.03336 -0.00625 -0.00442
Ca2 -0.00124 0.00845 -0.01080
Ca3 -0.00392 0.01143 0.02654
Ca4 -0.00311 -0.00051 0.00047
Ca5 0.00005 0.01745 -0.01919
Ca6 -0.12162 -0.00340 0.00495
Cu1 -0.00094 -0.00088 0.00295
Ta1 -0.01419 -0.00684 0.01180
Ta2 0.01025 -0.00051 0.00249
Ta3 0.52418 -0.03732 0.01088
Ta4 -0.00328 0.06438 -0.03737
Ta5 -0.00830 -0.02420 -0.06714
Ta6 0.01012 0.00084 -0.00724
Tl1 -0.00469 -0.00761 0.00380
Tl2 0.00378 0.01154 -0.00384

Ta3 moved by -0.00001 0.01500 0.00000; energy -118384.206094
O1 0.00302 -0.00311 -0.01448
O2 -0.00038 0.00962 0.00618
O3 0.00844 0.01354 -0.00087
O4 -0.00067 -0.00511 -0.00269
O5 0.00020 0.00331 -0.00453
O6 -0.00023 -0.00614 -0.00808
O7 -0.01108 0.00799 0.00040
O8 0.01655 -0.01873 -0.01163
O9 0.05903 0.07637 0.05466
O10 -0.00102 -0.00728 0.00281
O11 -0.07077 0.08484 0.05484
O12 0.00027 -0.00899 0.00120
O13 -0.00904 -0.02502 -0.02017
O14 -0.00758 0.04656 0.00097
O15 0.00161 -0.01340 -0.00480
O16 -0.00195 -0.02064 0.01695
O17 0.00190 0.02022 -0.00762
O18 0.00134 -0.01198 0.00327
O19 -0.00880 -0.00605 0.01574
O20 0.00140 0.00833 -0.00827
O21 0.00064 -0.00237 0.01451
O22 -0.00202 0.00809 -0.00904
O23 0.00955 0.11355 -0.06940
O24 0.02075 -0.00070 0.01073
Na1 -0.00035 0.00227 -0.00119
K1 0.00203 0.00022 0.00728
K2 0.00712 -0.00259 -0.01141
Ca1 -0.00370 0.00411 0.04455
Ca2 -0.01370 -0.00740 -0.02674
Ca3 -0.00194 0.00635 0.02235
Ca4 0.00036 0.00444 0.00567
Ca5 -0.01287 -0.00683 -0.01271
Ca6 -0.00245 -0.03887 -0.01416
Cu1 0.00062 0.00596 -0.00014
Ta1 0.04899 0.00816 -0.05529
Ta2 -0.00179 0.01816 0.01723
Ta3 0.03681 -0.44206 -0.04359
Ta4 -0.07308 0.11213 0.01166
Ta5 0.00337 0.00986 0.04914
Ta6 -0.00008 0.01382 -0.01300
Tl1 0.00294 0.01703 -0.00102
Tl2 -0.00348 0.03232 0.00075

Ta3 moved by 0.00001 -0.01500 0.00000; energy -118384.206145
O1 -0.00409 0.00346 0.01524
O2 -0.00013 -0.01013 -0.00651
O3 -0.01047 -0.01088 0.00024
O4 0.00104 0.00554 0.00277
O5 0.00043 -0.00366 0.00363
O6 0.00085 0.00641 0.00906
O7 0.01178 -0.00786 -0.00115
O8 -0.01831 0.01796 0.00917
O9 -0.05702 -0.07616 -0.05346
O10 0.00166 0.00716 -0.00352
O11 0.07474 -0.08447 -0.05734
O12 -0.00101 0.00765 -0.00211
O13 0.00908 0.02646 0.01896
O14 0.00776 -0.05117 0.00228
O15 -0.00260 0.01172 0.00445
O16 0.00321 0.01991 -0.01614
O17 -0.00133 -0.01877 0.00976
O18 -0.00048 0.01271 -0.00266
O19 0.00995 0.00586 -0.01578
O20 -0.00113 -0.00777 0.00791
O21 -0.00015 0.00162 -0.01431
O22 0.00217 -0.00746 0.00954
O23 -0.00861 -0.10470 0.06144
O24 -0.02036 0.00191 -0.01158
Na1 -0.00010 -0.00128 0.00130
K1 -0.00207 0.00006 -0.00750
K2 -0.00764 0.00282 0.01042
Ca1 0.00460 -0.00575 -0.04448
Ca2 0.01327 0.00785 0.02596
Ca3 0.00236 -0.00731 -0.02232
Ca4 -0.00110 -0.00578 -0.00538
Ca5 0.01268 0.00681 0.01163
Ca6 0.00163 0.04023 0.01546
Cu1 0.00154 -0.00479 0.00398
Ta1 -0.04952 -0.00970 0.05670
Ta2 0.00216 -0.01779 -0.01557
Ta3 -0.03949 0.43320 0.04705
Ta4 0.06930 -0.10780 -0.01133
Ta5 -0.00410 -0.01212 -0.05132
Ta6 -0.00122 -0.01349 0.01427
Tl1 -0.00296 -0.01722 0.00117
Tl2 0.00363 -0.03330 0.00014

Ta3 moved by -0.00012 -0.00740 0.01305; energy -118384.206227
O1 0.00178 -0.00305 -0.01023
O2 0.00027 -0.00879 -0.02008
O3 0.00331 -0.03623 0.03996
O4 -0.00313 -0.00813 -0.00060
O5 0.00425 -0.00350 -0.01695
O6 0.00003 -0.00341 -0.00426
O7 0.01222 0.00299 0.00365
O8 -0.01629 0.00587 0.01114
O9 0.05455 0.01387 0.07641
O10 0.00337 0.01278 -0.00256
O11 -0.04246 0.00770 0.06879
O12 -0.00339 0.00803 -0.00700
O13 0.00360 0.00832 0.01255
O14 0.00618 -0.04892 0.05143
O15 0.00357 -0.01280 -0.00515
O16 -0.00040 0.01339 -0.00855
O17 -0.00376 -0.01745 0.00701
O18 -0.00150 0.02471 -0.00650
O19 0.01423 0.01226 -0.02321
O20 -0.00037 -0.00373 -0.01933
O21 -0.00161 0.00470 -0.02202
O22 -0.00065 -0.00159 -0.00709
O23 -0.02350 -0.06484 0.09723
O24 -0.01590 0.00447 0.00428
Na1 -0.00025 0.00125 0.00391
K1 0.00275 0.00542 0.00304
K2 -0.01253 -0.00810 0.01569
Ca1 -0.00584 0.03492 0.02617
Ca2 0.01883 -0.01099 0.03512
Ca3 -0.00228 0.00942 0.01089
Ca4 -0.00057 -0.00481 0.00105
Ca5 0.02016 -0.01451 0.02505
Ca6 0.00254 0.00702 -0.03027
Cu1 0.00057 -0.00253 0.00122
Ta1 -0.07359 -0.03361 0.08791
Ta2 0.00011 -0.01563 0.01240
Ta3 -0.02325 0.17346 -0.38872
Ta4 0.07415 -0.05046 -0.07174
Ta5 0.00452 0.02238 0.03220
Ta6 -0.00214 -0.00018 0.03691
Tl1 -0.00188 -0.00329 -0.00917
Tl2 0.00425 -0.01642 -0.01052

Ta3 moved by 0.00012 0.00740 -0.01305; energy -118384.206232
O1 -0.00282 0.00340 0.01101
O2 -0.00074 0.00817 0.01950
O3 -0.00374 0.03730 -0.04130
O4 0.00350 0.00854 0.00060
O5 -0.00357 0.00307 0.01585
O6 0.00056 0.00371 0.00527
O7 -0.01136 -0.00282 -0.00430
O8 0.01447 -0.00663 -0.01347
O9 -0.05400 -0.01312 -0.07684
O10 -0.00272 -0.01275 0.00194
O11 0.04268 -0.00678 -0.06800
O12 0.00256 -0.00934 0.00590
O13 -0.00353 -0.00675 -0.01351
O14 -0.00754 0.03952 -0.04323
O15 -0.00455 0.01108 0.00471
O16 0.00167 -0.01396 0.00910
O17 0.00501 0.01894 -0.00404
O18 0.00235 -0.02376 0.00715
O19 -0.01298 -0.01243 0.02300
O20 0.00069 0.00441 0.01915
O21 0.00211 -0.00553 0.02197
O22 0.00079 0.00225 0.00757
O23 0.02414 0.07574 -0.10512
O24 0.01623 -0.00335 -0.00529
Na1 -0.00020 -0.00024 -0.00374
K1 -0.00278 -0.00509 -0.00331
K2 0.01222 0.00850 -0.01684
Ca1 0.00673 -0.03589 -0.02635
Ca2 -0.01944 0.01159 -0.03594
Ca3 0.00270 -0.01042 -0.01069
Ca4 -0.00017 0.00340 -0.00084
Ca5 -0.01989 0.01421 -0.02574
Ca6 -0.00331 -0.00565 0.03143
Cu1 0.00159 0.00368 0.00264
Ta1 0.07203 0.03159 -0.08545
Ta2 0.00028 0.01573 -0.01108
Ta3 0.02470 -0.17905 0.38465
Ta4 -0.07703 0.05404 0.07218
Ta5 -0.00529 -0.02470 -0.03395
Ta6 0.00083 0.00061 -0.03504
Tl1 0.00190 0.00314 0.00925
Tl2 -0.00410 0.01563 0.01127

Ta4 moved by 0.01500 0.00000 0.00000; energy -118384.206545
O1 0.01061 0.00259 -0.00622
O2 0.00075 0.00013 -0.00095
O3 0.04587 -0.01493 0.00569
O4 0.00148 0.00284 -0.00380
O5 -0.00101 0.00099 -0.00293
O6 -0.01449 0.00455 -0.00664
O7 0.00194 -0.00096 0.00577
O8 0.08490 -0.02664 -0.05824
O9 -0.01596 0.00013 -0.00853
O10 -0.01218 -0.00816 0.00176
O11 -0.01122 0.00569 0.00270
O12 -0.01350 -0.00072 -0.00593
O13 0.01772 -0.01483 -0.01595
O14 0.00742 0.00613 -0.01064
O15 0.00042 0.00013 -0.00124
O16 0.03024 0.00939 -0.01486
O17 0.01271 0.01053 0.00148
O18 0.01058 -0.00891 -0.00149
O19 0.00343 0.00035 -0.00739
O20 0.00628 0.00290 -0.00962
O21 0.00110 -0.00137 0.00188
O22 0.00250 -0.00579 -0.00062
O23 0.03751 0.02096 -0.02630
O24 0.11445 0.06535 0.06710
Na1 -0.00039 -0.00371 0.00450
K1 0.00364 0.00586 -0.00986
K2 0.01338 0.00264 0.00143
Ca1 0.00018 -0.01284 0.01507
Ca2 -0.03206 0.00455 0.00546
Ca3 0.00332 -0.00208 0.00004
Ca4 0.00321 -0.00978 -0.02092
Ca5 0.00266 0.00049 0.00100
Ca6 0.01082 0.03530 -0.01030
Cu1 0.04948 -0.01806 0.01621
Ta1 -0.01099 0.00097 0.00337
Ta2 0.00867 0.02752 0.06609
Ta3 0.00162 -0.07177 0.04638
Ta4 -0.37776 -0.00555 -0.02032
Ta5 -0.01101 -0.00307 0.00217
Ta6 0.01091 0.00637 -0.00627
Tl1 -0.00455 -0.01504 0.00772
Tl2 0.00732 0.00781 -0.00673

Ta4 moved by -0.01500 0.00000 0.00000; energy -118384.206532
O1 -0.01169 -0.00225 0.00694
O2 -0.00123 -0.00072 0.00051
O3 -0.04847 0.01815 -0.00735
O4 -0.00116 -0.00237 0.00384
O5 0.00165 -0.00138 0.00198
O6 0.01523 -0.00437 0.00764
O7 -0.00133 0.00114 -0.00651
O8 -0.09287 0.03052 0.06139
O9 0.01638 -0.00017 0.00831
O10 0.01291 0.00813 -0.00243
O11 0.01120 -0.00429 -0.00265
O12 0.01299 -0.00067 0.00509
O13 -0.01540 0.01823 0.01734
O14 -0.00631 -0.00713 0.00915
O15 -0.00135 -0.00173 0.00084
O16 -0.03014 -0.01035 0.01615
O17 -0.01182 -0.00952 0.00106
O18 -0.00977 0.00987 0.00215
O19 -0.00223 -0.00048 0.00718
O20 -0.00598 -0.00238 0.00934
O21 -0.00055 0.00061 -0.00184
O22 -0.00240 0.00642 0.00120
O23 -0.03260 -0.02488 0.02388
O24 -0.12086 -0.07033 -0.07506
Na1 0.00002 0.00472 -0.00439
K1 -0.00356 -0.00561 0.00978
K2 -0.01393 -0.00238 -0.00242
Ca1 0.00045 0.01137 -0.01522
Ca2 0.03175 -0.00395 -0.00588
Ca3 -0.00290 0.00099 -0.00016
Ca4 -0.00394 0.00853 0.02134
Ca5 -0.00283 -0.00068 -0.00207
Ca6 -0.01124 -0.03426 0.01160
Cu1 -0.04770 0.01923 -0.01253
Ta1 0.01016 -0.00264 -0.00166
Ta2 -0.00844 -0.02722 -0.06471
Ta3 -0.00285 0.07067 -0.04671
Ta4 0.38596 0.01034 0.02105
Ta5 0.01030 0.00070 -0.00419
Ta6 -0.01289 -0.00615 0.00802
Tl1 0.00468 0.01482 -0.00763
Tl2 -0.00728 -0.00855 0.00770

Ta4 moved by -0.00001 0.01500 0.00000; energy -118384.206125
O1 0.00332 0.00781 -0.01107
O2 0.00181 -0.00225 0.01776
O3 0.01229 0.09028 -0.04341
O4 -0.00217 -0.00923 0.00520
O5 -0.01089 -0.00596 0.01881
O6 -0.00397 0.00938 -0.01034
O7 0.00180 -0.01600 0.00599
O8 -0.02987 0.04358 0.03035
O9 0.01264 -0.00318 0.01511
O10 -0.00230 -0.00667 -0.00524
O11 0.01479 -0.02400 -0.01702
O12 -0.01090 0.00517 0.00502
O13 0.01536 0.02620 -0.00232
O14 -0.00328 -0.02253 0.01714
O15 0.00098 -0.01575 0.00356
O16 -0.00679 0.05178 -0.01167
O17 -0.00653 -0.02792 -0.02024
O18 0.00422 -0.01464 -0.00589
O19 0.00046 0.00184 -0.00271
O20 0.00401 -0.00394 -0.01911
O21 0.00037 0.00985 0.00853
O22 0.00134 -0.00881 -0.00958
O23 -0.01734 0.02627 0.01658
O24 0.04210 0.06905 0.03116
Na1 -0.00474 -0.00123 -0.00544
K1 0.00601 -0.00470 -0.00934
K2 0.00184 -0.00230 0.00799
Ca1 -0.01558 -0.01546 -0.03081
Ca2 -0.00485 -0.00159 0.04482
Ca3 0.00140 0.00669 0.00724
Ca4 -0.00196 0.00454 0.01944
Ca5 0.00025 0.00695 -0.00523
Ca6 0.02446 0.04277 -0.00018
Cu1 -0.00308 -0.01802 -0.01464
Ta1 -0.00132 0.01633 -0.01758
Ta2 0.00652 0.01608 0.06491
Ta3 -0.06247 0.10887 0.00136
Ta4 -0.00943 -0.43724 -0.02737
Ta5 -0.00476 0.02274 0.01849
Ta6 0.04588 0.01536 -0.06940
Tl1 -0.00604 0.03819 -0.00096
Tl2 0.00638 0.02164 0.00016

Ta4 moved by 0.00001 -0.01500 0.00000; energy -118384.206042
O1 -0.00439 -0.00750 0.01186
O2 -0.00237 0.00168 -0.01836
O3 -0.01370 -0.09696 0.04899
O4 0.00252 0.00971 -0.00512
O5 0.01170 0.00568 -0.02007
O6 0.00466 -0.00918 0.01145
O7 -0.00121 0.01631 -0.00688
O8 0.02591 -0.04362 -0.03163
O9 -0.01253 0.00301 -0.01543
O10 0.00297 0.00665 0.00458
O11 -0.01493 0.02549 0.01718
O12 0.01012 -0.00644 -0.00606
O13 -0.01391 -0.02437 0.00257
O14 0.00436 0.02171 -0.01879
O15 -0.00200 0.01432 -0.00395
O16 0.00892 -0.04842 0.00683
O17 0.00745 0.02914 0.02298
O18 -0.00340 0.01560 0.00651
O19 0.00080 -0.00196 0.00238
O20 -0.00369 0.00449 0.01883
O21 0.00010 -0.01070 -0.00860
O22 -0.00124 0.00945 0.01021
O23 0.02156 -0.02905 -0.01840
O24 -0.04371 -0.06882 -0.03368
Na1 0.00430 0.00218 0.00560
K1 -0.00602 0.00508 0.00919
K2 -0.00236 0.00265 -0.00896
Ca1 0.01649 0.01414 0.03084
Ca2 0.00446 0.00232 -0.04564
Ca3 -0.00100 -0.00783 -0.00743
Ca4 0.00120 -0.00598 -0.01932
Ca5 -0.00043 -0.00714 0.00424
Ca6 -0.02565 -0.04200 0.00136
Cu1 0.00557 0.01899 0.01853
Ta1 0.00052 -0.01811 0.01960
Ta2 -0.00620 -0.01603 -0.06356
Ta3 0.06270 -0.11107 -0.00186
Ta4 0.00610 0.44769 0.02753
Ta5 0.00409 -0.02527 -0.02067
Ta6 -0.04763 -0.01529 0.07148
Tl1 0.00602 -0.03811 0.00105
Tl2 -0.00618 -0.02247 0.00070

Ta4 moved by -0.00012 -0.00740 0.01305; energy -118384.206355
O1 -0.00008 -0.00413 -0.01717
O2 -0.00361 0.00610 -0.02338
O3 -0.01989 -0.05294 0.08112
O4 0.00213 0.00921 -0.00282
O5 0.01615 0.01095 -0.02444
O6 -0.00196 -0.00366 -0.00674
O7 0.00038 0.01217 -0.00504
O8 -0.01973 -0.00597 0.04015
O9 -0.00779 0.00591 0.00408
O10 -0.00471 -0.01006 0.00216
O11 -0.01208 0.01015 0.01437
O12 0.01899 0.00313 0.00060
O13 0.01089 -0.01407 0.02577
O14 -0.00215 0.01318 -0.00744
O15 -0.00160 0.02244 -0.00722
O16 0.00787 -0.04742 0.06580
O17 0.00190 0.00729 0.01259
O18 0.00475 -0.01099 -0.00377
O19 0.00269 -0.00155 -0.01295
O20 0.00257 -0.00313 -0.01032
O21 0.00213 -0.00670 -0.02017
O22 -0.00065 -0.00350 -0.00373
O23 0.00282 -0.03752 0.04129
O24 0.01721 -0.00485 0.05174
Na1 0.00723 -0.00480 0.00881
K1 -0.01126 -0.00521 0.01415
K2 0.00039 0.00498 0.00193
Ca1 0.02613 -0.01104 0.04353
Ca2 -0.00206 0.03620 0.03206
Ca3 -0.00039 -0.00467 0.00118
Ca4 -0.00305 0.00830 0.00611
Ca5 -0.00063 -0.00020 0.00676
Ca6 -0.02051 -0.01151 -0.02017
Cu1 0.00071 -0.00185 -0.01303
Ta1 -0.00165 -0.00410 0.03126
Ta2 0.00841 0.02927 0.03618
Ta3 0.06296 -0.04423 -0.06746
Ta4 -0.01401 0.19581 -0.35454
Ta5 0.00118 -0.01502 0.01048
Ta6 -0.07322 -0.03957 0.09682
Tl1 0.00632 -0.01963 -0.01418
Tl2 -0.00281 -0.00680 -0.01429

Ta4 moved by 0.00012 0.00740 -0.01305; energy -118384.206341
O1 -0.00100 0.00435 0.01785
O2 0.00306 -0.00662 0.02299
O3 0.01870 0.04441 -0.07551
O4 -0.00178 -0.00879 0.00281
O5 -0.01547 -0.01123 0.02336
O6 0.00260 0.00386 0.00779
O7 0.00026 -0.01196 0.00435
O8 0.01809 0.00533 -0.04348
O9 0.00802 -0.00604 -0.00421
O10 0.00536 0.01001 -0.00273
O11 0.01202 -0.00867 -0.01437
O12 -0.02002 -0.00449 -0.00166
O13 -0.01039 0.01598 -0.02747
O14 0.00321 -0.01422 0.00609
O15 0.00059 -0.02404 0.00680
O16 -0.00451 0.05696 -0.07720
O17 -0.00101 -0.00625 -0.01011
O18 -0.00393 0.01192 0.00446
O19 -0.00145 0.00147 0.01277
O20 -0.00225 0.00369 0.00993
O21 -0.00173 0.00593 0.02033
O22 0.00079 0.00412 0.00429
O23 -0.00175 0.03734 -0.04122
O24 -0.01590 0.00634 -0.05226
Na1 -0.00783 0.00585 -0.00877
K1 0.01108 0.00545 -0.01416
K2 -0.00091 -0.00469 -0.00282
Ca1 -0.02492 0.00940 -0.04324
Ca2 0.00164 -0.03629 -0.03287
Ca3 0.00080 0.00359 -0.00127
Ca4 0.00231 -0.00969 -0.00603
Ca5 0.00045 0.00001 -0.00788
Ca6 0.01987 0.01283 0.02122
Cu1 0.00181 0.00301 0.01709
Ta1 0.00089 0.00232 -0.02976
Ta2 -0.00808 -0.02907 -0.03502
Ta3 -0.06362 0.04296 0.06685
Ta4 0.00788 -0.19334 0.36148
Ta5 -0.00192 0.01269 -0.01233
Ta6 0.07242 0.04022 -0.09583
Tl1 -0.00633 0.01944 0.01450
Tl2 0.00293 0.00589 0.01528

Ta5 moved by 0.01500 0.00000 0.00000; energy -118384.205690
O1 0.04746 0.00516 -0.02397
O2 0.00983 0.00469 0.00488
O3 0.00082 0.00212 0.00082
O4 0.16380 0.12230 -0.01626
O5 -0.01463 0.00384 0.00777
O6 -0.02097 0.00565 0.00069
O7 0.00144 0.00102 0.00226
O8 0.00103 -0.00508 -0.00483
O9 -0.00093 0.00045 0.00192
O10 -0.00973 -0.00353 0.00043
O11 -0.01455 0.00189 0.00331
O12 -0.01129 0.00426 -0.00762
O13 0.00568 0.00769 0.00833
O14 0.00158 -0.00072 -0.00081
O15 0.02948 0.01182 0.00229
O16 0.00921 0.00623 -0.00686
O17 0.04338 0.01696 0.02382
O18 0.01223 -0.00370 0.00699
O19 0.00355 0.00629 -0.00471
O20 0.00816 -0.01044 0.03501
O21 0.00605 0.00736 0.00625
O22 0.10710 -0.05920 0.00992
O23 0.00214 -0.00290 -0.00189
O24 0.00437 0.00862 0.00485
Na1 0.00111 0.01073 0.00143
K1 0.00267 0.00555 0.01023
K2 0.00988 -0.00400 -0.00044
Ca1 0.00187 -0.00465 -0.01421
Ca2 -0.03145 -0.00554 -0.00010
Ca3 0.11949 0.00199 0.00409
Ca4 0.00464 -0.00589 0.03186
Ca5 0.00289 -0.00005 -0.00147
Ca6 -0.00026 -0.00448 -0.01547
Cu1 0.00300 -0.00131 0.00283
Ta1 -0.01097 -0.00340 -0.00019
Ta2 0.00652 -0.00047 -0.06996
Ta3 0.00727 0.00330 0.00756
Ta4 -0.01211 -0.00296 -0.00060
Ta5 -0.49197 -0.05231 0.02070
Ta6 0.00918 -0.07363 -0.01118
Tl1 -0.00929 0.00733 -0.02490
Tl2 0.00224 -0.00102 0.00731

Ta5 moved by -0.01500 0.00000 0.00000; energy -118384.205621
O1 -0.04945 -0.00493 0.02558
O2 -0.01030 -0.00520 -0.00523
O3 -0.00236 -0.00003 -0.00171
O4 -0.17360 -0.13319 0.01923
O5 0.01528 -0.00403 -0.00874
O6 0.02169 -0.00544 0.00056
O7 -0.00082 -0.00083 -0.00294
O8 -0.00286 0.00433 0.00242
O9 0.00114 -0.00066 -0.00222
O10 0.01032 0.00340 -0.00107
O11 0.01464 -0.00062 -0.00351
O12 0.01045 -0.00552 0.00655
O13 -0.00550 -0.00606 -0.00930
O14 -0.00049 -0.00027 -0.00053
O15 -0.02793 -0.01641 -0.00224
O16 -0.00785 -0.00686 0.00745
O17 -0.04357 -0.01620 -0.02175
O18 -0.01127 0.00453 -0.00627
O19 -0.00233 -0.00639 0.00450
O20 -0.00631 0.01221 -0.03550
O21 -0.00555 -0.00813 -0.00619
O22 -0.11432 0.06734 -0.01096
O23 0.00023 0.00143 0.00133
O24 -0.00408 -0.00744 -0.00572
Na1 -0.00155 -0.00981 -0.00126
K1 -0.00255 -0.00526 -0.01051
K2 -0.01041 0.00437 -0.00046
Ca1 -0.00127 0.00318 0.01377
Ca2 0.03097 0.00575 -0.00035
Ca3 -0.11923 -0.00327 -0.00410
Ca4 -0.00525 0.00463 -0.03183
Ca5 -0.00307 -0.00012 0.00038
Ca6 -0.00007 0.00601 0.01679
Cu1 -0.00079 0.00248 0.00100
Ta1 0.01015 0.00175 0.00176
Ta2 -0.00663 0.00070 0.07069
Ta3 -0.00857 -0.00418 -0.00808
Ta4 0.00920 0.00591 0.00105
Ta5 0.50710 0.05706 -0.02381
Ta6 -0.01047 0.07302 0.01284
Tl1 0.00938 -0.00741 0.02484
Tl2 -0.00215 0.00015 -0.00638

Ta5 moved by -0.00001 0.01500 0.00000; energy -118384.205706
O1 0.00888 0.05005 -0.01570
O2 -0.00285 -0.02286 -0.01729
O3 0.00063 -0.00327 -0.00613
O4 0.12503 0.16353 -0.01639
O5 0.00466 -0.01186 -0.01404
O6 -0.00113 0.01806 0.00595
O7 -0.00034 0.00292 -0.00137
O8 0.00067 -0.00395 0.00218
O9 -0.00405 -0.00240 -0.00856
O10 -0.00155 -0.00756 0.01170
O11 -0.00255 0.01006 -0.00486
O12 0.00576 -0.01131 0.00780
O13 0.00533 0.00569 0.01058
O14 0.00039 0.00152 -0.00922
O15 -0.01156 0.01575 -0.00432
O16 -0.00438 -0.02095 0.01638
O17 0.00893 0.05791 0.03949
O18 0.00410 -0.01393 0.01274
O19 -0.00152 -0.01529 0.00660
O20 -0.01557 0.01702 0.03954
O21 -0.00556 -0.02616 -0.00687
O22 -0.06889 0.11071 -0.01257
O23 0.00101 -0.01112 -0.00908
O24 -0.00102 -0.01528 -0.01112
Na1 0.00259 0.01554 0.00115
K1 0.00501 -0.00016 0.01186
K2 -0.00379 0.01107 0.00248
Ca1 -0.00536 -0.00382 0.02004
Ca2 0.00993 0.07945 0.00555
Ca3 -0.00088 -0.05535 0.00983
Ca4 -0.00342 -0.00211 -0.03579
Ca5 -0.00112 0.00699 0.00172
Ca6 -0.00695 0.00105 0.01888
Cu1 -0.00153 0.00536 0.00014
Ta1 0.00526 0.02792 0.00634
Ta2 0.00030 -0.01574 -0.07465
Ta3 0.02235 0.01053 0.03326
Ta4 -0.00325 0.02555 -0.00202
Ta5 -0.04812 -0.49105 0.02362
Ta6 -0.01363 0.09533 0.01289
Tl1 -0.00138 0.00236 -0.03580
Tl2 -0.00044 -0.00024 -0.01488

Ta5 moved by 0.00001 -0.01500 0.00000; energy -118384.205724
O1 -0.01021 -0.05035 0.01706
O2 0.00223 0.02253 0.01703
O3 -0.00222 0.00533 0.00517
O4 -0.13526 -0.16990 0.01871
O5 -0.00398 0.01150 0.01298
O6 0.00175 -0.01781 -0.00492
O7 0.00099 -0.00275 0.00069
O8 -0.00251 0.00324 -0.00464
O9 0.00430 0.00217 0.00829
O10 0.00226 0.00759 -0.01238
O11 0.00248 -0.00862 0.00493
O12 -0.00656 0.00997 -0.00885
O13 -0.00523 -0.00412 -0.01179
O14 0.00064 -0.00253 0.00798
O15 0.01462 -0.02129 0.00464
O16 0.00564 0.02031 -0.01580
O17 -0.00802 -0.05708 -0.03523
O18 -0.00331 0.01498 -0.01207
O19 0.00275 0.01511 -0.00670
O20 0.01703 -0.01504 -0.04017
O21 0.00601 0.02534 0.00697
O22 0.06167 -0.10440 0.01184
O23 0.00127 0.00965 0.00842
O24 0.00129 0.01635 0.01013
Na1 -0.00313 -0.01468 -0.00099
K1 -0.00499 0.00055 -0.01215
K2 0.00320 -0.01074 -0.00338
Ca1 0.00610 0.00255 -0.02042
Ca2 -0.01015 -0.07730 -0.00593
Ca3 0.00122 0.05438 -0.00995
Ca4 0.00267 0.00058 0.03586
Ca5 0.00091 -0.00716 -0.00284
Ca6 0.00646 0.00036 -0.01759
Cu1 0.00372 -0.00417 0.00370
Ta1 -0.00598 -0.02974 -0.00497
Ta2 -0.00024 0.01541 0.07608
Ta3 -0.02321 -0.01149 -0.03375
Ta4 0.00049 -0.02248 0.00265
Ta5 0.06068 0.49215 -0.02918
Ta6 0.01260 -0.09537 -0.01110
Tl1 0.00143 -0.00243 0.03598
Tl2 0.00055 -0.00059 0.01577

Ta5 moved by -0.00012 -0.00740 0.01305; energy -118384.205809
O1 0.00654 -0.00689 0.11207
O2 0.00310 0.00404 0.01127
O3 -0.00087 -0.00997 -0.01065
O4 -0.09481 -0.11173 0.05037
O5 -0.00305 0.00406 0.01205
O6 0.00966 -0.01102 -0.00297
O7 -0.00195 0.00107 -0.01080
O8 -0.00280 0.00373 -0.01689
O9 -0.00854 -0.00921 -0.01530
O10 0.01388 0.02354 -0.01638
O11 -0.00911 -0.00541 0.00459
O12 -0.00175 0.00449 -0.00183
O13 -0.00415 -0.00482 -0.03044
O14 0.00189 0.00437 -0.01495
O15 0.00285 -0.00688 0.02444
O16 0.00169 0.01108 -0.00761
O17 -0.00730 -0.01102 0.06343
O18 -0.00567 0.03088 -0.01243
O19 0.00265 0.01147 -0.00457
O20 0.01409 0.00045 0.00638
O21 0.00403 0.01604 0.00564
O22 0.04700 -0.06753 0.04767
O23 0.00094 -0.01197 0.00373
O24 -0.00127 0.00155 0.00533
Na1 -0.00151 -0.00884 -0.00317
K1 0.00670 0.01070 0.00221
K2 0.00196 -0.00661 -0.00600
Ca1 -0.01456 0.02625 0.00682
Ca2 -0.00558 -0.03729 -0.02343
Ca3 -0.00222 0.03414 -0.02977
Ca4 0.02144 -0.02019 0.03780
Ca5 0.00123 -0.00889 0.00157
Ca6 -0.01249 0.01309 0.00432
Cu1 0.00376 -0.00022 0.00445
Ta1 -0.00538 -0.02752 0.01321
Ta2 -0.06097 -0.05547 0.08694
Ta3 0.04523 0.03775 0.04136
Ta4 0.00240 0.00662 0.02231
Ta5 0.05224 0.26427 -0.39882
Ta6 0.00450 -0.05331 -0.01910
Tl1 -0.00588 -0.02668 0.04105
Tl2 0.00206 -0.00811 0.01615

Ta5 moved by 0.00012 0.00740 -0.01305; energy -118384.205784
O1 -0.00641 0.00615 -0.12337
O2 -0.00365 -0.00465 -0.01176
O3 -0.00073 0.01220 0.00985
O4 0.08988 0.10876 -0.05072
O5 0.00374 -0.00449 -0.01318
O6 -0.00915 0.01136 0.00393
O7 0.00258 -0.00094 0.01008
O8 0.00093 -0.00439 0.01471
O9 0.00889 0.00915 0.01523
O10 -0.01331 -0.02376 0.01580
O11 0.00906 0.00679 -0.00450
O12 0.00099 -0.00582 0.00087
O13 0.00424 0.00646 0.02962
O14 -0.00087 -0.00547 0.01369
O15 -0.00311 0.00451 -0.02511
O16 -0.00044 -0.01179 0.00837
O17 0.00892 0.01512 -0.05440
O18 0.00654 -0.03026 0.01311
O19 -0.00145 -0.01169 0.00437
O20 -0.01362 0.00041 -0.00715
O21 -0.00356 -0.01688 -0.00562
O22 -0.04902 0.06997 -0.04701
O23 0.00137 0.01064 -0.00428
O24 0.00155 -0.00030 -0.00617
Na1 0.00106 0.00989 0.00329
K1 -0.00672 -0.01048 -0.00239
K2 -0.00252 0.00693 0.00513
Ca1 0.01550 -0.02798 -0.00717
Ca2 0.00523 0.03792 0.02328
Ca3 0.00277 -0.03535 0.02976
Ca4 -0.02282 0.01925 -0.03821
Ca5 -0.00143 0.00884 -0.00264
Ca6 0.01207 -0.01159 -0.00313
Cu1 -0.00153 0.00144 -0.00063
Ta1 0.00467 0.02612 -0.01162
Ta2 0.06242 0.05638 -0.08643
Ta3 -0.04644 -0.03880 -0.04224
Ta4 -0.00517 -0.00385 -0.02218
Ta5 -0.04850 -0.26727 0.40425
Ta6 -0.00586 0.05391 0.02063
Tl1 0.00582 0.02626 -0.04066
Tl2 -0.00194 0.00730 -0.01530

Ta6 moved by 0.01500 0.00000 0.00000; energy -118384.205876
O1 0.00025 0.00292 -0.00127
O2 0.01955 -0.02846 -0.02687
O3 0.00405 -0.00695 0.00224
O4 -0.01358 -0.00208 -0.00026
O5 0.14043 0.03935 -0.09281
O6 0.00401 -0.00858 0.00360
O7 -0.01022 0.00068 -0.00521
O8 -0.01536 0.00622 0.00386
O9 0.00330 0.00093 0.00941
O10 0.00230 0.00446 -0.00334
O11 0.00089 -0.00071 -0.00121
O12 0.14749 -0.04558 0.10294
O13 0.00792 0.00430 0.00876
O14 0.01160 -0.00514 -0.01025
O15 0.04066 -0.02486 0.00123
O16 0.02074 -0.01562 0.03138
O17 0.00117 0.00044 0.00194
O18 0.00617 -0.01075 0.00153
O19 -0.01884 -0.00532 0.00467
O20 0.00213 -0.00063 -0.00059
O21 0.05108 0.01936 0.01539
O22 -0.00143 -0.00098 0.00030
O23 0.01039 -0.00755 0.00071
O24 -0.01527 -0.00626 -0.00074
Na1 0.05144 -0.00126 0.00005
K1 0.01173 0.00101 -0.00341
K2 0.00317 -0.01401 -0.00040
Ca1 -0.03011 0.00242 -0.00666
Ca2 0.00134 0.01568 0.00199
Ca3 0.00026 0.01911 0.00477
Ca4 0.00300 0.00074 0.00025
Ca5 0.00693 -0.02548 -0.02568
Ca6 0.00290 0.00030 0.00149
Cu1 0.01940 -0.01057 0.01963
Ta1 0.00829 0.06572 0.03688
Ta2 -0.01218 0.00312 -0.00089
Ta3 -0.01110 0.00015 -0.00175
Ta4 0.01048 0.04809 -0.05646
Ta5 0.00973 -0.01433 -0.00238
Ta6 -0.47213 -0.00293 -0.02088
Tl1 0.00536 -0.00608 -0.00502
Tl2 -0.00800 0.00909 0.01315

Ta6 moved by -0.01500 0.00000 0.00000; energy -118384.205977
O1 -0.00136 -0.00260 0.00202
O2 -0.02191 0.02848 0.02481
O3 -0.00566 0.00900 -0.00313
O4 0.01376 0.00228 0.00025
O5 -0.13219 -0.03652 0.08336
O6 -0.00336 0.00884 -0.00261
O7 0.01086 -0.00049 0.00451
O8 0.01368 -0.00701 -0.00624
O9 -0.00304 -0.00112 -0.00966
O10 -0.00163 -0.00459 0.00269
O11 -0.00094 0.00215 0.00130
O12 -0.13865 0.04086 -0.09382
O13 -0.00790 -0.00280 -0.00983
O14 -0.01067 0.00420 0.00893
O15 -0.04063 0.02288 -0.00164
O16 -0.02091 0.01441 -0.02901
O17 -0.00036 0.00066 0.00060
O18 -0.00543 0.01174 -0.00091
O19 0.01996 0.00535 -0.00473
O20 -0.00186 0.00116 0.00021
O21 -0.04962 -0.01919 -0.01485
O22 0.00159 0.00157 0.00029
O23 -0.00812 0.00612 -0.00127
O24 0.01560 0.00746 -0.00023
Na1 -0.05197 0.00225 0.00016
K1 -0.01173 -0.00063 0.00314
K2 -0.00381 0.01420 -0.00050
Ca1 0.03098 -0.00386 0.00656
Ca2 -0.00148 -0.01540 -0.00254
Ca3 0.00003 -0.02006 -0.00489
Ca4 -0.00377 -0.00213 -0.00008
Ca5 -0.00725 0.02517 0.02435
Ca6 -0.00339 0.00117 -0.00023
Cu1 -0.01733 0.01179 -0.01559
Ta1 -0.00860 -0.06806 -0.03562
Ta2 0.01264 -0.00286 0.00241
Ta3 0.01036 -0.00097 0.00121
Ta4 -0.01334 -0.04544 0.05767
Ta5 -0.00995 0.01193 0.00039
Ta6 0.45467 0.00417 0.01974
Tl1 -0.00534 0.00593 0.00525
Tl2 0.00806 -0.01006 -0.01241

Ta6 moved by -0.00001 0.01500 0.00000; energy -118384.206138
O1 0.00166 -0.01458 0.01725
O2 0.00455 0.05344 0.01172
O3 0.00100 -0.00511 0.00774
O4 0.01316 -0.00028 -0.00678
O5 0.03465 0.05309 -0.02682
O6 0.00309 -0.01215 0.01061
O7 -0.01085 0.00617 -0.01516
O8 -0.00372 0.00250 0.00576
O9 0.00023 0.00127 0.00462
O10 -0.00078 -0.01147 -0.00638
O11 0.00247 -0.00691 -0.00897
O12 -0.03885 0.05550 -0.03396
O13 0.00429 0.00327 0.01156
O14 0.00248 0.00622 -0.01415
O15 0.00619 0.07387 0.00923
O16 0.00480 0.01857 0.00869
O17 0.00012 -0.01579 -0.01805
O18 -0.00121 -0.01390 -0.00648
O19 -0.00640 0.00235 -0.00690
O20 -0.00206 -0.02323 0.00643
O21 -0.01587 0.11783 0.01652
O22 0.01260 -0.02479 0.00401
O23 0.00047 -0.01296 0.01143
O24 -0.00131 -0.00264 0.00557
Na1 0.00096 -0.01215 0.00354
K1 0.00144 -0.00004 -0.00562
K2 -0.01327 0.01835 -0.00422
Ca1 -0.00371 0.00708 -0.04459
Ca2 0.02246 0.03761 -0.01012
Ca3 0.02066 0.02656 0.00236
Ca4 -0.00064 0.00545 -0.00512
Ca5 -0.01907 -0.01208 0.01944
Ca6 -0.00075 0.00329 0.00345
Cu1 -0.00233 0.00053 -0.00301
Ta1 0.05771 -0.03090 0.06656
Ta2 -0.00226 0.03208 -0.01480
Ta3 -0.00113 0.01324 0.00712
Ta4 0.00482 0.01696 -0.03695
Ta5 -0.07407 0.09463 -0.00928
Ta6 -0.00248 -0.43556 0.01739
Tl1 -0.00267 -0.00747 0.01066
Tl2 0.00359 -0.00785 0.01576

Ta6 moved by 0.00001 -0.01500 0.00000; energy -118384.206141
O1 -0.00263 0.01477 -0.01635
O2 -0.00411 -0.05390 -0.01117
O3 -0.00256 0.00718 -0.00865
O4 -0.01262 0.00076 0.00675
O5 -0.03494 -0.05414 0.02616
O6 -0.00247 0.01236 -0.00948
O7 0.01147 -0.00589 0.01444
O8 0.00197 -0.00328 -0.00806
O9 0.00000 -0.00144 -0.00490
O10 0.00140 0.01132 0.00581
O11 -0.00252 0.00828 0.00893
O12 0.03826 -0.05609 0.03275
O13 -0.00418 -0.00173 -0.01249
O14 -0.00146 -0.00716 0.01270
O15 -0.00935 -0.06229 -0.00744
O16 -0.00325 -0.01881 -0.00868
O17 0.00075 0.01682 0.02050
O18 0.00204 0.01471 0.00714
O19 0.00767 -0.00256 0.00674
O20 0.00238 0.02369 -0.00669
O21 0.01529 -0.13138 -0.02362
O22 -0.01247 0.02543 -0.00339
O23 0.00190 0.01143 -0.01213
O24 0.00158 0.00363 -0.00646
Na1 -0.00148 0.01310 -0.00332
K1 -0.00144 0.00034 0.00541
K2 0.01299 -0.01832 0.00339
Ca1 0.00454 -0.00857 0.04374
Ca2 -0.02313 -0.03753 0.00967
Ca3 -0.01982 -0.02727 -0.00245
Ca4 -0.00011 -0.00680 0.00522
Ca5 0.01902 0.01198 -0.02077
Ca6 0.00027 -0.00180 -0.00216
Cu1 0.00436 0.00088 0.00680
Ta1 -0.05860 0.02906 -0.06529
Ta2 0.00264 -0.03167 0.01598
Ta3 0.00038 -0.01406 -0.00745
Ta4 -0.00770 -0.01360 0.03715
Ta5 0.07256 -0.09601 0.00730
Ta6 0.00408 0.43464 -0.01004
Tl1 0.00268 0.00715 -0.01050
Tl2 -0.00344 0.00674 -0.01501

Ta6 moved by -0.00012 -0.00740 0.01305; energy -118384.205617
O1 -0.00191 0.01249 -0.00423
O2 -0.01155 -0.05122 -0.00550
O3 -0.00594 0.02200 -0.02213
O4 -0.00294 0.00010 0.01359
O5 -0.08923 -0.05053 0.10744
O6 -0.00249 0.01733 -0.00681
O7 -0.00271 -0.00581 -0.01594
O8 0.00123 -0.00010 -0.01607
O9 -0.00372 0.00048 -0.02049
O10 0.00006 -0.00150 -0.00798
O11 -0.00017 -0.00003 0.00237
O12 0.11664 -0.06389 0.13511
O13 -0.00740 -0.00358 -0.02983
O14 0.00622 -0.00487 -0.02224
O15 0.00075 -0.04223 0.03200
O16 -0.01426 0.00091 0.00730
O17 -0.00072 0.00662 0.00943
O18 0.00603 -0.01245 -0.00141
O19 -0.00210 -0.01586 0.01168
O20 0.00143 0.00766 -0.00069
O21 0.00806 -0.01413 0.05350
O22 -0.00404 0.00809 0.00185
O23 -0.00300 0.02725 -0.01115
O24 0.00516 0.02018 -0.00232
Na1 -0.00284 0.00914 -0.02396
K1 -0.00418 -0.00822 0.00968
K2 0.00641 -0.01263 -0.00737
Ca1 0.01081 -0.04667 0.06445
Ca2 -0.00747 -0.01783 -0.01531
Ca3 -0.00708 -0.01768 -0.01304
Ca4 0.00017 -0.00059 0.01019
Ca5 -0.00556 0.03530 0.02092
Ca6 -0.00187 -0.00525 0.00796
Cu1 0.01540 -0.00888 0.01806
Ta1 0.00116 0.08031 0.02909
Ta2 0.00150 -0.00809 0.02449
Ta3 0.00705 -0.01913 0.02548
Ta4 -0.01096 -0.06785 0.08082
Ta5 0.02532 -0.03766 -0.01091
Ta6 -0.01993 0.22575 -0.45315
Tl1 -0.00099 0.01911 0.00295
Tl2 -0.00037 0.02394 0.02225

Ta6 moved by 0.00012 0.00740 -0.01305; energy -118384.205601
O1 0.00089 -0.01224 0.00494
O2 0.00942 0.05123 0.00281
O3 0.00435 -0.01989 0.02128
O4 0.00328 0.00034 -0.01356
O5 0.09894 0.05278 -0.11569
O6 0.00310 -0.01716 0.00780
O7 0.00326 0.00602 0.01504
O8 -0.00298 -0.00069 0.01376
O9 0.00395 -0.00060 0.02032
O10 0.00059 0.00136 0.00725
O11 0.00009 0.00146 -0.00225
O12 -0.10781 0.06077 -0.12979
O13 0.00746 0.00506 0.02865
O14 -0.00513 0.00395 0.02069
O15 -0.00169 0.04155 -0.03154
O16 0.01188 -0.00269 -0.00282
O17 0.00157 -0.00545 -0.00681
O18 -0.00521 0.01323 0.00197
O19 0.00331 0.01575 -0.01184
O20 -0.00111 -0.00718 0.00031
O21 -0.00731 0.01386 -0.05252
O22 0.00414 -0.00747 -0.00124
O23 0.00536 -0.02850 0.01049
O24 -0.00484 -0.01903 0.00142
Na1 0.00247 -0.00813 0.02408
K1 0.00422 0.00857 -0.00991
K2 -0.00692 0.01285 0.00634
Ca1 -0.01005 0.04622 -0.06603
Ca2 0.00716 0.01819 0.01456
Ca3 0.00750 0.01656 0.01299
Ca4 -0.00091 -0.00076 -0.00999
Ca5 0.00542 -0.03565 -0.02194
Ca6 0.00140 0.00668 -0.00670
Cu1 -0.01302 0.01012 -0.01407
Ta1 -0.00159 -0.08226 -0.02699
Ta2 -0.00117 0.00852 -0.02289
Ta3 -0.00784 0.01807 -0.02599
Ta4 0.00788 0.07061 -0.07973
Ta5 -0.02591 0.03523 0.00900
Ta6 0.00434 -0.22739 0.45286
Tl1 0.00100 -0.01924 -0.00281
Tl2 0.00048 -0.02468 -0.02135

Tl1 moved by 0.01500 0.00000 0.00000; energy -118384.209159
O1 -0.00005 0.00012 0.00019
O2 -0.00001 -0.00026 -0.00020
O3 -0.00061 0.00112 -0.00063
O4 0.00611 0.00376 0.00049
O5 -0.00067 -0.00011 -0.00032
O6 -0.00041 0.00026 0.00029
O7 0.00301 -0.00091 0.00007
O8 0.00062 -0.00010 -0.00324
O9 -0.00084 -0.00047 -0.00023
O10 -0.00161 -0.00029 -0.00008
O11 -0.00304 0.00218 0.00079
O12 -0.00285 -0.00073 -0.00171
O13 -0.00059 0.00131 -0.00130
O14 0.00008 -0.00169 -0.00154
O15 -0.00109 -0.00100 0.00227
O16 0.00205 -0.00044 -0.00158
O17 0.00184 0.00122 0.00352
O18 0.00117 -0.00014 0.00041
O19 0.00123 -0.00017 -0.00006
O20 0.00036 0.00074 -0.00011
O21 0.00014 -0.00046 0.00030
O22 0.00095 0.00103 0.00066
O23 0.00090 -0.00097 -0.00061
O24 0.00150 0.00087 -0.00092
Na1 -0.00119 0.00210 0.00194
K1 0.00007 0.00031 0.00001
K2 -0.00023 0.00022 -0.00032
Ca1 0.00047 -0.00057 -0.00024
Ca2 -0.00036 0.00005 -0.00062
Ca3 0.00338 -0.00198 0.00216
Ca4 -0.00135 0.00004 -0.00292
Ca5 0.00142 -0.00067 -0.00144
Ca6 -0.00195 -0.00197 0.00093
Cu1 0.00339 0.00752 0.00399
Ta1 -0.00498 0.00170 0.00243
Ta2 0.00233 -0.00060 0.00282
Ta3 0.00429 0.00261 -0.00072
Ta4 -0.00607 -0.00452 0.00402
Ta5 -0.00979 -0.00263 -0.00857
Ta6 0.00468 -0.00258 -0.00183
Tl1 -0.03254 -0.00048 0.00035
Tl2 0.03021 -0.00345 0.00158

Tl1 moved by -0.01500 0.00000 0.00000; energy -118384.209162
O1 -0.00099 0.00023 0.00056
O2 -0.00051 -0.00032 -0.00022
O3 -0.00096 0.00094 -0.00027
O4 -0.00571 -0.00328 -0.00043
O5 0.00134 -0.00024 -0.00072
O6 0.00102 0.00001 0.00073
O7 -0.00235 0.00112 -0.00075
O8 -0.00242 -0.00059 0.00086
O9 0.00107 0.00028 -0.00004
O10 0.00225 0.00022 -0.00062
O11 0.00297 -0.00082 -0.00073
O12 0.00204 -0.00053 0.00068
O13 0.00071 0.00026 0.00020
O14 0.00100 0.00065 0.00010
O15 0.00014 -0.00061 -0.00261
O16 -0.00069 -0.00028 0.00215
O17 -0.00091 -0.00012 -0.00098
O18 -0.00030 0.00099 0.00021
O19 0.00001 0.00004 -0.00015
O20 -0.00004 -0.00021 -0.00027
O21 0.00035 -0.00029 -0.00024
O22 -0.00083 -0.00040 -0.00009
O23 0.00143 -0.00053 0.00008
O24 -0.00121 0.00026 0.00005
Na1 0.00077 -0.00109 -0.00178
K1 -0.00001 0.00001 -0.00022
K2 -0.00035 0.00008 -0.00060
Ca1 0.00027 -0.00087 -0.00002
Ca2 0.00007 0.00042 0.00010
Ca3 -0.00294 0.00092 -0.00232
Ca4 0.00064 -0.00142 0.00311
Ca5 -0.00158 0.00054 0.00039
Ca6 0.00152 0.00340 0.00034
Cu1 -0.00127 -0.00654 -0.00017
Ta1 0.00408 -0.00335 -0.00081
Ta2 -0.00200 0.00082 -0.00124
Ta3 -0.00509 -0.00329 0.00020
Ta4 0.00316 0.00757 -0.00360
Ta5 0.00889 0.00020 0.00663
Ta6 -0.00602 0.00275 0.00340
Tl1 0.03180 0.00059 -0.00027
Tl2 -0.02939 0.00245 -0.00056

Tl1 moved by -0.00001 0.01500 0.00000; energy -118384.209077
O1 -0.00170 -0.00074 0.00652
O2 -0.00209 -0.00223 -0.00410
O3 0.00076 -0.00764 0.00089
O4 -0.00028 0.00399 -0.00017
O5 0.00287 0.00082 -0.00435
O6 0.00005 -0.00004 0.00326
O7 -0.00442 0.00199 -0.00832
O8 0.00160 0.00078 -0.00473
O9 -0.00133 -0.00422 -0.00209
O10 -0.00011 0.00170 0.00055
O11 0.00260 -0.00143 -0.00068
O12 -0.00209 0.00082 -0.00361
O13 0.00366 0.00173 0.00628
O14 -0.00287 -0.00165 -0.00300
O15 -0.00324 0.00652 0.00012
O16 0.00616 -0.00316 -0.00488
O17 -0.00454 -0.00423 0.00665
O18 -0.00064 0.00615 0.00081
O19 0.00146 0.00106 -0.00460
O20 -0.00175 -0.00108 0.00432
O21 -0.00066 -0.00194 -0.00474
O22 0.00174 -0.00197 0.00403
O23 0.00392 -0.01097 -0.00023
O24 -0.00080 -0.00713 -0.00321
Na1 0.00133 0.00072 0.00575
K1 -0.00009 0.00188 -0.00126
K2 -0.00037 0.00157 0.00023
Ca1 0.00053 0.00092 -0.00067
Ca2 0.00018 0.00510 0.00064
Ca3 -0.00257 -0.00074 -0.00352
Ca4 0.00078 -0.00221 -0.01065
Ca5 -0.00294 -0.00050 0.00275
Ca6 -0.00479 0.01849 0.00042
Cu1 0.00737 0.00751 0.00622
Ta1 0.00988 -0.00269 0.02217
Ta2 0.00116 -0.00257 -0.00940
Ta3 0.00715 0.01677 0.00586
Ta4 -0.01619 0.03937 -0.00076
Ta5 0.00690 0.00101 -0.03014
Ta6 -0.00661 -0.00712 0.01862
Tl1 -0.00040 -0.04308 0.00963
Tl2 0.00032 -0.01160 -0.00054

Tl1 moved by 0.00001 -0.01500 0.00000; energy -118384.209077
O1 0.00065 0.00109 -0.00580
O2 0.00156 0.00163 0.00366
O3 -0.00236 0.00971 -0.00183
O4 0.00074 -0.00330 -0.00010
O5 -0.00222 -0.00120 0.00330
O6 0.00058 0.00029 -0.00227
O7 0.00498 -0.00151 0.00774
O8 -0.00349 -0.00199 0.00261
O9 0.00156 0.00403 0.00179
O10 0.00074 -0.00181 -0.00115
O11 -0.00268 0.00288 0.00078
O12 0.00125 -0.00214 0.00255
O13 -0.00365 -0.00026 -0.00744
O14 0.00388 0.00069 0.00155
O15 0.00228 -0.00815 -0.00054
O16 -0.00484 0.00226 0.00549
O17 0.00547 0.00555 -0.00403
O18 0.00150 -0.00529 -0.00014
O19 -0.00023 -0.00117 0.00438
O20 0.00207 0.00163 -0.00466
O21 0.00112 0.00118 0.00480
O22 -0.00162 0.00266 -0.00343
O23 -0.00163 0.00949 -0.00028
O24 0.00111 0.00825 0.00238
Na1 -0.00180 0.00033 -0.00563
K1 0.00015 -0.00156 0.00108
K2 -0.00022 -0.00128 -0.00116
Ca1 0.00021 -0.00234 0.00045
Ca2 -0.00046 -0.00465 -0.00121
Ca3 0.00303 -0.00041 0.00340
Ca4 -0.00153 0.00090 0.01094
Ca5 0.00275 0.00032 -0.00381
Ca6 0.00419 -0.01674 0.00085
Cu1 -0.00554 -0.00662 -0.00251
Ta1 -0.01062 0.00095 -0.02039
Ta2 -0.00079 0.00291 0.01096
Ta3 -0.00776 -0.01749 -0.00630
Ta4 0.01365 -0.03693 0.00121
Ta5 -0.00784 -0.00378 0.02784
Ta6 0.00542 0.00751 -0.01707
Tl1 0.00065 0.04349 -0.00931
Tl2 -0.00029 0.01084 0.00139

Tl1 moved by -0.00012 -0.00740 0.01305; energy -118384.209004
O1 0.00203 0.00334 -0.01005
O2 -0.00069 -0.00454 -0.00328
O3 -0.00228 0.00520 -0.00019
O4 0.01035 0.00832 0.00589
O5 -0.00065 -0.00295 -0.00135
O6 -0.00118 0.00303 -0.00417
O7 -0.00026 -0.00322 -0.00025
O8 -0.00475 0.00370 0.00463
O9 0.00217 0.00171 0.00245
O10 0.00270 0.00129 -0.00188
O11 -0.00218 0.00292 0.00354
O12 0.00122 -0.00199 0.00277
O13 -0.00302 0.00275 -0.00348
O14 -0.00084 -0.00341 0.00310
O15 0.00652 -0.00780 -0.00295
O16 -0.00087 -0.00516 0.00819
O17 0.00578 0.00716 0.00652
O18 -0.00392 0.00014 -0.00614
O19 0.00149 -0.00096 -0.00235
O20 0.00335 0.00540 -0.00779
O21 -0.00099 -0.00270 -0.00193
O22 -0.00264 0.00882 -0.00516
O23 -0.00009 0.00466 0.00135
O24 -0.00053 0.00534 0.00312
Na1 0.00108 0.00651 0.00309
K1 0.00013 -0.00007 0.00268
K2 -0.00028 -0.00100 -0.00051
Ca1 0.00027 -0.00108 0.00230
Ca2 -0.00039 -0.00341 0.00197
Ca3 0.00751 -0.00444 0.00409
Ca4 -0.00471 -0.00702 0.01744
Ca5 -0.00169 0.00219 0.00084
Ca6 0.00256 -0.00682 -0.00474
Cu1 -0.00388 -0.00342 -0.00248
Ta1 0.00401 0.01318 0.01067
Ta2 0.00522 -0.01059 0.01533
Ta3 -0.00729 -0.00980 -0.01294
Ta4 0.01269 -0.01813 -0.01422
Ta5 -0.02533 -0.03330 0.03595
Ta6 -0.00219 0.01285 0.00015
Tl1 0.00095 0.02928 -0.04413
Tl2 0.00056 0.00399 -0.00601

Tl1 moved by 0.00012 0.00740 -0.01305; energy -118384.208993
O1 -0.00312 -0.00298 0.01090
O2 0.00015 0.00400 0.00288
O3 0.00071 -0.00314 -0.00071
O4 -0.01038 -0.00770 -0.00715
O5 0.00134 0.00265 0.00030
O6 0.00182 -0.00277 0.00522
O7 0.00095 0.00351 -0.00027
O8 0.00288 -0.00471 -0.00677
O9 -0.00195 -0.00189 -0.00274
O10 -0.00207 -0.00144 0.00129
O11 0.00212 -0.00151 -0.00353
O12 -0.00207 0.00073 -0.00388
O13 0.00307 -0.00119 0.00248
O14 0.00190 0.00246 -0.00450
O15 -0.00764 0.00634 0.00256
O16 0.00219 0.00446 -0.00758
O17 -0.00490 -0.00597 -0.00423
O18 0.00477 0.00059 0.00685
O19 -0.00026 0.00079 0.00217
O20 -0.00309 -0.00493 0.00746
O21 0.00148 0.00192 0.00199
O22 0.00278 -0.00830 0.00576
O23 0.00240 -0.00618 -0.00188
O24 0.00085 -0.00425 -0.00398
Na1 -0.00154 -0.00560 -0.00293
K1 -0.00007 0.00037 -0.00292
K2 -0.00031 0.00132 -0.00040
Ca1 0.00048 -0.00039 -0.00260
Ca2 0.00011 0.00395 -0.00246
Ca3 -0.00722 0.00339 -0.00423
Ca4 0.00384 0.00555 -0.01701
Ca5 0.00152 -0.00234 -0.00195
Ca6 -0.00306 0.00828 0.00611
Cu1 0.00596 0.00454 0.00623
Ta1 -0.00491 -0.01462 -0.00919
Ta2 -0.00472 0.01086 -0.01388
Ta3 0.00662 0.00905 0.01261
Ta4 -0.01545 0.02112 0.01442
Ta5 0.02510 0.03154 -0.03869
Ta6 0.00091 -0.01280 0.00160
Tl1 -0.00064 -0.02991 0.04588
Tl2 -0.00052 -0.00479 0.00684

Tl2 moved by 0.01500 0.00000 0.00000; energy -118384.209110
O1 -0.00050 0.00051 0.00068
O2 0.00003 -0.00034 0.00031
O3 -0.00113 0.00100 -0.00081
O4 -0.00184 -0.00063 0.00048
O5 0.00101 -0.00050 -0.00012
O6 0.00139 0.00057 0.00075
O7 -0.00188 -0.00024 -0.00123
O8 -0.00364 0.00080 -0.00046
O9 0.00100 0.00021 -0.00026
O10 0.00603 0.00175 0.00019
O11 0.00243 0.00117 -0.00121
O12 0.00273 -0.00356 -0.00231
O13 0.00247 0.00399 -0.00003
O14 0.00083 0.00060 -0.00124
O15 0.00049 -0.00211 0.00023
O16 0.00064 -0.00123 -0.00102
O17 -0.00017 0.00100 0.00041
O18 0.00004 0.00054 0.00246
O19 -0.00051 -0.00005 0.00031
O20 0.00048 0.00022 -0.00021
O21 0.00091 -0.00023 0.00024
O22 -0.00051 0.00042 0.00002
O23 0.00122 -0.00054 -0.00042
O24 -0.00221 0.00115 -0.00050
Na1 0.00076 0.00023 -0.00072
K1 0.00013 0.00005 -0.00006
K2 -0.00030 -0.00009 -0.00052
Ca1 0.00004 -0.00051 -0.00057
Ca2 -0.00003 0.00041 -0.00047
Ca3 -0.00073 0.00064 -0.00209
Ca4 0.00274 -0.00181 0.00261
Ca5 -0.00141 0.00248 0.00119
Ca6 0.00077 0.00134 0.00075
Cu1 0.00887 -0.01312 0.00210
Ta1 0.00326 -0.00305 -0.00182
Ta2 -0.00921 -0.00170 -0.00707
Ta3 -0.00406 -0.00396 0.00250
Ta4 0.00591 0.00773 0.00056
Ta5 0.00186 -0.00165 0.00099
Ta6 -0.00862 0.00363 0.00226
Tl1 0.02945 0.00029 0.00108
Tl2 -0.03876 0.00456 0.00310

Tl2 moved by -0.01500 0.00000 0.00000; energy -118384.209106
O1 -0.00058 -0.00016 0.00011
O2 -0.00058 -0.00025 -0.00074
O3 -0.00046 0.00107 -0.00010
O4 0.00218 0.00106 -0.00038
O5 -0.00035 0.00015 -0.00092
O6 -0.00076 -0.00032 0.00027
O7 0.00252 0.00041 0.00047
O8 0.00182 -0.00149 -0.00189
O9 -0.00076 -0.00040 -0.00001
O10 -0.00542 -0.00188 -0.00082
O11 -0.00251 0.00029 0.00127
O12 -0.00362 0.00230 0.00124
O13 -0.00243 -0.00257 -0.00104
O14 0.00016 -0.00161 -0.00015
O15 -0.00151 0.00052 -0.00059
O16 0.00059 0.00059 0.00166
O17 0.00099 0.00000 0.00214
O18 0.00076 0.00033 -0.00187
O19 0.00175 -0.00008 -0.00053
O20 -0.00019 0.00030 -0.00014
O21 -0.00045 -0.00053 -0.00018
O22 0.00064 0.00018 0.00055
O23 0.00109 -0.00095 -0.00011
O24 0.00252 -0.00005 -0.00037
Na1 -0.00122 0.00074 0.00086
K1 -0.00008 0.00027 -0.00016
K2 -0.00029 0.00039 -0.00040
Ca1 0.00071 -0.00092 0.00030
Ca2 -0.00025 0.00006 -0.00004
Ca3 0.00110 -0.00173 0.00201
Ca4 -0.00349 0.00041 -0.00235
Ca5 0.00118 -0.00267 -0.00229
Ca6 -0.00126 0.00017 0.00050
Cu1 -0.00656 0.01391 0.00166
Ta1 -0.00400 0.00146 0.00354
Ta2 0.00974 0.00201 0.00848
Ta3 0.00340 0.00316 -0.00300
Ta4 -0.00869 -0.00482 -0.00009
Ta5 -0.00253 -0.00066 -0.00309
Ta6 0.00745 -0.00339 -0.00059
Tl1 -0.03015 -0.00037 -0.00108
Tl2 0.03952 -0.00495 -0.00206

Tl2 moved by -0.00001 0.01500 0.00000; energy -118384.209106
O1 -0.00193 -0.00059 0.00522
O2 -0.00155 -0.00182 -0.00470
O3 0.00128 -0.00778 0.00021
O4 -0.00050 0.00119 0.00143
O5 0.00165 0.00079 -0.00552
O6 0.00175 -0.00048 0.00431
O7 -0.00134 -0.00002 -0.00320
O8 -0.00058 -0.00031 -0.00087
O9 -0.00165 -0.00533 -0.00302
O10 0.00167 0.00731 -0.00350
O11 0.00314 -0.00704 -0.00066
O12 -0.00761 0.00737 -0.00041
O13 -0.00154 0.00254 0.00419
O14 0.00587 -0.00462 -0.00660
O15 -0.00049 0.00550 0.00288
O16 -0.00170 -0.00037 -0.00313
O17 0.00425 -0.00014 0.00559
O18 -0.00060 0.00601 -0.00054
O19 0.00257 0.00068 -0.00382
O20 -0.00052 -0.00068 0.00453
O21 -0.00073 -0.00226 -0.00419
O22 -0.00005 -0.00046 0.00229
O23 0.00451 -0.01049 0.00121
O24 -0.00013 -0.00672 -0.00180
Na1 -0.00115 -0.00026 0.00188
K1 0.00007 0.00112 -0.00021
K2 -0.00016 0.00220 -0.00032
Ca1 0.00016 0.00380 -0.00074
Ca2 -0.00023 0.00223 0.00074
Ca3 0.00188 -0.00046 -0.00979
Ca4 -0.00146 -0.00222 -0.00309
Ca5 0.00325 0.00256 0.00975
Ca6 0.00366 0.00608 0.00049
Cu1 -0.00913 0.01563 0.00227
Ta1 -0.00789 -0.00354 0.01651
Ta2 0.00119 -0.00736 -0.02599
Ta3 -0.01237 0.03271 -0.00019
Ta4 0.00665 0.02355 0.00548
Ta5 -0.00094 -0.00107 -0.00983
Ta6 0.00895 -0.00712 0.02472
Tl1 -0.00292 -0.01136 -0.00125
Tl2 0.00463 -0.03881 -0.00026

Tl2 moved by 0.00001 -0.01500 0.00000; energy -118384.209115
O1 0.00086 0.00092 -0.00446
O2 0.00102 0.00122 0.00424
O3 -0.00282 0.00978 -0.00113
O4 0.00087 -0.00068 -0.00143
O5 -0.00098 -0.00115 0.00446
O6 -0.00113 0.00068 -0.00330
O7 0.00197 0.00026 0.00245
O8 -0.00118 -0.00047 -0.00151
O9 0.00186 0.00509 0.00270
O10 -0.00110 -0.00751 0.00307
O11 -0.00314 0.00854 0.00069
O12 0.00689 -0.00897 -0.00106
O13 0.00139 -0.00158 -0.00514
O14 -0.00479 0.00373 0.00513
O15 -0.00053 -0.00706 -0.00330
O16 0.00298 -0.00040 0.00380
O17 -0.00331 0.00124 -0.00295
O18 0.00141 -0.00510 0.00122
O19 -0.00131 -0.00077 0.00359
O20 0.00083 0.00120 -0.00484
O21 0.00119 0.00151 0.00422
O22 0.00017 0.00109 -0.00168
O23 -0.00214 0.00893 -0.00170
O24 0.00044 0.00780 0.00094
Na1 0.00069 0.00126 -0.00173
K1 -0.00001 -0.00080 0.00002
K2 -0.00043 -0.00190 -0.00064
Ca1 0.00057 -0.00520 0.00053
Ca2 -0.00006 -0.00177 -0.00130
Ca3 -0.00145 -0.00070 0.00958
Ca4 0.00069 0.00090 0.00328
Ca5 -0.00338 -0.00280 -0.01071
Ca6 -0.00406 -0.00456 0.00079
Cu1 0.01185 -0.01499 0.00146
Ta1 0.00696 0.00174 -0.01468
Ta2 -0.00064 0.00800 0.02760
Ta3 0.01137 -0.03291 -0.00029
Ta4 -0.00971 -0.02057 -0.00508
Ta5 0.00023 -0.00140 0.00770
Ta6 -0.01021 0.00746 -0.02309
Tl1 0.00303 0.01108 0.00143
Tl2 -0.00492 0.03883 0.00119

Tl2 moved by -0.00012 -0.00740 0.01305; energy -118384.209034
O1 0.00234 0.00496 -0.00732
O2 -0.00206 -0.00276 -0.00294
O3 -0.00123 0.00543 0.00085
O4 0.00228 0.00208 -0.00136
O5 0.00171 -0.00136 -0.00439
O6 -0.00229 0.00713 -0.00517
O7 0.00041 -0.00075 0.00201
O8 0.00019 -0.00068 0.00177
O9 0.00078 0.00239 0.00296
O10 0.00717 0.00301 0.00335
O11 -0.00389 0.00859 0.00345
O12 -0.00053 -0.00347 -0.00251
O13 0.00481 0.00437 0.00659
O14 -0.00113 -0.00281 0.00542
O15 -0.00495 -0.00001 -0.00656
O16 -0.00212 -0.00565 0.00585
O17 -0.00202 0.00300 0.00014
O18 0.00594 -0.00568 -0.00203
O19 -0.00039 -0.00251 -0.00091
O20 0.00245 0.00318 -0.00978
O21 -0.00045 -0.00513 -0.00356
O22 -0.00147 0.00335 -0.00362
O23 -0.00059 0.00321 0.00012
O24 0.00216 0.00338 0.00143
Na1 -0.00102 0.00154 0.00065
K1 0.00006 -0.00078 0.00036
K2 -0.00041 0.00048 0.00141
Ca1 0.00050 -0.00508 0.00320
Ca2 -0.00018 0.00053 0.00164
Ca3 -0.00376 -0.00776 0.01352
Ca4 0.00557 -0.00372 0.00346
Ca5 0.00085 0.00966 0.00162
Ca6 -0.00282 -0.00194 -0.00087
Cu1 0.00152 -0.00141 -0.00132
Ta1 0.00078 0.00962 0.00054
Ta2 -0.01966 -0.02388 0.04340
Ta3 0.00918 -0.01622 -0.01091
Ta4 -0.01188 -0.00963 -0.01748
Ta5 0.00577 -0.01456 0.01152
Ta6 0.00587 0.01687 0.01858
Tl1 0.00220 0.00456 -0.00613
Tl2 0.00029 0.01843 -0.04688

Tl2 moved by 0.00012 0.00740 -0.01305; energy -118384.209024
O1 -0.00336 -0.00458 0.00809
O2 0.00152 0.00220 0.00251
O3 -0.00033 -0.00338 -0.00174
O4 -0.00192 -0.00157 0.00135
O5 -0.00103 0.00106 0.00331
O6 0.00290 -0.00681 0.00616
O7 0.00023 0.00096 -0.00270
O8 -0.00194 -0.00007 -0.00407
O9 -0.00054 -0.00258 -0.00324
O10 -0.00625 -0.00316 -0.00310
O11 0.00389 -0.00712 -0.00352
O12 -0.00037 0.00216 0.00127
O13 -0.00484 -0.00322 -0.00730
O14 0.00214 0.00187 -0.00681
O15 0.00395 -0.00145 0.00609
O16 0.00339 0.00495 -0.00524
O17 0.00291 -0.00196 0.00232
O18 -0.00502 0.00645 0.00270
O19 0.00160 0.00235 0.00070
O20 -0.00212 -0.00269 0.00936
O21 0.00093 0.00435 0.00359
O22 0.00159 -0.00275 0.00418
O23 0.00291 -0.00474 -0.00065
O24 -0.00181 -0.00233 -0.00230
Na1 0.00056 -0.00056 -0.00048
K1 0.00000 0.00109 -0.00058
K2 -0.00017 -0.00015 -0.00231
Ca1 0.00023 0.00358 -0.00349
Ca2 -0.00011 -0.00001 -0.00213
Ca3 0.00430 0.00678 -0.01381
Ca4 -0.00621 0.00231 -0.00325
Ca5 -0.00104 -0.00973 -0.00274
Ca6 0.00237 0.00343 0.00215
Cu1 0.00063 0.00266 0.00511
Ta1 -0.00153 -0.01116 0.00103
Ta2 0.01964 0.02374 -0.04110
Ta3 -0.01002 0.01552 0.01061
Ta4 0.00887 0.01269 0.01769
Ta5 -0.00667 0.01226 -0.01354
Ta6 -0.00706 -0.01704 -0.01681
Tl1 -0.00211 -0.00482 0.00634
Tl2 -0.00014 -0.01855 0.04642
```

The force constants are Φ(iα, jβ) = −ΔF(jβ)/Δu(iα), with the forces at rest taken off. In the first cell the force on O1 changes by -0.15741 eV/Å along its shift, so its spring that way is 0.15741/0.015 = 10.494 eV/Å² from this one sense. The two senses are averaged, and symmetry supplies the other atoms.

An exact Φ is symmetric, and each row sums to zero over the atoms, since moving the whole crystal costs nothing. The raw one is asymmetric by 0.00056 eV/Å² in root mean square and 0.013 at most, and its sums miss zero by up to 0.00043. Both faults were taken out. That repair, weighted by the masses and applied to a mode's eigenvector, measures the mode's noise, which is taken as no less than the root-mean-square asymmetry divided by the mode's mean mass, weighted by the squared displacements. For the lowest mode its size is 2.01e-05 eV/Å²/amu, which is worth 521.47 × √2.01e-05 = 2.3 cm⁻¹. A mode whose frequency is under its own noise can't be told from zero.

Each site's own block of Φ gives the springs that hold it when all other atoms stand still, and the frequencies at which it would rattle alone:

| Site | Atoms | Principal springs (eV/Å²) | Lone frequencies (cm⁻¹) |
| --- | --- | --- | --- |
| O1 | 1 | 8.10 11.86 19.39 | 371 449 574 |
| O2 | 1 | 7.10 12.49 19.90 | 347 461 582 |
| O3 | 1 | 9.04 11.86 18.78 | 392 449 565 |
| O4 | 1 | 3.59 9.32 27.79 | 247 398 687 |
| O5 | 1 | 7.29 8.25 24.43 | 352 374 644 |
| O6 | 1 | 8.06 9.34 22.55 | 370 399 619 |
| O7 | 1 | 3.07 10.08 27.79 | 229 414 687 |
| O8 | 1 | 3.44 17.45 18.60 | 242 545 562 |
| O9 | 1 | 4.22 8.72 27.39 | 268 385 682 |
| O10 | 1 | 3.60 9.52 25.62 | 247 402 660 |
| O11 | 1 | 2.91 9.64 27.48 | 222 405 683 |
| O12 | 1 | 3.88 6.31 36.56 | 257 327 788 |
| O13 | 1 | 4.58 6.53 21.22 | 279 333 601 |
| O14 | 1 | 5.26 8.53 19.77 | 299 381 580 |
| O15 | 1 | 4.84 8.94 19.92 | 287 390 582 |
| O16 | 1 | 4.31 7.08 19.35 | 271 347 573 |
| O17 | 1 | 4.87 7.86 19.81 | 288 365 580 |
| O18 | 1 | 4.85 9.09 20.76 | 287 393 594 |
| O19 | 1 | 6.09 7.83 24.30 | 322 365 643 |
| O20 | 1 | 8.59 10.72 19.65 | 382 427 578 |
| O21 | 1 | 7.85 11.49 20.23 | 365 442 586 |
| O22 | 1 | 7.48 7.96 21.83 | 357 368 609 |
| O23 | 1 | 6.45 15.53 19.47 | 331 514 575 |
| O24 | 1 | 6.81 9.04 22.83 | 340 392 623 |
| Na1 | 1 | 2.53 4.23 5.56 | 173 224 256 |
| K1 | 1 | 3.43 4.94 6.35 | 154 185 210 |
| K2 | 1 | 3.82 4.50 6.54 | 163 177 213 |
| Ca1 | 1 | 7.81 10.70 11.95 | 230 269 285 |
| Ca2 | 1 | 8.46 10.39 11.36 | 240 265 278 |
| Ca3 | 1 | 5.85 10.14 11.51 | 199 262 279 |
| Ca4 | 1 | 6.17 8.67 10.03 | 205 243 261 |
| Ca5 | 1 | 5.68 9.39 10.68 | 196 252 269 |
| Ca6 | 1 | 5.46 9.46 11.22 | 192 253 276 |
| Cu1 | 1 | 3.32 3.91 27.50 | 119 129 343 |
| Ta1 | 1 | 27.43 32.80 36.19 | 203 222 233 |
| Ta2 | 1 | 28.17 31.62 35.27 | 206 218 230 |
| Ta3 | 1 | 26.38 33.25 36.47 | 199 224 234 |
| Ta4 | 1 | 24.92 27.36 31.16 | 194 203 216 |
| Ta5 | 1 | 28.92 29.53 37.39 | 208 211 237 |
| Ta6 | 1 | 28.73 30.58 34.79 | 208 214 229 |
| Tl1 | 1 | 2.14 2.35 3.63 | 53 56 69 |
| Tl2 | 1 | 2.28 2.88 3.64 | 55 62 70 |

### The modes

Dividing Φ by the square roots of the two masses gives the dynamical matrix, whose eigenvalues are the squared frequencies. Three are the crystal's rigid translations, which leaves 123 optical modes. The matrix was first split by the point group's representations, so that each mode has a label however close two frequencies lie. By symmetry the optical modes are 123A, allowed in both Raman and infrared spectra.

For the highest mode the eigenvalue is 2.6309 eV/Å²/amu, and 521.47 × √2.6309 = 845.8 cm⁻¹. These are transverse frequencies, without the field of a long polar wave. The number of atoms that take part is the inverse of the sum of the squares of their shares of the kinetic energy.

| Mode | cm⁻¹ | THz | Symmetry | Allowed in | Atoms taking part | Kinetic energy and motion |
| --- | --- | --- | --- | --- | --- | --- |
| 1 | 19.5 | 0.58 | A | Raman and infrared | 3.0 | Tl 81% |
| 2 | 37.0 | 1.11 | A | Raman and infrared | 2.3 | Tl 94% |
| 3 | 48.8 | 1.46 | A | Raman and infrared | 2.8 | Tl 85% |
| 4 | 54.9 | 1.65 | A | Raman and infrared | 2.7 | Tl 81% |
| 5 | 60.8 | 1.82 | A | Raman and infrared | 3.8 | Tl 68%, Ta 19% |
| 6 | 69.0 | 2.07 | A | Raman and infrared | 2.5 | Tl 89% |
| 7 | 78.2 | 2.35 | A | Raman and infrared | 7.6 | Ta 56%, Cu 17%, O 16% |
| 8 | 88.0 | 2.64 | A | Raman and infrared | 10.1 | Ta 57%, Cu 17% |
| 9 | 92.8 | 2.78 | A | Raman and infrared | 9.9 | Ta 65%, O 16% |
| 10 | 94.9 | 2.84 | A | Raman and infrared | 12.3 | Ta 57%, Ca 18%, O 17% |
| 11 | 96.7 | 2.90 | A | Raman and infrared | 11.8 | Ta 64% |
| 12 | 100.3 | 3.01 | A | Raman and infrared | 9.6 | Ta 68% |
| 13 | 104.5 | 3.13 | A | Raman and infrared | 10.0 | Ta 64%, O 17% |
| 14 | 107.6 | 3.23 | A | Raman and infrared | 7.9 | Ta 37%, Cu 31% |
| 15 | 110.1 | 3.30 | A | Raman and infrared | 11.8 | Ta 54%, O 18% |
| 16 | 115.5 | 3.46 | A | Raman and infrared | 9.3 | Ta 50%, Cu 20% |
| 17 | 118.0 | 3.54 | A | Raman and infrared | 10.1 | Ta 52%, Ca 17% |
| 18 | 121.1 | 3.63 | A | Raman and infrared | 13.4 | Ta 47%, Ca 15% |
| 19 | 124.1 | 3.72 | A | Raman and infrared | 12.1 | Ta 48%, Ca 17%, Cu 15% |
| 20 | 129.8 | 3.89 | A | Raman and infrared | 11.2 | K 30%, Ca 19%, Ta 19% |
| 21 | 131.1 | 3.93 | A | Raman and infrared | 10.6 | Ta 30%, K 25%, O 16% |
| 22 | 138.3 | 4.15 | A | Raman and infrared | 10.6 | Ca 39%, K 27%, Ta 22% |
| 23 | 141.2 | 4.23 | A | Raman and infrared | 8.1 | K 40%, Ca 31% |
| 24 | 146.5 | 4.39 | A | Raman and infrared | 10.0 | K 29%, Ca 27%, O 24% |
| 25 | 151.0 | 4.53 | A | Raman and infrared | 13.4 | Ta 46%, O 22%, Ca 20% |
| 26 | 154.8 | 4.64 | A | Raman and infrared | 9.8 | Ca 38%, K 21%, O 20% |
| 27 | 157.3 | 4.72 | A | Raman and infrared | 12.8 | Ta 29%, Ca 26%, O 22% |
| 28 | 159.5 | 4.78 | A | Raman and infrared | 16.3 | Ta 37%, O 19%, Ca 18% |
| 29 | 164.9 | 4.94 | A | Raman and infrared | 11.2 | Ta 25%, Na 22%, Ca 19% |
| 30 | 165.4 | 4.96 | A | Raman and infrared | 13.3 | K 29%, Ca 25%, Ta 24% |
| 31 | 168.2 | 5.04 | A | Raman and infrared | 18.1 | O 30%, Ca 25%, Ta 21% |
| 32 | 172.2 | 5.16 | A | Raman and infrared | 15.4 | O 35%, Ca 27%, K 20% |
| 33 | 174.8 | 5.24 | A | Raman and infrared | 13.4 | Ca 34%, O 32%, Na 16% |
| 34 | 182.5 | 5.47 | A | Raman and infrared | 15.7 | O 36%, Ca 23% |
| 35 | 184.4 | 5.53 | A | Raman and infrared | 19.4 | O 32%, Ca 29%, Ta 16% |
| 36 | 187.1 | 5.61 | A | Raman and infrared | 18.0 | O 30%, Ta 26%, Ca 21% |
| 37 | 191.3 | 5.73 | A | Raman and infrared | 19.5 | O 32%, Ca 29%, K 18% |
| 38 | 198.0 | 5.94 | A | Raman and infrared | 15.5 | O 48%, Ca 23% |
| 39 | 200.0 | 6.00 | A | Raman and infrared | 15.3 | O 57%, Ta 17% |
| 40 | 203.9 | 6.11 | A | Raman and infrared | 22.9 | O 42%, Ca 28%, Ta 19% |
| 41 | 206.1 | 6.18 | A | Raman and infrared | 16.8 | O 61%, Ca 18% |
| 42 | 210.8 | 6.32 | A | Raman and infrared | 14.1 | O 46%, Ca 27%, K 17% |
| 43 | 214.5 | 6.43 | A | Raman and infrared | 16.4 | O 45%, Ca 26% |
| 44 | 215.6 | 6.46 | A | Raman and infrared | 8.9 | O 55%, Ca 23% |
| 45 | 218.0 | 6.54 | A | Raman and infrared | 10.7 | O 39%, Na 25%, Ca 15% |
| 46 | 228.2 | 6.84 | A | Raman and infrared | 15.4 | O 54% |
| 47 | 232.3 | 6.96 | A | Raman and infrared | 17.8 | O 54%, Ca 24% |
| 48 | 234.6 | 7.03 | A | Raman and infrared | 23.1 | O 60%, Ca 19% |
| 49 | 244.3 | 7.32 | A | Raman and infrared | 10.3 | O 36%, K 31%, Ca 18% |
| 50 | 247.8 | 7.43 | A | Raman and infrared | 17.4 | O 49%, Ca 29% |
| 51 | 251.5 | 7.54 | A | Raman and infrared | 16.1 | Ca 35%, O 35%, Ta 16% |
| 52 | 254.8 | 7.64 | A | Raman and infrared | 19.1 | O 38%, Ca 28%, K 20% |
| 53 | 257.2 | 7.71 | A | Raman and infrared | 9.4 | O 55%, Ca 19% |
| 54 | 262.7 | 7.87 | A | Raman and infrared | 13.8 | Ca 43%, O 28%, Na 17% |
| 55 | 264.9 | 7.94 | A | Raman and infrared | 9.1 | Ca 59%, O 26% |
| 56 | 269.8 | 8.09 | A | Raman and infrared | 10.9 | Ca 36%, O 36% |
| 57 | 272.1 | 8.16 | A | Raman and infrared | 8.8 | Ca 48%, O 37% |
| 58 | 274.2 | 8.22 | A | Raman and infrared | 24.5 | O 63%, Ca 20% |
| 59 | 275.8 | 8.27 | A | Raman and infrared | 10.6 | Ca 48%, O 30% |
| 60 | 277.7 | 8.32 | A | Raman and infrared | 22.5 | O 49%, Ca 32% |
| 61 | 281.0 | 8.43 | A | Raman and infrared | 20.6 | O 46%, Ca 37% |
| 62 | 287.1 | 8.61 | A | Raman and infrared | 10.4 | O 45%, Ca 39% |
| 63 | 289.2 | 8.67 | A | Raman and infrared | 13.1 | O 48%, Ca 35% |
| 64 | 297.6 | 8.92 | A | Raman and infrared | 17.1 | O 64%, Ca 22% |
| 65 | 309.1 | 9.27 | A | Raman and infrared | 11.3 | O 67%, Ca 26% |
| 66 | 315.1 | 9.45 | A | Raman and infrared | 14.1 | O 68%, Ca 21% |
| 67 | 321.4 | 9.64 | A | Raman and infrared | 18.9 | O 75%, Ca 20% |
| 68 | 323.2 | 9.69 | A | Raman and infrared | 16.8 | O 82% |
| 69 | 330.1 | 9.90 | A | Raman and infrared | 14.2 | O 75%, Ca 20% |
| 70 | 330.7 | 9.91 | A | Raman and infrared | 15.1 | O 79%, Ca 17% |
| 71 | 333.3 | 9.99 | A | Raman and infrared | 12.1 | O 74%, Ca 20% |
| 72 | 336.3 | 10.08 | A | Raman and infrared | 12.4 | O 76%, Ca 16% |
| 73 | 338.6 | 10.15 | A | Raman and infrared | 22.8 | O 75%, Ca 20% |
| 74 | 345.3 | 10.35 | A | Raman and infrared | 20.3 | O 76%, Ca 17% |
| 75 | 349.2 | 10.47 | A | Raman and infrared | 15.0 | O 82% |
| 76 | 350.4 | 10.51 | A | Raman and infrared | 14.4 | O 77%, Ca 18% |
| 77 | 354.2 | 10.62 | A | Raman and infrared | 8.3 | O 83% |
| 78 | 356.8 | 10.70 | A | Raman and infrared | 15.9 | O 77%, Ca 16% |
| 79 | 360.0 | 10.79 | A | Raman and infrared | 14.3 | O 81% |
| 80 | 366.3 | 10.98 | A | Raman and infrared | 20.0 | O 83% |
| 81 | 374.5 | 11.23 | A | Raman and infrared | 16.7 | O 79% |
| 82 | 377.6 | 11.32 | A | Raman and infrared | 12.0 | O 87% |
| 83 | 383.8 | 11.51 | A | Raman and infrared | 18.1 | O 89% |
| 84 | 391.2 | 11.73 | A | Raman and infrared | 15.6 | O 88% |
| 85 | 396.7 | 11.89 | A | Raman and infrared | 13.8 | O 87% |
| 86 | 404.9 | 12.14 | A | Raman and infrared | 19.0 | O 90% |
| 87 | 411.8 | 12.35 | A | Raman and infrared | 11.8 | O 93% |
| 88 | 416.8 | 12.49 | A | Raman and infrared | 14.1 | O 90% |
| 89 | 429.9 | 12.89 | A | Raman and infrared | 13.1 | O 92% |
| 90 | 439.0 | 13.16 | A | Raman and infrared | 13.1 | O 93% |
| 91 | 449.8 | 13.49 | A | Raman and infrared | 14.8 | O 91% |
| 92 | 461.6 | 13.84 | A | Raman and infrared | 13.2 | O 96% |
| 93 | 472.9 | 14.18 | A | Raman and infrared | 16.7 | O 95% |
| 94 | 477.8 | 14.32 | A | Raman and infrared | 16.8 | O 96% |
| 95 | 487.3 | 14.61 | A | Raman and infrared | 11.8 | O 96% |
| 96 | 494.0 | 14.81 | A | Raman and infrared | 15.2 | O 97% |
| 97 | 495.4 | 14.85 | A | Raman and infrared | 9.7 | O 98%; stretches Ta–O |
| 98 | 501.4 | 15.03 | A | Raman and infrared | 10.7 | O 97%; stretches Ta–O |
| 99 | 509.3 | 15.27 | A | Raman and infrared | 15.2 | O 97%; stretches Ta–O |
| 100 | 516.7 | 15.49 | A | Raman and infrared | 15.5 | O 97%; stretches Ta–O |
| 101 | 529.6 | 15.88 | A | Raman and infrared | 10.3 | O 97%; stretches Ta–O |
| 102 | 534.8 | 16.03 | A | Raman and infrared | 9.5 | O 98%; stretches Ta–O |
| 103 | 539.2 | 16.16 | A | Raman and infrared | 8.7 | O 97%; stretches Ta–O |
| 104 | 550.6 | 16.51 | A | Raman and infrared | 11.6 | O 95%; stretches Ta–O |
| 105 | 566.7 | 16.99 | A | Raman and infrared | 7.2 | O 97%; stretches Ta–O |
| 106 | 570.2 | 17.10 | A | Raman and infrared | 10.9 | O 95%; stretches Ta–O |
| 107 | 577.0 | 17.30 | A | Raman and infrared | 13.8 | O 96%; stretches Ta–O |
| 108 | 591.4 | 17.73 | A | Raman and infrared | 5.5 | O 97%; stretches Ta–O |
| 109 | 601.9 | 18.05 | A | Raman and infrared | 3.2 | O 91%; stretches Cu–O |
| 110 | 605.8 | 18.16 | A | Raman and infrared | 7.8 | O 96%; stretches Ta–O |
| 111 | 612.3 | 18.36 | A | Raman and infrared | 9.4 | O 96%; stretches Ta–O |
| 112 | 624.6 | 18.72 | A | Raman and infrared | 9.3 | O 96%; stretches Ta–O |
| 113 | 640.6 | 19.20 | A | Raman and infrared | 6.1 | O 93%; stretches Ta–O |
| 114 | 649.7 | 19.48 | A | Raman and infrared | 9.6 | O 94%; stretches Ta–O |
| 115 | 658.2 | 19.73 | A | Raman and infrared | 9.1 | O 93%; stretches Ta–O |
| 116 | 673.3 | 20.19 | A | Raman and infrared | 5.7 | O 94%; stretches Ta–O |
| 117 | 700.6 | 21.00 | A | Raman and infrared | 4.3 | O 95%; stretches Ta–O |
| 118 | 747.4 | 22.41 | A | Raman and infrared | 8.0 | O 97%; stretches Ta–O |
| 119 | 773.8 | 23.20 | A | Raman and infrared | 5.4 | O 97%; stretches Ta–O |
| 120 | 776.2 | 23.27 | A | Raman and infrared | 11.4 | O 98%; stretches Ta–O |
| 121 | 790.5 | 23.70 | A | Raman and infrared | 11.9 | O 98%; stretches Ta–O |
| 122 | 798.4 | 23.94 | A | Raman and infrared | 7.3 | O 98%; stretches Ta–O |
| 123 | 845.8 | 25.36 | A | Raman and infrared | 1.9 | O 96%; stretches Ta–O and Cu–O |

The eigenvectors of the lowest and highest modes follow, weighted by mass and of unit length, with one partner of any degenerate set:

| Atom | 20 cm⁻¹ (A) | 37 cm⁻¹ (A) | 49 cm⁻¹ (A) | 798 cm⁻¹ (A) | 846 cm⁻¹ (A) |
| --- | --- | --- | --- | --- | --- |
| O1 | -0.039 0.001 -0.005 | 0.000 -0.006 0.000 | -0.005 -0.043 -0.006 | 0.032 0.016 -0.076 | 0.002 -0.011 0.002 |
| O2 | -0.038 0.005 -0.005 | -0.002 -0.010 0.004 | -0.003 -0.023 -0.003 | 0.040 0.113 0.059 | 0.099 0.033 0.122 |
| O3 | -0.037 0.004 0.001 | 0.005 -0.017 0.010 | 0.000 -0.023 -0.020 | 0.098 -0.110 -0.047 | 0.005 -0.028 0.027 |
| O4 | -0.039 0.008 0.004 | 0.000 -0.006 -0.003 | 0.000 -0.025 0.024 | -0.052 -0.065 0.017 | -0.009 -0.018 -0.006 |
| O5 | -0.039 0.010 0.001 | -0.004 0.001 0.025 | -0.001 -0.034 -0.009 | -0.036 -0.015 0.040 | -0.162 -0.074 0.210 |
| O6 | -0.043 0.005 -0.004 | 0.003 -0.002 -0.006 | 0.004 -0.031 -0.026 | -0.052 0.054 -0.020 | 0.003 -0.012 0.006 |
| O7 | -0.041 -0.007 -0.006 | -0.006 -0.008 0.017 | 0.002 -0.034 -0.007 | -0.172 0.074 -0.212 | 0.036 -0.016 0.050 |
| O8 | -0.028 0.006 -0.001 | -0.016 -0.027 0.010 | 0.004 0.005 -0.020 | -0.001 0.001 -0.013 | -0.020 0.001 -0.009 |
| O9 | -0.041 -0.010 0.005 | 0.005 -0.005 0.007 | 0.000 -0.028 -0.012 | -0.305 -0.209 -0.304 | 0.007 0.007 0.016 |
| O10 | -0.039 0.006 0.007 | -0.002 0.001 -0.013 | 0.003 -0.028 -0.037 | -0.030 -0.037 0.005 | 0.004 0.010 0.003 |
| O11 | -0.040 0.012 -0.010 | -0.004 -0.015 0.007 | -0.007 -0.040 -0.003 | -0.266 0.219 0.285 | 0.009 -0.008 -0.016 |
| O12 | -0.031 -0.020 -0.012 | -0.025 0.021 0.039 | -0.012 -0.001 0.010 | -0.006 0.000 -0.007 | -0.548 0.187 -0.621 |
| O13 | -0.034 0.018 -0.010 | -0.012 -0.005 0.000 | -0.004 -0.028 -0.019 | 0.006 0.005 0.018 | 0.012 0.014 0.029 |
| O14 | -0.044 -0.007 -0.009 | 0.010 -0.011 0.004 | -0.005 -0.025 -0.008 | 0.177 0.187 -0.287 | -0.022 -0.010 0.042 |
| O15 | -0.043 -0.001 0.010 | -0.007 -0.001 0.017 | 0.013 -0.027 0.001 | 0.036 -0.069 0.000 | 0.058 -0.181 -0.030 |
| O16 | -0.034 -0.011 -0.011 | -0.037 0.001 0.007 | -0.004 -0.038 -0.026 | 0.003 0.011 -0.004 | 0.122 0.093 -0.175 |
| O17 | -0.042 0.006 -0.002 | 0.012 0.011 -0.008 | 0.004 -0.029 -0.007 | 0.142 0.131 0.233 | -0.004 -0.004 -0.009 |
| O18 | -0.044 0.002 0.009 | 0.005 -0.004 0.008 | -0.006 -0.026 -0.022 | 0.066 -0.160 -0.009 | -0.010 0.025 0.003 |
| O19 | -0.041 0.011 0.001 | 0.001 -0.013 0.011 | 0.000 -0.026 0.000 | -0.149 -0.058 0.162 | 0.020 0.014 -0.019 |
| O20 | -0.042 0.003 -0.002 | 0.002 -0.010 -0.007 | 0.005 -0.031 -0.032 | 0.024 0.021 -0.031 | 0.003 0.004 -0.001 |
| O21 | -0.039 0.004 -0.007 | 0.004 -0.001 0.023 | 0.000 -0.030 -0.014 | 0.062 0.039 0.078 | 0.025 0.158 0.066 |
| O22 | -0.039 0.005 -0.006 | -0.005 -0.007 -0.001 | 0.001 -0.034 -0.006 | -0.044 0.062 -0.016 | -0.008 0.008 -0.002 |
| O23 | -0.038 -0.001 0.001 | 0.008 0.007 0.010 | 0.005 -0.024 -0.016 | 0.065 -0.203 0.117 | 0.007 -0.006 -0.017 |
| O24 | -0.042 0.005 0.004 | 0.010 -0.036 0.008 | 0.002 -0.031 -0.013 | -0.014 -0.017 -0.003 | -0.002 -0.022 -0.014 |
| Na1 | -0.044 0.016 -0.001 | -0.029 -0.016 -0.005 | 0.015 -0.029 0.049 | 0.004 0.003 -0.007 | -0.002 0.000 0.008 |
| K1 | -0.062 0.008 -0.008 | 0.001 -0.011 0.006 | -0.001 -0.063 -0.019 | 0.009 0.003 0.015 | 0.002 0.007 -0.009 |
| K2 | -0.065 -0.004 -0.010 | 0.007 -0.007 0.029 | 0.006 -0.034 -0.009 | 0.007 0.002 -0.011 | 0.004 -0.004 0.007 |
| Ca1 | -0.058 0.004 0.000 | 0.000 -0.015 0.022 | -0.005 -0.048 -0.022 | -0.002 0.004 0.027 | -0.002 0.016 -0.025 |
| Ca2 | -0.064 0.012 -0.002 | 0.012 -0.019 0.006 | 0.012 -0.075 -0.015 | -0.010 0.005 -0.029 | -0.009 -0.014 0.013 |
| Ca3 | -0.066 -0.004 -0.004 | -0.001 -0.003 -0.015 | 0.014 -0.018 -0.039 | 0.012 -0.019 -0.033 | 0.008 0.012 0.004 |
| Ca4 | -0.067 0.003 -0.008 | 0.001 0.007 0.000 | -0.004 -0.070 0.003 | 0.006 0.002 0.007 | 0.000 -0.003 -0.005 |
| Ca5 | -0.067 0.019 -0.003 | 0.005 0.000 0.055 | -0.002 -0.046 -0.001 | 0.009 0.001 0.011 | 0.008 -0.012 -0.018 |
| Ca6 | -0.067 -0.002 -0.003 | 0.019 -0.066 0.003 | -0.007 -0.025 -0.017 | 0.003 -0.011 0.014 | 0.001 0.007 -0.005 |
| Cu1 | -0.014 -0.053 -0.047 | -0.087 0.058 0.093 | -0.047 0.078 0.041 | 0.003 0.001 0.005 | 0.092 -0.025 0.125 |
| Ta1 | -0.143 0.016 0.001 | -0.015 -0.030 0.008 | 0.008 -0.086 0.038 | 0.029 -0.011 0.027 | -0.018 -0.022 -0.028 |
| Ta2 | -0.150 0.021 -0.005 | -0.003 -0.029 -0.061 | 0.024 -0.100 -0.139 | 0.000 0.006 0.007 | -0.002 -0.004 -0.007 |
| Ta3 | -0.137 -0.016 -0.005 | 0.008 0.024 0.029 | -0.032 -0.039 -0.039 | 0.080 0.000 0.016 | -0.003 0.005 -0.004 |
| Ta4 | -0.099 -0.001 0.004 | -0.040 -0.068 0.020 | -0.024 -0.030 -0.094 | -0.012 0.029 -0.001 | -0.008 -0.010 0.021 |
| Ta5 | -0.146 0.016 -0.018 | 0.010 0.012 -0.003 | -0.005 -0.160 -0.024 | 0.000 -0.012 -0.026 | -0.009 0.019 0.002 |
| Ta6 | -0.126 0.002 0.005 | -0.031 -0.008 0.086 | -0.001 -0.091 -0.011 | -0.003 -0.002 -0.020 | 0.093 -0.024 0.056 |
| Tl1 | 0.653 0.028 0.041 | 0.058 -0.538 -0.366 | 0.019 0.251 0.634 | -0.001 -0.001 0.000 | -0.001 -0.001 0.003 |
| Tl2 | 0.611 -0.071 0.032 | 0.063 0.695 0.147 | 0.025 0.542 -0.293 | 0.000 -0.001 0.000 | 0.000 -0.001 0.002 |

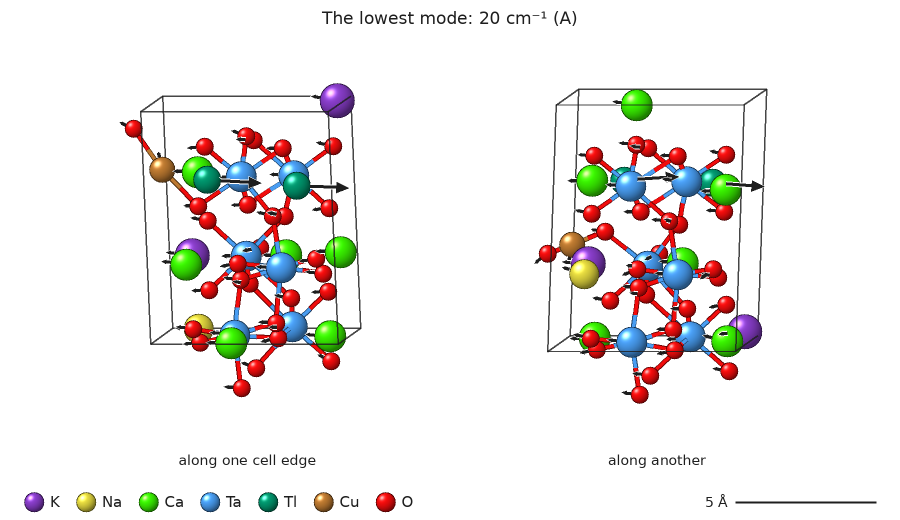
The lowest mode of polymorph S98 of K2NaCa6Ta6Tl2CuO24, at 20 cm⁻¹ (A). Its kinetic energy and motion: Tl 81%. The arrows give the atoms' displacements, much enlarged and seen along two edges of the cell. Those under 15% of the largest are left out.

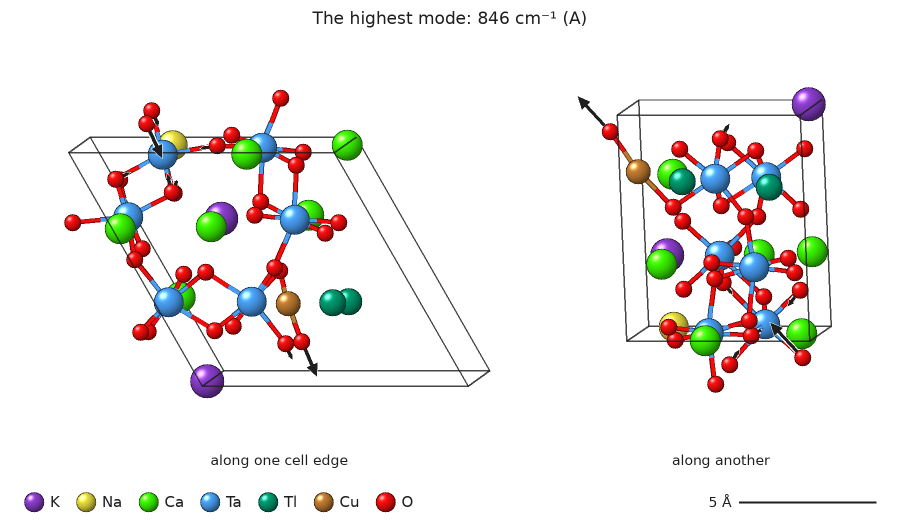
The highest mode of polymorph S98 of K2NaCa6Ta6Tl2CuO24, at 846 cm⁻¹ (A). Its kinetic energy and motion: O 96%; stretches Ta–O and Cu–O. The arrows give the atoms' displacements, much enlarged and seen along two edges of the cell. Those under 15% of the largest are left out.

### Convergence and error bars

To test the settings, a mode was frozen in, by 0.03 Å for the atom that moves most, in both senses. The table has its normal coordinate Q in Å √amu, and the returned forces projected on it, in eV/(Å √amu). The frequency is 521.47 times the root of (F₋ − F₊)/2Q.

| Mode | k-mesh | Cutoff (eV) | Q | F₊ | F₋ | cm⁻¹ |
| --- | --- | --- | --- | --- | --- | --- |
| 20 cm⁻¹ (A) | 5×4×4 | 500 | 0.65440 | -0.000909 | 0.000926 | 19.52 |
| 20 cm⁻¹ (A) | 7×5×5 | 500 | 0.65440 | -0.000909 | 0.000926 | 19.52 |
| 20 cm⁻¹ (A) | 5×4×4 | 650 | 0.65440 | -0.000908 | 0.000925 | 19.52 |
| 846 cm⁻¹ (A) | 5×4×4 | 500 | 0.14132 | -0.367450 | 0.378274 | 847.02 |
| 846 cm⁻¹ (A) | 7×5×5 | 500 | 0.14132 | -0.367443 | 0.378278 | 847.02 |
| 846 cm⁻¹ (A) | 5×4×4 | 650 | 0.14132 | -0.367297 | 0.378054 | 846.81 |

So the mode at 20 cm⁻¹ (A) moves by 0.00 for the finer mesh, 0.01 for the higher cutoff, 0.01 for freezing the mode in place of single atoms and 0.14 for the noise in the force constants, which add in quadrature to ±0.2 cm⁻¹.

So the mode at 846 cm⁻¹ (A) moves by 0.00 for the finer mesh, 0.21 for the higher cutoff, 1.20 for freezing the mode in place of single atoms and 0.04 for the noise in the force constants, which add in quadrature to ±1.3 cm⁻¹.

The error bars are numerical, and rounded up. They leave out the functional's own error, which is usually the larger, and all effects of temperature.

### Against the learned potential

The search for structures calculated the same modes in its learned interatomic potential, which is neither PET-MAD nor PET-OMat, and returned the frequencies in the last column.

| Place | DFT (cm⁻¹) | Potential (cm⁻¹) |
| --- | --- | --- |
| 1 | 20 | 21 |
| 2 | 37 | 34 |
| 3 | 49 | 47 |
| 4 | 55 | 52 |
| 5 | 61 | 59 |
| 6 | 69 | 70 |
| 7 | 78 | 78 |
| 8 | 88 | 88 |
| 9 | 93 | 94 |
| 10 | 95 | 95 |
| 11 | 97 | 97 |
| 12 | 100 | 101 |
| 13 | 105 | 104 |
| 14 | 108 | 107 |
| 15 | 110 | 110 |
| 16 | 115 | 117 |
| 17 | 118 | 119 |
| 18 | 121 | 122 |
| 19 | 124 | 125 |
| 20 | 130 | 129 |
| 21 | 131 | 131 |
| 22 | 138 | 139 |
| 23 | 141 | 141 |
| 24 | 146 | 147 |
| 25 | 151 | 152 |
| 26 | 155 | 156 |
| 27 | 157 | 157 |
| 28 | 160 | 161 |
| 29 | 165 | 165 |
| 30 | 165 | 166 |
| 31 | 168 | 170 |
| 32 | 172 | 174 |
| 33 | 175 | 177 |
| 34 | 182 | 183 |
| 35 | 184 | 186 |
| 36 | 187 | 189 |
| 37 | 191 | 192 |
| 38 | 198 | 199 |
| 39 | 200 | 201 |
| 40 | 204 | 204 |
| 41 | 206 | 209 |
| 42 | 211 | 213 |
| 43 | 214 | 215 |
| 44 | 216 | 218 |
| 45 | 218 | 219 |
| 46 | 228 | 227 |
| 47 | 232 | 234 |
| 48 | 235 | 238 |
| 49 | 244 | 246 |
| 50 | 248 | 250 |
| 51 | 251 | 252 |
| 52 | 255 | 254 |
| 53 | 257 | 257 |
| 54 | 263 | 265 |
| 55 | 265 | 268 |
| 56 | 270 | 271 |
| 57 | 272 | 274 |
| 58 | 274 | 277 |
| 59 | 276 | 278 |
| 60 | 278 | 281 |
| 61 | 281 | 284 |
| 62 | 287 | 290 |
| 63 | 289 | 293 |
| 64 | 298 | 301 |
| 65 | 309 | 312 |
| 66 | 315 | 317 |
| 67 | 321 | 326 |
| 68 | 323 | 327 |
| 69 | 330 | 333 |
| 70 | 331 | 334 |
| 71 | 333 | 336 |
| 72 | 336 | 338 |
| 73 | 339 | 342 |
| 74 | 345 | 348 |
| 75 | 349 | 355 |
| 76 | 350 | 357 |
| 77 | 354 | 359 |
| 78 | 357 | 362 |
| 79 | 360 | 365 |
| 80 | 366 | 370 |
| 81 | 375 | 380 |
| 82 | 378 | 383 |
| 83 | 384 | 389 |
| 84 | 391 | 395 |
| 85 | 397 | 402 |
| 86 | 405 | 407 |
| 87 | 412 | 415 |
| 88 | 417 | 421 |
| 89 | 430 | 434 |
| 90 | 439 | 443 |
| 91 | 450 | 454 |
| 92 | 462 | 463 |
| 93 | 473 | 476 |
| 94 | 478 | 481 |
| 95 | 487 | 490 |
| 96 | 494 | 496 |
| 97 | 495 | 498 |
| 98 | 501 | 506 |
| 99 | 509 | 510 |
| 100 | 517 | 519 |
| 101 | 530 | 530 |
| 102 | 535 | 537 |
| 103 | 539 | 543 |
| 104 | 551 | 554 |
| 105 | 567 | 566 |
| 106 | 570 | 574 |
| 107 | 577 | 582 |
| 108 | 591 | 591 |
| 109 | 602 | 601 |
| 110 | 606 | 606 |
| 111 | 612 | 615 |
| 112 | 625 | 626 |
| 113 | 641 | 642 |
| 114 | 650 | 651 |
| 115 | 658 | 663 |
| 116 | 673 | 679 |
| 117 | 701 | 707 |
| 118 | 747 | 756 |
| 119 | 774 | 778 |
| 120 | 776 | 782 |
| 121 | 790 | 795 |
| 122 | 798 | 804 |
| 123 | 846 | 858 |

Paired in order of frequency, the learned potential's 123 optical modes differ from DFT's by 3 cm⁻¹ in root mean square, and by 12 at most. Above 100 cm⁻¹ the potential is 0.7% higher at the median. Its lowest is 21 cm⁻¹ and its highest 858. Each method is on its own relaxed cell.

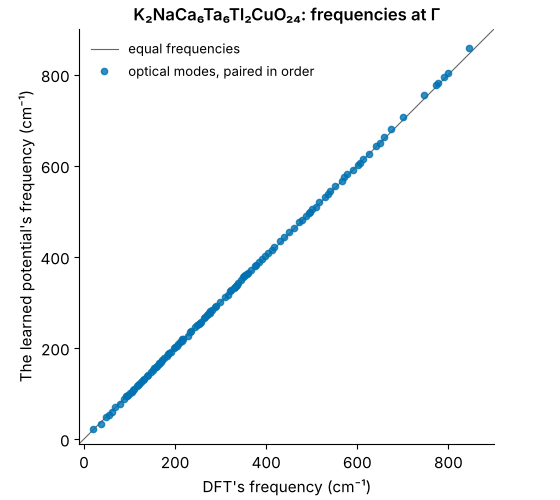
The optical frequencies at Γ of polymorph S98 of K2NaCa6Ta6Tl2CuO24, in the learned potential against DFT, paired in order of frequency and not by symmetry. An imaginary frequency is drawn as negative.

```
Our DFT code, r²SCAN+rVV10, a relaxation of the cell and the atoms: 42 atoms (P1 at rest), 5×4×4 k-points, 500 eV, 13 s on one NVIDIA H100 GPU
Our DFT code, r²SCAN+rVV10, the forces and stress at rest: 42 atoms (P1 at rest), 5×4×4 k-points, 500 eV, 7 s on one NVIDIA H100 GPU
Our DFT code, r²SCAN+rVV10, the forces of a displaced cell: 42 atoms (P1 at rest), 5×4×4 k-points, 500 eV, 6 s (median of 252 runs) on one NVIDIA H100 GPU
Our DFT code, r²SCAN+rVV10, the forces of a frozen mode: 42 atoms (P1 at rest), 5×4×4 k-points, 500 eV, 6 s (median of 4 runs) on one NVIDIA H100 GPU
Our DFT code, r²SCAN+rVV10, the forces of a frozen mode: 42 atoms (P1 at rest), 7×5×5 k-points, 500 eV, 9 s (median of 4 runs) on one NVIDIA H100 GPU
Our DFT code, r²SCAN+rVV10, the forces of a frozen mode: 42 atoms (P1 at rest), 5×4×4 k-points, 650 eV, 8 s (median of 4 runs) on one NVIDIA H100 GPU
```

### Limits

Only Γ was calculated, so these modes say nothing of distortions that enlarge the cell. They are harmonic, at 0 K.

## Permittivity and Born charges: polymorph S98 of K2NaCa6Ta6Tl2CuO24

### The electrons' response

A steady field polarises the electrons while the nuclei stay where they are. Density-functional perturbation theory gives that response, local fields included, here in r²SCAN in our DFT code, starting from a mesh of 4×3×3 k-points. The cell is the one that was relaxed for the vibrations, in r²SCAN+rVV10, and the axes are its Cartesian ones. The gap in this run is 1.59 eV.

It returned the following, as our script lays it out, with the sites numbered from 0 in the order O1, O2, O3, O4, O5, O6, O7, O8, O9, O10, O11, O12, O13, O14, O15, O16, O17, O18, O19, O20, O21, O22, O23, O24, Na1, K1, K2, Ca1, Ca2, Ca3, Ca4, Ca5, Ca6, Cu1, Ta1, Ta2, Ta3, Ta4, Ta5, Ta6, Tl1, Tl2.

```
  ε∞ (high-frequency dielectric tensor):
        4.671063    -0.107612     0.025633
       -0.107612     4.301403    -0.012139
        0.025633    -0.012139     4.305217
  Born effective charges Z* (e; rows j = field, columns β = displacement):
    site 0:
         -1.984722    -0.204558     0.417025
         -0.238001    -2.011039     0.425179
          0.719850     0.417455    -3.409617
    site 1:
         -1.765883    -0.370968    -0.667738
         -0.567931    -2.744274    -0.802122
         -0.805174    -0.773247    -2.680352
    site 2:
         -1.960607     0.514593    -0.065238
          0.651939    -3.323252     0.423533
         -0.062039     0.433847    -2.115441
    site 3:
         -2.622938    -0.682892    -0.090953
         -0.781389    -2.294940     0.647326
          0.449501     0.850018    -1.967353
    site 4:
         -2.333724    -0.085579     0.698005
         -0.268269    -1.880271     0.130983
          1.019100     0.296531    -2.869973
    site 5:
         -2.748734     0.604859    -0.314952
          0.730778    -2.435550     0.304125
         -0.337169     0.396154    -1.908395
    site 6:
         -2.730772     0.497064    -0.717514
          0.100721    -1.656580     0.063375
         -0.957689     0.298899    -2.890452
    site 7:
         -2.493935     0.704194     0.421063
          1.045476    -2.061495    -0.427570
          0.187576    -0.152026    -1.962246
    site 8:
         -2.742962    -0.331129    -0.596927
         -0.416728    -1.793628    -0.474734
         -0.741129    -0.448219    -2.397363
    site 9:
         -2.701100    -0.812112     0.010447
         -0.792731    -2.534671     0.251153
          0.438245     0.603780    -2.014137
    site 10:
         -2.773112     0.441936     0.782072
          0.754863    -2.326112    -0.798716
          0.647716    -0.637000    -2.195785
    site 11:
         -2.292876     0.429461    -0.964456
         -0.023719    -1.056737    -0.255645
         -1.415701     0.228218    -2.808576
    site 12:
         -1.997158    -0.984767    -0.943174
         -0.720617    -2.364542    -0.951062
         -1.069197    -1.195944    -4.023561
    site 13:
         -2.145258    -0.290328     0.983268
         -0.504457    -2.560456     1.049301
          1.083676     0.872183    -3.599115
    site 14:
         -2.113532     1.093584    -0.086995
          1.201874    -4.247999     0.096260
         -0.062044     0.061829    -1.725854
    site 15:
         -2.102887    -0.537059     1.280157
         -0.423035    -2.459059     1.137305
          1.052957     0.946476    -3.584716
    site 16:
         -2.005487    -0.494001    -0.666994
         -0.571257    -2.481959    -0.832676
         -0.878707    -1.113851    -3.706147
    site 17:
         -2.146226     0.916949    -0.046103
          1.172739    -4.142972     0.028518
         -0.067566    -0.072568    -1.735628
    site 18:
         -2.786417    -0.179512     0.677086
         -0.280836    -1.682348     0.333530
          0.743766     0.401435    -2.461466
    site 19:
         -1.893533    -0.167665     0.466664
         -0.229922    -2.001249     0.338502
          0.667407     0.363558    -3.347569
    site 20:
         -1.848426    -0.335458    -0.380133
         -0.470450    -2.691843    -0.776648
         -0.542781    -0.784195    -2.664568
    site 21:
         -2.656455     0.620386    -0.274385
          0.811387    -2.559194     0.266537
         -0.262901     0.340566    -1.946055
    site 22:
         -1.878882     0.976596     0.101751
          1.117419    -3.607149     0.382579
         -0.071723     0.401947    -2.069140
    site 23:
         -2.793598    -0.148398    -0.390890
         -0.147228    -2.684237    -0.559803
         -0.588957    -0.487624    -2.097413
    site 24:
          1.271769    -0.002423    -0.065406
         -0.087871     0.978910     0.127911
         -0.013241     0.068769     1.086553
    site 25:
          1.487614     0.000979     0.026332
          0.019816     1.236333    -0.040464
          0.002832    -0.029326     1.222621
    site 26:
          1.446320    -0.006992    -0.052384
          0.018942     1.246873     0.115973
         -0.027775     0.037296     1.230036
    site 27:
          1.695880    -0.013196     0.014796
         -0.058135     2.761677    -0.137113
          0.054705     0.098308     2.742002
    site 28:
          1.733235     0.030796    -0.119544
         -0.006979     2.673799     0.035502
         -0.001461     0.155263     2.807459
    site 29:
          3.007277     0.001371     0.092395
          0.155524     2.039835    -0.060922
          0.184490    -0.077611     2.608962
    site 30:
          3.010635     0.126758     0.090201
          0.126564     1.884323    -0.087363
          0.172463    -0.038409     2.702827
    site 31:
          3.019899    -0.155069     0.008007
         -0.222301     2.421796     0.281021
         -0.029055     0.249276     2.215298
    site 32:
          3.006144     0.017239    -0.062279
          0.168046     2.687357    -0.301964
         -0.211921    -0.239511     2.124617
    site 33:
          0.701181    -0.513254     0.329989
         -0.352673     0.549121    -0.051265
          0.274738    -0.209061     0.795209
    site 34:
          5.440214     0.322634    -0.231034
          0.990574     5.668177     0.333113
         -0.244105     0.234047     6.657534
    site 35:
          5.382389    -0.209678    -0.173626
         -0.753538     5.831461    -0.505546
         -0.581044    -0.769658     6.525414
    site 36:
          5.344366    -0.361890     0.423329
         -0.385994     6.665152     0.151700
          0.943898     0.137170     5.873950
    site 37:
          6.088386    -0.038816     0.300985
         -0.789241     7.059503     0.602766
          1.064060     0.069351     5.640703
    site 38:
          5.283184    -0.454261    -0.175570
         -0.879104     6.138861    -0.636634
         -0.742983    -0.945102     6.205222
    site 39:
          5.224676     0.101774    -0.058621
          0.975831     5.496970     0.523980
          0.018157    -0.191911     7.477938
    site 40:
          1.275818     0.510864     0.109791
          0.023679     2.194325    -0.305803
          0.026635     0.026831     2.082549
    site 41:
          1.100238    -0.532034    -0.088447
         -0.093766     2.067083    -0.044122
         -0.037412     0.176050     2.182029
  Z* charge neutrality: 0.01979512 e pre-enforcement
  ε∞ is read to err by 0.000237, Z* by 0.001342 e
```

This build chooses its own k-points for the field. Its relative estimates, times the values, put the error of ε∞ at 0.000237 and that of the charges at 0.00134 e.

The principal values of the electronic permittivity ε∞ are 4.272, 4.304 and 4.702, with a mean of 4.426. Their square roots, 2.067, 2.075 and 2.168, are the refractive indices well below the gap and above the vibrations.

### Born charges

A Born charge Z*(αβ) is the dipole along α that appears for each Å that the atom moves along β, which is also the force along β in a field along α. The charges have to sum to zero over the cell. Our DFT code's raw ones missed that by 0.02 e, which it took off itself. The printed tensors come to the following in e, for one atom of each site:

| Site | Atoms | Mean | Principal values of the symmetric part |
| --- | --- | --- | --- |
| O1 | 1 | -2.468 | -3.74 -1.92 -1.75 |
| O2 | 1 | -2.397 | -3.85 -1.99 -1.36 |
| O3 | 1 | -2.466 | -3.66 -2.02 -1.72 |
| O4 | 1 | -2.295 | -3.48 -2.14 -1.27 |
| O5 | 1 | -2.361 | -3.55 -1.84 -1.70 |
| O6 | 1 | -2.364 | -3.43 -1.93 -1.73 |
| O7 | 1 | -2.426 | -3.71 -1.99 -1.58 |
| O8 | 1 | -2.173 | -3.31 -1.84 -1.37 |
| O9 | 1 | -2.311 | -3.46 -1.93 -1.54 |
| O10 | 1 | -2.417 | -3.56 -2.01 -1.68 |
| O11 | 1 | -2.432 | -3.81 -1.97 -1.52 |
| O12 | 1 | -2.053 | -3.77 -1.41 -0.97 |
| O13 | 1 | -2.795 | -5.09 -2.00 -1.30 |
| O14 | 1 | -2.768 | -4.65 -2.06 -1.59 |
| O15 | 1 | -2.696 | -4.75 -1.73 -1.60 |
| O16 | 1 | -2.716 | -4.79 -1.91 -1.45 |
| O17 | 1 | -2.731 | -4.58 -1.97 -1.64 |
| O18 | 1 | -2.675 | -4.59 -1.78 -1.65 |
| O19 | 1 | -2.310 | -3.45 -1.95 -1.53 |
| O20 | 1 | -2.414 | -3.64 -1.93 -1.68 |
| O21 | 1 | -2.402 | -3.66 -1.91 -1.64 |
| O22 | 1 | -2.387 | -3.43 -1.91 -1.82 |
| O23 | 1 | -2.518 | -4.16 -2.06 -1.34 |
| O24 | 1 | -2.525 | -3.31 -2.59 -1.67 |
| Na1 | 1 | 1.112 | 0.92 1.12 1.29 |
| K1 | 1 | 1.316 | 1.19 1.27 1.49 |
| K2 | 1 | 1.308 | 1.16 1.31 1.45 |
| Ca1 | 1 | 2.400 | 1.69 2.73 2.78 |
| Ca2 | 1 | 2.405 | 1.73 2.63 2.86 |
| Ca3 | 1 | 2.552 | 2.02 2.58 3.05 |
| Ca4 | 1 | 2.533 | 1.86 2.67 3.07 |
| Ca5 | 1 | 2.552 | 2.02 2.55 3.08 |
| Ca6 | 1 | 2.606 | 2.01 2.73 3.08 |
| Cu1 | 1 | 0.682 | 0.17 0.60 1.28 |
| Ta1 | 1 | 5.922 | 4.82 6.21 6.74 |
| Ta2 | 1 | 5.913 | 4.81 6.02 6.91 |
| Ta3 | 1 | 5.961 | 4.79 6.32 6.77 |
| Ta4 | 1 | 6.263 | 5.02 6.56 7.22 |
| Ta5 | 1 | 5.876 | 4.53 6.12 6.98 |
| Ta6 | 1 | 6.067 | 4.80 5.91 7.49 |
| Tl1 | 1 | 1.851 | 1.19 2.04 2.33 |
| Tl2 | 1 | 1.783 | 1.01 2.09 2.25 |

The mean Born charges are -2.46 on O (nominally -2), +1.11 on Na (nominally +1), +1.31 on K (nominally +1), +2.51 on Ca (nominally +2), +0.68 on Cu (nominally +1), +6.00 on Ta (nominally +5) and +1.82 on Tl (nominally +1). A Born charge differs from the ion's own charge because electrons shift along the bonds as their lengths change. The nominal charges are only those assumed for the formula, and needn't be the ions' own.

### The lattice's part

In a slow field the ions move too, along the modes that were calculated for the vibrations at Γ. A mode with the mass-weighted eigenvector e has the dipole p(α) = Σ Z*(αβ) e(β)/√m, summed over the atoms, and adds 4π(e²/4πε₀) p(α) p(β)/(V ω²) to the permittivity, where e²/4πε₀ = 14.400 eV Å.

For the mode that adds most, at 20 cm⁻¹ (A), |p|² is 0.01553 e²/amu, ω² is 0.00140 eV/Å²/amu and V is 564.15 Å³. So it adds 4π × 14.400 × 0.01553/(564.15 × 0.00140) = 3.558 to the trace, or 1.186 to the mean. All the real modes that carry a dipole follow.

| cm⁻¹ | Symmetry | Dipole p (e/√amu) | Δε xx | yy | zz | yz | xz | xy | Mean |
| --- | --- | --- | --- | --- | --- | --- | --- | --- | --- |
| 19.5 | A | 0.1202 -0.0206 0.0255 | 3.312 | 0.097 | 0.149 | -0.120 | 0.702 | -0.568 | 1.186 |
| 37.0 | A | -0.0438 0.0312 -0.0526 | 0.122 | 0.062 | 0.176 | -0.104 | 0.147 | -0.087 | 0.120 |
| 48.8 | A | -0.0180 0.1730 0.0822 | 0.012 | 1.097 | 0.248 | 0.521 | -0.054 | -0.114 | 0.452 |
| 54.9 | A | -0.0237 0.2210 0.0565 | 0.016 | 1.413 | 0.093 | 0.362 | -0.039 | -0.152 | 0.507 |
| 60.8 | A | -0.0046 -0.1117 0.1773 | 0.000 | 0.294 | 0.741 | -0.467 | -0.019 | 0.012 | 0.345 |
| 69.0 | A | -0.0301 0.0062 -0.0598 | 0.017 | 0.001 | 0.066 | -0.007 | 0.033 | -0.003 | 0.028 |
| 78.2 | A | -0.0888 0.2513 -0.0492 | 0.112 | 0.900 | 0.035 | -0.176 | 0.062 | -0.318 | 0.349 |
| 88.0 | A | -0.0398 0.0711 -0.2514 | 0.018 | 0.057 | 0.712 | -0.201 | 0.113 | -0.032 | 0.262 |
| 92.8 | A | -0.0485 0.2320 0.1921 | 0.024 | 0.545 | 0.373 | 0.451 | -0.094 | -0.114 | 0.314 |
| 94.9 | A | -0.0408 0.0179 0.1673 | 0.016 | 0.003 | 0.271 | 0.029 | -0.066 | -0.007 | 0.097 |
| 96.7 | A | -0.0322 -0.2977 0.1804 | 0.010 | 0.827 | 0.303 | -0.501 | -0.054 | 0.089 | 0.380 |
| 100.3 | A | -0.0112 0.0349 0.2201 | 0.001 | 0.011 | 0.420 | 0.067 | -0.021 | -0.003 | 0.144 |
| 104.5 | A | -0.0130 0.3265 -0.2505 | 0.001 | 0.851 | 0.501 | -0.653 | 0.026 | -0.034 | 0.451 |
| 107.6 | A | -0.0306 0.2540 0.1876 | 0.007 | 0.486 | 0.265 | 0.359 | -0.043 | -0.058 | 0.253 |
| 110.1 | A | 0.0255 0.0416 -0.3243 | 0.005 | 0.012 | 0.757 | -0.097 | -0.060 | 0.008 | 0.258 |
| 115.5 | A | -0.0192 0.0131 -0.0352 | 0.002 | 0.001 | 0.008 | -0.003 | 0.004 | -0.002 | 0.004 |
| 118.0 | A | 0.0588 -0.0313 0.1954 | 0.022 | 0.006 | 0.239 | -0.038 | 0.072 | -0.012 | 0.089 |
| 121.1 | A | -0.0953 -0.1828 0.0319 | 0.054 | 0.199 | 0.006 | -0.035 | -0.018 | 0.104 | 0.086 |
| 124.1 | A | 0.0386 -0.1253 0.1644 | 0.008 | 0.089 | 0.153 | -0.117 | 0.036 | -0.027 | 0.083 |
| 129.8 | A | 0.1593 0.0835 0.2749 | 0.131 | 0.036 | 0.391 | 0.119 | 0.227 | 0.069 | 0.186 |
| 131.1 | A | -0.1014 0.0687 -0.3132 | 0.052 | 0.024 | 0.498 | -0.109 | 0.161 | -0.035 | 0.191 |
| 138.3 | A | 0.0388 0.3164 0.0871 | 0.007 | 0.456 | 0.035 | 0.126 | 0.015 | 0.056 | 0.166 |
| 141.2 | A | 0.0181 0.1283 -0.1563 | 0.001 | 0.072 | 0.107 | -0.088 | -0.012 | 0.010 | 0.060 |
| 146.5 | A | -0.1095 0.0568 -0.0011 | 0.049 | 0.013 | 0.000 | 0.000 | 0.000 | -0.025 | 0.021 |
| 151.0 | A | -0.1331 0.0199 0.0968 | 0.068 | 0.002 | 0.036 | 0.007 | -0.049 | -0.010 | 0.035 |
| 154.8 | A | 0.1547 -0.1728 -0.0180 | 0.087 | 0.109 | 0.001 | 0.011 | -0.010 | -0.097 | 0.066 |
| 157.3 | A | -0.1231 -0.0641 0.0972 | 0.053 | 0.014 | 0.033 | -0.022 | -0.042 | 0.028 | 0.034 |
| 159.5 | A | 0.0107 0.0506 0.1081 | 0.000 | 0.009 | 0.040 | 0.019 | 0.004 | 0.002 | 0.016 |
| 164.9 | A | 0.0877 -0.1660 0.0141 | 0.025 | 0.088 | 0.001 | -0.007 | 0.004 | -0.047 | 0.038 |
| 165.4 | A | -0.0193 0.0445 0.1296 | 0.001 | 0.006 | 0.054 | 0.018 | -0.008 | -0.003 | 0.020 |
| 168.2 | A | -0.0335 0.4339 -0.0011 | 0.003 | 0.580 | 0.000 | -0.001 | 0.000 | -0.045 | 0.195 |
| 172.2 | A | 0.0140 -0.0380 0.1296 | 0.001 | 0.004 | 0.049 | -0.014 | 0.005 | -0.002 | 0.018 |
| 174.8 | A | -0.1764 0.1421 -0.1265 | 0.089 | 0.058 | 0.046 | -0.051 | 0.064 | -0.072 | 0.064 |
| 182.5 | A | -0.0729 0.2179 0.1053 | 0.014 | 0.124 | 0.029 | 0.060 | -0.020 | -0.042 | 0.056 |
| 184.4 | A | 0.0390 0.0152 -0.3913 | 0.004 | 0.001 | 0.393 | -0.015 | -0.039 | 0.002 | 0.132 |
| 187.1 | A | 0.1601 0.1575 0.1534 | 0.064 | 0.062 | 0.059 | 0.060 | 0.061 | 0.063 | 0.061 |
| 191.3 | A | 0.0024 0.1623 0.2149 | 0.000 | 0.063 | 0.110 | 0.083 | 0.001 | 0.001 | 0.058 |
| 198.0 | A | -0.0294 -0.0074 -0.3118 | 0.002 | 0.000 | 0.216 | 0.005 | 0.020 | 0.000 | 0.073 |
| 200.0 | A | 0.0619 0.2557 -0.2325 | 0.008 | 0.143 | 0.118 | -0.130 | -0.031 | 0.034 | 0.090 |
| 203.9 | A | 0.0271 0.0245 0.2692 | 0.002 | 0.001 | 0.152 | 0.014 | 0.015 | 0.001 | 0.052 |
| 206.1 | A | 0.0862 0.0963 0.1340 | 0.015 | 0.019 | 0.037 | 0.027 | 0.024 | 0.017 | 0.024 |
| 210.8 | A | -0.1379 -0.2238 0.3382 | 0.037 | 0.098 | 0.224 | -0.148 | -0.091 | 0.061 | 0.120 |
| 214.5 | A | -0.0382 -0.1640 -0.1891 | 0.003 | 0.051 | 0.068 | 0.059 | 0.014 | 0.012 | 0.041 |
| 215.6 | A | 0.0417 0.1307 0.0013 | 0.003 | 0.032 | 0.000 | 0.000 | 0.000 | 0.010 | 0.012 |
| 218.0 | A | 0.0791 0.2021 0.0402 | 0.011 | 0.075 | 0.003 | 0.015 | 0.006 | 0.029 | 0.030 |
| 228.2 | A | 0.2078 -0.4590 0.5954 | 0.072 | 0.353 | 0.594 | -0.458 | 0.207 | -0.160 | 0.340 |
| 232.3 | A | -0.4213 0.2591 -0.1399 | 0.287 | 0.109 | 0.032 | -0.059 | 0.095 | -0.176 | 0.142 |
| 234.6 | A | -0.0764 -0.0554 0.0670 | 0.009 | 0.005 | 0.007 | -0.006 | -0.008 | 0.007 | 0.007 |
| 244.3 | A | 0.4592 -0.2195 -0.3204 | 0.308 | 0.070 | 0.150 | 0.103 | -0.215 | -0.147 | 0.176 |
| 247.8 | A | -0.2498 0.5326 -0.5360 | 0.089 | 0.403 | 0.408 | -0.405 | 0.190 | -0.189 | 0.300 |
| 251.5 | A | -0.6477 -0.2364 -0.0990 | 0.579 | 0.077 | 0.014 | 0.032 | 0.088 | 0.211 | 0.223 |
| 254.8 | A | -0.1972 0.1913 0.1184 | 0.052 | 0.049 | 0.019 | 0.030 | -0.031 | -0.051 | 0.040 |
| 257.2 | A | -0.3158 -0.6871 -0.2112 | 0.132 | 0.622 | 0.059 | 0.191 | 0.088 | 0.286 | 0.271 |
| 262.7 | A | -0.1743 0.0925 0.2440 | 0.038 | 0.011 | 0.075 | 0.029 | -0.054 | -0.020 | 0.041 |
| 264.9 | A | 0.2453 0.4726 -0.2461 | 0.075 | 0.278 | 0.075 | -0.144 | -0.075 | 0.144 | 0.142 |
| 269.8 | A | 0.5925 -0.8681 -0.8290 | 0.421 | 0.903 | 0.824 | 0.863 | -0.589 | -0.616 | 0.716 |
| 272.1 | A | 0.5351 0.5721 -0.6189 | 0.337 | 0.386 | 0.451 | -0.417 | -0.390 | 0.361 | 0.391 |
| 274.2 | A | -0.0673 -1.0113 0.5027 | 0.005 | 1.187 | 0.293 | -0.590 | -0.039 | 0.079 | 0.495 |
| 275.8 | A | -0.4772 -0.2627 -0.9413 | 0.261 | 0.079 | 1.016 | 0.284 | 0.515 | 0.144 | 0.452 |
| 277.7 | A | 0.0258 0.1470 0.7317 | 0.001 | 0.024 | 0.606 | 0.122 | 0.021 | 0.004 | 0.210 |
| 281.0 | A | -0.0192 -0.5197 0.6906 | 0.000 | 0.298 | 0.527 | -0.396 | -0.015 | 0.011 | 0.275 |
| 287.1 | A | 0.1871 -0.2088 -0.1623 | 0.037 | 0.046 | 0.028 | 0.036 | -0.032 | -0.041 | 0.037 |
| 289.2 | A | 0.0144 0.4131 0.5547 | 0.000 | 0.178 | 0.321 | 0.239 | 0.008 | 0.006 | 0.166 |
| 297.6 | A | -0.0817 -0.1994 -0.2753 | 0.007 | 0.039 | 0.075 | 0.054 | 0.022 | 0.016 | 0.040 |
| 309.1 | A | -0.0787 -0.1378 -0.2525 | 0.006 | 0.017 | 0.058 | 0.032 | 0.018 | 0.010 | 0.027 |
| 315.1 | A | 0.2207 -0.8806 0.0385 | 0.043 | 0.681 | 0.001 | -0.030 | 0.007 | -0.171 | 0.242 |
| 321.4 | A | -0.2656 -0.7585 0.0036 | 0.060 | 0.486 | 0.000 | -0.002 | -0.001 | 0.170 | 0.182 |
| 323.2 | A | 0.1255 -0.0629 -0.0150 | 0.013 | 0.003 | 0.000 | 0.001 | -0.002 | -0.007 | 0.006 |
| 330.1 | A | -0.1707 -0.0434 0.1980 | 0.023 | 0.002 | 0.031 | -0.007 | -0.027 | 0.006 | 0.019 |
| 330.7 | A | -0.4838 0.5683 -0.2918 | 0.187 | 0.258 | 0.068 | -0.132 | 0.113 | -0.219 | 0.171 |
| 333.3 | A | -0.1424 0.2722 -0.4441 | 0.016 | 0.058 | 0.155 | -0.095 | 0.050 | -0.030 | 0.076 |
| 336.3 | A | 0.3083 -0.3597 0.2591 | 0.073 | 0.100 | 0.052 | -0.072 | 0.062 | -0.086 | 0.075 |
| 338.6 | A | -0.3400 0.4032 0.3490 | 0.088 | 0.124 | 0.093 | 0.107 | -0.090 | -0.104 | 0.101 |
| 345.3 | A | -0.1308 0.4179 -0.2065 | 0.013 | 0.128 | 0.031 | -0.063 | 0.020 | -0.040 | 0.057 |
| 349.2 | A | 0.0852 -0.3303 0.1656 | 0.005 | 0.078 | 0.020 | -0.039 | 0.010 | -0.020 | 0.034 |
| 350.4 | A | 0.0462 -0.2633 -0.0540 | 0.002 | 0.049 | 0.002 | 0.010 | -0.002 | -0.009 | 0.018 |
| 354.2 | A | 0.4801 0.4045 0.2605 | 0.160 | 0.114 | 0.047 | 0.073 | 0.087 | 0.135 | 0.107 |
| 356.8 | A | 0.1074 0.4433 -0.3939 | 0.008 | 0.135 | 0.106 | -0.120 | -0.029 | 0.033 | 0.083 |
| 360.0 | A | -0.0305 0.3168 1.1277 | 0.001 | 0.068 | 0.856 | 0.240 | -0.023 | -0.007 | 0.308 |
| 366.3 | A | 0.0899 0.0593 0.5179 | 0.005 | 0.002 | 0.174 | 0.020 | 0.030 | 0.003 | 0.061 |
| 374.5 | A | 1.4544 0.1652 -0.1020 | 1.315 | 0.017 | 0.006 | -0.010 | -0.092 | 0.149 | 0.446 |
| 377.6 | A | 0.3630 -0.7681 -0.5403 | 0.081 | 0.361 | 0.179 | 0.254 | -0.120 | -0.171 | 0.207 |
| 383.8 | A | -0.6748 0.1673 0.2605 | 0.270 | 0.017 | 0.040 | 0.026 | -0.104 | -0.067 | 0.109 |
| 391.2 | A | -0.0920 -0.1818 0.4538 | 0.005 | 0.019 | 0.117 | -0.047 | -0.024 | 0.010 | 0.047 |
| 396.7 | A | -0.4930 -0.0958 -0.3944 | 0.135 | 0.005 | 0.086 | 0.021 | 0.108 | 0.026 | 0.075 |
| 404.9 | A | 0.3410 -0.2493 0.3529 | 0.062 | 0.033 | 0.066 | -0.047 | 0.064 | -0.045 | 0.054 |
| 411.8 | A | 0.1703 -0.4152 0.5671 | 0.015 | 0.089 | 0.165 | -0.121 | 0.050 | -0.036 | 0.090 |
| 416.8 | A | -0.2477 -0.5041 -0.0575 | 0.031 | 0.128 | 0.002 | 0.015 | 0.007 | 0.063 | 0.053 |
| 429.9 | A | -0.3544 -0.4750 0.0088 | 0.059 | 0.107 | 0.000 | -0.002 | -0.001 | 0.079 | 0.055 |
| 439.0 | A | 0.4136 -0.2337 -0.3205 | 0.077 | 0.025 | 0.046 | 0.034 | -0.060 | -0.044 | 0.050 |
| 449.8 | A | 0.8503 -0.1239 0.2892 | 0.312 | 0.007 | 0.036 | -0.015 | 0.106 | -0.045 | 0.118 |
| 461.6 | A | 0.1487 0.2191 -0.0892 | 0.009 | 0.020 | 0.003 | -0.008 | -0.005 | 0.013 | 0.011 |
| 472.9 | A | -0.2416 -0.1567 0.4570 | 0.023 | 0.010 | 0.081 | -0.028 | -0.043 | 0.015 | 0.038 |
| 477.8 | A | 0.0069 0.3719 0.2933 | 0.000 | 0.053 | 0.033 | 0.042 | 0.001 | 0.001 | 0.029 |
| 487.3 | A | 0.0580 -0.4693 -0.2893 | 0.001 | 0.081 | 0.031 | 0.050 | -0.006 | -0.010 | 0.038 |
| 494.0 | A | 0.1275 0.0893 -0.5969 | 0.006 | 0.003 | 0.127 | -0.019 | -0.027 | 0.004 | 0.045 |
| 495.4 | A | 0.1817 0.0874 0.1355 | 0.012 | 0.003 | 0.007 | 0.004 | 0.009 | 0.006 | 0.007 |
| 501.4 | A | 0.2589 -0.3321 0.7908 | 0.023 | 0.038 | 0.217 | -0.091 | 0.071 | -0.030 | 0.093 |
| 509.3 | A | -0.0441 0.1136 -1.0483 | 0.001 | 0.004 | 0.369 | -0.040 | 0.016 | -0.002 | 0.125 |
| 516.7 | A | -0.3843 -1.3175 -0.2263 | 0.048 | 0.567 | 0.017 | 0.097 | 0.028 | 0.165 | 0.211 |
| 529.6 | A | 0.6115 -0.5104 -0.4622 | 0.116 | 0.081 | 0.066 | 0.073 | -0.088 | -0.097 | 0.088 |
| 534.8 | A | 0.4587 -0.4402 0.3077 | 0.064 | 0.059 | 0.029 | -0.041 | 0.043 | -0.062 | 0.051 |
| 539.2 | A | -0.1719 0.0470 0.4977 | 0.009 | 0.001 | 0.074 | 0.007 | -0.026 | -0.002 | 0.028 |
| 550.6 | A | 0.0874 -0.0527 0.1471 | 0.002 | 0.001 | 0.006 | -0.002 | 0.004 | -0.001 | 0.003 |
| 566.7 | A | -0.5334 0.3220 0.1432 | 0.077 | 0.028 | 0.006 | 0.013 | -0.021 | -0.047 | 0.037 |
| 570.2 | A | -0.2662 0.1854 0.2755 | 0.019 | 0.009 | 0.020 | 0.014 | -0.020 | -0.013 | 0.016 |
| 577.0 | A | -0.1542 0.0490 -0.0706 | 0.006 | 0.001 | 0.001 | -0.001 | 0.003 | -0.002 | 0.003 |
| 591.4 | A | 0.0235 -0.0641 0.0694 | 0.000 | 0.001 | 0.001 | -0.001 | 0.000 | 0.000 | 0.001 |
| 601.9 | A | 0.0670 0.1210 0.0862 | 0.001 | 0.004 | 0.002 | 0.003 | 0.001 | 0.002 | 0.002 |
| 605.8 | A | 0.3446 0.1215 -0.1465 | 0.028 | 0.004 | 0.005 | -0.004 | -0.012 | 0.010 | 0.012 |
| 612.3 | A | 0.9542 0.2689 -0.2057 | 0.212 | 0.017 | 0.010 | -0.013 | -0.046 | 0.060 | 0.079 |
| 624.6 | A | -1.1315 -0.2034 -0.0800 | 0.286 | 0.009 | 0.001 | 0.004 | 0.020 | 0.051 | 0.099 |
| 640.6 | A | 0.3282 -0.5386 0.5007 | 0.023 | 0.062 | 0.053 | -0.057 | 0.035 | -0.038 | 0.046 |
| 649.7 | A | 0.0242 -0.1725 0.6706 | 0.000 | 0.006 | 0.093 | -0.024 | 0.003 | -0.001 | 0.033 |
| 658.2 | A | 0.1383 0.4702 0.4749 | 0.004 | 0.045 | 0.045 | 0.045 | 0.013 | 0.013 | 0.031 |
| 673.3 | A | 0.1943 0.4574 0.3939 | 0.007 | 0.040 | 0.030 | 0.035 | 0.015 | 0.017 | 0.026 |
| 700.6 | A | 0.1071 -0.0988 0.4897 | 0.002 | 0.002 | 0.043 | -0.009 | 0.009 | -0.002 | 0.015 |
| 747.4 | A | 0.1482 -0.0312 0.0397 | 0.003 | 0.000 | 0.000 | 0.000 | 0.001 | -0.001 | 0.001 |
| 773.8 | A | -0.0776 -0.1350 0.0374 | 0.001 | 0.003 | 0.000 | -0.001 | 0.000 | 0.002 | 0.001 |
| 776.2 | A | 0.0177 -0.2129 0.2406 | 0.000 | 0.007 | 0.008 | -0.007 | 0.001 | -0.001 | 0.005 |
| 790.5 | A | 0.0037 -0.0214 -0.1122 | 0.000 | 0.000 | 0.002 | 0.000 | 0.000 | 0.000 | 0.001 |
| 798.4 | A | 0.4063 -0.0269 0.0213 | 0.023 | 0.000 | 0.000 | 0.000 | 0.001 | -0.001 | 0.008 |
| 845.8 | A | 0.3049 -0.0201 0.3991 | 0.011 | 0.000 | 0.019 | -0.001 | 0.015 | -0.001 | 0.010 |

With ε∞, the static permittivity is:

```
15.954  -1.907   1.009
-1.907  22.771  -1.133
 1.009  -1.133  21.932
```

Its principal values are 15.38, 21.15 and 24.12, with a mean of 20.22, of which the lattice gives 78%. It is the value at fixed cell shape, harmonic and at 0 K.

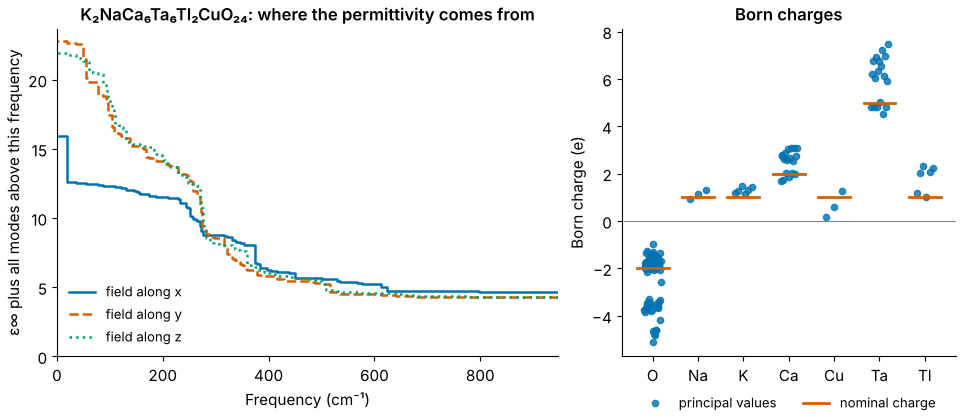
Left: the diagonal entries of the permittivity of polymorph S98 of K2NaCa6Ta6Tl2CuO24, as ε∞ plus what each real polar mode adds, summed from the highest mode down, so that they reach the static values at zero frequency. Right: the three principal values of the Born charge of each site, by element.

### Longitudinal modes

A long longitudinal wave of polarisation carries its own field, which stiffens it. For a wave along the unit vector q, the dynamical matrix gains 4π(e²/4πε₀) (q·p)(q·p)′/(V q·ε∞·q) between any two polar modes. The table has the polar modes' frequencies in cm⁻¹, in order, without that field and for waves along each axis. A row needn't be one mode throughout, since the field mixes them.

| No field | q along x | q along y | q along z |
| --- | --- | --- | --- |
| 19.5 | 21.9 | 19.6 | 19.6 |
| 37.0 | 37.2 | 37.1 | 37.2 |
| 48.8 | 48.8 | 49.6 | 49.0 |
| 54.9 | 54.9 | 56.6 | 55.0 |
| 60.8 | 60.8 | 61.4 | 61.8 |
| 69.0 | 69.1 | 69.0 | 69.1 |
| 78.2 | 78.6 | 79.7 | 78.3 |
| 88.0 | 88.1 | 88.1 | 88.9 |
| 92.8 | 92.9 | 93.6 | 93.3 |
| 94.9 | 94.9 | 94.9 | 95.3 |
| 96.7 | 96.8 | 98.5 | 97.3 |
| 100.3 | 100.3 | 100.4 | 101.1 |
| 104.5 | 104.5 | 106.1 | 105.5 |
| 107.6 | 107.7 | 109.9 | 108.1 |
| 110.1 | 110.1 | 110.9 | 112.9 |
| 115.5 | 115.5 | 115.5 | 115.5 |
| 118.0 | 118.1 | 118.0 | 118.9 |
| 121.1 | 121.3 | 121.8 | 121.1 |
| 124.1 | 124.2 | 124.6 | 124.6 |
| 129.8 | 130.3 | 129.9 | 130.3 |
| 131.1 | 131.5 | 131.2 | 134.5 |
| 138.3 | 138.4 | 139.9 | 138.6 |
| 141.2 | 141.2 | 141.9 | 142.0 |
| 146.5 | 146.7 | 146.5 | 146.5 |
| 151.0 | 151.3 | 151.0 | 151.2 |
| 154.8 | 155.2 | 155.2 | 154.8 |
| 157.3 | 157.7 | 157.3 | 157.4 |
| 159.5 | 159.5 | 159.6 | 159.7 |
| 164.9 | 165.0 | 165.1 | 164.9 |
| 165.4 | 165.4 | 165.4 | 165.7 |
| 168.2 | 168.3 | 170.9 | 168.2 |
| 172.2 | 172.3 | 172.3 | 172.4 |
| 174.8 | 175.4 | 175.2 | 175.0 |
| 182.5 | 182.6 | 183.1 | 182.5 |
| 184.4 | 184.4 | 184.4 | 185.7 |
| 187.1 | 187.5 | 187.4 | 187.5 |
| 191.3 | 191.3 | 191.6 | 191.8 |
| 198.0 | 198.0 | 198.0 | 198.7 |
| 200.0 | 200.1 | 200.7 | 200.7 |
| 203.9 | 203.9 | 203.9 | 204.6 |
| 206.1 | 206.2 | 206.2 | 206.3 |
| 210.8 | 211.1 | 211.3 | 212.0 |
| 214.5 | 214.5 | 214.7 | 214.9 |
| 215.6 | 215.6 | 215.7 | 215.6 |
| 218.0 | 218.1 | 218.4 | 218.1 |
| 228.2 | 228.5 | 229.5 | 230.8 |
| 232.3 | 233.6 | 232.9 | 232.6 |
| 234.6 | 234.7 | 234.6 | 234.7 |
| 244.3 | 245.4 | 244.5 | 244.8 |
| 247.8 | 248.2 | 249.1 | 249.7 |
| 251.5 | 254.0 | 251.7 | 251.6 |
| 254.8 | 255.6 | 254.9 | 254.9 |
| 257.2 | 258.9 | 259.2 | 257.4 |
| 262.7 | 262.9 | 262.7 | 262.9 |
| 264.9 | 265.4 | 265.6 | 265.1 |
| 269.8 | 270.9 | 270.9 | 270.8 |
| 272.1 | 274.1 | 272.7 | 272.9 |
| 274.2 | 274.5 | 275.7 | 274.5 |
| 275.8 | 277.7 | 277.6 | 277.0 |
| 277.7 | 281.0 | 280.0 | 280.1 |
| 281.0 | 285.2 | 286.6 | 286.9 |
| 287.1 | 289.1 | 288.1 | 288.0 |
| 289.2 | 290.1 | 296.6 | 297.0 |
| 297.6 | 297.8 | 300.7 | 307.8 |
| 309.1 | 309.2 | 309.2 | 315.0 |
| 315.1 | 315.6 | 318.5 | 317.4 |
| 321.4 | 322.0 | 323.2 | 321.4 |
| 323.2 | 323.4 | 327.6 | 323.2 |
| 330.1 | 330.2 | 330.1 | 330.3 |
| 330.7 | 332.4 | 332.8 | 331.4 |
| 333.3 | 333.6 | 335.1 | 335.0 |
| 336.3 | 337.0 | 337.6 | 337.1 |
| 338.6 | 340.3 | 343.1 | 341.3 |
| 345.3 | 345.5 | 347.8 | 345.8 |
| 349.2 | 349.2 | 350.0 | 349.4 |
| 350.4 | 350.4 | 352.4 | 350.4 |
| 354.2 | 355.7 | 355.7 | 354.4 |
| 356.8 | 357.0 | 359.4 | 357.2 |
| 360.0 | 360.1 | 366.2 | 365.2 |
| 366.3 | 366.3 | 370.0 | 374.2 |
| 374.5 | 377.4 | 374.7 | 375.1 |
| 377.6 | 382.0 | 383.6 | 383.0 |
| 383.8 | 391.1 | 390.7 | 388.2 |
| 391.2 | 394.4 | 396.4 | 395.0 |
| 396.7 | 403.5 | 401.4 | 402.6 |
| 404.9 | 411.2 | 407.1 | 408.3 |
| 411.8 | 415.2 | 414.1 | 416.8 |
| 416.8 | 422.7 | 425.7 | 429.9 |
| 429.9 | 432.7 | 437.8 | 433.3 |
| 439.0 | 441.6 | 448.6 | 444.3 |
| 449.8 | 461.3 | 453.5 | 453.8 |
| 461.6 | 470.4 | 463.6 | 461.8 |
| 472.9 | 477.8 | 473.3 | 475.1 |
| 477.8 | 481.2 | 480.0 | 479.4 |
| 487.3 | 487.5 | 490.9 | 488.0 |
| 494.0 | 494.3 | 494.2 | 495.3 |
| 495.4 | 496.5 | 495.6 | 496.2 |
| 501.4 | 503.3 | 502.5 | 504.6 |
| 509.3 | 509.4 | 509.4 | 516.4 |
| 516.7 | 518.9 | 527.7 | 526.8 |
| 529.6 | 532.6 | 533.7 | 533.7 |
| 534.8 | 538.7 | 539.2 | 537.3 |
| 539.2 | 545.3 | 550.6 | 550.4 |
| 550.6 | 550.9 | 564.0 | 565.8 |
| 566.7 | 569.2 | 569.7 | 568.6 |
| 570.2 | 573.9 | 576.9 | 576.8 |
| 577.0 | 577.9 | 591.1 | 591.0 |
| 591.4 | 591.5 | 598.4 | 597.5 |
| 601.9 | 601.9 | 603.5 | 602.6 |
| 605.8 | 606.4 | 607.2 | 607.5 |
| 612.3 | 617.3 | 617.8 | 615.3 |
| 624.6 | 639.5 | 626.8 | 624.8 |
| 640.6 | 649.7 | 647.8 | 643.4 |
| 649.7 | 657.7 | 651.7 | 655.4 |
| 658.2 | 671.4 | 667.1 | 669.4 |
| 673.3 | 691.8 | 698.7 | 689.6 |
| 700.6 | 702.3 | 707.5 | 729.1 |
| 747.4 | 748.1 | 747.4 | 747.5 |
| 773.8 | 773.9 | 774.2 | 773.8 |
| 776.2 | 776.2 | 778.3 | 778.8 |
| 790.5 | 790.5 | 790.5 | 791.0 |
| 798.4 | 802.3 | 798.5 | 798.5 |
| 845.8 | 847.8 | 845.8 | 850.2 |

The Lyddane–Sachs–Teller relation checks the bookkeeping: the product of the squared frequencies with the field, over that without it, has to equal ε(0)/ε∞ along q. Along x the product is 3.416, and 15.954/4.671 = 3.416. Along y the product is 5.294, and 22.771/4.301 = 5.294. Along z the product is 5.094, and 21.932/4.305 = 5.094.

Over all directions the highest polar vibration reaches 852 cm⁻¹, against 846 without the field.

### Error bars

The mean of ε∞ is 4.43 ± 0.01. None of the tests changes it in these digits.

The mean static permittivity is 20.2 ± 0.1. Worked out again, it changes by 0.04 with every frequency raised by 0.05%, as the tests moved the first frozen mode, with its noise added in quadrature; by 0.01 with the Born charges raised by the program's estimate of their error. In quadrature those give 0.05.

The error bars are numerical, and rounded up. They leave out the functional's own error, which is usually the larger, and all effects of temperature.

```
Our DFT code, r²SCAN, ε∞ and the Born charges: 42 atoms (P1 at rest), 4×3×3 k-points, 500 eV, 15 s on one NVIDIA H100 GPU
```

### Limits

The static value is harmonic, at 0 K and fixed cell shape, and leaves out any conduction by ions or electrons. The gap in r²SCAN is 1.59 eV. Such functionals usually make gaps too narrow, which makes ε∞ too high.

## Raman spectrum: polymorph S98 of K2NaCa6Ta6Tl2CuO24

### The Raman tensors

A vibration scatters light if it changes the polarisability. The modes are from r²SCAN+rVV10. Third-order perturbation theory in r²SCAN, in our DFT code, gives how a shift of each atom changes the cell's polarisability. It also gives an estimate of its own error.

It returned these slopes of the polarisability in Å², for a shift of each atom along each axis, and 0.0764 Å² as its estimate of any one's error. They were then made to sum to zero over the atoms, and averaged over the symmetry.

| Atom | Shift | xx | yy | zz | yz | xz | xy |
| --- | --- | --- | --- | --- | --- | --- | --- |
| O1 | x | -0.3648 | 0.4774 | -0.4030 | 0.0338 | -1.9036 | 0.9069 |
| O1 | y | 0.2441 | -0.9367 | -0.4145 | -2.2160 | -0.3362 | 0.6212 |
| O1 | z | -5.8712 | -4.9713 | -1.3204 | -0.7931 | -1.0300 | -0.0146 |
| O2 | x | 1.0947 | -0.2695 | 0.0665 | -0.5233 | 0.2195 | 1.2531 |
| O2 | y | 3.7151 | 4.2326 | 2.5959 | -2.7297 | -0.5649 | -1.4227 |
| O2 | z | 3.7287 | -0.5335 | 2.0405 | 0.9656 | 0.7767 | -0.6809 |
| O3 | x | -2.4375 | -1.0794 | 0.0177 | 0.4038 | 0.5934 | -1.2277 |
| O3 | y | -1.7028 | -2.0892 | -1.6164 | -1.7574 | 0.5920 | -0.1650 |
| O3 | z | -0.2513 | -1.0405 | 5.1666 | 0.1228 | 0.2420 | 1.5694 |
| O4 | x | -2.0863 | -1.0278 | -4.8696 | 1.4857 | -0.4982 | 1.0173 |
| O4 | y | 0.1052 | -3.6425 | -6.1396 | 2.7055 | -0.3548 | 0.1461 |
| O4 | z | -4.7978 | -2.2551 | 3.7393 | -3.7653 | -0.7106 | -0.7917 |
| O5 | x | 5.9509 | 2.7957 | 5.6300 | 0.9169 | -1.2220 | 1.2745 |
| O5 | y | 0.7775 | 2.9792 | 0.9810 | -2.8040 | 0.9482 | 1.0721 |
| O5 | z | -0.5810 | -3.2305 | -8.0655 | -0.3719 | 0.0983 | 0.0887 |
| O6 | x | 7.3152 | 2.0428 | 2.9206 | -0.7072 | -0.6250 | -1.9171 |
| O6 | y | -2.2955 | -5.0517 | -3.6268 | -0.3325 | 0.1755 | 0.9067 |
| O6 | z | -2.6237 | -0.2410 | 1.9615 | -2.4149 | 0.7898 | -0.4390 |
| O7 | x | -1.8802 | -2.5685 | -2.8131 | -1.3436 | 0.4495 | -0.9976 |
| O7 | y | 2.8994 | 2.5240 | 1.4455 | -2.8681 | 0.4080 | -2.0379 |
| O7 | z | 1.3378 | -2.7826 | -7.5969 | -2.0395 | -0.9416 | -0.0944 |
| O8 | x | -6.6129 | -3.9417 | -0.0750 | 1.5729 | -1.9864 | 2.8321 |
| O8 | y | -7.1961 | -0.2261 | -1.2514 | -1.1079 | 1.8267 | -1.5295 |
| O8 | z | -0.2253 | 0.3258 | 5.5980 | 0.0172 | 1.1010 | 3.0182 |
| O9 | x | 9.9004 | 4.0846 | 2.8523 | -0.2359 | 2.2162 | 0.6468 |
| O9 | y | 5.2126 | 5.9731 | 1.7202 | 1.5089 | 0.4021 | 1.3715 |
| O9 | z | 1.9894 | 3.1991 | 6.7290 | 0.1737 | 1.1222 | -0.1101 |
| O10 | x | 0.6423 | 0.7292 | 4.3303 | -0.0309 | 0.3341 | -0.4029 |
| O10 | y | -1.6324 | 4.6319 | 4.8801 | -0.4827 | 0.6484 | 1.2582 |
| O10 | z | 4.1974 | 3.3813 | -3.6908 | 2.2974 | 0.2850 | -0.0096 |
| O11 | x | 1.0835 | 3.8241 | 1.4475 | -0.9105 | 1.6677 | -0.2061 |
| O11 | y | 4.1739 | -5.8541 | 0.2052 | -0.1256 | -0.8966 | 0.8713 |
| O11 | z | 0.3066 | -3.2995 | -4.8270 | -0.6992 | 1.2117 | 0.1532 |
| O12 | x | 8.1981 | 2.4467 | 7.6813 | 1.7181 | 2.9505 | -0.0986 |
| O12 | y | -10.7040 | -4.4161 | -2.6317 | 0.4815 | -0.5060 | 3.1900 |
| O12 | z | 0.1790 | -0.9907 | 9.3113 | 1.2270 | 6.2964 | 3.6002 |
| O13 | x | -0.9978 | -0.3192 | -0.0532 | -2.0283 | -2.2538 | 0.4000 |
| O13 | y | -12.5766 | -2.4971 | -1.8117 | -2.1217 | -0.7900 | 2.0743 |
| O13 | z | -6.5083 | -2.2527 | 1.2495 | 0.6737 | 1.5413 | -2.4454 |
| O14 | x | 2.8745 | 2.2444 | -2.4365 | 0.4819 | 2.2805 | -0.7216 |
| O14 | y | 3.1507 | -1.2470 | 0.7460 | -2.6297 | 0.7377 | 2.4874 |
| O14 | z | 4.9353 | -0.9514 | 1.2920 | 0.7858 | 0.2498 | -1.7826 |
| O15 | x | 2.3158 | -1.8741 | 0.6033 | 1.0633 | -0.5924 | 2.1749 |
| O15 | y | 2.3867 | -0.9145 | 4.1663 | -0.4314 | 2.7755 | 0.8929 |
| O15 | z | -4.1731 | -2.5212 | 1.6320 | -0.0376 | 1.8876 | 0.0032 |
| O16 | x | -1.7262 | -1.8809 | 1.4762 | -0.8749 | -2.0465 | 1.8608 |
| O16 | y | -11.0136 | 1.0634 | -1.1729 | 2.1182 | -1.2990 | -0.8549 |
| O16 | z | -7.9526 | -1.9946 | -3.0411 | -0.1973 | 2.7905 | 1.8744 |
| O17 | x | -0.6121 | 1.3688 | 0.8328 | 2.4979 | 2.4019 | 2.1147 |
| O17 | y | 9.4758 | 3.8623 | 1.7068 | 2.4380 | -0.1113 | -1.1680 |
| O17 | z | 3.0817 | 4.3151 | 1.9171 | -0.5255 | -0.7795 | 2.4791 |
| O18 | x | -1.0581 | 1.4000 | -1.3968 | -0.9171 | 0.0532 | -1.7670 |
| O18 | y | -4.3342 | 2.3512 | -1.4144 | 0.0749 | -1.7209 | -1.5356 |
| O18 | z | 5.1839 | 2.0511 | -1.6901 | -0.5279 | -1.4939 | -0.4718 |
| O19 | x | -8.4451 | -2.4445 | -3.4142 | -0.2988 | 1.3166 | -0.6882 |
| O19 | y | -1.0002 | -2.6870 | -0.5624 | 1.7957 | -0.3382 | -0.5645 |
| O19 | z | 5.1089 | 3.5243 | 6.1944 | -0.4723 | -1.0677 | -0.3238 |
| O20 | x | 0.1421 | -0.6899 | 0.2319 | -0.0089 | 1.8335 | -0.5289 |
| O20 | y | 0.7441 | 1.4841 | -0.0424 | 2.6980 | 0.2415 | -0.9571 |
| O20 | z | 3.6314 | 5.1683 | 1.7282 | 0.7697 | 0.7748 | -0.1230 |
| O21 | x | 0.2908 | -0.1163 | 0.0421 | 0.4318 | -1.5010 | -1.4999 |
| O21 | y | -3.3433 | -3.8201 | -3.7597 | 2.6675 | -0.2110 | 1.0121 |
| O21 | z | -0.6186 | 0.5439 | -4.1109 | -0.8030 | -0.7706 | 0.4349 |
| O22 | x | -6.7924 | -2.0144 | -3.2518 | 0.5690 | 0.4921 | 2.0514 |
| O22 | y | 4.1869 | 6.0977 | 3.6658 | 0.6244 | -0.1269 | -1.2793 |
| O22 | z | -0.1267 | 0.1886 | -1.6448 | 2.5710 | -1.0997 | 0.4619 |
| O23 | x | -1.4606 | 0.9424 | 0.3699 | -1.0033 | -0.1691 | 2.0506 |
| O23 | y | 7.3032 | 2.0339 | 1.4876 | 1.8078 | -1.6584 | -0.3050 |
| O23 | z | -1.4716 | 0.8809 | -5.0485 | 0.2090 | 0.6939 | -1.4472 |
| O24 | x | -22.5769 | -8.3801 | -1.7724 | -1.1956 | -1.4550 | 5.3608 |
| O24 | y | 9.2124 | -5.9850 | -1.5906 | -1.3685 | 0.2720 | -1.8463 |
| O24 | z | -0.7410 | -3.4530 | -5.2329 | -1.9596 | 0.4858 | 0.8300 |
| Na1 | x | 0.9523 | -0.5509 | 0.1873 | 0.0136 | 0.2299 | -0.3461 |
| Na1 | y | 2.5896 | 0.3165 | 0.5475 | 0.3985 | -0.1687 | -0.2110 |
| Na1 | z | -1.7101 | 0.4755 | 0.5607 | 0.2346 | 0.0648 | 0.4487 |
| K1 | x | -0.5050 | -0.7157 | -0.6285 | 0.0041 | -0.0298 | -0.2334 |
| K1 | y | -1.2672 | -0.3200 | 0.3102 | 0.4601 | 0.1114 | 0.5272 |
| K1 | z | 1.6505 | 0.2272 | -0.2357 | 0.6042 | 0.2939 | -0.7105 |
| K2 | x | -0.6826 | 0.4121 | 0.5206 | 0.1233 | -0.0085 | 0.0651 |
| K2 | y | -1.7769 | 0.3096 | -0.4407 | -0.1847 | -0.3377 | -0.2891 |
| K2 | z | -2.4127 | -0.4383 | 0.0136 | -0.3516 | -0.1963 | 0.9321 |
| Ca1 | x | -0.6536 | 1.8625 | 1.3276 | 0.0694 | 0.0326 | 0.3077 |
| Ca1 | y | -0.5149 | 1.5041 | -1.7589 | 1.4540 | -0.8521 | 0.0570 |
| Ca1 | z | 1.5882 | 1.0908 | -0.3900 | -0.9523 | 0.3323 | 0.4281 |
| Ca2 | x | 2.9841 | -0.9144 | -1.4811 | -0.3644 | 0.3430 | -0.3223 |
| Ca2 | y | -1.0014 | -1.6453 | 1.8004 | -1.4887 | 0.7892 | 0.1684 |
| Ca2 | z | -4.5326 | -2.3767 | 1.0274 | 1.2600 | -0.2242 | 0.7489 |
| Ca3 | x | 4.1147 | 0.6907 | -0.3237 | 0.9810 | -0.4923 | -1.6047 |
| Ca3 | y | -3.4543 | -2.1213 | -0.5092 | 0.0216 | 0.1183 | -0.6402 |
| Ca3 | z | 4.6304 | 2.1748 | 1.4894 | -0.1852 | -1.3641 | -0.3955 |
| Ca4 | x | -2.6723 | -0.8343 | -0.2021 | -0.5860 | 0.9256 | 1.4435 |
| Ca4 | y | 5.6113 | 2.1222 | 0.6570 | 0.0591 | -0.1941 | -0.0993 |
| Ca4 | z | 2.4408 | -0.5190 | -2.2419 | -0.2130 | 1.8678 | -0.9490 |
| Ca5 | x | 3.5471 | 1.2689 | -0.5200 | -0.2044 | -1.4807 | 0.6059 |
| Ca5 | y | -2.6814 | -2.1884 | -0.0579 | -0.7547 | 0.1602 | -0.9875 |
| Ca5 | z | -3.9422 | -1.9537 | -0.5521 | 0.5890 | -0.6559 | -0.6043 |
| Ca6 | x | -3.7842 | -0.0391 | -0.6566 | 0.6067 | -1.0459 | -0.4066 |
| Ca6 | y | -10.0363 | -2.6357 | -1.8489 | -0.0727 | -0.2705 | 3.7000 |
| Ca6 | z | 2.0971 | 0.2215 | -0.4271 | -0.7690 | 0.7063 | -0.6574 |
| Cu1 | x | 5.5427 | 2.3996 | -4.5962 | -0.4969 | 1.5582 | 0.1515 |
| Cu1 | y | 0.3594 | -2.2457 | 0.7840 | 2.3306 | 0.0788 | 3.6065 |
| Cu1 | z | 2.9308 | 2.1077 | -2.6090 | -1.2395 | -5.1634 | -1.6387 |
| Ta1 | x | 9.9634 | 0.4293 | 9.3458 | 1.1840 | -0.7645 | -0.4012 |
| Ta1 | y | -3.2711 | -4.2266 | -1.1895 | 0.5178 | 0.5094 | 1.9122 |
| Ta1 | z | -9.5312 | -2.0410 | -1.0850 | 1.7141 | 1.7783 | 0.2940 |
| Ta2 | x | -8.1018 | -3.1947 | -4.1991 | 2.2601 | -0.2595 | 0.8048 |
| Ta2 | y | 9.8568 | 2.7557 | 0.8166 | 0.2543 | -1.2499 | -1.0969 |
| Ta2 | z | 0.5746 | -2.4938 | 1.5073 | -1.6764 | -0.8342 | 2.7939 |
| Ta3 | x | -11.3190 | -9.1047 | -3.5403 | -3.0685 | -2.3355 | -0.7202 |
| Ta3 | y | -13.7770 | -4.3891 | -4.2351 | -0.7346 | -0.1406 | -1.2841 |
| Ta3 | z | -3.1501 | -1.8240 | -3.6894 | -2.1979 | -1.9294 | 0.1524 |
| Ta4 | x | 27.7091 | 10.2190 | 2.3840 | 3.4358 | 2.1236 | -4.5650 |
| Ta4 | y | 12.9057 | 3.4921 | 3.5236 | 2.2326 | -0.0100 | -3.9612 |
| Ta4 | z | 4.5444 | 7.7078 | 0.5401 | 2.1045 | -1.4082 | -3.4183 |
| Ta5 | x | 9.1467 | 4.4260 | 6.8671 | -4.2291 | 0.2622 | -1.7899 |
| Ta5 | y | -7.3608 | -4.7748 | -0.9763 | -2.8617 | 0.6282 | 0.7929 |
| Ta5 | z | 6.2318 | 1.0621 | -2.7891 | 1.9796 | 0.7208 | -2.0232 |
| Ta6 | x | -18.4827 | -1.3998 | -12.6226 | -1.2251 | -0.0117 | 0.2484 |
| Ta6 | y | 7.4082 | 2.0839 | -0.1044 | -1.0259 | -0.2149 | -1.4037 |
| Ta6 | z | -2.6302 | 4.1171 | 2.8113 | -1.8777 | -3.8909 | 0.3138 |
| Tl1 | x | 11.0576 | -2.3980 | -1.0191 | -0.0128 | 0.8827 | -6.9790 |
| Tl1 | y | 1.0678 | 5.0298 | 3.0702 | -0.1439 | -2.9445 | -7.1471 |
| Tl1 | z | 5.7040 | 0.0127 | 2.4369 | 4.1661 | -1.3284 | 0.4184 |
| Tl2 | x | -11.5738 | 1.6935 | 1.1401 | 0.4121 | -2.4852 | -0.1464 |
| Tl2 | y | 7.5533 | 9.0668 | 2.0454 | 1.5928 | 3.8741 | 4.1177 |
| Tl2 | z | -2.2216 | -0.6118 | 1.3419 | 1.6047 | -1.2220 | -1.9127 |

Summing over the atoms with a mode's eigenvector, over the roots of the masses, gives its Raman tensor, in Å²/√amu. A degenerate mode has one for each partner.

| cm⁻¹ | Symmetry | xx | yy | zz | yz | xz | xy |
| --- | --- | --- | --- | --- | --- | --- | --- |
| 19.5 | A | 0.140 | -0.035 | 0.013 | 0.010 | -0.105 | -0.465 |
| 37.0 | A | -0.163 | 0.232 | -0.080 | 0.002 | 0.280 | 0.454 |
| 48.8 | A | 0.313 | 0.346 | 0.288 | 0.290 | 0.043 | 0.112 |
| 54.9 | A | -0.275 | 0.215 | 0.191 | -0.027 | -0.125 | -0.242 |
| 60.8 | A | 0.063 | -0.199 | 0.119 | 0.221 | -0.089 | 0.051 |
| 69.0 | A | 0.805 | -0.411 | -0.150 | 0.045 | 0.171 | -0.111 |
| 78.2 | A | 0.193 | 0.322 | -0.113 | 0.144 | 0.130 | 0.187 |
| 88.0 | A | -0.544 | 0.099 | 0.222 | -0.258 | -0.158 | -0.002 |
| 92.8 | A | -0.251 | -0.123 | 0.194 | 0.021 | 0.111 | -0.004 |
| 94.9 | A | 0.045 | 0.135 | 0.312 | 0.125 | -0.033 | -0.056 |
| 96.7 | A | -0.428 | -0.421 | -0.236 | 0.051 | -0.004 | 0.127 |
| 100.3 | A | 0.121 | 0.110 | 0.062 | -0.126 | -0.061 | 0.042 |
| 104.5 | A | 0.117 | -0.067 | 0.109 | 0.016 | -0.026 | 0.076 |
| 107.6 | A | -0.326 | -0.052 | 0.119 | 0.022 | -0.241 | -0.268 |
| 110.1 | A | -0.012 | 0.233 | 0.051 | -0.069 | 0.067 | -0.187 |
| 115.5 | A | -1.344 | -0.325 | -0.223 | 0.058 | -0.111 | 0.095 |
| 118.0 | A | 1.486 | 0.362 | 0.132 | 0.078 | 0.239 | -0.384 |
| 121.1 | A | -0.167 | -0.167 | 0.098 | 0.134 | -0.135 | 0.325 |
| 124.1 | A | 0.616 | 0.015 | 0.129 | 0.144 | -0.239 | 0.109 |
| 129.8 | A | 0.629 | 0.440 | -0.151 | 0.018 | -0.075 | -0.178 |
| 131.1 | A | 0.483 | -0.068 | 0.401 | -0.053 | -0.209 | 0.023 |
| 138.3 | A | 0.088 | 0.023 | -0.041 | 0.025 | 0.198 | -0.040 |
| 141.2 | A | -0.548 | -0.118 | 0.183 | 0.212 | -0.082 | 0.048 |
| 146.5 | A | -0.736 | -0.368 | 0.199 | 0.068 | -0.168 | 0.310 |
| 151.0 | A | 0.458 | 0.196 | 0.200 | -0.057 | -0.018 | 0.077 |
| 154.8 | A | -0.256 | -0.202 | 0.095 | 0.068 | -0.132 | 0.294 |
| 157.3 | A | -0.133 | -0.148 | -0.094 | -0.171 | 0.076 | -0.320 |
| 159.5 | A | -0.329 | 0.179 | 0.223 | 0.158 | -0.170 | 0.142 |
| 164.9 | A | 0.675 | 0.296 | 0.134 | 0.096 | 0.084 | -0.179 |
| 165.4 | A | -0.065 | -0.225 | 0.137 | 0.048 | -0.044 | -0.031 |
| 168.2 | A | 0.067 | -0.297 | 0.345 | -0.081 | -0.008 | -0.216 |
| 172.2 | A | -0.682 | -0.285 | 0.467 | -0.415 | -0.222 | 0.063 |
| 174.8 | A | -0.103 | 0.406 | -0.057 | -0.118 | -0.024 | 0.054 |
| 182.5 | A | 0.105 | -0.153 | 0.302 | 0.061 | 0.132 | 0.832 |
| 184.4 | A | -0.554 | -0.233 | 0.053 | -0.303 | 0.001 | -0.398 |
| 187.1 | A | 0.027 | 0.354 | -0.430 | -0.361 | -0.030 | -0.206 |
| 191.3 | A | -0.276 | -0.032 | -0.162 | 0.337 | -0.113 | -0.372 |
| 198.0 | A | 0.605 | 0.062 | 0.420 | 0.275 | 0.091 | 0.088 |
| 200.0 | A | -0.725 | 0.192 | -0.015 | 0.306 | 0.027 | -0.109 |
| 203.9 | A | 0.533 | -0.082 | 0.204 | 0.298 | 0.206 | -0.117 |
| 206.1 | A | 0.847 | 0.021 | 0.383 | -0.448 | 0.156 | -0.141 |
| 210.8 | A | 1.165 | -0.030 | 0.086 | 0.160 | -0.298 | 0.152 |
| 214.5 | A | -0.085 | 0.151 | 0.088 | -0.310 | -0.255 | -0.026 |
| 215.6 | A | 0.137 | -0.691 | 0.978 | -0.517 | -0.212 | -0.126 |
| 218.0 | A | -0.201 | -0.177 | 0.311 | 0.085 | 0.155 | 0.462 |
| 228.2 | A | 0.218 | -0.111 | -0.232 | -0.114 | -0.065 | -0.151 |
| 232.3 | A | -0.595 | 0.269 | -0.025 | 0.024 | -0.164 | 0.368 |
| 234.6 | A | 0.237 | 0.538 | -0.317 | -0.052 | -0.193 | 0.032 |
| 244.3 | A | -0.179 | 0.153 | -0.156 | -0.039 | 0.084 | -0.107 |
| 247.8 | A | 0.484 | -0.348 | 0.143 | -0.392 | -0.156 | -0.090 |
| 251.5 | A | -1.371 | 0.076 | -0.463 | -0.270 | 0.417 | 0.278 |
| 254.8 | A | -0.605 | -0.250 | 0.085 | 0.146 | -0.088 | 0.004 |
| 257.2 | A | -1.009 | -0.460 | 0.078 | 0.116 | 0.035 | 0.423 |
| 262.7 | A | -0.135 | 0.193 | -0.378 | -0.333 | 0.106 | 0.033 |
| 264.9 | A | 0.441 | -0.302 | 0.337 | 0.057 | -0.032 | -0.266 |
| 269.8 | A | 0.352 | 0.161 | -0.341 | 0.353 | 0.149 | -0.043 |
| 272.1 | A | -0.519 | -0.070 | -0.250 | -0.094 | 0.295 | 0.204 |
| 274.2 | A | 0.558 | -0.322 | 0.578 | -0.346 | -0.069 | -0.247 |
| 275.8 | A | 0.256 | -0.239 | 0.277 | -0.068 | 0.321 | -0.054 |
| 277.7 | A | 0.812 | 0.405 | 0.083 | 0.527 | -0.088 | 0.093 |
| 281.0 | A | -0.517 | 0.401 | -0.137 | -0.080 | -0.489 | 0.173 |
| 287.1 | A | -1.736 | 0.103 | -0.484 | -0.131 | -0.029 | 0.467 |
| 289.2 | A | 1.254 | 0.057 | 0.272 | -0.228 | -0.339 | -0.184 |
| 297.6 | A | 1.087 | 0.476 | -0.071 | 0.317 | 0.111 | -0.129 |
| 309.1 | A | -1.045 | -0.277 | 0.133 | -1.103 | -0.680 | 0.567 |
| 315.1 | A | 0.452 | -0.408 | 0.346 | -0.250 | 0.313 | -0.077 |
| 321.4 | A | -0.454 | 0.808 | 0.052 | 0.546 | 0.014 | 0.323 |
| 323.2 | A | 0.877 | 0.764 | -0.828 | 0.069 | -0.211 | -0.574 |
| 330.1 | A | -0.393 | -0.371 | 0.013 | 0.104 | 0.037 | 0.165 |
| 330.7 | A | -0.358 | -0.714 | 0.618 | 0.423 | 0.285 | 0.424 |
| 333.3 | A | -1.459 | -0.260 | 0.061 | -0.330 | -0.151 | 0.517 |
| 336.3 | A | 0.937 | -0.571 | 0.531 | -0.019 | 0.016 | 0.339 |
| 338.6 | A | -1.574 | 0.061 | -0.546 | 0.517 | 0.377 | 0.149 |
| 345.3 | A | -1.573 | -0.089 | -0.372 | 0.042 | 0.160 | 0.117 |
| 349.2 | A | 1.522 | 0.022 | -0.687 | -0.153 | 0.152 | -0.248 |
| 350.4 | A | -1.394 | -0.525 | 0.472 | 0.499 | -0.325 | 0.306 |
| 354.2 | A | 1.004 | -0.297 | -0.186 | 0.250 | 0.017 | 0.372 |
| 356.8 | A | -2.864 | -0.658 | -0.054 | 0.212 | -0.077 | 0.443 |
| 360.0 | A | -1.140 | 0.035 | 0.021 | 0.015 | -0.224 | 0.174 |
| 366.3 | A | -4.107 | -1.154 | -0.041 | 0.115 | -0.009 | 0.423 |
| 374.5 | A | 0.086 | 0.149 | 0.259 | -0.194 | 0.091 | -0.480 |
| 377.6 | A | -0.383 | 0.160 | -0.076 | -0.014 | 0.036 | -0.003 |
| 383.8 | A | 1.352 | 0.462 | 0.422 | -0.038 | 0.071 | -0.412 |
| 391.2 | A | -2.668 | -0.666 | 0.126 | -0.322 | 0.179 | -0.098 |
| 396.7 | A | 0.575 | -0.357 | 0.504 | -0.102 | 0.190 | -0.718 |
| 404.9 | A | 1.286 | 0.366 | 0.219 | 0.162 | 0.096 | -0.177 |
| 411.8 | A | 0.386 | -0.027 | 0.445 | 0.455 | -0.109 | -0.611 |
| 416.8 | A | -1.147 | -0.219 | 0.039 | -0.771 | 0.796 | 0.198 |
| 429.9 | A | 2.365 | -0.133 | 0.072 | 0.239 | -0.356 | -0.135 |
| 439.0 | A | 1.124 | 0.035 | -0.095 | 0.161 | 0.437 | -0.042 |
| 449.8 | A | 0.173 | 0.499 | -0.143 | -0.162 | 0.010 | 0.236 |
| 461.6 | A | 1.540 | -0.383 | 0.136 | -0.214 | 0.048 | 0.404 |
| 472.9 | A | -0.259 | -0.102 | 0.563 | -0.287 | -0.152 | 0.171 |
| 477.8 | A | 1.221 | -0.168 | 0.154 | 0.376 | 0.226 | -0.343 |
| 487.3 | A | -0.434 | -0.412 | 0.523 | -0.002 | 0.286 | 0.327 |
| 494.0 | A | -0.646 | 0.207 | 0.022 | 0.436 | -0.355 | 0.032 |
| 495.4 | A | 1.545 | -0.460 | -0.645 | 0.274 | -0.206 | -0.374 |
| 501.4 | A | 0.487 | 0.759 | 0.559 | 0.272 | 0.045 | -0.118 |
| 509.3 | A | -1.379 | -0.749 | 0.209 | 0.114 | -0.043 | 0.144 |
| 516.7 | A | -0.674 | 0.210 | 0.339 | 0.010 | -0.223 | 0.357 |
| 529.6 | A | 1.208 | 0.900 | 1.301 | 0.158 | 0.219 | -0.353 |
| 534.8 | A | -0.446 | -0.653 | -1.244 | -0.198 | 0.186 | -0.214 |
| 539.2 | A | -1.248 | -0.863 | 0.396 | 0.175 | -0.132 | -0.432 |
| 550.6 | A | -1.643 | -0.096 | 0.097 | 0.364 | -0.899 | -0.100 |
| 566.7 | A | 0.967 | 1.034 | 0.239 | 0.593 | -0.568 | 0.116 |
| 570.2 | A | 0.616 | 0.722 | -0.009 | 0.133 | -0.221 | 0.417 |
| 577.0 | A | -1.673 | -0.708 | 0.391 | -0.602 | 0.177 | 1.120 |
| 591.4 | A | -0.515 | -0.739 | 0.236 | -0.799 | -0.745 | -0.195 |
| 601.9 | A | -2.042 | -1.442 | 1.230 | 0.585 | 0.096 | 1.175 |
| 605.8 | A | -0.411 | 1.091 | -0.349 | -0.185 | 0.469 | -0.617 |
| 612.3 | A | 1.609 | 0.177 | -0.674 | 0.289 | -0.154 | -0.527 |
| 624.6 | A | -1.272 | -0.250 | -1.080 | 0.068 | 0.470 | 0.280 |
| 640.6 | A | -1.861 | -0.787 | -0.196 | 0.030 | -0.026 | 0.010 |
| 649.7 | A | 0.782 | 1.415 | -0.217 | 1.005 | -0.056 | -0.009 |
| 658.2 | A | -3.865 | -1.173 | -0.779 | -0.376 | 0.264 | -0.066 |
| 673.3 | A | -0.418 | 0.851 | 0.323 | -0.611 | -0.321 | -0.263 |
| 700.6 | A | 1.132 | 1.458 | 1.578 | -0.424 | -0.205 | 0.001 |
| 747.4 | A | -1.676 | -2.982 | -3.358 | -0.222 | -0.274 | 0.570 |
| 773.8 | A | -3.073 | -2.745 | -3.346 | 0.265 | -0.184 | 0.180 |
| 776.2 | A | 1.577 | 1.196 | 1.144 | 0.038 | -0.081 | 0.214 |
| 790.5 | A | -0.620 | -0.474 | -0.717 | -0.042 | -0.206 | 0.063 |
| 798.4 | A | -0.184 | -0.552 | -0.619 | -0.168 | -0.173 | 0.239 |
| 845.8 | A | -2.131 | -0.639 | -3.595 | -0.293 | -1.834 | -0.559 |

### The lines of a powder

A powder sees only a tensor's mean a and its anisotropy γ, summed in squares over any partners. The activity, here for each primitive cell, is 45a² + 7γ², and the depolarisation ratio is 3γ²/(45a² + 4γ²), which is 0.75 unless the mode keeps the whole symmetry. For the strongest line, at 20 cm⁻¹ (A), a² = 0.0016 and γ² = 0.7068 Å⁴/amu, so 45a² + 7γ² = 5.02. A line's area is the activity times (ν₀ − ν)⁴ (n + 1)/ν, where ν₀ is the laser's 18,797 cm⁻¹ and n is the mode's occupation, here 10.193 at 300 K. These modes include polar ones. Light that is sent straight back makes a wave along its own path, whose field mixes those modes and moves some of their scattering to other frequencies. So the waves were found for 300 directions, and each one's scattering was shared among the modes that it is made of, with a weight of 1/(1 + (Δ/15 cm⁻¹)⁴) for its distance Δ from each. That usually lowers a polar line's activity, and mixing can raise it. The depolarisation ratios are those of the plain tensors. For this line the activity that is seen becomes 4.68. As the share of the light that is sent straight back, this line's is 345 × 10⁻⁹ per cm and steradian.

| cm⁻¹ | Symmetry | a² | γ² | Activity (Å⁴/amu) | Activity seen | Depolarisation | Area (strongest = 100) | Kinetic energy and motion |
| --- | --- | --- | --- | --- | --- | --- | --- | --- |
| 19.5 | A | 0.0016 | 0.707 | 5.02 | 4.68 | 0.73 | 100.0 | Tl 81% |
| 37.0 | A | 0 | 0.984 | 6.89 | 6.85 | 0.75 | 42.2 | Tl 94% |
| 48.8 | A | 0.0997 | 0.298 | 6.57 | 6.72 | 0.16 | 24.5 | Tl 85% |
| 54.9 | A | 0.0019 | 0.454 | 3.27 | 3.14 | 0.72 | 9.1 | Tl 81% |
| 60.8 | A | 0 | 0.265 | 1.85 | 1.67 | 0.75 | 4.0 | Tl 68%, Ta 19% |
| 69.0 | A | 0.0066 | 1.36 | 9.81 | 9.93 | 0.71 | 18.8 | Tl 89% |
| 78.2 | A | 0.0180 | 0.367 | 3.38 | 3.74 | 0.48 | 5.6 | Ta 56%, Cu 17%, O 16% |
| 88.0 | A | 0.0055 | 0.782 | 5.72 | 5.35 | 0.70 | 6.5 | Ta 57%, Cu 17% |
| 92.8 | A | 0.0036 | 0.196 | 1.54 | 1.76 | 0.62 | 1.9 | Ta 65%, O 16% |
| 94.9 | A | 0.0269 | 0.114 | 2.01 | 2.54 | 0.21 | 2.7 | Ta 57%, Ca 18%, O 17% |
| 96.7 | A | 0.131 | 0.0919 | 6.52 | 5.61 | 0.04 | 5.7 | Ta 64% |
| 100.3 | A | 0.0096 | 0.0672 | 0.901 | 1.06 | 0.29 | 1.0 | Ta 68% |
| 104.5 | A | 0.0028 | 0.0523 | 0.493 | 1.90 | 0.47 | 1.7 | Ta 64%, O 17% |
| 107.6 | A | 0.0074 | 0.542 | 4.13 | 3.78 | 0.65 | 3.2 | Ta 37%, Cu 31% |
| 110.1 | A | 0.0082 | 0.182 | 1.64 | 4.94 | 0.50 | 4.0 | Ta 54%, O 18% |
| 115.5 | A | 0.398 | 1.23 | 26.5 | 23.8 | 0.16 | 17.7 | Ta 50%, Cu 20% |
| 118.0 | A | 0.435 | 2.21 | 35.1 | 30.1 | 0.23 | 21.6 | Ta 52%, Ca 17% |
| 121.1 | A | 0.0062 | 0.496 | 3.75 | 3.92 | 0.66 | 2.7 | Ta 47%, Ca 15% |
| 124.1 | A | 0.0641 | 0.575 | 6.91 | 7.21 | 0.33 | 4.7 | Ta 48%, Ca 17%, Cu 15% |
| 129.8 | A | 0.0936 | 0.609 | 8.48 | 9.09 | 0.27 | 5.5 | K 30%, Ca 19%, Ta 19% |
| 131.1 | A | 0.0739 | 0.406 | 6.17 | 5.69 | 0.25 | 3.4 | Ta 30%, K 25%, O 16% |
| 138.3 | A | 0.0005 | 0.136 | 0.977 | 2.08 | 0.72 | 1.1 | Ca 39%, K 27%, Ta 22% |
| 141.2 | A | 0.0259 | 0.567 | 5.13 | 4.22 | 0.50 | 2.2 | K 40%, Ca 31% |
| 146.5 | A | 0.0912 | 1.05 | 11.5 | 11.5 | 0.38 | 5.7 | K 29%, Ca 27%, O 24% |
| 151.0 | A | 0.0811 | 0.0962 | 4.33 | 4.35 | 0.07 | 2.0 | Ta 46%, O 22%, Ca 20% |
| 154.8 | A | 0.0146 | 0.433 | 3.69 | 3.92 | 0.54 | 1.7 | Ca 38%, K 21%, O 20% |
| 157.3 | A | 0.0157 | 0.415 | 3.61 | 3.76 | 0.53 | 1.6 | Ta 29%, Ca 26%, O 22% |
| 159.5 | A | 0.0006 | 0.504 | 3.56 | 3.21 | 0.74 | 1.4 | Ta 37%, O 19%, Ca 18% |
| 164.9 | A | 0.136 | 0.376 | 8.74 | 8.21 | 0.15 | 3.3 | Ta 25%, Na 22%, Ca 19% |
| 165.4 | A | 0.0026 | 0.114 | 0.918 | 1.27 | 0.60 | 0.5 | K 29%, Ca 25%, Ta 24% |
| 168.2 | A | 0.0015 | 0.470 | 3.36 | 4.02 | 0.72 | 1.6 | O 30%, Ca 25%, Ta 21% |
| 172.2 | A | 0.0279 | 1.70 | 13.1 | 13.1 | 0.63 | 4.9 | O 35%, Ca 27%, K 20% |
| 174.8 | A | 0.0067 | 0.290 | 2.33 | 2.48 | 0.60 | 0.9 | Ca 34%, O 32%, Na 16% |
| 182.5 | A | 0.0071 | 2.30 | 16.4 | 15.5 | 0.72 | 5.2 | O 36%, Ca 23% |
| 184.4 | A | 0.0599 | 1.03 | 9.88 | 10.5 | 0.45 | 3.5 | O 32%, Ca 29%, Ta 16% |
| 187.1 | A | 0.0003 | 0.986 | 6.91 | 7.05 | 0.75 | 2.3 | O 30%, Ta 26%, Ca 21% |
| 191.3 | A | 0.0245 | 0.839 | 6.97 | 5.97 | 0.56 | 1.9 | O 32%, Ca 29%, K 18% |
| 198.0 | A | 0.131 | 0.504 | 9.44 | 11.7 | 0.19 | 3.4 | O 48%, Ca 23% |
| 200.0 | A | 0.0334 | 1.01 | 8.59 | 7.03 | 0.55 | 2.0 | O 57%, Ta 17% |
| 203.9 | A | 0.0476 | 0.719 | 7.17 | 5.75 | 0.43 | 1.6 | O 42%, Ca 28%, Ta 19% |
| 206.1 | A | 0.174 | 1.25 | 16.6 | 15.7 | 0.29 | 4.4 | O 61%, Ca 18% |
| 210.8 | A | 0.166 | 1.72 | 19.5 | 18.9 | 0.36 | 5.0 | O 46%, Ca 27%, K 17% |
| 214.5 | A | 0.0026 | 0.529 | 3.82 | 6.03 | 0.71 | 1.6 | O 45%, Ca 26% |
| 215.6 | A | 0.0200 | 3.07 | 22.4 | 20.6 | 0.70 | 5.3 | O 55%, Ca 23% |
| 218.0 | A | 0.0005 | 0.984 | 6.91 | 7.55 | 0.75 | 1.9 | O 39%, Na 25%, Ca 15% |
| 228.2 | A | 0.0017 | 0.283 | 2.06 | 2.80 | 0.70 | 0.7 | O 54% |
| 232.3 | A | 0.0136 | 1.07 | 8.09 | 7.92 | 0.66 | 1.8 | O 54%, Ca 24% |
| 234.6 | A | 0.0234 | 0.688 | 5.87 | 6.70 | 0.54 | 1.5 | O 60%, Ca 19% |
| 244.3 | A | 0.0037 | 0.164 | 1.31 | 2.02 | 0.60 | 0.4 | O 36%, K 31%, Ca 18% |
| 247.8 | A | 0.0087 | 1.08 | 7.97 | 9.78 | 0.69 | 2.0 | O 49%, Ca 29% |
| 251.5 | A | 0.343 | 2.58 | 33.5 | 22.7 | 0.30 | 4.6 | Ca 35%, O 35%, Ta 16% |
| 254.8 | A | 0.0659 | 0.444 | 6.08 | 7.15 | 0.28 | 1.4 | O 38%, Ca 28%, K 20% |
| 257.2 | A | 0.215 | 1.47 | 19.9 | 20.0 | 0.28 | 3.9 | O 55%, Ca 19% |
| 262.7 | A | 0.0113 | 0.615 | 4.82 | 4.67 | 0.62 | 0.9 | Ca 43%, O 28%, Na 17% |
| 264.9 | A | 0.0252 | 0.710 | 6.10 | 10.4 | 0.54 | 1.9 | Ca 59%, O 26% |
| 269.8 | A | 0.0033 | 0.829 | 5.96 | 7.06 | 0.72 | 1.3 | Ca 36%, O 36% |
| 272.1 | A | 0.0784 | 0.566 | 7.49 | 6.10 | 0.29 | 1.1 | Ca 48%, O 37% |
| 274.2 | A | 0.0738 | 1.35 | 12.8 | 9.42 | 0.46 | 1.7 | O 63%, Ca 20% |
| 275.8 | A | 0.0096 | 0.587 | 4.54 | 7.91 | 0.63 | 1.4 | Ca 48%, O 30% |
| 277.7 | A | 0.188 | 1.28 | 17.4 | 15.0 | 0.28 | 2.6 | O 49%, Ca 32% |
| 281.0 | A | 0.0071 | 1.46 | 10.6 | 10.8 | 0.71 | 1.8 | O 46%, Ca 37% |
| 287.1 | A | 0.498 | 3.35 | 45.9 | 37.1 | 0.28 | 6.1 | O 45%, Ca 39% |
| 289.2 | A | 0.278 | 1.82 | 25.3 | 19.7 | 0.28 | 3.2 | O 48%, Ca 35% |
| 297.6 | A | 0.247 | 1.40 | 20.9 | 28.3 | 0.25 | 4.4 | O 64%, Ca 22% |
| 309.1 | A | 0.157 | 7.08 | 56.6 | 49.3 | 0.60 | 7.2 | O 67%, Ca 26% |
| 315.1 | A | 0.0169 | 1.16 | 8.87 | 12.7 | 0.64 | 1.8 | O 68%, Ca 21% |
| 321.4 | A | 0.0183 | 2.42 | 17.7 | 18.8 | 0.69 | 2.6 | O 75%, Ca 20% |
| 323.2 | A | 0.0736 | 3.86 | 30.4 | 29.5 | 0.62 | 4.0 | O 82% |
| 330.1 | A | 0.0627 | 0.274 | 4.74 | 10.0 | 0.21 | 1.3 | O 75%, Ca 20% |
| 330.7 | A | 0.0229 | 2.75 | 20.3 | 21.4 | 0.69 | 2.8 | O 79%, Ca 17% |
| 333.3 | A | 0.305 | 3.12 | 35.6 | 35.2 | 0.36 | 4.6 | O 74%, Ca 20% |
| 336.3 | A | 0.0896 | 2.17 | 19.2 | 20.4 | 0.51 | 2.6 | O 76%, Ca 16% |
| 338.6 | A | 0.471 | 3.34 | 44.6 | 27.1 | 0.29 | 3.5 | O 75%, Ca 20% |
| 345.3 | A | 0.459 | 1.98 | 34.6 | 20.4 | 0.21 | 2.5 | O 76%, Ca 17% |
| 349.2 | A | 0.0816 | 4.14 | 32.6 | 32.0 | 0.61 | 3.9 | O 82% |
| 350.4 | A | 0.232 | 3.96 | 38.2 | 41.9 | 0.45 | 5.1 | O 77%, Ca 18% |
| 354.2 | A | 0.0302 | 2.16 | 16.5 | 29.9 | 0.65 | 3.6 | O 83% |
| 356.8 | A | 1.42 | 7.31 | 115 | 93.5 | 0.24 | 11.1 | O 77%, Ca 16% |
| 360.0 | A | 0.131 | 1.61 | 17.1 | 54.8 | 0.39 | 6.4 | O 81% |
| 366.3 | A | 3.12 | 13.8 | 237 | 169 | 0.21 | 19.3 | O 83% |
| 374.5 | A | 0.0271 | 0.851 | 7.18 | 21.7 | 0.55 | 2.4 | O 79% |
| 377.6 | A | 0.0099 | 0.227 | 2.04 | 19.0 | 0.50 | 2.1 | O 87% |
| 383.8 | A | 0.555 | 1.36 | 34.5 | 32.3 | 0.13 | 3.4 | O 89% |
| 391.2 | A | 1.14 | 6.66 | 98.1 | 72.3 | 0.26 | 7.5 | O 88% |
| 396.7 | A | 0.0579 | 2.49 | 20.1 | 27.5 | 0.59 | 2.8 | O 87% |
| 404.9 | A | 0.389 | 1.20 | 25.9 | 29.8 | 0.16 | 2.9 | O 90% |
| 411.8 | A | 0.0719 | 1.98 | 17.1 | 19.4 | 0.53 | 1.9 | O 93% |
| 416.8 | A | 0.196 | 4.97 | 43.6 | 32.2 | 0.52 | 3.1 | O 90% |
| 429.9 | A | 0.590 | 6.38 | 71.2 | 48.8 | 0.37 | 4.4 | O 92% |
| 439.0 | A | 0.126 | 2.00 | 19.7 | 17.9 | 0.44 | 1.6 | O 93% |
| 449.8 | A | 0.0311 | 0.555 | 5.28 | 18.8 | 0.46 | 1.6 | O 91% |
| 461.6 | A | 0.186 | 3.60 | 33.6 | 27.8 | 0.47 | 2.3 | O 96% |
| 472.9 | A | 0.0046 | 0.976 | 7.04 | 12.5 | 0.71 | 1.0 | O 95% |
| 477.8 | A | 0.162 | 2.52 | 24.9 | 12.2 | 0.44 | 1.0 | O 96% |
| 487.3 | A | 0.0116 | 1.46 | 10.8 | 7.75 | 0.69 | 0.6 | O 96% |
| 494.0 | A | 0.0194 | 1.56 | 11.8 | 14.9 | 0.66 | 1.1 | O 97% |
| 495.4 | A | 0.0215 | 5.20 | 37.3 | 28.2 | 0.72 | 2.1 | O 98%; stretches Ta–O |
| 501.4 | A | 0.362 | 0.330 | 18.6 | 10.2 | 0.06 | 0.7 | O 97%; stretches Ta–O |
| 509.3 | A | 0.409 | 2.02 | 32.6 | 22.0 | 0.23 | 1.6 | O 97%; stretches Ta–O |
| 516.7 | A | 0.0017 | 1.44 | 10.2 | 17.0 | 0.74 | 1.2 | O 97%; stretches Ta–O |
| 529.6 | A | 1.29 | 0.726 | 63.1 | 63.1 | 0.04 | 4.3 | O 97%; stretches Ta–O |
| 534.8 | A | 0.610 | 0.873 | 33.6 | 42.6 | 0.08 | 2.9 | O 98%; stretches Ta–O |
| 539.2 | A | 0.327 | 2.92 | 35.1 | 27.8 | 0.33 | 1.9 | O 97%; stretches Ta–O |
| 550.6 | A | 0.300 | 5.58 | 52.5 | 51.9 | 0.47 | 3.4 | O 95%; stretches Ta–O |
| 566.7 | A | 0.557 | 2.65 | 43.6 | 33.6 | 0.22 | 2.1 | O 97%; stretches Ta–O |
| 570.2 | A | 0.196 | 1.19 | 17.2 | 16.0 | 0.26 | 1.0 | O 95%; stretches Ta–O |
| 577.0 | A | 0.440 | 8.14 | 76.8 | 67.6 | 0.47 | 4.1 | O 96%; stretches Ta–O |
| 591.4 | A | 0.115 | 4.47 | 36.5 | 37.0 | 0.58 | 2.2 | O 97%; stretches Ta–O |
| 601.9 | A | 0.565 | 14.3 | 126 | 120 | 0.52 | 7.0 | O 91%; stretches Cu–O |
| 605.8 | A | 0.0121 | 4.07 | 29.0 | 30.3 | 0.73 | 1.7 | O 96%; stretches Ta–O |
| 612.3 | A | 0.137 | 5.15 | 42.2 | 25.1 | 0.58 | 1.4 | O 96%; stretches Ta–O |
| 624.6 | A | 0.753 | 1.80 | 46.4 | 35.1 | 0.13 | 1.9 | O 96%; stretches Ta–O |
| 640.6 | A | 0.899 | 2.14 | 55.4 | 53.3 | 0.13 | 2.8 | O 93%; stretches Ta–O |
| 649.7 | A | 0.435 | 5.07 | 55.1 | 89.3 | 0.38 | 4.7 | O 94%; stretches Ta–O |
| 658.2 | A | 3.76 | 9.11 | 233 | 144 | 0.13 | 7.4 | O 93%; stretches Ta–O |
| 673.3 | A | 0.0636 | 2.86 | 22.9 | 34.6 | 0.60 | 1.7 | O 94%; stretches Ta–O |
| 700.6 | A | 1.93 | 0.825 | 92.6 | 64.1 | 0.03 | 3.0 | O 95%; stretches Ta–O |
| 747.4 | A | 7.14 | 3.69 | 347 | 332 | 0.03 | 14.6 | O 97%; stretches Ta–O |
| 773.8 | A | 9.33 | 0.683 | 425 | 438 | 0.00 | 18.4 | O 97%; stretches Ta–O |
| 776.2 | A | 1.71 | 0.329 | 79.0 | 66.3 | 0.01 | 2.8 | O 98%; stretches Ta–O |
| 790.5 | A | 0.364 | 0.189 | 17.7 | 19.5 | 0.03 | 0.8 | O 98%; stretches Ta–O |
| 798.4 | A | 0.204 | 0.511 | 12.8 | 9.96 | 0.14 | 0.4 | O 98%; stretches Ta–O |
| 845.8 | A | 4.50 | 17.8 | 327 | 323 | 0.20 | 12.1 | O 96%; stretches Ta–O and Cu–O |

The Raman tensors are static ones, which hold for a laser well below the crystal's electronic transitions. On its k-mesh, r²SCAN+rVV10 gives a gap of 1.57 eV and a smallest direct gap of 1.77 eV. The r²SCAN run for the field gives a gap of 1.59 eV on its own mesh. The laser's 2.33 eV is above every gap calculated here, so the crystal is likely to absorb the light and scatter it resonantly.

These gaps are only a guide to where absorption starts, since semilocal functionals tend to make gaps too small, a k-mesh can miss the band edges, and excitons are left out. The modes' frequencies and symmetries don't depend on the laser, but the strengths are those of scattering far from resonance, and a spectrum measured with this laser may have different ones.

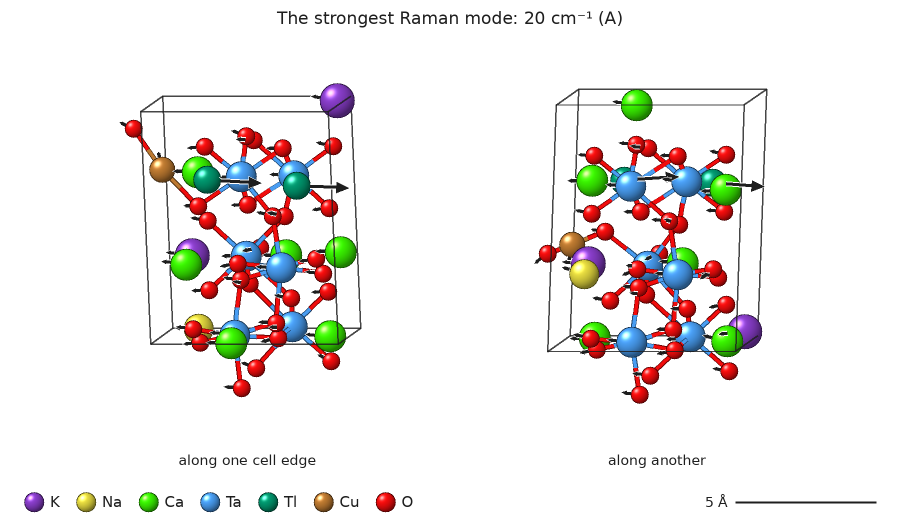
The strongest Raman mode of polymorph S98 of K2NaCa6Ta6Tl2CuO24, at 20 cm⁻¹ (A). Its kinetic energy and motion: Tl 81%. The arrows give the atoms' displacements, much enlarged and seen along two edges of the cell. Those under 15% of the largest are left out.

With each line a Lorentzian of 6 cm⁻¹, an assumed width, the spectrum's peaks are as follows, in % of the tallest.

| cm⁻¹ | Height |
| --- | --- |
| 20 | 100.0 |
| 37 | 46.4 |
| 49 | 30.3 |
| 69 | 21.7 |
| 78 | 9.7 |
| 88 | 10.4 |
| 96 | 12.1 |
| 117 | 36.9 |
| 130 | 12.7 |
| 142 | 6.5 |
| 146 | 8.7 |
| 156 | 6.1 |
| 165 | 7.1 |
| 172 | 8.0 |
| 184 | 10.4 |
| 199 | 7.7 |
| 206 | 9.0 |
| 211 | 9.8 |
| 215 | 10.5 |
| 233 | 4.2 |
| 252 | 7.7 |
| 256 | 7.2 |
| 264 | 4.9 |
| 277 | 7.1 |
| 288 | 10.1 |
| 298 | 6.4 |
| 309 | 8.9 |
| 323 | 8.4 |
| 333 | 10.7 |
| 350 | 14.4 |
| 357 | 19.9 |
| 366 | 22.7 |
| 384 | 6.4 |
| 391 | 9.5 |
| 405 | 4.6 |
| 412 | 3.9 |
| 416 | 4.4 |
| 430 | 5.1 |
| 439 | 2.5 |
| 450 | 2.2 |
| 462 | 2.7 |
| 473 | 1.7 |
| 477 | 1.7 |
| 495 | 3.6 |
| 510 | 2.3 |
| 516 | 2.0 |
| 530 | 5.5 |
| 534 | 4.8 |
| 550 | 3.9 |
| 567 | 3.2 |
| 577 | 4.8 |
| 592 | 3.1 |
| 602 | 8.0 |
| 612 | 2.6 |
| 624 | 2.5 |
| 641 | 3.7 |
| 650 | 5.9 |
| 658 | 8.1 |
| 673 | 2.2 |
| 701 | 3.2 |
| 748 | 14.6 |
| 774 | 20.0 |
| 790 | 1.7 |
| 798 | 0.9 |
| 846 | 11.9 |

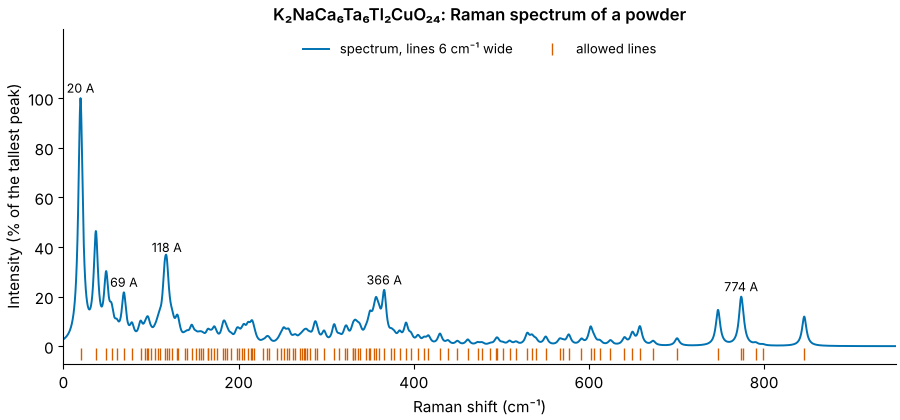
The Stokes Raman spectrum of a powder of polymorph S98 of K2NaCa6Ta6Tl2CuO24, for a laser at 532 nm and 300 K, with resonance left out, with an assumed width of 6 cm⁻¹. The ticks mark every real line that symmetry allows.

### Error bars

The program's estimate of 0.0764 Å² is 0% of the largest slope, 27.7 Å². An area goes as a slope's square, so the strongest lines' areas are within about 1%, and weak lines' less well.

The error bars are numerical, and rounded up. They leave out the functional's own error, which is usually the larger, and all effects of temperature.

```
Our DFT code, r²SCAN, the Raman tensors by third-order perturbation theory: 42 atoms (P1 at rest), 4×3×3 k-points, 500 eV, 61 s on one NVIDIA H100 GPU
```

### Limits

The polarisability is the static one. Widths are assumed, and overtones and longitudinal lines are left out.

## The vibrations under pressure: polymorph S98 of K2NaCa6Ta6Tl2CuO24

The modes are from r²SCAN+rVV10, in our DFT code.

Pressure shortens bonds and usually raises their frequencies, and a mode that falls instead may point to a coming distortion. The elastic constants and the atoms' shifts under strain, from strained cells, gave the cell and the atoms for a small pressure of each sign. Each of those cells then had its force constants calculated as the relaxed one had, by displacements of 0.015 Å in r²SCAN+rVV10, in our DFT code.

### The squeezed cell

Its vectors, as rows in Å, are:

```
 6.6926  -0.0033   0.0039
-0.0097   9.7603   0.0046
-0.0718  -4.8323   8.5309
```

It returned this stress in GPa, positive in tension:

```
-1.3439  -0.0008   0.0007
-0.0008  -1.3391  -0.0004
 0.0007  -0.0004  -1.3361
```

So its pressure is +1.3417 GPa from the relaxed cell's -0.0020, at a volume -1.20% from it. The largest force left on an atom is 4.4 meV/Å. Its displaced cells returned these forces in eV/Å, with the shifts in Å:

```
at rest
O1 -0.00040 0.00065 0.00095
O2 0.00001 -0.00071 0.00006
O3 -0.00069 0.00146 -0.00046
O4 0.00153 0.00155 0.00006
O5 -0.00118 -0.00021 0.00089
O6 -0.00121 0.00086 0.00038
O7 0.00108 -0.00032 0.00048
O8 0.00071 -0.00118 -0.00353
O9 -0.00055 -0.00040 -0.00080
O10 -0.00053 -0.00113 -0.00031
O11 -0.00094 0.00117 0.00103
O12 -0.00127 0.00002 -0.00160
O13 0.00148 0.00100 0.00042
O14 0.00116 -0.00023 -0.00162
O15 0.00001 -0.00267 0.00036
O16 0.00061 -0.00152 0.00227
O17 0.00021 -0.00115 -0.00048
O18 0.00073 0.00162 -0.00005
O19 0.00236 0.00023 -0.00160
O20 0.00003 -0.00031 -0.00056
O21 0.00021 0.00021 0.00008
O22 0.00156 -0.00044 0.00092
O23 0.00053 -0.00124 0.00093
O24 0.00140 0.00132 -0.00011
Na1 -0.00099 0.00004 -0.00032
K1 -0.00010 -0.00069 0.00061
K2 -0.00066 0.00068 0.00012
Ca1 -0.00011 -0.00094 0.00025
Ca2 0.00018 0.00025 -0.00042
Ca3 -0.00006 -0.00093 -0.00170
Ca4 0.00038 0.00003 0.00130
Ca5 -0.00053 0.00113 0.00018
Ca6 -0.00002 0.00120 0.00010
Cu1 0.00035 0.00097 0.00289
Ta1 -0.00189 0.00035 0.00244
Ta2 0.00087 -0.00013 0.00091
Ta3 0.00081 0.00285 -0.00087
Ta4 -0.00378 0.00192 -0.00114
Ta5 -0.00274 -0.00033 -0.00246
Ta6 0.00167 -0.00119 0.00021
Tl1 0.00007 -0.00060 -0.00068
Tl2 -0.00035 -0.00317 0.00090

O1 moved by 0.01500 -0.00001 0.00001
O1 -0.16097 -0.02641 0.02021
O2 -0.00290 0.00030 0.00054
O3 -0.00389 -0.00012 -0.00199
O4 0.00412 0.00510 -0.01201
O5 0.00160 -0.00112 0.00251
O6 0.03007 0.00043 0.00020
O7 0.00121 0.00111 -0.00043
O8 0.00048 -0.00111 0.00506
O9 0.00224 -0.00198 -0.00424
O10 0.03123 0.01946 -0.00748
O11 0.00009 0.00153 0.00076
O12 -0.00031 -0.00021 -0.00128
O13 -0.00011 0.00229 -0.02166
O14 0.00041 0.00057 -0.00340
O15 -0.00331 -0.00589 0.00967
O16 -0.00066 -0.00195 0.00194
O17 -0.00436 -0.01110 -0.01649
O18 -0.00723 0.00491 -0.00076
O19 0.00268 -0.00012 -0.00090
O20 0.01012 0.02777 0.02900
O21 -0.00083 0.00114 0.00039
O22 0.01529 -0.02079 -0.02479
O23 -0.00028 -0.00192 0.00173
O24 -0.00052 -0.00088 -0.00117
Na1 -0.00125 -0.00139 -0.00007
K1 0.00741 0.00767 0.00293
K2 -0.00264 0.00122 -0.00050
Ca1 0.01766 -0.00747 -0.00289
Ca2 0.00608 0.00217 -0.00150
Ca3 -0.01062 -0.00069 -0.00526
Ca4 -0.00441 0.00356 -0.00562
Ca5 -0.00137 -0.00247 -0.00009
Ca6 -0.00159 0.00149 0.00226
Cu1 -0.00127 0.00105 0.00255
Ta1 -0.00020 -0.00215 0.00309
Ta2 0.01549 -0.01014 0.00854
Ta3 0.00649 0.00653 0.00396
Ta4 0.00759 0.00578 0.00166
Ta5 0.04565 0.00937 0.01069
Ta6 0.00252 0.00085 -0.00021
Tl1 0.00051 -0.00176 0.00167
Tl2 -0.00027 -0.00461 0.00342

O1 moved by -0.01500 0.00001 -0.00001
O1 0.15760 0.02508 -0.01613
O2 0.00292 -0.00165 -0.00040
O3 0.00251 0.00302 0.00107
O4 -0.00087 -0.00194 0.01225
O5 -0.00399 0.00068 -0.00066
O6 -0.03178 0.00129 0.00054
O7 0.00096 -0.00175 0.00138
O8 0.00097 -0.00125 -0.01224
O9 -0.00338 0.00113 0.00253
O10 -0.03186 -0.02142 0.00678
O11 -0.00199 0.00081 0.00129
O12 -0.00224 0.00026 -0.00192
O13 0.00293 -0.00031 0.02230
O14 0.00191 -0.00101 0.00011
O15 0.00315 0.00068 -0.00896
O16 0.00188 -0.00107 0.00258
O17 0.00451 0.00853 0.01508
O18 0.00865 -0.00173 0.00067
O19 0.00206 0.00061 -0.00230
O20 -0.01025 -0.02800 -0.02955
O21 0.00125 -0.00070 -0.00021
O22 -0.01208 0.02016 0.02707
O23 0.00135 -0.00060 0.00012
O24 0.00331 0.00351 0.00094
Na1 -0.00073 0.00146 -0.00057
K1 -0.00810 -0.00958 -0.00196
K2 0.00133 0.00014 0.00073
Ca1 -0.01710 0.00471 0.00291
Ca2 -0.00572 -0.00164 0.00064
Ca3 0.01051 -0.00116 0.00172
Ca4 0.00427 -0.00275 0.00788
Ca5 0.00032 0.00470 0.00045
Ca6 0.00152 0.00095 -0.00202
Cu1 0.00199 0.00089 0.00323
Ta1 -0.00363 0.00280 0.00179
Ta2 -0.01166 0.01222 -0.00774
Ta3 -0.00471 -0.00071 -0.00553
Ta4 -0.01517 -0.00189 -0.00392
Ta5 -0.05075 -0.00986 -0.01600
Ta6 0.00086 -0.00337 0.00059
Tl1 -0.00038 0.00052 -0.00297
Tl2 -0.00042 -0.00175 -0.00156

O1 moved by -0.00001 0.01500 0.00001
O1 -0.02746 -0.15351 -0.02762
O2 0.00110 0.01663 0.00125
O3 -0.00081 0.00171 0.00734
O4 0.00263 -0.00287 -0.01007
O5 -0.00184 0.00422 -0.00227
O6 0.00199 -0.01324 0.00114
O7 0.00112 0.00231 -0.00032
O8 0.00089 -0.00381 -0.00625
O9 -0.00079 0.00290 0.00554
O10 0.01410 0.02134 -0.00823
O11 -0.00245 0.00214 0.00465
O12 -0.00324 0.00169 -0.00430
O13 0.00208 -0.00792 -0.01264
O14 0.00171 0.00384 -0.00368
O15 -0.00905 0.00562 -0.01719
O16 0.00151 0.00015 -0.00004
O17 -0.00341 -0.00485 -0.00963
O18 -0.00228 0.03038 -0.00544
O19 0.00333 0.00470 -0.00136
O20 0.02819 0.01483 0.02999
O21 -0.00008 0.00711 0.00166
O22 -0.00824 -0.00144 0.01974
O23 0.00024 -0.00221 0.00387
O24 0.00139 0.00089 0.00133
Na1 -0.00133 -0.00144 0.00069
K1 0.00532 0.00864 0.00239
K2 -0.00085 -0.00072 -0.00120
Ca1 -0.00556 0.01533 0.00133
Ca2 0.00128 -0.00427 -0.00433
Ca3 -0.00021 0.00583 -0.00259
Ca4 0.00074 0.01304 0.00249
Ca5 -0.00027 -0.00571 -0.00042
Ca6 -0.00073 0.00038 -0.00252
Cu1 0.00052 0.00062 0.00328
Ta1 -0.00330 -0.02283 -0.00145
Ta2 -0.00442 0.02290 0.01014
Ta3 0.00255 -0.00044 -0.00637
Ta4 -0.00136 0.00960 -0.00170
Ta5 0.00245 0.04979 0.01807
Ta6 0.00442 -0.01585 0.00618
Tl1 0.00002 -0.00152 0.00252
Tl2 0.00002 -0.00395 0.00602

O1 moved by 0.00001 -0.01500 -0.00001
O1 0.02379 0.15379 0.03168
O2 -0.00106 -0.01827 -0.00107
O3 -0.00058 0.00118 -0.00836
O4 0.00053 0.00614 0.01021
O5 -0.00052 -0.00465 0.00413
O6 -0.00442 0.01488 -0.00032
O7 0.00100 -0.00294 0.00122
O8 0.00055 0.00145 -0.00078
O9 -0.00032 -0.00376 -0.00731
O10 -0.01500 -0.02323 0.00756
O11 0.00056 0.00018 -0.00262
O12 0.00073 -0.00166 0.00115
O13 0.00080 0.00980 0.01353
O14 0.00064 -0.00425 0.00035
O15 0.00909 -0.01083 0.01807
O16 -0.00031 -0.00319 0.00461
O17 0.00363 0.00215 0.00817
O18 0.00373 -0.02649 0.00516
O19 0.00136 -0.00425 -0.00180
O20 -0.02763 -0.01549 -0.03041
O21 0.00053 -0.00670 -0.00145
O22 0.01130 0.00034 -0.01775
O23 0.00081 -0.00029 -0.00204
O24 0.00140 0.00173 -0.00156
Na1 -0.00064 0.00150 -0.00135
K1 -0.00600 -0.01035 -0.00137
K2 -0.00048 0.00210 0.00144
Ca1 0.00642 -0.01820 -0.00141
Ca2 -0.00089 0.00483 0.00343
Ca3 0.00003 -0.00769 -0.00080
Ca4 -0.00062 -0.01242 -0.00020
Ca5 -0.00079 0.00797 0.00078
Ca6 0.00065 0.00204 0.00279
Cu1 0.00018 0.00132 0.00249
Ta1 -0.00046 0.02344 0.00633
Ta2 0.00824 -0.02176 -0.00916
Ta3 -0.00076 0.00625 0.00488
Ta4 -0.00619 -0.00580 -0.00060
Ta5 -0.00764 -0.05021 -0.02370
Ta6 -0.00112 0.01342 -0.00591
Tl1 0.00012 0.00030 -0.00380
Tl2 -0.00071 -0.00239 -0.00419

O1 moved by -0.00011 -0.00739 0.01305
O1 0.02970 0.04953 -0.24162
O2 -0.00096 -0.00943 -0.00478
O3 -0.00131 0.00864 0.00440
O4 -0.01854 -0.01342 0.01662
O5 -0.00010 -0.00230 -0.00321
O6 -0.00991 0.00820 -0.00727
O7 0.00113 -0.00159 0.00255
O8 0.00474 -0.00281 0.00997
O9 0.00205 0.00246 0.00392
O10 -0.01847 -0.02693 0.00926
O11 -0.00131 0.00171 0.00399
O12 0.00076 -0.00199 0.00156
O13 -0.01226 -0.00312 0.04026
O14 0.00094 -0.00333 0.00307
O15 0.02147 -0.03068 0.02057
O16 -0.00060 -0.00571 0.00881
O17 0.01618 0.02391 0.04502
O18 0.00456 -0.02729 0.00168
O19 0.00234 -0.00169 -0.00400
O20 0.01228 0.01900 -0.01678
O21 -0.00044 -0.00440 -0.00343
O22 -0.01611 0.02311 -0.00224
O23 -0.00059 0.00445 0.00334
O24 0.00445 0.00656 0.00430
Na1 -0.00075 0.00310 -0.00031
K1 -0.00122 -0.00399 0.00387
K2 -0.00011 -0.00020 0.00097
Ca1 0.00278 -0.01241 0.00630
Ca2 -0.00116 -0.00379 0.00266
Ca3 0.00374 -0.00391 0.00282
Ca4 -0.00541 -0.00305 0.01218
Ca5 -0.00090 0.00661 0.00127
Ca6 0.00241 -0.00169 -0.00430
Cu1 -0.00099 0.00093 0.00069
Ta1 -0.00124 0.01700 0.00592
Ta2 0.03281 0.02081 0.02234
Ta3 -0.00909 -0.00874 -0.01647
Ta4 -0.01087 -0.01187 -0.02438
Ta5 -0.02850 -0.03924 0.10634
Ta6 -0.00116 0.02083 0.00107
Tl1 -0.00007 0.00526 -0.00985
Tl2 -0.00033 0.00148 -0.00707

O1 moved by 0.00011 0.00739 -0.01305
O1 -0.02998 -0.05093 0.23255
O2 0.00098 0.00813 0.00481
O3 -0.00006 -0.00570 -0.00515
O4 0.02107 0.01615 -0.01619
O5 -0.00222 0.00193 0.00484
O6 0.00733 -0.00666 0.00809
O7 0.00102 0.00099 -0.00154
O8 -0.00341 0.00042 -0.01707
O9 -0.00309 -0.00315 -0.00530
O10 0.01736 0.02467 -0.01000
O11 -0.00057 0.00068 -0.00193
O12 -0.00330 0.00200 -0.00479
O13 0.01571 0.00517 -0.04024
O14 0.00140 0.00290 -0.00624
O15 -0.02091 0.02478 -0.01947
O16 0.00181 0.00264 -0.00428
O17 -0.01543 -0.02570 -0.04488
O18 -0.00308 0.03075 -0.00172
O19 0.00236 0.00215 0.00080
O20 -0.01254 -0.01992 0.01512
O21 0.00086 0.00477 0.00356
O22 0.01906 -0.02368 0.00365
O23 0.00166 -0.00694 -0.00149
O24 -0.00166 -0.00394 -0.00453
Na1 -0.00123 -0.00299 -0.00029
K1 0.00105 0.00267 -0.00262
K2 -0.00120 0.00158 -0.00070
Ca1 -0.00287 0.01036 -0.00600
Ca2 0.00147 0.00432 -0.00344
Ca3 -0.00375 0.00194 -0.00603
Ca4 0.00563 0.00367 -0.00976
Ca5 -0.00017 -0.00435 -0.00092
Ca6 -0.00239 0.00404 0.00443
Cu1 0.00169 0.00102 0.00507
Ta1 -0.00252 -0.01639 -0.00113
Ta2 -0.02947 -0.01942 -0.02097
Ta3 0.01046 0.01421 0.01444
Ta4 0.00340 0.01588 0.02200
Ta5 0.02122 0.03917 -0.09944
Ta6 0.00446 -0.02298 -0.00039
Tl1 0.00020 -0.00640 0.00838
Tl2 -0.00038 -0.00783 0.00880

O2 moved by 0.01500 -0.00001 0.00001
O1 -0.00331 0.00172 0.00041
O2 -0.16142 -0.00196 -0.04382
O3 -0.00399 -0.00061 0.00078
O4 0.00199 -0.00296 -0.00327
O5 0.03330 0.00239 0.00215
O6 0.00034 0.00463 -0.00002
O7 0.00580 0.00735 0.01169
O8 0.00100 -0.00192 -0.00113
O9 0.00250 -0.00148 -0.00215
O10 0.00030 -0.00114 0.00061
O11 -0.00020 0.00133 0.00129
O12 0.02296 -0.00748 0.02116
O13 0.00089 0.00269 0.00208
O14 -0.00364 -0.00621 -0.00562
O15 -0.00280 0.01175 0.00887
O16 -0.00563 -0.00252 0.00553
O17 -0.00104 -0.00049 -0.00055
O18 -0.00642 0.02252 -0.00163
O19 0.01474 0.02881 -0.00575
O20 -0.00098 -0.00050 -0.00182
O21 0.00824 -0.04146 0.01027
O22 0.00049 0.00160 -0.00043
O23 -0.00016 -0.00230 0.00178
O24 0.00181 0.00002 -0.00038
Na1 -0.00194 0.00192 0.00322
K1 0.00601 -0.00493 0.00554
K2 -0.00276 0.00125 0.00115
Ca1 0.01800 0.00512 -0.00284
Ca2 0.00590 0.00026 0.00214
Ca3 -0.00299 -0.00320 -0.00175
Ca4 -0.00149 -0.00250 -0.00006
Ca5 -0.01204 0.00476 0.00284
Ca6 -0.00062 0.00294 -0.00334
Cu1 -0.00009 0.00238 -0.00024
Ta1 0.04858 -0.01501 0.00668
Ta2 0.00800 -0.00674 0.00185
Ta3 0.00146 0.00277 -0.00039
Ta4 -0.00273 0.00403 -0.00384
Ta5 0.00746 -0.00282 0.00012
Ta6 0.02416 0.00297 -0.00700
Tl1 0.00031 -0.00247 -0.00225
Tl2 -0.00006 -0.00451 -0.00191

O2 moved by -0.01500 0.00001 -0.00001
O1 0.00251 -0.00042 0.00148
O2 0.15855 -0.00019 0.04077
O3 0.00261 0.00346 -0.00164
O4 0.00111 0.00613 0.00344
O5 -0.03472 -0.00272 -0.00027
O6 -0.00282 -0.00283 0.00078
O7 -0.00349 -0.00818 -0.01074
O8 0.00044 -0.00043 -0.00593
O9 -0.00363 0.00063 0.00050
O10 -0.00138 -0.00111 -0.00124
O11 -0.00170 0.00101 0.00078
O12 -0.02508 0.00739 -0.02413
O13 0.00205 -0.00067 -0.00123
O14 0.00582 0.00572 0.00248
O15 0.00272 -0.01695 -0.00808
O16 0.00678 -0.00052 -0.00099
O17 0.00147 -0.00181 -0.00039
O18 0.00764 -0.01890 0.00149
O19 -0.00997 -0.02875 0.00256
O20 0.00103 -0.00011 0.00068
O21 -0.00803 0.04119 -0.01002
O22 0.00263 -0.00247 0.00227
O23 0.00122 -0.00020 0.00009
O24 0.00100 0.00262 0.00016
Na1 -0.00053 -0.00191 -0.00345
K1 -0.00669 0.00399 -0.00463
K2 0.00144 0.00013 -0.00090
Ca1 -0.01754 -0.00622 0.00284
Ca2 -0.00553 0.00023 -0.00296
Ca3 0.00287 0.00128 -0.00167
Ca4 0.00220 0.00251 0.00266
Ca5 0.01099 -0.00237 -0.00240
Ca6 0.00057 -0.00050 0.00352
Cu1 0.00080 -0.00044 0.00598
Ta1 -0.05197 0.01621 -0.00150
Ta2 -0.00610 0.00631 0.00001
Ta3 0.00020 0.00301 -0.00142
Ta4 -0.00485 -0.00015 0.00153
Ta5 -0.01297 0.00211 -0.00501
Ta6 -0.01892 -0.00547 0.01008
Tl1 -0.00017 0.00127 0.00086
Tl2 -0.00062 -0.00187 0.00367

O2 moved by -0.00001 0.01500 0.00001
O1 0.00059 0.01821 0.00074
O2 -0.00042 -0.28565 -0.03878
O3 -0.00109 0.00145 -0.01100
O4 -0.00038 0.00788 0.00758
O5 0.00693 -0.01005 0.00408
O6 -0.00356 0.01216 0.00014
O7 0.02119 -0.00733 0.02232
O8 0.00067 0.00023 -0.00440
O9 -0.00039 -0.00695 -0.00574
O10 0.00129 0.00529 0.00158
O11 -0.00065 0.00162 0.00228
O12 0.00415 -0.00253 0.00398
O13 0.00121 0.00502 0.00055
O14 -0.01157 -0.00640 0.01781
O15 0.01104 0.00990 0.02051
O16 -0.00017 -0.00494 0.00339
O17 0.00069 0.00149 0.00439
O18 -0.01291 0.04134 -0.00254
O19 0.02644 0.02247 -0.01282
O20 0.00076 0.00656 -0.00205
O21 -0.04010 0.03168 -0.02541
O22 -0.00102 0.00718 -0.00017
O23 0.00222 -0.00218 -0.00210
O24 -0.00023 0.00010 -0.00353
Na1 0.00117 0.00780 -0.00123
K1 -0.00322 0.00581 -0.00067
K2 -0.00124 -0.00032 0.00219
Ca1 0.00238 0.00771 0.00068
Ca2 0.00042 -0.00520 0.00709
Ca3 -0.00094 -0.00479 -0.00308
Ca4 -0.00107 -0.00837 0.00089
Ca5 -0.00453 0.00713 -0.00083
Ca6 0.00044 0.00539 -0.00290
Cu1 0.00047 0.00207 0.00280
Ta1 0.01972 0.12908 0.05741
Ta2 0.00899 -0.02753 0.00507
Ta3 0.00057 0.01281 -0.00498
Ta4 -0.00331 -0.00014 0.00525
Ta5 0.00220 -0.02315 -0.01057
Ta6 -0.02646 0.05243 -0.02827
Tl1 0.00009 -0.00258 -0.00676
Tl2 -0.00042 -0.00470 -0.00287

O2 moved by 0.00001 -0.01500 -0.00001
O1 -0.00139 -0.01669 0.00115
O2 0.00137 0.29577 0.04633
O3 -0.00030 0.00149 0.01008
O4 0.00336 -0.00486 -0.00744
O5 -0.00962 0.00952 -0.00227
O6 0.00118 -0.01050 0.00065
O7 -0.01955 0.00697 -0.02178
O8 0.00074 -0.00260 -0.00271
O9 -0.00071 0.00616 0.00411
O10 -0.00235 -0.00754 -0.00224
O11 -0.00125 0.00071 -0.00024
O12 -0.00707 0.00274 -0.00760
O13 0.00173 -0.00307 0.00018
O14 0.01409 0.00614 -0.02119
O15 -0.01083 -0.01528 -0.01953
O16 0.00144 0.00202 0.00080
O17 -0.00027 -0.00381 -0.00537
O18 0.01453 -0.03875 0.00249
O19 -0.02239 -0.02234 0.01007
O20 -0.00069 -0.00722 0.00100
O21 0.04145 -0.03175 0.02611
O22 0.00415 -0.00811 0.00206
O23 -0.00118 -0.00024 0.00394
O24 0.00303 0.00261 0.00331
Na1 -0.00324 -0.00774 0.00066
K1 0.00271 -0.00700 0.00166
K2 -0.00005 0.00166 -0.00196
Ca1 -0.00173 -0.00872 -0.00094
Ca2 -0.00011 0.00564 -0.00800
Ca3 0.00082 0.00300 -0.00031
Ca4 0.00186 0.00849 0.00174
Ca5 0.00363 -0.00499 0.00109
Ca6 -0.00049 -0.00306 0.00318
Cu1 0.00025 -0.00015 0.00303
Ta1 -0.02547 -0.14037 -0.06034
Ta2 -0.00744 0.02741 -0.00324
Ta3 0.00109 -0.00719 0.00332
Ta4 -0.00423 0.00384 -0.00736
Ta5 -0.00769 0.02261 0.00552
Ta6 0.03080 -0.05469 0.02980
Tl1 0.00005 0.00147 0.00550
Tl2 -0.00029 -0.00158 0.00474

O2 moved by -0.00011 -0.00739 0.01305
O1 -0.00046 -0.00689 -0.00315
O2 -0.03686 0.10480 -0.11132
O3 -0.00042 -0.00810 0.01663
O4 0.00192 0.00490 -0.00060
O5 0.00351 0.00705 -0.01308
O6 -0.00186 -0.00472 -0.00200
O7 0.00179 0.01062 0.00102
O8 0.00138 -0.00288 -0.00103
O9 -0.00128 0.00193 0.00351
O10 -0.00188 -0.00443 -0.00062
O11 -0.00271 0.00309 0.00394
O12 0.01891 -0.00683 0.02266
O13 0.00189 -0.00069 0.00433
O14 -0.00529 0.01094 0.01117
O15 0.00052 0.01104 0.00018
O16 -0.00166 -0.00957 0.02487
O17 0.00109 0.00031 0.00214
O18 -0.00251 0.00989 0.00036
O19 -0.00433 -0.01257 -0.01163
O20 -0.00013 -0.00232 -0.00244
O21 0.03072 -0.03889 0.00009
O22 0.00153 -0.00125 -0.00014
O23 0.00013 -0.00598 0.00635
O24 0.00257 -0.00134 0.00333
Na1 -0.00148 -0.00311 0.00427
K1 0.00375 -0.00528 0.00661
K2 -0.00102 0.00233 -0.00058
Ca1 -0.00468 -0.01032 0.01478
Ca2 0.00184 0.00554 -0.00286
Ca3 -0.00065 -0.00219 -0.00050
Ca4 -0.00055 0.00272 0.00130
Ca5 -0.00089 -0.00197 0.00643
Ca6 -0.00071 0.00082 -0.00346
Cu1 -0.00083 0.00229 -0.00053
Ta1 0.00208 -0.04688 0.03650
Ta2 0.00311 0.00699 0.00099
Ta3 0.00364 0.00340 -0.01554
Ta4 -0.00467 0.01880 -0.01872
Ta5 -0.00082 -0.00412 0.00465
Ta6 -0.00492 -0.01764 0.01709
Tl1 0.00008 -0.00306 -0.00278
Tl2 0.00011 -0.00642 -0.00220

O2 moved by 0.00011 0.00739 -0.01305
O1 -0.00036 0.00830 0.00508
O2 0.03328 -0.10780 0.10979
O3 -0.00094 0.01107 -0.01783
O4 0.00115 -0.00182 0.00069
O5 -0.00590 -0.00748 0.01471
O6 -0.00058 0.00658 0.00280
O7 0.00047 -0.01138 0.00012
O8 0.00002 0.00056 -0.00601
O9 0.00020 -0.00280 -0.00516
O10 0.00082 0.00220 0.00000
O11 0.00084 -0.00077 -0.00190
O12 -0.02118 0.00669 -0.02550
O13 0.00108 0.00275 -0.00343
O14 0.00758 -0.01156 -0.01431
O15 -0.00055 -0.01630 0.00046
O16 0.00287 0.00641 -0.01989
O17 -0.00068 -0.00263 -0.00311
O18 0.00375 -0.00607 -0.00058
O19 0.00907 0.01310 0.00819
O20 0.00018 0.00171 0.00132
O21 -0.02970 0.03856 -0.00032
O22 0.00158 0.00039 0.00198
O23 0.00097 0.00345 -0.00453
O24 0.00019 0.00395 -0.00359
Na1 -0.00084 0.00317 -0.00458
K1 -0.00437 0.00421 -0.00555
K2 -0.00032 -0.00097 0.00085
Ca1 0.00558 0.00953 -0.01498
Ca2 -0.00143 -0.00502 0.00209
Ca3 0.00052 0.00033 -0.00290
Ca4 0.00125 -0.00274 0.00127
Ca5 -0.00024 0.00423 -0.00607
Ca6 0.00068 0.00165 0.00363
Cu1 0.00152 -0.00037 0.00630
Ta1 -0.00554 0.04813 -0.03119
Ta2 -0.00118 -0.00751 0.00082
Ta3 -0.00205 0.00247 0.01380
Ta4 -0.00285 -0.01492 0.01640
Ta5 -0.00463 0.00347 -0.00958
Ta6 0.01043 0.01537 -0.01464
Tl1 0.00007 0.00181 0.00138
Tl2 -0.00080 0.00004 0.00397

O3 moved by 0.01500 -0.00001 0.00001
O1 -0.00360 0.00054 0.00011
O2 -0.00329 -0.00111 0.00010
O3 -0.16754 0.02175 0.01269
O4 0.00180 0.00027 -0.00028
O5 0.00064 -0.00225 0.00435
O6 0.00210 0.00303 0.00021
O7 0.00199 0.00783 -0.00455
O8 0.00350 -0.01514 -0.00145
O9 0.03151 -0.00546 0.00241
O10 0.00044 -0.00092 -0.00069
O11 0.03116 -0.01132 -0.01592
O12 -0.00053 0.00004 -0.00112
O13 -0.00142 0.00959 -0.00097
O14 -0.00205 -0.01453 0.00611
O15 -0.00089 -0.00425 0.00107
O16 -0.00139 -0.00842 0.01413
O17 -0.00647 -0.00254 -0.00140
O18 -0.00078 0.00208 0.00030
O19 0.00145 0.00038 -0.00060
O20 -0.00113 -0.00063 -0.00162
O21 -0.00087 0.00111 0.00004
O22 0.00211 0.00007 0.00063
O23 0.00738 0.01083 -0.04373
O24 0.00963 -0.01155 0.02835
Na1 -0.00160 0.00054 -0.00064
K1 0.00542 -0.00340 -0.00531
K2 -0.00299 -0.00017 0.00020
Ca1 0.02458 0.00240 0.01467
Ca2 0.00572 -0.00142 -0.00095
Ca3 -0.00086 0.00059 0.00127
Ca4 -0.00035 0.00157 0.00392
Ca5 -0.00391 0.00257 -0.00148
Ca6 -0.00589 -0.00667 0.00160
Cu1 -0.00339 0.00189 0.00235
Ta1 0.00973 -0.00191 0.00209
Ta2 0.00215 -0.00236 -0.00020
Ta3 0.01922 0.01026 0.00659
Ta4 0.04320 0.01482 -0.01580
Ta5 -0.00113 0.00112 -0.00166
Ta6 0.00672 0.00066 -0.00479
Tl1 0.00023 0.00102 -0.00152
Tl2 -0.00065 -0.00095 0.00150

O3 moved by -0.01500 0.00001 -0.00001
O1 0.00280 0.00076 0.00173
O2 0.00331 -0.00030 -0.00001
O3 0.16390 -0.01564 -0.01264
O4 0.00128 0.00281 0.00040
O5 -0.00308 0.00176 -0.00245
O6 -0.00454 -0.00126 0.00054
O7 0.00022 -0.00860 0.00560
O8 -0.00198 0.01290 -0.00569
O9 -0.03186 0.00450 -0.00391
O10 -0.00151 -0.00135 0.00005
O11 -0.03266 0.01352 0.01771
O12 -0.00202 -0.00001 -0.00206
O13 0.00423 -0.00772 0.00169
O14 0.00426 0.01396 -0.00928
O15 0.00091 -0.00113 -0.00033
O16 0.00233 0.00510 -0.00906
O17 0.00686 0.00025 0.00045
O18 0.00225 0.00112 -0.00041
O19 0.00327 0.00008 -0.00257
O20 0.00119 0.00000 0.00047
O21 0.00129 -0.00068 0.00016
O22 0.00104 -0.00096 0.00120
O23 -0.00659 -0.01300 0.04496
O24 -0.00669 0.01443 -0.02890
Na1 -0.00039 -0.00046 -0.00002
K1 -0.00613 0.00212 0.00705
K2 0.00167 0.00152 0.00006
Ca1 -0.02395 -0.00408 -0.01291
Ca2 -0.00536 0.00189 0.00008
Ca3 0.00075 -0.00243 -0.00463
Ca4 0.00109 -0.00152 -0.00129
Ca5 0.00287 -0.00025 0.00179
Ca6 0.00485 0.00842 -0.00198
Cu1 0.00410 0.00003 0.00343
Ta1 -0.01359 0.00258 0.00270
Ta2 -0.00036 0.00212 0.00216
Ta3 -0.01553 -0.00681 -0.00973
Ta4 -0.05052 -0.01149 0.01341
Ta5 -0.00439 -0.00175 -0.00323
Ta6 -0.00321 -0.00296 0.00499
Tl1 -0.00010 -0.00215 0.00018
Tl2 -0.00003 -0.00534 0.00030

O3 moved by -0.00001 0.01500 0.00001
O1 -0.00197 0.00086 0.00930
O2 -0.00201 -0.00066 -0.01103
O3 0.01782 -0.21520 0.06664
O4 0.00154 0.00372 -0.00037
O5 0.00254 0.00004 -0.00490
O6 0.00031 -0.00114 0.00404
O7 0.00394 0.01249 -0.00588
O8 -0.01706 0.01894 -0.00128
O9 -0.01011 -0.00732 -0.00615
O10 0.00084 0.00311 0.00031
O11 -0.02090 0.02066 0.02295
O12 -0.00170 0.00110 -0.00408
O13 0.01823 0.03294 0.01498
O14 -0.01063 0.03038 -0.01356
O15 -0.00047 0.00231 0.00000
O16 0.01567 0.02500 -0.04121
O17 0.00340 0.01333 0.02166
O18 -0.00092 0.00939 0.00014
O19 0.00481 0.00244 -0.00801
O20 -0.00052 -0.00128 0.00488
O21 -0.00067 -0.00050 -0.00591
O22 0.00142 -0.00158 0.00420
O23 0.01457 -0.02959 -0.00891
O24 -0.01554 -0.01184 -0.01897
Na1 -0.00020 -0.00080 0.00184
K1 -0.00141 0.00443 0.00207
K2 -0.00022 0.00218 0.00024
Ca1 0.00550 0.01466 0.01057
Ca2 -0.00061 0.00407 0.00213
Ca3 -0.00050 -0.00298 -0.00715
Ca4 0.00065 -0.00305 -0.00387
Ca5 0.00041 -0.00127 0.00506
Ca6 -0.00295 0.01311 -0.00343
Cu1 0.00298 0.00221 0.00490
Ta1 -0.00693 -0.01298 0.02598
Ta2 -0.00109 -0.00995 -0.01708
Ta3 0.03071 0.01486 -0.03551
Ta4 -0.02061 0.10186 -0.00784
Ta5 -0.00163 -0.00468 -0.01779
Ta6 -0.00659 -0.00753 0.02090
Tl1 0.00019 -0.00946 -0.00086
Tl2 -0.00035 -0.01225 0.00099

O3 moved by 0.00001 -0.01500 -0.00001
O1 0.00117 0.00033 -0.00746
O2 0.00203 -0.00062 0.01105
O3 -0.01965 0.21104 -0.06027
O4 0.00151 -0.00062 0.00043
O5 -0.00483 -0.00033 0.00651
O6 -0.00269 0.00269 -0.00325
O7 -0.00191 -0.01317 0.00689
O8 0.01799 -0.02088 -0.00570
O9 0.00892 0.00675 0.00465
O10 -0.00190 -0.00537 -0.00089
O11 0.01904 -0.01846 -0.02086
O12 -0.00084 -0.00108 0.00082
O13 -0.01483 -0.03028 -0.01383
O14 0.01336 -0.03152 0.01058
O15 0.00050 -0.00759 0.00066
O16 -0.01419 -0.02730 0.04480
O17 -0.00296 -0.01569 -0.02282
O18 0.00237 -0.00614 -0.00021
O19 -0.00010 -0.00197 0.00482
O20 0.00057 0.00065 -0.00594
O21 0.00109 0.00091 0.00606
O22 0.00169 0.00070 -0.00235
O23 -0.01378 0.02672 0.01136
O24 0.01821 0.01397 0.01872
Na1 -0.00176 0.00087 -0.00244
K1 0.00120 -0.00579 -0.00087
K2 -0.00109 -0.00080 -0.00001
Ca1 -0.00558 -0.01663 -0.00986
Ca2 0.00092 -0.00353 -0.00303
Ca3 0.00037 0.00110 0.00377
Ca4 0.00010 0.00313 0.00638
Ca5 -0.00149 0.00345 -0.00471
Ca6 0.00242 -0.01104 0.00325
Cu1 -0.00223 -0.00021 0.00093
Ta1 0.00324 0.01351 -0.02122
Ta2 0.00279 0.00976 0.01858
Ta3 -0.02753 -0.01040 0.03254
Ta4 0.01234 -0.08924 -0.00036
Ta5 -0.00384 0.00399 0.01298
Ta6 0.00972 0.00502 -0.02008
Tl1 -0.00004 0.00820 -0.00048
Tl2 -0.00036 0.00587 0.00085

O3 moved by -0.00011 -0.00739 0.01305
O1 -0.00095 0.00734 0.00547
O2 0.00209 -0.00993 0.01768
O3 0.00224 0.15634 -0.22802
O4 0.00151 0.00134 0.00216
O5 -0.00427 -0.00588 0.01154
O6 -0.00132 0.00913 -0.00013
O7 -0.00290 -0.01145 0.00183
O8 0.01476 -0.01363 -0.01376
O9 0.00464 -0.00100 -0.00980
O10 -0.00045 -0.00215 -0.00130
O11 0.00278 -0.00211 -0.00210
O12 0.00066 -0.00351 0.00334
O13 -0.00833 -0.01067 -0.01613
O14 0.01315 -0.02393 -0.00217
O15 -0.00023 -0.00433 0.00361
O16 -0.01222 -0.02215 0.04047
O17 -0.00039 0.00080 -0.00258
O18 0.00135 -0.00298 0.00020
O19 -0.00026 -0.00315 0.00524
O20 0.00063 0.00257 0.00096
O21 0.00133 -0.00230 0.00669
O22 0.00079 0.00248 0.00207
O23 -0.04201 0.00579 0.04749
O24 0.02724 -0.00250 0.02807
Na1 -0.00150 0.00171 -0.00351
K1 -0.00284 -0.00207 0.00639
K2 -0.00076 -0.00007 -0.00198
Ca1 0.00816 -0.00429 0.01559
Ca2 -0.00037 -0.00293 -0.00940
Ca3 -0.00004 -0.00185 -0.00306
Ca4 0.00040 0.00000 0.00488
Ca5 -0.00105 0.00400 -0.00261
Ca6 0.00393 -0.00590 0.01574
Cu1 -0.00193 0.00233 0.00289
Ta1 0.00208 0.01977 -0.01344
Ta2 0.00191 -0.00246 0.00959
Ta3 -0.02190 -0.00382 0.05655
Ta4 0.00917 -0.08099 0.05431
Ta5 -0.00219 -0.00323 -0.00815
Ta6 0.00785 0.00903 -0.02750
Tl1 -0.00015 0.00487 0.00040
Tl2 -0.00065 0.00179 0.00249

O3 moved by 0.00011 0.00739 -0.01305
O1 0.00012 -0.00605 -0.00355
O2 -0.00205 0.00839 -0.01729
O3 -0.00419 -0.16412 0.23268
O4 0.00156 0.00180 -0.00206
O5 0.00197 0.00548 -0.00984
O6 -0.00107 -0.00740 0.00094
O7 0.00492 0.01080 -0.00096
O8 -0.01368 0.01148 0.00693
O9 -0.00595 0.00025 0.00807
O10 -0.00062 -0.00009 0.00068
O11 -0.00499 0.00471 0.00454
O12 -0.00318 0.00357 -0.00654
O13 0.01143 0.01267 0.01721
O14 -0.01063 0.02328 -0.00126
O15 0.00023 -0.00090 -0.00288
O16 0.01360 0.01940 -0.03664
O17 0.00086 -0.00289 0.00189
O18 0.00012 0.00624 -0.00030
O19 0.00499 0.00361 -0.00851
O20 -0.00058 -0.00323 -0.00202
O21 -0.00090 0.00268 -0.00660
O22 0.00232 -0.00339 -0.00017
O23 0.04425 -0.00862 -0.04658
O24 -0.02521 0.00501 -0.02896
Na1 -0.00046 -0.00166 0.00289
K1 0.00237 0.00081 -0.00495
K2 -0.00054 0.00147 0.00222
Ca1 -0.00745 0.00284 -0.01401
Ca2 0.00071 0.00353 0.00855
Ca3 -0.00009 -0.00005 -0.00042
Ca4 0.00034 0.00004 -0.00234
Ca5 0.00000 -0.00178 0.00303
Ca6 -0.00418 0.00821 -0.01562
Cu1 0.00270 -0.00038 0.00289
Ta1 -0.00588 -0.01900 0.01850
Ta2 -0.00014 0.00219 -0.00787
Ta3 0.02449 0.00871 -0.05880
Ta4 -0.01748 0.09581 -0.06154
Ta5 -0.00328 0.00247 0.00305
Ta6 -0.00471 -0.01151 0.02807
Tl1 0.00030 -0.00617 -0.00174
Tl2 -0.00005 -0.00821 -0.00068

O4 moved by 0.01500 -0.00001 0.00001
O1 0.00203 0.00166 -0.02125
O2 0.00040 -0.00255 -0.00054
O3 -0.00044 0.00148 -0.00048
O4 -0.27086 -0.14149 0.02464
O5 0.01034 0.00451 0.00194
O6 0.00532 -0.00510 0.00633
O7 0.00056 -0.00045 0.00055
O8 -0.00003 -0.00016 -0.00459
O9 0.00111 -0.00046 -0.00008
O10 0.00178 0.00138 -0.00307
O11 0.00647 -0.00639 -0.00665
O12 0.00428 0.00210 -0.00032
O13 0.00200 0.00081 -0.00352
O14 0.00221 -0.00046 -0.00083
O15 0.04947 -0.01830 -0.00209
O16 0.00072 -0.00113 0.00201
O17 0.00427 0.00900 0.02460
O18 0.00010 0.00376 -0.00241
O19 0.00185 0.00184 -0.00133
O20 0.03122 0.01388 -0.01374
O21 0.00080 0.00151 -0.00049
O22 -0.02246 0.00320 -0.00010
O23 0.00134 0.00020 0.00231
O24 0.00078 0.00267 0.00064
Na1 0.00160 -0.00264 -0.00080
K1 0.00303 -0.00013 -0.00247
K2 -0.00074 0.00021 -0.00055
Ca1 -0.00396 0.00155 0.00135
Ca2 0.00069 -0.00412 -0.00057
Ca3 0.02310 -0.01334 -0.00071
Ca4 0.00298 0.00016 0.00361
Ca5 -0.00047 -0.00072 -0.00041
Ca6 0.00399 0.00261 -0.00007
Cu1 0.00074 0.00033 0.00337
Ta1 -0.00119 -0.00068 0.00255
Ta2 -0.00962 -0.00103 0.01593
Ta3 -0.01341 0.00197 -0.00538
Ta4 -0.00241 -0.00044 -0.00021
Ta5 0.17107 0.13787 -0.03537
Ta6 -0.01208 0.01187 0.00398
Tl1 0.00581 -0.00117 0.01137
Tl2 -0.00241 -0.00381 0.00287

O4 moved by -0.01500 0.00001 -0.00001
O1 -0.00297 -0.00046 0.02298
O2 -0.00047 0.00118 0.00069
O3 -0.00097 0.00145 -0.00044
O4 0.26779 0.13135 -0.02117
O5 -0.01270 -0.00505 -0.00024
O6 -0.00777 0.00685 -0.00573
O7 0.00159 -0.00023 0.00040
O8 0.00143 -0.00212 -0.00248
O9 -0.00219 -0.00033 -0.00150
O10 -0.00281 -0.00360 0.00243
O11 -0.00842 0.00883 0.00888
O12 -0.00682 -0.00212 -0.00284
O13 0.00092 0.00116 0.00430
O14 0.00008 -0.00001 -0.00238
O15 -0.04864 0.01257 0.00276
O16 0.00043 -0.00188 0.00254
O17 -0.00397 -0.01130 -0.02537
O18 0.00129 -0.00047 0.00223
O19 0.00287 -0.00137 -0.00187
O20 -0.03099 -0.01431 0.01245
O21 -0.00041 -0.00113 0.00062
O22 0.02530 -0.00450 0.00206
O23 -0.00029 -0.00264 -0.00045
O24 0.00200 -0.00002 -0.00086
Na1 -0.00358 0.00275 0.00019
K1 -0.00328 -0.00125 0.00361
K2 -0.00060 0.00113 0.00080
Ca1 0.00379 -0.00341 -0.00082
Ca2 -0.00028 0.00458 -0.00027
Ca3 -0.02634 0.01346 -0.00320
Ca4 -0.00227 -0.00013 -0.00098
Ca5 -0.00062 0.00299 0.00077
Ca6 -0.00406 -0.00019 0.00026
Cu1 -0.00004 0.00162 0.00239
Ta1 -0.00253 0.00133 0.00232
Ta2 0.01148 0.00066 -0.01392
Ta3 0.01511 0.00366 0.00355
Ta4 -0.00507 0.00422 -0.00207
Ta5 -0.16763 -0.12672 0.02751
Ta6 0.01560 -0.01398 -0.00351
Tl1 -0.00573 -0.00008 -0.01250
Tl2 0.00173 -0.00251 -0.00114

O4 moved by -0.00001 0.01500 0.00001
O1 0.00307 -0.00391 -0.01858
O2 -0.00452 0.00566 0.00746
O3 -0.00196 0.00362 0.00050
O4 -0.13936 -0.29182 0.04106
O5 0.00647 0.00213 0.00458
O6 -0.00064 -0.00206 -0.00325
O7 0.00125 -0.00326 -0.00066
O8 -0.00007 0.00168 -0.00594
O9 0.00184 0.00067 0.00254
O10 0.00229 0.00372 -0.00473
O11 -0.00136 0.00038 0.00509
O12 0.00342 0.00267 -0.00183
O13 -0.00001 0.00015 -0.00679
O14 0.00020 -0.00169 0.00215
O15 -0.00016 -0.02268 0.00188
O16 -0.00228 0.00586 -0.00356
O17 0.00977 0.00770 0.02479
O18 -0.00267 0.00858 -0.00586
O19 0.00255 0.00642 -0.00229
O20 0.01925 0.02071 -0.01777
O21 0.00032 0.00555 -0.00023
O22 -0.00130 0.05048 -0.01527
O23 0.00015 0.00314 0.00269
O24 0.00127 0.00601 0.00210
Na1 0.00212 0.02642 0.00392
K1 0.00008 0.00261 -0.00289
K2 0.00020 -0.00327 -0.00097
Ca1 -0.00109 0.00416 -0.00091
Ca2 -0.00199 -0.01046 -0.00182
Ca3 -0.02349 0.02977 -0.00817
Ca4 0.00122 -0.00216 0.01256
Ca5 -0.00120 -0.00152 -0.00097
Ca6 0.00181 0.00005 -0.00583
Cu1 0.00097 -0.00031 0.00365
Ta1 -0.00032 -0.00932 0.00044
Ta2 -0.00226 -0.00667 0.02416
Ta3 -0.00651 -0.00251 -0.01357
Ta4 -0.00115 -0.00762 0.00393
Ta5 0.13212 0.17176 -0.03550
Ta6 -0.00041 -0.00160 -0.00018
Tl1 0.00353 0.00307 0.01065
Tl2 -0.00121 -0.00210 0.00345

O4 moved by 0.00001 -0.01500 -0.00001
O1 -0.00397 0.00508 0.02037
O2 0.00457 -0.00708 -0.00740
O3 0.00059 -0.00072 -0.00141
O4 0.13326 0.29000 -0.03712
O5 -0.00882 -0.00250 -0.00281
O6 -0.00173 0.00371 0.00407
O7 0.00089 0.00264 0.00161
O8 0.00148 -0.00399 -0.00113
O9 -0.00291 -0.00147 -0.00414
O10 -0.00336 -0.00599 0.00409
O11 -0.00047 0.00190 -0.00309
O12 -0.00602 -0.00264 -0.00138
O13 0.00296 0.00184 0.00764
O14 0.00214 0.00125 -0.00541
O15 -0.00002 0.01737 -0.00114
O16 0.00358 -0.00899 0.00816
O17 -0.00929 -0.00996 -0.02557
O18 0.00415 -0.00536 0.00572
O19 0.00218 -0.00594 -0.00096
O20 -0.01906 -0.02107 0.01655
O21 0.00012 -0.00511 0.00038
O22 0.00425 -0.05000 0.01663
O23 0.00093 -0.00565 -0.00081
O24 0.00152 -0.00336 -0.00230
Na1 -0.00445 -0.02943 -0.00511
K1 -0.00029 -0.00401 0.00403
K2 -0.00150 0.00463 0.00121
Ca1 0.00087 -0.00605 0.00138
Ca2 0.00229 0.01092 0.00095
Ca3 0.02211 -0.03133 0.00460
Ca4 -0.00046 0.00227 -0.00988
Ca5 0.00015 0.00377 0.00134
Ca6 -0.00183 0.00239 0.00602
Cu1 -0.00026 0.00224 0.00211
Ta1 -0.00350 0.01000 0.00448
Ta2 0.00395 0.00648 -0.02230
Ta3 0.00806 0.00824 0.01184
Ta4 -0.00638 0.01148 -0.00631
Ta5 -0.12657 -0.16600 0.02812
Ta6 0.00369 -0.00095 0.00067
Tl1 -0.00340 -0.00437 -0.01207
Tl2 0.00051 -0.00426 -0.00163

O4 moved by -0.00011 -0.00739 0.01305
O1 -0.01262 -0.00591 0.02198
O2 -0.00068 0.00274 -0.00053
O3 -0.00035 0.00003 0.00098
O4 0.08848 0.17815 -0.07327
O5 0.00070 0.00279 -0.00202
O6 0.00134 -0.00034 0.00519
O7 0.00195 0.00488 0.00594
O8 0.00189 -0.00949 -0.00050
O9 -0.00047 0.00031 -0.00040
O10 -0.00458 -0.00700 0.00536
O11 -0.00334 0.00436 -0.00196
O12 -0.00659 -0.00118 -0.00557
O13 0.00344 0.00076 0.00858
O14 0.00167 0.00174 -0.00160
O15 -0.00495 0.01206 -0.00701
O16 0.00427 -0.00660 0.00226
O17 0.00255 0.00001 -0.02157
O18 0.00587 -0.00398 0.00949
O19 0.00179 -0.00288 0.00011
O20 -0.01472 -0.01718 0.01367
O21 0.00058 -0.00116 0.00035
O22 0.00414 -0.04175 0.00314
O23 0.00096 -0.00379 -0.00047
O24 0.00210 -0.00286 -0.00290
Na1 -0.00222 -0.01035 0.00084
K1 -0.00179 -0.00414 -0.00367
K2 -0.00146 0.00351 0.00153
Ca1 0.00154 -0.00497 -0.00229
Ca2 0.00210 0.00796 0.00159
Ca3 0.01295 -0.01930 0.01121
Ca4 0.00016 0.00590 -0.01222
Ca5 0.00027 0.00123 -0.00127
Ca6 -0.00105 -0.00121 0.00228
Cu1 0.00025 0.00178 0.00329
Ta1 -0.00451 -0.00068 -0.00464
Ta2 0.00294 0.01329 -0.02211
Ta3 0.00468 0.00315 0.00363
Ta4 -0.00848 0.01129 -0.00387
Ta5 -0.08071 -0.09852 0.05522
Ta6 0.00244 -0.00727 0.01085
Tl1 -0.00103 -0.00283 0.00130
Tl2 0.00047 -0.00255 -0.00093

O4 moved by 0.00011 0.00739 -0.01305
O1 0.01203 0.00735 -0.02018
O2 0.00068 -0.00407 0.00072
O3 -0.00101 0.00286 -0.00190
O4 -0.08997 -0.17877 0.07166
O5 -0.00301 -0.00315 0.00383
O6 -0.00374 0.00202 -0.00433
O7 0.00021 -0.00544 -0.00491
O8 -0.00047 0.00705 -0.00657
O9 -0.00064 -0.00112 -0.00122
O10 0.00349 0.00472 -0.00594
O11 0.00147 -0.00203 0.00393
O12 0.00401 0.00123 0.00230
O13 -0.00046 0.00121 -0.00768
O14 0.00068 -0.00215 -0.00164
O15 0.00465 -0.01727 0.00773
O16 -0.00298 0.00351 0.00222
O17 -0.00226 -0.00237 0.02056
O18 -0.00432 0.00719 -0.00944
O19 0.00291 0.00336 -0.00329
O20 0.01461 0.01642 -0.01468
O21 -0.00013 0.00160 -0.00018
O22 -0.00107 0.04138 -0.00107
O23 0.00012 0.00126 0.00231
O24 0.00070 0.00547 0.00266
Na1 0.00022 0.01019 -0.00164
K1 0.00159 0.00277 0.00475
K2 0.00015 -0.00213 -0.00128
Ca1 -0.00177 0.00309 0.00274
Ca2 -0.00176 -0.00741 -0.00243
Ca3 -0.01362 0.01756 -0.01440
Ca4 0.00063 -0.00580 0.01471
Ca5 -0.00131 0.00100 0.00159
Ca6 0.00102 0.00363 -0.00203
Cu1 0.00045 0.00014 0.00252
Ta1 0.00068 0.00125 0.00936
Ta2 -0.00128 -0.01346 0.02363
Ta3 -0.00305 0.00259 -0.00526
Ta4 0.00088 -0.00734 0.00161
Ta5 0.08058 0.10136 -0.05944
Ta6 0.00088 0.00462 -0.01031
Tl1 0.00138 0.00144 -0.00176
Tl2 -0.00120 -0.00379 0.00278

O5 moved by 0.01500 -0.00001 0.00001
O1 0.00242 0.00000 0.00181
O2 0.03370 0.00750 0.01033
O3 0.00120 0.00513 -0.00193
O4 0.01308 0.00924 0.00665
O5 -0.23460 -0.04122 0.11469
O6 -0.00588 0.00602 -0.00149
O7 0.00722 -0.00293 -0.00033
O8 0.00225 -0.00054 -0.00696
O9 -0.00597 0.00000 -0.00807
O10 -0.00200 -0.00467 -0.00088
O11 -0.00128 0.00066 0.00106
O12 -0.02111 -0.00077 -0.00070
O13 0.00023 -0.00053 -0.00287
O14 -0.00055 0.00019 -0.00172
O15 0.01371 -0.02877 -0.01432
O16 0.02732 0.01040 -0.02963
O17 0.00048 -0.00229 -0.00106
O18 0.00153 0.00295 -0.00039
O19 0.01608 -0.00484 -0.00409
O20 0.00010 0.00075 0.00022
O21 0.00860 0.02409 0.00529
O22 0.00344 -0.00031 0.00136
O23 -0.00106 0.00233 -0.00076
O24 0.00317 0.00391 -0.00031
Na1 -0.00553 0.00201 -0.00557
K1 0.00412 0.00272 -0.00269
K2 0.00042 0.00143 -0.00089
Ca1 0.02538 -0.01236 0.01244
Ca2 -0.00212 -0.00195 -0.00129
Ca3 0.00554 -0.00840 -0.00715
Ca4 -0.00065 -0.00090 0.00225
Ca5 0.00972 0.01022 0.00297
Ca6 -0.00135 0.00078 0.00263
Cu1 -0.00029 0.00055 0.00269
Ta1 -0.01937 -0.01006 -0.00512
Ta2 0.00540 -0.00153 0.00270
Ta3 0.00597 0.00271 0.00350
Ta4 -0.00520 -0.00940 0.01074
Ta5 -0.01804 0.00396 -0.00410
Ta6 0.13447 0.03372 -0.08189
Tl1 -0.00094 0.00200 -0.00040
Tl2 0.00035 -0.00180 0.00326

O5 moved by -0.01500 0.00001 -0.00001
O1 -0.00318 0.00132 0.00006
O2 -0.03431 -0.00911 -0.01045
O3 -0.00253 -0.00224 0.00102
O4 -0.00996 -0.00608 -0.00648
O5 0.23894 0.04319 -0.12101
O6 0.00346 -0.00443 0.00229
O7 -0.00512 0.00226 0.00126
O8 -0.00084 -0.00180 -0.00010
O9 0.00487 -0.00080 0.00658
O10 0.00096 0.00247 0.00025
O11 -0.00061 0.00168 0.00100
O12 0.01877 0.00094 -0.00280
O13 0.00274 0.00253 0.00373
O14 0.00296 -0.00064 -0.00151
O15 -0.01360 0.02368 0.01519
O16 -0.02658 -0.01353 0.03450
O17 -0.00004 0.00000 0.00012
O18 -0.00003 0.00022 0.00028
O19 -0.01136 0.00518 0.00088
O20 -0.00002 -0.00139 -0.00134
O21 -0.00802 -0.02390 -0.00520
O22 -0.00033 -0.00058 0.00050
O23 0.00216 -0.00484 0.00262
O24 -0.00039 -0.00129 0.00009
Na1 0.00418 -0.00210 0.00532
K1 -0.00383 -0.00374 0.00351
K2 -0.00173 -0.00007 0.00114
Ca1 -0.02634 0.01136 -0.01292
Ca2 0.00247 0.00247 0.00044
Ca3 -0.00559 0.00668 0.00384
Ca4 0.00143 0.00095 0.00034
Ca5 -0.01066 -0.00795 -0.00263
Ca6 0.00133 0.00163 -0.00242
Cu1 0.00104 0.00138 0.00309
Ta1 0.01544 0.01097 0.01014
Ta2 -0.00377 0.00130 -0.00089
Ta3 -0.00444 0.00299 -0.00531
Ta4 -0.00236 0.01333 -0.01312
Ta5 0.01251 -0.00466 -0.00082
Ta6 -0.13771 -0.03964 0.09124
Tl1 0.00109 -0.00321 -0.00097
Tl2 -0.00105 -0.00454 -0.00146

O5 moved by -0.00001 0.01500 0.00001
O1 -0.00132 0.00507 0.00102
O2 0.00265 -0.01045 0.00293
O3 -0.00271 0.00166 -0.00694
O4 0.00632 0.00384 0.00483
O5 -0.04277 -0.14033 0.05178
O6 -0.00568 0.02110 -0.00578
O7 -0.00092 -0.00194 0.00500
O8 0.00062 -0.00058 -0.00581
O9 -0.00060 -0.00489 -0.00552
O10 0.00305 0.01138 -0.00112
O11 -0.00152 0.00189 0.00350
O12 -0.00575 -0.00351 -0.02137
O13 0.00006 0.00231 -0.00379
O14 0.00230 -0.00369 0.00495
O15 -0.02246 0.00221 0.02046
O16 0.00800 0.00784 -0.01071
O17 0.00064 0.00102 0.00331
O18 -0.00143 0.00932 0.00145
O19 -0.00355 0.00400 -0.00011
O20 -0.00043 0.00449 -0.00058
O21 0.02942 0.02439 -0.00429
O22 0.00060 0.00462 0.00123
O23 0.00082 0.00055 -0.00130
O24 0.00110 0.00250 -0.00237
Na1 -0.00126 0.00665 -0.00062
K1 0.00262 0.00516 -0.00148
K2 -0.00003 -0.00297 0.00188
Ca1 -0.00581 0.01701 -0.00499
Ca2 -0.00128 -0.00536 0.00229
Ca3 -0.00185 -0.01588 -0.01320
Ca4 -0.00069 -0.00440 0.00264
Ca5 -0.00082 0.03050 0.01220
Ca6 -0.00005 0.00220 -0.00067
Cu1 0.00182 -0.00010 0.00422
Ta1 -0.00534 0.00275 -0.01002
Ta2 0.00651 -0.01963 0.00661
Ta3 0.00189 0.00624 -0.00275
Ta4 -0.00256 -0.00416 0.00869
Ta5 0.00125 -0.01207 -0.00418
Ta6 0.03966 0.05291 -0.02800
Tl1 0.00013 0.00045 -0.00333
Tl2 -0.00068 -0.00212 -0.00003

O5 moved by 0.00001 -0.01500 -0.00001
O1 0.00049 -0.00379 0.00089
O2 -0.00237 0.00914 -0.00270
O3 0.00129 0.00130 0.00593
O4 -0.00321 -0.00079 -0.00468
O5 0.04117 0.14081 -0.04769
O6 0.00321 -0.01902 0.00640
O7 0.00314 0.00132 -0.00406
O8 0.00080 -0.00178 -0.00130
O9 -0.00046 0.00408 0.00402
O10 -0.00414 -0.01370 0.00047
O11 -0.00038 0.00047 -0.00140
O12 0.00313 0.00373 0.01802
O13 0.00285 -0.00035 0.00451
O14 0.00000 0.00328 -0.00825
O15 0.02227 -0.00765 -0.01952
O16 -0.00642 -0.01073 0.01472
O17 -0.00021 -0.00332 -0.00425
O18 0.00287 -0.00604 -0.00158
O19 0.00836 -0.00354 -0.00308
O20 0.00046 -0.00511 -0.00050
O21 -0.02969 -0.02446 0.00460
O22 0.00254 -0.00551 0.00064
O23 0.00024 -0.00297 0.00315
O24 0.00170 0.00019 0.00215
Na1 -0.00065 -0.00658 -0.00001
K1 -0.00266 -0.00647 0.00260
K2 -0.00129 0.00433 -0.00167
Ca1 0.00498 -0.01838 0.00482
Ca2 0.00165 0.00584 -0.00319
Ca3 0.00172 0.01396 0.00965
Ca4 0.00140 0.00446 -0.00001
Ca5 0.00016 -0.03044 -0.01370
Ca6 0.00002 0.00019 0.00088
Cu1 -0.00110 0.00204 0.00158
Ta1 0.00156 -0.00228 0.01489
Ta2 -0.00461 0.01929 -0.00471
Ta3 -0.00030 -0.00062 0.00101
Ta4 -0.00497 0.00780 -0.01075
Ta5 -0.00676 0.01148 -0.00080
Ta6 -0.03683 -0.05441 0.02906
Tl1 0.00001 -0.00159 0.00200
Tl2 -0.00002 -0.00417 0.00189

O5 moved by -0.00011 -0.00739 0.01305
O1 0.00138 -0.00428 -0.00462
O2 -0.00034 0.00684 -0.01374
O3 0.00321 -0.00365 0.01059
O4 0.00000 0.00352 -0.00347
O5 0.12913 0.11332 -0.22629
O6 0.00217 -0.01758 0.00247
O7 -0.00418 0.00352 -0.00020
O8 0.00175 -0.00335 0.00084
O9 0.00455 0.00207 0.02546
O10 -0.00007 -0.00130 0.00179
O11 -0.00208 0.00461 0.00354
O12 0.01076 -0.01397 0.05080
O13 0.00337 -0.00089 0.00834
O14 0.00495 0.00466 -0.00084
O15 -0.00694 0.02063 -0.00332
O16 -0.02147 -0.01795 0.04028
O17 0.00186 0.00123 0.00214
O18 0.00193 -0.00201 -0.00094
O19 0.00187 0.00063 -0.00611
O20 0.00097 -0.00219 -0.00312
O21 -0.01813 -0.02357 -0.01450
O22 0.00038 -0.00117 -0.00060
O23 0.00260 -0.00908 0.00587
O24 0.00180 -0.00317 0.00254
Na1 -0.00045 -0.00382 0.00769
K1 -0.00223 -0.00439 0.00547
K2 -0.00148 0.00437 0.00021
Ca1 0.00241 -0.01073 0.01331
Ca2 0.00184 0.00490 -0.00091
Ca3 -0.00124 0.00134 0.00720
Ca4 0.00206 0.00282 -0.00059
Ca5 -0.00287 -0.01061 0.00806
Ca6 0.00247 0.00067 -0.00371
Cu1 -0.00416 0.00406 -0.00110
Ta1 0.00477 -0.00601 0.01707
Ta2 -0.00731 0.01305 -0.00268
Ta3 -0.01069 -0.00241 -0.01845
Ta4 -0.00640 0.02187 -0.02053
Ta5 0.00261 -0.00634 0.00450
Ta6 -0.09920 -0.05294 0.11471
Tl1 0.00023 -0.00451 -0.00216
Tl2 0.00012 -0.00817 -0.00497

O5 moved by 0.00011 0.00739 -0.01305
O1 -0.00223 0.00564 0.00663
O2 0.00055 -0.00822 0.01384
O3 -0.00463 0.00651 -0.01159
O4 0.00297 -0.00051 0.00352
O5 -0.12138 -0.11292 0.22228
O6 -0.00456 0.01944 -0.00166
O7 0.00627 -0.00417 0.00123
O8 -0.00032 0.00101 -0.00789
O9 -0.00564 -0.00291 -0.02742
O10 -0.00095 -0.00084 -0.00242
O11 0.00022 -0.00231 -0.00154
O12 -0.01289 0.01364 -0.05259
O13 -0.00041 0.00294 -0.00746
O14 -0.00263 -0.00516 -0.00232
O15 0.00728 -0.02603 0.00375
O16 0.02262 0.01474 -0.03540
O17 -0.00146 -0.00359 -0.00317
O18 -0.00049 0.00531 0.00085
O19 0.00273 -0.00009 0.00292
O20 -0.00092 0.00155 0.00203
O21 0.01858 0.02387 0.01433
O22 0.00275 0.00027 0.00246
O23 -0.00154 0.00657 -0.00405
O24 0.00098 0.00579 -0.00281
Na1 -0.00114 0.00381 -0.00809
K1 0.00254 0.00332 -0.00456
K2 0.00015 -0.00302 0.00008
Ca1 -0.00414 0.01014 -0.01414
Ca2 -0.00146 -0.00440 0.00011
Ca3 0.00112 -0.00298 -0.01052
Ca4 -0.00131 -0.00280 0.00316
Ca5 0.00183 0.01282 -0.00779
Ca6 -0.00252 0.00178 0.00391
Cu1 0.00476 -0.00209 0.00684
Ta1 -0.00843 0.00664 -0.01232
Ta2 0.00905 -0.01348 0.00444
Ta3 0.01237 0.00827 0.01681
Ta4 -0.00111 -0.01804 0.01831
Ta5 -0.00811 0.00585 -0.00950
Ta6 0.09237 0.04862 -0.10783
Tl1 -0.00009 0.00328 0.00083
Tl2 -0.00081 0.00176 0.00675

O6 moved by 0.01500 -0.00001 0.00001
O1 0.03032 0.00385 -0.00678
O2 0.00161 -0.00307 -0.00200
O3 0.00265 0.00295 0.00028
O4 0.00805 0.00209 0.00337
O5 -0.00585 -0.00462 0.00217
O6 -0.22545 0.10300 -0.02223
O7 0.00273 -0.00262 0.00183
O8 0.01089 -0.00167 -0.01422
O9 -0.00410 -0.00209 -0.00187
O10 -0.02312 -0.00373 0.00088
O11 -0.00274 0.00359 0.00477
O12 -0.00169 -0.00027 -0.00118
O13 0.01789 0.00320 0.03169
O14 0.00011 -0.00207 0.00056
O15 -0.00027 -0.00330 -0.00120
O16 0.00077 -0.00189 0.00383
O17 0.00181 -0.00125 -0.00046
O18 0.03902 -0.02778 0.00382
O19 0.00454 -0.00085 -0.00326
O20 0.01399 -0.01045 -0.02714
O21 -0.00091 -0.00248 -0.00123
O22 0.01879 0.00128 0.01049
O23 0.00084 -0.00077 -0.00026
O24 0.00381 0.00177 -0.00017
Na1 -0.00142 0.00126 -0.00078
K1 0.00464 -0.00604 -0.00127
K2 0.00055 -0.00036 -0.00015
Ca1 0.02260 0.01064 0.00551
Ca2 -0.00282 0.00026 0.00152
Ca3 0.01131 -0.00288 -0.00986
Ca4 -0.00552 -0.00523 0.00315
Ca5 -0.00001 0.00387 0.00049
Ca6 -0.00079 0.00176 0.00023
Cu1 0.00133 0.00117 0.00429
Ta1 -0.00277 0.01354 0.00439
Ta2 0.11296 -0.06791 0.01651
Ta3 0.00415 0.00230 -0.00149
Ta4 -0.01904 -0.00231 -0.00625
Ta5 -0.02426 -0.00177 0.00718
Ta6 0.00531 0.00154 -0.00132
Tl1 -0.00065 -0.00092 -0.00254
Tl2 0.00068 -0.00171 -0.00129

O6 moved by -0.01500 0.00001 -0.00001
O1 -0.03153 -0.00265 0.00885
O2 -0.00154 0.00168 0.00213
O3 -0.00398 -0.00006 -0.00119
O4 -0.00505 0.00099 -0.00322
O5 0.00351 0.00431 -0.00044
O6 0.22924 -0.10950 0.02576
O7 -0.00060 0.00199 -0.00088
O8 -0.00942 -0.00071 0.00702
O9 0.00301 0.00135 0.00030
O10 0.02230 0.00107 -0.00143
O11 0.00089 -0.00131 -0.00281
O12 -0.00086 0.00031 -0.00202
O13 -0.01491 -0.00122 -0.03119
O14 0.00225 0.00164 -0.00383
O15 0.00039 -0.00201 0.00190
O16 0.00047 -0.00112 0.00067
O17 -0.00135 -0.00104 -0.00046
O18 -0.03798 0.03134 -0.00395
O19 0.00016 0.00136 0.00008
O20 -0.01377 0.00992 0.02634
O21 0.00138 0.00292 0.00141
O22 -0.01562 -0.00212 -0.00845
O23 0.00025 -0.00173 0.00212
O24 -0.00102 0.00087 -0.00006
Na1 -0.00055 -0.00118 0.00014
K1 -0.00436 0.00415 0.00234
K2 -0.00185 0.00174 0.00041
Ca1 -0.02365 -0.01371 -0.00542
Ca2 0.00316 0.00024 -0.00239
Ca3 -0.01132 0.00102 0.00645
Ca4 0.00759 0.00630 -0.00081
Ca5 -0.00102 -0.00162 -0.00014
Ca6 0.00079 0.00065 -0.00002
Cu1 -0.00060 0.00077 0.00150
Ta1 -0.00105 -0.01301 0.00046
Ta2 -0.11809 0.07651 -0.01671
Ta3 -0.00264 0.00341 -0.00025
Ta4 0.01143 0.00619 0.00401
Ta5 0.01861 0.00119 -0.01234
Ta6 -0.00206 -0.00402 0.00180
Tl1 0.00079 -0.00028 0.00122
Tl2 -0.00139 -0.00463 0.00310

O6 moved by -0.00001 0.01500 0.00001
O1 -0.00083 -0.01341 0.00152
O2 0.00373 0.01060 0.00005
O3 0.00143 -0.00044 0.00791
O4 -0.00448 -0.00132 -0.00300
O5 0.00405 0.01973 -0.00888
O6 0.10913 -0.23828 0.02333
O7 0.00026 0.00353 -0.00114
O8 -0.00126 -0.00475 -0.00381
O9 0.00197 0.00763 0.00832
O10 0.00445 0.05131 -0.01987
O11 0.00004 0.00039 -0.00065
O12 -0.00283 0.00077 -0.00562
O13 -0.00461 -0.01438 -0.01631
O14 0.00263 0.00580 -0.00474
O15 0.00508 -0.00297 -0.00479
O16 0.00209 -0.00038 -0.00072
O17 0.00109 -0.00092 0.00261
O18 -0.02212 0.04007 -0.00250
O19 0.00264 0.00520 -0.00009
O20 -0.02073 -0.00130 0.02647
O21 0.00196 0.00808 0.00321
O22 0.00283 -0.00512 0.00486
O23 0.00079 -0.00290 0.00390
O24 0.00110 0.00030 0.00153
Na1 -0.00018 -0.00141 0.00087
K1 -0.00286 0.00672 0.00199
K2 -0.00115 -0.00076 -0.00247
Ca1 0.00136 0.01348 0.00032
Ca2 0.00149 -0.00267 -0.00435
Ca3 -0.00201 0.01147 0.00226
Ca4 0.00135 0.02269 -0.00125
Ca5 -0.00043 -0.01160 -0.00195
Ca6 0.00136 -0.00057 -0.00199
Cu1 0.00028 0.00122 0.00264
Ta1 -0.00415 -0.02445 -0.00159
Ta2 -0.07443 0.11140 -0.01649
Ta3 -0.00576 -0.00352 -0.00858
Ta4 0.00070 0.01114 -0.00030
Ta5 0.00285 0.01761 -0.00506
Ta6 -0.00718 -0.01348 0.01302
Tl1 0.00019 -0.00072 0.00265
Tl2 0.00014 -0.00382 0.00868

O6 moved by 0.00001 -0.01500 -0.00001
O1 0.00011 0.01472 0.00037
O2 -0.00374 -0.01207 0.00012
O3 -0.00285 0.00340 -0.00895
O4 0.00748 0.00446 0.00309
O5 -0.00645 -0.02042 0.01084
O6 -0.10351 0.23517 -0.01972
O7 0.00189 -0.00417 0.00208
O8 0.00261 0.00241 -0.00315
O9 -0.00305 -0.00849 -0.01004
O10 -0.00536 -0.05219 0.01868
O11 -0.00188 0.00188 0.00259
O12 0.00033 -0.00075 0.00247
O13 0.00785 0.01620 0.01735
O14 -0.00031 -0.00623 0.00143
O15 -0.00508 -0.00226 0.00554
O16 -0.00090 -0.00268 0.00532
O17 -0.00069 -0.00140 -0.00364
O18 0.02349 -0.03650 0.00241
O19 0.00207 -0.00477 -0.00308
O20 0.02080 0.00043 -0.02737
O21 -0.00156 -0.00770 -0.00302
O22 0.00017 0.00421 -0.00307
O23 0.00026 0.00044 -0.00206
O24 0.00170 0.00235 -0.00176
Na1 -0.00180 0.00148 -0.00153
K1 0.00315 -0.00851 -0.00091
K2 -0.00018 0.00216 0.00271
Ca1 -0.00289 -0.01684 -0.00030
Ca2 -0.00112 0.00322 0.00349
Ca3 0.00190 -0.01334 -0.00566
Ca4 0.00038 -0.02197 0.00362
Ca5 -0.00066 0.01383 0.00230
Ca6 -0.00140 0.00298 0.00224
Cu1 0.00042 0.00072 0.00311
Ta1 0.00040 0.02521 0.00646
Ta2 0.06771 -0.10657 0.01646
Ta3 0.00738 0.00927 0.00704
Ta4 -0.00827 -0.00744 -0.00207
Ta5 -0.00822 -0.01837 0.00024
Ta6 0.01061 0.01110 -0.01281
Tl1 -0.00005 -0.00046 -0.00398
Tl2 -0.00082 -0.00249 -0.00680

O6 moved by -0.00011 -0.00739 0.01305
O1 -0.00047 0.00821 -0.00666
O2 -0.00219 -0.00649 -0.00247
O3 -0.00191 0.00557 -0.00333
O4 0.00977 -0.00021 0.00453
O5 -0.00539 -0.01544 0.00477
O6 -0.07148 0.13414 -0.14141
O7 0.00140 -0.00247 0.00142
O8 -0.00032 0.00014 0.00079
O9 -0.00015 0.00069 -0.00107
O10 -0.00388 -0.04156 0.00443
O11 -0.00576 0.00826 0.01373
O12 0.00050 -0.00114 0.00246
O13 0.02685 0.00412 0.03117
O14 0.00047 -0.00375 0.00101
O15 -0.00621 -0.01042 0.00504
O16 -0.00121 -0.00408 0.00806
O17 0.00049 -0.00029 0.00283
O18 0.01845 -0.02529 0.00471
O19 0.00240 -0.00188 -0.00373
O20 -0.01236 0.01661 -0.00857
O21 -0.00152 -0.00457 -0.00315
O22 0.00874 0.00529 0.00091
O23 -0.00077 0.00285 0.00183
O24 0.00363 0.00430 0.00218
Na1 -0.00173 0.00187 -0.00112
K1 -0.00086 -0.00225 0.00347
K2 -0.00067 -0.00097 0.00068
Ca1 0.00348 -0.00464 0.01111
Ca2 0.00018 -0.00209 0.00061
Ca3 0.00369 -0.01265 0.03961
Ca4 0.00107 -0.01367 0.01468
Ca5 -0.00062 0.00926 0.00231
Ca6 -0.00128 0.00038 -0.00131
Cu1 0.00041 0.00104 0.00098
Ta1 -0.00058 0.01554 0.00697
Ta2 0.04127 -0.06228 0.04591
Ta3 0.00578 -0.00161 -0.00610
Ta4 -0.01219 -0.01213 -0.01442
Ta5 -0.00535 -0.00451 -0.00191
Ta6 0.00887 0.01369 -0.00851
Tl1 -0.00018 0.00191 -0.00569
Tl2 -0.00039 0.00053 -0.00674

O6 moved by 0.00011 0.00739 -0.01305
O1 -0.00017 -0.00688 0.00843
O2 0.00220 0.00508 0.00252
O3 0.00053 -0.00264 0.00247
O4 -0.00652 0.00331 -0.00443
O5 0.00300 0.01488 -0.00302
O6 0.07131 -0.13504 0.13737
O7 0.00077 0.00183 -0.00043
O8 0.00173 -0.00250 -0.00783
O9 -0.00092 -0.00142 -0.00045
O10 0.00283 0.03995 -0.00490
O11 0.00377 -0.00573 -0.01142
O12 -0.00304 0.00117 -0.00565
O13 -0.02430 -0.00219 -0.03064
O14 0.00183 0.00329 -0.00423
O15 0.00608 0.00500 -0.00428
O16 0.00241 0.00102 -0.00351
O17 -0.00008 -0.00200 -0.00382
O18 -0.01681 0.02835 -0.00498
O19 0.00233 0.00232 0.00051
O20 0.01260 -0.01724 0.00722
O21 0.00191 0.00494 0.00329
O22 -0.00559 -0.00613 0.00083
O23 0.00183 -0.00533 0.00001
O24 -0.00085 -0.00166 -0.00241
Na1 -0.00026 -0.00178 0.00049
K1 0.00066 0.00089 -0.00225
K2 -0.00065 0.00233 -0.00042
Ca1 -0.00369 0.00266 -0.01060
Ca2 0.00017 0.00262 -0.00143
Ca3 -0.00335 0.01042 -0.03881
Ca4 0.00021 0.01404 -0.01210
Ca5 -0.00045 -0.00700 -0.00195
Ca6 0.00121 0.00200 0.00148
Cu1 0.00029 0.00090 0.00479
Ta1 -0.00318 -0.01472 -0.00210
Ta2 -0.04285 0.06429 -0.04310
Ta3 -0.00407 0.00720 0.00424
Ta4 0.00470 0.01602 0.01211
Ta5 -0.00020 0.00361 -0.00278
Ta6 -0.00548 -0.01594 0.00897
Tl1 0.00032 -0.00309 0.00429
Tl2 -0.00030 -0.00685 0.00851

O7 moved by 0.01500 -0.00001 0.00001
O1 -0.00029 0.00070 0.00105
O2 0.00461 0.01978 0.01240
O3 0.00012 0.00433 -0.00327
O4 0.00102 0.00171 0.00119
O5 0.00498 -0.00217 -0.00616
O6 0.00047 0.00002 0.00030
O7 -0.26119 0.04453 -0.12974
O8 0.00042 -0.00130 -0.00393
O9 0.01832 -0.00645 0.00556
O10 0.00643 0.00769 -0.00304
O11 0.00570 -0.00083 0.00375
O12 0.00147 0.00055 0.00223
O13 0.00211 0.00006 -0.00096
O14 0.05262 0.00736 -0.01529
O15 0.00058 0.00040 0.00184
O16 -0.00046 -0.00072 0.00560
O17 0.00007 0.00014 0.00078
O18 0.00587 -0.02238 -0.00234
O19 -0.02296 -0.00271 0.00349
O20 0.00089 -0.00187 0.00025
O21 0.02991 0.00448 0.01838
O22 0.00108 -0.00138 0.00192
O23 0.00132 -0.00176 0.00239
O24 -0.00042 -0.00321 0.00183
Na1 0.00019 -0.00069 -0.00080
K1 0.00332 0.00139 0.00275
K2 -0.00072 0.00148 -0.00040
Ca1 -0.00436 -0.00283 0.00292
Ca2 0.00057 0.00254 -0.00484
Ca3 -0.00030 -0.00121 -0.00314
Ca4 0.00403 -0.00046 0.00310
Ca5 0.02202 0.00473 -0.01047
Ca6 0.00599 0.00785 -0.00586
Cu1 0.00000 0.00111 0.00237
Ta1 0.15861 -0.03679 0.12756
Ta2 -0.01262 0.00513 0.00216
Ta3 -0.01707 -0.00869 0.00617
Ta4 -0.00206 0.00337 -0.00015
Ta5 -0.00157 -0.00102 -0.00548
Ta6 -0.00884 -0.01243 -0.00991
Tl1 0.00272 -0.00564 -0.00425
Tl2 -0.00262 -0.00480 0.00007

O7 moved by -0.01500 0.00001 -0.00001
O1 -0.00054 0.00059 0.00085
O2 -0.00469 -0.02099 -0.01228
O3 -0.00164 -0.00150 0.00239
O4 0.00205 0.00135 -0.00102
O5 -0.00737 0.00187 0.00804
O6 -0.00287 0.00166 0.00047
O7 0.25768 -0.04189 0.11825
O8 0.00099 -0.00104 -0.00315
O9 -0.01944 0.00587 -0.00725
O10 -0.00754 -0.01012 0.00241
O11 -0.00754 0.00320 -0.00176
O12 -0.00397 -0.00053 -0.00537
O13 0.00081 0.00188 0.00175
O14 -0.04937 -0.00765 0.01166
O15 -0.00059 -0.00568 -0.00110
O16 0.00160 -0.00229 -0.00097
O17 0.00027 -0.00245 -0.00170
O18 -0.00447 0.02543 0.00216
O19 0.02733 0.00329 -0.00707
O20 -0.00085 0.00123 -0.00134
O21 -0.02932 -0.00401 -0.01796
O22 0.00204 0.00049 -0.00006
O23 -0.00031 -0.00067 -0.00054
O24 0.00317 0.00577 -0.00203
Na1 -0.00218 0.00076 0.00015
K1 -0.00357 -0.00268 -0.00149
K2 -0.00062 -0.00010 0.00062
Ca1 0.00419 0.00090 -0.00240
Ca2 -0.00016 -0.00202 0.00394
Ca3 0.00015 -0.00065 -0.00026
Ca4 -0.00331 0.00051 -0.00048
Ca5 -0.02610 -0.00289 0.01280
Ca6 -0.00608 -0.00549 0.00608
Cu1 0.00070 0.00084 0.00340
Ta1 -0.15409 0.03438 -0.11172
Ta2 0.01443 -0.00526 -0.00035
Ta3 0.01887 0.01418 -0.00767
Ta4 -0.00540 0.00055 -0.00216
Ta5 -0.00384 0.00036 0.00050
Ta6 0.01225 0.00995 0.01012
Tl1 -0.00262 0.00433 0.00278
Tl2 0.00194 -0.00148 0.00179

O7 moved by -0.00001 0.01500 0.00001
O1 0.00103 0.00328 0.00097
O2 0.00778 -0.00792 0.00873
O3 0.00762 0.01437 -0.00595
O4 0.00142 -0.00139 0.00429
O5 -0.00380 -0.00188 0.00438
O6 -0.00352 0.00471 0.00008
O7 0.04467 -0.08566 0.09562
O8 -0.00094 0.00341 -0.00341
O9 -0.01587 0.00344 -0.00552
O10 0.00302 0.00206 -0.00178
O11 -0.00312 -0.00302 -0.00200
O12 -0.00034 -0.00029 -0.00025
O13 0.00252 0.00540 0.00274
O14 -0.00068 -0.01002 0.00342
O15 -0.00007 -0.00389 0.00089
O16 -0.00034 0.00400 0.00113
O17 0.00055 -0.00545 -0.00577
O18 -0.00922 0.01077 -0.00550
O19 0.00177 -0.00510 -0.02146
O20 -0.00013 0.00103 -0.00253
O21 -0.00562 -0.00091 -0.00677
O22 0.00175 -0.00039 -0.00096
O23 0.00015 0.00154 -0.00343
O24 0.00344 0.00986 -0.00326
Na1 -0.00124 0.00067 -0.00180
K1 0.00114 -0.00612 -0.00264
K2 -0.00068 -0.00034 0.00194
Ca1 -0.00057 -0.00322 -0.00341
Ca2 0.00045 -0.00175 0.00383
Ca3 -0.00006 -0.00023 -0.00073
Ca4 -0.00040 -0.00656 0.00307
Ca5 0.00511 0.01261 -0.00593
Ca6 -0.00465 0.02223 -0.02281
Cu1 0.00116 0.00010 0.00286
Ta1 -0.03537 0.05331 -0.03467
Ta2 0.00428 -0.01082 0.00237
Ta3 0.00468 0.01101 0.00706
Ta4 -0.00479 -0.01455 0.00365
Ta5 -0.00181 0.00266 0.00029
Ta6 0.00238 0.00479 -0.00321
Tl1 -0.00108 0.00148 -0.00334
Tl2 -0.00067 -0.00321 -0.00017

O7 moved by 0.00001 -0.01500 -0.00001
O1 -0.00182 -0.00197 0.00093
O2 -0.00773 0.00639 -0.00858
O3 -0.00882 -0.01130 0.00494
O4 0.00164 0.00451 -0.00422
O5 0.00142 0.00138 -0.00259
O6 0.00109 -0.00299 0.00070
O7 -0.04189 0.08295 -0.09216
O8 0.00236 -0.00576 -0.00365
O9 0.01457 -0.00423 0.00386
O10 -0.00414 -0.00430 0.00120
O11 0.00120 0.00533 0.00407
O12 -0.00223 0.00032 -0.00301
O13 0.00044 -0.00339 -0.00190
O14 0.00268 0.00948 -0.00650
O15 0.00012 -0.00151 -0.00019
O16 0.00162 -0.00708 0.00330
O17 -0.00011 0.00313 0.00482
O18 0.01090 -0.00756 0.00561
O19 0.00298 0.00584 0.01812
O20 0.00019 -0.00164 0.00144
O21 0.00572 0.00119 0.00652
O22 0.00137 -0.00047 0.00280
O23 0.00095 -0.00404 0.00523
O24 -0.00065 -0.00719 0.00299
Na1 -0.00074 -0.00056 0.00119
K1 -0.00135 0.00491 0.00388
K2 -0.00063 0.00168 -0.00167
Ca1 0.00035 0.00137 0.00387
Ca2 -0.00009 0.00219 -0.00462
Ca3 -0.00005 -0.00163 -0.00266
Ca4 0.00115 0.00664 -0.00052
Ca5 -0.00598 -0.01024 0.00607
Ca6 0.00445 -0.01920 0.02157
Cu1 -0.00044 0.00185 0.00293
Ta1 0.03135 -0.05169 0.03898
Ta2 -0.00255 0.01053 -0.00057
Ta3 -0.00304 -0.00512 -0.00888
Ta4 -0.00279 0.01835 -0.00585
Ta5 -0.00371 -0.00334 -0.00521
Ta6 0.00093 -0.00689 0.00385
Tl1 0.00127 -0.00280 0.00191
Tl2 -0.00003 -0.00315 0.00197

O7 moved by -0.00011 -0.00739 0.01305
O1 -0.00189 -0.00132 0.00257
O2 0.00584 0.02189 0.00704
O3 -0.00912 -0.01042 0.00050
O4 0.00164 0.00197 0.00285
O5 -0.00060 0.00453 0.00070
O6 0.00110 -0.00243 0.00067
O7 -0.13011 0.12169 -0.29281
O8 0.00113 -0.00150 -0.00598
O9 0.01378 -0.00511 -0.00163
O10 -0.00164 -0.00504 -0.00326
O11 0.00818 0.00214 0.00559
O12 0.00262 0.00030 0.00546
O13 -0.00030 -0.00374 -0.00511
O14 0.00450 0.00967 -0.02311
O15 -0.00152 0.00359 0.00337
O16 -0.00398 -0.00203 0.01253
O17 -0.00384 0.00253 0.01063
O18 0.01096 -0.02435 -0.00329
O19 0.00127 -0.01713 0.05509
O20 0.00024 -0.00359 0.00285
O21 0.02008 0.00507 0.02800
O22 0.00170 -0.00380 0.00498
O23 0.00031 -0.00387 0.00662
O24 -0.00378 -0.01237 0.00760
Na1 -0.00044 -0.00329 -0.00399
K1 0.00040 0.00014 0.00599
K2 0.00014 0.00359 -0.00439
Ca1 -0.00141 -0.00238 0.00733
Ca2 -0.00183 0.00718 -0.01188
Ca3 -0.00090 -0.00224 -0.00596
Ca4 0.00220 0.00718 0.00368
Ca5 -0.02057 -0.00904 0.03064
Ca6 0.00832 -0.02271 0.03802
Cu1 -0.00031 0.00242 0.00172
Ta1 0.11091 -0.05439 0.15683
Ta2 -0.00721 0.01544 0.00231
Ta3 -0.00438 -0.00035 -0.00046
Ta4 0.00214 0.01539 -0.00501
Ta5 -0.00091 -0.00265 -0.01477
Ta6 -0.00271 -0.01695 -0.02111
Tl1 0.00089 -0.00846 -0.00323
Tl2 -0.00093 -0.00560 0.00243

O7 moved by 0.00011 0.00739 -0.01305
O1 0.00110 0.00262 -0.00072
O2 -0.00596 -0.02323 -0.00705
O3 0.00784 0.01340 -0.00133
O4 0.00140 0.00104 -0.00269
O5 -0.00169 -0.00500 0.00100
O6 -0.00351 0.00414 0.00008
O7 0.12401 -0.12424 0.28922
O8 0.00026 -0.00081 -0.00104
O9 -0.01496 0.00429 0.00017
O10 0.00065 0.00289 0.00260
O11 -0.01027 0.00016 -0.00354
O12 -0.00518 -0.00024 -0.00867
O13 0.00327 0.00578 0.00600
O14 -0.00250 -0.01021 0.01997
O15 0.00157 -0.00898 -0.00267
O16 0.00523 -0.00092 -0.00804
O17 0.00439 -0.00490 -0.01174
O18 -0.00948 0.02754 0.00313
O19 0.00330 0.01723 -0.05675
O20 -0.00017 0.00296 -0.00402
O21 -0.01956 -0.00470 -0.02761
O22 0.00143 0.00287 -0.00319
O23 0.00077 0.00138 -0.00475
O24 0.00672 0.01534 -0.00784
Na1 -0.00153 0.00333 0.00338
K1 -0.00061 -0.00140 -0.00479
K2 -0.00141 -0.00224 0.00467
Ca1 0.00120 0.00053 -0.00686
Ca2 0.00210 -0.00666 0.01107
Ca3 0.00079 0.00042 0.00262
Ca4 -0.00144 -0.00716 -0.00104
Ca5 0.01822 0.01134 -0.02988
Ca6 -0.00906 0.02811 -0.04190
Cu1 0.00105 -0.00050 0.00405
Ta1 -0.10402 0.05395 -0.14520
Ta2 0.00891 -0.01579 -0.00044
Ta3 0.00602 0.00614 -0.00157
Ta4 -0.00982 -0.01174 0.00262
Ta5 -0.00458 0.00213 0.00999
Ta6 0.00600 0.01454 0.02167
Tl1 -0.00076 0.00732 0.00177
Tl2 0.00023 -0.00075 -0.00066

O8 moved by 0.01500 -0.00001 0.00001
O1 -0.00070 0.00082 0.00570
O2 0.00028 -0.00075 0.00081
O3 0.00199 -0.01617 0.00605
O4 0.00080 0.00075 0.00101
O5 0.00038 -0.00030 0.00203
O6 0.00897 -0.00108 -0.00173
O7 0.00079 -0.00198 0.00003
O8 -0.24487 0.07199 -0.01082
O9 0.00435 0.00221 0.00242
O10 0.00502 -0.00005 -0.00287
O11 0.00206 -0.00322 -0.00057
O12 0.00565 0.00265 0.00708
O13 0.05226 0.01167 0.01951
O14 0.00099 -0.00465 0.00042
O15 0.00104 -0.00308 0.00098
O16 0.00420 0.01336 -0.01559
O17 -0.00157 -0.00594 -0.00123
O18 -0.00096 0.00189 -0.00019
O19 0.00186 0.00010 -0.00255
O20 0.00033 -0.00181 -0.00042
O21 0.00120 0.00154 -0.00090
O22 0.00044 -0.00014 -0.00283
O23 0.02504 -0.03084 -0.00918
O24 -0.02005 -0.00041 -0.00616
Na1 0.00045 -0.00037 -0.00105
K1 0.00335 -0.00232 0.00058
K2 -0.00123 -0.00012 0.00092
Ca1 -0.00362 -0.00033 -0.00375
Ca2 0.00155 0.00168 0.00350
Ca3 -0.00044 0.00008 -0.00031
Ca4 0.00610 -0.00097 0.00407
Ca5 -0.00073 0.00176 0.00022
Ca6 0.00178 0.00272 -0.00073
Cu1 0.08551 -0.02175 0.07393
Ta1 -0.00092 0.00188 0.00287
Ta2 -0.01031 -0.00649 -0.01489
Ta3 -0.00655 0.02063 -0.00876
Ta4 0.09042 -0.02931 -0.04348
Ta5 -0.00074 0.00123 -0.00374
Ta6 -0.01270 -0.00411 0.00116
Tl1 0.00148 0.00209 -0.00373
Tl2 -0.00294 -0.00282 0.00219

O8 moved by -0.01500 0.00001 -0.00001
O1 -0.00022 0.00048 -0.00387
O2 -0.00028 -0.00068 -0.00072
O3 -0.00348 0.01889 -0.00681
O4 0.00226 0.00231 -0.00082
O5 -0.00270 -0.00011 -0.00028
O6 -0.01133 0.00276 0.00263
O7 0.00136 0.00132 0.00091
O8 0.24330 -0.07054 0.01541
O9 -0.00543 -0.00305 -0.00399
O10 -0.00603 -0.00217 0.00227
O11 -0.00390 0.00552 0.00260
O12 -0.00817 -0.00252 -0.01059
O13 -0.04786 -0.00934 -0.01810
O14 0.00131 0.00415 -0.00363
O15 -0.00105 -0.00219 -0.00027
O16 -0.00295 -0.01616 0.01986
O17 0.00194 0.00355 0.00025
O18 0.00234 0.00132 0.00005
O19 0.00285 0.00036 -0.00067
O20 -0.00031 0.00116 -0.00065
O21 -0.00079 -0.00114 0.00102
O22 0.00266 -0.00075 0.00462
O23 -0.02343 0.02791 0.01091
O24 0.02257 0.00303 0.00602
Na1 -0.00242 0.00044 0.00041
K1 -0.00358 0.00090 0.00067
K2 -0.00011 0.00149 -0.00065
Ca1 0.00344 -0.00155 0.00420
Ca2 -0.00115 -0.00114 -0.00430
Ca3 0.00029 -0.00194 -0.00308
Ca4 -0.00534 0.00104 -0.00145
Ca5 -0.00035 0.00050 0.00014
Ca6 -0.00183 -0.00029 0.00093
Cu1 -0.08912 0.02431 -0.07405
Ta1 -0.00282 -0.00113 0.00203
Ta2 0.01218 0.00610 0.01637
Ta3 0.00818 -0.01469 0.00697
Ta4 -0.09232 0.02884 0.03551
Ta5 -0.00464 -0.00187 -0.00112
Ta6 0.01597 0.00166 -0.00059
Tl1 -0.00133 -0.00320 0.00226
Tl2 0.00224 -0.00357 -0.00036

O8 moved by -0.00001 0.01500 0.00001
O1 -0.00032 -0.00197 -0.00244
O2 -0.00072 0.00070 -0.00112
O3 -0.01456 0.02126 -0.00377
O4 0.00252 0.00439 -0.00788
O5 -0.00056 0.00038 -0.00126
O6 -0.00170 -0.00272 -0.00015
O7 0.00095 0.00427 0.00270
O8 0.07084 -0.10285 -0.06795
O9 0.00109 0.00301 -0.00129
O10 -0.00521 -0.00144 0.00158
O11 -0.00446 0.00681 0.00429
O12 -0.00877 -0.00739 -0.00952
O13 -0.00367 -0.01190 -0.00705
O14 0.00247 0.00516 -0.00386
O15 0.00041 -0.00313 -0.00062
O16 0.00009 -0.01579 0.01076
O17 0.00434 0.00764 0.00082
O18 0.00419 0.00477 0.00279
O19 0.00239 0.00075 0.00073
O20 0.00047 0.00097 0.00001
O21 -0.00043 -0.00064 0.00084
O22 0.00297 0.00066 0.00689
O23 -0.00900 0.01685 0.00751
O24 0.00146 0.01842 0.03149
Na1 -0.00168 0.00118 0.00043
K1 -0.00158 0.00125 0.00332
K2 -0.00132 0.00087 -0.00178
Ca1 0.00179 0.00024 0.00519
Ca2 0.00158 -0.00193 -0.00657
Ca3 0.00116 -0.00202 -0.00176
Ca4 -0.00462 0.01682 0.01914
Ca5 -0.00018 -0.00138 0.00008
Ca6 -0.00136 -0.01052 -0.00042
Cu1 -0.01003 0.02047 -0.00392
Ta1 -0.00304 -0.00609 0.00073
Ta2 0.00134 0.00717 0.00118
Ta3 0.00387 -0.01571 -0.00421
Ta4 -0.03260 0.04523 0.01737
Ta5 -0.00762 -0.00389 0.00021
Ta6 0.00827 0.00178 0.00212
Tl1 0.00043 0.00144 0.00474
Tl2 0.00074 -0.00311 0.00064

O8 moved by 0.00001 -0.01500 -0.00001
O1 -0.00048 0.00329 0.00425
O2 0.00076 -0.00213 0.00124
O3 0.01347 -0.01858 0.00281
O4 0.00054 -0.00129 0.00789
O5 -0.00182 -0.00082 0.00306
O6 -0.00071 0.00443 0.00087
O7 0.00120 -0.00490 -0.00170
O8 -0.07203 0.10108 0.06098
O9 -0.00220 -0.00381 -0.00032
O10 0.00413 -0.00083 -0.00220
O11 0.00256 -0.00446 -0.00225
O12 0.00622 0.00743 0.00624
O13 0.00652 0.01394 0.00782
O14 -0.00012 -0.00562 0.00060
O15 -0.00037 -0.00223 0.00134
O16 0.00105 0.01274 -0.00618
O17 -0.00385 -0.00985 -0.00182
O18 -0.00268 -0.00153 -0.00286
O19 0.00232 -0.00029 -0.00393
O20 -0.00039 -0.00159 -0.00115
O21 0.00087 0.00106 -0.00066
O22 0.00015 -0.00155 -0.00503
O23 0.00986 -0.01915 -0.00556
O24 0.00129 -0.01589 -0.03237
Na1 -0.00029 -0.00110 -0.00109
K1 0.00135 -0.00285 -0.00189
K2 0.00001 0.00049 0.00202
Ca1 -0.00201 -0.00216 -0.00469
Ca2 -0.00125 0.00242 0.00570
Ca3 -0.00126 0.00016 -0.00161
Ca4 0.00524 -0.01668 -0.01574
Ca5 -0.00087 0.00364 0.00027
Ca6 0.00134 0.01293 0.00063
Cu1 0.01171 -0.01907 0.01061
Ta1 -0.00078 0.00678 0.00412
Ta2 0.00038 -0.00733 0.00076
Ta3 -0.00231 0.02126 0.00259
Ta4 0.02696 -0.04160 -0.02096
Ta5 0.00207 0.00320 -0.00503
Ta6 -0.00496 -0.00411 -0.00179
Tl1 -0.00022 -0.00232 -0.00611
Tl2 -0.00145 -0.00315 0.00116

O8 moved by -0.00011 -0.00739 0.01305
O1 0.00716 -0.00043 0.01490
O2 0.00247 -0.00216 0.00272
O3 0.00808 -0.00633 -0.00818
O4 0.00012 -0.00195 0.00579
O5 -0.00450 -0.00249 0.00518
O6 -0.01036 0.00236 0.00473
O7 0.00080 -0.00246 -0.00301
O8 -0.04116 -0.00754 -0.19558
O9 -0.00348 -0.00326 -0.00401
O10 -0.00338 0.00310 -0.00287
O11 -0.00023 0.00006 0.00078
O12 0.00864 0.00326 0.00292
O13 0.00777 0.00360 -0.01009
O14 0.00161 -0.00118 -0.00352
O15 0.00108 -0.00702 0.00327
O16 -0.00705 -0.00274 0.01131
O17 -0.00035 -0.00254 0.00379
O18 0.00181 0.00779 -0.00084
O19 0.00274 0.00178 -0.00068
O20 -0.00031 0.00195 0.00371
O21 0.00044 0.00139 0.00271
O22 0.00347 -0.00143 0.00819
O23 -0.00611 0.00876 0.00584
O24 -0.00174 0.01989 0.00562
Na1 -0.00103 0.00068 -0.00259
K1 0.00096 0.00152 0.00026
K2 -0.00049 -0.00043 -0.00140
Ca1 -0.00112 0.00253 -0.00041
Ca2 -0.00001 -0.00213 -0.00445
Ca3 0.00024 0.00030 -0.00584
Ca4 -0.00336 0.00569 0.02053
Ca5 -0.00008 0.00062 0.00026
Ca6 -0.00033 0.00346 0.00357
Cu1 0.08323 -0.02393 0.10052
Ta1 -0.00238 -0.00291 0.00355
Ta2 0.00254 -0.00881 0.00248
Ta3 0.00129 0.00246 0.00817
Ta4 -0.04432 0.00835 0.04838
Ta5 -0.00356 0.00435 -0.01815
Ta6 0.00298 0.00345 -0.01222
Tl1 -0.00187 -0.00477 0.00063
Tl2 -0.00025 -0.00283 0.00401

O8 moved by 0.00011 0.00739 -0.01305
O1 -0.00781 0.00174 -0.01280
O2 -0.00244 0.00070 -0.00262
O3 -0.00939 0.00918 0.00716
O4 0.00293 0.00502 -0.00565
O5 0.00213 0.00204 -0.00338
O6 0.00780 -0.00060 -0.00394
O7 0.00136 0.00182 0.00398
O8 0.04814 0.00506 0.19047
O9 0.00234 0.00244 0.00235
O10 0.00230 -0.00534 0.00221
O11 -0.00167 0.00231 0.00127
O12 -0.01140 -0.00331 -0.00629
O13 -0.00506 -0.00159 0.01071
O14 0.00074 0.00074 0.00022
O15 -0.00105 0.00169 -0.00253
O16 0.00849 -0.00032 -0.00703
O17 0.00081 0.00029 -0.00474
O18 -0.00034 -0.00456 0.00070
O19 0.00197 -0.00132 -0.00250
O20 0.00039 -0.00253 -0.00480
O21 -0.00001 -0.00101 -0.00257
O22 -0.00036 0.00057 -0.00632
O23 0.00687 -0.01084 -0.00395
O24 0.00450 -0.01729 -0.00567
Na1 -0.00093 -0.00059 0.00193
K1 -0.00121 -0.00322 0.00126
K2 -0.00082 0.00179 0.00162
Ca1 0.00090 -0.00441 0.00094
Ca2 0.00037 0.00264 0.00354
Ca3 -0.00035 -0.00217 0.00242
Ca4 0.00395 -0.00499 -0.01717
Ca5 -0.00097 0.00165 0.00011
Ca6 0.00030 -0.00110 -0.00332
Cu1 -0.08770 0.02574 -0.09839
Ta1 -0.00143 0.00364 0.00135
Ta2 -0.00077 0.00851 -0.00049
Ta3 0.00031 0.00307 -0.00974
Ta4 0.03713 -0.00507 -0.04979
Ta5 -0.00192 -0.00505 0.01313
Ta6 0.00023 -0.00581 0.01265
Tl1 0.00210 0.00393 -0.00209
Tl2 -0.00047 -0.00346 -0.00221

O9 moved by 0.01500 -0.00001 0.00001
O1 0.00243 0.00043 0.00378
O2 0.00310 -0.00054 -0.00067
O3 0.03077 -0.00790 0.00051
O4 0.00317 0.00392 0.00151
O5 -0.00660 -0.00029 0.00658
O6 -0.00477 0.00333 0.00220
O7 0.02001 -0.01563 0.00860
O8 0.00560 0.00049 -0.00590
O9 -0.25742 -0.07750 -0.10971
O10 -0.00147 -0.00213 -0.00068
O11 -0.02787 0.00314 0.00087
O12 -0.00143 -0.00034 -0.00055
O13 0.00129 -0.00035 0.00003
O14 0.02076 0.03148 -0.02021
O15 -0.00109 -0.00003 0.00107
O16 0.00102 -0.00306 0.00425
O17 0.03479 0.01488 0.02029
O18 0.00165 0.00174 -0.00086
O19 0.00462 -0.00044 -0.00056
O20 -0.00089 -0.00021 0.00213
O21 0.00062 -0.00073 0.00107
O22 0.00326 -0.00133 0.00272
O23 0.01016 -0.01967 0.01472
O24 0.01203 0.00713 -0.00141
Na1 -0.00131 0.00019 -0.00121
K1 0.00679 0.00226 0.00854
K2 0.00061 0.00084 0.00102
Ca1 0.02479 -0.00813 -0.01206
Ca2 -0.00200 0.00174 -0.00260
Ca3 0.00046 -0.00213 -0.00426
Ca4 -0.00033 -0.00141 0.00013
Ca5 0.00822 0.01111 -0.00583
Ca6 -0.00576 0.00134 0.00513
Cu1 0.00073 -0.00109 0.00423
Ta1 -0.02333 0.00064 0.00606
Ta2 0.00380 -0.00091 0.00029
Ta3 0.15329 0.05747 0.09130
Ta4 -0.02032 0.01438 -0.00321
Ta5 -0.00386 -0.00451 -0.01488
Ta6 0.00474 -0.00113 -0.00399
Tl1 -0.00089 -0.00202 0.00091
Tl2 0.00055 -0.00503 0.00067

O9 moved by -0.01500 0.00001 -0.00001
O1 -0.00318 0.00088 -0.00192
O2 -0.00303 -0.00086 0.00080
O3 -0.03259 0.01106 -0.00144
O4 -0.00013 -0.00084 -0.00140
O5 0.00427 -0.00012 -0.00499
O6 0.00234 -0.00168 -0.00146
O7 -0.01773 0.01479 -0.00752
O8 -0.00419 -0.00280 -0.00116
O9 0.26329 0.08246 0.11638
O10 0.00041 -0.00011 0.00006
O11 0.02623 -0.00054 0.00160
O12 -0.00111 0.00039 -0.00266
O13 0.00172 0.00233 0.00083
O14 -0.01830 -0.03219 0.01711
O15 0.00115 -0.00534 -0.00037
O16 0.00023 0.00006 0.00023
O17 -0.03465 -0.01737 -0.02142
O18 -0.00016 0.00147 0.00075
O19 0.00008 0.00091 -0.00264
O20 0.00097 -0.00042 -0.00326
O21 -0.00016 0.00115 -0.00092
O22 -0.00015 0.00044 -0.00091
O23 -0.00893 0.01731 -0.01293
O24 -0.00917 -0.00438 0.00112
Na1 -0.00066 -0.00011 0.00057
K1 -0.00642 -0.00331 -0.00670
K2 -0.00191 0.00052 -0.00078
Ca1 -0.02589 0.00690 0.01375
Ca2 0.00234 -0.00125 0.00178
Ca3 -0.00056 0.00027 0.00086
Ca4 0.00110 0.00145 0.00247
Ca5 -0.00914 -0.00910 0.00637
Ca6 0.00716 0.00054 -0.00587
Cu1 0.00001 0.00301 0.00155
Ta1 0.01941 0.00005 -0.00123
Ta2 -0.00212 0.00068 0.00156
Ta3 -0.15975 -0.05769 -0.10261
Ta4 0.01256 -0.01073 0.00098
Ta5 -0.00164 0.00391 0.01008
Ta6 -0.00152 -0.00128 0.00451
Tl1 0.00104 0.00085 -0.00227
Tl2 -0.00125 -0.00132 0.00113

O9 moved by -0.00001 0.01500 0.00001
O1 -0.00198 0.00396 0.00606
O2 -0.00105 -0.00727 -0.00095
O3 -0.00565 -0.00564 -0.00522
O4 0.00148 0.00263 0.00148
O5 -0.00077 -0.00469 0.00121
O6 -0.00293 0.00894 0.00618
O7 -0.00504 0.00350 -0.00282
O8 0.00337 0.00224 -0.00486
O9 -0.07915 -0.12967 -0.10189
O10 0.00062 0.00345 -0.00092
O11 -0.00419 0.01568 0.03465
O12 -0.00232 0.00075 -0.00239
O13 0.00011 0.00654 0.00137
O14 0.03088 0.02500 -0.01525
O15 -0.00011 -0.00110 0.00193
O16 0.00117 0.00005 0.00033
O17 0.01149 0.01176 0.01180
O18 -0.00064 0.00741 -0.00060
O19 0.00378 0.00169 -0.00500
O20 -0.00070 -0.00035 0.00349
O21 -0.00003 -0.00086 -0.00329
O22 0.00125 -0.00054 0.00313
O23 -0.00880 -0.01191 -0.00765
O24 0.00297 0.00078 -0.00302
Na1 -0.00108 0.00024 -0.00009
K1 0.00217 0.00312 0.00307
K2 -0.00067 0.00139 0.00152
Ca1 -0.00091 0.00816 0.00065
Ca2 0.00033 0.00083 0.00115
Ca3 0.00019 -0.00292 -0.00849
Ca4 -0.00070 -0.00327 -0.00013
Ca5 0.00199 -0.00422 0.01048
Ca6 -0.00116 0.01774 0.00486
Cu1 -0.00032 -0.00180 0.00534
Ta1 -0.00923 -0.00113 0.01893
Ta2 0.00558 -0.01207 -0.00325
Ta3 0.06349 0.07860 0.05724
Ta4 -0.00364 -0.00101 0.00398
Ta5 -0.00217 -0.00267 -0.01452
Ta6 0.00269 0.00014 0.00165
Tl1 -0.00030 -0.00484 -0.00096
Tl2 -0.00005 -0.00861 0.00080

O9 moved by 0.00001 -0.01500 -0.00001
O1 0.00115 -0.00270 -0.00412
O2 0.00107 0.00585 0.00106
O3 0.00437 0.00843 0.00430
O4 0.00161 0.00049 -0.00137
O5 -0.00157 0.00429 0.00054
O6 0.00050 -0.00717 -0.00533
O7 0.00731 -0.00418 0.00378
O8 -0.00189 -0.00458 -0.00222
O9 0.08031 0.12873 0.10208
O10 -0.00169 -0.00572 0.00028
O11 0.00229 -0.01332 -0.03309
O12 -0.00024 -0.00070 -0.00082
O13 0.00278 -0.00449 -0.00054
O14 -0.02909 -0.02571 0.01211
O15 0.00011 -0.00420 -0.00120
O16 0.00004 -0.00310 0.00422
O17 -0.01076 -0.01394 -0.01242
O18 0.00210 -0.00417 0.00050
O19 0.00093 -0.00125 0.00182
O20 0.00073 -0.00028 -0.00455
O21 0.00046 0.00128 0.00347
O22 0.00189 -0.00036 -0.00123
O23 0.00993 0.00935 0.00949
O24 -0.00015 0.00182 0.00279
Na1 -0.00090 -0.00017 -0.00054
K1 -0.00235 -0.00453 -0.00183
K2 -0.00066 -0.00002 -0.00128
Ca1 0.00054 -0.00998 0.00009
Ca2 0.00003 -0.00030 -0.00204
Ca3 -0.00032 0.00106 0.00507
Ca4 0.00143 0.00333 0.00271
Ca5 -0.00302 0.00629 -0.01004
Ca6 0.00138 -0.01530 -0.00474
Cu1 0.00098 0.00368 0.00050
Ta1 0.00546 0.00183 -0.01408
Ta2 -0.00377 0.01177 0.00500
Ta3 -0.06429 -0.07230 -0.06096
Ta4 -0.00391 0.00502 -0.00622
Ta5 -0.00328 0.00196 0.00941
Ta6 0.00065 -0.00255 -0.00123
Tl1 0.00043 0.00362 -0.00037
Tl2 -0.00064 0.00225 0.00102

O9 moved by -0.00011 -0.00739 0.01305
O1 -0.00262 0.00460 0.00619
O2 -0.00065 -0.00177 0.00244
O3 0.00437 0.00025 -0.00968
O4 0.00218 0.00392 0.00141
O5 -0.00776 -0.00216 0.02497
O6 -0.00127 0.00484 0.00173
O7 0.00958 -0.00617 -0.00116
O8 0.00217 -0.00329 -0.00625
O9 -0.05677 -0.02422 -0.14331
O10 -0.00164 -0.00482 -0.00123
O11 -0.00568 0.02609 0.01472
O12 0.00136 -0.00254 0.00397
O13 0.00009 -0.00134 -0.00437
O14 -0.02188 -0.01772 -0.01219
O15 -0.00209 0.00211 0.00341
O16 -0.00159 -0.00609 0.00820
O17 0.01279 0.00867 0.01942
O18 0.00140 -0.00250 0.00029
O19 0.00237 -0.00288 0.00213
O20 -0.00006 0.00028 0.00334
O21 -0.00063 -0.00237 0.00396
O22 0.00136 0.00026 0.00429
O23 0.02437 -0.01502 0.01796
O24 0.00053 -0.00229 0.00131
Na1 -0.00170 0.00027 -0.00229
K1 0.00303 -0.00082 0.00708
K2 0.00012 0.00220 -0.00414
Ca1 -0.00231 -0.00437 0.01472
Ca2 -0.00106 0.00208 -0.00697
Ca3 -0.00019 -0.00438 -0.00764
Ca4 0.00010 0.00038 0.00179
Ca5 -0.00253 0.02017 -0.00802
Ca6 -0.00053 -0.00186 0.01568
Cu1 0.00036 0.00351 0.00210
Ta1 -0.00012 0.00603 -0.00521
Ta2 0.00230 0.00084 0.00169
Ta3 0.04552 0.01101 0.07267
Ta4 -0.01095 0.01668 0.00805
Ta5 -0.00116 -0.00660 -0.01627
Ta6 0.00957 0.00236 -0.01865
Tl1 0.00017 -0.00022 0.00113
Tl2 -0.00061 -0.00311 0.00274

O9 moved by 0.00011 0.00739 -0.01305
O1 0.00178 -0.00329 -0.00424
O2 0.00066 0.00035 -0.00235
O3 -0.00558 0.00256 0.00880
O4 0.00090 -0.00080 -0.00129
O5 0.00533 0.00175 -0.02267
O6 -0.00113 -0.00315 -0.00097
O7 -0.00735 0.00553 0.00205
O8 -0.00074 0.00094 -0.00080
O9 0.05705 0.02469 0.14079
O10 0.00054 0.00249 0.00059
O11 0.00375 -0.02392 -0.01248
O12 -0.00388 0.00257 -0.00711
O13 0.00287 0.00333 0.00522
O14 0.02406 0.01721 0.00871
O15 0.00207 -0.00736 -0.00267
O16 0.00277 0.00304 -0.00359
O17 -0.01206 -0.01068 -0.02017
O18 0.00008 0.00571 -0.00040
O19 0.00238 0.00333 -0.00533
O20 0.00012 -0.00093 -0.00441
O21 0.00102 0.00276 -0.00379
O22 0.00176 -0.00116 -0.00241
O23 -0.02376 0.01263 -0.01640
O24 0.00230 0.00491 -0.00153
Na1 -0.00029 -0.00020 0.00164
K1 -0.00314 -0.00048 -0.00583
K2 -0.00144 -0.00082 0.00440
Ca1 0.00180 0.00274 -0.01389
Ca2 0.00142 -0.00153 0.00610
Ca3 0.00006 0.00247 0.00421
Ca4 0.00065 -0.00030 0.00080
Ca5 0.00146 -0.01792 0.00855
Ca6 0.00072 0.00419 -0.01551
Cu1 0.00033 -0.00159 0.00367
Ta1 -0.00371 -0.00534 0.01017
Ta2 -0.00054 -0.00105 0.00010
Ta3 -0.04522 -0.00682 -0.07408
Ta4 0.00341 -0.01275 -0.01049
Ta5 -0.00429 0.00586 0.01114
Ta6 -0.00611 -0.00473 0.01890
Tl1 -0.00003 -0.00101 -0.00246
Tl2 -0.00008 -0.00324 -0.00094

O10 moved by 0.01500 -0.00001 0.00001
O1 0.03105 0.01512 -0.01101
O2 0.00088 0.00112 -0.00043
O3 0.00030 0.00281 0.00042
O4 0.00382 0.00435 -0.00295
O5 -0.00265 0.00335 0.00341
O6 -0.02378 0.00588 -0.00094
O7 0.00805 0.00330 0.00125
O8 0.00625 -0.00587 -0.00948
O9 -0.00149 0.00074 -0.00141
O10 -0.23994 -0.11187 0.02586
O11 -0.00146 0.00096 -0.00037
O12 -0.00176 0.00015 -0.00144
O13 0.00789 0.01128 0.02481
O14 0.00105 -0.00061 -0.00298
O15 -0.00054 0.00028 -0.00117
O16 0.00136 -0.00244 0.00375
O17 0.00098 -0.00153 -0.00412
O18 0.04884 -0.01267 -0.00213
O19 0.01715 0.00611 -0.00011
O20 0.00229 0.00003 -0.02175
O21 0.00036 -0.00326 -0.00097
O22 0.00739 -0.00564 0.00589
O23 0.00052 -0.00151 0.00054
O24 0.00435 0.00105 0.00063
Na1 -0.00108 -0.00090 -0.00058
K1 -0.00031 -0.00094 0.00005
K2 0.00217 0.00125 -0.00279
Ca1 0.00066 -0.00571 0.00013
Ca2 -0.00404 0.00351 0.00065
Ca3 0.00244 -0.00139 0.00016
Ca4 0.02151 -0.01170 0.00258
Ca5 0.00598 -0.00817 -0.00177
Ca6 -0.00022 0.00032 0.00103
Cu1 0.00044 0.00180 0.00200
Ta1 -0.01795 0.01283 0.00654
Ta2 0.13999 0.10453 -0.02955
Ta3 0.00193 0.00156 0.00191
Ta4 -0.01650 -0.00072 -0.00845
Ta5 -0.01290 -0.00227 0.01200
Ta6 0.00356 -0.00220 -0.00067
Tl1 -0.00192 -0.00100 0.00194
Tl2 0.00527 -0.00192 0.00953

O10 moved by -0.01500 0.00001 -0.00001
O1 -0.03204 -0.01402 0.01308
O2 -0.00081 -0.00252 0.00059
O3 -0.00166 0.00007 -0.00134
O4 -0.00078 -0.00129 0.00307
O5 0.00031 -0.00382 -0.00165
O6 0.02163 -0.00381 0.00161
O7 -0.00592 -0.00387 -0.00030
O8 -0.00480 0.00345 0.00225
O9 0.00039 -0.00155 -0.00019
O10 0.24433 0.12121 -0.02984
O11 -0.00043 0.00134 0.00243
O12 -0.00078 -0.00007 -0.00172
O13 -0.00489 -0.00935 -0.02421
O14 0.00136 0.00012 -0.00026
O15 0.00064 -0.00570 0.00197
O16 -0.00010 -0.00056 0.00075
O17 -0.00053 -0.00077 0.00322
O18 -0.04826 0.01630 0.00209
O19 -0.01245 -0.00551 -0.00299
O20 -0.00212 -0.00056 0.02084
O21 0.00019 0.00360 0.00108
O22 -0.00425 0.00473 -0.00390
O23 0.00058 -0.00099 0.00131
O24 -0.00158 0.00159 -0.00088
Na1 -0.00088 0.00098 -0.00006
K1 0.00013 -0.00039 0.00118
K2 -0.00344 0.00012 0.00311
Ca1 -0.00092 0.00388 0.00036
Ca2 0.00436 -0.00305 -0.00154
Ca3 -0.00252 -0.00044 -0.00358
Ca4 -0.01801 0.00990 0.00047
Ca5 -0.00696 0.01043 0.00209
Ca6 0.00020 0.00209 -0.00083
Cu1 0.00030 0.00014 0.00382
Ta1 0.01397 -0.01244 -0.00171
Ta2 -0.14597 -0.11502 0.03431
Ta3 -0.00037 0.00420 -0.00368
Ta4 0.00890 0.00461 0.00629
Ta5 0.00732 0.00174 -0.01712
Ta6 -0.00032 -0.00012 0.00110
Tl1 0.00204 -0.00020 -0.00322
Tl2 -0.00594 -0.00445 -0.00796

O10 moved by -0.00001 0.01500 0.00001
O1 0.01998 0.02282 -0.01585
O2 -0.00001 0.00569 -0.00011
O3 -0.00048 0.00572 0.00074
O4 0.00403 0.00641 -0.00389
O5 -0.00481 0.01238 0.00781
O6 -0.00347 0.05193 -0.01690
O7 0.01007 0.00286 -0.00221
O8 0.00173 -0.00145 0.00119
O9 -0.00157 0.00420 -0.00246
O10 -0.11319 -0.28886 0.03921
O11 -0.00018 0.00094 -0.00290
O12 0.00007 -0.00170 -0.00120
O13 0.01245 0.01150 0.02740
O14 -0.00423 0.00778 -0.01023
O15 -0.00388 0.00704 -0.00358
O16 -0.00107 -0.00365 0.00762
O17 -0.00134 -0.00230 -0.00825
O18 0.00460 -0.02076 0.00138
O19 0.01418 0.00175 0.00269
O20 0.00392 -0.00509 -0.02112
O21 -0.00747 0.00753 0.01020
O22 0.00177 -0.00347 -0.00313
O23 -0.00134 0.00097 0.00114
O24 0.00428 0.00248 0.00222
Na1 -0.00149 -0.00161 -0.00142
K1 0.00040 -0.00538 -0.00025
K2 -0.00032 0.00410 -0.00332
Ca1 -0.00147 -0.01341 -0.00140
Ca2 -0.00108 0.00708 -0.00206
Ca3 0.00088 -0.00404 0.00849
Ca4 -0.01654 0.02953 -0.00478
Ca5 0.00603 0.04016 0.00108
Ca6 -0.00097 -0.00122 0.00326
Cu1 -0.00041 0.00150 0.00136
Ta1 -0.00557 0.00300 0.00278
Ta2 0.09415 0.14026 -0.03010
Ta3 0.00285 -0.00450 0.00999
Ta4 -0.01199 -0.00485 -0.01665
Ta5 -0.00614 -0.00817 0.02065
Ta6 0.00630 -0.01254 -0.00808
Tl1 -0.00022 0.00129 0.00191
Tl2 0.00147 0.00410 0.00878

O10 moved by 0.00001 -0.01500 -0.00001
O1 -0.02088 -0.02176 0.01781
O2 0.00002 -0.00713 0.00024
O3 -0.00091 -0.00276 -0.00170
O4 -0.00095 -0.00330 0.00403
O5 0.00233 -0.01268 -0.00579
O6 0.00121 -0.05155 0.01821
O7 -0.00773 -0.00351 0.00315
O8 -0.00037 -0.00085 -0.00819
O9 0.00044 -0.00497 0.00076
O10 0.11974 0.28947 -0.04361
O11 -0.00169 0.00135 0.00492
O12 -0.00257 0.00174 -0.00191
O13 -0.00955 -0.00953 -0.02668
O14 0.00641 -0.00812 0.00686
O15 0.00387 -0.01232 0.00438
O16 0.00226 0.00062 -0.00302
O17 0.00173 -0.00003 0.00724
O18 -0.00284 0.02389 -0.00153
O19 -0.00939 -0.00139 -0.00583
O20 -0.00374 0.00460 0.02005
O21 0.00782 -0.00715 -0.00992
O22 0.00129 0.00264 0.00491
O23 0.00239 -0.00342 0.00069
O24 -0.00152 0.00019 -0.00246
Na1 -0.00049 0.00169 0.00075
K1 -0.00064 0.00397 0.00148
K2 -0.00099 -0.00268 0.00364
Ca1 0.00133 0.01149 0.00193
Ca2 0.00145 -0.00653 0.00124
Ca3 -0.00101 0.00212 -0.01196
Ca4 0.01853 -0.02986 0.00756
Ca5 -0.00647 -0.03347 -0.00040
Ca6 0.00091 0.00361 -0.00300
Cu1 0.00112 0.00043 0.00442
Ta1 0.00177 -0.00204 0.00200
Ta2 -0.10224 -0.14638 0.03451
Ta3 -0.00120 0.01017 -0.01152
Ta4 0.00450 0.00862 0.01435
Ta5 0.00070 0.00743 -0.02555
Ta6 -0.00286 0.01016 0.00826
Tl1 0.00036 -0.00245 -0.00327
Tl2 -0.00219 -0.01032 -0.00704

O10 moved by -0.00011 -0.00739 0.01305
O1 -0.01688 -0.01730 0.01500
O2 0.00080 -0.00225 0.00078
O3 -0.00112 -0.00011 -0.00176
O4 -0.00210 -0.00470 0.00547
O5 0.00010 -0.00711 -0.00078
O6 0.00116 -0.04177 0.00414
O7 -0.00571 -0.00321 -0.00186
O8 -0.00209 0.00066 -0.00738
O9 -0.00036 -0.00319 -0.00121
O10 0.08526 0.18021 -0.07450
O11 -0.00138 -0.00259 0.00435
O12 -0.00048 0.00431 0.00442
O13 0.00015 -0.00039 -0.02297
O14 0.00597 -0.00600 0.00034
O15 0.00514 -0.01060 0.00921
O16 0.00172 0.00190 0.00204
O17 0.00170 -0.00141 0.00683
O18 -0.00554 0.01645 -0.00715
O19 0.00258 0.00389 -0.00462
O20 -0.01158 -0.00584 0.02031
O21 0.00034 0.00495 -0.00054
O22 0.00398 -0.00129 0.00562
O23 0.00068 -0.00149 0.00247
O24 -0.00035 0.00323 0.00042
Na1 -0.00049 0.00053 -0.00096
K1 -0.00078 0.00217 0.00173
K2 -0.00218 -0.00355 -0.00414
Ca1 0.00145 0.00736 0.00236
Ca2 0.00224 -0.00505 -0.00273
Ca3 -0.00057 0.00519 -0.01308
Ca4 0.01083 -0.01784 0.01393
Ca5 -0.00343 -0.01355 0.00652
Ca6 0.00056 0.00302 -0.00195
Cu1 0.00223 -0.00066 0.00467
Ta1 -0.00129 -0.00571 0.01150
Ta2 -0.06806 -0.09161 0.05870
Ta3 -0.00084 0.00937 -0.00684
Ta4 0.00223 0.00106 0.00660
Ta5 -0.00043 0.01408 -0.02417
Ta6 -0.00317 -0.00105 -0.00640
Tl1 0.00051 -0.00081 -0.00311
Tl2 -0.00084 -0.00928 -0.00124

O10 moved by 0.00011 0.00739 -0.01305
O1 0.01617 0.01866 -0.01314
O2 -0.00081 0.00078 -0.00068
O3 -0.00026 0.00305 0.00084
O4 0.00518 0.00781 -0.00539
O5 -0.00246 0.00668 0.00255
O6 -0.00350 0.04284 -0.00353
O7 0.00791 0.00258 0.00289
O8 0.00351 -0.00300 0.00040
O9 -0.00073 0.00239 -0.00039
O10 -0.08183 -0.17872 0.07470
O11 -0.00050 0.00496 -0.00229
O12 -0.00206 -0.00433 -0.00769
O13 0.00292 0.00244 0.02381
O14 -0.00374 0.00562 -0.00355
O15 -0.00518 0.00530 -0.00862
O16 -0.00052 -0.00500 0.00247
O17 -0.00129 -0.00088 -0.00783
O18 0.00730 -0.01329 0.00703
O19 0.00209 -0.00349 0.00140
O20 0.01144 0.00509 -0.02129
O21 0.00012 -0.00466 0.00060
O22 -0.00087 0.00043 -0.00384
O23 0.00038 -0.00099 -0.00062
O24 0.00316 -0.00060 -0.00065
Na1 -0.00149 -0.00044 0.00034
K1 0.00057 -0.00355 -0.00051
K2 0.00085 0.00491 0.00449
Ca1 -0.00164 -0.00927 -0.00187
Ca2 -0.00187 0.00555 0.00194
Ca3 0.00042 -0.00708 0.00972
Ca4 -0.00957 0.01773 -0.01151
Ca5 0.00245 0.01637 -0.00594
Ca6 -0.00061 -0.00062 0.00215
Cu1 -0.00154 0.00260 0.00109
Ta1 -0.00248 0.00665 -0.00674
Ta2 0.06455 0.08776 -0.05719
Ta3 0.00246 -0.00372 0.00511
Ta4 -0.00980 0.00278 -0.00897
Ta5 -0.00498 -0.01481 0.01946
Ta6 0.00655 -0.00122 0.00699
Tl1 -0.00034 -0.00037 0.00173
Tl2 -0.00003 0.00307 0.00254

O11 moved by 0.01500 -0.00001 0.00001
O1 0.00067 -0.00084 -0.00034
O2 0.00077 -0.00040 -0.00179
O3 0.03111 -0.01833 -0.00697
O4 0.00896 0.00109 -0.00292
O5 -0.00151 -0.00078 -0.00075
O6 -0.00301 0.00181 -0.00452
O7 0.00772 -0.00252 0.00999
O8 0.00368 -0.00468 -0.00466
O9 -0.02738 -0.00379 -0.00845
O10 -0.00105 -0.00038 -0.00040
O11 -0.23879 0.07904 0.09536
O12 -0.00171 -0.00053 -0.00165
O13 0.00031 -0.00219 -0.00073
O14 0.00750 0.01465 -0.02073
O15 -0.00057 -0.00448 0.00077
O16 0.00137 -0.00503 0.00415
O17 0.04173 0.00488 0.01269
O18 0.00160 0.00319 -0.00049
O19 0.00422 0.00110 -0.00230
O20 -0.00003 0.00054 0.00284
O21 0.00023 0.00023 -0.00014
O22 0.01410 -0.00185 -0.00541
O23 0.00687 -0.02291 0.01123
O24 0.00879 0.00912 0.00172
Na1 -0.00109 0.00054 -0.00005
K1 -0.00008 -0.00077 0.00130
K2 0.00295 -0.00237 0.00065
Ca1 0.00030 0.00175 0.00455
Ca2 -0.00386 -0.00067 -0.00326
Ca3 0.00590 0.00124 0.00656
Ca4 0.00020 0.00026 0.00357
Ca5 0.00333 -0.00053 -0.00040
Ca6 0.02068 0.00761 0.00875
Cu1 0.00026 0.00134 0.00239
Ta1 -0.01579 -0.00302 0.00682
Ta2 0.00299 -0.00141 0.00231
Ta3 0.14946 -0.06850 -0.08637
Ta4 -0.01505 0.01676 -0.00668
Ta5 -0.01765 -0.00284 -0.01439
Ta6 0.00253 0.00131 0.00141
Tl1 -0.00296 0.00218 -0.00171
Tl2 0.00226 0.00018 -0.00192

O11 moved by -0.01500 0.00001 -0.00001
O1 -0.00142 0.00216 0.00219
O2 -0.00073 -0.00101 0.00193
O3 -0.03269 0.02153 0.00614
O4 -0.00593 0.00196 0.00297
O5 -0.00085 0.00036 0.00255
O6 0.00061 -0.00012 0.00536
O7 -0.00552 0.00179 -0.00888
O8 -0.00228 0.00235 -0.00239
O9 0.02671 0.00271 0.00654
O10 -0.00003 -0.00189 -0.00025
O11 0.24289 -0.08519 -0.10267
O12 -0.00081 0.00058 -0.00151
O13 0.00271 0.00429 0.00160
O14 -0.00512 -0.01526 0.01761
O15 0.00067 -0.00081 -0.00002
O16 -0.00012 0.00205 0.00035
O17 -0.04195 -0.00736 -0.01398
O18 -0.00009 -0.00001 0.00040
O19 0.00048 -0.00066 -0.00087
O20 0.00022 -0.00117 -0.00384
O21 0.00023 0.00018 0.00032
O22 -0.01099 0.00098 0.00711
O23 -0.00569 0.02053 -0.00955
O24 -0.00597 -0.00632 -0.00200
Na1 -0.00087 -0.00047 -0.00059
K1 -0.00009 -0.00062 -0.00011
K2 -0.00421 0.00381 -0.00045
Ca1 -0.00056 -0.00367 -0.00409
Ca2 0.00417 0.00118 0.00246
Ca3 -0.00597 -0.00310 -0.00989
Ca4 0.00058 -0.00020 -0.00098
Ca5 -0.00436 0.00281 0.00078
Ca6 -0.01812 -0.00383 -0.00717
Cu1 0.00047 0.00059 0.00338
Ta1 0.01195 0.00378 -0.00207
Ta2 -0.00132 0.00117 -0.00059
Ta3 -0.15628 0.08149 0.09299
Ta4 0.00740 -0.01315 0.00440
Ta5 0.01197 0.00225 0.00973
Ta6 0.00074 -0.00374 -0.00102
Tl1 0.00307 -0.00328 0.00033
Tl2 -0.00294 -0.00666 0.00378

O11 moved by -0.00001 0.01500 0.00001
O1 -0.00005 0.00164 0.00211
O2 0.00016 -0.00026 0.00252
O3 -0.01304 0.02095 0.00656
O4 -0.00606 0.00080 0.00321
O5 -0.00169 0.00050 0.00526
O6 0.00123 0.00010 0.00802
O7 -0.00095 -0.00447 -0.00079
O8 -0.00366 0.00444 -0.00167
O9 0.00132 0.01408 0.03643
O10 -0.00072 -0.00134 -0.00474
O11 0.08306 -0.13957 -0.13383
O12 -0.00052 0.00279 0.00192
O13 0.00663 0.01144 0.00117
O14 0.00130 -0.01597 0.00659
O15 0.00363 0.00205 0.00357
O16 0.00174 0.00495 0.00010
O17 -0.00153 -0.01216 -0.00803
O18 0.00158 -0.00099 -0.00089
O19 0.00268 0.00002 -0.00231
O20 0.00014 -0.00403 -0.00307
O21 0.00016 0.00193 0.00048
O22 0.00171 -0.00508 0.00017
O23 -0.01498 0.02157 -0.00385
O24 0.00150 0.00668 -0.00101
Na1 -0.00078 -0.00121 -0.00097
K1 -0.00087 -0.00184 -0.00221
K2 -0.00265 -0.00027 0.00450
Ca1 0.00133 -0.00523 -0.00684
Ca2 0.00193 0.00128 0.00410
Ca3 -0.00447 0.01555 0.01474
Ca4 0.00139 -0.00031 0.00130
Ca5 -0.00162 0.00496 0.00098
Ca6 0.01086 0.02126 0.01129
Cu1 0.00106 -0.00132 0.00298
Ta1 0.00205 0.00424 -0.00054
Ta2 -0.00365 0.00054 0.00284
Ta3 -0.06994 0.08851 0.05718
Ta4 0.00112 -0.02328 -0.00433
Ta5 -0.00152 0.00925 -0.00402
Ta6 0.00018 -0.00881 -0.00512
Tl1 0.00153 -0.00271 0.00065
Tl2 0.00034 -0.01067 0.00553

O11 moved by 0.00001 -0.01500 -0.00001
O1 -0.00077 -0.00033 -0.00020
O2 -0.00015 -0.00117 -0.00244
O3 0.01186 -0.01819 -0.00755
O4 0.00919 0.00233 -0.00314
O5 -0.00066 -0.00092 -0.00349
O6 -0.00366 0.00160 -0.00728
O7 0.00309 0.00388 0.00172
O8 0.00508 -0.00683 -0.00538
O9 -0.00237 -0.01493 -0.03754
O10 -0.00034 -0.00093 0.00417
O11 -0.08168 0.14121 0.13321
O12 -0.00202 -0.00276 -0.00516
O13 -0.00374 -0.00959 -0.00028
O14 0.00110 0.01549 -0.00985
O15 -0.00368 -0.00739 -0.00292
O16 -0.00055 -0.00803 0.00444
O17 0.00221 0.00993 0.00715
O18 -0.00012 0.00423 0.00081
O19 0.00204 0.00045 -0.00090
O20 -0.00006 0.00339 0.00208
O21 0.00026 -0.00153 -0.00033
O22 0.00139 0.00420 0.00174
O23 0.01580 -0.02387 0.00577
O24 0.00128 -0.00412 0.00080
Na1 -0.00120 0.00129 0.00033
K1 0.00066 0.00047 0.00344
K2 0.00133 0.00179 -0.00434
Ca1 -0.00152 0.00336 0.00738
Ca2 -0.00156 -0.00074 -0.00496
Ca3 0.00446 -0.01743 -0.01884
Ca4 -0.00065 0.00037 0.00127
Ca5 0.00055 -0.00272 -0.00060
Ca6 -0.01030 -0.01886 -0.01084
Cu1 -0.00038 0.00329 0.00281
Ta1 -0.00584 -0.00358 0.00547
Ta2 0.00544 -0.00078 -0.00116
Ta3 0.06729 -0.08222 -0.05613
Ta4 -0.00860 0.02738 0.00196
Ta5 -0.00396 -0.01010 -0.00103
Ta6 0.00317 0.00646 0.00561
Tl1 -0.00140 0.00149 -0.00200
Tl2 -0.00103 0.00437 -0.00380

O11 moved by -0.00011 -0.00739 0.01305
O1 -0.00083 0.00331 0.00513
O2 0.00015 0.00017 0.00239
O3 -0.00928 0.01081 0.00342
O4 -0.00150 0.00548 -0.00247
O5 -0.00090 0.00157 0.00248
O6 0.00089 -0.00021 0.00844
O7 0.00444 -0.00085 0.00412
O8 0.00148 -0.00111 -0.00309
O9 -0.00159 0.02203 0.01121
O10 -0.00165 -0.00443 0.00326
O11 0.04644 -0.04607 -0.13217
O12 -0.00167 -0.00109 -0.00453
O13 0.00140 -0.00013 0.00554
O14 -0.00916 -0.00209 0.00992
O15 0.00118 0.00410 -0.00017
O16 0.00076 -0.00145 0.00032
O17 -0.00036 -0.00108 -0.01068
O18 0.00179 -0.00267 0.00268
O19 -0.00029 -0.00204 0.00213
O20 0.00797 -0.00220 0.01385
O21 0.00173 -0.00116 0.00238
O22 -0.00923 0.00087 0.00634
O23 0.00844 -0.00552 -0.00968
O24 -0.00081 -0.00122 -0.00365
Na1 -0.00081 -0.00043 -0.00030
K1 -0.00029 -0.00185 -0.00129
K2 0.00064 0.00642 -0.00176
Ca1 0.00022 -0.00400 -0.00452
Ca2 -0.00048 0.00435 -0.00023
Ca3 -0.00445 0.00920 0.02794
Ca4 0.00083 0.00094 -0.00274
Ca5 -0.00130 0.00318 -0.00656
Ca6 0.00552 0.00119 0.01438
Cu1 0.00040 0.00136 0.00351
Ta1 0.00191 0.00510 -0.00835
Ta2 -0.00089 0.00336 -0.01531
Ta3 -0.03614 0.01170 0.06649
Ta4 -0.00375 -0.00040 0.00625
Ta5 -0.00024 -0.00934 0.00054
Ta6 0.00127 -0.00534 0.00087
Tl1 0.00004 -0.00019 0.00191
Tl2 -0.00191 -0.00029 0.00202

O11 moved by 0.00011 0.00739 -0.01305
O1 0.00001 -0.00206 -0.00325
O2 -0.00013 -0.00157 -0.00229
O3 0.00820 -0.00830 -0.00442
O4 0.00460 -0.00239 0.00261
O5 -0.00146 -0.00200 -0.00073
O6 -0.00331 0.00189 -0.00770
O7 -0.00225 0.00027 -0.00315
O8 -0.00003 -0.00130 -0.00398
O9 0.00045 -0.02265 -0.01303
O10 0.00060 0.00219 -0.00390
O11 -0.04848 0.04885 0.13688
O12 -0.00088 0.00113 0.00132
O13 0.00149 0.00201 -0.00472
O14 0.01127 0.00179 -0.01302
O15 -0.00118 -0.00944 0.00090
O16 0.00043 -0.00164 0.00427
O17 0.00102 -0.00115 0.00988
O18 -0.00033 0.00592 -0.00280
O19 0.00501 0.00251 -0.00533
O20 -0.00808 0.00158 -0.01516
O21 -0.00132 0.00159 -0.00222
O22 0.01250 -0.00179 -0.00452
O23 -0.00739 0.00301 0.01164
O24 0.00363 0.00382 0.00349
Na1 -0.00117 0.00050 -0.00034
K1 0.00009 0.00048 0.00255
K2 -0.00194 -0.00492 0.00187
Ca1 -0.00042 0.00214 0.00510
Ca2 0.00085 -0.00386 -0.00067
Ca3 0.00449 -0.01201 -0.03242
Ca4 -0.00009 -0.00087 0.00537
Ca5 0.00024 -0.00095 0.00687
Ca6 -0.00564 0.00114 -0.01439
Cu1 0.00029 0.00060 0.00226
Ta1 -0.00568 -0.00444 0.01323
Ta2 0.00265 -0.00359 0.01722
Ta3 0.03757 -0.00560 -0.06918
Ta4 -0.00378 0.00454 -0.00867
Ta5 -0.00526 0.00870 -0.00565
Ta6 0.00209 0.00295 -0.00044
Tl1 0.00011 -0.00101 -0.00324
Tl2 0.00118 -0.00610 -0.00019

O12 moved by 0.01500 -0.00001 0.00001
O1 0.00057 -0.00133 0.00216
O2 0.02382 0.00488 0.02630
O3 0.00007 0.00100 0.00152
O4 0.00709 0.00630 -0.00332
O5 -0.02092 -0.00480 0.01211
O6 -0.00163 -0.00073 0.00152
O7 0.00378 0.00063 0.00552
O8 0.00771 -0.00870 0.00394
O9 -0.00071 -0.00145 0.00163
O10 -0.00102 0.00021 0.00130
O11 -0.00139 0.00191 0.00099
O12 -0.28447 0.06837 -0.21668
O13 0.00001 0.00054 0.00297
O14 -0.00047 0.00140 0.00398
O15 0.00403 -0.02530 -0.00480
O16 0.05026 0.00935 -0.02035
O17 0.00102 -0.00129 -0.00194
O18 0.00071 0.00619 0.00199
O19 0.00754 0.00174 -0.00620
O20 -0.00012 -0.00025 -0.00046
O21 0.00327 0.01835 0.01191
O22 0.00317 -0.00134 0.00084
O23 0.00066 -0.00094 -0.00054
O24 0.01439 -0.00227 0.00166
Na1 0.00765 0.00191 -0.00356
K1 -0.00009 0.00102 -0.00055
K2 0.00271 0.00166 0.00245
Ca1 0.00002 0.00284 -0.00438
Ca2 -0.00325 -0.00293 0.00229
Ca3 0.00303 -0.00097 0.00048
Ca4 0.00011 -0.00089 -0.00169
Ca5 0.00161 -0.00181 -0.00218
Ca6 -0.00007 0.00298 -0.00176
Cu1 0.06448 -0.00809 0.08140
Ta1 -0.01035 -0.01504 -0.01000
Ta2 0.00176 -0.00131 -0.00378
Ta3 0.00154 0.00344 -0.00382
Ta4 -0.01691 -0.00872 0.01504
Ta5 -0.01358 0.00581 -0.00066
Ta6 0.14356 -0.03952 0.10763
Tl1 -0.00235 -0.00226 0.00019
Tl2 0.00270 -0.01059 -0.00315

O12 moved by -0.01500 0.00001 -0.00001
O1 -0.00136 0.00265 -0.00028
O2 -0.02423 -0.00637 -0.02659
O3 -0.00142 0.00187 -0.00243
O4 -0.00401 -0.00315 0.00342
O5 0.01897 0.00415 -0.00974
O6 -0.00079 0.00243 -0.00075
O7 -0.00165 -0.00127 -0.00458
O8 -0.00610 0.00628 -0.01073
O9 -0.00039 0.00064 -0.00322
O10 -0.00004 -0.00243 -0.00200
O11 -0.00049 0.00042 0.00106
O12 0.28883 -0.07087 0.21921
O13 0.00296 0.00148 -0.00211
O14 0.00285 -0.00189 -0.00727
O15 -0.00394 0.02015 0.00560
O16 -0.05018 -0.01257 0.02529
O17 -0.00059 -0.00100 0.00100
O18 0.00078 -0.00300 -0.00210
O19 -0.00284 -0.00132 0.00297
O20 0.00019 -0.00036 -0.00066
O21 -0.00271 -0.01815 -0.01178
O22 -0.00007 0.00047 0.00102
O23 0.00048 -0.00151 0.00234
O24 -0.01158 0.00482 -0.00186
Na1 -0.00831 -0.00156 0.00211
K1 -0.00008 -0.00239 0.00177
K2 -0.00398 -0.00036 -0.00222
Ca1 -0.00029 -0.00472 0.00488
Ca2 0.00359 0.00346 -0.00315
Ca3 -0.00314 -0.00086 -0.00388
Ca4 0.00066 0.00093 0.00427
Ca5 -0.00265 0.00405 0.00252
Ca6 0.00005 -0.00056 0.00197
Cu1 -0.06275 0.00900 -0.07116
Ta1 0.00654 0.01587 0.01498
Ta2 -0.00008 0.00102 0.00561
Ta3 0.00004 0.00224 0.00211
Ta4 0.00922 0.01272 -0.01741
Ta5 0.00810 -0.00654 -0.00426
Ta6 -0.14873 0.04088 -0.11745
Tl1 0.00249 0.00104 -0.00158
Tl2 -0.00337 0.00431 0.00511

O12 moved by -0.00001 0.01500 0.00001
O1 -0.00063 0.00231 -0.00041
O2 -0.00736 -0.00330 -0.00920
O3 -0.00067 0.00255 -0.00389
O4 0.00368 0.00421 0.00016
O5 -0.00203 -0.00393 -0.01695
O6 -0.00150 0.00160 -0.00052
O7 0.00164 -0.00062 0.00066
O8 0.00338 -0.00856 -0.00390
O9 -0.00090 0.00033 -0.00330
O10 -0.00042 -0.00286 0.00370
O11 -0.00150 0.00394 0.00132
O12 0.06864 -0.08420 0.08399
O13 0.00104 -0.00142 -0.00361
O14 0.00030 0.00218 -0.00217
O15 -0.01064 0.00930 -0.00415
O16 0.00150 -0.01044 0.00475
O17 0.00055 0.00125 0.00168
O18 0.00033 0.00140 0.00040
O19 -0.00067 -0.00072 0.00231
O20 0.00127 0.00228 0.00004
O21 0.00867 -0.00637 0.00969
O22 -0.00114 0.00347 0.00089
O23 0.00539 0.00721 -0.00391
O24 -0.00706 0.00358 -0.00366
Na1 0.00200 0.00496 -0.00330
K1 -0.00025 -0.00114 0.00168
K2 0.00024 0.00239 -0.00008
Ca1 0.00036 -0.00250 0.00363
Ca2 -0.00038 -0.00156 -0.00284
Ca3 -0.00124 -0.00701 -0.00097
Ca4 0.00028 -0.00017 0.00162
Ca5 -0.00114 0.00270 -0.00171
Ca6 -0.00001 -0.00104 0.00139
Cu1 -0.01682 0.02072 -0.02361
Ta1 -0.00017 0.00696 0.00037
Ta2 0.00246 0.00060 0.00230
Ta3 0.00156 -0.00579 0.00458
Ta4 -0.00399 0.00799 0.00671
Ta5 0.00218 -0.01098 -0.00248
Ta6 -0.04355 0.05457 -0.04236
Tl1 -0.00005 0.00088 -0.00136
Tl2 -0.00337 0.00522 0.00253

O12 moved by 0.00001 -0.01500 -0.00001
O1 -0.00017 -0.00103 0.00229
O2 0.00753 0.00198 0.00947
O3 -0.00072 0.00037 0.00301
O4 -0.00054 -0.00109 -0.00011
O5 -0.00037 0.00330 0.01886
O6 -0.00092 0.00008 0.00129
O7 0.00055 -0.00001 0.00037
O8 -0.00178 0.00625 -0.00308
O9 -0.00018 -0.00113 0.00174
O10 -0.00064 0.00059 -0.00427
O11 -0.00039 -0.00161 0.00074
O12 -0.07068 0.08513 -0.08691
O13 0.00193 0.00339 0.00445
O14 0.00198 -0.00258 -0.00098
O15 0.01048 -0.01481 0.00463
O16 0.00008 0.00751 -0.00042
O17 -0.00013 -0.00357 -0.00265
O18 0.00112 0.00188 -0.00048
O19 0.00542 0.00123 -0.00554
O20 -0.00123 -0.00292 -0.00117
O21 -0.00821 0.00705 -0.00944
O22 0.00429 -0.00438 0.00095
O23 -0.00445 -0.00983 0.00583
O24 0.00995 -0.00091 0.00346
Na1 -0.00401 -0.00494 0.00273
K1 0.00006 -0.00021 -0.00048
K2 -0.00146 -0.00166 0.00015
Ca1 -0.00058 0.00065 -0.00319
Ca2 0.00071 0.00201 0.00203
Ca3 0.00114 0.00514 -0.00237
Ca4 0.00047 0.00022 0.00097
Ca5 0.00010 -0.00051 0.00198
Ca6 -0.00004 0.00347 -0.00121
Cu1 0.01703 -0.01819 0.02894
Ta1 -0.00367 -0.00641 0.00431
Ta2 -0.00069 -0.00084 -0.00050
Ta3 0.00006 0.01152 -0.00639
Ta4 -0.00362 -0.00428 -0.00887
Ta5 -0.00775 0.01040 -0.00242
Ta6 0.04653 -0.05781 0.04281
Tl1 0.00019 -0.00206 0.00002
Tl2 0.00255 -0.01140 -0.00056

O12 moved by -0.00011 -0.00739 0.01305
O1 -0.00002 -0.00252 0.00344
O2 0.02311 0.00560 0.03132
O3 -0.00031 -0.00120 0.00494
O4 0.00153 -0.00001 -0.00401
O5 0.00034 -0.01535 0.05086
O6 -0.00070 -0.00300 0.00288
O7 0.00409 0.00101 0.00814
O8 0.00725 -0.00432 -0.00254
O9 0.00054 -0.00144 0.00555
O10 -0.00046 0.00003 0.00391
O11 -0.00072 0.00287 -0.00030
O12 -0.22187 0.11527 -0.34116
O13 0.00002 0.00225 0.00911
O14 -0.00247 0.00233 0.00818
O15 0.00912 -0.02757 -0.00607
O16 0.00132 0.00555 -0.01599
O17 -0.00003 -0.00290 -0.00428
O18 -0.00052 0.00790 0.00312
O19 0.00300 0.00437 -0.00231
O20 -0.00093 -0.00178 0.00041
O21 0.00586 0.02058 0.00729
O22 0.00361 -0.00300 0.00081
O23 -0.00325 -0.01131 0.00286
O24 0.01116 -0.00564 -0.00048
Na1 -0.00685 -0.00389 0.01128
K1 0.00099 0.00213 -0.00244
K2 0.00013 -0.00034 0.00478
Ca1 -0.00246 0.00580 -0.00851
Ca2 -0.00131 -0.00155 0.00577
Ca3 0.00212 0.00512 0.00123
Ca4 -0.00016 -0.00086 -0.00293
Ca5 0.00091 -0.00683 -0.00813
Ca6 -0.00011 0.00352 -0.00237
Cu1 0.08532 -0.02725 0.13470
Ta1 -0.00622 -0.01745 -0.01668
Ta2 0.00160 -0.00097 -0.00978
Ta3 0.00040 0.00853 -0.00914
Ta4 -0.00791 0.00351 -0.00114
Ta5 -0.01119 0.01213 0.00030
Ta6 0.10637 -0.05824 0.13737
Tl1 -0.00085 -0.00392 0.00141
Tl2 -0.00049 -0.00715 -0.00136

O12 moved by 0.00011 0.00739 -0.01305
O1 -0.00079 0.00385 -0.00153
O2 -0.02325 -0.00701 -0.03170
O3 -0.00108 0.00413 -0.00590
O4 0.00149 0.00306 0.00415
O5 -0.00255 0.01534 -0.05060
O6 -0.00172 0.00476 -0.00211
O7 -0.00194 -0.00167 -0.00719
O8 -0.00547 0.00197 -0.00442
O9 -0.00166 0.00062 -0.00723
O10 -0.00060 -0.00226 -0.00460
O11 -0.00115 -0.00055 0.00234
O12 0.22143 -0.11580 0.33694
O13 0.00290 -0.00023 -0.00824
O14 0.00480 -0.00284 -0.01146
O15 -0.00917 0.02250 0.00686
O16 0.00017 -0.00858 0.02050
O17 0.00044 0.00059 0.00332
O18 0.00199 -0.00468 -0.00323
O19 0.00165 -0.00391 -0.00082
O20 0.00100 0.00117 -0.00151
O21 -0.00533 -0.02042 -0.00704
O22 -0.00052 0.00214 0.00105
O23 0.00429 0.00877 -0.00106
O24 -0.00831 0.00825 0.00020
Na1 0.00540 0.00403 -0.01213
K1 -0.00121 -0.00351 0.00367
K2 -0.00142 0.00160 -0.00455
Ca1 0.00229 -0.00775 0.00906
Ca2 0.00168 0.00202 -0.00664
Ca3 -0.00227 -0.00699 -0.00466
Ca4 0.00092 0.00089 0.00553
Ca5 -0.00199 0.00920 0.00850
Ca6 0.00007 -0.00111 0.00260
Cu1 -0.07745 0.02763 -0.11981
Ta1 0.00249 0.01828 0.02157
Ta2 0.00011 0.00063 0.01160
Ta3 0.00124 -0.00278 0.00746
Ta4 0.00036 0.00026 -0.00094
Ta5 0.00580 -0.01285 -0.00523
Ta6 -0.11350 0.05765 -0.14319
Tl1 0.00100 0.00276 -0.00275
Tl2 -0.00021 0.00082 0.00322

O13 moved by 0.01500 -0.00001 0.00001
O1 -0.00185 0.00130 -0.01478
O2 -0.00058 -0.00098 0.00036
O3 -0.00346 0.01792 -0.00244
O4 0.00209 0.00008 0.00145
O5 -0.00243 -0.00160 0.00225
O6 0.01520 -0.00541 0.02661
O7 0.00173 0.00071 -0.00097
O8 0.05012 -0.00621 0.00132
O9 -0.00077 -0.00176 -0.00316
O10 0.00581 0.00990 0.00450
O11 -0.00213 0.00634 0.00389
O12 -0.00277 -0.00040 -0.00358
O13 -0.13316 -0.04701 -0.07228
O14 0.00011 0.00219 -0.00256
O15 -0.00168 -0.00546 0.00031
O16 -0.00304 -0.00937 0.01710
O17 -0.00139 -0.00026 0.00227
O18 -0.00427 0.00087 -0.00480
O19 0.00308 0.00092 -0.00017
O20 -0.00525 -0.00411 0.01863
O21 -0.00109 0.00083 0.00166
O22 0.00284 0.00067 0.00248
O23 -0.00673 0.00530 0.00301
O24 0.02809 0.01103 0.01139
Na1 -0.00195 0.00085 -0.00087
K1 -0.00257 -0.00044 0.00237
K2 -0.00170 -0.00035 -0.00170
Ca1 0.00840 0.00602 0.00209
Ca2 0.00302 -0.00344 -0.00498
Ca3 -0.00184 -0.00031 -0.00545
Ca4 -0.00878 0.00157 0.00686
Ca5 -0.00104 -0.00237 -0.00034
Ca6 -0.00245 -0.00344 0.00105
Cu1 -0.00472 0.00429 0.00134
Ta1 -0.00145 -0.00188 0.00246
Ta2 0.03846 0.00591 -0.00837
Ta3 0.00960 -0.00636 -0.00183
Ta4 0.01430 0.01818 0.02155
Ta5 0.00282 0.00484 -0.00423
Ta6 0.00990 0.00303 -0.00578
Tl1 -0.00062 0.00301 -0.00207
Tl2 0.00208 -0.00462 0.00548

O13 moved by -0.01500 0.00001 -0.00001
O1 0.00120 0.00001 0.01659
O2 0.00058 -0.00045 -0.00027
O3 0.00218 -0.01511 0.00161
O4 0.00102 0.00306 -0.00137
O5 0.00008 0.00120 -0.00051
O6 -0.01759 0.00705 -0.02542
O7 0.00043 -0.00136 0.00195
O8 -0.04999 0.00388 -0.00855
O9 -0.00034 0.00091 0.00156
O10 -0.00699 -0.01212 -0.00487
O11 0.00026 -0.00401 -0.00186
O12 0.00018 0.00049 0.00025
O13 0.13869 0.05109 0.07566
O14 0.00220 -0.00267 -0.00065
O15 0.00168 0.00020 0.00039
O16 0.00432 0.00644 -0.01270
O17 0.00181 -0.00207 -0.00332
O18 0.00585 0.00225 0.00470
O19 0.00164 -0.00047 -0.00304
O20 0.00551 0.00353 -0.02000
O21 0.00151 -0.00045 -0.00152
O22 0.00030 -0.00157 -0.00064
O23 0.00787 -0.00788 -0.00118
O24 -0.02554 -0.00842 -0.01166
Na1 -0.00003 -0.00078 0.00025
K1 0.00236 -0.00092 -0.00117
K2 0.00039 0.00173 0.00197
Ca1 -0.00855 -0.00810 -0.00154
Ca2 -0.00267 0.00401 0.00418
Ca3 0.00173 -0.00160 0.00209
Ca4 0.00948 -0.00154 -0.00436
Ca5 -0.00003 0.00465 0.00070
Ca6 0.00241 0.00587 -0.00084
Cu1 0.00535 -0.00238 0.00464
Ta1 -0.00233 0.00270 0.00242
Ta2 -0.03706 -0.00604 0.01009
Ta3 -0.00798 0.01217 0.00012
Ta4 -0.02303 -0.01622 -0.02651
Ta5 -0.00838 -0.00561 -0.00050
Ta6 -0.00657 -0.00548 0.00635
Tl1 0.00074 -0.00426 0.00071
Tl2 -0.00276 -0.00170 -0.00374

O13 moved by -0.00001 0.01500 0.00001
O1 0.00094 -0.00815 -0.00895
O2 0.00170 0.00334 0.00042
O3 0.00783 0.03274 0.00403
O4 0.00136 0.00072 -0.00070
O5 -0.00271 0.00111 -0.00054
O6 0.00094 -0.01441 -0.00475
O7 0.00016 0.00407 -0.00250
O8 0.01132 -0.01405 -0.00774
O9 -0.00187 0.00511 -0.00038
O10 0.00984 0.00940 0.00423
O11 -0.00417 0.01168 0.00570
O12 -0.00173 -0.00240 -0.00151
O13 -0.04708 -0.11499 -0.08699
O14 0.00195 0.00700 -0.00581
O15 -0.00133 -0.00519 -0.00115
O16 -0.00259 -0.01278 0.01152
O17 0.00017 0.00362 0.00575
O18 -0.01203 0.02570 0.01152
O19 0.00139 0.00300 0.00129
O20 -0.01033 -0.00407 0.02823
O21 0.00042 0.00321 0.00294
O22 0.00127 0.00032 0.00287
O23 -0.00364 0.01336 0.01026
O24 0.02743 0.01796 0.01563
Na1 -0.00142 0.00079 -0.00089
K1 -0.00129 -0.00079 0.00303
K2 -0.00155 -0.00021 -0.00280
Ca1 0.00559 -0.00822 0.01747
Ca2 0.00324 -0.00338 -0.00980
Ca3 -0.00216 -0.00053 -0.00168
Ca4 0.00008 0.00467 0.00202
Ca5 -0.00030 -0.00549 -0.00050
Ca6 -0.00317 -0.00586 0.00032
Cu1 -0.00038 0.00347 0.00163
Ta1 -0.00130 -0.01894 0.00308
Ta2 0.01740 0.05802 0.01540
Ta3 0.01171 -0.02322 -0.00682
Ta4 -0.01897 0.02805 -0.00277
Ta5 0.00422 0.00462 -0.00605
Ta6 0.00517 0.00136 -0.00335
Tl1 0.00055 0.00049 0.00219
Tl2 0.00329 -0.00113 0.00619

O13 moved by 0.00001 -0.01500 -0.00001
O1 -0.00165 0.00957 0.01052
O2 -0.00168 -0.00476 -0.00026
O3 -0.00952 -0.03048 -0.00510
O4 0.00173 0.00240 0.00078
O5 0.00036 -0.00155 0.00238
O6 -0.00347 0.01616 0.00530
O7 0.00198 -0.00472 0.00347
O8 -0.00960 0.01176 0.00078
O9 0.00081 -0.00592 -0.00124
O10 -0.01081 -0.01164 -0.00460
O11 0.00230 -0.00933 -0.00369
O12 -0.00079 0.00241 -0.00163
O13 0.05083 0.11750 0.08743
O14 0.00039 -0.00749 0.00256
O15 0.00133 -0.00011 0.00186
O16 0.00384 0.00981 -0.00689
O17 0.00023 -0.00599 -0.00681
O18 0.01329 -0.02219 -0.01132
O19 0.00329 -0.00253 -0.00446
O20 0.01037 0.00355 -0.02925
O21 0.00002 -0.00278 -0.00274
O22 0.00185 -0.00123 -0.00104
O23 0.00470 -0.01592 -0.00854
O24 -0.02467 -0.01547 -0.01590
Na1 -0.00056 -0.00072 0.00024
K1 0.00110 -0.00062 -0.00181
K2 0.00023 0.00158 0.00305
Ca1 -0.00582 0.00590 -0.01687
Ca2 -0.00287 0.00390 0.00894
Ca3 0.00204 -0.00135 -0.00164
Ca4 0.00065 -0.00452 0.00062
Ca5 -0.00075 0.00774 0.00084
Ca6 0.00314 0.00824 -0.00008
Cu1 0.00109 -0.00154 0.00410
Ta1 -0.00247 0.01954 0.00175
Ta2 -0.01500 -0.05796 -0.01168
Ta3 -0.01018 0.02903 0.00518
Ta4 0.01002 -0.02481 -0.00113
Ta5 -0.00971 -0.00528 0.00129
Ta6 -0.00184 -0.00375 0.00365
Tl1 -0.00045 -0.00161 -0.00354
Tl2 -0.00377 -0.00485 -0.00451

O13 moved by -0.00011 -0.00739 0.01305
O1 -0.02043 -0.00644 0.03985
O2 0.00061 -0.00256 0.00386
O3 -0.00607 -0.00164 -0.01230
O4 -0.00179 -0.00431 0.00496
O5 -0.00328 -0.00448 0.00743
O6 0.02519 -0.00623 0.02569
O7 0.00035 -0.00046 -0.00245
O8 0.01170 -0.00126 -0.01532
O9 -0.00023 -0.00226 -0.00534
O10 0.01575 0.01720 -0.01251
O11 -0.00037 -0.00336 0.00418
O12 0.00120 -0.00230 0.00510
O13 -0.03785 -0.01787 -0.17015
O14 0.00284 0.00008 -0.00506
O15 0.00240 -0.01106 0.00550
O16 0.00241 -0.00569 0.02701
O17 0.00177 0.00181 0.00872
O18 -0.00760 0.01608 -0.00384
O19 0.00257 0.00202 0.00071
O20 -0.00827 -0.00554 0.02549
O21 -0.00022 0.00273 0.00402
O22 0.00108 0.00282 0.00596
O23 -0.00224 0.01114 0.00360
O24 0.02009 0.01245 0.01599
Na1 -0.00158 0.00148 -0.00250
K1 -0.00032 0.00152 0.00226
K2 -0.00112 -0.00140 -0.00260
Ca1 -0.00087 0.01771 -0.00106
Ca2 0.00263 -0.00656 -0.00753
Ca3 -0.00095 0.00197 -0.01162
Ca4 -0.00230 -0.00264 0.00736
Ca5 -0.00047 -0.00220 0.00115
Ca6 0.00061 -0.00193 0.00199
Cu1 -0.00043 0.00248 0.00241
Ta1 -0.00208 -0.00737 0.00293
Ta2 0.01106 -0.00050 0.05537
Ta3 -0.00181 -0.00152 0.00552
Ta4 -0.00909 -0.01169 0.02602
Ta5 0.00145 0.00689 -0.02515
Ta6 0.00809 0.00812 -0.02140
Tl1 -0.00082 0.00484 -0.00156
Tl2 -0.00165 -0.00004 0.00733

O13 moved by 0.00011 0.00739 -0.01305
O1 0.01914 0.00768 -0.03725
O2 -0.00061 0.00110 -0.00377
O3 0.00472 0.00470 0.01133
O4 0.00486 0.00740 -0.00483
O5 0.00094 0.00404 -0.00564
O6 -0.02707 0.00787 -0.02458
O7 0.00182 -0.00016 0.00342
O8 -0.00994 -0.00117 0.00839
O9 -0.00085 0.00149 0.00371
O10 -0.01667 -0.01937 0.01166
O11 -0.00155 0.00582 -0.00211
O12 -0.00370 0.00233 -0.00828
O13 0.04033 0.01851 0.16691
O14 -0.00053 -0.00051 0.00180
O15 -0.00239 0.00572 -0.00477
O16 -0.00136 0.00256 -0.02289
O17 -0.00133 -0.00405 -0.00962
O18 0.00907 -0.01296 0.00359
O19 0.00215 -0.00158 -0.00391
O20 0.00841 0.00495 -0.02659
O21 0.00064 -0.00236 -0.00388
O22 0.00203 -0.00365 -0.00408
O23 0.00328 -0.01355 -0.00169
O24 -0.01704 -0.00961 -0.01624
Na1 -0.00039 -0.00139 0.00186
K1 0.00011 -0.00289 -0.00100
K2 -0.00021 0.00277 0.00283
Ca1 0.00072 -0.01988 0.00195
Ca2 -0.00225 0.00707 0.00664
Ca3 0.00084 -0.00386 0.00821
Ca4 0.00298 0.00269 -0.00467
Ca5 -0.00059 0.00444 -0.00081
Ca6 -0.00067 0.00426 -0.00177
Cu1 0.00114 -0.00051 0.00331
Ta1 -0.00170 0.00815 0.00196
Ta2 -0.00881 0.00240 -0.04978
Ta3 0.00351 0.00704 -0.00729
Ta4 0.00062 0.01465 -0.02858
Ta5 -0.00696 -0.00766 0.02013
Ta6 -0.00483 -0.01049 0.02188
Tl1 0.00094 -0.00601 0.00017
Tl2 0.00115 -0.00601 -0.00569

O14 moved by 0.01500 -0.00001 0.00001
O1 -0.00116 0.00117 0.00099
O2 -0.00462 -0.01341 -0.01460
O3 -0.00375 -0.01067 0.00642
O4 0.00260 0.00059 0.00009
O5 -0.00297 0.00099 0.00592
O6 -0.00227 0.00230 0.00043
O7 0.05138 -0.00193 0.00391
O8 0.00057 0.00009 -0.00233
O9 0.01895 0.02985 -0.01014
O10 -0.00072 -0.00654 0.00224
O11 0.00526 0.00141 -0.01060
O12 -0.00291 -0.00083 -0.00622
O13 0.00042 0.00173 0.00274
O14 -0.17668 -0.03935 0.06252
O15 -0.00179 -0.00354 -0.00134
O16 -0.00132 0.00018 0.00055
O17 -0.00347 -0.00413 0.00330
O18 -0.00381 0.02043 -0.00392
O19 0.04027 0.00990 -0.02397
O20 -0.00152 0.00066 -0.00181
O21 -0.00680 -0.00071 -0.00375
O22 0.00214 0.00111 -0.00054
O23 -0.00782 0.01742 -0.00637
O24 0.00141 0.00125 -0.00190
Na1 -0.00223 0.00144 0.00131
K1 -0.00300 0.00036 -0.00073
K2 -0.00221 -0.00007 0.00192
Ca1 0.00692 -0.00294 -0.00492
Ca2 0.00401 -0.00165 0.00555
Ca3 -0.00081 0.00000 0.00175
Ca4 -0.00240 -0.00335 0.00014
Ca5 0.01117 0.00283 0.00732
Ca6 -0.00971 0.00607 -0.00406
Cu1 0.00038 0.00042 0.00368
Ta1 0.02363 0.00235 -0.01398
Ta2 0.01189 -0.00586 -0.00045
Ta3 0.04702 -0.00440 0.00239
Ta4 0.00300 -0.00161 -0.00638
Ta5 -0.00166 -0.00054 -0.00100
Ta6 0.01290 0.00076 0.00801
Tl1 -0.00040 -0.00404 -0.00421
Tl2 0.00007 0.00223 0.00205

O14 moved by -0.01500 0.00001 -0.00001
O1 0.00035 0.00011 0.00092
O2 0.00483 0.01221 0.01478
O3 0.00256 0.01337 -0.00727
O4 0.00047 0.00253 0.00003
O5 0.00055 -0.00131 -0.00406
O6 -0.00014 -0.00063 0.00035
O7 -0.05059 0.00132 -0.00310
O8 0.00089 -0.00249 -0.00478
O9 -0.02009 -0.03012 0.00835
O10 -0.00040 0.00412 -0.00288
O11 -0.00734 0.00116 0.01261
O12 0.00041 0.00086 0.00311
O13 0.00251 0.00019 -0.00199
O14 0.18104 0.03985 -0.07106
O15 0.00179 -0.00173 0.00210
O16 0.00251 -0.00328 0.00409
O17 0.00403 0.00187 -0.00409
O18 0.00538 -0.01744 0.00379
O19 -0.03603 -0.00956 0.02104
O20 0.00157 -0.00131 0.00075
O21 0.00726 0.00116 0.00397
O22 0.00099 -0.00202 0.00244
O23 0.00911 -0.02013 0.00832
O24 0.00143 0.00140 0.00172
Na1 0.00025 -0.00139 -0.00199
K1 0.00280 -0.00177 0.00197
K2 0.00091 0.00145 -0.00172
Ca1 -0.00709 0.00119 0.00556
Ca2 -0.00369 0.00220 -0.00652
Ca3 0.00068 -0.00188 -0.00519
Ca4 0.00315 0.00348 0.00247
Ca5 -0.01034 -0.00092 -0.00553
Ca6 0.00963 -0.00377 0.00438
Cu1 0.00031 0.00154 0.00209
Ta1 -0.02981 -0.00295 0.02300
Ta2 -0.01016 0.00577 0.00226
Ta3 -0.04554 0.01037 -0.00480
Ta4 -0.01064 0.00569 0.00407
Ta5 -0.00382 -0.00018 -0.00408
Ta6 -0.00957 -0.00319 -0.00780
Tl1 0.00051 0.00286 0.00291
Tl2 -0.00074 -0.00862 -0.00021

O14 moved by -0.00001 0.01500 0.00001
O1 0.00039 0.00469 -0.00032
O2 -0.00597 -0.00705 0.00937
O3 -0.01508 0.03268 -0.01031
O4 0.00132 0.00007 0.00144
O5 -0.00075 -0.00373 0.00454
O6 -0.00305 0.00686 -0.00026
O7 0.00865 -0.01006 0.00647
O8 -0.00369 0.00421 -0.00162
O9 0.03170 0.02518 -0.00625
O10 -0.00085 0.00682 -0.00246
O11 0.01411 -0.01468 -0.00997
O12 0.00035 0.00238 0.00267
O13 0.00391 0.00825 0.00489
O14 -0.03913 -0.13845 0.08425
O15 0.00125 -0.00503 0.00105
O16 0.00213 0.00435 -0.00308
O17 -0.00546 -0.00905 -0.01000
O18 0.00576 0.02507 -0.01160
O19 0.01065 0.01004 -0.01175
O20 -0.00050 0.00127 -0.00497
O21 -0.00017 -0.00332 -0.01040
O22 0.00176 0.00089 -0.00202
O23 -0.01106 0.02490 -0.00823
O24 -0.00146 0.00517 -0.00386
Na1 -0.00047 0.00085 -0.00018
K1 -0.00072 -0.00125 -0.00194
K2 -0.00127 -0.00063 0.00291
Ca1 -0.00011 -0.01374 -0.01205
Ca2 0.00196 -0.00117 0.00771
Ca3 -0.00001 0.00138 0.00188
Ca4 -0.00078 -0.00412 0.00102
Ca5 -0.00005 0.01185 -0.00350
Ca6 -0.00361 0.00566 0.00113
Cu1 0.00042 -0.00004 0.00321
Ta1 -0.01199 0.01759 0.01000
Ta2 0.00681 -0.02015 0.00401
Ta3 0.01868 0.05415 -0.02837
Ta4 0.00288 -0.02027 0.00217
Ta5 -0.00303 0.00177 0.00436
Ta6 -0.00310 0.00544 -0.00116
Tl1 -0.00103 -0.00176 -0.00470
Tl2 0.00055 -0.00702 -0.00407

O14 moved by 0.00001 -0.01500 -0.00001
O1 -0.00120 -0.00340 0.00224
O2 0.00597 0.00547 -0.00933
O3 0.01336 -0.02920 0.00916
O4 0.00177 0.00301 -0.00135
O5 -0.00158 0.00324 -0.00280
O6 0.00064 -0.00516 0.00104
O7 -0.00622 0.00942 -0.00544
O8 0.00511 -0.00655 -0.00544
O9 -0.03195 -0.02553 0.00460
O10 -0.00014 -0.00909 0.00191
O11 -0.01578 0.01674 0.01200
O12 -0.00295 -0.00238 -0.00601
O13 -0.00095 -0.00623 -0.00403
O14 0.03988 0.13483 -0.08304
O15 -0.00124 -0.00034 -0.00036
O16 -0.00090 -0.00736 0.00750
O17 0.00588 0.00669 0.00912
O18 -0.00451 -0.02207 0.01179
O19 -0.00561 -0.00952 0.00819
O20 0.00055 -0.00188 0.00389
O21 0.00057 0.00374 0.01040
O22 0.00136 -0.00175 0.00387
O23 0.01214 -0.02723 0.01007
O24 0.00425 -0.00254 0.00356
Na1 -0.00152 -0.00074 -0.00042
K1 0.00050 -0.00009 0.00313
K2 -0.00006 0.00197 -0.00263
Ca1 -0.00007 0.01188 0.01241
Ca2 -0.00156 0.00162 -0.00850
Ca3 -0.00012 -0.00324 -0.00524
Ca4 0.00153 0.00413 0.00155
Ca5 -0.00107 -0.00959 0.00380
Ca6 0.00351 -0.00316 -0.00097
Cu1 0.00028 0.00197 0.00259
Ta1 0.00796 -0.01675 -0.00499
Ta2 -0.00508 0.01988 -0.00222
Ta3 -0.01639 -0.04585 0.02253
Ta4 -0.01046 0.02408 -0.00432
Ta5 -0.00245 -0.00245 -0.00932
Ta6 0.00653 -0.00773 0.00185
Tl1 0.00115 0.00053 0.00334
Tl2 -0.00117 0.00065 0.00586

O14 moved by -0.00011 -0.00739 0.01305
O1 -0.00230 -0.00310 0.00519
O2 -0.00050 0.01950 0.01781
O3 0.01299 -0.02418 -0.00192
O4 0.00229 0.00552 0.00128
O5 -0.00145 0.00721 0.00299
O6 0.00161 -0.00480 0.00180
O7 -0.01451 0.00883 -0.02181
O8 0.00459 -0.00574 -0.00743
O9 -0.03234 -0.02492 -0.01498
O10 -0.00151 -0.01237 -0.00157
O11 -0.02473 0.01585 0.02171
O12 0.00284 -0.00163 0.00593
O13 -0.00053 -0.00619 -0.00730
O14 0.08059 0.13674 -0.21796
O15 -0.00221 0.00643 0.00401
O16 -0.00158 -0.00941 0.01531
O17 0.01655 0.00674 0.03327
O18 -0.00073 -0.03415 0.00740
O19 -0.02752 -0.01819 0.03390
O20 0.00027 -0.00340 0.00729
O21 0.00315 0.00335 0.03056
O22 0.00256 -0.00420 0.00755
O23 0.02325 -0.04910 0.02120
O24 0.00412 -0.00176 0.00583
Na1 -0.00033 -0.00257 -0.00389
K1 0.00152 -0.00244 0.00435
K2 0.00097 0.00381 -0.00547
Ca1 -0.00353 -0.00404 0.01381
Ca2 -0.00422 0.00787 -0.01668
Ca3 -0.00031 -0.00519 -0.01086
Ca4 0.00210 0.00722 0.00320
Ca5 0.00815 -0.00876 0.02039
Ca6 0.00399 -0.00229 0.00374
Cu1 -0.00030 0.00323 0.00140
Ta1 0.00631 -0.00377 0.02741
Ta2 -0.00780 0.02578 -0.00134
Ta3 -0.02724 -0.02051 0.05584
Ta4 -0.01560 0.02822 -0.00070
Ta5 -0.00272 -0.00881 -0.02446
Ta6 -0.00451 -0.01624 -0.02752
Tl1 -0.00008 -0.00190 0.00407
Tl2 -0.00138 -0.00660 0.00669

O14 moved by 0.00011 0.00739 -0.01305
O1 0.00153 0.00440 -0.00337
O2 0.00060 -0.02079 -0.01785
O3 -0.01447 0.02712 0.00128
O4 0.00074 -0.00252 -0.00113
O5 -0.00089 -0.00769 -0.00130
O6 -0.00404 0.00652 -0.00107
O7 0.01705 -0.00943 0.02250
O8 -0.00327 0.00346 0.00038
O9 0.03181 0.02435 0.01421
O10 0.00050 0.01026 0.00088
O11 0.02349 -0.01391 -0.02006
O12 -0.00534 0.00175 -0.00901
O13 0.00351 0.00825 0.00814
O14 -0.07780 -0.14458 0.21966
O15 0.00227 -0.01186 -0.00328
O16 0.00278 0.00650 -0.01079
O17 -0.01650 -0.00920 -0.03481
O18 0.00207 0.03709 -0.00750
O19 0.03192 0.01837 -0.03664
O20 -0.00021 0.00277 -0.00849
O21 -0.00266 -0.00288 -0.02998
O22 0.00055 0.00330 -0.00576
O23 -0.02260 0.04778 -0.01985
O24 -0.00138 0.00449 -0.00602
Na1 -0.00164 0.00265 0.00326
K1 -0.00175 0.00110 -0.00314
K2 -0.00231 -0.00248 0.00576
Ca1 0.00341 0.00249 -0.01329
Ca2 0.00462 -0.00737 0.01590
Ca3 0.00019 0.00342 0.00758
Ca4 -0.00133 -0.00719 -0.00056
Ca5 -0.00821 0.01099 -0.01947
Ca6 -0.00416 0.00476 -0.00367
Cu1 0.00101 -0.00131 0.00437
Ta1 -0.01483 0.00377 -0.01844
Ta2 0.00942 -0.02615 0.00330
Ta3 0.03165 0.03366 -0.06707
Ta4 0.00832 -0.02464 -0.00182
Ta5 -0.00276 0.00834 0.01975
Ta6 0.00773 0.01374 0.02801
Tl1 0.00017 0.00066 -0.00554
Tl2 0.00076 0.00008 -0.00506

O15 moved by 0.01500 -0.00001 0.00001
O1 -0.00355 -0.00846 0.02003
O2 -0.00266 0.01030 0.00691
O3 -0.00159 0.00099 -0.00099
O4 0.04995 0.00150 -0.00497
O5 0.01244 -0.02270 -0.01995
O6 -0.00157 0.00595 -0.00387
O7 0.00169 -0.00042 -0.00131
O8 0.00175 -0.00079 -0.00210
O9 -0.00166 -0.00050 -0.00324
O10 -0.00112 -0.00498 0.00340
O11 -0.00160 0.00486 0.00452
O12 0.00264 -0.01061 0.00291
O13 -0.00022 -0.00034 0.00237
O14 -0.00064 0.00101 -0.00346
O15 -0.17578 0.06536 0.00347
O16 -0.00366 0.00306 0.00326
O17 -0.00374 -0.01283 -0.01650
O18 -0.00150 -0.00073 -0.00069
O19 0.00336 -0.00180 -0.00136
O20 -0.00727 -0.00288 0.00203
O21 -0.00465 -0.01356 -0.01070
O22 0.03653 -0.02349 0.00897
O23 -0.00070 -0.00263 0.00053
O24 0.00187 -0.00094 -0.00076
Na1 -0.00516 -0.00250 -0.00117
K1 -0.00294 -0.00209 0.00007
K2 -0.00203 0.00244 0.00013
Ca1 0.00769 -0.00429 0.00543
Ca2 0.00381 0.00566 -0.00152
Ca3 0.01530 0.00939 -0.00437
Ca4 -0.00293 0.00102 -0.00322
Ca5 -0.00241 0.00401 0.00288
Ca6 -0.00289 0.00215 0.00305
Cu1 -0.00131 0.00329 0.00136
Ta1 0.00318 -0.00101 0.00676
Ta2 0.01301 0.00431 -0.00430
Ta3 0.01125 0.00492 0.00512
Ta4 -0.00284 0.00339 -0.00150
Ta5 0.02828 -0.01571 -0.00539
Ta6 0.04155 0.00614 0.00646
Tl1 -0.00055 -0.00331 0.00589
Tl2 0.00065 -0.00319 -0.00416

O15 moved by -0.01500 0.00001 -0.00001
O1 0.00293 0.00973 -0.01837
O2 0.00286 -0.01157 -0.00665
O3 0.00021 0.00197 0.00009
O4 -0.04819 0.00151 0.00527
O5 -0.01489 0.02196 0.02149
O6 -0.00092 -0.00421 0.00449
O7 0.00051 -0.00023 0.00234
O8 -0.00034 -0.00157 -0.00501
O9 0.00058 -0.00027 0.00168
O10 0.00008 0.00279 -0.00407
O11 -0.00036 -0.00245 -0.00231
O12 -0.00534 0.01053 -0.00622
O13 0.00314 0.00232 -0.00162
O14 0.00294 -0.00149 0.00031
O15 0.17789 -0.07650 -0.00187
O16 0.00500 -0.00594 0.00110
O17 0.00427 0.01064 0.01582
O18 0.00296 0.00408 0.00060
O19 0.00138 0.00231 -0.00184
O20 0.00736 0.00229 -0.00320
O21 0.00528 0.01421 0.01103
O22 -0.03382 0.02291 -0.00723
O23 0.00175 0.00021 0.00131
O24 0.00094 0.00365 0.00054
Na1 0.00317 0.00264 0.00054
K1 0.00274 0.00075 0.00118
K2 0.00072 -0.00113 0.00012
Ca1 -0.00785 0.00247 -0.00515
Ca2 -0.00349 -0.00528 0.00069
Ca3 -0.01339 -0.00966 0.00083
Ca4 0.00367 -0.00100 0.00591
Ca5 0.00137 -0.00176 -0.00258
Ca6 0.00285 0.00022 -0.00292
Cu1 0.00202 -0.00139 0.00441
Ta1 -0.00705 0.00156 -0.00207
Ta2 -0.01125 -0.00472 0.00627
Ta3 -0.00964 0.00067 -0.00702
Ta4 -0.00470 0.00032 -0.00064
Ta5 -0.03635 0.01940 0.00005
Ta6 -0.03843 -0.00905 -0.00595
Tl1 0.00064 0.00219 -0.00733
Tl2 -0.00132 -0.00312 0.00599

O15 moved by -0.00001 0.01500 0.00001
O1 -0.00363 0.00877 -0.02633
O2 0.01430 0.01199 0.02293
O3 -0.00223 0.00639 0.00038
O4 -0.01380 -0.01868 0.00545
O5 -0.02720 0.00492 0.02999
O6 -0.00184 0.00044 -0.00862
O7 0.00409 -0.00151 0.00702
O8 0.00025 -0.00161 -0.00877
O9 0.00210 0.00115 0.00554
O10 0.00247 0.00854 -0.00403
O11 -0.00276 0.00582 0.01140
O12 -0.02365 0.01197 -0.02343
O13 -0.00132 -0.00151 -0.01066
O14 0.00027 -0.00258 0.00751
O15 0.07143 -0.27155 -0.01358
O16 0.01633 0.02282 -0.02419
O17 -0.00233 0.01912 0.02806
O18 -0.00139 0.01735 -0.00064
O19 0.00346 0.00715 -0.00212
O20 0.00349 0.02736 -0.01816
O21 0.01718 0.04080 0.03083
O22 -0.02661 0.03793 -0.00866
O23 -0.00007 0.00698 0.00047
O24 0.00230 0.00855 0.00029
Na1 -0.00012 0.00239 0.00048
K1 0.00120 0.00328 0.00091
K2 0.00072 -0.00562 -0.00032
Ca1 -0.00330 0.01339 -0.00194
Ca2 -0.00430 -0.01674 0.00037
Ca3 0.01110 0.02085 -0.00349
Ca4 0.00197 -0.00338 0.01077
Ca5 0.00237 -0.00417 -0.00635
Ca6 0.00180 -0.00116 -0.00652
Cu1 0.00275 -0.00421 0.00587
Ta1 -0.01242 -0.01377 -0.01622
Ta2 -0.00432 -0.01724 0.02971
Ta3 -0.00633 -0.00983 -0.02187
Ta4 -0.00278 -0.01322 0.01710
Ta5 0.00464 0.02410 0.00005
Ta6 -0.02198 0.06483 -0.00977
Tl1 -0.00018 0.00672 -0.00457
Tl2 -0.00170 0.00323 0.00512

O15 moved by 0.00001 -0.01500 -0.00001
O1 0.00288 -0.00769 0.02816
O2 -0.01440 -0.01319 -0.02298
O3 0.00089 -0.00352 -0.00126
O4 0.01719 0.02140 -0.00530
O5 0.02532 -0.00491 -0.02879
O6 -0.00057 0.00116 0.00950
O7 -0.00199 0.00087 -0.00614
O8 0.00114 -0.00071 0.00176
O9 -0.00320 -0.00195 -0.00715
O10 -0.00352 -0.01083 0.00323
O11 0.00092 -0.00360 -0.00945
O12 0.02178 -0.01213 0.02088
O13 0.00432 0.00356 0.01155
O14 0.00209 0.00212 -0.01084
O15 -0.07066 0.27481 0.01727
O16 -0.01549 -0.02623 0.02925
O17 0.00266 -0.02133 -0.02879
O18 0.00284 -0.01422 0.00045
O19 0.00125 -0.00669 -0.00112
O20 -0.00335 -0.02759 0.01679
O21 -0.01706 -0.04144 -0.03145
O22 0.02940 -0.03832 0.01044
O23 0.00115 -0.00953 0.00143
O24 0.00046 -0.00592 -0.00046
Na1 -0.00190 -0.00239 -0.00112
K1 -0.00142 -0.00468 0.00029
K2 -0.00206 0.00703 0.00056
Ca1 0.00317 -0.01543 0.00204
Ca2 0.00472 0.01731 -0.00127
Ca3 -0.01006 -0.02208 -0.00002
Ca4 -0.00121 0.00347 -0.00817
Ca5 -0.00347 0.00649 0.00681
Ca6 -0.00182 0.00360 0.00674
Cu1 -0.00208 0.00622 -0.00018
Ta1 0.00881 0.01441 0.02137
Ta2 0.00594 0.01719 -0.02780
Ta3 0.00783 0.01565 0.02019
Ta4 -0.00476 0.01717 -0.01966
Ta5 -0.01491 -0.02046 -0.00560
Ta6 0.02779 -0.07990 0.00866
Tl1 0.00026 -0.00797 0.00334
Tl2 0.00104 -0.00975 -0.00314

O15 moved by -0.00011 -0.00739 0.01305
O1 0.00915 -0.01847 0.02541
O2 0.00037 0.01048 -0.00144
O3 0.00070 -0.00129 0.00222
O4 0.00678 0.01269 -0.00919
O5 -0.00122 0.01499 -0.00715
O6 -0.00221 -0.00348 0.00698
O7 0.00086 0.00074 0.00057
O8 0.00146 -0.00182 0.00147
O9 -0.00122 0.00018 -0.00010
O10 -0.00337 -0.00932 0.00842
O11 0.00032 0.00163 -0.00309
O12 0.00540 -0.00975 0.00055
O13 0.00284 0.00094 0.01026
O14 0.00012 0.00154 -0.00214
O15 -0.03082 0.11786 -0.05627
O16 -0.00876 -0.02272 0.01612
O17 -0.00302 -0.00180 -0.01195
O18 0.00097 -0.00584 0.00142
O19 0.00192 -0.00160 -0.00181
O20 -0.00213 -0.01738 0.00681
O21 -0.00847 -0.02069 -0.01418
O22 0.01665 -0.01989 0.00865
O23 0.00141 -0.00554 0.00147
O24 0.00135 -0.00357 -0.00040
Na1 -0.00094 -0.00127 0.00145
K1 -0.00097 -0.00234 -0.00101
K2 -0.00148 0.00381 0.00109
Ca1 0.00302 -0.00922 -0.01579
Ca2 0.00240 0.00880 0.00167
Ca3 -0.00704 -0.01249 0.00647
Ca4 -0.00203 0.00308 -0.00516
Ca5 -0.00225 0.00058 0.00065
Ca6 -0.00033 0.00208 0.00188
Cu1 -0.00174 0.00426 0.00126
Ta1 0.00417 0.00102 0.00686
Ta2 0.00941 0.01817 -0.02038
Ta3 0.00184 0.00502 0.00226
Ta4 -0.00519 0.01275 -0.01539
Ta5 -0.00594 -0.01526 0.01843
Ta6 0.01480 -0.02916 0.03992
Tl1 0.00223 -0.00397 -0.00122
Tl2 0.00088 -0.00374 -0.00562

O15 moved by 0.00011 0.00739 -0.01305
O1 -0.01030 0.02019 -0.02395
O2 -0.00030 -0.01179 0.00172
O3 -0.00207 0.00415 -0.00315
O4 -0.00351 -0.00970 0.00930
O5 -0.00122 -0.01527 0.00909
O6 -0.00013 0.00524 -0.00622
O7 0.00131 -0.00137 0.00043
O8 -0.00005 -0.00054 -0.00853
O9 0.00013 -0.00101 -0.00152
O10 0.00232 0.00709 -0.00898
O11 -0.00219 0.00068 0.00510
O12 -0.00789 0.00961 -0.00387
O13 0.00011 0.00105 -0.00944
O14 0.00219 -0.00199 -0.00108
O15 0.03167 -0.12340 0.05728
O16 0.00979 0.01924 -0.01146
O17 0.00347 -0.00060 0.01093
O18 0.00047 0.00917 -0.00152
O19 0.00279 0.00208 -0.00139
O20 0.00219 0.01693 -0.00790
O21 0.00890 0.02101 0.01443
O22 -0.01347 0.01898 -0.00689
O23 -0.00032 0.00301 0.00038
O24 0.00141 0.00615 0.00016
Na1 -0.00104 0.00131 -0.00207
K1 0.00078 0.00099 0.00221
K2 0.00015 -0.00244 -0.00083
Ca1 -0.00325 0.00745 0.01620
Ca2 -0.00203 -0.00828 -0.00249
Ca3 0.00712 0.01074 -0.00979
Ca4 0.00278 -0.00304 0.00770
Ca5 0.00120 0.00163 -0.00034
Ca6 0.00029 0.00035 -0.00167
Cu1 0.00242 -0.00230 0.00452
Ta1 -0.00798 -0.00043 -0.00206
Ta2 -0.00771 -0.01853 0.02220
Ta3 -0.00022 0.00077 -0.00395
Ta4 -0.00235 -0.00877 0.01304
Ta5 -0.00081 0.01571 -0.02296
Ta6 -0.01113 0.02584 -0.04001
Tl1 -0.00210 0.00273 -0.00008
Tl2 -0.00150 -0.00265 0.00747

O16 moved by 0.01500 -0.00001 0.00001
O1 -0.00166 0.00156 0.00005
O2 -0.00621 -0.00153 -0.00306
O3 -0.00263 0.01650 -0.00691
O4 0.00169 -0.00135 0.00256
O5 0.02597 0.00704 -0.02015
O6 -0.00107 0.00235 -0.00086
O7 0.00005 -0.00129 -0.00538
O8 0.00435 -0.00172 -0.01262
O9 -0.00016 0.00017 -0.00300
O10 0.00019 -0.00280 0.00004
O11 -0.00022 0.00234 0.00188
O12 0.04972 0.00080 -0.00006
O13 -0.00226 -0.00226 0.00067
O14 -0.00075 0.00132 -0.00331
O15 -0.00435 0.01329 -0.00132
O16 -0.14239 -0.03586 0.07027
O17 -0.00154 -0.00027 0.00168
O18 -0.00075 0.00054 -0.00161
O19 0.00287 -0.00012 0.00156
O20 -0.00068 0.00023 -0.00060
O21 -0.00316 -0.00996 -0.01274
O22 0.00084 0.00086 0.00126
O23 -0.00211 -0.01157 0.00665
O24 0.01638 0.02640 -0.00792
Na1 -0.00160 0.00069 -0.00107
K1 -0.00146 -0.00151 0.00224
K2 -0.00330 0.00230 -0.00080
Ca1 0.00341 -0.00283 0.00535
Ca2 0.00737 -0.00222 -0.00618
Ca3 -0.00245 -0.00403 -0.00281
Ca4 -0.00040 0.00070 0.00442
Ca5 -0.00324 0.00441 0.00401
Ca6 -0.00203 -0.00143 0.00144
Cu1 -0.00351 0.00501 -0.00078
Ta1 0.00743 0.00183 0.00946
Ta2 0.00237 0.00032 0.00319
Ta3 0.00597 0.00024 -0.00344
Ta4 0.02558 -0.00632 0.00253
Ta5 0.00608 -0.00538 -0.00402
Ta6 0.02640 0.00420 -0.01781
Tl1 0.00147 0.00488 0.00075
Tl2 -0.00025 -0.00552 -0.00354

O16 moved by -0.01500 0.00001 -0.00001
O1 0.00087 -0.00025 0.00181
O2 0.00619 0.00009 0.00313
O3 0.00105 -0.01328 0.00586
O4 0.00140 0.00453 -0.00245
O5 -0.02790 -0.00743 0.02179
O6 -0.00137 -0.00063 0.00160
O7 0.00210 0.00068 0.00632
O8 -0.00277 -0.00080 0.00569
O9 -0.00096 -0.00096 0.00136
O10 -0.00127 0.00051 -0.00067
O11 -0.00172 0.00006 0.00021
O12 -0.05070 -0.00074 -0.00306
O13 0.00508 0.00416 0.00001
O14 0.00308 -0.00170 0.00000
O15 0.00430 -0.01846 0.00205
O16 0.14085 0.03147 -0.06168
O17 0.00198 -0.00198 -0.00260
O18 0.00224 0.00265 0.00149
O19 0.00187 0.00053 -0.00480
O20 0.00074 -0.00083 -0.00052
O21 0.00346 0.01022 0.01283
O22 0.00227 -0.00171 0.00059
O23 0.00301 0.00927 -0.00483
O24 -0.01352 -0.02413 0.00783
Na1 -0.00091 -0.00046 0.00003
K1 0.00125 0.00013 -0.00099
K2 0.00200 -0.00090 0.00103
Ca1 -0.00359 0.00093 -0.00476
Ca2 -0.00706 0.00260 0.00519
Ca3 0.00233 0.00212 -0.00058
Ca4 0.00115 -0.00064 -0.00181
Ca5 0.00218 -0.00213 -0.00361
Ca6 0.00196 0.00378 -0.00124
Cu1 0.00418 -0.00300 0.00640
Ta1 -0.01123 -0.00113 -0.00447
Ta2 -0.00061 -0.00052 -0.00127
Ta3 -0.00426 0.00525 0.00172
Ta4 -0.03276 0.01027 -0.00481
Ta5 -0.01154 0.00460 -0.00090
Ta6 -0.02166 -0.00531 0.01501
Tl1 -0.00136 -0.00604 -0.00213
Tl2 -0.00039 -0.00082 0.00530

O16 moved by -0.00001 0.01500 0.00001
O1 -0.00083 0.00232 -0.00293
O2 -0.00096 -0.00419 -0.01103
O3 -0.00743 0.02750 -0.00958
O4 0.00189 0.00898 -0.00158
O5 0.01060 0.00908 -0.01233
O6 -0.00159 0.00200 -0.00190
O7 0.00189 0.00524 0.00307
O8 0.01537 -0.01533 -0.01287
O9 -0.00210 0.00118 -0.00513
O10 -0.00148 -0.00326 0.00245
O11 -0.00449 0.00765 0.00477
O12 0.00945 -0.00898 0.00153
O13 -0.00640 -0.01025 -0.01082
O14 0.00288 0.00561 -0.00738
O15 0.00463 0.02200 -0.00996
O16 -0.03245 -0.13523 0.09385
O17 0.00211 0.00618 0.00438
O18 0.00177 -0.00008 0.00080
O19 0.00290 -0.00227 0.00183
O20 0.00044 0.00398 -0.00094
O21 -0.00525 -0.00688 0.00736
O22 -0.00016 0.00598 0.00113
O23 -0.01506 0.03192 -0.00815
O24 0.03052 0.02792 -0.00541
Na1 -0.00006 0.00464 -0.00049
K1 -0.00059 -0.00146 0.00342
K2 -0.00089 0.00092 -0.00240
Ca1 0.00207 -0.00192 0.00873
Ca2 -0.00029 -0.01240 -0.01522
Ca3 -0.00145 -0.00557 -0.00245
Ca4 0.00007 0.00203 0.00278
Ca5 0.00032 0.00229 0.00131
Ca6 -0.00165 -0.00737 0.00237
Cu1 -0.00403 0.00484 0.00169
Ta1 -0.00482 0.00601 0.00332
Ta2 0.00223 0.00299 0.00737
Ta3 0.00648 -0.01748 0.00322
Ta4 0.00593 0.05196 -0.03268
Ta5 0.00396 -0.02124 -0.00083
Ta6 -0.01208 0.01684 0.01149
Tl1 -0.00036 -0.00297 -0.00767
Tl2 -0.00114 -0.00317 -0.00507

O16 moved by 0.00001 -0.01500 -0.00001
O1 0.00003 -0.00102 0.00477
O2 0.00101 0.00276 0.01126
O3 0.00604 -0.02471 0.00864
O4 0.00113 -0.00587 0.00164
O5 -0.01327 -0.00950 0.01442
O6 -0.00083 -0.00030 0.00265
O7 0.00031 -0.00583 -0.00197
O8 -0.01412 0.01315 0.00577
O9 0.00102 -0.00197 0.00360
O10 0.00040 0.00101 -0.00305
O11 0.00259 -0.00531 -0.00273
O12 -0.01234 0.00895 -0.00472
O13 0.00939 0.01233 0.01157
O14 -0.00059 -0.00609 0.00423
O15 -0.00441 -0.02702 0.01039
O16 0.03478 0.13560 -0.09393
O17 -0.00168 -0.00851 -0.00534
O18 -0.00030 0.00335 -0.00089
O19 0.00179 0.00279 -0.00499
O20 -0.00036 -0.00459 -0.00020
O21 0.00568 0.00740 -0.00713
O22 0.00326 -0.00686 0.00071
O23 0.01647 -0.03501 0.01023
O24 -0.02841 -0.02576 0.00525
Na1 -0.00197 -0.00453 -0.00018
K1 0.00040 0.00010 -0.00221
K2 -0.00041 0.00041 0.00267
Ca1 -0.00231 0.00008 -0.00826
Ca2 0.00062 0.01272 0.01446
Ca3 0.00132 0.00374 -0.00091
Ca4 0.00069 -0.00197 -0.00019
Ca5 -0.00136 -0.00010 -0.00103
Ca6 0.00161 0.00978 -0.00221
Cu1 0.00482 -0.00295 0.00414
Ta1 0.00098 -0.00540 0.00135
Ta2 -0.00049 -0.00324 -0.00551
Ta3 -0.00484 0.02322 -0.00510
Ta4 -0.01406 -0.05090 0.03510
Ta5 -0.00939 0.02055 -0.00405
Ta6 0.01588 -0.01931 -0.01148
Tl1 0.00038 0.00191 0.00635
Tl2 0.00048 -0.00309 0.00688

O16 moved by -0.00011 -0.00739 0.01305
O1 -0.00047 -0.00219 0.00828
O2 0.00333 0.00208 0.02842
O3 0.01282 -0.04961 0.02182
O4 0.00108 -0.00725 -0.00200
O5 -0.03496 -0.01580 0.03865
O6 0.00036 -0.00232 0.00584
O7 0.00352 -0.00407 0.00900
O8 -0.02233 0.01338 0.01447
O9 0.00197 -0.00289 0.00629
O10 0.00126 0.00461 0.00070
O11 0.00249 -0.00397 -0.00388
O12 -0.02705 0.00659 -0.02004
O13 0.01853 0.01476 0.03579
O14 -0.00121 -0.00780 0.01166
O15 -0.00121 -0.03791 0.00602
O16 0.07533 0.15155 -0.22027
O17 -0.00055 -0.00832 -0.00765
O18 -0.00166 0.01055 0.00316
O19 0.00245 0.00607 0.00127
O20 -0.00161 -0.00344 0.00294
O21 -0.00271 0.01853 0.01939
O22 0.00427 -0.00556 0.00133
O23 0.01621 -0.02975 -0.00224
O24 -0.02758 -0.02541 -0.01246
Na1 -0.00283 -0.00243 0.00415
K1 0.00150 0.00225 -0.00455
K2 0.00065 -0.00180 0.00378
Ca1 -0.00556 0.00613 -0.01566
Ca2 -0.00366 -0.00716 0.01382
Ca3 0.00211 0.00592 0.00064
Ca4 0.00058 -0.00399 -0.00559
Ca5 0.00114 -0.00429 -0.00784
Ca6 0.00354 0.00973 -0.00189
Cu1 0.00498 -0.00329 0.00794
Ta1 -0.00717 -0.01366 -0.02408
Ta2 -0.00110 -0.01097 -0.02137
Ta3 -0.01175 0.02740 -0.00337
Ta4 -0.02361 -0.03778 0.08997
Ta5 -0.01232 0.02415 -0.00340
Ta6 0.03378 -0.00228 0.00490
Tl1 -0.00158 -0.00371 0.00823
Tl2 -0.00100 -0.00604 0.00783

O16 moved by 0.00011 0.00739 -0.01305
O1 -0.00035 0.00352 -0.00632
O2 -0.00338 -0.00359 -0.02870
O3 -0.01398 0.05122 -0.02217
O4 0.00192 0.01022 0.00220
O5 0.03308 0.01570 -0.03752
O6 -0.00277 0.00409 -0.00504
O7 -0.00142 0.00327 -0.00816
O8 0.02313 -0.01537 -0.02127
O9 -0.00305 0.00206 -0.00794
O10 -0.00227 -0.00678 -0.00142
O11 -0.00430 0.00620 0.00589
O12 0.02416 -0.00671 0.01736
O13 -0.01522 -0.01244 -0.03444
O14 0.00357 0.00721 -0.01493
O15 0.00132 0.03300 -0.00529
O16 -0.07527 -0.14634 0.21770
O17 0.00094 0.00594 0.00668
O18 0.00309 -0.00728 -0.00329
O19 0.00225 -0.00560 -0.00435
O20 0.00164 0.00283 -0.00399
O21 0.00309 -0.01838 -0.01919
O22 -0.00115 0.00469 0.00053
O23 -0.01501 0.02726 0.00376
O24 0.02991 0.02788 0.01153
Na1 0.00045 0.00263 -0.00515
K1 -0.00168 -0.00362 0.00575
K2 -0.00195 0.00312 -0.00354
Ca1 0.00531 -0.00806 0.01611
Ca2 0.00396 0.00726 -0.01480
Ca3 -0.00227 -0.00777 -0.00408
Ca4 0.00018 0.00396 0.00818
Ca5 -0.00223 0.00662 0.00822
Ca6 -0.00353 -0.00721 0.00211
Cu1 -0.00414 0.00518 -0.00205
Ta1 0.00357 0.01458 0.02897
Ta2 0.00280 0.01048 0.02301
Ta3 0.01314 -0.02146 0.00188
Ta4 0.01388 0.03268 -0.08057
Ta5 0.00702 -0.02478 -0.00163
Ta6 -0.02650 0.00119 -0.00881
Tl1 0.00167 0.00277 -0.00936
Tl2 0.00035 -0.00020 -0.00584

O17 moved by 0.01500 -0.00001 0.00001
O1 -0.00497 -0.00291 0.01727
O2 -0.00124 -0.00022 0.00136
O3 -0.00737 0.00468 0.00058
O4 0.00578 0.01111 0.00811
O5 -0.00093 0.00023 0.00307
O6 0.00036 0.00176 0.00124
O7 0.00101 -0.00003 -0.00399
O8 -0.00106 0.00294 -0.00187
O9 0.03441 0.01083 0.02024
O10 0.00020 -0.00270 0.00056
O11 0.04146 -0.00072 -0.00049
O12 -0.00047 0.00037 -0.00167
O13 -0.00012 0.00099 0.00223
O14 -0.00264 -0.00598 0.01424
O15 -0.00408 -0.00506 -0.00481
O16 -0.00114 0.00041 0.00245
O17 -0.14789 -0.03562 -0.05661
O18 -0.00099 -0.00066 -0.00011
O19 0.00142 -0.00122 -0.00042
O20 -0.00076 0.00053 -0.01584
O21 -0.00054 0.00002 0.00071
O22 0.01501 -0.00658 0.02815
O23 -0.00301 0.01956 0.00013
O24 -0.00088 -0.00478 -0.00189
Na1 -0.00126 -0.00127 -0.00074
K1 -0.00148 -0.00170 -0.00056
K2 -0.00329 0.00094 0.00140
Ca1 0.00348 -0.00467 -0.00364
Ca2 0.00777 0.00511 0.00023
Ca3 -0.00999 0.00069 0.00379
Ca4 -0.00126 0.00056 -0.00207
Ca5 -0.00290 0.00375 -0.00223
Ca6 0.00522 -0.00367 -0.00128
Cu1 0.00026 0.00084 0.00309
Ta1 0.00744 0.00355 -0.00206
Ta2 0.00582 0.00482 0.00115
Ta3 0.01668 0.00781 -0.00105
Ta4 0.00862 -0.00524 -0.00341
Ta5 0.04031 0.00798 -0.00682
Ta6 0.00250 -0.00169 -0.00127
Tl1 0.00139 -0.00562 0.00268
Tl2 -0.00093 0.00085 0.00017

O17 moved by -0.01500 0.00001 -0.00001
O1 0.00392 0.00416 -0.01501
O2 0.00127 -0.00117 -0.00120
O3 0.00596 -0.00168 -0.00148
O4 -0.00248 -0.00798 -0.00827
O5 -0.00145 -0.00062 -0.00124
O6 -0.00280 -0.00002 -0.00044
O7 0.00120 -0.00070 0.00508
O8 0.00244 -0.00524 -0.00515
O9 -0.03502 -0.01147 -0.02156
O10 -0.00131 0.00038 -0.00116
O11 -0.04224 0.00293 0.00247
O12 -0.00208 -0.00032 -0.00153
O13 0.00308 0.00105 -0.00127
O14 0.00487 0.00539 -0.01728
O15 0.00393 -0.00008 0.00556
O16 0.00237 -0.00338 0.00205
O17 0.14633 0.03029 0.05215
O18 0.00248 0.00380 0.00003
O19 0.00328 0.00165 -0.00274
O20 0.00064 -0.00119 0.01485
O21 0.00097 0.00040 -0.00052
O22 -0.01177 0.00571 -0.02663
O23 0.00392 -0.02178 0.00160
O24 0.00372 0.00755 0.00161
Na1 -0.00071 0.00132 0.00009
K1 0.00126 0.00029 0.00174
K2 0.00197 0.00042 -0.00111
Ca1 -0.00364 0.00269 0.00403
Ca2 -0.00743 -0.00439 -0.00111
Ca3 0.00988 -0.00249 -0.00701
Ca4 0.00198 -0.00047 0.00462
Ca5 0.00184 -0.00144 0.00252
Ca6 -0.00667 0.00688 0.00244
Cu1 0.00047 0.00110 0.00269
Ta1 -0.01121 -0.00277 0.00676
Ta2 -0.00397 -0.00496 0.00046
Ta3 -0.01329 -0.00023 0.00187
Ta4 -0.01615 0.00886 0.00105
Ta5 -0.04543 -0.00886 0.00173
Ta6 0.00083 -0.00087 0.00166
Tl1 -0.00129 0.00440 -0.00396
Tl2 0.00025 -0.00714 0.00164

O17 moved by -0.00001 0.01500 0.00001
O1 -0.01023 -0.00293 0.02735
O2 0.00066 0.00193 0.00324
O3 -0.00208 0.01601 0.00995
O4 0.01164 0.01040 0.00636
O5 -0.00231 0.00195 0.00486
O6 -0.00131 0.00111 0.00151
O7 0.00237 -0.00460 0.00232
O8 -0.00404 0.00755 -0.00022
O9 0.01556 0.01253 0.01772
O10 -0.00093 -0.00228 -0.00125
O11 0.00506 -0.00990 -0.00518
O12 -0.00142 0.00243 -0.00225
O13 0.00240 0.00583 0.00658
O14 -0.00185 -0.00810 0.00301
O15 -0.01164 0.01746 0.01089
O16 0.00147 0.00585 -0.00177
O17 -0.03285 -0.11545 -0.08254
O18 0.00010 -0.00054 -0.00093
O19 0.00165 0.00066 -0.00225
O20 0.00128 -0.00747 -0.00998
O21 0.00165 0.00354 0.00112
O22 0.00195 -0.01506 -0.00775
O23 0.00839 0.03032 0.00643
O24 -0.00140 0.01195 0.00088
Na1 -0.00087 -0.00244 -0.00088
K1 -0.00105 -0.00193 -0.00230
K2 -0.00147 0.00001 0.00215
Ca1 0.00252 -0.00458 -0.00831
Ca2 0.00261 -0.00931 0.01498
Ca3 -0.00083 0.00418 -0.00068
Ca4 -0.00145 0.00082 0.00184
Ca5 -0.00077 0.00333 -0.00181
Ca6 -0.00296 0.01222 0.00380
Cu1 0.00207 0.00006 0.00329
Ta1 -0.00126 0.00210 -0.00133
Ta2 0.00698 0.00523 -0.00135
Ta3 -0.01053 0.02353 -0.00878
Ta4 0.00643 -0.02686 -0.00955
Ta5 0.01387 0.05718 0.01543
Ta6 0.00153 -0.01761 -0.00210
Tl1 0.00085 -0.00535 0.00404
Tl2 0.00017 -0.00379 0.00345

O17 moved by 0.00001 -0.01500 -0.00001
O1 0.00944 0.00412 -0.02552
O2 -0.00066 -0.00338 -0.00315
O3 0.00070 -0.01302 -0.01071
O4 -0.00867 -0.00728 -0.00654
O5 -0.00001 -0.00239 -0.00312
O6 -0.00110 0.00062 -0.00072
O7 -0.00022 0.00398 -0.00139
O8 0.00545 -0.00992 -0.00679
O9 -0.01663 -0.01317 -0.01934
O10 -0.00016 0.00000 0.00065
O11 -0.00710 0.01217 0.00716
O12 -0.00112 -0.00238 -0.00096
O13 0.00058 -0.00378 -0.00563
O14 0.00415 0.00765 -0.00634
O15 0.01183 -0.02299 -0.01044
O16 -0.00026 -0.00885 0.00629
O17 0.03284 0.11267 0.08214
O18 0.00138 0.00376 0.00084
O19 0.00306 -0.00020 -0.00099
O20 -0.00129 0.00675 0.00909
O21 -0.00122 -0.00315 -0.00100
O22 0.00129 0.01411 0.00983
O23 -0.00700 -0.03217 -0.00445
O24 0.00413 -0.00925 -0.00108
Na1 -0.00111 0.00251 0.00025
K1 0.00086 0.00056 0.00352
K2 0.00014 0.00138 -0.00188
Ca1 -0.00274 0.00268 0.00880
Ca2 -0.00223 0.00995 -0.01576
Ca3 0.00071 -0.00613 -0.00274
Ca4 0.00220 -0.00076 0.00069
Ca5 -0.00029 -0.00107 0.00218
Ca6 0.00264 -0.00969 -0.00341
Cu1 -0.00135 0.00187 0.00248
Ta1 -0.00253 -0.00138 0.00629
Ta2 -0.00522 -0.00549 0.00301
Ta3 0.01308 -0.01767 0.00797
Ta4 -0.01391 0.03060 0.00716
Ta5 -0.01983 -0.05796 -0.02196
Ta6 0.00179 0.01530 0.00259
Tl1 -0.00082 0.00399 -0.00536
Tl2 -0.00084 -0.00259 -0.00166

O17 moved by -0.00011 -0.00739 0.01305
O1 -0.00930 -0.00534 0.02817
O2 -0.00037 0.00224 0.00351
O3 -0.00075 0.01359 0.00313
O4 0.01816 0.01901 -0.01149
O5 -0.00113 0.00201 0.00342
O6 -0.00117 0.00342 0.00468
O7 0.00148 -0.00279 0.00820
O8 0.00244 -0.00442 -0.00025
O9 0.00927 0.00362 0.01575
O10 -0.00355 -0.00730 0.00363
O11 0.00724 0.00005 -0.00985
O12 -0.00249 0.00071 -0.00403
O13 0.00345 0.00405 0.00966
O14 0.00597 -0.00460 0.02552
O15 -0.00823 0.01214 -0.00235
O16 0.00207 -0.00094 -0.00049
O17 -0.02924 -0.01507 -0.16761
O18 0.00273 -0.00667 0.00390
O19 0.00054 -0.00392 0.00385
O20 -0.01541 -0.00676 0.02840
O21 0.00059 -0.00128 0.00383
O22 0.02719 -0.00924 0.02690
O23 -0.00519 -0.00477 -0.00986
O24 0.00353 -0.00056 -0.00535
Na1 -0.00104 -0.00171 0.00000
K1 -0.00069 -0.00281 -0.00217
K2 -0.00104 0.00307 0.00184
Ca1 0.00197 -0.00769 -0.00597
Ca2 0.00061 0.01884 -0.00393
Ca3 -0.00339 -0.00355 0.00344
Ca4 -0.00065 0.00235 -0.00780
Ca5 -0.00175 0.00409 -0.00364
Ca6 0.00003 -0.00086 0.00994
Cu1 -0.00071 -0.00053 0.00289
Ta1 0.00472 0.00882 -0.01729
Ta2 0.00514 0.00745 -0.01951
Ta3 -0.01362 -0.01309 0.00563
Ta4 -0.00875 -0.00265 0.00382
Ta5 0.00888 0.00383 0.06563
Ta6 0.00229 -0.01001 -0.00001
Tl1 0.00147 0.00626 0.00512
Tl2 -0.00134 0.00096 0.00081

O17 moved by 0.00011 0.00739 -0.01305
O1 0.00847 0.00669 -0.02638
O2 0.00040 -0.00363 -0.00338
O3 -0.00062 -0.01075 -0.00411
O4 -0.01528 -0.01602 0.01191
O5 -0.00123 -0.00242 -0.00165
O6 -0.00125 -0.00177 -0.00394
O7 0.00061 0.00221 -0.00721
O8 -0.00098 0.00196 -0.00682
O9 -0.01060 -0.00463 -0.01752
O10 0.00248 0.00505 -0.00427
O11 -0.00932 0.00232 0.01188
O12 -0.00007 -0.00068 0.00083
O13 -0.00053 -0.00213 -0.00888
O14 -0.00344 0.00422 -0.02834
O15 0.00825 -0.01740 0.00320
O16 -0.00085 -0.00213 0.00504
O17 0.03055 0.01523 0.17168
O18 -0.00126 0.00991 -0.00402
O19 0.00416 0.00439 -0.00704
O20 0.01583 0.00619 -0.03003
O21 -0.00015 0.00171 -0.00364
O22 -0.02467 0.00848 -0.02543
O23 0.00626 0.00214 0.01176
O24 -0.00074 0.00312 0.00515
Na1 -0.00093 0.00179 -0.00063
K1 0.00051 0.00145 0.00341
K2 -0.00027 -0.00170 -0.00162
Ca1 -0.00221 0.00582 0.00653
Ca2 -0.00028 -0.01834 0.00292
Ca3 0.00331 0.00169 -0.00692
Ca4 0.00139 -0.00228 0.01042
Ca5 0.00068 -0.00187 0.00402
Ca6 -0.00011 0.00328 -0.00971
Cu1 0.00141 0.00248 0.00289
Ta1 -0.00845 -0.00815 0.02212
Ta2 -0.00338 -0.00764 0.02144
Ta3 0.01567 0.01916 -0.00717
Ta4 0.00112 0.00673 -0.00606
Ta5 -0.01484 -0.00723 -0.07544
Ta6 0.00104 0.00756 0.00043
Tl1 -0.00141 -0.00751 -0.00642
Tl2 0.00067 -0.00731 0.00103

O18 moved by 0.01500 -0.00001 0.00001
O1 -0.00837 -0.00239 0.00360
O2 -0.00714 -0.01457 -0.01147
O3 -0.00220 -0.00023 -0.00069
O4 0.00092 -0.00190 0.00400
O5 -0.00042 -0.00239 0.00108
O6 0.03752 -0.02209 0.00814
O7 0.00635 -0.01031 0.00667
O8 -0.00093 0.00223 -0.00044
O9 0.00035 -0.00180 -0.00081
O10 0.04867 0.00273 -0.00524
O11 -0.00011 0.00203 0.00276
O12 -0.00133 -0.00037 -0.00330
O13 -0.00365 -0.01173 -0.01653
O14 -0.00352 0.00481 -0.00027
O15 -0.00221 -0.00485 -0.00058
O16 -0.00088 -0.00047 0.00007
O17 -0.00151 -0.00179 0.00148
O18 -0.18247 0.07996 -0.00185
O19 0.01947 -0.02441 -0.02061
O20 -0.00319 -0.00830 0.01860
O21 -0.00162 0.01291 0.00743
O22 0.00139 0.00485 -0.00339
O23 0.00000 -0.00147 0.00054
O24 -0.00044 0.00028 -0.00185
Na1 -0.00171 0.00142 0.00105
K1 -0.00151 0.00088 0.00053
K2 -0.00342 -0.00084 -0.00004
Ca1 0.00332 0.00499 -0.00056
Ca2 0.00937 -0.00365 0.00550
Ca3 -0.00325 0.00029 -0.00654
Ca4 0.01102 0.00685 0.00004
Ca5 -0.00975 -0.00421 -0.00169
Ca6 -0.00059 0.00352 -0.00222
Cu1 -0.00042 0.00091 0.00326
Ta1 0.04089 0.01119 0.00867
Ta2 0.03632 -0.02651 0.00242
Ta3 0.00149 0.00383 -0.00266
Ta4 0.00663 0.00580 0.00623
Ta5 0.00915 0.00360 -0.00745
Ta6 0.00754 -0.00273 0.00588
Tl1 0.00083 -0.00178 -0.00637
Tl2 -0.00063 -0.00427 0.00665

O18 moved by -0.01500 0.00001 -0.00001
O1 0.00752 0.00367 -0.00165
O2 0.00694 0.01291 0.01142
O3 0.00083 0.00308 -0.00022
O4 0.00213 0.00493 -0.00385
O5 -0.00197 0.00192 0.00072
O6 -0.03949 0.02349 -0.00725
O7 -0.00399 0.00982 -0.00554
O8 0.00237 -0.00463 -0.00676
O9 -0.00146 0.00095 -0.00079
O10 -0.04846 -0.00483 0.00444
O11 -0.00180 0.00033 -0.00066
O12 -0.00126 0.00042 0.00004
O13 0.00647 0.01360 0.01708
O14 0.00568 -0.00541 -0.00280
O15 0.00224 -0.00060 0.00128
O16 0.00211 -0.00255 0.00438
O17 0.00195 -0.00051 -0.00236
O18 0.18156 -0.07084 0.00070
O19 -0.01468 0.02525 0.01768
O20 0.00307 0.00771 -0.01947
O21 0.00186 -0.01265 -0.00739
O22 0.00179 -0.00574 0.00537
O23 0.00109 -0.00105 0.00130
O24 0.00322 0.00233 0.00158
Na1 -0.00027 -0.00133 -0.00166
K1 0.00129 -0.00219 0.00069
K2 0.00211 0.00217 0.00026
Ca1 -0.00349 -0.00674 0.00104
Ca2 -0.00907 0.00408 -0.00609
Ca3 0.00314 -0.00212 0.00306
Ca4 -0.01216 -0.00834 0.00267
Ca5 0.00873 0.00632 0.00202
Ca6 0.00056 -0.00108 0.00238
Cu1 0.00114 0.00104 0.00255
Ta1 -0.04456 -0.00990 -0.00394
Ta2 -0.03171 0.02155 0.00002
Ta3 0.00013 0.00199 0.00077
Ta4 -0.01414 -0.00184 -0.00834
Ta5 -0.01464 -0.00413 0.00240
Ta6 -0.00411 0.00051 -0.00524
Tl1 -0.00070 0.00054 0.00500
Tl2 -0.00002 -0.00212 -0.00478

O18 moved by -0.00001 0.01500 0.00001
O1 0.00291 0.02888 -0.01614
O2 0.02092 0.03984 0.03249
O3 -0.00020 0.00926 -0.00138
O4 0.00364 0.00852 -0.00231
O5 0.00019 0.00748 0.00108
O6 -0.03063 0.03888 -0.00899
O7 -0.02315 0.00889 -0.02467
O8 0.00096 0.00202 0.00539
O9 -0.00041 0.00541 -0.00227
O10 -0.01527 -0.02336 0.00398
O11 0.00068 -0.00147 -0.00541
O12 0.00337 -0.00022 0.00560
O13 0.00084 0.02490 0.03055
O14 0.02035 0.02355 -0.02931
O15 -0.00238 0.01316 0.00069
O16 -0.00047 -0.00323 0.01157
O17 -0.00204 -0.00332 -0.01129
O18 0.07561 -0.28383 -0.00663
O19 -0.02818 0.00682 0.02645
O20 -0.00290 0.00558 -0.02584
O21 0.01591 0.01513 0.02355
O22 0.00144 -0.00185 -0.00760
O23 -0.00224 0.00411 0.00096
O24 0.00479 0.00474 0.00396
Na1 0.00019 -0.00285 -0.00370
K1 0.00116 -0.00713 0.00024
K2 0.00073 0.00461 -0.00028
Ca1 -0.00410 -0.01859 0.00068
Ca2 -0.00362 0.01629 -0.00422
Ca3 0.00104 -0.00437 0.00745
Ca4 0.00922 0.02109 -0.00106
Ca5 0.00366 0.00595 0.00161
Ca6 -0.00048 -0.00398 0.00831
Cu1 -0.00030 0.00102 0.00003
Ta1 -0.02881 0.07594 -0.01063
Ta2 0.00734 0.02756 -0.00097
Ta3 0.00085 -0.00968 0.02023
Ta4 -0.01327 -0.01327 -0.02313
Ta5 -0.00684 -0.01494 0.02457
Ta6 -0.00970 -0.01538 -0.02298
Tl1 -0.00055 0.00533 0.00227
Tl2 -0.00030 0.00251 -0.00285

O18 moved by 0.00001 -0.01500 -0.00001
O1 -0.00379 -0.02802 0.01830
O2 -0.02052 -0.04028 -0.03161
O3 -0.00118 -0.00627 0.00041
O4 -0.00060 -0.00544 0.00258
O5 -0.00255 -0.00789 0.00076
O6 0.02851 -0.03768 0.00982
O7 0.02465 -0.00942 0.02502
O8 0.00041 -0.00427 -0.01236
O9 -0.00069 -0.00617 0.00061
O10 0.01383 0.02133 -0.00465
O11 -0.00253 0.00375 0.00739
O12 -0.00582 0.00026 -0.00867
O13 0.00222 -0.02300 -0.02996
O14 -0.01759 -0.02363 0.02551
O15 0.00241 -0.01841 0.00011
O16 0.00166 0.00021 -0.00696
O17 0.00242 0.00098 0.01024
O18 -0.07540 0.27885 0.00420
O19 0.03227 -0.00674 -0.02898
O20 0.00290 -0.00598 0.02475
O21 -0.01535 -0.01492 -0.02318
O22 0.00168 0.00108 0.00932
O23 0.00325 -0.00652 0.00083
O24 -0.00200 -0.00206 -0.00421
Na1 -0.00215 0.00289 0.00300
K1 -0.00134 0.00570 0.00099
K2 -0.00203 -0.00322 0.00054
Ca1 0.00384 0.01661 -0.00014
Ca2 0.00388 -0.01559 0.00379
Ca3 -0.00118 0.00247 -0.01084
Ca4 -0.00965 -0.02166 0.00376
Ca5 -0.00460 -0.00353 -0.00128
Ca6 0.00044 0.00633 -0.00797
Cu1 0.00101 0.00092 0.00572
Ta1 0.02263 -0.06276 0.01611
Ta2 -0.00031 -0.03205 0.00368
Ta3 0.00077 0.01527 -0.02166
Ta4 0.00583 0.01697 0.02082
Ta5 0.00149 0.01407 -0.02955
Ta6 0.01282 0.01309 0.02305
Tl1 0.00066 -0.00642 -0.00380
Tl2 -0.00035 -0.00883 0.00451

O18 moved by -0.00011 -0.00739 0.01305
O1 -0.00262 -0.01806 0.00848
O2 -0.01148 -0.02245 -0.01643
O3 -0.00061 -0.00219 0.00032
O4 -0.00154 -0.00692 0.00781
O5 -0.00215 -0.00268 0.00066
O6 0.01642 -0.01997 0.00868
O7 0.01081 -0.00949 0.00675
O8 0.00048 -0.00028 -0.00728
O9 -0.00130 -0.00370 -0.00002
O10 0.00430 0.01116 -0.00879
O11 -0.00212 0.00171 0.00648
O12 -0.00177 0.00052 -0.00171
O13 -0.00229 -0.00070 -0.01244
O14 -0.01138 -0.02184 0.01345
O15 0.00066 -0.01095 0.00142
O16 -0.00020 0.00006 0.00134
O17 0.00125 -0.00087 0.00833
O18 -0.03665 0.13486 -0.06094
O19 0.00411 0.01402 -0.01244
O20 0.00966 -0.01805 0.02334
O21 0.00079 0.01101 -0.00297
O22 0.00019 -0.00452 0.00784
O23 0.00228 -0.00363 0.00395
O24 -0.00061 0.00204 0.00191
Na1 -0.00174 0.00033 0.00006
K1 -0.00095 0.00244 0.00146
K2 -0.00151 -0.00137 -0.00122
Ca1 0.00220 0.00811 0.00225
Ca2 0.00428 -0.01042 -0.01544
Ca3 -0.00219 0.00254 -0.00800
Ca4 -0.00609 -0.01164 0.00972
Ca5 -0.00111 -0.00126 0.00376
Ca6 0.00028 0.00453 -0.00483
Cu1 0.00092 0.00116 0.00325
Ta1 0.01149 -0.02639 0.04506
Ta2 0.00221 -0.02046 0.02483
Ta3 0.00125 0.01158 -0.01648
Ta4 -0.00079 0.00386 0.00234
Ta5 0.00513 0.01775 -0.02248
Ta6 0.00826 -0.00009 0.00639
Tl1 0.00059 -0.00310 -0.00827
Tl2 0.00147 -0.00665 -0.00012

O18 moved by 0.00011 0.00739 -0.01305
O1 0.00181 0.01916 -0.00661
O2 0.01155 0.02120 0.01653
O3 -0.00078 0.00514 -0.00124
O4 0.00460 0.00999 -0.00773
O5 -0.00021 0.00223 0.00113
O6 -0.01888 0.02167 -0.00780
O7 -0.00874 0.00905 -0.00571
O8 0.00093 -0.00205 0.00027
O9 0.00025 0.00295 -0.00157
O10 -0.00561 -0.01334 0.00816
O11 0.00025 0.00063 -0.00443
O12 -0.00079 -0.00049 -0.00151
O13 0.00521 0.00284 0.01337
O14 0.01397 0.02186 -0.01686
O15 -0.00061 0.00553 -0.00070
O16 0.00142 -0.00309 0.00318
O17 -0.00084 -0.00145 -0.00930
O18 0.03702 -0.13176 0.06042
O19 0.00069 -0.01374 0.00912
O20 -0.00927 0.01705 -0.02406
O21 -0.00043 -0.01078 0.00296
O22 0.00286 0.00359 -0.00597
O23 -0.00122 0.00121 -0.00209
O24 0.00341 0.00063 -0.00212
Na1 -0.00024 -0.00023 -0.00069
K1 0.00076 -0.00382 -0.00024
K2 0.00019 0.00271 0.00149
Ca1 -0.00243 -0.01003 -0.00176
Ca2 -0.00392 0.01083 0.01481
Ca3 0.00206 -0.00439 0.00467
Ca4 0.00664 0.01158 -0.00719
Ca5 0.00004 0.00360 -0.00346
Ca6 -0.00033 -0.00214 0.00504
Cu1 -0.00021 0.00078 0.00253
Ta1 -0.01577 0.02852 -0.03974
Ta2 0.00117 0.01888 -0.02342
Ta3 0.00035 -0.00599 0.01484
Ta4 -0.00680 -0.00014 -0.00470
Ta5 -0.01056 -0.01832 0.01756
Ta6 -0.00493 -0.00218 -0.00592
Tl1 -0.00050 0.00197 0.00691
Tl2 -0.00215 0.00036 0.00187

O19 moved by 0.01500 -0.00001 0.00001
O1 -0.00011 0.00164 0.00150
O2 0.01229 0.02380 0.00632
O3 -0.00161 0.00392 -0.00210
O4 0.00102 0.00172 -0.00049
O5 0.01252 -0.00609 -0.00283
O6 0.00098 0.00114 0.00061
O7 -0.02419 -0.00105 -0.00099
O8 0.00021 -0.00114 -0.00307
O9 0.00173 0.00105 0.00000
O10 0.01423 0.01060 0.00673
O11 0.00094 0.00149 -0.00183
O12 0.00393 -0.00301 -0.00248
O13 0.00219 0.00003 0.00011
O14 0.03952 0.00796 -0.03096
O15 0.00098 -0.00154 0.00050
O16 0.00108 -0.00097 0.00270
O17 -0.00074 -0.00186 -0.00298
O18 0.01775 -0.02871 -0.01513
O19 -0.23451 -0.03787 0.12200
O20 0.00299 -0.00135 -0.00026
O21 0.03004 0.00530 0.00667
O22 -0.00292 0.00425 -0.00103
O23 0.00239 0.00172 -0.00056
O24 -0.00245 0.00155 -0.00373
Na1 0.00450 0.00325 0.00098
K1 0.00121 0.00020 -0.00019
K2 0.00251 0.00365 -0.00235
Ca1 -0.00274 -0.00311 -0.00021
Ca2 0.02368 -0.00932 0.00892
Ca3 -0.00073 -0.00154 -0.00093
Ca4 0.00668 -0.00811 -0.00352
Ca5 -0.01185 0.00560 -0.00960
Ca6 0.00060 -0.00048 0.00236
Cu1 0.00061 0.00096 0.00439
Ta1 0.13532 0.03936 -0.08281
Ta2 -0.01779 0.00341 0.00027
Ta3 -0.00106 -0.00665 0.00953
Ta4 -0.00095 0.00177 0.00118
Ta5 0.00020 -0.00246 -0.00127
Ta6 -0.01771 -0.00822 -0.00713
Tl1 0.00069 0.00027 0.00083
Tl2 -0.00149 -0.00114 0.00085

O19 moved by -0.01500 0.00001 -0.00001
O1 -0.00072 -0.00033 0.00040
O2 -0.01241 -0.02501 -0.00613
O3 0.00020 -0.00098 0.00116
O4 0.00204 0.00137 0.00059
O5 -0.01492 0.00579 0.00466
O6 -0.00340 0.00057 0.00016
O7 0.02609 0.00023 0.00239
O8 0.00120 -0.00122 -0.00399
O9 -0.00282 -0.00180 -0.00165
O10 -0.01537 -0.01300 -0.00743
O11 -0.00280 0.00084 0.00387
O12 -0.00645 0.00306 -0.00067
O13 0.00075 0.00194 0.00070
O14 -0.03678 -0.00838 0.02739
O15 -0.00100 -0.00374 0.00023
O16 0.00007 -0.00208 0.00183
O17 0.00113 -0.00045 0.00199
O18 -0.01640 0.03167 0.01488
O19 0.23240 0.03569 -0.11651
O20 -0.00297 0.00073 -0.00083
O21 -0.02926 -0.00479 -0.00633
O22 0.00602 -0.00500 0.00283
O23 -0.00137 -0.00417 0.00238
O24 0.00523 0.00109 0.00340
Na1 -0.00651 -0.00315 -0.00160
K1 -0.00142 -0.00156 0.00140
K2 -0.00427 -0.00258 0.00301
Ca1 0.00254 0.00120 0.00070
Ca2 -0.02246 0.00901 -0.00882
Ca3 0.00058 -0.00033 -0.00245
Ca4 -0.00601 0.00798 0.00602
Ca5 0.00963 -0.00300 0.00917
Ca6 -0.00066 0.00290 -0.00216
Cu1 0.00008 0.00099 0.00139
Ta1 -0.13168 -0.03499 0.07844
Ta2 0.01963 -0.00364 0.00153
Ta3 0.00271 0.01226 -0.01113
Ta4 -0.00652 0.00208 -0.00338
Ta5 -0.00558 0.00174 -0.00363
Ta6 0.02122 0.00569 0.00741
Tl1 -0.00055 -0.00146 -0.00219
Tl2 0.00079 -0.00518 0.00097

O19 moved by -0.00001 0.01500 0.00001
O1 -0.00076 0.00512 0.00126
O2 0.02908 0.02188 -0.00181
O3 -0.00053 0.00363 -0.00309
O4 0.00314 0.00771 0.00000
O5 -0.00625 0.00356 0.00340
O6 -0.00233 0.00583 0.00078
O7 -0.00185 -0.00591 -0.02229
O8 0.00058 -0.00067 -0.00148
O9 -0.00122 0.00104 -0.00355
O10 0.00523 0.00045 0.00483
O11 -0.00007 0.00096 -0.00167
O12 0.00025 -0.00096 0.00263
O13 0.00217 0.00376 0.00404
O14 0.01066 0.00953 -0.01672
O15 -0.00203 0.00423 0.00215
O16 0.00028 -0.00406 0.00755
O17 -0.00120 -0.00071 -0.00497
O18 -0.02399 0.00844 0.01941
O19 -0.03449 -0.11751 0.05244
O20 -0.00114 0.00327 -0.00086
O21 0.00263 -0.00763 0.00383
O22 -0.00258 0.01630 -0.00545
O23 -0.00125 0.00048 -0.00552
O24 0.00124 -0.00069 -0.00519
Na1 -0.00125 0.01625 0.00572
K1 0.00052 -0.00486 0.00206
K2 0.00161 0.00652 -0.00196
Ca1 -0.00136 -0.00708 0.00247
Ca2 -0.00328 0.01541 -0.00320
Ca3 -0.00141 -0.00453 -0.00066
Ca4 -0.00096 -0.01487 -0.00901
Ca5 0.00110 0.01503 -0.00157
Ca6 -0.00014 -0.00149 0.00504
Cu1 -0.00016 0.00175 0.00206
Ta1 0.02582 0.04684 -0.02145
Ta2 0.00525 -0.01161 -0.00044
Ta3 0.00240 -0.00319 0.01004
Ta4 -0.00340 0.00386 -0.00180
Ta5 0.00361 -0.01562 0.00229
Ta6 -0.00357 0.00140 -0.01673
Tl1 -0.00004 0.00055 -0.00108
Tl2 -0.00036 -0.00240 -0.00145

O19 moved by 0.00001 -0.01500 -0.00001
O1 -0.00003 -0.00383 0.00061
O2 -0.02848 -0.02294 0.00182
O3 -0.00084 -0.00077 0.00217
O4 -0.00008 -0.00465 0.00014
O5 0.00381 -0.00398 -0.00161
O6 -0.00011 -0.00413 -0.00002
O7 0.00408 0.00503 0.02338
O8 0.00085 -0.00170 -0.00563
O9 0.00013 -0.00189 0.00194
O10 -0.00636 -0.00268 -0.00551
O11 -0.00183 0.00139 0.00378
O12 -0.00279 0.00099 -0.00581
O13 0.00078 -0.00178 -0.00324
O14 -0.00872 -0.01003 0.01394
O15 0.00208 -0.00961 -0.00142
O16 0.00094 0.00100 -0.00299
O17 0.00166 -0.00158 0.00410
O18 0.02574 -0.00515 -0.01976
O19 0.03860 0.11808 -0.05719
O20 0.00122 -0.00389 -0.00025
O21 -0.00237 0.00797 -0.00375
O22 0.00575 -0.01752 0.00747
O23 0.00236 -0.00301 0.00745
O24 0.00152 0.00334 0.00493
Na1 -0.00089 -0.01494 -0.00542
K1 -0.00071 0.00348 -0.00080
K2 -0.00303 -0.00517 0.00229
Ca1 0.00115 0.00522 -0.00193
Ca2 0.00413 -0.01527 0.00285
Ca3 0.00132 0.00267 -0.00276
Ca4 0.00172 0.01503 0.01177
Ca5 -0.00228 -0.01278 0.00193
Ca6 0.00010 0.00392 -0.00489
Cu1 0.00087 0.00020 0.00372
Ta1 -0.02938 -0.04718 0.02605
Ta2 -0.00349 0.01131 0.00230
Ta3 -0.00081 0.00907 -0.01197
Ta4 -0.00414 0.00004 -0.00046
Ta5 -0.00921 0.01508 -0.00729
Ta6 0.00689 -0.00359 0.01712
Tl1 0.00018 -0.00176 -0.00030
Tl2 -0.00034 -0.00398 0.00325

O19 moved by -0.00011 -0.00739 0.01305
O1 0.00039 -0.00136 -0.00153
O2 -0.01791 -0.02188 -0.01455
O3 0.00010 -0.00522 0.00460
O4 0.00097 -0.00211 0.00147
O5 -0.00092 -0.00077 -0.00413
O6 -0.00215 -0.00028 -0.00122
O7 0.00720 -0.01471 0.05718
O8 -0.00005 0.00061 -0.00248
O9 0.00067 -0.00410 0.00262
O10 -0.00219 0.00177 -0.00379
O11 -0.00202 0.00065 0.00576
O12 -0.00605 0.00394 -0.00254
O13 0.00239 0.00217 0.00240
O14 -0.02347 -0.01375 0.03617
O15 0.00124 -0.00655 -0.00099
O16 0.00355 0.00272 0.00416
O17 0.00194 -0.00193 0.00689
O18 -0.00400 0.02270 -0.00671
O19 0.12154 0.10601 -0.22736
O20 0.00212 -0.00581 -0.00575
O21 0.00032 0.00738 -0.01241
O22 0.00530 -0.01897 0.00442
O23 0.00416 -0.00690 0.01260
O24 0.00425 0.00177 0.01825
Na1 -0.00171 -0.00493 0.00346
K1 -0.00079 0.00280 0.00070
K2 -0.00310 -0.00403 0.00523
Ca1 0.00114 0.00422 -0.00028
Ca2 0.00052 -0.00727 0.00945
Ca3 0.00148 0.00195 -0.00278
Ca4 -0.00056 0.00396 0.01034
Ca5 -0.00293 -0.00769 0.01940
Ca6 0.00018 0.00966 -0.01035
Cu1 0.00121 -0.00014 0.00111
Ta1 -0.08481 -0.05087 0.11447
Ta2 0.00516 -0.00429 0.00787
Ta3 -0.00140 0.01981 -0.02187
Ta4 -0.01041 -0.00144 -0.01522
Ta5 -0.00997 0.01319 -0.00602
Ta6 0.00837 -0.00831 0.01713
Tl1 0.00017 -0.00515 -0.00507
Tl2 0.00002 -0.00686 -0.00063

O19 moved by 0.00011 0.00739 -0.01305
O1 -0.00118 0.00268 0.00337
O2 0.01786 0.02050 0.01493
O3 -0.00146 0.00815 -0.00547
O4 0.00207 0.00514 -0.00136
O5 -0.00133 0.00027 0.00589
O6 -0.00029 0.00203 0.00197
O7 -0.00524 0.01439 -0.05777
O8 0.00145 -0.00293 -0.00454
O9 -0.00176 0.00331 -0.00418
O10 0.00124 -0.00391 0.00322
O11 0.00012 0.00167 -0.00372
O12 0.00351 -0.00389 -0.00070
O13 0.00059 -0.00012 -0.00149
O14 0.02589 0.01345 -0.03976
O15 -0.00119 0.00115 0.00168
O16 -0.00230 -0.00570 0.00033
O17 -0.00151 -0.00042 -0.00790
O18 0.00506 -0.01928 0.00690
O19 -0.12602 -0.10655 0.23036
O20 -0.00201 0.00512 0.00450
O21 0.00000 -0.00698 0.01254
O22 -0.00220 0.01791 -0.00260
O23 -0.00307 0.00445 -0.01066
O24 -0.00143 0.00092 -0.01827
Na1 -0.00026 0.00502 -0.00406
K1 0.00060 -0.00416 0.00049
K2 0.00127 0.00510 -0.00460
Ca1 -0.00137 -0.00610 0.00074
Ca2 0.00111 0.00677 -0.00916
Ca3 -0.00159 -0.00378 -0.00058
Ca4 0.00130 -0.00412 -0.00778
Ca5 0.00092 0.01022 -0.01971
Ca6 -0.00020 -0.00729 0.01057
Cu1 -0.00049 0.00206 0.00466
Ta1 0.09086 0.05328 -0.11556
Ta2 -0.00338 0.00381 -0.00595
Ta3 0.00299 -0.01408 0.02007
Ta4 0.00278 0.00511 0.01281
Ta5 0.00445 -0.01371 0.00117
Ta6 -0.00512 0.00597 -0.01654
Tl1 -0.00003 0.00401 0.00373
Tl2 -0.00072 0.00054 0.00241

O20 moved by 0.01500 -0.00001 0.00001
O1 0.00988 0.02836 0.03080
O2 -0.00099 -0.00001 0.00027
O3 -0.00185 0.00094 -0.00008
O4 0.03241 0.02057 -0.00564
O5 -0.00113 -0.00067 0.00172
O6 0.01262 -0.02001 -0.02582
O7 0.00195 -0.00048 0.00065
O8 0.00105 -0.00075 -0.00368
O9 -0.00147 -0.00111 -0.00131
O10 0.00157 0.00265 -0.01140
O11 -0.00110 0.00127 0.01038
O12 -0.00143 0.00127 -0.00199
O13 -0.00374 -0.00919 -0.01483
O14 -0.00039 -0.00077 -0.00164
O15 -0.00728 0.00074 -0.00026
O16 -0.00010 -0.00112 0.00064
O17 -0.00044 0.00013 -0.01759
O18 -0.00230 -0.00136 0.00916
O19 0.00535 -0.00094 0.00010
O20 -0.15155 -0.01249 0.01337
O21 -0.00297 0.00126 0.00068
O22 0.03103 -0.00078 0.00066
O23 -0.00231 -0.00167 -0.00031
O24 0.00262 -0.00084 -0.00381
Na1 -0.00134 -0.00132 -0.00044
K1 -0.00224 -0.00010 -0.00005
K2 0.00361 0.00487 0.00083
Ca1 0.00560 0.00109 -0.00066
Ca2 0.01975 -0.00925 -0.00313
Ca3 -0.00468 0.00321 -0.00950
Ca4 -0.00985 -0.00003 -0.00134
Ca5 -0.00126 -0.00151 0.00024
Ca6 -0.00332 0.00206 0.00123
Cu1 -0.00012 0.00096 0.00312
Ta1 -0.00074 0.00279 0.00180
Ta2 0.05216 0.00878 0.01457
Ta3 0.01209 0.00410 -0.00068
Ta4 0.00230 0.00573 0.00384
Ta5 0.00456 -0.01666 0.00467
Ta6 0.00373 -0.00342 0.00042
Tl1 0.00025 -0.00248 0.00195
Tl2 0.00001 -0.00382 0.00311

O20 moved by -0.01500 0.00001 -0.00001
O1 -0.01049 -0.02746 -0.02947
O2 0.00102 -0.00145 -0.00017
O3 0.00048 0.00202 -0.00083
O4 -0.02980 -0.01777 0.00580
O5 -0.00125 0.00022 0.00006
O6 -0.01513 0.02145 0.02614
O7 0.00021 -0.00017 0.00033
O8 0.00040 -0.00161 -0.00337
O9 0.00038 0.00032 -0.00028
O10 -0.00282 -0.00500 0.01065
O11 -0.00084 0.00108 -0.00819
O12 -0.00112 -0.00123 -0.00119
O13 0.00699 0.01146 0.01608
O14 0.00271 0.00029 -0.00158
O15 0.00735 -0.00604 0.00096
O16 0.00132 -0.00192 0.00394
O17 0.00095 -0.00244 0.01681
O18 0.00394 0.00449 -0.00926
O19 -0.00062 0.00142 -0.00336
O20 0.15415 0.01419 -0.01638
O21 0.00340 -0.00093 -0.00055
O22 -0.02859 -0.00012 0.00123
O23 0.00337 -0.00081 0.00215
O24 0.00023 0.00355 0.00367
Na1 -0.00064 0.00141 -0.00020
K1 0.00203 -0.00127 0.00129
K2 -0.00458 -0.00316 -0.00041
Ca1 -0.00581 -0.00300 0.00118
Ca2 -0.02018 0.01077 0.00272
Ca3 0.00537 -0.00577 0.00639
Ca4 0.01058 0.00006 0.00408
Ca5 0.00021 0.00381 0.00012
Ca6 0.00327 0.00034 -0.00108
Cu1 0.00084 0.00098 0.00264
Ta1 -0.00309 -0.00197 0.00310
Ta2 -0.05078 -0.00921 -0.01227
Ta3 -0.01044 0.00154 -0.00108
Ta4 -0.01003 -0.00202 -0.00629
Ta5 -0.01184 0.01403 -0.00862
Ta6 -0.00037 0.00109 0.00000
Tl1 -0.00012 0.00132 -0.00337
Tl2 -0.00070 -0.00248 -0.00136

O20 moved by -0.00001 0.01500 0.00001
O1 0.02724 0.01584 0.03178
O2 -0.00019 0.00618 0.00162
O3 -0.00100 0.00050 0.00234
O4 0.01553 0.02224 -0.00727
O5 -0.00009 0.00459 0.00144
O6 -0.01140 0.00012 0.01921
O7 -0.00048 0.00102 -0.00255
O8 -0.00077 0.00010 -0.00023
O9 -0.00044 -0.00043 -0.00012
O10 -0.00030 -0.00608 -0.00932
O11 -0.00009 -0.00253 -0.00326
O12 -0.00120 0.00262 -0.00179
O13 -0.00221 -0.00259 -0.00753
O14 0.00216 0.00135 -0.00427
O15 -0.00255 0.02450 -0.00375
O16 0.00113 0.00275 0.00115
O17 0.00110 -0.00821 -0.01192
O18 -0.00725 0.00732 -0.01709
O19 0.00131 0.00382 -0.00591
O20 -0.01173 -0.15162 -0.03612
O21 0.00168 0.01803 0.00038
O22 0.00440 -0.01407 0.00157
O23 0.00004 -0.00053 0.01089
O24 0.00016 0.00289 0.00698
Na1 -0.00086 -0.00300 -0.00063
K1 -0.00028 -0.00202 -0.00074
K2 0.00161 0.00684 0.00044
Ca1 0.00081 -0.00537 -0.00362
Ca2 -0.00922 0.02263 0.00056
Ca3 0.00170 0.01042 0.00072
Ca4 0.00039 0.00671 0.00039
Ca5 -0.00096 -0.00145 0.00205
Ca6 -0.00037 0.00313 0.00032
Cu1 0.00044 0.00002 0.00234
Ta1 -0.00040 -0.01257 0.00912
Ta2 0.00494 0.05340 0.02097
Ta3 0.00150 0.01109 -0.00106
Ta4 -0.00119 -0.00246 -0.00767
Ta5 -0.01408 0.01574 0.00694
Ta6 0.00072 -0.02486 -0.00466
Tl1 0.00055 -0.00193 0.00454
Tl2 -0.00037 -0.00414 0.00379

O20 moved by 0.00001 -0.01500 -0.00001
O1 -0.02852 -0.01449 -0.03057
O2 0.00019 -0.00760 -0.00156
O3 -0.00037 0.00243 -0.00324
O4 -0.01262 -0.01953 0.00741
O5 -0.00224 -0.00501 0.00029
O6 0.00904 0.00182 -0.01859
O7 0.00261 -0.00165 0.00348
O8 0.00220 -0.00245 -0.00681
O9 -0.00065 -0.00036 -0.00148
O10 -0.00087 0.00363 0.00868
O11 -0.00181 0.00488 0.00527
O12 -0.00131 -0.00258 -0.00135
O13 0.00539 0.00498 0.00883
O14 0.00018 -0.00181 0.00100
O15 0.00257 -0.03043 0.00461
O16 0.00006 -0.00582 0.00348
O17 -0.00062 0.00600 0.01094
O18 0.00871 -0.00423 0.01684
O19 0.00339 -0.00335 0.00262
O20 0.01473 0.15159 0.03297
O21 -0.00126 -0.01740 -0.00030
O22 -0.00126 0.01325 0.00023
O23 0.00103 -0.00194 -0.00891
O24 0.00267 -0.00019 -0.00705
Na1 -0.00111 0.00307 -0.00001
K1 0.00009 0.00063 0.00197
K2 -0.00259 -0.00519 -0.00004
Ca1 -0.00105 0.00341 0.00416
Ca2 0.00826 -0.02084 -0.00085
Ca3 -0.00120 -0.01290 -0.00382
Ca4 0.00041 -0.00665 0.00220
Ca5 -0.00011 0.00375 -0.00166
Ca6 0.00034 -0.00071 -0.00012
Cu1 0.00027 0.00192 0.00342
Ta1 -0.00336 0.01333 -0.00410
Ta2 -0.00348 -0.05388 -0.01845
Ta3 0.00011 -0.00534 -0.00066
Ta4 -0.00654 0.00617 0.00513
Ta5 0.00682 -0.01762 -0.01108
Ta6 0.00258 0.02254 0.00508
Tl1 -0.00041 0.00073 -0.00594
Tl2 -0.00032 -0.00217 -0.00206

O20 moved by -0.00011 -0.00739 0.01305
O1 0.01143 0.01942 -0.01521
O2 -0.00096 -0.00543 -0.00336
O3 -0.00143 0.00664 0.00231
O4 -0.01705 -0.02387 0.00940
O5 -0.00103 -0.00261 -0.00199
O6 -0.01947 0.02470 -0.00333
O7 0.00252 -0.00269 0.00445
O8 0.00153 -0.00133 -0.00061
O9 0.00175 0.00313 0.00474
O10 -0.01901 -0.01653 0.01456
O11 0.00159 0.00076 0.01635
O12 -0.00121 -0.00076 -0.00024
O13 0.02000 0.02768 0.04440
O14 -0.00043 -0.00484 0.00537
O15 0.00359 -0.03154 0.00116
O16 0.00031 -0.00397 0.00611
O17 -0.01380 -0.00603 0.02999
O18 0.02098 -0.02295 0.01943
O19 0.00308 -0.00181 -0.00471
O20 0.02052 0.04586 -0.23000
O21 -0.00059 -0.00946 -0.00449
O22 -0.00703 0.00694 -0.00679
O23 -0.00181 0.00770 0.00687
O24 0.00527 0.00627 0.00254
Na1 -0.00110 0.00241 0.00031
K1 0.00049 -0.00150 0.00159
K2 -0.00164 -0.00274 0.00357
Ca1 -0.00118 -0.00537 0.00253
Ca2 0.00456 -0.01385 0.00770
Ca3 -0.00577 -0.00327 0.01035
Ca4 0.00388 -0.00297 0.00501
Ca5 -0.00026 0.00815 -0.00032
Ca6 0.00056 -0.00173 -0.00404
Cu1 0.00057 0.00084 0.00176
Ta1 -0.00363 0.02091 0.00113
Ta2 -0.02322 -0.04266 0.10648
Ta3 -0.00216 -0.00840 -0.02425
Ta4 -0.01336 -0.01237 -0.01764
Ta5 0.03214 0.02549 0.01998
Ta6 0.00178 0.01629 0.00547
Tl1 -0.00007 0.00398 -0.00872
Tl2 -0.00042 0.00153 -0.00784

O20 moved by 0.00011 0.00739 -0.01305
O1 -0.01191 -0.01781 0.01766
O2 0.00100 0.00403 0.00350
O3 0.00006 -0.00373 -0.00324
O4 0.02012 0.02691 -0.00916
O5 -0.00133 0.00219 0.00377
O6 0.01720 -0.02328 0.00457
O7 -0.00037 0.00208 -0.00346
O8 -0.00013 -0.00107 -0.00645
O9 -0.00284 -0.00391 -0.00635
O10 0.01841 0.01462 -0.01547
O11 -0.00336 0.00159 -0.01423
O12 -0.00133 0.00077 -0.00299
O13 -0.01743 -0.02624 -0.04464
O14 0.00276 0.00443 -0.00862
O15 -0.00359 0.02600 -0.00050
O16 0.00090 0.00091 -0.00164
O17 0.01379 0.00363 -0.03034
O18 -0.02004 0.02671 -0.01992
O19 0.00160 0.00223 0.00166
O20 -0.02109 -0.04386 0.24036
O21 0.00100 0.00977 0.00473
O22 0.01029 -0.00766 0.00857
O23 0.00289 -0.01018 -0.00518
O24 -0.00255 -0.00373 -0.00297
Na1 -0.00087 -0.00234 -0.00094
K1 -0.00070 0.00012 -0.00038
K2 0.00033 0.00411 -0.00332
Ca1 0.00101 0.00347 -0.00209
Ca2 -0.00435 0.01450 -0.00835
Ca3 0.00612 0.00084 -0.01357
Ca4 -0.00321 0.00313 -0.00257
Ca5 -0.00080 -0.00597 0.00062
Ca6 -0.00058 0.00410 0.00430
Cu1 0.00012 0.00112 0.00404
Ta1 -0.00013 -0.02044 0.00355
Ta2 0.02668 0.04174 -0.11700
Ta3 0.00370 0.01396 0.02261
Ta4 0.00602 0.01649 0.01565
Ta5 -0.03895 -0.02758 -0.02442
Ta6 0.00154 -0.01858 -0.00496
Tl1 0.00023 -0.00516 0.00743
Tl2 -0.00028 -0.00790 0.00975

O21 moved by 0.01500 -0.00001 0.00001
O1 -0.00144 0.00033 0.00003
O2 0.00826 -0.04118 0.01172
O3 -0.00177 0.00059 0.00031
O4 0.00214 0.00164 0.00052
O5 0.00708 0.02954 -0.00337
O6 -0.00235 0.00260 -0.00060
O7 0.03048 -0.00592 0.02019
O8 0.00170 -0.00182 -0.00363
O9 -0.00017 -0.00064 -0.00190
O10 -0.00048 -0.00883 -0.00455
O11 -0.00095 0.00111 0.00275
O12 0.00165 0.00854 0.00966
O13 0.00018 0.00119 0.00001
O14 -0.00585 -0.00061 0.00147
O15 -0.00481 0.01419 0.00004
O16 -0.00264 -0.00695 -0.00425
O17 -0.00054 0.00026 0.00073
O18 -0.00095 0.01718 0.00944
O19 0.03167 0.00272 0.00022
O20 -0.00316 0.00115 -0.00066
O21 -0.15196 -0.00314 -0.02870
O22 0.00357 0.00333 0.00071
O23 -0.00228 -0.00174 0.00091
O24 0.00464 -0.00014 -0.00209
Na1 -0.00562 0.00111 0.00056
K1 -0.00229 -0.00030 0.00131
K2 0.00678 -0.00396 0.00656
Ca1 0.00544 -0.00072 0.00231
Ca2 0.01992 0.00814 -0.00566
Ca3 -0.00166 -0.00309 -0.00267
Ca4 -0.00297 -0.00170 0.00097
Ca5 -0.00588 0.00562 0.00787
Ca6 -0.00088 0.00338 -0.00279
Cu1 -0.00123 0.00247 0.00147
Ta1 0.00851 0.00067 -0.01572
Ta2 0.01318 -0.00143 0.00233
Ta3 0.00274 0.00326 -0.00274
Ta4 -0.00290 0.00202 0.00117
Ta5 0.00303 -0.00602 -0.00133
Ta6 0.05147 -0.01715 0.00044
Tl1 -0.00004 -0.00152 -0.00263
Tl2 0.00032 -0.00418 -0.00040

O21 moved by -0.01500 0.00001 -0.00001
O1 0.00064 0.00095 0.00189
O2 -0.00800 0.04042 -0.01168
O3 0.00040 0.00235 -0.00125
O4 0.00093 0.00144 -0.00041
O5 -0.00957 -0.02956 0.00520
O6 -0.00006 -0.00091 0.00138
O7 -0.02874 0.00540 -0.01950
O8 -0.00029 -0.00053 -0.00344
O9 -0.00096 -0.00014 0.00027
O10 -0.00064 0.00645 0.00385
O11 -0.00095 0.00121 -0.00070
O12 -0.00432 -0.00835 -0.01280
O13 0.00277 0.00079 0.00080
O14 0.00822 0.00015 -0.00470
O15 0.00511 -0.02002 0.00069
O16 0.00398 0.00397 0.00866
O17 0.00097 -0.00261 -0.00173
O18 0.00253 -0.01409 -0.00962
O19 -0.02764 -0.00235 -0.00350
O20 0.00322 -0.00177 -0.00044
O21 0.15479 0.00441 0.03171
O22 -0.00040 -0.00433 0.00115
O23 0.00334 -0.00069 0.00091
O24 -0.00182 0.00284 0.00192
Na1 0.00364 -0.00109 -0.00123
K1 0.00209 -0.00109 -0.00009
K2 -0.00760 0.00492 -0.00593
Ca1 -0.00566 -0.00117 -0.00185
Ca2 -0.02038 -0.00855 0.00545
Ca3 0.00158 0.00128 -0.00072
Ca4 0.00370 0.00181 0.00165
Ca5 0.00562 -0.00324 -0.00821
Ca6 0.00083 -0.00099 0.00302
Cu1 0.00194 -0.00055 0.00430
Ta1 -0.01413 0.00018 0.01839
Ta2 -0.01139 0.00122 -0.00056
Ta3 -0.00108 0.00243 0.00106
Ta4 -0.00469 0.00170 -0.00338
Ta5 -0.00868 0.00556 -0.00362
Ta6 -0.04852 0.01434 -0.00050
Tl1 0.00018 0.00036 0.00132
Tl2 -0.00101 -0.00214 0.00226

O21 moved by -0.00001 0.01500 0.00001
O1 0.00052 0.00758 -0.00044
O2 -0.04178 0.03125 -0.02717
O3 0.00022 0.00072 -0.00370
O4 0.00285 0.00688 0.00151
O5 0.02319 0.02443 -0.01258
O6 -0.00392 0.00877 -0.00066
O7 0.00544 -0.00144 0.00574
O8 0.00206 -0.00203 -0.00261
O9 -0.00148 -0.00150 -0.00436
O10 -0.00391 0.00625 0.00931
O11 -0.00092 0.00291 0.00046
O12 0.01720 -0.00681 0.01853
O13 0.00212 0.00399 0.00505
O14 0.00020 -0.00381 0.00014
O15 -0.01395 0.03878 -0.00047
O16 -0.00957 -0.00877 0.01940
O17 0.00003 0.00221 -0.00026
O18 0.01339 0.01665 0.02094
O19 0.00748 -0.00752 0.00226
O20 0.00113 0.01728 -0.00155
O21 -0.00366 -0.30069 -0.04545
O22 -0.00041 0.01054 0.00018
O23 0.00077 -0.00122 -0.00773
O24 0.00124 -0.00464 -0.00734
Na1 -0.00221 0.00248 -0.00119
K1 -0.00049 -0.00196 0.00239
K2 -0.00396 0.00759 -0.00152
Ca1 0.00015 -0.00629 0.00724
Ca2 0.00459 0.01159 -0.00088
Ca3 -0.00162 -0.00874 -0.00206
Ca4 -0.00053 -0.00407 -0.00031
Ca5 0.00342 0.01810 -0.00082
Ca6 0.00013 0.00102 0.00151
Cu1 -0.00098 0.00462 0.00154
Ta1 -0.02570 0.05019 -0.02130
Ta2 0.00565 -0.02515 -0.00762
Ta3 0.00139 0.00087 0.00388
Ta4 -0.00479 0.01229 -0.00264
Ta5 0.00511 -0.02629 0.00195
Ta6 0.02183 0.13129 0.06067
Tl1 -0.00002 -0.00221 -0.00431
Tl2 -0.00023 -0.00515 -0.00570

O21 moved by 0.00001 -0.01500 -0.00001
O1 -0.00133 -0.00624 0.00227
O2 0.04081 -0.03218 0.02667
O3 -0.00158 0.00212 0.00279
O4 0.00021 -0.00379 -0.00138
O5 -0.02484 -0.02442 0.01386
O6 0.00148 -0.00700 0.00139
O7 -0.00300 0.00065 -0.00436
O8 -0.00062 -0.00034 -0.00444
O9 0.00040 0.00064 0.00275
O10 0.00296 -0.00843 -0.01000
O11 -0.00097 -0.00054 0.00165
O12 -0.01928 0.00661 -0.02131
O13 0.00083 -0.00199 -0.00420
O14 0.00206 0.00325 -0.00303
O15 0.01379 -0.04342 0.00113
O16 0.01064 0.00554 -0.01477
O17 0.00040 -0.00448 -0.00060
O18 -0.01217 -0.01340 -0.02134
O19 -0.00254 0.00807 -0.00549
O20 -0.00109 -0.01814 0.00047
O21 0.00390 0.28976 0.03830
O22 0.00348 -0.01137 0.00166
O23 0.00034 -0.00131 0.00958
O24 0.00154 0.00726 0.00715
Na1 0.00018 -0.00235 0.00059
K1 0.00027 0.00062 -0.00115
K2 0.00291 -0.00634 0.00199
Ca1 -0.00031 0.00446 -0.00667
Ca2 -0.00515 -0.01190 0.00083
Ca3 0.00145 0.00681 -0.00136
Ca4 0.00127 0.00406 0.00290
Ca5 -0.00425 -0.01579 0.00104
Ca6 -0.00015 0.00145 -0.00139
Cu1 0.00165 -0.00264 0.00419
Ta1 0.02096 -0.04957 0.02518
Ta2 -0.00389 0.02478 0.00959
Ta3 0.00022 0.00495 -0.00581
Ta4 -0.00280 -0.00835 0.00032
Ta5 -0.01040 0.02548 -0.00688
Ta6 -0.01714 -0.12223 -0.05243
Tl1 0.00017 0.00097 0.00290
Tl2 -0.00045 -0.00127 0.00740

O21 moved by -0.00011 -0.00739 0.01305
O1 -0.00058 -0.00140 -0.00110
O2 0.02885 -0.03809 0.00100
O3 -0.00119 -0.00339 0.00485
O4 0.00040 -0.00136 -0.00055
O5 -0.00849 -0.01632 -0.00900
O6 -0.00102 -0.00034 -0.00080
O7 0.01450 -0.00546 0.02235
O8 -0.00081 -0.00009 -0.00097
O9 0.00079 -0.00279 0.00319
O10 0.00027 0.00408 -0.00064
O11 -0.00115 0.00065 0.00379
O12 0.00000 0.01166 0.00041
O13 0.00256 0.00200 0.00351
O14 -0.00170 -0.00750 0.02242
O15 -0.00245 0.00372 0.00174
O16 -0.00553 0.00842 0.01664
O17 0.00083 -0.00192 0.00365
O18 0.00094 0.01443 -0.00188
O19 0.00532 0.00736 -0.01404
O20 0.00005 -0.00882 -0.00451
O21 -0.02155 0.11012 -0.11456
O22 0.00072 -0.00642 -0.00107
O23 0.00174 -0.00897 0.01399
O24 0.00038 0.00244 0.00650
Na1 -0.00108 -0.00126 0.00260
K1 -0.00032 0.00123 -0.00007
K2 0.00474 -0.00481 0.00768
Ca1 0.00096 0.00450 -0.00227
Ca2 -0.00986 -0.01322 0.01659
Ca3 -0.00075 0.00169 -0.00111
Ca4 0.00009 -0.00104 0.00229
Ca5 0.00183 -0.00625 0.00800
Ca6 0.00046 0.00537 -0.00563
Cu1 0.00017 0.00091 0.00165
Ta1 -0.01249 -0.01847 0.01291
Ta2 0.00179 -0.00294 0.00864
Ta3 -0.00059 0.01658 -0.01827
Ta4 -0.00168 0.00407 -0.01655
Ta5 -0.00120 0.00655 -0.00238
Ta6 0.00489 -0.04492 0.03593
Tl1 0.00036 -0.00403 -0.00332
Tl2 -0.00024 -0.00596 -0.00157

O21 moved by 0.00011 0.00739 -0.01305
O1 -0.00021 0.00269 0.00300
O2 -0.02938 0.03735 -0.00053
O3 -0.00020 0.00633 -0.00573
O4 0.00267 0.00443 0.00067
O5 0.00617 0.01593 0.01104
O6 -0.00140 0.00204 0.00157
O7 -0.01248 0.00498 -0.02170
O8 0.00220 -0.00223 -0.00607
O9 -0.00186 0.00203 -0.00476
O10 -0.00134 -0.00631 0.00004
O11 -0.00071 0.00165 -0.00178
O12 -0.00259 -0.01149 -0.00373
O13 0.00041 0.00001 -0.00265
O14 0.00404 0.00715 -0.02621
O15 0.00270 -0.00969 -0.00097
O16 0.00673 -0.01128 -0.01214
O17 -0.00043 -0.00045 -0.00469
O18 0.00060 -0.01119 0.00189
O19 -0.00060 -0.00690 0.01092
O20 0.00003 0.00807 0.00336
O21 0.02479 -0.10818 0.11622
O22 0.00241 0.00537 0.00289
O23 -0.00070 0.00647 -0.01196
O24 0.00241 0.00028 -0.00666
Na1 -0.00088 0.00134 -0.00324
K1 0.00013 -0.00260 0.00127
K2 -0.00557 0.00585 -0.00717
Ca1 -0.00120 -0.00640 0.00269
Ca2 0.00892 0.01258 -0.01667
Ca3 0.00067 -0.00349 -0.00226
Ca4 0.00067 0.00109 0.00033
Ca5 -0.00227 0.00859 -0.00832
Ca6 -0.00049 -0.00296 0.00583
Cu1 0.00054 0.00099 0.00413
Ta1 0.00689 0.01910 -0.00952
Ta2 -0.00005 0.00263 -0.00678
Ta3 0.00217 -0.01092 0.01660
Ta4 -0.00584 -0.00040 0.01422
Ta5 -0.00446 -0.00694 -0.00253
Ta6 -0.00187 0.04195 -0.03600
Tl1 -0.00021 0.00286 0.00198
Tl2 -0.00046 -0.00034 0.00342

O22 moved by 0.01500 -0.00001 0.00001
O1 0.01322 -0.00913 -0.02483
O2 -0.00108 -0.00332 -0.00146
O3 -0.00016 0.00133 -0.00142
O4 -0.02250 -0.00110 0.00123
O5 0.00071 -0.00121 -0.00102
O6 0.01597 0.00218 0.00943
O7 0.00060 -0.00013 0.00075
O8 -0.00042 0.00025 -0.00051
O9 0.00117 -0.00071 -0.00119
O10 0.00532 -0.00088 0.00264
O11 0.01158 0.00136 -0.01118
O12 0.00036 -0.00269 -0.00074
O13 0.00273 0.00070 -0.00031
O14 0.00173 -0.00004 -0.00032
O15 0.03537 -0.03080 0.00213
O16 -0.00013 -0.00324 0.00442
O17 0.01356 -0.00081 0.02980
O18 0.00048 0.00148 -0.00164
O19 -0.00212 -0.00400 0.00034
O20 0.03005 0.00260 -0.00873
O21 0.00218 -0.00176 -0.00199
O22 -0.21238 0.10601 -0.02501
O23 0.00338 -0.00033 0.00177
O24 -0.00263 -0.00172 -0.00198
Na1 -0.00065 0.00131 -0.00012
K1 0.00128 -0.00180 0.00038
K2 0.00189 -0.00139 -0.00036
Ca1 -0.00297 -0.00084 0.00227
Ca2 0.02214 0.01164 0.00262
Ca3 -0.01083 -0.01152 0.00043
Ca4 0.01224 -0.00166 -0.00819
Ca5 -0.00140 0.00314 -0.00030
Ca6 0.00569 0.00087 0.00754
Cu1 -0.00008 0.00155 0.00282
Ta1 0.00193 0.00251 0.00099
Ta2 -0.01998 -0.00117 0.01035
Ta3 -0.01558 0.00072 -0.00307
Ta4 -0.00130 0.00324 -0.00124
Ta5 0.11053 -0.06993 0.01680
Ta6 0.00008 0.01150 0.00267
Tl1 0.00097 0.00106 -0.00285
Tl2 -0.00095 -0.00332 -0.00096

O22 moved by -0.01500 0.00001 -0.00001
O1 -0.01416 0.01033 0.02642
O2 0.00107 0.00186 0.00155
O3 -0.00124 0.00160 0.00049
O4 0.02527 0.00456 -0.00120
O5 -0.00306 0.00074 0.00278
O6 -0.01844 -0.00052 -0.00885
O7 0.00156 -0.00051 0.00023
O8 0.00180 -0.00257 -0.00650
O9 -0.00225 -0.00008 -0.00041
O10 -0.00633 -0.00136 -0.00331
O11 -0.01352 0.00100 0.01338
O12 -0.00288 0.00273 -0.00244
O13 0.00019 0.00127 0.00109
O14 0.00058 -0.00044 -0.00288
O15 -0.03499 0.02518 -0.00140
O16 0.00131 0.00019 0.00014
O17 -0.01322 -0.00148 -0.03045
O18 0.00089 0.00174 0.00156
O19 0.00682 0.00436 -0.00349
O20 -0.02958 -0.00313 0.00744
O21 -0.00179 0.00214 0.00213
O22 0.20976 -0.09939 0.02453
O23 -0.00236 -0.00212 0.00007
O24 0.00540 0.00426 0.00166
Na1 -0.00134 -0.00123 -0.00051
K1 -0.00148 0.00042 0.00083
K2 -0.00356 0.00315 0.00071
Ca1 0.00277 -0.00104 -0.00176
Ca2 -0.02096 -0.01000 -0.00322
Ca3 0.00965 0.00888 -0.00366
Ca4 -0.01162 0.00171 0.01072
Ca5 0.00032 -0.00087 0.00066
Ca6 -0.00579 0.00154 -0.00718
Cu1 0.00077 0.00040 0.00294
Ta1 -0.00563 -0.00173 0.00383
Ta2 0.02190 0.00084 -0.00829
Ta3 0.01725 0.00494 0.00129
Ta4 -0.00614 0.00062 -0.00101
Ta5 -0.10975 0.06104 -0.01987
Ta6 0.00327 -0.01374 -0.00223
Tl1 -0.00082 -0.00225 0.00150
Tl2 0.00026 -0.00301 0.00274

O22 moved by -0.00001 0.01500 0.00001
O1 -0.02091 -0.00014 0.02706
O2 0.00205 0.00695 0.00345
O3 -0.00017 0.00030 0.00228
O4 0.00536 0.05109 -0.01895
O5 -0.00104 0.00487 0.00292
O6 0.00053 -0.00379 0.00434
O7 0.00014 -0.00027 -0.00335
O8 0.00099 -0.00005 -0.00400
O9 -0.00144 -0.00050 -0.00006
O10 -0.00570 -0.00422 -0.00307
O11 -0.00231 -0.00347 -0.00013
O12 -0.00217 0.00395 -0.00232
O13 0.00260 0.00178 0.00462
O14 0.00274 0.00110 -0.00521
O15 -0.02315 0.03528 -0.00061
O16 0.00190 0.00490 0.00005
O17 -0.00607 -0.01563 -0.01907
O18 0.00604 0.00011 -0.00550
O19 0.00701 0.01726 -0.01325
O20 -0.00039 -0.01398 0.00010
O21 0.00407 0.01119 -0.00049
O22 0.10034 -0.23050 0.02179
O23 0.00180 -0.00389 0.00812
O24 0.00512 0.01285 0.01390
Na1 -0.00113 -0.00529 -0.00136
K1 -0.00075 -0.00232 -0.00233
K2 -0.00191 0.00607 0.00042
Ca1 0.00112 -0.00398 -0.00363
Ca2 0.00061 0.01392 0.00027
Ca3 -0.00492 0.01795 -0.00322
Ca4 -0.00122 0.01295 0.00833
Ca5 0.00148 -0.00145 0.00232
Ca6 -0.00093 0.00650 -0.00637
Cu1 0.00147 -0.00077 0.00251
Ta1 -0.01189 -0.01064 0.01462
Ta2 0.00564 0.01798 -0.00182
Ta3 0.00555 0.01083 0.00138
Ta4 -0.00996 -0.00737 -0.01099
Ta5 -0.06147 0.10391 -0.01952
Ta6 0.00037 -0.02664 -0.00515
Tl1 0.00077 -0.00287 0.00789
Tl2 -0.00022 -0.00395 0.00406

O22 moved by 0.00001 -0.01500 -0.00001
O1 0.02012 0.00167 -0.02538
O2 -0.00202 -0.00835 -0.00337
O3 -0.00120 0.00258 -0.00319
O4 -0.00246 -0.04941 0.01962
O5 -0.00131 -0.00527 -0.00117
O6 -0.00283 0.00554 -0.00351
O7 0.00200 -0.00035 0.00427
O8 0.00039 -0.00226 -0.00297
O9 0.00034 -0.00031 -0.00157
O10 0.00467 0.00191 0.00246
O11 0.00054 0.00581 0.00206
O12 -0.00036 -0.00391 -0.00085
O13 0.00037 0.00023 -0.00372
O14 -0.00039 -0.00153 0.00189
O15 0.02328 -0.04097 0.00130
O16 -0.00068 -0.00795 0.00454
O17 0.00621 0.01355 0.01795
O18 -0.00455 0.00303 0.00538
O19 -0.00228 -0.01659 0.00989
O20 0.00035 0.01334 -0.00120
O21 -0.00360 -0.01073 0.00058
O22 -0.10518 0.23462 -0.02257
O23 -0.00070 0.00134 -0.00617
O24 -0.00234 -0.01014 -0.01398
Na1 -0.00084 0.00537 0.00073
K1 0.00056 0.00092 0.00357
K2 0.00020 -0.00432 -0.00005
Ca1 -0.00134 0.00205 0.00413
Ca2 0.00101 -0.01198 -0.00078
Ca3 0.00398 -0.02047 -0.00001
Ca4 0.00196 -0.01284 -0.00581
Ca5 -0.00252 0.00372 -0.00193
Ca6 0.00090 -0.00403 0.00673
Cu1 -0.00076 0.00271 0.00325
Ta1 0.00802 0.01134 -0.00957
Ta2 -0.00400 -0.01814 0.00352
Ta3 -0.00395 -0.00499 -0.00301
Ta4 0.00240 0.01119 0.00855
Ta5 0.06419 -0.10988 0.01642
Ta6 0.00293 0.02421 0.00559
Tl1 -0.00065 0.00166 -0.00934
Tl2 -0.00047 -0.00240 -0.00228

O22 moved by -0.00011 -0.00739 0.01305
O1 -0.01304 0.01746 -0.00557
O2 -0.00214 -0.00541 -0.00322
O3 -0.00119 0.00487 0.00093
O4 -0.00116 -0.03737 0.00369
O5 -0.00090 -0.00243 -0.00147
O6 0.00605 0.00658 0.00049
O7 0.00240 -0.00197 0.00552
O8 -0.00264 0.00338 0.00677
O9 0.00146 0.00155 0.00327
O10 0.00616 -0.00313 0.00382
O11 -0.00580 0.00276 0.00665
O12 -0.00092 -0.00192 -0.00139
O13 0.00228 0.00231 0.00437
O14 -0.00091 -0.00344 0.00530
O15 0.01814 -0.02947 0.00403
O16 0.00028 -0.00449 0.00385
O17 0.02719 -0.00159 0.03064
O18 -0.00561 -0.00499 0.00531
O19 -0.00157 -0.01363 0.00441
O20 -0.00034 0.00697 -0.00811
O21 -0.00188 -0.00583 -0.00196
O22 -0.07020 0.13409 -0.11626
O23 -0.00056 0.00340 -0.00225
O24 0.00251 0.00439 -0.00149
Na1 -0.00087 0.00334 0.00078
K1 -0.00011 -0.00260 0.00107
K2 -0.00162 -0.00035 0.00357
Ca1 0.00002 -0.00339 0.00042
Ca2 0.00303 -0.00298 0.01040
Ca3 0.00350 -0.01231 0.01225
Ca4 0.00205 -0.00862 0.02051
Ca5 -0.00243 0.00498 -0.00160
Ca6 0.00219 -0.00351 -0.01071
Cu1 -0.00058 0.00117 0.00198
Ta1 0.00662 0.01449 -0.00739
Ta2 -0.00066 -0.00378 0.00006
Ta3 -0.00652 -0.00925 -0.01396
Ta4 -0.00161 -0.00219 -0.00532
Ta5 0.03768 -0.06417 0.04653
Ta6 0.00228 0.01429 0.00621
Tl1 0.00003 0.00376 -0.00854
Tl2 -0.00065 -0.00096 -0.00358

O22 moved by 0.00011 0.00739 -0.01305
O1 0.01207 -0.01616 0.00769
O2 0.00220 0.00402 0.00335
O3 -0.00018 -0.00195 -0.00185
O4 0.00421 0.03987 -0.00377
O5 -0.00148 0.00203 0.00328
O6 -0.00850 -0.00492 0.00038
O7 -0.00025 0.00135 -0.00456
O8 0.00414 -0.00587 -0.01403
O9 -0.00254 -0.00234 -0.00486
O10 -0.00738 0.00086 -0.00444
O11 0.00390 -0.00043 -0.00461
O12 -0.00163 0.00196 -0.00183
O13 0.00068 -0.00033 -0.00351
O14 0.00325 0.00300 -0.00855
O15 -0.01827 0.02428 -0.00313
O16 0.00095 0.00146 0.00066
O17 -0.02630 -0.00070 -0.03124
O18 0.00723 0.00830 -0.00548
O19 0.00630 0.01423 -0.00759
O20 0.00025 -0.00762 0.00712
O21 0.00231 0.00623 0.00218
O22 0.07071 -0.13214 0.12165
O23 0.00163 -0.00589 0.00406
O24 0.00027 -0.00182 0.00118
Na1 -0.00110 -0.00326 -0.00142
K1 -0.00009 0.00123 0.00013
K2 0.00030 0.00172 -0.00331
Ca1 -0.00023 0.00148 0.00005
Ca2 -0.00261 0.00363 -0.01124
Ca3 -0.00404 0.01018 -0.01560
Ca4 -0.00165 0.00887 -0.02100
Ca5 0.00138 -0.00275 0.00194
Ca6 -0.00222 0.00588 0.01096
Cu1 0.00131 0.00077 0.00382
Ta1 -0.01046 -0.01391 0.01224
Ta2 0.00245 0.00374 0.00153
Ta3 0.00807 0.01491 0.01224
Ta4 -0.00600 0.00611 0.00312
Ta5 -0.03985 0.06113 -0.05238
Ta6 0.00103 -0.01678 -0.00579
Tl1 0.00010 -0.00496 0.00722
Tl2 -0.00004 -0.00538 0.00541

O23 moved by 0.01500 -0.00001 0.00001
O1 -0.00122 0.00037 -0.00050
O2 -0.00068 0.00098 0.00052
O3 0.00643 0.01553 -0.04160
O4 0.00235 0.00116 0.00032
O5 -0.00279 0.00007 0.00341
O6 -0.00091 0.00113 -0.00095
O7 0.00190 -0.00072 0.00000
O8 0.02479 -0.01059 -0.01608
O9 0.00895 -0.00986 0.02177
O10 -0.00057 -0.00299 -0.00120
O11 0.00528 -0.01429 0.00152
O12 -0.00120 0.00499 -0.00318
O13 -0.00578 -0.00317 -0.00514
O14 -0.00720 -0.01177 0.01794
O15 -0.00121 -0.00327 0.00100
O16 -0.00192 -0.01723 0.01120
O17 -0.00319 0.00655 -0.00270
O18 0.00019 -0.00112 0.00040
O19 0.00426 -0.00155 0.00151
O20 -0.00281 -0.00080 -0.00352
O21 -0.00260 0.00040 0.00158
O22 0.00445 0.00079 0.00040
O23 -0.17583 0.04881 0.04573
O24 0.04203 -0.00075 0.00355
Na1 -0.00212 0.00033 -0.00119
K1 -0.00214 -0.00190 0.00066
K2 0.01087 -0.00216 -0.01180
Ca1 0.00540 -0.00323 -0.00053
Ca2 0.01970 -0.00008 0.00722
Ca3 -0.00078 0.00137 0.00198
Ca4 -0.00022 0.00182 0.00452
Ca5 -0.00240 0.00344 -0.00186
Ca6 -0.01173 -0.00352 0.00157
Cu1 -0.00435 0.00093 0.00065
Ta1 0.00508 0.00234 -0.00436
Ta2 0.00204 0.00287 0.00572
Ta3 0.04804 0.01206 -0.02261
Ta4 0.03086 -0.01697 -0.00860
Ta5 -0.00177 -0.00049 -0.00281
Ta6 0.01125 -0.00193 -0.00476
Tl1 -0.00021 0.00221 -0.00052
Tl2 -0.00026 0.00025 0.00075

O23 moved by -0.01500 0.00001 -0.00001
O1 0.00041 0.00093 0.00241
O2 0.00070 -0.00242 -0.00044
O3 -0.00755 -0.01290 0.04126
O4 0.00072 0.00194 -0.00021
O5 0.00044 -0.00050 -0.00165
O6 -0.00151 0.00058 0.00173
O7 0.00027 0.00009 0.00096
O8 -0.02370 0.00821 0.00908
O9 -0.01014 0.00886 -0.02314
O10 -0.00051 0.00074 0.00057
O11 -0.00730 0.01649 0.00067
O12 -0.00139 -0.00484 -0.00009
O13 0.00882 0.00519 0.00607
O14 0.00979 0.01150 -0.02151
O15 0.00123 -0.00203 -0.00028
O16 0.00321 0.01436 -0.00677
O17 0.00375 -0.00880 0.00182
O18 0.00128 0.00438 -0.00052
O19 0.00052 0.00206 -0.00480
O20 0.00287 0.00018 0.00249
O21 0.00302 -0.00001 -0.00143
O22 -0.00130 -0.00173 0.00146
O23 0.18029 -0.05487 -0.04463
O24 -0.04041 0.00352 -0.00385
Na1 0.00014 -0.00027 0.00057
K1 0.00194 0.00054 0.00056
K2 -0.01146 0.00348 0.01127
Ca1 -0.00561 0.00136 0.00106
Ca2 -0.02003 0.00055 -0.00913
Ca3 0.00066 -0.00325 -0.00539
Ca4 0.00097 -0.00177 -0.00193
Ca5 0.00137 -0.00119 0.00226
Ca6 0.01165 0.00605 -0.00144
Cu1 0.00507 0.00088 0.00512
Ta1 -0.00902 -0.00170 0.00940
Ta2 -0.00028 -0.00314 -0.00398
Ta3 -0.04669 -0.00590 0.02069
Ta4 -0.04058 0.02415 0.00850
Ta5 -0.00374 -0.00021 -0.00221
Ta6 -0.00789 -0.00045 0.00528
Tl1 0.00035 -0.00345 -0.00084
Tl2 -0.00042 -0.00664 0.00104

O23 moved by -0.00001 0.01500 0.00001
O1 -0.00106 -0.00030 0.00694
O2 -0.00103 -0.00169 -0.00593
O3 0.01137 -0.02656 -0.00828
O4 0.00295 0.00595 -0.00036
O5 0.00242 0.00155 -0.00708
O6 -0.00074 -0.00082 0.00415
O7 0.00054 0.00248 -0.00093
O8 -0.02879 0.01693 0.01770
O9 -0.01889 -0.01077 -0.02280
O10 -0.00079 0.00106 0.00066
O11 -0.02238 0.02364 0.00870
O12 -0.00093 0.00853 -0.00833
O13 0.00807 0.01567 0.02306
O14 0.01983 0.02558 -0.04198
O15 -0.00140 0.00559 0.00010
O16 -0.00998 0.03235 -0.01183
O17 0.02068 0.02986 0.01331
O18 0.00052 0.00692 0.00021
O19 0.00528 0.00192 -0.00702
O20 -0.00041 0.00046 0.01016
O21 -0.00031 0.00018 -0.00872
O22 0.00244 -0.00298 0.00478
O23 0.05280 -0.22635 0.06602
O24 -0.01662 -0.01161 -0.00598
Na1 -0.00028 -0.00089 0.00194
K1 0.00106 0.00106 0.00097
K2 -0.00080 0.00511 0.00045
Ca1 -0.00234 0.00412 0.00291
Ca2 0.00157 0.01248 0.00835
Ca3 0.00036 -0.00511 -0.00842
Ca4 0.00019 -0.00169 -0.00439
Ca5 0.00175 -0.00223 0.00551
Ca6 0.00590 0.00738 -0.00076
Cu1 0.00079 0.00034 0.00461
Ta1 -0.01218 -0.00570 0.02148
Ta2 0.00059 -0.00466 -0.01763
Ta3 -0.02669 0.10932 -0.01830
Ta4 0.01686 0.03129 -0.02711
Ta5 -0.00492 -0.01096 -0.02128
Ta6 -0.00525 -0.01342 0.02547
Tl1 -0.00012 -0.01089 -0.00033
Tl2 -0.00014 -0.01314 0.00000

O23 moved by 0.00001 -0.01500 -0.00001
O1 0.00026 0.00162 -0.00507
O2 0.00106 0.00026 0.00603
O3 -0.01237 0.02976 0.00671
O4 0.00011 -0.00284 0.00044
O5 -0.00477 -0.00198 0.00885
O6 -0.00168 0.00253 -0.00338
O7 0.00162 -0.00309 0.00195
O8 0.03002 -0.01902 -0.02472
O9 0.01808 0.01050 0.02136
O10 -0.00027 -0.00333 -0.00125
O11 0.02105 -0.02177 -0.00683
O12 -0.00152 -0.00850 0.00510
O13 -0.00511 -0.01362 -0.02203
O14 -0.01782 -0.02665 0.03950
O15 0.00143 -0.01092 0.00059
O16 0.01081 -0.03460 0.01600
O17 -0.02069 -0.03264 -0.01450
O18 0.00094 -0.00372 -0.00025
O19 -0.00062 -0.00158 0.00400
O20 0.00046 -0.00096 -0.01119
O21 0.00073 0.00009 0.00897
O22 0.00066 0.00225 -0.00295
O23 -0.05100 0.23135 -0.07277
O24 0.01967 0.01393 0.00558
Na1 -0.00168 0.00100 -0.00258
K1 -0.00128 -0.00243 0.00027
K2 -0.00056 -0.00376 -0.00014
Ca1 0.00221 -0.00602 -0.00236
Ca2 -0.00135 -0.01186 -0.00944
Ca3 -0.00048 0.00324 0.00514
Ca4 0.00057 0.00175 0.00696
Ca5 -0.00285 0.00452 -0.00523
Ca6 -0.00608 -0.00516 0.00098
Cu1 -0.00009 0.00166 0.00121
Ta1 0.00859 0.00649 -0.01692
Ta2 0.00114 0.00437 0.01927
Ta3 0.03017 -0.11347 0.02348
Ta4 -0.02695 -0.02542 0.02684
Ta5 -0.00055 0.01017 0.01659
Ta6 0.00840 0.01121 -0.02492
Tl1 0.00028 0.00973 -0.00107
Tl2 -0.00057 0.00689 0.00179

O23 moved by -0.00011 -0.00739 0.01305
O1 0.00063 0.00371 0.00185
O2 0.00127 -0.00286 0.00699
O3 -0.04576 0.00647 0.04566
O4 0.00204 0.00090 -0.00026
O5 -0.00442 -0.00302 0.00869
O6 -0.00249 0.00428 0.00088
O7 0.00261 -0.00547 0.00475
O8 0.00649 -0.00439 -0.00603
O9 0.02081 -0.00246 0.02325
O10 -0.00074 -0.00203 0.00087
O11 0.01901 -0.01419 -0.01598
O12 -0.00261 -0.00845 0.00132
O13 0.00006 0.00186 -0.00351
O14 -0.01456 -0.02115 0.03456
O15 0.00038 -0.00716 0.00078
O16 0.01066 -0.02578 0.00168
O17 -0.01065 -0.01185 -0.01554
O18 0.00052 -0.00099 0.00286
O19 -0.00042 -0.00627 0.00953
O20 -0.00080 0.00795 0.00508
O21 0.00048 -0.00731 0.01307
O22 0.00184 0.00703 -0.00062
O23 0.01539 0.17760 -0.23269
O24 0.01287 0.00354 -0.01044
Na1 -0.00134 0.00133 -0.00176
K1 -0.00057 -0.00197 -0.00145
K2 -0.00799 -0.00086 0.00920
Ca1 -0.00045 -0.00562 -0.00867
Ca2 0.00414 -0.00368 0.00706
Ca3 0.00016 -0.00015 0.00356
Ca4 0.00042 -0.00110 0.00085
Ca5 -0.00224 0.00604 -0.00719
Ca6 -0.00385 -0.00095 0.00665
Cu1 0.00167 0.00140 0.00479
Ta1 0.00741 0.01090 -0.02319
Ta2 0.00172 -0.00306 -0.00373
Ta3 0.02421 -0.11674 0.08217
Ta4 -0.03785 0.00430 0.06234
Ta5 -0.00308 -0.00283 0.00668
Ta6 0.00576 0.01532 -0.01726
Tl1 -0.00012 0.00453 0.00076
Tl2 -0.00060 0.00316 0.00243

O23 moved by 0.00011 0.00739 -0.01305
O1 -0.00142 -0.00238 -0.00001
O2 -0.00124 0.00147 -0.00681
O3 0.04331 -0.00332 -0.04576
O4 0.00104 0.00218 0.00038
O5 0.00204 0.00260 -0.00682
O6 0.00005 -0.00255 -0.00017
O7 -0.00045 0.00480 -0.00380
O8 -0.00463 0.00183 -0.00140
O9 -0.02131 0.00182 -0.02430
O10 -0.00033 -0.00029 -0.00151
O11 -0.02040 0.01629 0.01759
O12 0.00019 0.00850 -0.00442
O13 0.00279 -0.00012 0.00403
O14 0.01667 0.02037 -0.03719
O15 -0.00036 0.00181 -0.00006
O16 -0.00962 0.02294 0.00307
O17 0.01095 0.00960 0.01440
O18 0.00097 0.00410 -0.00300
O19 0.00509 0.00673 -0.01269
O20 0.00088 -0.00858 -0.00623
O21 -0.00005 0.00782 -0.01304
O22 0.00128 -0.00796 0.00244
O23 -0.01512 -0.16825 0.22879
O24 -0.00960 -0.00092 0.01037
Na1 -0.00064 -0.00125 0.00109
K1 0.00035 0.00056 0.00268
K2 0.00712 0.00210 -0.00927
Ca1 0.00029 0.00362 0.00918
Ca2 -0.00471 0.00396 -0.00917
Ca3 -0.00028 -0.00168 -0.00685
Ca4 0.00034 0.00120 0.00185
Ca5 0.00114 -0.00372 0.00749
Ca6 0.00365 0.00321 -0.00636
Cu1 -0.00099 0.00060 0.00094
Ta1 -0.01102 -0.01012 0.02793
Ta2 0.00003 0.00292 0.00579
Ta3 -0.02068 0.11018 -0.07793
Ta4 0.02932 0.00045 -0.06432
Ta5 -0.00244 0.00219 -0.01156
Ta6 -0.00242 -0.01774 0.01744
Tl1 0.00027 -0.00563 -0.00214
Tl2 -0.00010 -0.00935 -0.00064

O24 moved by 0.01500 -0.00001 0.00001
O1 -0.00234 0.00065 0.00445
O2 0.00041 -0.00235 0.00051
O3 0.00737 -0.01551 0.02029
O4 0.00092 0.00143 0.00078
O5 0.00060 -0.00052 0.00121
O6 0.00122 0.00055 0.00282
O7 -0.00073 0.00174 -0.00443
O8 -0.02066 -0.00124 -0.00742
O9 0.01005 0.00113 -0.00079
O10 0.00244 0.00178 -0.00066
O11 0.00646 0.00126 -0.00140
O12 0.01167 -0.00842 0.00487
O13 0.02859 0.02721 0.03699
O14 0.00113 -0.00310 -0.00005
O15 0.00047 -0.00174 0.00084
O16 0.01552 0.02808 -0.01403
O17 -0.00213 -0.00390 0.00038
O18 -0.00111 0.00502 -0.00045
O19 -0.00148 0.00007 0.00161
O20 0.00119 -0.00157 0.00326
O21 0.00341 0.00005 -0.00115
O22 -0.00245 0.00333 0.00431
O23 0.04219 -0.01955 0.00395
O24 -0.22884 -0.08439 -0.08753
Na1 0.00092 0.00251 -0.00165
K1 0.00068 -0.00038 0.00174
K2 0.00771 0.00293 0.00975
Ca1 -0.00197 0.00090 -0.00250
Ca2 0.02760 -0.00464 -0.01728
Ca3 -0.00119 -0.00201 -0.00351
Ca4 0.00080 -0.00109 0.00096
Ca5 -0.00159 0.00145 -0.00038
Ca6 0.00857 0.00168 0.00457
Cu1 -0.00562 0.01329 0.01051
Ta1 0.00274 0.00038 0.00287
Ta2 -0.00033 -0.00680 -0.01380
Ta3 -0.01498 0.02352 -0.00785
Ta4 0.11642 0.04729 0.04704
Ta5 0.00149 -0.00145 -0.00474
Ta6 -0.01401 -0.00263 0.00496
Tl1 0.00142 -0.00158 -0.00201
Tl2 -0.00260 -0.00335 0.00296

O24 moved by -0.01500 0.00001 -0.00001
O1 0.00150 0.00065 -0.00254
O2 -0.00040 0.00091 -0.00039
O3 -0.00895 0.01825 -0.02104
O4 0.00215 0.00168 -0.00068
O5 -0.00296 0.00009 0.00058
O6 -0.00360 0.00115 -0.00203
O7 0.00285 -0.00234 0.00534
O8 0.02195 -0.00139 0.00003
O9 -0.01114 -0.00201 -0.00073
O10 -0.00349 -0.00403 0.00004
O11 -0.00829 0.00103 0.00346
O12 -0.01430 0.00858 -0.00811
O13 -0.02503 -0.02491 -0.03568
O14 0.00116 0.00262 -0.00314
O15 -0.00046 -0.00357 -0.00014
O16 -0.01439 -0.03086 0.01840
O17 0.00246 0.00165 -0.00134
O18 0.00254 -0.00176 0.00036
O19 0.00620 0.00037 -0.00471
O20 -0.00119 0.00094 -0.00433
O21 -0.00304 0.00034 0.00129
O22 0.00558 -0.00413 -0.00241
O23 -0.04022 0.01666 -0.00204
O24 0.22423 0.08172 0.08239
Na1 -0.00292 -0.00238 0.00098
K1 -0.00089 -0.00099 -0.00050
K2 -0.00977 -0.00175 -0.01020
Ca1 0.00177 -0.00278 0.00299
Ca2 -0.02648 0.00476 0.01510
Ca3 0.00105 0.00016 0.00013
Ca4 -0.00007 0.00117 0.00166
Ca5 0.00050 0.00080 0.00073
Ca6 -0.00869 0.00067 -0.00433
Cu1 0.00623 -0.01146 -0.00472
Ta1 -0.00642 0.00034 0.00196
Ta2 0.00210 0.00652 0.01546
Ta3 0.01677 -0.01756 0.00598
Ta4 -0.11750 -0.03751 -0.04260
Ta5 -0.00689 0.00071 -0.00021
Ta6 0.01738 0.00025 -0.00451
Tl1 -0.00127 0.00039 0.00065
Tl2 0.00189 -0.00300 -0.00114

O24 moved by -0.00001 0.01500 0.00001
O1 -0.00258 0.00023 0.00669
O2 -0.00129 -0.00197 -0.00371
O3 -0.01374 -0.01134 -0.01225
O4 0.00287 0.00623 -0.00206
O5 0.00144 0.00095 -0.00357
O6 -0.00078 -0.00016 0.00322
O7 -0.00335 0.00813 -0.01051
O8 -0.00105 0.01599 0.02775
O9 0.00515 -0.00088 -0.00517
O10 -0.00081 0.00001 0.00254
O11 0.00669 0.00658 0.00126
O12 -0.00481 0.00227 -0.00835
O13 0.01108 0.01769 0.02247
O14 0.00109 0.00363 -0.00303
O15 -0.00228 0.00455 -0.00116
O16 0.02615 0.02553 -0.01304
O17 -0.00588 0.00937 0.00332
O18 -0.00028 0.00500 0.00268
O19 0.00258 -0.00181 -0.00220
O20 -0.00216 0.00127 0.00602
O21 -0.00128 -0.00577 -0.00205
O22 -0.00142 0.01103 0.01091
O23 -0.00179 -0.01391 -0.00382
O24 -0.08253 -0.16399 -0.04605
Na1 -0.00011 -0.00178 0.00283
K1 -0.00009 0.00096 0.00211
K2 -0.00123 0.00381 0.00016
Ca1 0.00001 0.00121 0.00212
Ca2 0.00288 0.01080 -0.00180
Ca3 -0.00200 -0.00484 -0.00376
Ca4 0.00007 -0.00179 -0.00721
Ca5 -0.00189 -0.00018 0.00123
Ca6 0.00466 0.03383 -0.00882
Cu1 -0.00414 0.01041 0.00336
Ta1 0.00341 -0.00105 0.00732
Ta2 0.00225 -0.00137 -0.01509
Ta3 -0.00096 0.00129 0.00285
Ta4 0.06542 0.06972 0.03335
Ta5 0.00546 -0.01631 -0.01017
Ta6 -0.00543 -0.00432 0.02109
Tl1 0.00042 -0.00833 0.00040
Tl2 0.00019 -0.01066 0.00016

O24 moved by 0.00001 -0.01500 -0.00001
O1 0.00181 0.00108 -0.00485
O2 0.00131 0.00054 0.00382
O3 0.01223 0.01446 0.01125
O4 0.00018 -0.00315 0.00218
O5 -0.00377 -0.00137 0.00535
O6 -0.00166 0.00188 -0.00248
O7 0.00561 -0.00891 0.01174
O8 0.00238 -0.01832 -0.03440
O9 -0.00634 0.00014 0.00357
O10 -0.00027 -0.00228 -0.00316
O11 -0.00875 -0.00423 0.00079
O12 0.00230 -0.00223 0.00514
O13 -0.00833 -0.01570 -0.02194
O14 0.00124 -0.00408 -0.00022
O15 0.00232 -0.00991 0.00186
O16 -0.02439 -0.02816 0.01733
O17 0.00644 -0.01183 -0.00435
O18 0.00176 -0.00180 -0.00278
O19 0.00212 0.00223 -0.00090
O20 0.00223 -0.00182 -0.00717
O21 0.00171 0.00614 0.00224
O22 0.00455 -0.01195 -0.00919
O23 0.00257 0.01161 0.00558
O24 0.08325 0.16880 0.04138
Na1 -0.00187 0.00188 -0.00348
K1 -0.00011 -0.00235 -0.00088
K2 -0.00005 -0.00242 0.00013
Ca1 -0.00022 -0.00311 -0.00160
Ca2 -0.00253 -0.01033 0.00086
Ca3 0.00190 0.00298 0.00040
Ca4 0.00068 0.00185 0.00984
Ca5 0.00085 0.00246 -0.00090
Ca6 -0.00545 -0.03462 0.01084
Cu1 0.00455 -0.00809 0.00259
Ta1 -0.00726 0.00181 -0.00260
Ta2 -0.00054 0.00113 0.01700
Ta3 0.00266 0.00413 -0.00459
Ta4 -0.06968 -0.06570 -0.03303
Ta5 -0.01100 0.01569 0.00540
Ta6 0.00865 0.00197 -0.02062
Tl1 -0.00026 0.00723 -0.00176
Tl2 -0.00090 0.00435 0.00163

O24 moved by -0.00011 -0.00739 0.01305
O1 -0.00022 0.00213 0.00317
O2 0.00042 -0.00304 0.00369
O3 0.03091 -0.00852 0.02489
O4 0.00153 0.00115 -0.00059
O5 -0.00266 -0.00275 0.00466
O6 -0.00150 0.00280 0.00204
O7 0.00499 -0.00729 0.01224
O8 -0.00355 0.01815 0.00240
O9 -0.00461 -0.00269 0.00132
O10 0.00023 0.00030 -0.00003
O11 -0.00323 -0.00229 -0.00310
O12 0.00190 -0.00411 -0.00037
O13 0.00635 0.00610 0.01291
O14 -0.00036 -0.00535 0.00311
O15 0.00057 -0.00591 0.00101
O16 -0.01870 -0.01954 -0.00470
O17 0.00176 -0.00552 -0.00719
O18 -0.00022 0.00342 0.00260
O19 -0.00082 -0.00319 0.01428
O20 -0.00212 0.00501 0.00229
O21 -0.00081 -0.00315 0.00415
O22 0.00147 0.00600 0.00148
O23 0.00435 0.00027 -0.01003
O24 -0.02994 0.04764 -0.14760
Na1 -0.00173 0.00624 -0.00330
K1 0.00064 -0.00061 -0.00343
K2 0.00522 0.00057 0.00853
Ca1 -0.00175 -0.00153 -0.00574
Ca2 -0.00859 -0.00212 0.02070
Ca3 0.00005 -0.00076 -0.00011
Ca4 0.00077 -0.00233 -0.00185
Ca5 -0.00095 0.00304 -0.00383
Ca6 -0.00388 -0.03698 0.02470
Cu1 0.00002 0.00078 0.00928
Ta1 0.00127 0.00623 -0.01507
Ta2 0.00107 -0.00570 -0.00676
Ta3 -0.00387 0.01297 0.00781
Ta4 0.02417 -0.00351 0.05009
Ta5 -0.00218 -0.00177 0.00202
Ta6 0.00511 0.00569 -0.00909
Tl1 -0.00052 0.00084 0.00099
Tl2 -0.00064 -0.00069 0.00242

O24 moved by 0.00011 0.00739 -0.01305
O1 -0.00058 -0.00080 -0.00133
O2 -0.00038 0.00165 -0.00356
O3 -0.03155 0.01128 -0.02526
O4 0.00153 0.00194 0.00071
O5 0.00029 0.00233 -0.00285
O6 -0.00093 -0.00107 -0.00132
O7 -0.00280 0.00659 -0.01118
O8 0.00503 -0.02049 -0.00969
O9 0.00343 0.00189 -0.00294
O10 -0.00131 -0.00260 -0.00061
O11 0.00126 0.00461 0.00511
O12 -0.00447 0.00418 -0.00276
O13 -0.00370 -0.00447 -0.01259
O14 0.00272 0.00488 -0.00642
O15 -0.00055 0.00058 -0.00027
O16 0.02013 0.01666 0.00944
O17 -0.00131 0.00318 0.00616
O18 0.00173 -0.00029 -0.00275
O19 0.00557 0.00365 -0.01778
O20 0.00224 -0.00569 -0.00350
O21 0.00127 0.00359 -0.00397
O22 0.00162 -0.00687 0.00039
O23 -0.00361 -0.00255 0.01183
O24 0.03241 -0.04161 0.14743
Na1 -0.00024 -0.00626 0.00268
K1 -0.00083 -0.00079 0.00462
K2 -0.00675 0.00071 -0.00839
Ca1 0.00153 -0.00043 0.00623
Ca2 0.00969 0.00221 -0.02246
Ca3 -0.00018 -0.00110 -0.00327
Ca4 -0.00002 0.00243 0.00451
Ca5 -0.00007 -0.00076 0.00420
Ca6 0.00316 0.03619 -0.02329
Cu1 0.00078 0.00107 -0.00357
Ta1 -0.00522 -0.00551 0.02002
Ta2 0.00064 0.00552 0.00885
Ta3 0.00550 -0.00739 -0.00931
Ta4 -0.03164 0.00807 -0.05262
Ta5 -0.00328 0.00111 -0.00689
Ta6 -0.00177 -0.00808 0.00940
Tl1 0.00067 -0.00197 -0.00235
Tl2 -0.00006 -0.00558 -0.00063

Na1 moved by 0.01500 -0.00001 0.00001
O1 -0.00066 0.00031 0.00102
O2 -0.00045 0.00151 0.00076
O3 -0.00129 0.00224 -0.00063
O4 0.00411 0.00473 0.00052
O5 -0.00629 -0.00049 0.00098
O6 -0.00164 0.00166 0.00000
O7 0.00226 -0.00057 0.00097
O8 0.00214 -0.00187 -0.00397
O9 -0.00087 -0.00049 -0.00166
O10 -0.00063 -0.00163 -0.00003
O11 -0.00105 0.00138 0.00136
O12 0.00611 0.00294 -0.00657
O13 0.00051 0.00057 -0.00052
O14 -0.00007 0.00029 -0.00059
O15 -0.00415 -0.00182 0.00088
O16 0.00052 -0.00062 0.00110
O17 -0.00006 -0.00103 -0.00047
O18 0.00002 0.00278 -0.00026
O19 0.00787 0.00011 -0.00246
O20 -0.00031 -0.00018 -0.00062
O21 -0.00441 -0.00098 -0.00073
O22 0.00191 -0.00058 0.00097
O23 -0.00060 -0.00053 0.00091
O24 0.00332 0.00220 -0.00045
Na1 -0.06091 -0.00260 0.01023
K1 -0.00243 -0.00084 0.00103
K2 -0.00008 0.00408 -0.00017
Ca1 0.00259 -0.00107 0.00090
Ca2 0.00161 -0.00397 -0.00063
Ca3 0.00042 -0.00470 -0.00199
Ca4 -0.00005 -0.00028 0.00120
Ca5 0.00021 0.00467 0.00562
Ca6 -0.00043 0.00130 -0.00004
Cu1 -0.00062 0.00332 -0.00316
Ta1 0.00048 -0.00902 -0.00611
Ta2 0.00233 -0.00034 0.00121
Ta3 0.00204 0.00272 -0.00096
Ta4 -0.00387 -0.00268 0.00506
Ta5 -0.00143 0.00258 -0.00230
Ta6 0.05414 0.00003 -0.00160
Tl1 -0.00095 0.00100 0.00172
Tl2 0.00063 -0.00413 -0.00051

Na1 moved by -0.01500 0.00001 -0.00001
O1 -0.00013 0.00100 0.00086
O2 0.00095 -0.00290 -0.00100
O3 -0.00008 0.00068 -0.00029
O4 -0.00108 -0.00181 -0.00044
O5 0.00342 0.00014 0.00062
O6 -0.00078 0.00004 0.00078
O7 -0.00011 -0.00007 -0.00001
O8 -0.00072 -0.00048 -0.00309
O9 -0.00022 -0.00031 0.00006
O10 -0.00043 -0.00062 -0.00060
O11 -0.00083 0.00095 0.00070
O12 -0.00985 -0.00309 0.00395
O13 0.00244 0.00143 0.00135
O14 0.00242 -0.00075 -0.00267
O15 0.00418 -0.00359 -0.00017
O16 0.00121 -0.00253 0.00377
O17 0.00049 -0.00127 -0.00048
O18 0.00146 0.00045 0.00015
O19 -0.00314 0.00047 -0.00070
O20 0.00038 -0.00044 -0.00049
O21 0.00485 0.00141 0.00093
O22 0.00121 -0.00030 0.00088
O23 0.00167 -0.00195 0.00094
O24 -0.00051 0.00043 0.00024
Na1 0.05971 0.00308 -0.01124
K1 0.00224 -0.00056 0.00024
K2 -0.00122 -0.00273 0.00042
Ca1 -0.00282 -0.00082 -0.00043
Ca2 -0.00128 0.00444 -0.00022
Ca3 -0.00052 0.00287 -0.00139
Ca4 0.00081 0.00034 0.00140
Ca5 -0.00124 -0.00243 -0.00532
Ca6 0.00039 0.00111 0.00025
Cu1 0.00137 -0.00139 0.00894
Ta1 -0.00437 0.00969 0.01092
Ta2 -0.00061 0.00008 0.00061
Ta3 -0.00043 0.00298 -0.00077
Ta4 -0.00371 0.00651 -0.00735
Ta5 -0.00416 -0.00323 -0.00260
Ta6 -0.05076 -0.00242 0.00205
Tl1 0.00107 -0.00220 -0.00311
Tl2 -0.00133 -0.00221 0.00233

Na1 moved by -0.00001 0.01500 0.00001
O1 -0.00184 -0.00082 0.00361
O2 0.00192 0.00705 0.00087
O3 -0.00019 0.00062 0.00100
O4 -0.00098 0.03098 0.00430
O5 0.00086 0.00642 0.00027
O6 0.00002 -0.00060 0.00167
O7 0.00035 0.00030 -0.00298
O8 0.00030 -0.00004 -0.00216
O9 -0.00040 -0.00020 -0.00042
O10 -0.00148 -0.00278 -0.00070
O11 -0.00044 -0.00008 -0.00022
O12 0.00047 0.00499 -0.00332
O13 0.00229 0.00175 0.00250
O14 0.00258 0.00057 -0.00417
O15 -0.00256 -0.00026 0.00021
O16 0.00119 0.00305 0.00200
O17 -0.00108 -0.00363 -0.00391
O18 0.00212 -0.00127 -0.00135
O19 0.00566 0.01519 0.00105
O20 -0.00133 -0.00334 0.00045
O21 0.00132 0.00260 -0.00003
O22 0.00283 -0.00576 0.00171
O23 0.00083 -0.00219 0.00187
O24 0.00381 -0.00050 0.00599
Na1 -0.00405 -0.07797 -0.01777
K1 -0.00026 0.00052 -0.00512
K2 0.00301 0.00601 -0.00054
Ca1 -0.00022 -0.00142 -0.00120
Ca2 -0.00471 0.00866 -0.00074
Ca3 -0.00419 0.00486 -0.00154
Ca4 0.00020 0.00195 0.00102
Ca5 0.00307 0.00037 0.00457
Ca6 0.00005 0.00264 0.00027
Cu1 0.00232 0.00010 -0.00149
Ta1 -0.01374 -0.00288 0.01680
Ta2 0.00081 0.00365 -0.00179
Ta3 0.00116 0.00467 0.00097
Ta4 -0.00814 0.00011 -0.00842
Ta5 0.00755 0.01488 -0.00456
Ta6 -0.00020 -0.01393 0.00303
Tl1 0.00168 -0.00033 0.00655
Tl2 -0.00062 -0.00391 0.00174

Na1 moved by 0.00001 -0.01500 -0.00001
O1 0.00102 0.00212 -0.00170
O2 -0.00192 -0.00850 -0.00076
O3 -0.00119 0.00229 -0.00193
O4 0.00438 -0.02486 -0.00365
O5 -0.00326 -0.00681 0.00149
O6 -0.00242 0.00230 -0.00089
O7 0.00180 -0.00094 0.00394
O8 0.00112 -0.00232 -0.00490
O9 -0.00069 -0.00060 -0.00120
O10 0.00041 0.00052 0.00008
O11 -0.00144 0.00242 0.00226
O12 -0.00298 -0.00491 0.00012
O13 0.00066 0.00024 -0.00166
O14 -0.00025 -0.00103 0.00091
O15 0.00256 -0.00503 0.00052
O16 0.00002 -0.00612 0.00260
O17 0.00150 0.00132 0.00294
O18 -0.00063 0.00447 0.00123
O19 -0.00073 -0.01601 -0.00525
O20 0.00140 0.00274 -0.00155
O21 -0.00090 -0.00223 0.00020
O22 0.00028 0.00490 0.00014
O23 0.00023 -0.00030 -0.00003
O24 -0.00107 0.00315 -0.00633
Na1 0.00155 0.07617 0.01770
K1 0.00006 -0.00192 0.00630
K2 -0.00440 -0.00472 0.00080
Ca1 0.00001 -0.00049 0.00171
Ca2 0.00518 -0.00827 -0.00013
Ca3 0.00402 -0.00664 -0.00185
Ca4 0.00056 -0.00188 0.00158
Ca5 -0.00413 0.00193 -0.00422
Ca6 -0.00009 -0.00024 -0.00005
Cu1 -0.00162 0.00191 0.00724
Ta1 0.00993 0.00364 -0.01193
Ta2 0.00092 -0.00389 0.00359
Ta3 0.00046 0.00103 -0.00267
Ta4 0.00066 0.00384 0.00616
Ta5 -0.01298 -0.01548 -0.00034
Ta6 0.00353 0.01153 -0.00260
Tl1 -0.00153 -0.00088 -0.00786
Tl2 -0.00007 -0.00244 0.00006

Na1 moved by -0.00011 -0.00739 0.01305
O1 0.00051 0.00226 0.00012
O2 0.00213 -0.00537 0.00347
O3 -0.00121 0.00373 -0.00333
O4 0.00243 -0.00821 0.00163
O5 -0.00705 -0.00370 0.00879
O6 -0.00220 0.00260 -0.00047
O7 0.00100 -0.00191 -0.00225
O8 0.00026 -0.00108 -0.00610
O9 -0.00138 -0.00029 -0.00284
O10 -0.00029 -0.00126 -0.00131
O11 -0.00096 0.00122 0.00135
O12 -0.00489 -0.00509 0.00957
O13 0.00059 0.00013 -0.00307
O14 0.00192 -0.00051 -0.00390
O15 0.00056 -0.00314 0.00258
O16 -0.00003 -0.00398 0.00714
O17 0.00049 -0.00042 0.00125
O18 0.00125 0.00009 -0.00069
O19 0.00187 -0.00256 0.00339
O20 0.00060 0.00092 -0.00058
O21 0.00048 -0.00175 0.00262
O22 0.00110 0.00128 0.00112
O23 -0.00038 0.00119 0.00014
O24 -0.00099 0.00499 -0.00462
Na1 0.01033 0.02249 -0.04052
K1 0.00018 -0.00631 0.00913
K2 -0.00265 -0.00242 -0.00106
Ca1 -0.00019 -0.00283 0.00288
Ca2 0.00254 -0.00389 -0.00335
Ca3 0.00169 -0.00383 -0.00340
Ca4 0.00060 -0.00021 0.00304
Ca5 0.00246 0.00563 0.00395
Ca6 -0.00035 -0.00036 0.00164
Cu1 -0.00435 -0.00167 0.01402
Ta1 -0.00621 0.01217 0.00965
Ta2 0.00053 -0.00113 0.00399
Ta3 0.00139 0.00084 0.00144
Ta4 0.00250 -0.00188 0.00864
Ta5 -0.00667 -0.00696 -0.00410
Ta6 0.00232 0.00810 -0.02356
Tl1 0.00091 0.00435 0.00172
Tl2 -0.00091 -0.00119 0.00193

Na1 moved by 0.00011 0.00739 -0.01305
O1 -0.00133 -0.00097 0.00175
O2 -0.00179 0.00397 -0.00369
O3 -0.00019 -0.00081 0.00241
O4 0.00069 0.01148 -0.00137
O5 0.00440 0.00336 -0.00721
O6 -0.00020 -0.00091 0.00123
O7 0.00113 0.00130 0.00320
O8 0.00114 -0.00129 -0.00097
O9 0.00031 -0.00049 0.00125
O10 -0.00077 -0.00101 0.00068
O11 -0.00093 0.00112 0.00072
O12 0.00188 0.00510 -0.01259
O13 0.00235 0.00185 0.00390
O14 0.00042 0.00007 0.00062
O15 -0.00054 -0.00217 -0.00186
O16 0.00150 0.00083 -0.00232
O17 -0.00006 -0.00187 -0.00219
O18 0.00024 0.00311 0.00057
O19 0.00287 0.00313 -0.00655
O20 -0.00053 -0.00153 -0.00054
O21 -0.00005 0.00216 -0.00247
O22 0.00201 -0.00215 0.00073
O23 0.00143 -0.00367 0.00172
O24 0.00374 -0.00229 0.00434
Na1 -0.01209 -0.02270 0.03957
K1 -0.00038 0.00505 -0.00807
K2 0.00131 0.00379 0.00128
Ca1 -0.00003 0.00092 -0.00237
Ca2 -0.00216 0.00439 0.00245
Ca3 -0.00181 0.00196 0.00003
Ca4 0.00016 0.00029 -0.00042
Ca5 -0.00355 -0.00340 -0.00357
Ca6 0.00031 0.00275 -0.00144
Cu1 0.00486 0.00355 -0.00789
Ta1 0.00246 -0.01153 -0.00466
Ta2 0.00120 0.00090 -0.00215
Ta3 0.00022 0.00483 -0.00318
Ta4 -0.00989 0.00577 -0.01088
Ta5 0.00117 0.00625 -0.00077
Ta6 0.00106 -0.01049 0.02400
Tl1 -0.00077 -0.00550 -0.00309
Tl2 0.00021 -0.00515 -0.00014

K1 moved by 0.01500 -0.00001 0.00001
O1 0.00764 0.00660 0.00305
O2 0.00664 -0.00389 0.00327
O3 0.00537 0.00010 -0.00439
O4 0.00471 0.00175 -0.00173
O5 0.00253 0.00226 -0.00012
O6 0.00304 -0.00189 -0.00206
O7 0.00454 0.00091 0.00181
O8 0.00420 -0.00263 -0.00311
O9 0.00577 0.00171 0.00380
O10 -0.00075 -0.00061 -0.00079
O11 -0.00094 0.00041 0.00038
O12 -0.00128 -0.00014 -0.00044
O13 -0.00098 -0.00022 -0.00052
O14 -0.00173 -0.00083 -0.00010
O15 -0.00282 -0.00136 0.00006
O16 -0.00075 -0.00201 0.00380
O17 -0.00116 -0.00212 -0.00173
O18 -0.00067 0.00287 -0.00034
O19 0.00368 0.00085 -0.00204
O20 -0.00210 -0.00050 0.00000
O21 -0.00196 -0.00018 -0.00041
O22 0.00295 -0.00110 0.00055
O23 -0.00150 -0.00008 0.00104
O24 0.00219 0.00133 0.00074
Na1 -0.00333 -0.00011 -0.00012
K1 -0.09941 -0.00657 0.00104
K2 -0.00089 0.00067 0.00016
Ca1 0.03630 -0.00086 0.00023
Ca2 0.00061 0.00022 -0.00037
Ca3 0.00051 -0.00354 -0.00743
Ca4 -0.00518 0.00009 0.00131
Ca5 0.00014 0.00834 0.00052
Ca6 -0.00553 0.00117 -0.00015
Cu1 -0.00046 0.00042 0.00314
Ta1 0.00078 -0.01178 0.00145
Ta2 0.01297 -0.00343 0.00188
Ta3 0.01366 0.00488 0.00352
Ta4 -0.00014 0.00810 -0.01086
Ta5 -0.00011 0.00479 0.00835
Ta6 0.01349 0.00024 -0.00365
Tl1 0.00011 -0.00072 -0.00063
Tl2 -0.00024 -0.00313 0.00095

K1 moved by -0.01500 0.00001 -0.00001
O1 -0.00787 -0.00474 -0.00091
O2 -0.00606 0.00204 -0.00283
O3 -0.00618 0.00270 0.00297
O4 -0.00160 0.00137 0.00189
O5 -0.00542 -0.00304 0.00228
O6 -0.00597 0.00411 0.00300
O7 -0.00234 -0.00160 -0.00083
O8 -0.00273 0.00029 -0.00400
O9 -0.00745 -0.00282 -0.00598
O10 -0.00031 -0.00166 0.00016
O11 -0.00095 0.00194 0.00168
O12 -0.00127 0.00018 -0.00277
O13 0.00394 0.00217 0.00137
O14 0.00407 0.00040 -0.00313
O15 0.00286 -0.00397 0.00063
O16 0.00196 -0.00102 0.00074
O17 0.00158 -0.00020 0.00076
O18 0.00214 0.00037 0.00023
O19 0.00105 -0.00039 -0.00116
O20 0.00217 -0.00012 -0.00111
O21 0.00241 0.00059 0.00058
O22 0.00019 0.00022 0.00130
O23 0.00258 -0.00242 0.00081
O24 0.00062 0.00131 -0.00096
Na1 0.00135 0.00022 -0.00056
K1 0.09918 0.00542 0.00009
K2 -0.00043 0.00069 0.00009
Ca1 -0.03654 -0.00102 0.00027
Ca2 -0.00025 0.00028 -0.00048
Ca3 -0.00058 0.00170 0.00406
Ca4 0.00593 -0.00016 0.00128
Ca5 -0.00115 -0.00611 -0.00016
Ca6 0.00549 0.00129 0.00046
Cu1 0.00118 0.00152 0.00265
Ta1 -0.00466 0.01238 0.00342
Ta2 -0.01127 0.00324 -0.00003
Ta3 -0.01211 0.00080 -0.00536
Ta4 -0.00750 -0.00420 0.00848
Ta5 -0.00546 -0.00541 -0.01319
Ta6 -0.01021 -0.00269 0.00415
Tl1 0.00003 -0.00047 -0.00072
Tl2 -0.00045 -0.00322 0.00085

K1 moved by -0.00001 0.01500 0.00001
O1 0.00850 0.01034 0.00268
O2 -0.00429 0.00557 -0.00173
O3 -0.00347 0.00659 0.00076
O4 0.00210 0.00487 -0.00202
O5 0.00191 0.00556 -0.00012
O6 -0.00661 0.00870 0.00293
O7 0.00313 -0.00593 -0.00174
O8 -0.00088 0.00101 0.00024
O9 0.00219 0.00343 0.00115
O10 -0.00078 -0.00579 0.00033
O11 -0.00101 0.00000 -0.00098
O12 0.00044 -0.00045 0.00140
O13 0.00172 0.00092 0.00291
O14 0.00222 -0.00082 -0.00396
O15 -0.00141 0.00132 0.00069
O16 -0.00022 -0.00230 0.00519
O17 -0.00079 -0.00240 -0.00365
O18 0.00224 -0.00480 -0.00007
O19 0.00321 -0.00391 0.00004
O20 0.00062 -0.00162 -0.00223
O21 0.00061 -0.00110 0.00154
O22 0.00043 -0.00206 -0.00223
O23 -0.00068 0.00051 0.00044
O24 0.00170 0.00298 0.00092
Na1 -0.00112 0.00127 -0.00613
K1 -0.00612 -0.07469 -0.00947
K2 -0.00063 0.00145 0.00012
Ca1 -0.00023 -0.00984 0.00038
Ca2 0.00014 0.00228 -0.00091
Ca3 -0.00275 -0.00110 0.00397
Ca4 0.00114 0.02019 0.00266
Ca5 0.00620 0.01178 0.00037
Ca6 -0.00077 0.00142 0.01030
Cu1 -0.00087 0.00116 0.00074
Ta1 -0.01407 0.01833 0.00043
Ta2 -0.00327 0.01030 -0.00054
Ta3 0.00425 0.00298 0.00530
Ta4 0.00213 -0.00306 -0.01027
Ta5 0.00277 -0.00075 0.00973
Ta6 0.00252 -0.00133 -0.00957
Tl1 0.00021 0.00119 0.00004
Tl2 -0.00046 -0.00218 0.00039

K1 moved by 0.00001 -0.01500 -0.00001
O1 -0.00873 -0.00866 -0.00057
O2 0.00463 -0.00723 0.00200
O3 0.00207 -0.00363 -0.00168
O4 0.00098 -0.00175 0.00216
O5 -0.00453 -0.00608 0.00209
O6 0.00359 -0.00653 -0.00200
O7 -0.00093 0.00510 0.00269
O8 0.00234 -0.00309 -0.00750
O9 -0.00337 -0.00423 -0.00284
O10 -0.00023 0.00356 -0.00095
O11 -0.00086 0.00232 0.00301
O12 -0.00297 0.00048 -0.00458
O13 0.00123 0.00109 -0.00206
O14 0.00009 0.00034 0.00075
O15 0.00142 -0.00664 0.00003
O16 0.00142 -0.00074 -0.00065
O17 0.00120 0.00009 0.00267
O18 -0.00082 0.00804 -0.00003
O19 0.00146 0.00442 -0.00326
O20 -0.00055 0.00102 0.00112
O21 -0.00018 0.00148 -0.00140
O22 0.00265 0.00118 0.00402
O23 0.00175 -0.00298 0.00140
O24 0.00109 -0.00033 -0.00116
Na1 -0.00085 -0.00117 0.00554
K1 0.00572 0.07267 0.01018
K2 -0.00070 -0.00008 0.00014
Ca1 0.00003 0.00793 0.00011
Ca2 0.00024 -0.00177 0.00008
Ca3 0.00262 -0.00080 -0.00734
Ca4 -0.00038 -0.01975 -0.00003
Ca5 -0.00740 -0.00965 -0.00001
Ca6 0.00073 0.00107 -0.01013
Cu1 0.00157 0.00078 0.00503
Ta1 0.01057 -0.01787 0.00446
Ta2 0.00499 -0.01061 0.00239
Ta3 -0.00262 0.00279 -0.00699
Ta4 -0.00967 0.00681 0.00798
Ta5 -0.00818 0.00001 -0.01458
Ta6 0.00082 -0.00102 0.00996
Tl1 -0.00007 -0.00238 -0.00141
Tl2 -0.00024 -0.00416 0.00140

K1 moved by -0.00011 -0.00739 0.01305
O1 -0.00262 -0.00247 0.00433
O2 0.00682 -0.00502 0.00660
O3 -0.00461 0.00021 0.00520
O4 -0.00142 -0.00312 -0.00478
O5 -0.00579 -0.00504 0.00560
O6 -0.00031 -0.00161 0.00275
O7 0.00190 -0.00047 0.00537
O8 0.00148 0.00026 -0.00483
O9 0.00455 -0.00024 0.00586
O10 -0.00088 0.00043 0.00006
O11 -0.00028 -0.00072 -0.00130
O12 -0.00310 0.00119 -0.00560
O13 0.00290 0.00315 0.00201
O14 -0.00052 -0.00215 0.00201
O15 0.00025 -0.00438 -0.00126
O16 0.00242 0.00132 -0.00293
O17 -0.00029 -0.00307 -0.00315
O18 -0.00009 0.00445 0.00063
O19 0.00121 0.00354 -0.00159
O20 -0.00083 -0.00084 0.00059
O21 0.00065 0.00238 -0.00043
O22 0.00190 -0.00220 0.00149
O23 0.00119 -0.00179 -0.00074
O24 0.00220 0.00181 -0.00389
Na1 -0.00056 -0.00559 0.00843
K1 0.00389 0.02746 -0.04677
K2 -0.00068 0.00025 0.00097
Ca1 -0.00003 0.00326 -0.00769
Ca2 0.00025 -0.00024 0.00159
Ca3 -0.00336 0.00392 0.00165
Ca4 -0.00010 -0.00913 -0.00395
Ca5 -0.00394 -0.00451 -0.00329
Ca6 -0.00042 0.00997 0.00715
Cu1 0.00222 -0.00034 0.00588
Ta1 0.00404 -0.01096 -0.00452
Ta2 0.00305 -0.00334 -0.00254
Ta3 0.00248 0.00929 0.00298
Ta4 -0.01542 -0.00388 0.01317
Ta5 0.00373 0.01045 -0.00005
Ta6 -0.00177 -0.00599 0.01217
Tl1 0.00010 -0.00249 0.00122
Tl2 -0.00026 -0.00374 0.00158

K1 moved by 0.00011 0.00739 -0.01305
O1 0.00175 0.00372 -0.00241
O2 -0.00632 0.00327 -0.00629
O3 0.00351 0.00268 -0.00635
O4 0.00447 0.00617 0.00501
O5 0.00285 0.00430 -0.00348
O6 -0.00212 0.00334 -0.00197
O7 0.00028 -0.00021 -0.00439
O8 0.00003 -0.00227 -0.00258
O9 -0.00585 -0.00070 -0.00755
O10 -0.00017 -0.00266 -0.00070
O11 -0.00159 0.00304 0.00333
O12 0.00059 -0.00115 0.00243
O13 0.00003 -0.00117 -0.00122
O14 0.00284 0.00169 -0.00525
O15 -0.00023 -0.00097 0.00199
O16 -0.00123 -0.00436 0.00747
O17 0.00070 0.00075 0.00218
O18 0.00154 -0.00120 -0.00073
O19 0.00347 -0.00304 -0.00158
O20 0.00088 0.00022 -0.00168
O21 -0.00021 -0.00198 0.00060
O22 0.00122 0.00133 0.00037
O23 -0.00013 -0.00067 0.00257
O24 0.00056 0.00084 0.00371
Na1 -0.00140 0.00555 -0.00890
K1 -0.00438 -0.02821 0.04801
K2 -0.00064 0.00110 -0.00073
Ca1 -0.00018 -0.00515 0.00819
Ca2 0.00013 0.00073 -0.00245
Ca3 0.00322 -0.00574 -0.00507
Ca4 0.00085 0.00917 0.00664
Ca5 0.00286 0.00677 0.00360
Ca6 0.00038 -0.00766 -0.00693
Cu1 -0.00152 0.00231 -0.00014
Ta1 -0.00775 0.01164 0.00929
Ta2 -0.00128 0.00299 0.00441
Ta3 -0.00085 -0.00355 -0.00466
Ta4 0.00814 0.00778 -0.01564
Ta5 -0.00916 -0.01103 -0.00495
Ta6 0.00507 0.00361 -0.01180
Tl1 0.00004 0.00131 -0.00256
Tl2 -0.00044 -0.00259 0.00023

K2 moved by 0.01500 -0.00001 0.00001
O1 -0.00239 0.00046 0.00145
O2 -0.00210 -0.00131 -0.00071
O3 -0.00302 0.00189 -0.00035
O4 0.00146 0.00240 -0.00038
O5 -0.00012 0.00042 0.00032
O6 -0.00002 0.00037 0.00011
O7 0.00103 -0.00034 0.00136
O8 0.00015 -0.00185 -0.00373
O9 0.00071 -0.00040 0.00009
O10 0.00225 -0.00081 -0.00186
O11 0.00261 -0.00082 0.00143
O12 0.00205 0.00088 -0.00020
O13 0.00043 0.00011 -0.00061
O14 -0.00040 -0.00083 -0.00010
O15 -0.00137 -0.00128 0.00020
O16 -0.00205 -0.00178 0.00360
O17 -0.00242 -0.00194 -0.00141
O18 -0.00204 0.00299 -0.00026
O19 0.00597 0.00269 -0.00296
O20 0.00392 0.00161 -0.00053
O21 0.00712 -0.00303 0.00392
O22 0.00449 -0.00171 -0.00082
O23 0.01130 -0.00133 -0.00733
O24 0.01053 0.00082 0.00688
Na1 -0.00043 0.00375 -0.00049
K1 -0.00033 -0.00065 0.00061
K2 -0.10378 0.00432 -0.00107
Ca1 0.00031 -0.00092 0.00013
Ca2 0.03581 0.00000 -0.00049
Ca3 -0.00415 -0.00067 -0.00151
Ca4 0.00061 -0.00235 -0.00321
Ca5 -0.00499 0.00111 0.00033
Ca6 0.00045 -0.00311 0.00654
Cu1 -0.00146 0.00288 0.00400
Ta1 0.01012 0.00215 -0.00155
Ta2 0.00320 0.00385 0.00994
Ta3 0.00386 0.01036 -0.01113
Ta4 0.00999 0.00407 0.00098
Ta5 0.00758 -0.00387 -0.00176
Ta6 0.00534 -0.01448 0.00048
Tl1 0.00013 -0.00067 -0.00070
Tl2 -0.00034 -0.00303 0.00084

K2 moved by -0.01500 0.00001 -0.00001
O1 0.00158 0.00084 0.00044
O2 0.00209 -0.00011 0.00081
O3 0.00163 0.00103 -0.00056
O4 0.00160 0.00070 0.00050
O5 -0.00226 -0.00085 0.00147
O6 -0.00242 0.00134 0.00066
O7 0.00112 -0.00030 -0.00039
O8 0.00127 -0.00052 -0.00334
O9 -0.00181 -0.00040 -0.00170
O10 -0.00335 -0.00148 0.00119
O11 -0.00455 0.00314 0.00066
O12 -0.00464 -0.00082 -0.00301
O13 0.00252 0.00188 0.00145
O14 0.00273 0.00038 -0.00315
O15 0.00138 -0.00406 0.00052
O16 0.00325 -0.00129 0.00092
O17 0.00283 -0.00033 0.00043
O18 0.00349 0.00024 0.00018
O19 -0.00080 -0.00195 -0.00063
O20 -0.00427 -0.00260 -0.00073
O21 -0.00727 0.00385 -0.00417
O22 -0.00096 0.00040 0.00254
O23 -0.01103 -0.00111 0.00997
O24 -0.00695 0.00199 -0.00638
Na1 -0.00157 -0.00365 -0.00015
K1 0.00013 -0.00072 0.00062
K2 0.10268 -0.00315 0.00084
Ca1 -0.00052 -0.00096 0.00037
Ca2 -0.03543 0.00047 -0.00043
Ca3 0.00402 -0.00112 -0.00187
Ca4 0.00010 0.00240 0.00580
Ca5 0.00393 0.00110 0.00010
Ca6 -0.00055 0.00550 -0.00631
Cu1 0.00213 -0.00095 0.00174
Ta1 -0.01385 -0.00139 0.00638
Ta2 -0.00138 -0.00414 -0.00817
Ta3 -0.00216 -0.00473 0.00949
Ta4 -0.01749 -0.00018 -0.00315
Ta5 -0.01303 0.00314 -0.00318
Ta6 -0.00190 0.01222 -0.00007
Tl1 0.00001 -0.00052 -0.00065
Tl2 -0.00035 -0.00331 0.00096

K2 moved by -0.00001 0.01500 0.00001
O1 0.00014 -0.00077 -0.00088
O2 0.00058 -0.00169 0.00141
O3 -0.00153 0.00294 -0.00050
O4 0.00105 -0.00242 0.00105
O5 -0.00041 -0.00388 0.00309
O6 -0.00224 -0.00061 -0.00233
O7 0.00185 -0.00133 0.00326
O8 -0.00010 -0.00098 -0.00470
O9 -0.00039 0.00030 0.00133
O10 0.00002 0.00224 -0.00326
O11 -0.00404 0.00005 0.00696
O12 -0.00034 0.00238 -0.00147
O13 0.00045 0.00011 -0.00249
O14 0.00041 -0.00153 0.00124
O15 0.00181 -0.00899 0.00038
O16 0.00223 -0.00124 -0.00042
O17 0.00047 -0.00184 0.00187
O18 -0.00076 0.00552 -0.00020
O19 0.00557 0.00609 -0.00359
O20 0.00385 0.00554 -0.00113
O21 -0.00436 0.00726 -0.00221
O22 -0.00046 0.00452 0.00259
O23 -0.00225 0.00316 0.00169
O24 0.00373 0.00443 0.00160
Na1 0.00246 0.00544 -0.00083
K1 -0.00010 0.00008 0.00055
K2 0.00332 -0.06560 0.00559
Ca1 -0.00011 0.00084 -0.00035
Ca2 0.00011 -0.00839 -0.00014
Ca3 0.00089 0.01456 -0.00038
Ca4 -0.00186 0.00024 0.00683
Ca5 -0.00079 0.00192 -0.00839
Ca6 -0.00397 0.00164 -0.00662
Cu1 0.00243 0.00292 0.00855
Ta1 -0.00037 -0.00026 -0.00502
Ta2 0.00575 -0.00043 0.01297
Ta3 0.00846 0.00019 -0.01201
Ta4 -0.00127 -0.00051 0.00309
Ta5 -0.00698 0.01066 -0.00413
Ta6 -0.01285 0.01764 -0.00421
Tl1 0.00014 0.00083 -0.00118
Tl2 -0.00056 -0.00105 0.00238

K2 moved by 0.00001 -0.01500 -0.00001
O1 -0.00095 0.00206 0.00276
O2 -0.00055 0.00029 -0.00128
O3 0.00016 -0.00004 -0.00040
O4 0.00198 0.00549 -0.00094
O5 -0.00191 0.00342 -0.00128
O6 -0.00015 0.00232 0.00314
O7 0.00029 0.00069 -0.00231
O8 0.00150 -0.00135 -0.00235
O9 -0.00070 -0.00111 -0.00293
O10 -0.00110 -0.00454 0.00261
O11 0.00215 0.00211 -0.00485
O12 -0.00235 -0.00167 -0.00155
O13 0.00252 0.00190 0.00334
O14 0.00193 0.00107 -0.00450
O15 -0.00176 0.00366 0.00033
O16 -0.00099 -0.00176 0.00492
O17 -0.00005 -0.00048 -0.00284
O18 0.00224 -0.00231 0.00008
O19 -0.00065 -0.00559 0.00022
O20 -0.00419 -0.00649 -0.00014
O21 0.00451 -0.00667 0.00222
O22 0.00408 -0.00587 -0.00088
O23 0.00343 -0.00570 0.00010
O24 -0.00094 -0.00180 -0.00181
Na1 -0.00436 -0.00529 0.00017
K1 -0.00009 -0.00145 0.00066
K2 -0.00431 0.06688 -0.00489
Ca1 -0.00012 -0.00273 0.00083
Ca2 0.00025 0.00892 -0.00070
Ca3 -0.00102 -0.01671 -0.00303
Ca4 0.00263 -0.00016 -0.00425
Ca5 -0.00027 0.00029 0.00870
Ca6 0.00395 0.00083 0.00684
Cu1 -0.00168 -0.00097 -0.00269
Ta1 -0.00342 0.00094 0.00994
Ta2 -0.00408 0.00023 -0.01122
Ta3 -0.00689 0.00562 0.01033
Ta4 -0.00631 0.00425 -0.00544
Ta5 0.00153 -0.01129 -0.00081
Ta6 0.01585 -0.01973 0.00458
Tl1 0.00001 -0.00202 -0.00016
Tl2 -0.00014 -0.00529 -0.00056

K2 moved by -0.00011 -0.00739 0.01305
O1 -0.00119 0.00020 0.00201
O2 0.00064 0.00159 -0.00030
O3 -0.00019 0.00081 -0.00246
O4 0.00117 0.00253 0.00043
O5 -0.00242 0.00310 0.00073
O6 -0.00095 -0.00068 0.00100
O7 0.00023 0.00176 -0.00455
O8 0.00179 -0.00291 -0.00539
O9 0.00018 0.00048 -0.00545
O10 -0.00339 -0.00580 -0.00494
O11 0.00100 0.00547 -0.00143
O12 0.00022 -0.00108 0.00299
O13 0.00040 -0.00110 -0.00230
O14 0.00315 0.00283 -0.00729
O15 -0.00085 0.00005 0.00109
O16 -0.00096 -0.00384 0.00597
O17 0.00120 0.00095 0.00112
O18 0.00136 -0.00067 -0.00154
O19 -0.00124 -0.00437 0.00298
O20 -0.00143 -0.00308 0.00324
O21 0.00748 -0.00455 0.00760
O22 0.00220 -0.00281 0.00363
O23 -0.00843 -0.00316 0.01005
O24 0.00902 -0.00012 0.00763
Na1 -0.00292 -0.00321 -0.00156
K1 -0.00006 -0.00107 0.00149
K2 -0.00235 0.03754 -0.05939
Ca1 -0.00016 -0.00130 0.00246
Ca2 -0.00029 0.00439 -0.00836
Ca3 -0.00052 -0.00745 -0.00620
Ca4 -0.00210 0.00420 0.00390
Ca5 0.00045 -0.00701 0.01414
Ca6 0.00727 -0.00512 0.01007
Cu1 0.00025 0.00457 0.00325
Ta1 -0.00694 -0.00389 0.01405
Ta2 0.00617 0.00943 0.00227
Ta3 -0.01224 -0.00567 0.01589
Ta4 -0.00343 0.01046 0.00335
Ta5 -0.00072 -0.00314 -0.00581
Ta6 0.00870 -0.01352 -0.00639
Tl1 0.00015 -0.00070 -0.00012
Tl2 -0.00028 -0.00412 0.00213

K2 moved by 0.00011 0.00739 -0.01305
O1 0.00039 0.00110 -0.00014
O2 -0.00063 -0.00301 0.00039
O3 -0.00118 0.00207 0.00156
O4 0.00188 0.00054 -0.00031
O5 0.00010 -0.00357 0.00102
O6 -0.00147 0.00238 -0.00025
O7 0.00188 -0.00238 0.00550
O8 -0.00039 0.00056 -0.00167
O9 -0.00122 -0.00127 0.00380
O10 0.00234 0.00360 0.00425
O11 -0.00295 -0.00327 0.00366
O12 -0.00279 0.00113 -0.00620
O13 0.00256 0.00310 0.00315
O14 -0.00079 -0.00328 0.00404
O15 0.00088 -0.00540 -0.00038
O16 0.00218 0.00082 -0.00145
O17 -0.00076 -0.00325 -0.00204
O18 0.00010 0.00392 0.00143
O19 0.00655 0.00514 -0.00660
O20 0.00152 0.00248 -0.00438
O21 -0.00764 0.00531 -0.00774
O22 0.00094 0.00189 -0.00179
O23 0.00903 0.00071 -0.00788
O24 -0.00588 0.00291 -0.00768
Na1 0.00096 0.00330 0.00095
K1 -0.00013 -0.00029 -0.00026
K2 0.00137 -0.03687 0.05967
Ca1 -0.00007 -0.00057 -0.00196
Ca2 0.00064 -0.00389 0.00753
Ca3 0.00041 0.00561 0.00275
Ca4 0.00286 -0.00418 -0.00128
Ca5 -0.00153 0.00941 -0.01404
Ca6 -0.00716 0.00745 -0.00975
Cu1 0.00046 -0.00263 0.00248
Ta1 0.00320 0.00460 -0.00914
Ta2 -0.00446 -0.00976 -0.00038
Ta3 0.01356 0.01122 -0.01741
Ta4 -0.00414 -0.00663 -0.00569
Ta5 -0.00479 0.00255 0.00085
Ta6 -0.00547 0.01119 0.00694
Tl1 -0.00001 -0.00051 -0.00124
Tl2 -0.00042 -0.00224 -0.00034

Ca1 moved by 0.01500 -0.00001 0.00001
O1 0.01656 -0.00485 0.00121
O2 0.01740 0.00093 -0.00422
O3 0.02312 0.00687 0.01120
O4 -0.00236 0.00055 0.00134
O5 0.02508 -0.00598 0.00225
O6 0.02233 0.00352 0.00610
O7 -0.00320 -0.00075 -0.00131
O8 -0.00284 0.00069 -0.00362
O9 0.02523 -0.00139 -0.00385
O10 0.00027 -0.00252 0.00067
O11 -0.00051 0.00259 0.00220
O12 -0.00111 0.00049 -0.00406
O13 0.00991 0.00680 0.00278
O14 0.00815 -0.00027 -0.00558
O15 0.00775 -0.00591 0.00225
O16 0.00412 0.00068 -0.00272
O17 0.00377 0.00148 0.00344
O18 0.00413 -0.00234 0.00040
O19 -0.00029 -0.00103 -0.00089
O20 0.00572 0.00061 -0.00124
O21 0.00576 0.00046 0.00149
O22 -0.00132 0.00079 0.00174
O23 0.00603 -0.00352 -0.00072
O24 -0.00049 0.00144 -0.00195
Na1 0.00171 -0.00009 -0.00043
K1 0.03633 -0.00078 0.00094
K2 -0.00024 0.00069 0.00008
Ca1 -0.13350 0.00540 -0.01936
Ca2 -0.00044 0.00034 -0.00045
Ca3 0.00269 0.00303 0.00781
Ca4 0.00773 0.00027 0.00159
Ca5 0.00273 -0.00945 -0.00041
Ca6 0.00741 0.00172 0.00000
Cu1 0.00160 0.00136 0.00269
Ta1 0.00017 0.02059 0.00692
Ta2 -0.03267 0.00822 -0.00162
Ta3 -0.03255 -0.00121 -0.01049
Ta4 -0.00359 -0.01429 0.01947
Ta5 -0.00100 -0.00614 -0.02322
Ta6 -0.02912 -0.00516 0.00933
Tl1 0.00018 -0.00043 -0.00070
Tl2 -0.00069 -0.00340 0.00094

Ca1 moved by -0.01500 0.00001 -0.00001
O1 -0.01820 0.00712 0.00118
O2 -0.01814 -0.00322 0.00489
O3 -0.02541 -0.00426 -0.01348
O4 0.00539 0.00252 -0.00128
O5 -0.02667 0.00478 0.00036
O6 -0.02391 -0.00074 -0.00497
O7 0.00533 0.00017 0.00228
O8 0.00423 -0.00310 -0.00338
O9 -0.02545 0.00002 0.00124
O10 -0.00132 0.00027 -0.00131
O11 -0.00137 -0.00026 -0.00016
O12 -0.00142 -0.00045 0.00088
O13 -0.00704 -0.00466 -0.00201
O14 -0.00585 -0.00024 0.00227
O15 -0.00779 0.00056 -0.00141
O16 -0.00290 -0.00372 0.00725
O17 -0.00335 -0.00378 -0.00441
O18 -0.00267 0.00558 -0.00049
O19 0.00498 0.00148 -0.00231
O20 -0.00568 -0.00126 0.00011
O21 -0.00534 -0.00002 -0.00134
O22 0.00442 -0.00167 0.00011
O23 -0.00497 0.00102 0.00261
O24 0.00325 0.00120 0.00172
Na1 -0.00369 0.00014 -0.00018
K1 -0.03651 -0.00060 0.00028
K2 -0.00108 0.00068 0.00017
Ca1 0.13351 -0.00680 0.01994
Ca2 0.00080 0.00016 -0.00040
Ca3 -0.00288 -0.00485 -0.01114
Ca4 -0.00699 -0.00013 0.00103
Ca5 -0.00386 0.01163 0.00076
Ca6 -0.00745 0.00066 0.00012
Cu1 -0.00091 0.00058 0.00307
Ta1 -0.00385 -0.01998 -0.00203
Ta2 0.03438 -0.00888 0.00331
Ta3 0.03409 0.00702 0.00906
Ta4 -0.00377 0.01821 -0.02184
Ta5 -0.00435 0.00552 0.01839
Ta6 0.03241 0.00302 -0.00911
Tl1 -0.00003 -0.00076 -0.00065
Tl2 -0.00002 -0.00295 0.00087

Ca1 moved by -0.00001 0.01500 0.00001
O1 -0.00697 0.01793 -0.00241
O2 0.00527 0.00704 -0.00633
O3 0.00249 0.01720 0.00421
O4 0.00402 0.00666 -0.00167
O5 -0.01273 0.01717 -0.00077
O6 0.01155 0.01678 0.00513
O7 -0.00077 -0.00263 -0.00248
O8 0.00132 0.00004 0.00116
O9 -0.00796 0.00855 -0.00004
O10 -0.00537 -0.01361 0.00215
O11 0.00177 -0.00316 -0.00495
O12 0.00251 -0.00156 0.00536
O13 0.00856 -0.00589 0.01815
O14 -0.00090 -0.01298 -0.01251
O15 -0.00338 0.01176 -0.00107
O16 -0.00127 -0.00251 0.00982
O17 -0.00348 -0.00482 -0.01037
O18 0.00662 -0.01602 0.00046
O19 0.00019 -0.00594 0.00081
O20 0.00208 -0.00471 -0.00813
O21 0.00043 -0.00520 0.00327
O22 0.00165 -0.00345 -0.00358
O23 -0.00175 0.00384 -0.00157
O24 0.00323 0.00351 0.00047
Na1 -0.00112 -0.00043 -0.00274
K1 -0.00006 -0.00957 0.00040
K2 -0.00064 0.00247 0.00073
Ca1 0.00579 -0.17525 -0.01585
Ca2 0.00008 0.00494 -0.00019
Ca3 0.00313 -0.00269 0.00967
Ca4 0.00223 0.00668 -0.00023
Ca5 -0.00915 0.01892 0.00063
Ca6 -0.00188 0.00124 0.00422
Cu1 0.00027 0.00090 0.00088
Ta1 0.01198 0.03622 0.00293
Ta2 -0.00616 0.08791 0.00605
Ta3 0.00646 0.00828 0.04330
Ta4 -0.01627 -0.01334 -0.02174
Ta5 -0.00679 -0.00360 0.02709
Ta6 0.00495 0.00677 -0.04865
Tl1 0.00021 0.00108 -0.00016
Tl2 -0.00020 0.00145 -0.00144

Ca1 moved by 0.00001 -0.01500 -0.00001
O1 0.00523 -0.01560 0.00486
O2 -0.00605 -0.00941 0.00705
O3 -0.00395 -0.01408 -0.00536
O4 -0.00095 -0.00356 0.00178
O5 0.01100 -0.01821 0.00336
O6 -0.01278 -0.01356 -0.00387
O7 0.00295 0.00196 0.00348
O8 0.00009 -0.00235 -0.00819
O9 0.00711 -0.00958 -0.00202
O10 0.00424 0.01130 -0.00276
O11 -0.00365 0.00543 0.00693
O12 -0.00504 0.00159 -0.00849
O13 -0.00552 0.00822 -0.01717
O14 0.00325 0.01264 0.00952
O15 0.00338 -0.01705 0.00185
O16 0.00250 -0.00049 -0.00531
O17 0.00388 0.00246 0.00935
O18 -0.00509 0.01916 -0.00056
O19 0.00451 0.00636 -0.00404
O20 -0.00200 0.00406 0.00696
O21 0.00000 0.00556 -0.00317
O22 0.00144 0.00258 0.00542
O23 0.00284 -0.00630 0.00335
O24 -0.00045 -0.00082 -0.00075
Na1 -0.00086 0.00050 0.00210
K1 -0.00014 0.00819 0.00081
K2 -0.00068 -0.00110 -0.00046
Ca1 -0.00649 0.17039 0.01361
Ca2 0.00027 -0.00442 -0.00062
Ca3 -0.00324 0.00079 -0.01300
Ca4 -0.00147 -0.00660 0.00284
Ca5 0.00831 -0.01684 -0.00025
Ca6 0.00184 0.00123 -0.00399
Cu1 0.00044 0.00104 0.00488
Ta1 -0.01605 -0.03566 0.00209
Ta2 0.00799 -0.08614 -0.00405
Ta3 -0.00471 -0.00213 -0.04517
Ta4 0.00861 0.01669 0.01948
Ta5 0.00129 0.00286 -0.03189
Ta6 -0.00154 -0.00904 0.04941
Tl1 -0.00007 -0.00227 -0.00121
Tl2 -0.00050 -0.00779 0.00319

Ca1 moved by -0.00011 -0.00739 0.01305
O1 -0.00007 -0.00638 0.00965
O2 -0.00588 -0.00467 0.01904
O3 0.00909 0.00249 0.01650
O4 0.00127 -0.00199 -0.00217
O5 0.01617 -0.01382 0.01399
O6 -0.00264 -0.00625 0.00918
O7 0.00434 -0.00236 0.00729
O8 -0.00302 0.00251 -0.00413
O9 -0.00811 -0.00483 0.01287
O10 0.00174 0.00361 -0.00027
O11 0.00148 -0.00292 -0.00435
O12 -0.00717 0.00376 -0.01214
O13 -0.00051 0.01943 -0.00152
O14 -0.00245 -0.00460 0.01133
O15 0.00628 -0.01159 -0.01593
O16 0.00593 0.00639 -0.01311
O17 -0.00133 -0.00682 -0.00613
O18 -0.00289 0.01071 0.00188
O19 0.00303 0.00518 -0.00222
O20 -0.00182 -0.00153 0.00357
O21 0.00189 0.00894 -0.00055
O22 0.00328 -0.00233 0.00146
O23 0.00094 -0.00138 -0.00548
O24 -0.00188 0.00189 -0.00550
Na1 -0.00037 -0.00101 0.00279
K1 -0.00042 0.00383 -0.00717
K2 -0.00078 -0.00072 0.00175
Ca1 -0.01892 0.07348 -0.13717
Ca2 0.00028 -0.00185 0.00384
Ca3 0.00504 0.00843 0.00365
Ca4 -0.00069 -0.00271 -0.00087
Ca5 0.00352 -0.00793 -0.00743
Ca6 0.00008 0.00552 0.00177
Cu1 0.00100 -0.00093 0.00564
Ta1 -0.00736 -0.02514 -0.01513
Ta2 0.00273 -0.03369 -0.02390
Ta3 0.00209 0.03956 0.02641
Ta4 0.01572 -0.01741 0.03721
Ta5 -0.01318 0.01912 0.00014
Ta6 -0.00562 -0.04419 0.06884
Tl1 -0.00008 -0.00189 0.00123
Tl2 -0.00077 -0.00592 0.00513

Ca1 moved by 0.00011 0.00739 -0.01305
O1 -0.00075 0.00767 -0.00754
O2 0.00494 0.00209 -0.01814
O3 -0.01134 0.00021 -0.01848
O4 0.00177 0.00502 0.00230
O5 -0.01719 0.01207 -0.01084
O6 0.00021 0.00820 -0.00840
O7 -0.00218 0.00171 -0.00631
O8 0.00445 -0.00487 -0.00298
O9 0.00732 0.00364 -0.01488
O10 -0.00279 -0.00578 -0.00041
O11 -0.00337 0.00523 0.00638
O12 0.00460 -0.00371 0.00893
O13 0.00339 -0.01732 0.00198
O14 0.00475 0.00408 -0.01456
O15 -0.00616 0.00601 0.01654
O16 -0.00468 -0.00938 0.01759
O17 0.00177 0.00452 0.00520
O18 0.00433 -0.00740 -0.00201
O19 0.00166 -0.00472 -0.00096
O20 0.00188 0.00094 -0.00464
O21 -0.00144 -0.00847 0.00072
O22 -0.00017 0.00147 0.00046
O23 0.00014 -0.00101 0.00734
O24 0.00467 0.00079 0.00525
Na1 -0.00160 0.00107 -0.00343
K1 0.00022 -0.00517 0.00838
K2 -0.00053 0.00207 -0.00151
Ca1 0.01912 -0.07125 0.13628
Ca2 0.00007 0.00231 -0.00470
Ca3 -0.00511 -0.01018 -0.00711
Ca4 0.00142 0.00272 0.00353
Ca5 -0.00455 0.01015 0.00772
Ca6 -0.00013 -0.00311 -0.00157
Cu1 -0.00028 0.00286 0.00013
Ta1 0.00355 0.02574 0.01988
Ta2 -0.00083 0.03313 0.02620
Ta3 -0.00036 -0.03423 -0.02814
Ta4 -0.02373 0.02128 -0.03994
Ta5 0.00760 -0.01956 -0.00541
Ta6 0.00901 0.04083 -0.06699
Tl1 0.00022 0.00072 -0.00258
Tl2 0.00007 -0.00038 -0.00330

Ca2 moved by 0.01500 -0.00001 0.00001
O1 0.00550 0.00176 0.00012
O2 0.00573 -0.00045 0.00214
O3 0.00485 0.00069 -0.00148
O4 0.00201 -0.00059 0.00106
O5 -0.00346 -0.00167 0.00194
O6 -0.00419 0.00215 0.00111
O7 0.00144 -0.00004 -0.00164
O8 0.00206 0.00025 -0.00293
O9 -0.00270 -0.00026 -0.00216
O10 -0.00472 -0.00239 0.00132
O11 -0.00494 0.00293 0.00119
O12 -0.00467 -0.00056 -0.00365
O13 0.00432 0.00404 0.00497
O14 0.00502 0.00155 -0.00568
O15 0.00366 -0.00717 0.00038
O16 0.00785 -0.00192 -0.00225
O17 0.00782 0.00123 0.00148
O18 0.00999 -0.00213 0.00254
O19 0.02501 -0.00311 -0.00423
O20 0.02044 -0.00960 -0.00042
O21 0.02081 0.00559 -0.00813
O22 0.02269 -0.00113 0.00414
O23 0.02078 0.00025 0.00757
O24 0.02806 0.00422 -0.00823
Na1 0.00047 -0.00489 -0.00041
K1 0.00033 -0.00073 0.00066
K2 0.03496 0.00067 -0.00010
Ca1 -0.00073 -0.00105 0.00031
Ca2 -0.13373 0.00014 0.00836
Ca3 0.00687 -0.00118 -0.00134
Ca4 0.00325 0.00462 0.01060
Ca5 0.00650 0.00081 -0.00022
Ca6 0.00347 0.00637 -0.00821
Cu1 0.00269 -0.00095 0.00211
Ta1 -0.03466 -0.00399 0.01237
Ta2 0.00269 -0.00793 -0.02242
Ta3 0.00207 -0.01090 0.01387
Ta4 -0.03602 -0.00276 -0.00628
Ta5 -0.03426 0.00967 -0.00324
Ta6 0.00308 0.02199 0.00476
Tl1 -0.00013 -0.00028 -0.00077
Tl2 -0.00025 -0.00327 0.00082

Ca2 moved by -0.01500 0.00001 -0.00001
O1 -0.00630 -0.00043 0.00179
O2 -0.00570 -0.00101 -0.00202
O3 -0.00622 0.00222 0.00053
O4 0.00104 0.00368 -0.00095
O5 0.00113 0.00125 -0.00015
O6 0.00179 -0.00045 -0.00034
O7 0.00071 -0.00059 0.00259
O8 -0.00065 -0.00258 -0.00412
O9 0.00163 -0.00055 0.00056
O10 0.00368 0.00016 -0.00190
O11 0.00309 -0.00055 0.00081
O12 0.00216 0.00053 0.00045
O13 -0.00136 -0.00206 -0.00413
O14 -0.00269 -0.00200 0.00244
O15 -0.00364 0.00183 0.00033
O16 -0.00658 -0.00102 0.00687
O17 -0.00737 -0.00365 -0.00241
O18 -0.00846 0.00537 -0.00278
O19 -0.02115 0.00427 0.00023
O20 -0.01950 0.00786 -0.00113
O21 -0.01949 -0.00419 0.00754
O22 -0.02040 -0.00075 -0.00251
O23 -0.01896 -0.00270 -0.00462
O24 -0.02602 -0.00123 0.00921
Na1 -0.00241 0.00501 -0.00023
K1 -0.00053 -0.00064 0.00056
K2 -0.03628 0.00073 0.00041
Ca1 0.00051 -0.00084 0.00018
Ca2 0.13382 0.00045 -0.00926
Ca3 -0.00699 -0.00075 -0.00207
Ca4 -0.00243 -0.00460 -0.00807
Ca5 -0.00756 0.00150 0.00053
Ca6 -0.00344 -0.00401 0.00850
Cu1 -0.00198 0.00289 0.00369
Ta1 0.03094 0.00443 -0.00726
Ta2 -0.00109 0.00761 0.02410
Ta3 -0.00058 0.01657 -0.01553
Ta4 0.02845 0.00652 0.00365
Ta5 0.02883 -0.01001 -0.00158
Ta6 0.00011 -0.02426 -0.00433
Tl1 0.00029 -0.00091 -0.00058
Tl2 -0.00046 -0.00308 0.00098

Ca2 moved by -0.00001 0.01500 0.00001
O1 0.00149 -0.00388 -0.00624
O2 0.00001 -0.00612 0.00309
O3 -0.00236 0.00525 -0.00201
O4 -0.00279 -0.00913 0.00278
O5 -0.00338 -0.00579 0.00305
O6 -0.00118 -0.00210 -0.00399
O7 0.00335 -0.00229 0.00732
O8 0.00211 -0.00332 -0.00747
O9 0.00096 0.00015 0.00162
O10 0.00275 0.00567 -0.00252
O11 -0.00185 0.00215 0.00628
O12 -0.00448 -0.00176 -0.00469
O13 -0.00223 -0.00263 -0.00949
O14 -0.00078 -0.00164 0.00634
O15 0.00544 -0.01963 0.00058
O16 -0.00182 -0.01406 -0.01327
O17 0.00490 -0.01079 0.01535
O18 -0.00312 0.01752 -0.00330
O19 -0.00708 0.01577 -0.00136
O20 -0.00937 0.02073 -0.00491
O21 0.00899 0.01240 -0.00830
O22 0.01180 0.01177 0.00438
O23 0.00022 0.01083 0.00349
O24 -0.00334 0.01193 0.00349
Na1 -0.00524 0.00855 -0.00033
K1 -0.00013 0.00134 0.00119
K2 -0.00094 -0.00797 -0.00002
Ca1 -0.00001 0.00373 0.00049
Ca2 -0.00013 -0.15908 0.00036
Ca3 0.00166 0.00580 -0.00328
Ca4 0.00403 -0.00130 0.01245
Ca5 -0.00101 0.00057 -0.00465
Ca6 0.00409 -0.00044 -0.00918
Cu1 0.00000 0.00098 0.00457
Ta1 0.00220 0.00594 -0.04694
Ta2 -0.00482 -0.00246 0.03399
Ta3 -0.00753 -0.00470 -0.01844
Ta4 0.00060 -0.00012 0.04006
Ta5 -0.00856 0.07815 -0.00142
Ta6 0.01781 0.03685 0.00079
Tl1 -0.00012 0.00428 -0.00209
Tl2 -0.00018 -0.00112 0.00226

Ca2 moved by 0.00001 -0.01500 -0.00001
O1 -0.00231 0.00521 0.00819
O2 0.00000 0.00473 -0.00290
O3 0.00096 -0.00235 0.00116
O4 0.00592 0.01226 -0.00269
O5 0.00104 0.00541 -0.00125
O6 -0.00121 0.00379 0.00476
O7 -0.00119 0.00165 -0.00638
O8 -0.00071 0.00104 0.00046
O9 -0.00204 -0.00098 -0.00319
O10 -0.00382 -0.00795 0.00190
O11 -0.00001 0.00014 -0.00428
O12 0.00191 0.00182 0.00148
O13 0.00522 0.00467 0.01039
O14 0.00308 0.00116 -0.00955
O15 -0.00548 0.01439 0.00014
O16 0.00302 0.01107 0.01756
O17 -0.00456 0.00846 -0.01656
O18 0.00461 -0.01435 0.00315
O19 0.01127 -0.01490 -0.00247
O20 0.01068 -0.02274 0.00321
O21 -0.00768 -0.01111 0.00784
O22 -0.00982 -0.01416 -0.00288
O23 0.00087 -0.01352 -0.00150
O24 0.00611 -0.00918 -0.00344
Na1 0.00316 -0.00838 -0.00032
K1 -0.00007 -0.00271 0.00002
K2 -0.00038 0.00933 0.00028
Ca1 -0.00019 -0.00563 -0.00004
Ca2 0.00008 0.16273 0.00163
Ca3 -0.00179 -0.00768 -0.00012
Ca4 -0.00331 0.00139 -0.00991
Ca5 -0.00003 0.00171 0.00501
Ca6 -0.00416 0.00297 0.00940
Cu1 0.00073 0.00092 0.00120
Ta1 -0.00608 -0.00537 0.05141
Ta2 0.00661 0.00228 -0.03233
Ta3 0.00922 0.01080 0.01668
Ta4 -0.00826 0.00341 -0.04232
Ta5 0.00294 -0.08062 -0.00355
Ta6 -0.01411 -0.03901 -0.00052
Tl1 0.00026 -0.00548 0.00078
Tl2 -0.00051 -0.00522 -0.00044

Ca2 moved by -0.00011 -0.00739 0.01305
O1 -0.00232 -0.00051 0.00562
O2 0.00217 0.00849 -0.00018
O3 -0.00036 0.00180 -0.00738
O4 0.00354 0.00559 0.00005
O5 -0.00081 0.00494 0.00065
O6 0.00052 -0.00112 0.00161
O7 -0.00382 0.00433 -0.01228
O8 0.00340 -0.00543 -0.00856
O9 -0.00316 0.00069 -0.00774
O10 -0.00115 -0.00587 -0.00239
O11 -0.00296 0.00461 0.00088
O12 0.00269 -0.00121 0.00496
O13 -0.00071 -0.00539 -0.00648
O14 0.00732 0.00750 -0.01771
O15 -0.00366 0.00642 0.00273
O16 -0.00321 -0.00822 0.01686
O17 -0.00159 0.01706 -0.00413
O18 0.00757 -0.00954 -0.01555
O19 0.01384 -0.00941 0.00545
O20 0.00229 -0.01038 0.00966
O21 -0.00830 -0.00579 0.01986
O22 -0.00143 -0.00653 0.01021
O23 0.00806 0.00053 0.01282
O24 -0.01095 -0.00486 0.01958
Na1 0.00089 -0.00435 -0.00336
K1 -0.00004 -0.00210 0.00210
K2 -0.00082 0.00518 -0.00762
Ca1 -0.00016 -0.00304 0.00450
Ca2 0.00905 0.07707 -0.15150
Ca3 -0.00144 -0.00380 -0.00415
Ca4 0.00518 0.00948 0.00514
Ca5 0.00135 -0.00169 0.00712
Ca6 -0.00816 -0.00751 0.01468
Cu1 -0.00149 0.00446 0.00290
Ta1 -0.00956 -0.04186 0.07389
Ta2 -0.01107 0.02253 0.00157
Ta3 0.01447 -0.01633 0.03058
Ta4 -0.00072 0.04282 0.03421
Ta5 0.00042 -0.03444 -0.02392
Ta6 -0.00416 -0.02856 -0.02006
Tl1 -0.00016 -0.00219 0.00278
Tl2 -0.00060 -0.00334 0.00262

Ca2 moved by 0.00011 0.00739 -0.01305
O1 0.00151 0.00178 -0.00377
O2 -0.00217 -0.00999 0.00028
O3 -0.00103 0.00104 0.00647
O4 -0.00048 -0.00258 0.00011
O5 -0.00152 -0.00536 0.00111
O6 -0.00292 0.00281 -0.00091
O7 0.00604 -0.00497 0.01329
O8 -0.00198 0.00311 0.00152
O9 0.00209 -0.00153 0.00615
O10 0.00011 0.00369 0.00174
O11 0.00105 -0.00225 0.00122
O12 -0.00523 0.00125 -0.00817
O13 0.00364 0.00736 0.00727
O14 -0.00504 -0.00799 0.01455
O15 0.00370 -0.01184 -0.00200
O16 0.00444 0.00524 -0.01231
O17 0.00202 -0.01915 0.00331
O18 -0.00620 0.01305 0.01541
O19 -0.01028 0.01092 -0.00981
O20 -0.00216 0.00969 -0.01105
O21 0.00993 0.00740 -0.02054
O22 0.00448 0.00533 -0.00837
O23 -0.00617 -0.00294 -0.00976
O24 0.01301 0.00795 -0.01874
Na1 -0.00288 0.00444 0.00275
K1 -0.00016 0.00075 -0.00087
K2 -0.00049 -0.00384 0.00784
Ca1 -0.00004 0.00119 -0.00399
Ca2 -0.00864 -0.08059 0.15148
Ca3 0.00133 0.00200 0.00070
Ca4 -0.00447 -0.00951 -0.00246
Ca5 -0.00242 0.00398 -0.00678
Ca6 0.00792 0.00986 -0.01432
Cu1 0.00221 -0.00253 0.00287
Ta1 0.00564 0.04353 -0.07064
Ta2 0.01292 -0.02301 0.00067
Ta3 -0.01260 0.02203 -0.03211
Ta4 -0.00689 -0.03853 -0.03631
Ta5 -0.00605 0.03399 0.01851
Ta6 0.00755 0.02628 0.02063
Tl1 0.00029 0.00096 -0.00416
Tl2 -0.00010 -0.00302 -0.00083

Ca3 moved by 0.01500 -0.00001 0.00001
O1 -0.01101 0.00049 0.00515
O2 -0.00292 -0.00158 -0.00112
O3 -0.00151 0.00103 -0.00068
O4 0.02780 -0.02205 0.00284
O5 0.00435 -0.00203 -0.00141
O6 0.01007 -0.00105 0.00354
O7 0.00086 -0.00033 -0.00049
O8 0.00034 0.00004 -0.00251
O9 -0.00004 -0.00013 -0.00078
O10 0.00195 -0.00016 -0.00033
O11 0.00503 -0.00331 -0.00661
O12 0.00181 -0.00116 0.00028
O13 -0.00033 -0.00111 -0.00183
O14 0.00040 -0.00019 -0.00187
O15 0.01328 0.00722 -0.00158
O16 -0.00179 -0.00289 0.00398
O17 -0.00975 -0.00199 -0.00495
O18 -0.00249 0.00275 -0.00190
O19 0.00170 -0.00114 -0.00061
O20 -0.00547 0.00139 -0.00669
O21 -0.00141 -0.00132 -0.00160
O22 -0.00815 -0.00479 0.00264
O23 -0.00020 -0.00081 0.00140
O24 0.00028 -0.00064 -0.00110
Na1 -0.00053 -0.00409 -0.00063
K1 0.00041 -0.00337 -0.00470
K2 -0.00475 0.00158 0.00009
Ca1 0.00272 0.00224 0.00788
Ca2 0.00713 0.00201 -0.00098
Ca3 -0.16175 0.01110 -0.00924
Ca4 0.00020 0.00421 -0.00951
Ca5 -0.00142 0.00091 0.00033
Ca6 -0.00004 0.00454 0.00632
Cu1 -0.00016 0.00136 0.00267
Ta1 0.00100 0.00035 0.00303
Ta2 0.00659 -0.00408 0.02523
Ta3 0.00520 0.00058 -0.00499
Ta4 -0.00060 0.00312 -0.00111
Ta5 0.11914 -0.00130 -0.00475
Ta6 0.00208 0.01937 0.00331
Tl1 0.00324 -0.00343 0.00644
Tl2 -0.00131 -0.00137 -0.00309

Ca3 moved by -0.01500 0.00001 -0.00001
O1 0.01013 0.00076 -0.00313
O2 0.00293 0.00018 0.00126
O3 0.00010 0.00190 -0.00023
O4 -0.02163 0.02356 -0.00234
O5 -0.00678 0.00153 0.00322
O6 -0.01255 0.00285 -0.00258
O7 0.00131 -0.00032 0.00146
O8 0.00107 -0.00237 -0.00454
O9 -0.00106 -0.00064 -0.00078
O10 -0.00302 -0.00207 -0.00031
O11 -0.00685 0.00559 0.00857
O12 -0.00436 0.00120 -0.00347
O13 0.00324 0.00309 0.00265
O14 0.00189 -0.00029 -0.00134
O15 -0.01541 -0.01397 0.00246
O16 0.00299 -0.00012 0.00056
O17 0.01011 -0.00043 0.00379
O18 0.00390 0.00052 0.00179
O19 0.00301 0.00158 -0.00257
O20 0.00458 -0.00150 0.00540
O21 0.00182 0.00174 0.00179
O22 0.01232 0.00415 -0.00081
O23 0.00123 -0.00164 0.00042
O24 0.00251 0.00327 0.00086
Na1 -0.00147 0.00413 -0.00001
K1 -0.00067 0.00199 0.00589
K2 0.00341 -0.00031 0.00016
Ca1 -0.00284 -0.00414 -0.00745
Ca2 -0.00673 -0.00144 0.00013
Ca3 0.15970 -0.01057 0.00580
Ca4 0.00044 -0.00413 0.01202
Ca5 0.00035 0.00136 0.00002
Ca6 -0.00010 -0.00211 -0.00606
Cu1 0.00086 0.00058 0.00311
Ta1 -0.00475 0.00034 0.00181
Ta2 -0.00448 0.00374 -0.02357
Ta3 -0.00319 0.00504 0.00321
Ta4 -0.00690 0.00071 -0.00115
Ta5 -0.12409 0.00085 -0.00024
Ta6 0.00137 -0.02187 -0.00297
Tl1 -0.00309 0.00219 -0.00769
Tl2 0.00064 -0.00494 0.00489

Ca3 moved by -0.00001 0.01500 0.00001
O1 -0.00016 0.00742 0.00141
O2 -0.00221 -0.00462 -0.00361
O3 0.00082 -0.00057 -0.00264
O4 -0.01135 0.03195 -0.00386
O5 -0.00868 -0.01509 -0.00508
O6 -0.00323 0.01325 -0.00577
O7 0.00080 0.00038 -0.00063
O8 0.00172 -0.00227 -0.00273
O9 -0.00174 -0.00238 -0.00586
O10 -0.00099 -0.00417 0.00499
O11 0.00112 0.01769 0.02306
O12 -0.00130 -0.00602 0.00190
O13 0.00210 0.00140 0.00396
O14 0.00210 0.00208 -0.00524
O15 0.00909 0.01848 -0.00071
O16 -0.00245 -0.00618 0.00745
O17 0.00182 0.00402 -0.00053
O18 0.00192 -0.00176 0.00200
O19 0.00172 -0.00337 -0.00034
O20 0.00420 0.01166 0.00363
O21 -0.00195 -0.00757 -0.00135
O22 -0.00830 0.01904 -0.00124
O23 0.00286 -0.00541 -0.00056
O24 0.00029 -0.00259 -0.00216
Na1 -0.00473 0.00576 -0.00042
K1 -0.00272 -0.00081 0.00606
K2 -0.00042 0.01644 0.00149
Ca1 0.00382 -0.00262 0.00997
Ca2 -0.00004 0.00697 0.00005
Ca3 0.01104 -0.09471 -0.00692
Ca4 0.00466 0.00141 -0.00906
Ca5 -0.00121 0.00508 0.00274
Ca6 0.00436 0.00268 0.00699
Cu1 -0.00090 0.00264 0.00170
Ta1 -0.00080 0.00634 0.00551
Ta2 -0.00606 0.00020 -0.02601
Ta3 -0.01121 0.00972 0.01440
Ta4 -0.00528 0.00917 -0.00177
Ta5 0.00009 -0.05565 0.00648
Ta6 0.02170 0.02597 -0.00430
Tl1 -0.00140 -0.00077 -0.00537
Tl2 0.00085 -0.00318 -0.00762

Ca3 moved by 0.00001 -0.01500 -0.00001
O1 -0.00065 -0.00610 0.00048
O2 0.00226 0.00317 0.00374
O3 -0.00221 0.00351 0.00172
O4 0.01542 -0.02916 0.00413
O5 0.00643 0.01477 0.00698
O6 0.00069 -0.01156 0.00668
O7 0.00136 -0.00102 0.00163
O8 -0.00030 -0.00009 -0.00436
O9 0.00066 0.00160 0.00429
O10 -0.00003 0.00199 -0.00561
O11 -0.00320 -0.01529 -0.02006
O12 -0.00118 0.00613 -0.00514
O13 0.00081 0.00058 -0.00321
O14 0.00022 -0.00255 0.00203
O15 -0.00994 -0.02446 0.00148
O16 0.00370 0.00314 -0.00295
O17 -0.00140 -0.00630 -0.00041
O18 -0.00049 0.00507 -0.00211
O19 0.00294 0.00383 -0.00283
O20 -0.00479 -0.01167 -0.00496
O21 0.00243 0.00798 0.00153
O22 0.01207 -0.01937 0.00301
O23 -0.00177 0.00295 0.00237
O24 0.00246 0.00522 0.00189
Na1 0.00284 -0.00575 -0.00022
K1 0.00253 -0.00051 -0.00484
K2 -0.00089 -0.01483 -0.00121
Ca1 -0.00405 0.00085 -0.00950
Ca2 0.00040 -0.00649 -0.00091
Ca3 -0.01085 0.09267 0.00255
Ca4 -0.00390 -0.00143 0.01162
Ca5 0.00016 -0.00285 -0.00244
Ca6 -0.00439 -0.00031 -0.00675
Cu1 0.00163 -0.00071 0.00411
Ta1 -0.00297 -0.00567 -0.00072
Ta2 0.00784 -0.00077 0.02776
Ta3 0.01288 -0.00413 -0.01617
Ta4 -0.00224 -0.00531 -0.00042
Ta5 -0.00564 0.05489 -0.01140
Ta6 -0.01887 -0.02854 0.00478
Tl1 0.00154 -0.00039 0.00400
Tl2 -0.00157 -0.00311 0.00946

Ca3 moved by -0.00011 -0.00739 0.01305
O1 -0.00345 -0.00344 0.00457
O2 0.00109 -0.00002 0.00237
O3 0.00113 -0.00225 -0.00335
O4 0.00931 -0.01894 0.01162
O5 -0.00231 -0.00285 0.00704
O6 -0.00769 -0.00162 0.04245
O7 -0.00004 0.00017 -0.00278
O8 0.00140 -0.00070 -0.00807
O9 -0.00218 -0.00529 -0.00755
O10 0.00134 0.00924 -0.00927
O11 0.00495 0.00826 0.02973
O12 0.00067 0.00364 0.00000
O13 -0.00209 0.00082 -0.01129
O14 0.00373 0.00171 -0.00726
O15 -0.00721 -0.01498 0.00810
O16 0.00116 0.00011 0.00169
O17 0.00419 -0.00278 0.00535
O18 -0.00398 0.01120 -0.00293
O19 0.00332 0.00292 -0.00281
O20 -0.00911 -0.00399 0.01019
O21 0.00045 0.00372 0.00118
O22 0.00856 -0.01112 0.01501
O23 0.00260 -0.00506 0.00354
O24 0.00036 0.00147 0.00145
Na1 0.00062 -0.00261 -0.00192
K1 -0.00380 0.00429 0.00409
K2 -0.00058 -0.00589 -0.00434
Ca1 0.00615 0.00970 0.00644
Ca2 0.00054 -0.00447 -0.00386
Ca3 -0.01025 0.04015 -0.15029
Ca4 -0.01154 -0.00925 0.01495
Ca5 -0.00005 -0.00154 0.00225
Ca6 0.00545 0.00664 0.00297
Cu1 0.00128 0.00018 0.00418
Ta1 -0.00415 -0.00647 0.00724
Ta2 0.03502 -0.03184 0.03522
Ta3 -0.01640 0.01906 0.01306
Ta4 -0.00296 0.00457 0.00401
Ta5 -0.00155 0.03540 -0.03186
Ta6 -0.00396 -0.01257 -0.00980
Tl1 0.00278 -0.00354 0.00415
Tl2 -0.00288 -0.01204 0.01456

Ca3 moved by 0.00011 0.00739 -0.01305
O1 0.00272 0.00479 -0.00282
O2 -0.00108 -0.00146 -0.00231
O3 -0.00253 0.00522 0.00247
O4 -0.00563 0.02194 -0.01161
O5 -0.00009 0.00230 -0.00531
O6 0.00479 0.00374 -0.04584
O7 0.00219 -0.00082 0.00374
O8 -0.00002 -0.00163 0.00105
O9 0.00111 0.00455 0.00601
O10 -0.00237 -0.01158 0.00865
O11 -0.00712 -0.00477 -0.02617
O12 -0.00314 -0.00358 -0.00311
O13 0.00507 0.00123 0.01212
O14 -0.00140 -0.00222 0.00403
O15 0.00692 0.00938 -0.00752
O16 0.00004 -0.00316 0.00291
O17 -0.00377 0.00050 -0.00625
O18 0.00550 -0.00806 0.00280
O19 0.00138 -0.00248 -0.00041
O20 0.00910 0.00360 -0.01171
O21 -0.00003 -0.00336 -0.00105
O22 -0.00518 0.01054 -0.01335
O23 -0.00154 0.00262 -0.00169
O24 0.00244 0.00121 -0.00165
Na1 -0.00259 0.00272 0.00125
K1 0.00363 -0.00572 -0.00283
K2 -0.00074 0.00723 0.00464
Ca1 -0.00642 -0.01170 -0.00591
Ca2 -0.00020 0.00495 0.00302
Ca3 0.01095 -0.04391 0.15095
Ca4 0.01259 0.00948 -0.01255
Ca5 -0.00101 0.00387 -0.00187
Ca6 -0.00550 -0.00422 -0.00281
Cu1 -0.00056 0.00175 0.00159
Ta1 0.00037 0.00726 -0.00232
Ta2 -0.03407 0.03202 -0.03386
Ta3 0.01808 -0.01343 -0.01493
Ta4 -0.00460 -0.00081 -0.00638
Ta5 -0.00409 -0.03638 0.02713
Ta6 0.00726 0.01045 0.01008
Tl1 -0.00261 0.00236 -0.00555
Tl2 0.00213 0.00560 -0.01262

Ca4 moved by 0.01500 -0.00001 0.00001
O1 -0.00423 0.00106 -0.00493
O2 -0.00183 -0.00218 -0.00184
O3 -0.00139 0.00172 -0.00027
O4 0.00416 0.00239 0.00028
O5 -0.00222 -0.00125 0.00222
O6 -0.00842 0.00108 0.00116
O7 0.00476 -0.00109 0.00218
O8 0.00639 -0.00609 -0.01051
O9 -0.00127 -0.00146 -0.00172
O10 0.01786 -0.01797 0.00152
O11 -0.00113 0.00218 0.00212
O12 -0.00156 -0.00007 -0.00228
O13 -0.00763 0.00076 -0.00274
O14 -0.00160 -0.00139 -0.00032
O15 -0.00326 -0.00109 -0.00153
O16 -0.00015 -0.00182 0.00230
O17 -0.00139 -0.00298 -0.00270
O18 0.01334 0.01172 -0.00197
O19 0.00874 -0.00106 -0.00338
O20 -0.01015 -0.00031 0.00336
O21 -0.00311 -0.00071 -0.00080
O22 0.01352 -0.00208 0.00224
O23 -0.00005 -0.00145 0.00085
O24 0.00185 0.00100 0.00015
Na1 -0.00142 -0.00015 -0.00017
K1 -0.00564 0.00013 0.00044
K2 -0.00038 -0.00156 -0.00399
Ca1 0.00723 0.00087 0.00014
Ca2 0.00297 0.00394 0.00726
Ca3 -0.00013 0.00333 -0.01308
Ca4 -0.15594 0.00739 -0.00073
Ca5 -0.00052 -0.00764 -0.00033
Ca6 -0.00080 0.00173 0.00035
Cu1 -0.00131 0.00190 0.00356
Ta1 -0.00197 0.02002 0.00520
Ta2 0.12437 -0.00405 -0.00050
Ta3 0.00353 0.00359 -0.00067
Ta4 -0.00026 0.00030 -0.00517
Ta5 0.00217 -0.00354 0.02166
Ta6 0.00509 -0.00145 0.00073
Tl1 -0.00102 0.00059 -0.00513
Tl2 0.00277 -0.00430 0.00704

Ca4 moved by -0.01500 0.00001 -0.00001
O1 0.00444 -0.00029 0.00705
O2 0.00186 0.00074 0.00192
O3 0.00005 0.00118 -0.00063
O4 -0.00109 0.00068 -0.00017
O5 -0.00013 0.00084 -0.00046
O6 0.00467 0.00015 -0.00027
O7 -0.00259 0.00045 -0.00120
O8 -0.00505 0.00374 0.00334
O9 0.00017 0.00067 0.00013
O10 -0.02166 0.01712 -0.00245
O11 -0.00076 0.00014 -0.00008
O12 -0.00100 0.00012 -0.00092
O13 0.01062 0.00135 0.00380
O14 0.00394 0.00092 -0.00291
O15 0.00334 -0.00428 0.00226
O16 0.00140 -0.00120 0.00221
O17 0.00185 0.00067 0.00176
O18 -0.00985 -0.00718 0.00176
O19 -0.00396 0.00160 0.00015
O20 0.01029 -0.00027 -0.00460
O21 0.00356 0.00109 0.00094
O22 -0.01032 0.00108 -0.00045
O23 0.00114 -0.00106 0.00099
O24 0.00098 0.00162 -0.00041
Na1 -0.00055 0.00022 -0.00046
K1 0.00547 -0.00136 0.00078
K2 -0.00089 0.00293 0.00426
Ca1 -0.00749 -0.00283 0.00035
Ca2 -0.00270 -0.00341 -0.00804
Ca3 0.00011 -0.00522 0.00978
Ca4 0.15854 -0.00923 0.00299
Ca5 -0.00049 0.00998 0.00069
Ca6 0.00078 0.00069 -0.00017
Cu1 0.00209 0.00004 0.00226
Ta1 -0.00193 -0.01921 -0.00026
Ta2 -0.12314 0.00364 0.00246
Ta3 -0.00195 0.00212 -0.00108
Ta4 -0.00764 0.00356 0.00288
Ta5 -0.00799 0.00296 -0.02641
Ta6 -0.00179 -0.00092 -0.00026
Tl1 0.00113 -0.00183 0.00381
Tl2 -0.00348 -0.00201 -0.00534

Ca4 moved by -0.00001 0.01500 0.00001
O1 0.00309 0.01310 0.00445
O2 -0.00252 -0.00915 -0.00161
O3 0.00084 -0.00165 -0.00220
O4 0.00165 -0.00070 0.00551
O5 -0.00208 -0.00464 0.00158
O6 -0.00737 0.02290 -0.00287
O7 0.00055 -0.00696 0.00501
O8 -0.00020 0.01550 0.01163
O9 -0.00195 -0.00369 -0.00227
O10 -0.01181 0.02878 -0.00410
O11 -0.00072 0.00083 0.00189
O12 -0.00219 -0.00017 -0.00274
O13 0.00304 0.00558 -0.00004
O14 -0.00227 -0.00435 0.00431
O15 0.00104 -0.00613 0.00195
O16 0.00129 0.00049 -0.00118
O17 0.00074 -0.00036 0.00267
O18 0.00873 0.02331 -0.00123
O19 -0.00577 -0.01480 -0.00555
O20 0.00000 0.00637 -0.00028
O21 -0.00155 -0.00385 -0.00347
O22 -0.00008 0.01244 -0.00185
O23 0.00234 -0.00297 -0.00135
O24 0.00027 -0.00051 -0.00390
Na1 -0.00130 0.00196 0.00049
K1 0.00004 0.01911 0.00139
K2 -0.00304 0.00086 0.00504
Ca1 0.00009 0.00571 0.00090
Ca2 0.00480 -0.00114 0.00979
Ca3 0.00411 0.00053 -0.01158
Ca4 0.00874 -0.09819 0.00294
Ca5 -0.00775 0.01284 -0.00061
Ca6 0.00014 0.00415 -0.00111
Cu1 0.00291 0.00118 0.00668
Ta1 0.01921 0.02648 -0.00369
Ta2 0.00523 -0.05497 0.01060
Ta3 0.00058 0.00803 -0.00275
Ta4 -0.01317 0.00739 0.01249
Ta5 -0.00817 -0.00129 -0.02621
Ta6 0.00311 0.00500 0.00391
Tl1 0.00084 -0.00230 -0.00911
Tl2 -0.00148 -0.00471 -0.00350

Ca4 moved by 0.00001 -0.01500 -0.00001
O1 -0.00323 -0.01236 -0.00233
O2 0.00249 0.00772 0.00170
O3 -0.00225 0.00453 0.00132
O4 0.00137 0.00372 -0.00542
O5 -0.00022 0.00421 0.00016
O6 0.00413 -0.02175 0.00378
O7 0.00154 0.00624 -0.00399
O8 0.00182 -0.01801 -0.01964
O9 0.00091 0.00291 0.00071
O10 0.00976 -0.03063 0.00333
O11 -0.00118 0.00152 0.00020
O12 -0.00037 0.00022 -0.00049
O13 -0.00009 -0.00362 0.00084
O14 0.00456 0.00391 -0.00751
O15 -0.00098 0.00072 -0.00123
O16 -0.00006 -0.00352 0.00568
O17 -0.00028 -0.00194 -0.00355
O18 -0.00643 -0.01944 0.00109
O19 0.01036 0.01512 0.00224
O20 0.00006 -0.00700 -0.00083
O21 0.00195 0.00428 0.00361
O22 0.00331 -0.01336 0.00365
O23 -0.00125 0.00046 0.00321
O24 0.00252 0.00313 0.00366
Na1 -0.00068 -0.00187 -0.00110
K1 -0.00024 -0.02082 -0.00019
K2 0.00171 0.00046 -0.00478
Ca1 -0.00030 -0.00757 -0.00039
Ca2 -0.00441 0.00154 -0.01059
Ca3 -0.00425 -0.00231 0.00823
Ca4 -0.00810 0.09861 0.00046
Ca5 0.00651 -0.01046 0.00096
Ca6 -0.00017 -0.00174 0.00122
Cu1 -0.00219 0.00077 -0.00089
Ta1 -0.02250 -0.02561 0.00849
Ta2 -0.00342 0.05474 -0.00878
Ta3 0.00100 -0.00234 0.00091
Ta4 0.00559 -0.00344 -0.01476
Ta5 0.00265 0.00094 0.02133
Ta6 0.00022 -0.00735 -0.00337
Tl1 -0.00070 0.00104 0.00774
Tl2 0.00078 -0.00166 0.00532

Ca4 moved by -0.00011 -0.00739 0.01305
O1 -0.00773 -0.00460 0.01110
O2 0.00009 0.00311 0.00070
O3 0.00082 -0.00149 0.00151
O4 0.00342 0.01241 -0.01055
O5 0.00012 0.00314 -0.00067
O6 0.00321 -0.01244 0.01431
O7 0.00282 0.00448 0.00148
O8 0.00369 0.00533 0.01573
O9 -0.00086 -0.00001 -0.00028
O10 0.00526 -0.02093 0.01123
O11 0.00095 0.00133 -0.00345
O12 -0.00340 0.00040 -0.00512
O13 0.00565 -0.00068 0.00703
O14 0.00186 0.00160 -0.00283
O15 -0.00446 0.00728 -0.00220
O16 0.00299 -0.00118 -0.00218
O17 -0.00294 -0.00105 -0.01085
O18 -0.00411 -0.01099 0.00785
O19 0.00215 -0.00138 0.00425
O20 -0.00227 -0.00441 0.00266
O21 0.00081 0.00084 0.00204
O22 -0.00576 -0.00077 0.02797
O23 0.00247 -0.00535 -0.00123
O24 0.00162 -0.00522 -0.00567
Na1 -0.00092 -0.00116 0.00087
K1 -0.00011 -0.00934 -0.00445
K2 -0.00342 0.00544 0.00301
Ca1 -0.00001 -0.00556 -0.00302
Ca2 0.00603 0.01066 0.00384
Ca3 -0.01165 -0.01076 0.01194
Ca4 -0.00440 0.05032 -0.11896
Ca5 0.00254 -0.00491 -0.00218
Ca6 0.00017 0.00118 0.00437
Cu1 0.00220 0.00324 0.00702
Ta1 -0.00793 -0.01092 -0.00480
Ta2 -0.00018 0.03576 -0.02888
Ta3 0.00053 0.00508 0.00376
Ta4 -0.01770 0.01620 0.00803
Ta5 0.02809 -0.03135 0.03005
Ta6 0.00098 -0.00874 0.00595
Tl1 -0.00295 -0.00934 0.01574
Tl2 0.00228 -0.00523 0.00489

Ca4 moved by 0.00011 0.00739 -0.01305
O1 0.00708 0.00563 -0.00882
O2 -0.00005 -0.00448 -0.00055
O3 -0.00220 0.00438 -0.00243
O4 -0.00041 -0.00929 0.01068
O5 -0.00248 -0.00355 0.00248
O6 -0.00600 0.01382 -0.01337
O7 -0.00072 -0.00516 -0.00058
O8 -0.00200 -0.00857 -0.02390
O9 -0.00024 -0.00081 -0.00135
O10 -0.00688 0.01882 -0.01177
O11 -0.00279 0.00098 0.00546
O12 0.00088 -0.00036 0.00194
O13 -0.00271 0.00263 -0.00626
O14 0.00048 -0.00203 -0.00047
O15 0.00443 -0.01254 0.00294
O16 -0.00179 -0.00180 0.00670
O17 0.00334 -0.00130 0.00989
O18 0.00583 0.01443 -0.00784
O19 0.00261 0.00195 -0.00742
O20 0.00227 0.00375 -0.00365
O21 -0.00037 -0.00038 -0.00183
O22 0.00922 -0.00035 -0.02306
O23 -0.00138 0.00283 0.00305
O24 0.00112 0.00781 0.00539
Na1 -0.00105 0.00121 -0.00152
K1 -0.00009 0.00800 0.00559
K2 0.00208 -0.00404 -0.00279
Ca1 -0.00019 0.00369 0.00351
Ca2 -0.00563 -0.01007 -0.00475
Ca3 0.01123 0.00873 -0.01513
Ca4 0.00454 -0.04880 0.11843
Ca5 -0.00362 0.00712 0.00257
Ca6 -0.00021 0.00125 -0.00414
Cu1 -0.00145 -0.00134 -0.00122
Ta1 0.00417 0.01141 0.00981
Ta2 0.00208 -0.03574 0.03051
Ta3 0.00108 0.00067 -0.00541
Ta4 0.01011 -0.01228 -0.01014
Ta5 -0.03283 0.03035 -0.03455
Ta6 0.00233 0.00628 -0.00560
Tl1 0.00317 0.00824 -0.01731
Tl2 -0.00301 -0.00112 -0.00304

Ca5 moved by 0.01500 -0.00001 0.00001
O1 -0.00126 0.00091 0.00067
O2 -0.01155 -0.00486 -0.00279
O3 -0.00409 0.00239 -0.00055
O4 0.00161 0.00087 0.00059
O5 0.00895 -0.00074 -0.00193
O6 -0.00071 0.00096 0.00036
O7 0.02665 0.00540 -0.01921
O8 0.00052 -0.00083 -0.00283
O9 0.00808 0.00214 -0.00168
O10 0.00597 0.00513 -0.00009
O11 0.00290 0.00009 -0.00045
O12 0.00086 -0.00061 -0.00025
O13 0.00096 0.00121 0.00060
O14 0.01093 0.00041 0.00756
O15 -0.00190 0.00026 0.00002
O16 -0.00213 -0.00069 0.00467
O17 -0.00217 -0.00140 -0.00204
O18 -0.00854 0.00584 0.00154
O19 -0.00781 0.00183 -0.00279
O20 -0.00072 -0.00073 -0.00048
O21 -0.00600 0.00396 0.00481
O22 0.00070 0.00157 -0.00014
O23 -0.00136 0.00106 0.00026
O24 0.00034 -0.00006 -0.00142
Na1 -0.00029 0.00366 0.00520
K1 0.00051 0.00612 0.00056
K2 -0.00514 0.00043 0.00104
Ca1 0.00324 -0.00965 -0.00003
Ca2 0.00724 -0.00025 0.00157
Ca3 -0.00095 -0.00163 -0.00155
Ca4 0.00032 -0.00714 0.00079
Ca5 -0.16144 0.00104 0.01787
Ca6 0.00017 0.00707 -0.00800
Cu1 -0.00007 0.00122 0.00290
Ta1 0.12136 0.00348 -0.00011
Ta2 0.00552 0.00429 0.00075
Ta3 0.00091 -0.01002 0.01515
Ta4 -0.00096 0.00228 -0.00155
Ta5 0.00030 -0.00135 -0.00148
Ta6 0.00910 -0.02033 -0.01729
Tl1 0.00160 -0.00361 -0.00429
Tl2 -0.00166 0.00030 0.00403

Ca5 moved by -0.01500 0.00001 -0.00001
O1 0.00042 0.00038 0.00122
O2 0.01149 0.00333 0.00277
O3 0.00269 0.00049 -0.00035
O4 0.00146 0.00221 -0.00047
O5 -0.01143 0.00022 0.00382
O6 -0.00171 0.00072 0.00042
O7 -0.02149 -0.00575 0.01863
O8 0.00090 -0.00152 -0.00424
O9 -0.00927 -0.00291 -0.00005
O10 -0.00698 -0.00733 -0.00053
O11 -0.00479 0.00225 0.00250
O12 -0.00340 0.00063 -0.00291
O13 0.00196 0.00076 0.00020
O14 -0.01058 -0.00060 -0.01205
O15 0.00187 -0.00557 0.00071
O16 0.00329 -0.00236 -0.00009
O17 0.00257 -0.00091 0.00108
O18 0.00993 -0.00239 -0.00165
O19 0.01367 -0.00151 -0.00012
O20 0.00075 0.00011 -0.00060
O21 0.00549 -0.00367 -0.00413
O22 0.00242 -0.00243 0.00199
O23 0.00241 -0.00355 0.00158
O24 0.00244 0.00268 0.00118
Na1 -0.00174 -0.00355 -0.00580
K1 -0.00078 -0.00746 0.00067
K2 0.00379 0.00098 -0.00088
Ca1 -0.00335 0.00782 0.00054
Ca2 -0.00683 0.00072 -0.00235
Ca3 0.00082 -0.00026 -0.00187
Ca4 0.00034 0.00713 0.00180
Ca5 0.15834 0.00059 -0.01556
Ca6 -0.00025 -0.00461 0.00813
Cu1 0.00077 0.00073 0.00287
Ta1 -0.12459 -0.00293 0.00516
Ta2 -0.00343 -0.00450 0.00102
Ta3 0.00087 0.01586 -0.01693
Ta4 -0.00655 0.00161 -0.00072
Ta5 -0.00573 0.00067 -0.00345
Ta6 -0.00538 0.01817 0.01777
Tl1 -0.00145 0.00238 0.00289
Tl2 0.00101 -0.00664 -0.00218

Ca5 moved by -0.00001 0.01500 0.00001
O1 -0.00398 -0.00619 0.00331
O2 0.00362 0.00542 -0.00002
O3 0.00072 -0.00087 0.00155
O4 -0.00033 -0.00110 -0.00134
O5 0.00770 0.03145 0.00570
O6 0.00154 -0.01185 0.00255
O7 0.00485 0.01106 -0.00466
O8 0.00133 -0.00368 -0.00551
O9 0.00955 -0.00553 0.01824
O10 -0.01003 0.03340 0.00303
O11 -0.00263 0.00501 0.00553
O12 -0.00419 0.00164 -0.00993
O13 -0.00202 -0.00560 -0.00713
O14 0.00313 0.01053 -0.00693
O15 0.00288 -0.00796 -0.00323
O16 0.00389 -0.00030 -0.00328
O17 0.00281 0.00104 0.00418
O18 -0.00446 0.00625 -0.00022
O19 0.00674 0.01408 -0.00390
O20 -0.00261 -0.00292 0.00602
O21 0.00469 0.01719 0.00122
O22 0.00355 -0.00303 0.00390
O23 0.00284 -0.00460 0.00463
O24 0.00172 0.00001 0.00133
Na1 0.00256 -0.00077 0.00445
K1 0.00720 0.01008 0.00026
K2 -0.00064 0.00153 -0.00882
Ca1 -0.01075 0.01703 -0.00012
Ca2 -0.00018 -0.00028 -0.00402
Ca3 -0.00028 0.00303 -0.00254
Ca4 -0.00834 0.01160 0.00091
Ca5 0.00031 -0.13182 -0.02784
Ca6 0.00470 0.00066 -0.00596
Cu1 0.00071 0.00138 0.00339
Ta1 -0.00809 -0.02651 0.00991
Ta2 0.02643 0.03417 -0.00691
Ta3 -0.01698 -0.00437 -0.02152
Ta4 -0.00316 0.00892 0.00265
Ta5 -0.00266 0.00674 -0.00854
Ta6 -0.02394 -0.01339 0.03412
Tl1 -0.00058 -0.00092 0.00180
Tl2 0.00232 -0.00054 0.01373

Ca5 moved by 0.00001 -0.01500 -0.00001
O1 0.00319 0.00749 -0.00147
O2 -0.00354 -0.00672 0.00017
O3 -0.00209 0.00384 -0.00245
O4 0.00339 0.00420 0.00143
O5 -0.01047 -0.02951 -0.00209
O6 -0.00393 0.01358 -0.00179
O7 -0.00272 -0.01178 0.00569
O8 0.00007 0.00134 -0.00150
O9 -0.01061 0.00498 -0.01975
O10 0.00854 -0.04020 -0.00409
O11 0.00073 -0.00266 -0.00352
O12 0.00166 -0.00157 0.00674
O13 0.00501 0.00763 0.00806
O14 -0.00063 -0.01090 0.00360
O15 -0.00289 0.00270 0.00397
O16 -0.00267 -0.00271 0.00785
O17 -0.00239 -0.00336 -0.00521
O18 0.00606 -0.00320 0.00009
O19 -0.00189 -0.01374 0.00082
O20 0.00272 0.00229 -0.00722
O21 -0.00421 -0.01670 -0.00100
O22 -0.00046 0.00214 -0.00209
O23 -0.00179 0.00216 -0.00279
O24 0.00108 0.00266 -0.00154
Na1 -0.00453 0.00079 -0.00510
K1 -0.00726 -0.01136 0.00095
K2 -0.00067 -0.00010 0.00911
Ca1 0.01032 -0.01873 0.00060
Ca2 0.00052 0.00086 0.00315
Ca3 0.00015 -0.00491 -0.00081
Ca4 0.00927 -0.01170 0.00170
Ca5 -0.00036 0.13641 0.02660
Ca6 -0.00472 0.00165 0.00621
Cu1 0.00001 0.00056 0.00238
Ta1 0.00412 0.02734 -0.00521
Ta2 -0.02515 -0.03477 0.00881
Ta3 0.01849 0.00979 0.01988
Ta4 -0.00441 -0.00515 -0.00503
Ta5 -0.00282 -0.00743 0.00372
Ta6 0.02718 0.01076 -0.03365
Tl1 0.00072 -0.00022 -0.00313
Tl2 -0.00304 -0.00574 -0.01205

Ca5 moved by -0.00011 -0.00739 0.01305
O1 0.00113 0.00349 0.00058
O2 0.00061 -0.00452 0.00592
O3 -0.00276 0.00685 -0.00189
O4 0.00193 0.00186 -0.00127
O5 -0.00337 -0.00402 0.01330
O6 -0.00228 0.00526 0.00041
O7 -0.01062 -0.01122 0.03019
O8 0.00044 -0.00003 -0.00253
O9 -0.01085 0.01111 -0.01350
O10 0.00223 -0.01899 0.00438
O11 -0.00063 -0.00002 -0.00747
O12 -0.00185 -0.00240 -0.00673
O13 0.00275 0.00366 0.00478
O14 0.00541 -0.00859 0.01879
O15 0.00096 -0.00576 -0.00057
O16 0.00232 -0.00111 -0.00240
O17 -0.00310 -0.00395 -0.00761
O18 0.00178 0.00050 0.00432
O19 -0.00751 -0.00830 0.01845
O20 0.00142 0.00260 -0.00334
O21 0.00473 -0.00905 0.00758
O22 0.00014 0.00269 -0.00126
O23 -0.00236 0.00507 -0.00561
O24 0.00074 0.00289 -0.00431
Na1 0.00203 0.00425 0.00324
K1 -0.00336 -0.00586 -0.00254
K2 -0.00054 -0.00722 0.01453
Ca1 0.00455 -0.00931 -0.00688
Ca2 -0.00003 -0.00366 0.00588
Ca3 0.00018 -0.00066 0.00204
Ca4 0.00427 -0.00634 -0.00129
Ca5 0.01517 0.04388 -0.08140
Ca6 -0.00820 -0.00414 0.01074
Cu1 0.00072 -0.00017 0.00425
Ta1 0.00272 0.01955 -0.05188
Ta2 -0.00980 -0.01655 -0.00014
Ta3 0.02586 -0.00423 0.02887
Ta4 -0.00278 -0.00563 0.00204
Ta5 -0.00356 -0.00188 0.00380
Ta6 -0.00801 0.02275 0.01526
Tl1 -0.00047 0.00256 0.00124
Tl2 -0.00004 0.00465 0.00205

Ca5 moved by 0.00011 0.00739 -0.01305
O1 -0.00195 -0.00220 0.00133
O2 -0.00060 0.00308 -0.00580
O3 0.00141 -0.00395 0.00094
O4 0.00114 0.00126 0.00139
O5 0.00089 0.00351 -0.01155
O6 -0.00012 -0.00357 0.00038
O7 0.01375 0.01062 -0.02962
O8 0.00098 -0.00234 -0.00455
O9 0.00983 -0.01188 0.01175
O10 -0.00345 0.01606 -0.00528
O11 -0.00120 0.00236 0.00963
O12 -0.00062 0.00238 0.00357
O13 0.00018 -0.00169 -0.00399
O14 -0.00371 0.00834 -0.02261
O15 -0.00097 0.00048 0.00133
O16 -0.00113 -0.00196 0.00700
O17 0.00355 0.00168 0.00666
O18 -0.00032 0.00271 -0.00442
O19 0.01293 0.00852 -0.02113
O20 -0.00133 -0.00320 0.00228
O21 -0.00496 0.00933 -0.00678
O22 0.00293 -0.00354 0.00313
O23 0.00347 -0.00757 0.00745
O24 0.00201 -0.00029 0.00407
Na1 -0.00399 -0.00412 -0.00391
K1 0.00318 0.00447 0.00382
K2 -0.00078 0.00846 -0.01406
Ca1 -0.00478 0.00741 0.00749
Ca2 0.00039 0.00418 -0.00675
Ca3 -0.00031 -0.00127 -0.00548
Ca4 -0.00352 0.00640 0.00384
Ca5 -0.01617 -0.04104 0.08224
Ca6 0.00836 0.00661 -0.01067
Cu1 -0.00001 0.00213 0.00153
Ta1 -0.00658 -0.01879 0.05667
Ta2 0.01159 0.01636 0.00187
Ta3 -0.02479 0.01000 -0.03088
Ta4 -0.00476 0.00957 -0.00430
Ta5 -0.00189 0.00114 -0.00875
Ta6 0.01133 -0.02486 -0.01507
Tl1 0.00061 -0.00375 -0.00257
Tl2 -0.00065 -0.01101 -0.00018

Ca6 moved by 0.01500 -0.00001 0.00001
O1 -0.00195 -0.00005 0.00330
O2 -0.00057 -0.00023 -0.00048
O3 -0.00550 -0.00098 0.00288
O4 0.00556 0.00337 -0.00007
O5 -0.00252 -0.00024 0.00371
O6 -0.00200 0.00223 -0.00027
O7 0.00705 -0.00485 0.00792
O8 0.00252 -0.00251 -0.00463
O9 -0.00770 -0.00157 -0.00205
O10 -0.00075 -0.00207 -0.00018
O11 0.01716 0.01125 0.01316
O12 -0.00134 0.00003 -0.00169
O13 -0.00094 -0.00215 -0.00064
O14 -0.00848 -0.00374 0.00087
O15 -0.00285 -0.00086 0.00100
O16 -0.00137 -0.00314 0.00538
O17 0.00693 -0.00430 -0.00233
O18 0.00018 0.00114 0.00003
O19 0.00299 0.00011 -0.00143
O20 -0.00326 -0.00067 -0.00012
O21 -0.00063 0.00035 0.00070
O22 0.00733 -0.00138 0.00296
O23 -0.01110 0.00465 -0.00008
O24 0.01006 0.00637 -0.00111
Na1 -0.00139 0.00010 -0.00066
K1 -0.00559 -0.00147 -0.00037
K2 -0.00012 -0.00328 0.00617
Ca1 0.00730 -0.00277 -0.00058
Ca2 0.00359 0.00440 -0.00731
Ca3 -0.00001 0.00343 0.00704
Ca4 -0.00041 0.00019 0.00160
Ca5 -0.00027 0.00582 -0.00663
Ca6 -0.14868 -0.02121 -0.00729
Cu1 -0.00085 0.00065 0.00344
Ta1 0.00168 -0.00242 0.00601
Ta2 0.00353 0.00050 0.00167
Ta3 0.12415 0.00095 0.00271
Ta4 0.00708 0.02756 -0.01007
Ta5 -0.00275 -0.00721 -0.02079
Ta6 0.00483 -0.00171 -0.00188
Tl1 -0.00173 -0.00518 0.00003
Tl2 0.00075 0.00089 0.00007

Ca6 moved by -0.01500 0.00001 -0.00001
O1 0.00116 0.00134 -0.00140
O2 0.00062 -0.00116 0.00060
O3 0.00524 0.00440 -0.00334
O4 -0.00249 -0.00027 0.00018
O5 0.00017 -0.00017 -0.00196
O6 -0.00042 -0.00054 0.00105
O7 -0.00500 0.00429 -0.00704
O8 -0.00108 0.00018 -0.00242
O9 0.00521 0.00099 0.00093
O10 -0.00033 -0.00019 -0.00045
O11 -0.02165 -0.00996 -0.01204
O12 -0.00121 0.00001 -0.00149
O13 0.00392 0.00416 0.00151
O14 0.01088 0.00340 -0.00430
O15 0.00289 -0.00446 -0.00028
O16 0.00262 0.00012 -0.00085
O17 -0.00497 0.00131 0.00059
O18 0.00133 0.00205 -0.00014
O19 0.00173 0.00034 -0.00172
O20 0.00333 0.00004 -0.00096
O21 0.00109 0.00006 -0.00053
O22 -0.00415 0.00044 -0.00116
O23 0.01228 -0.00730 0.00196
O24 -0.00721 -0.00369 0.00105
Na1 -0.00057 -0.00003 0.00002
K1 0.00543 0.00003 0.00148
K2 -0.00112 0.00466 -0.00594
Ca1 -0.00756 0.00092 0.00115
Ca2 -0.00332 -0.00385 0.00641
Ca3 -0.00007 -0.00532 -0.01050
Ca4 0.00117 -0.00012 0.00100
Ca5 -0.00069 -0.00361 0.00705
Ca6 0.15105 0.02445 0.00858
Cu1 0.00160 0.00126 0.00233
Ta1 -0.00584 0.00311 -0.00122
Ta2 -0.00182 -0.00072 0.00012
Ta3 -0.12328 0.00471 -0.00432
Ta4 -0.01500 -0.02347 0.00762
Ta5 -0.00284 0.00657 0.01576
Ta6 -0.00154 -0.00069 0.00232
Tl1 0.00184 0.00402 -0.00135
Tl2 -0.00144 -0.00729 0.00174

Ca6 moved by -0.00001 0.01500 0.00001
O1 -0.00012 -0.00017 -0.00285
O2 0.00173 0.00351 0.00200
O3 -0.00816 0.01373 -0.00179
O4 0.00290 0.00035 -0.00334
O5 -0.00161 0.00078 0.00084
O6 -0.00065 -0.00091 -0.00156
O7 0.00788 0.01997 -0.01602
O8 0.00217 -0.01294 -0.00756
O9 -0.00028 0.01616 0.00517
O10 -0.00141 -0.00354 0.00039
O11 0.00441 0.02118 0.01236
O12 0.00052 -0.00224 -0.00017
O13 -0.00320 -0.00607 -0.00721
O14 0.00608 0.00415 -0.00311
O15 0.00099 -0.00509 0.00001
O16 -0.00202 -0.01007 0.00713
O17 -0.00487 0.00973 0.00313
O18 0.00303 -0.00355 0.00087
O19 0.00065 -0.00249 0.00662
O20 0.00090 0.00162 -0.00285
O21 0.00240 -0.00001 0.00479
O22 0.00125 0.00480 -0.00156
O23 -0.00429 0.00509 0.00203
O24 0.00236 0.03717 -0.02369
Na1 -0.00089 0.00148 -0.00130
K1 -0.00016 -0.00056 0.01086
K2 -0.00497 0.00105 -0.00692
Ca1 0.00043 -0.00095 0.00520
Ca2 0.00538 -0.00149 -0.01133
Ca3 0.00325 0.00059 0.00543
Ca4 0.00089 0.00298 0.00298
Ca5 0.00531 0.00067 -0.00622
Ca6 -0.02354 -0.13951 0.03708
Cu1 -0.00369 0.00667 0.00294
Ta1 -0.01907 0.00320 -0.01916
Ta2 -0.00094 0.00544 0.00497
Ta3 0.00481 -0.03729 -0.01611
Ta4 0.03179 0.04517 0.00962
Ta5 -0.00819 0.00015 0.01220
Ta6 0.00121 0.00145 -0.00523
Tl1 -0.00265 0.01742 0.00059
Tl2 0.00031 0.00235 0.00080

Ca6 moved by 0.00001 -0.01500 -0.00001
O1 -0.00066 0.00149 0.00468
O2 -0.00171 -0.00494 -0.00185
O3 0.00691 -0.01040 0.00087
O4 0.00011 0.00269 0.00353
O5 -0.00076 -0.00122 0.00100
O6 -0.00177 0.00264 0.00230
O7 -0.00548 -0.02148 0.01871
O8 -0.00082 0.01050 0.00044
O9 -0.00112 -0.01688 -0.00662
O10 0.00036 0.00128 -0.00104
O11 -0.00697 -0.01894 -0.01053
O12 -0.00301 0.00226 -0.00297
O13 0.00610 0.00803 0.00796
O14 -0.00378 -0.00468 -0.00009
O15 -0.00096 -0.00031 0.00072
O16 0.00320 0.00708 -0.00256
O17 0.00566 -0.01217 -0.00444
O18 -0.00157 0.00675 -0.00100
O19 0.00404 0.00293 -0.00975
O20 -0.00083 -0.00222 0.00167
O21 -0.00196 0.00042 -0.00457
O22 0.00191 -0.00572 0.00330
O23 0.00525 -0.00742 -0.00022
O24 0.00129 -0.03128 0.02159
Na1 -0.00109 -0.00140 0.00064
K1 -0.00004 -0.00091 -0.00961
K2 0.00363 0.00024 0.00715
Ca1 -0.00062 -0.00097 -0.00473
Ca2 -0.00499 0.00191 0.01044
Ca3 -0.00340 -0.00239 -0.00880
Ca4 -0.00014 -0.00291 -0.00029
Ca5 -0.00637 0.00166 0.00656
Ca6 0.02202 0.13896 -0.03623
Cu1 0.00436 -0.00465 0.00282
Ta1 0.01525 -0.00242 0.02392
Ta2 0.00267 -0.00572 -0.00304
Ta3 -0.00294 0.04286 0.01433
Ta4 -0.03850 -0.04082 -0.01179
Ta5 0.00276 -0.00059 -0.01700
Ta6 0.00211 -0.00379 0.00552
Tl1 0.00286 -0.01881 -0.00199
Tl2 -0.00103 -0.00865 0.00101

Ca6 moved by -0.00011 -0.00739 0.01305
O1 0.00134 -0.00122 -0.00289
O2 -0.00385 -0.00549 -0.00598
O3 0.00457 -0.00734 0.01419
O4 0.00067 -0.00306 0.00097
O5 0.00125 -0.00140 -0.00327
O6 -0.00137 -0.00010 -0.00110
O7 -0.00725 -0.03146 0.04002
O8 -0.00078 0.00415 0.00161
O9 0.00399 -0.00435 0.01442
O10 0.00074 0.00282 -0.00116
O11 0.00295 0.00081 0.01525
O12 -0.00376 0.00225 -0.00416
O13 0.00460 0.00469 0.00615
O14 -0.00494 -0.00153 0.00337
O15 0.00216 -0.00730 -0.00096
O16 0.00309 0.00475 -0.00103
O17 0.00114 -0.00345 0.00917
O18 -0.00241 0.01129 -0.00145
O19 0.00514 0.00590 -0.01364
O20 0.00063 -0.00104 -0.00353
O21 -0.00339 0.00154 -0.00729
O22 0.00805 -0.00861 -0.01185
O23 0.00426 -0.00508 0.00642
O24 0.00529 -0.02252 0.02954
Na1 -0.00116 -0.00052 0.00179
K1 -0.00030 0.00816 0.00763
K2 0.00696 -0.00532 0.01014
Ca1 -0.00047 0.00264 0.00146
Ca2 -0.00958 -0.00700 0.01477
Ca3 0.00368 0.00428 0.00112
Ca4 0.00035 -0.00245 0.00416
Ca5 -0.01054 -0.00400 0.01110
Ca6 0.00492 0.10190 -0.12493
Cu1 0.00338 -0.00325 0.00158
Ta1 0.02572 -0.01203 0.03709
Ta2 0.00213 -0.00608 0.00352
Ta3 -0.00595 0.00957 -0.03187
Ta4 -0.03058 -0.02002 -0.02749
Ta5 -0.01449 0.01572 0.00324
Ta6 0.00259 -0.00002 0.01162
Tl1 0.00173 -0.00982 -0.00704
Tl2 -0.00059 -0.00601 -0.00070

Ca6 moved by 0.00011 0.00739 -0.01305
O1 -0.00215 0.00256 0.00475
O2 0.00381 0.00398 0.00605
O3 -0.00603 0.01034 -0.01517
O4 0.00240 0.00613 -0.00088
O5 -0.00359 0.00093 0.00504
O6 -0.00105 0.00184 0.00186
O7 0.00986 0.02762 -0.03494
O8 0.00218 -0.00650 -0.00871
O9 -0.00528 0.00358 -0.01579
O10 -0.00177 -0.00502 0.00055
O11 -0.00495 0.00149 -0.01307
O12 0.00122 -0.00223 0.00094
O13 -0.00165 -0.00266 -0.00532
O14 0.00712 0.00096 -0.00645
O15 -0.00213 0.00191 0.00165
O16 -0.00185 -0.00772 0.00551
O17 -0.00073 0.00104 -0.01030
O18 0.00384 -0.00796 0.00136
O19 -0.00046 -0.00542 0.01043
O20 -0.00057 0.00046 0.00236
O21 0.00380 -0.00118 0.00743
O22 -0.00502 0.00793 0.01379
O23 -0.00325 0.00270 -0.00466
O24 -0.00176 0.02841 -0.03117
Na1 -0.00081 0.00062 -0.00241
K1 0.00009 -0.00944 -0.00644
K2 -0.00844 0.00673 -0.00998
Ca1 0.00027 -0.00452 -0.00104
Ca2 0.01015 0.00758 -0.01577
Ca3 -0.00382 -0.00614 -0.00438
Ca4 0.00039 0.00248 -0.00159
Ca5 0.00927 0.00620 -0.01060
Ca6 -0.00620 -0.09964 0.12185
Cu1 -0.00267 0.00521 0.00421
Ta1 -0.02901 0.01259 -0.03188
Ta2 -0.00037 0.00571 -0.00170
Ta3 0.00781 -0.00394 0.02992
Ta4 0.02312 0.02377 0.02548
Ta5 0.00913 -0.01646 -0.00784
Ta6 0.00074 -0.00228 -0.01110
Tl1 -0.00159 0.00865 0.00558
Tl2 -0.00011 -0.00029 0.00247

Cu1 moved by 0.01500 -0.00001 0.00001
O1 -0.00202 0.00082 -0.00051
O2 -0.00046 -0.00061 -0.00128
O3 -0.00443 0.00402 -0.00167
O4 0.00191 0.00215 0.00031
O5 -0.00183 0.00125 -0.00343
O6 -0.00025 0.00079 0.00041
O7 0.00073 0.00048 0.00015
O8 0.09035 -0.01238 0.09273
O9 -0.00019 -0.00104 -0.00115
O10 -0.00046 -0.00190 0.00140
O11 -0.00105 0.00188 0.00149
O12 0.06180 -0.01632 0.08055
O13 -0.00343 0.00030 -0.00093
O14 0.00121 -0.00016 -0.00234
O15 -0.00165 -0.00024 -0.00065
O16 -0.00317 -0.00591 0.00491
O17 0.00012 0.00057 -0.00074
O18 -0.00004 0.00095 0.00021
O19 0.00262 -0.00029 -0.00092
O20 -0.00045 -0.00023 -0.00027
O21 -0.00138 -0.00113 -0.00090
O22 0.00114 0.00066 0.00047
O23 -0.00414 -0.00082 0.00265
O24 -0.00447 -0.00323 -0.00319
Na1 -0.00200 0.00201 -0.00452
K1 -0.00091 -0.00191 0.00206
K2 -0.00244 0.00274 0.00115
Ca1 0.00114 -0.00104 0.00096
Ca2 0.00251 -0.00010 -0.00273
Ca3 -0.00057 -0.00220 -0.00136
Ca4 -0.00131 0.00256 0.00482
Ca5 -0.00095 0.00149 0.00080
Ca6 -0.00124 -0.00282 0.00128
Cu1 -0.20356 0.04286 -0.17294
Ta1 -0.00091 0.00064 0.00289
Ta2 0.00246 0.00046 -0.00154
Ta3 0.00287 0.00248 -0.00172
Ta4 0.04616 -0.00211 -0.00358
Ta5 -0.00084 -0.00286 -0.00086
Ta6 0.01953 -0.00454 0.01469
Tl1 0.00261 0.00614 -0.00261
Tl2 0.00693 -0.01340 -0.00408

Cu1 moved by -0.01500 0.00001 -0.00001
O1 0.00124 0.00049 0.00241
O2 0.00043 -0.00083 0.00131
O3 0.00305 -0.00118 0.00077
O4 0.00113 0.00091 -0.00017
O5 -0.00050 -0.00167 0.00519
O6 -0.00218 0.00092 0.00034
O7 0.00142 -0.00112 0.00082
O8 -0.08426 0.00932 -0.09309
O9 -0.00090 0.00026 -0.00046
O10 -0.00060 -0.00037 -0.00207
O11 -0.00084 0.00044 0.00056
O12 -0.06541 0.01756 -0.08846
O13 0.00665 0.00177 0.00180
O14 0.00113 -0.00031 -0.00092
O15 0.00169 -0.00507 0.00143
O16 0.00453 0.00295 -0.00050
O17 0.00033 -0.00286 -0.00024
O18 0.00152 0.00226 -0.00033
O19 0.00209 0.00075 -0.00229
O20 0.00051 -0.00040 -0.00086
O21 0.00180 0.00151 0.00105
O22 0.00199 -0.00157 0.00138
O23 0.00528 -0.00170 -0.00082
O24 0.00738 0.00547 0.00270
Na1 0.00000 -0.00193 0.00383
K1 0.00073 0.00054 -0.00085
K2 0.00115 -0.00137 -0.00089
Ca1 -0.00137 -0.00088 -0.00045
Ca2 -0.00216 0.00061 0.00190
Ca3 0.00045 0.00034 -0.00204
Ca4 0.00209 -0.00253 -0.00223
Ca5 -0.00011 0.00079 -0.00043
Ca6 0.00121 0.00524 -0.00108
Cu1 0.19998 -0.04155 0.17697
Ta1 -0.00288 0.00012 0.00202
Ta2 -0.00076 -0.00072 0.00345
Ta3 -0.00130 0.00325 0.00000
Ta4 -0.05350 0.00579 0.00150
Ta5 -0.00464 0.00223 -0.00405
Ta6 -0.01623 0.00218 -0.01436
Tl1 -0.00239 -0.00718 0.00127
Tl2 -0.00782 0.00750 0.00592

Cu1 moved by -0.00001 0.01500 0.00001
O1 -0.00032 0.00030 0.00073
O2 0.00138 0.00038 0.00216
O3 0.00024 0.00264 0.00179
O4 0.00088 0.00027 0.00029
O5 -0.00159 -0.00127 0.00378
O6 -0.00102 0.00111 0.00063
O7 0.00120 -0.00121 0.00163
O8 -0.02229 0.01890 -0.02128
O9 -0.00259 -0.00315 0.00055
O10 0.00030 -0.00057 -0.00189
O11 -0.00056 -0.00116 0.00017
O12 -0.00983 0.01935 -0.02232
O13 0.00489 0.00354 0.00360
O14 0.00062 -0.00125 0.00039
O15 0.00236 -0.00787 0.00123
O16 0.00457 0.00239 -0.00034
O17 0.00008 -0.00207 -0.00270
O18 0.00067 0.00168 0.00018
O19 0.00235 0.00100 -0.00244
O20 0.00002 -0.00126 -0.00124
O21 0.00172 0.00382 0.00209
O22 0.00214 -0.00219 0.00019
O23 0.00059 -0.00195 0.00101
O24 0.01382 0.01034 0.00492
Na1 0.00135 -0.00089 -0.00380
K1 -0.00064 -0.00049 -0.00081
K2 0.00125 0.00262 0.00534
Ca1 0.00028 -0.00100 -0.00196
Ca2 -0.00174 0.00028 0.00359
Ca3 0.00033 0.00074 -0.00167
Ca4 0.00132 0.00019 0.00402
Ca5 -0.00029 0.00155 -0.00089
Ca6 -0.00031 0.00687 -0.00155
Cu1 0.04276 -0.06409 0.04588
Ta1 -0.00278 -0.00044 -0.00019
Ta2 -0.00037 -0.00121 0.00087
Ta3 0.00240 0.00849 -0.00126
Ta4 -0.02254 -0.01667 -0.01464
Ta5 -0.00468 0.00450 -0.00075
Ta6 -0.00951 -0.00147 -0.01099
Tl1 0.00747 0.00681 -0.00123
Tl2 -0.01397 0.01245 0.00693

Cu1 moved by 0.00001 -0.01500 -0.00001
O1 -0.00047 0.00100 0.00123
O2 -0.00144 -0.00184 -0.00218
O3 -0.00163 0.00022 -0.00272
O4 0.00218 0.00282 -0.00014
O5 -0.00076 0.00087 -0.00207
O6 -0.00142 0.00061 0.00018
O7 0.00093 0.00054 -0.00074
O8 0.02381 -0.02061 0.01392
O9 0.00151 0.00234 -0.00218
O10 -0.00136 -0.00165 0.00123
O11 -0.00131 0.00345 0.00190
O12 0.00726 -0.01956 0.01888
O13 -0.00178 -0.00147 -0.00274
O14 0.00174 0.00075 -0.00369
O15 -0.00231 0.00256 -0.00044
O16 -0.00345 -0.00541 0.00491
O17 0.00034 -0.00026 0.00178
O18 0.00079 0.00158 -0.00031
O19 0.00238 -0.00055 -0.00079
O20 0.00003 0.00064 0.00016
O21 -0.00130 -0.00344 -0.00195
O22 0.00099 0.00129 0.00169
O23 0.00054 -0.00063 0.00083
O24 -0.01095 -0.00818 -0.00546
Na1 -0.00336 0.00092 0.00316
K1 0.00045 -0.00086 0.00203
K2 -0.00258 -0.00127 -0.00517
Ca1 -0.00050 -0.00087 0.00246
Ca2 0.00210 0.00023 -0.00445
Ca3 -0.00045 -0.00260 -0.00177
Ca4 -0.00054 -0.00022 -0.00149
Ca5 -0.00077 0.00073 0.00129
Ca6 0.00029 -0.00447 0.00176
Cu1 -0.04172 0.06538 -0.03961
Ta1 -0.00100 0.00119 0.00519
Ta2 0.00209 0.00085 0.00089
Ta3 -0.00084 -0.00271 -0.00048
Ta4 0.01460 0.02096 0.01274
Ta5 -0.00079 -0.00514 -0.00427
Ta6 0.01299 -0.00101 0.01156
Tl1 -0.00709 -0.00782 -0.00011
Tl2 0.01276 -0.01836 -0.00500

Cu1 moved by -0.00011 -0.00739 0.01305
O1 -0.00072 0.00116 -0.00091
O2 -0.00342 -0.00137 -0.00456
O3 -0.00158 0.00254 -0.00057
O4 0.00227 0.00284 0.00072
O5 -0.00111 0.00146 -0.00385
O6 -0.00010 0.00052 -0.00173
O7 0.00056 0.00007 -0.00130
O8 0.07855 -0.01689 0.10274
O9 0.00163 0.00307 -0.00105
O10 -0.00174 -0.00271 0.00147
O11 -0.00156 0.00235 0.00211
O12 0.06513 -0.03140 0.11816
O13 -0.00148 -0.00127 -0.00220
O14 0.00213 0.00052 -0.00397
O15 -0.00245 0.00254 -0.00017
O16 -0.00447 -0.00445 0.00791
O17 0.00045 -0.00039 0.00084
O18 0.00108 -0.00088 -0.00122
O19 0.00367 -0.00086 -0.00337
O20 0.00025 -0.00032 -0.00162
O21 -0.00175 -0.00274 -0.00282
O22 0.00123 0.00007 0.00020
O23 -0.00136 0.00053 0.00362
O24 0.00205 -0.00294 0.00396
Na1 -0.00731 -0.00330 0.00999
K1 0.00039 -0.00264 0.00327
K2 -0.00060 0.00459 0.00070
Ca1 -0.00048 -0.00265 0.00310
Ca2 0.00041 0.00171 -0.00153
Ca3 -0.00044 -0.00279 -0.00104
Ca4 0.00050 0.00320 0.00591
Ca5 -0.00064 0.00137 0.00233
Ca6 0.00063 -0.00147 -0.00039
Cu1 -0.17020 0.06847 -0.23831
Ta1 -0.00194 0.00278 0.00788
Ta2 0.00101 0.00435 0.00593
Ta3 -0.00103 -0.00151 -0.00255
Ta4 0.01647 -0.00307 -0.01797
Ta5 -0.00106 -0.00415 -0.00168
Ta6 0.02231 -0.00549 0.01959
Tl1 -0.00178 -0.00054 -0.00260
Tl2 0.00646 -0.01031 -0.00501

Cu1 moved by 0.00011 0.00739 -0.01305
O1 -0.00008 0.00014 0.00282
O2 0.00338 -0.00007 0.00456
O3 0.00022 0.00032 -0.00031
O4 0.00079 0.00025 -0.00061
O5 -0.00119 -0.00186 0.00561
O6 -0.00231 0.00118 0.00252
O7 0.00158 -0.00073 0.00223
O8 -0.07149 0.01501 -0.10605
O9 -0.00271 -0.00386 -0.00055
O10 0.00067 0.00048 -0.00210
O11 -0.00033 -0.00006 -0.00006
O12 -0.07506 0.03326 -0.13064
O13 0.00460 0.00334 0.00305
O14 0.00020 -0.00101 0.00068
O15 0.00248 -0.00783 0.00095
O16 0.00567 0.00148 -0.00336
O17 -0.00003 -0.00197 -0.00177
O18 0.00039 0.00411 0.00110
O19 0.00104 0.00133 0.00016
O20 -0.00019 -0.00032 0.00051
O21 0.00218 0.00312 0.00296
O22 0.00189 -0.00098 0.00166
O23 0.00248 -0.00306 -0.00176
O24 0.00092 0.00544 -0.00432
Na1 0.00555 0.00346 -0.01102
K1 -0.00058 0.00126 -0.00202
K2 -0.00070 -0.00324 -0.00043
Ca1 0.00025 0.00076 -0.00260
Ca2 -0.00007 -0.00119 0.00072
Ca3 0.00032 0.00094 -0.00237
Ca4 0.00027 -0.00314 -0.00329
Ca5 -0.00043 0.00090 -0.00195
Ca6 -0.00065 0.00394 0.00056
Cu1 0.17264 -0.06901 0.25014
Ta1 -0.00184 -0.00203 -0.00293
Ta2 0.00073 -0.00462 -0.00411
Ta3 0.00260 0.00730 0.00080
Ta4 -0.02441 0.00693 0.01566
Ta5 -0.00442 0.00352 -0.00329
Ta6 -0.01915 0.00307 -0.01925
Tl1 0.00194 -0.00062 0.00125
Tl2 -0.00722 0.00408 0.00688

Ta1 moved by 0.01500 -0.00001 0.00001
O1 0.00133 -0.00077 0.00090
O2 0.04984 0.02160 0.01754
O3 0.01100 -0.00366 0.00134
O4 0.00219 0.00316 -0.00202
O5 -0.01852 -0.00378 0.00631
O6 -0.00209 -0.00140 0.00058
O7 0.15271 -0.03225 0.10123
O8 0.00165 -0.00232 -0.00471
O9 -0.02192 -0.00783 -0.00303
O10 -0.01642 -0.00467 -0.00183
O11 -0.01483 0.00511 0.00751
O12 -0.00971 0.00176 -0.00570
O13 0.00193 0.00156 0.00052
O14 0.02915 -0.00973 0.00358
O15 0.00518 -0.01334 0.00139
O16 0.01000 -0.00443 -0.00550
O17 0.00956 -0.00050 0.00752
O18 0.04300 -0.02395 0.00146
O19 0.13163 0.02636 -0.08134
O20 0.00124 0.00119 -0.00171
O21 0.01233 -0.02343 -0.02354
O22 0.00532 -0.01040 0.00515
O23 0.00759 -0.01162 0.00568
O24 0.00598 0.00667 0.00667
Na1 0.00148 -0.01174 -0.01192
K1 0.00266 -0.01297 0.00043
K2 0.01136 0.00220 -0.00469
Ca1 0.00182 0.01312 0.00195
Ca2 -0.03270 0.00438 -0.00719
Ca3 0.00283 0.00017 -0.00364
Ca4 0.00042 0.02082 0.00616
Ca5 0.12232 -0.00479 0.00304
Ca6 0.00374 -0.01598 0.02184
Cu1 0.00135 0.00008 0.00234
Ta1 -0.51929 -0.01337 -0.02500
Ta2 0.01045 -0.01138 0.00051
Ta3 0.01460 0.05303 -0.05754
Ta4 -0.01448 0.00105 -0.00315
Ta5 -0.01345 0.00531 -0.00522
Ta6 0.00979 0.05756 0.03557
Tl1 -0.00451 0.01022 0.01079
Tl2 0.00343 -0.01107 -0.00223

Ta1 moved by -0.01500 0.00001 -0.00001
O1 -0.00210 0.00205 0.00102
O2 -0.05072 -0.02353 -0.01772
O3 -0.01231 0.00645 -0.00224
O4 0.00085 -0.00003 0.00214
O5 0.01630 0.00317 -0.00465
O6 -0.00036 0.00313 0.00018
O7 -0.16006 0.03443 -0.11097
O8 -0.00024 -0.00007 -0.00237
O9 0.02082 0.00688 0.00155
O10 0.01551 0.00270 0.00122
O11 0.01290 -0.00274 -0.00541
O12 0.00717 -0.00172 0.00249
O13 0.00105 0.00037 0.00027
O14 -0.02429 0.01016 -0.00993
O15 -0.00504 0.00789 -0.00063
O16 -0.00868 0.00134 0.00998
O17 -0.00907 -0.00177 -0.00845
O18 -0.04241 0.02739 -0.00157
O19 -0.13543 -0.02920 0.08667
O20 -0.00112 -0.00180 0.00063
O21 -0.01030 0.02327 0.02494
O22 -0.00222 0.00948 -0.00326
O23 -0.00649 0.00911 -0.00383
O24 -0.00318 -0.00400 -0.00688
Na1 -0.00338 0.01190 0.01140
K1 -0.00278 0.01168 0.00080
K2 -0.01261 -0.00087 0.00499
Ca1 -0.00219 -0.01487 -0.00140
Ca2 0.03287 -0.00378 0.00607
Ca3 -0.00292 -0.00201 0.00026
Ca4 0.00046 -0.02085 -0.00354
Ca5 -0.12360 0.00714 -0.00286
Ca6 -0.00374 0.01837 -0.02171
Cu1 -0.00063 0.00186 0.00344
Ta1 0.53181 0.01317 0.03483
Ta2 -0.00924 0.01119 0.00128
Ta3 -0.01299 -0.04691 0.05505
Ta4 0.00688 0.00284 0.00091
Ta5 0.00789 -0.00597 0.00022
Ta6 -0.00703 -0.05924 -0.03488
Tl1 0.00466 -0.01130 -0.01199
Tl2 -0.00411 0.00467 0.00398

Ta1 moved by -0.00001 0.01500 0.00001
O1 -0.00290 -0.02245 0.00696
O2 -0.01460 0.14085 0.02553
O3 -0.00299 -0.01183 0.01443
O4 0.00053 -0.00809 -0.00655
O5 -0.01169 0.00235 -0.00506
O6 0.01204 -0.02397 0.00381
O7 -0.03449 0.05183 -0.03219
O8 0.00222 -0.00760 -0.01086
O9 -0.00025 -0.00179 0.00486
O10 0.01200 0.00136 -0.00584
O11 -0.00433 0.00505 0.00862
O12 -0.01670 0.00666 -0.01849
O13 -0.00082 -0.01820 -0.01935
O14 0.00346 0.01683 0.00425
O15 -0.00127 -0.01670 -0.00679
O16 0.00210 0.00416 -0.01067
O17 0.00334 0.00058 0.01017
O18 0.01224 0.06441 0.00700
O19 0.03990 0.04773 -0.03450
O20 0.00235 -0.01319 0.01582
O21 -0.00013 0.05005 0.00623
O22 0.00367 -0.01139 0.01097
O23 0.00251 -0.00731 0.00955
O24 0.00144 -0.00010 0.00580
Na1 -0.01040 -0.00323 0.01145
K1 -0.01230 0.01753 -0.00226
K2 0.00113 0.00010 -0.00507
Ca1 0.02036 0.03513 -0.00848
Ca2 -0.00402 0.00597 -0.04598
Ca3 -0.00006 0.00506 -0.00613
Ca4 0.01979 0.02589 0.00338
Ca5 0.00267 -0.02575 0.00685
Ca6 -0.00279 0.00390 -0.01236
Cu1 0.00060 0.00015 0.00519
Ta1 -0.01662 -0.42702 0.01972
Ta2 -0.07458 0.09298 -0.00911
Ta3 0.00698 0.01128 -0.03308
Ta4 -0.00195 0.01940 0.00474
Ta5 -0.00528 0.02865 -0.01668
Ta6 0.06860 -0.03118 0.07790
Tl1 0.00272 -0.00219 0.01490
Tl2 -0.00256 -0.00592 0.01135

Ta1 moved by 0.00001 -0.01500 -0.00001
O1 0.00208 0.02383 -0.00517
O2 0.01654 -0.12862 -0.01772
O3 0.00155 0.01465 -0.01506
O4 0.00254 0.01122 0.00662
O5 0.00930 -0.00266 0.00682
O6 -0.01448 0.02566 -0.00308
O7 0.03673 -0.05318 0.03354
O8 -0.00078 0.00525 0.00392
O9 -0.00087 0.00115 -0.00653
O10 -0.01331 -0.00372 0.00527
O11 0.00245 -0.00274 -0.00668
O12 0.01418 -0.00669 0.01529
O13 0.00376 0.02026 0.02030
O14 -0.00176 -0.01757 -0.00659
O15 0.00130 0.01147 0.00753
O16 -0.00086 -0.00728 0.01530
O17 -0.00294 -0.00290 -0.01132
O18 -0.00875 -0.07440 -0.00854
O19 -0.03410 -0.04634 0.03094
O20 -0.00237 0.01271 -0.01707
O21 -0.00062 -0.04975 -0.00713
O22 -0.00054 0.01055 -0.00924
O23 -0.00149 0.00485 -0.00770
O24 0.00141 0.00277 -0.00603
Na1 0.00834 0.00328 -0.01195
K1 0.01185 -0.01867 0.00343
K2 -0.00238 0.00130 0.00532
Ca1 -0.02026 -0.03676 0.00894
Ca2 0.00426 -0.00532 0.04572
Ca3 -0.00006 -0.00695 0.00283
Ca4 -0.01947 -0.02619 -0.00079
Ca5 -0.00346 0.02807 -0.00671
Ca6 0.00272 -0.00174 0.01281
Cu1 0.00010 0.00178 0.00058
Ta1 0.00927 0.42773 -0.02243
Ta2 0.07728 -0.09427 0.01095
Ta3 -0.00533 -0.00593 0.03178
Ta4 -0.00566 -0.01545 -0.00726
Ta5 -0.00018 -0.02946 0.01208
Ta6 -0.06528 0.02916 -0.07717
Tl1 -0.00261 0.00119 -0.01619
Tl2 0.00188 -0.00031 -0.00957

Ta1 moved by -0.00011 -0.00739 0.01305
O1 0.00136 0.00872 -0.00042
O2 0.01075 -0.01618 0.05183
O3 0.00002 0.02837 -0.01198
O4 0.00212 0.00457 -0.00464
O5 -0.00250 -0.01226 0.01229
O6 -0.00603 0.00961 0.00124
O7 0.11643 -0.05731 0.14628
O8 0.00034 0.00050 0.00037
O9 0.00264 0.01476 -0.00312
O10 -0.00308 -0.00202 0.01180
O11 0.00472 -0.00336 -0.01505
O12 -0.00439 -0.00504 -0.01335
O13 0.00261 0.01098 0.01095
O14 -0.01437 -0.00178 0.02021
O15 0.00445 -0.01193 -0.00084
O16 0.00585 -0.00351 -0.01717
O17 -0.00525 -0.00529 -0.02743
O18 0.00073 -0.04475 0.03153
O19 -0.09157 -0.04507 0.12093
O20 -0.00173 0.01188 -0.00658
O21 -0.01424 -0.04470 -0.00262
O22 -0.00074 0.01564 -0.00794
O23 -0.00649 0.01854 -0.01954
O24 0.00176 0.00626 -0.01823
Na1 -0.00381 0.01430 0.00816
K1 0.00496 -0.01125 -0.00583
K2 -0.00508 -0.00556 0.01061
Ca1 -0.00623 -0.01840 -0.01261
Ca2 0.01101 -0.04589 0.07107
Ca3 0.00044 -0.00122 0.00684
Ca4 -0.00694 -0.01826 -0.01008
Ca5 -0.00531 0.02102 -0.05369
Ca6 0.00434 -0.01877 0.02992
Cu1 0.00059 -0.00094 0.00583
Ta1 -0.01017 0.23111 -0.45417
Ta2 0.03032 -0.04188 -0.00646
Ta3 -0.01183 -0.05102 0.07483
Ta4 -0.00240 -0.02264 0.01760
Ta5 -0.00224 -0.00983 0.01999
Ta6 0.00030 0.07098 0.02334
Tl1 0.00026 0.01930 0.01268
Tl2 -0.00168 0.01231 0.00348

Ta1 moved by 0.00011 0.00739 -0.01305
O1 -0.00218 -0.00734 0.00233
O2 -0.01093 0.01459 -0.05235
O3 -0.00152 -0.02584 0.01126
O4 0.00094 -0.00141 0.00482
O5 0.00019 0.01184 -0.01048
O6 0.00362 -0.00789 -0.00050
O7 -0.12430 0.05794 -0.15209
O8 0.00111 -0.00291 -0.00748
O9 -0.00374 -0.01554 0.00150
O10 0.00198 -0.00026 -0.01239
O11 -0.00659 0.00576 0.01707
O12 0.00198 0.00500 0.01032
O13 0.00032 -0.00912 -0.01022
O14 0.02086 0.00204 -0.02733
O15 -0.00441 0.00672 0.00166
O16 -0.00470 0.00033 0.02188
O17 0.00565 0.00305 0.02653
O18 0.00087 0.04640 -0.03250
O19 0.08751 0.04333 -0.11803
O20 0.00174 -0.01237 0.00552
O21 0.01589 0.04459 0.00432
O22 0.00385 -0.01639 0.00981
O23 0.00754 -0.02104 0.02134
O24 0.00103 -0.00372 0.01790
Na1 0.00182 -0.01407 -0.00883
K1 -0.00519 0.00990 0.00717
K2 0.00376 0.00691 -0.01034
Ca1 0.00601 0.01650 0.01336
Ca2 -0.01058 0.04537 -0.07043
Ca3 -0.00057 -0.00070 -0.01024
Ca4 0.00765 0.01832 0.01261
Ca5 0.00415 -0.01880 0.05417
Ca6 -0.00456 0.02125 -0.02994
Cu1 0.00010 0.00293 -0.00007
Ta1 0.02032 -0.22735 0.46248
Ta2 -0.02857 0.04160 0.00818
Ta3 0.01373 0.05668 -0.07687
Ta4 -0.00509 0.02690 -0.01990
Ta5 -0.00318 0.00891 -0.02500
Ta6 0.00258 -0.07296 -0.02362
Tl1 -0.00013 -0.02051 -0.01396
Tl2 0.00100 -0.01861 -0.00164

Ta2 moved by 0.01500 -0.00001 0.00001
O1 0.01222 -0.00649 0.03337
O2 0.00705 0.00753 0.00725
O3 0.00053 -0.00051 -0.00035
O4 -0.00899 -0.00154 0.00060
O5 0.00342 0.00537 -0.00531
O6 0.11825 -0.07422 0.01044
O7 -0.01243 0.00308 -0.00695
O8 -0.01061 -0.00068 -0.00134
O9 0.00242 0.00427 0.00351
O10 0.14685 0.10204 -0.02108
O11 0.00122 -0.00336 -0.00355
O12 -0.00034 0.00160 0.00014
O13 0.03967 0.01726 0.02139
O14 0.01215 0.00574 -0.00803
O15 0.01207 -0.00774 0.00734
O16 0.00208 -0.00015 0.00075
O17 0.00505 0.00490 0.00784
O18 0.03318 0.00729 0.00275
O19 -0.01636 0.00450 0.00560
O20 0.05197 0.00400 -0.02668
O21 0.01247 0.00495 0.00391
O22 -0.01943 0.00437 0.00155
O23 0.00168 -0.00154 0.00174
O24 0.00017 0.00270 0.00089
Na1 0.00048 -0.00002 -0.00072
K1 0.01199 -0.00485 0.00085
K2 0.00160 0.00562 0.00907
Ca1 -0.03357 -0.00793 -0.00206
Ca2 0.00214 -0.00540 -0.01732
Ca3 0.00540 -0.00797 0.03423
Ca4 0.12424 0.00458 0.00345
Ca5 0.00394 0.02693 0.00250
Ca6 0.00264 -0.00060 0.00055
Cu1 0.00193 -0.00026 0.00239
Ta1 0.00794 -0.07523 -0.00670
Ta2 -0.50476 -0.02264 0.01623
Ta3 -0.00926 0.00088 -0.00222
Ta4 0.00517 0.00847 0.01217
Ta5 0.00416 0.00030 -0.07323
Ta6 -0.01083 -0.00370 0.00032
Tl1 0.00238 0.00040 0.00584
Tl2 -0.00994 -0.00195 -0.02113

Ta2 moved by -0.01500 0.00001 -0.00001
O1 -0.01492 0.00618 -0.03123
O2 -0.00705 -0.00894 -0.00713
O3 -0.00197 0.00338 -0.00054
O4 0.01209 0.00466 -0.00051
O5 -0.00577 -0.00580 0.00711
O6 -0.11286 0.06786 -0.00796
O7 0.01461 -0.00374 0.00796
O8 0.01189 -0.00161 -0.00549
O9 -0.00350 -0.00509 -0.00510
O10 -0.13913 -0.09452 0.01754
O11 -0.00309 0.00572 0.00565
O12 -0.00218 -0.00156 -0.00337
O13 -0.03581 -0.01513 -0.02048
O14 -0.00991 -0.00620 0.00484
O15 -0.01217 0.00246 -0.00671
O16 -0.00090 -0.00288 0.00369
O17 -0.00473 -0.00729 -0.00891
O18 -0.03490 -0.00038 -0.00348
O19 0.02107 -0.00420 -0.00884
O20 -0.05099 -0.00451 0.02472
O21 -0.01210 -0.00462 -0.00384
O22 0.02243 -0.00521 0.00005
O23 -0.00064 -0.00098 0.00011
O24 0.00262 -0.00006 -0.00114
Na1 -0.00246 0.00010 0.00009
K1 -0.01225 0.00340 0.00035
K2 -0.00298 -0.00422 -0.00876
Ca1 0.03350 0.00636 0.00250
Ca2 -0.00163 0.00597 0.01669
Ca3 -0.00566 0.00599 -0.03742
Ca4 -0.12326 -0.00438 -0.00104
Ca5 -0.00503 -0.02461 -0.00220
Ca6 -0.00271 0.00300 -0.00034
Cu1 -0.00129 0.00220 0.00344
Ta1 -0.01169 0.07669 0.01147
Ta2 0.49265 0.01717 -0.01311
Ta3 0.01095 0.00489 0.00043
Ta4 -0.01221 -0.00441 -0.01421
Ta5 -0.00915 -0.00092 0.06908
Ta6 0.01419 0.00130 0.00019
Tl1 -0.00224 -0.00159 -0.00722
Tl2 0.00917 -0.00447 0.02314

Ta2 moved by -0.00001 0.01500 0.00001
O1 -0.01237 0.02211 0.03677
O2 -0.00652 -0.02817 -0.00726
O3 -0.00290 -0.00839 -0.00865
O4 0.00066 -0.00509 0.01169
O5 -0.00261 -0.01965 0.00504
O6 -0.06969 0.10708 -0.01063
O7 0.00627 -0.01097 0.01246
O8 -0.00558 0.00604 -0.00943
O9 -0.00134 -0.01230 -0.00642
O10 0.11380 0.14524 -0.02239
O11 -0.00224 0.00183 0.00543
O12 -0.00246 0.00075 -0.00216
O13 0.00729 0.05896 0.03047
O14 -0.00468 -0.02027 0.01688
O15 0.00453 -0.01998 0.01170
O16 0.00105 0.00161 -0.00838
O17 0.00508 0.00418 0.01131
O18 -0.02563 0.03336 -0.00647
O19 0.00590 -0.01122 -0.01271
O20 0.00912 0.05367 -0.01875
O21 -0.00108 -0.02495 -0.01738
O22 0.00059 0.01761 0.00682
O23 0.00354 -0.00576 -0.00501
O24 -0.00529 0.00008 -0.00734
Na1 -0.00120 0.00381 0.00066
K1 -0.00345 0.00976 0.00286
K2 0.00335 0.00032 0.01103
Ca1 0.00850 0.08512 0.01106
Ca2 -0.00763 -0.00221 0.02444
Ca3 -0.00393 -0.00035 -0.03808
Ca4 -0.00360 -0.05489 0.01127
Ca5 0.00396 0.03567 0.00079
Ca6 0.00060 0.00678 -0.00353
Cu1 0.00093 -0.00006 0.00749
Ta1 -0.01329 0.09415 0.00730
Ta2 -0.02428 -0.50507 0.03874
Ta3 0.00127 0.02118 -0.00876
Ta4 0.02443 0.01833 0.04237
Ta5 -0.00300 -0.01526 -0.07616
Ta6 0.00470 0.03096 0.00907
Tl1 -0.00063 -0.00353 -0.01488
Tl2 -0.00222 -0.01050 -0.03125

Ta2 moved by 0.00001 -0.01500 -0.00001
O1 0.01003 -0.02253 -0.03449
O2 0.00657 0.02679 0.00733
O3 0.00157 0.01132 0.00788
O4 0.00234 0.00805 -0.01156
O5 0.00025 0.01927 -0.00338
O6 0.07482 -0.11092 0.01270
O7 -0.00412 0.01039 -0.01145
O8 0.00699 -0.00845 0.00238
O9 0.00026 0.01155 0.00494
O10 -0.10558 -0.14145 0.01939
O11 0.00035 0.00051 -0.00327
O12 -0.00013 -0.00069 -0.00111
O13 -0.00459 -0.05697 -0.03196
O14 0.00702 0.01980 -0.02004
O15 -0.00444 0.01442 -0.01102
O16 0.00019 -0.00464 0.01274
O17 -0.00469 -0.00653 -0.01215
O18 0.02248 -0.02624 0.00541
O19 -0.00119 0.01170 0.00952
O20 -0.00884 -0.05363 0.01718
O21 0.00160 0.02500 0.01732
O22 0.00253 -0.01848 -0.00497
O23 -0.00247 0.00327 0.00693
O24 0.00805 0.00261 0.00710
Na1 -0.00077 -0.00372 -0.00127
K1 0.00324 -0.01115 -0.00165
K2 -0.00464 0.00097 -0.01071
Ca1 -0.00874 -0.08894 -0.01083
Ca2 0.00797 0.00252 -0.02510
Ca3 0.00384 -0.00134 0.03485
Ca4 0.00440 0.05484 -0.00864
Ca5 -0.00486 -0.03321 -0.00051
Ca6 -0.00063 -0.00439 0.00368
Cu1 -0.00024 0.00200 -0.00166
Ta1 0.00922 -0.09321 -0.00262
Ta2 0.01504 0.50291 -0.03272
Ta3 0.00031 -0.01551 0.00675
Ta4 -0.03188 -0.01435 -0.04465
Ta5 -0.00215 0.01525 0.07129
Ta6 -0.00142 -0.03313 -0.00827
Tl1 0.00076 0.00232 0.01356
Tl2 0.00151 0.00400 0.03311

Ta2 moved by -0.00011 -0.00739 0.01305
O1 0.01193 -0.00216 0.00986
O2 0.00398 0.01642 0.00575
O3 -0.00063 -0.00926 0.00355
O4 0.01507 0.02509 -0.01700
O5 0.00106 0.01431 -0.00188
O6 0.04892 -0.06748 0.04259
O7 -0.00030 0.00620 -0.00328
O8 -0.00974 -0.00457 0.00081
O9 -0.00074 0.00182 0.00069
O10 -0.08086 -0.09885 0.05196
O11 0.00097 0.00257 -0.01645
O12 -0.00477 0.00089 -0.01138
O13 -0.01029 -0.01736 0.04127
O14 0.00280 0.01234 -0.01153
O15 -0.00689 0.03101 -0.01246
O16 0.00236 0.00260 -0.01159
O17 -0.00191 -0.00578 -0.02799
O18 0.01282 -0.01471 0.02608
O19 0.00020 0.00470 0.01009
O20 0.00625 -0.00903 0.13655
O21 0.00204 0.00499 0.01212
O22 0.01037 -0.01173 -0.00393
O23 0.00329 -0.01515 -0.01001
O24 -0.00814 -0.01212 -0.01248
Na1 -0.00063 -0.00418 0.00095
K1 0.00227 -0.00708 -0.00471
K2 0.00527 0.01137 0.00204
Ca1 -0.00619 -0.03939 -0.02790
Ca2 -0.01633 0.03044 0.00414
Ca3 0.02338 -0.02477 0.03779
Ca4 0.00004 0.03553 -0.02858
Ca5 -0.00284 -0.02295 -0.00502
Ca6 0.00034 0.00197 0.00649
Cu1 -0.00213 0.00147 0.00565
Ta1 0.00325 -0.05409 -0.01214
Ta2 0.02558 0.27958 -0.40739
Ta3 -0.00075 0.00829 0.02320
Ta4 0.04055 0.05013 0.04576
Ta5 -0.06460 -0.05934 0.08433
Ta6 -0.00134 -0.03049 0.01220
Tl1 0.00219 -0.00806 0.01598
Tl2 -0.00585 -0.02320 0.04586

Ta2 moved by 0.00011 0.00739 -0.01305
O1 -0.01307 0.00295 -0.00748
O2 -0.00396 -0.01776 -0.00560
O3 -0.00075 0.01202 -0.00446
O4 -0.01194 -0.02191 0.01706
O5 -0.00340 -0.01465 0.00368
O6 -0.04927 0.06749 -0.04181
O7 0.00243 -0.00682 0.00417
O8 0.01109 0.00224 -0.00790
O9 -0.00037 -0.00268 -0.00235
O10 0.08509 0.10026 -0.05247
O11 -0.00282 -0.00034 0.01830
O12 0.00225 -0.00082 0.00820
O13 0.01226 0.01648 -0.04602
O14 -0.00043 -0.01273 0.00816
O15 0.00690 -0.03607 0.01316
O16 -0.00111 -0.00552 0.01598
O17 0.00235 0.00338 0.02680
O18 -0.01239 0.01876 -0.02572
O19 0.00450 -0.00414 -0.01321
O20 -0.00729 0.00964 -0.12472
O21 -0.00160 -0.00456 -0.01189
O22 -0.00714 0.01077 0.00584
O23 -0.00217 0.01250 0.01175
O24 0.01073 0.01460 0.01208
Na1 -0.00134 0.00421 -0.00159
K1 -0.00250 0.00570 0.00588
K2 -0.00652 -0.00993 -0.00182
Ca1 0.00605 0.03747 0.02801
Ca2 0.01649 -0.02964 -0.00493
Ca3 -0.02279 0.02239 -0.04055
Ca4 0.00057 -0.03537 0.03112
Ca5 0.00181 0.02507 0.00541
Ca6 -0.00036 0.00049 -0.00624
Cu1 0.00282 0.00046 0.00016
Ta1 -0.00702 0.05450 0.01715
Ta2 -0.02767 -0.27985 0.39987
Ta3 0.00231 -0.00235 -0.02464
Ta4 -0.04761 -0.04594 -0.04756
Ta5 0.05805 0.05805 -0.08832
Ta6 0.00461 0.02784 -0.01174
Tl1 -0.00208 0.00683 -0.01730
Tl2 0.00523 0.01698 -0.04446

Ta3 moved by 0.01500 -0.00001 0.00001
O1 0.00519 0.00231 -0.00928
O2 0.00061 -0.00096 0.00316
O3 0.01581 0.03107 -0.00978
O4 -0.01269 -0.00572 0.00024
O5 0.00404 0.00090 -0.01167
O6 0.00218 -0.00570 0.00235
O7 -0.01694 0.00360 -0.00358
O8 -0.00668 0.00191 -0.00126
O9 0.16067 0.06653 0.09356
O10 0.00063 0.00089 -0.00105
O11 0.15682 -0.07097 -0.08287
O12 -0.00052 0.00080 -0.00167
O13 0.01023 0.01192 0.00366
O14 0.04793 0.01733 -0.02496
O15 0.01040 -0.00968 -0.00237
O16 0.00567 0.00417 -0.00874
O17 0.01434 -0.01351 -0.02457
O18 0.00139 0.00165 0.00051
O19 0.00050 0.00185 -0.00326
O20 0.01125 0.00037 -0.00337
O21 0.00211 0.00080 -0.00115
O22 -0.01482 0.00428 -0.00483
O23 0.04826 -0.02978 0.01128
O24 -0.01457 -0.00062 -0.00663
Na1 0.00024 0.00039 0.00056
K1 0.01274 0.00277 0.00461
K2 0.00231 0.00839 -0.01034
Ca1 -0.03332 0.00454 0.00444
Ca2 0.00159 -0.00807 0.01039
Ca3 0.00412 -0.01299 -0.02828
Ca4 0.00310 -0.00018 0.00088
Ca5 -0.00057 -0.01664 0.01930
Ca6 0.12386 0.00522 -0.00455
Cu1 0.00242 0.00258 0.00175
Ta1 0.01211 0.00647 -0.00861
Ta2 -0.00920 0.00035 -0.00070
Ta3 -0.54695 0.04324 -0.01213
Ta4 -0.00085 -0.06154 0.03592
Ta5 0.00523 0.02282 0.06397
Ta6 -0.00915 -0.00193 0.00823
Tl1 0.00481 0.00690 -0.00450
Tl2 -0.00433 -0.01576 0.00536

Ta3 moved by -0.01500 0.00001 -0.00001
O1 -0.00603 -0.00101 0.01122
O2 -0.00065 -0.00042 -0.00306
O3 -0.01900 -0.02714 0.01018
O4 0.01584 0.00889 -0.00013
O5 -0.00640 -0.00131 0.01351
O6 -0.00460 0.00743 -0.00159
O7 0.01897 -0.00409 0.00431
O8 0.00808 -0.00427 -0.00578
O9 -0.15244 -0.06160 -0.08617
O10 -0.00168 -0.00319 0.00044
O11 -0.14897 0.06603 0.07691
O12 -0.00201 -0.00072 -0.00156
O13 -0.00736 -0.01000 -0.00280
O14 -0.04467 -0.01776 0.02182
O15 -0.01049 0.00446 0.00310
O16 -0.00457 -0.00720 0.01337
O17 -0.01567 0.01006 0.02213
O18 0.00003 0.00153 -0.00058
O19 0.00425 -0.00138 0.00003
O20 -0.01128 -0.00104 0.00240
O21 -0.00171 -0.00038 0.00135
O22 0.01800 -0.00518 0.00686
O23 -0.04638 0.02704 -0.00906
O24 0.01721 0.00303 0.00648
Na1 -0.00223 -0.00031 -0.00120
K1 -0.01303 -0.00412 -0.00334
K2 -0.00371 -0.00697 0.01053
Ca1 0.03333 -0.00660 -0.00413
Ca2 -0.00107 0.00871 -0.01130
Ca3 -0.00428 0.01106 0.02489
Ca4 -0.00237 0.00025 0.00170
Ca5 -0.00061 0.01887 -0.01883
Ca6 -0.12357 -0.00281 0.00468
Cu1 -0.00176 -0.00065 0.00406
Ta1 -0.01539 -0.00583 0.01341
Ta2 0.01100 -0.00056 0.00245
Ta3 0.53038 -0.03556 0.01062
Ta4 -0.00597 0.06590 -0.03882
Ta5 -0.01074 -0.02400 -0.06983
Ta6 0.01257 -0.00056 -0.00783
Tl1 -0.00471 -0.00821 0.00317
Tl2 0.00364 0.00961 -0.00358

Ta3 moved by -0.00001 0.01500 0.00001
O1 0.00321 -0.00269 -0.01411
O2 -0.00010 0.00932 0.00629
O3 0.00762 0.01435 -0.00025
O4 0.00071 -0.00384 -0.00265
O5 -0.00134 0.00321 -0.00323
O6 -0.00177 -0.00553 -0.00833
O7 -0.01030 0.00771 0.00122
O8 0.01840 -0.01968 -0.01423
O9 0.05775 0.07526 0.05338
O10 -0.00186 -0.00848 0.00301
O11 -0.07400 0.08601 0.05746
O12 -0.00064 -0.00867 0.00006
O13 -0.00782 -0.02519 -0.01945
O14 -0.00667 0.04792 -0.00199
O15 0.00212 -0.01544 -0.00438
O16 -0.00193 -0.02193 0.01888
O17 0.00405 0.01969 -0.00751
O18 0.00165 -0.01092 0.00297
O19 -0.00714 -0.00595 0.01439
O20 0.00129 0.00792 -0.00874
O21 0.00063 -0.00183 0.01479
O22 -0.00051 0.00747 -0.00854
O23 0.00883 0.11547 -0.07002
O24 0.02199 -0.00004 0.01098
Na1 -0.00112 0.00186 -0.00160
K1 0.00188 -0.00062 0.00805
K2 0.00691 -0.00207 -0.01106
Ca1 -0.00414 0.00415 0.04574
Ca2 -0.01361 -0.00751 -0.02710
Ca3 -0.00230 0.00606 0.02098
Ca4 0.00110 0.00523 0.00682
Ca5 -0.01346 -0.00588 -0.01213
Ca6 -0.00221 -0.03894 -0.01485
Cu1 -0.00005 0.00657 0.00100
Ta1 0.04820 0.00907 -0.05420
Ta2 -0.00112 0.01826 0.01748
Ta3 0.03963 -0.44606 -0.04411
Ta4 -0.07625 0.11365 0.01077
Ta5 0.00110 0.01089 0.04844
Ta6 0.00230 0.01287 -0.01362
Tl1 0.00296 0.01678 -0.00177
Tl2 -0.00408 0.03151 0.00116

Ta3 moved by 0.00001 -0.01500 -0.00001
O1 -0.00403 0.00399 0.01598
O2 0.00014 -0.01067 -0.00608
O3 -0.00946 -0.01085 -0.00038
O4 0.00238 0.00690 0.00280
O5 -0.00106 -0.00364 0.00516
O6 -0.00065 0.00725 0.00906
O7 0.01252 -0.00840 -0.00026
O8 -0.01691 0.01726 0.00709
O9 -0.05711 -0.07566 -0.05356
O10 0.00079 0.00619 -0.00370
O11 0.07627 -0.08472 -0.05807
O12 -0.00182 0.00864 -0.00313
O13 0.01072 0.02708 0.02015
O14 0.00812 -0.05202 0.00352
O15 -0.00210 0.01003 0.00513
O16 0.00313 0.01880 -0.01419
O17 -0.00397 -0.02156 0.00609
O18 -0.00017 0.01401 -0.00309
O19 0.01178 0.00634 -0.01742
O20 -0.00126 -0.00852 0.00763
O21 -0.00018 0.00225 -0.01448
O22 0.00366 -0.00834 0.01030
O23 -0.00916 -0.10747 0.06432
O24 -0.01909 0.00278 -0.01119
Na1 -0.00086 -0.00178 0.00092
K1 -0.00217 -0.00080 -0.00684
K2 -0.00817 0.00336 0.01124
Ca1 0.00408 -0.00625 -0.04491
Ca2 0.01382 0.00799 0.02599
Ca3 0.00219 -0.00780 -0.02422
Ca4 -0.00036 -0.00514 -0.00414
Ca5 0.01240 0.00827 0.01247
Ca6 0.00182 0.04122 0.01508
Cu1 0.00072 -0.00463 0.00478
Ta1 -0.05174 -0.00826 0.05881
Ta2 0.00287 -0.01841 -0.01551
Ta3 -0.03989 0.44356 0.04651
Ta4 0.06771 -0.10848 -0.01315
Ta5 -0.00660 -0.01145 -0.05350
Ta6 0.00102 -0.01517 0.01370
Tl1 -0.00288 -0.01796 0.00043
Tl2 0.00344 -0.03799 0.00065

Ta3 moved by -0.00011 -0.00739 0.01305
O1 0.00192 -0.00260 -0.00974
O2 0.00056 -0.00926 -0.01980
O3 0.00263 -0.03512 0.04033
O4 -0.00182 -0.00684 -0.00048
O5 0.00270 -0.00358 -0.01549
O6 -0.00152 -0.00272 -0.00438
O7 0.01299 0.00261 0.00474
O8 -0.01478 0.00490 0.00895
O9 0.05433 0.01384 0.07532
O10 0.00255 0.01188 -0.00260
O11 -0.04302 0.00859 0.06863
O12 -0.00416 0.00904 -0.00804
O13 0.00512 0.00859 0.01366
O14 0.00629 -0.05154 0.05376
O15 0.00417 -0.01468 -0.00452
O16 -0.00043 0.01213 -0.00645
O17 -0.00296 -0.01830 0.00555
O18 -0.00120 0.02603 -0.00690
O19 0.01605 0.01282 -0.02489
O20 -0.00049 -0.00445 -0.01993
O21 -0.00163 0.00540 -0.02223
O22 0.00084 -0.00244 -0.00647
O23 -0.02399 -0.06792 0.09983
O24 -0.01460 0.00526 0.00475
Na1 -0.00102 0.00073 0.00352
K1 0.00263 0.00460 0.00377
K2 -0.01325 -0.00772 0.01665
Ca1 -0.00626 0.03515 0.02692
Ca2 0.01954 -0.01108 0.03523
Ca3 -0.00255 0.00908 0.00903
Ca4 0.00016 -0.00414 0.00228
Ca5 0.02002 -0.01333 0.02608
Ca6 0.00293 0.00764 -0.03091
Cu1 -0.00024 -0.00215 0.00198
Ta1 -0.07608 -0.03246 0.09020
Ta2 0.00078 -0.01600 0.01278
Ta3 -0.02306 0.18020 -0.39391
Ta4 0.07211 -0.05008 -0.07383
Ta5 0.00227 0.02360 0.03085
Ta6 0.00016 -0.00176 0.03643
Tl1 -0.00177 -0.00394 -0.01000
Tl2 0.00404 -0.01999 -0.01064

Ta3 moved by 0.00011 0.00739 -0.01305
O1 -0.00270 0.00390 0.01164
O2 -0.00047 0.00779 0.01976
O3 -0.00282 0.03701 -0.04172
O4 0.00491 0.00988 0.00055
O5 -0.00504 0.00307 0.01721
O6 -0.00094 0.00446 0.00513
O7 -0.01059 -0.00327 -0.00367
O8 0.01621 -0.00731 -0.01596
O9 -0.05515 -0.01370 -0.07713
O10 -0.00362 -0.01403 0.00201
O11 0.04134 -0.00666 -0.06581
O12 0.00159 -0.00903 0.00478
O13 -0.00217 -0.00656 -0.01269
O14 -0.00637 0.04250 -0.04722
O15 -0.00414 0.00924 0.00517
O16 0.00164 -0.01509 0.01087
O17 0.00381 0.01644 -0.00606
O18 0.00267 -0.02272 0.00681
O19 -0.01131 -0.01240 0.02169
O20 0.00057 0.00399 0.01901
O21 0.00208 -0.00506 0.02229
O22 0.00231 0.00160 0.00822
O23 0.02336 0.07804 -0.10542
O24 0.01744 -0.00261 -0.00511
Na1 -0.00096 -0.00063 -0.00412
K1 -0.00290 -0.00596 -0.00260
K2 0.01221 0.00920 -0.01663
Ca1 0.00620 -0.03657 -0.02634
Ca2 -0.01950 0.01171 -0.03637
Ca3 0.00244 -0.01085 -0.01210
Ca4 0.00058 0.00416 0.00031
Ca5 -0.02061 0.01544 -0.02535
Ca6 -0.00327 -0.00536 0.03100
Cu1 0.00091 0.00406 0.00383
Ta1 0.07148 0.03279 -0.08452
Ta2 0.00099 0.01559 -0.01116
Ta3 0.02695 -0.17943 0.38849
Ta4 -0.07973 0.05449 0.07154
Ta5 -0.00781 -0.02422 -0.03547
Ta6 0.00315 -0.00044 -0.03573
Tl1 0.00189 0.00280 0.00859
Tl2 -0.00467 0.01374 0.01229

Ta4 moved by 0.01500 -0.00001 0.00001
O1 0.01097 0.00307 -0.00581
O2 0.00110 -0.00025 -0.00075
O3 0.04565 -0.01440 0.00561
O4 0.00286 0.00418 -0.00383
O5 -0.00260 0.00097 -0.00145
O6 -0.01638 0.00528 -0.00693
O7 0.00273 -0.00131 0.00680
O8 0.08900 -0.02858 -0.06355
O9 -0.01689 -0.00020 -0.00909
O10 -0.01320 -0.00937 0.00180
O11 -0.01216 0.00604 0.00370
O12 -0.01416 -0.00023 -0.00647
O13 0.02134 -0.01248 -0.01183
O14 0.00803 0.00647 -0.01157
O15 0.00097 -0.00165 -0.00072
O16 0.02921 0.00828 -0.01290
O17 0.01262 0.00902 -0.00027
O18 0.01110 -0.00788 -0.00190
O19 0.00513 0.00060 -0.00896
O20 0.00620 0.00237 -0.01008
O21 0.00115 -0.00080 0.00189
O22 0.00397 -0.00661 -0.00003
O23 0.03761 0.01943 -0.02589
O24 0.11502 0.06596 0.06782
Na1 -0.00103 -0.00435 0.00430
K1 0.00359 0.00519 -0.00947
K2 0.01309 0.00320 0.00205
Ca1 -0.00007 -0.01342 0.01597
Ca2 -0.03207 0.00474 0.00541
Ca3 0.00309 -0.00245 -0.00159
Ca4 0.00407 -0.00927 -0.01985
Ca5 0.00227 0.00173 0.00170
Ca6 0.01105 0.03612 -0.01074
Cu1 0.04995 -0.01756 0.01623
Ta1 -0.01261 0.00218 0.00498
Ta2 0.00948 0.02804 0.06753
Ta3 0.00313 -0.06936 0.04565
Ta4 -0.38460 -0.00456 -0.02231
Ta5 -0.01349 -0.00233 0.00079
Ta6 0.01267 0.00508 -0.00691
Tl1 -0.00445 -0.01594 0.00691
Tl2 0.00661 0.00506 -0.00620

Ta4 moved by -0.01500 0.00001 -0.00001
O1 -0.01180 -0.00178 0.00766
O2 -0.00103 -0.00119 0.00084
O3 -0.04803 0.01852 -0.00729
O4 0.00019 -0.00107 0.00394
O5 0.00021 -0.00144 0.00332
O6 0.01407 -0.00365 0.00768
O7 -0.00059 0.00067 -0.00583
O8 -0.09381 0.03086 0.06220
O9 0.01598 -0.00046 0.00754
O10 0.01222 0.00716 -0.00245
O11 0.01031 -0.00368 -0.00167
O12 0.01193 0.00016 0.00347
O13 -0.01604 0.01645 0.01532
O14 -0.00563 -0.00692 0.00825
O15 -0.00089 -0.00367 0.00142
O16 -0.02917 -0.01166 0.01813
O17 -0.01216 -0.01137 -0.00069
O18 -0.00967 0.01120 0.00183
O19 -0.00045 -0.00015 0.00575
O20 -0.00614 -0.00300 0.00904
O21 -0.00064 0.00120 -0.00175
O22 -0.00087 0.00574 0.00188
O23 -0.03392 -0.02439 0.02581
O24 -0.11892 -0.06939 -0.07513
Na1 -0.00087 0.00445 -0.00497
K1 -0.00376 -0.00663 0.01083
K2 -0.01438 -0.00187 -0.00187
Ca1 -0.00026 0.01148 -0.01534
Ca2 0.03241 -0.00409 -0.00614
Ca3 -0.00321 0.00059 -0.00181
Ca4 -0.00332 0.00946 0.02266
Ca5 -0.00331 0.00049 -0.00135
Ca6 -0.01104 -0.03416 0.01097
Cu1 -0.04967 0.01949 -0.01058
Ta1 0.00876 -0.00149 -0.00007
Ta2 -0.00787 -0.02825 -0.06583
Ta3 -0.00197 0.07472 -0.04724
Ta4 0.38801 0.01002 0.01993
Ta5 0.00801 0.00165 -0.00570
Ta6 -0.01006 -0.00748 0.00749
Tl1 0.00468 0.01473 -0.00831
Tl2 -0.00735 -0.01126 0.00808

Ta4 moved by -0.00001 0.01500 0.00001
O1 0.00343 0.00834 -0.01059
O2 0.00207 -0.00270 0.01822
O3 0.01258 0.09264 -0.04450
O4 -0.00081 -0.00800 0.00535
O5 -0.01248 -0.00617 0.02022
O6 -0.00540 0.01011 -0.01051
O7 0.00246 -0.01670 0.00668
O8 -0.02950 0.04254 0.02917
O9 0.01195 -0.00340 0.01450
O10 -0.00318 -0.00783 -0.00515
O11 0.01397 -0.02409 -0.01598
O12 -0.01195 0.00615 0.00366
O13 0.01939 0.02759 0.00114
O14 -0.00249 -0.02233 0.01604
O15 0.00152 -0.01777 0.00413
O16 -0.00726 0.05192 -0.01183
O17 -0.00682 -0.02980 -0.02210
O18 0.00452 -0.01345 -0.00629
O19 0.00222 0.00215 -0.00433
O20 0.00392 -0.00461 -0.01950
O21 0.00037 0.01047 0.00842
O22 0.00286 -0.00970 -0.00906
O23 -0.01910 0.02643 0.01842
O24 0.04277 0.06860 0.03116
Na1 -0.00557 -0.00185 -0.00581
K1 0.00602 -0.00559 -0.00878
K2 0.00148 -0.00168 0.00859
Ca1 -0.01625 -0.01590 -0.03047
Ca2 -0.00450 -0.00139 0.04513
Ca3 0.00114 0.00628 0.00547
Ca4 -0.00128 0.00542 0.02070
Ca5 -0.00019 0.00815 -0.00453
Ca6 0.02514 0.04382 -0.00053
Cu1 -0.00349 -0.01793 -0.01353
Ta1 -0.00277 0.01772 -0.01598
Ta2 0.00725 0.01607 0.06529
Ta3 -0.06233 0.11319 0.00129
Ta4 -0.01123 -0.44234 -0.03004
Ta5 -0.00723 0.02387 0.01706
Ta6 0.04917 0.01395 -0.07019
Tl1 -0.00628 0.03848 -0.00146
Tl2 0.00587 0.01930 0.00055

Ta4 moved by 0.00001 -0.01500 -0.00001
O1 -0.00424 -0.00707 0.01251
O2 -0.00208 0.00129 -0.01828
O3 -0.01376 -0.09859 0.05012
O4 0.00387 0.01112 -0.00521
O5 0.01026 0.00582 -0.01865
O6 0.00304 -0.00846 0.01138
O7 -0.00034 0.01619 -0.00586
O8 0.02880 -0.04428 -0.03512
O9 -0.01317 0.00261 -0.01615
O10 0.00213 0.00564 0.00451
O11 -0.01594 0.02654 0.01812
O12 0.00944 -0.00611 -0.00685
O13 -0.01501 -0.02535 0.00109
O14 0.00486 0.02206 -0.01953
O15 -0.00153 0.01261 -0.00342
O16 0.00930 -0.05090 0.01075
O17 0.00730 0.02768 0.02134
O18 -0.00309 0.01678 0.00617
O19 0.00252 -0.00168 0.00102
O20 -0.00384 0.00401 0.01847
O21 0.00005 -0.01016 -0.00839
O22 0.00025 0.00884 0.01097
O23 0.02207 -0.03016 -0.01786
O24 -0.04178 -0.06680 -0.03297
Na1 0.00360 0.00189 0.00518
K1 -0.00628 0.00428 0.01006
K2 -0.00273 0.00309 -0.00838
Ca1 0.01621 0.01412 0.03126
Ca2 0.00477 0.00217 -0.04629
Ca3 -0.00127 -0.00820 -0.00893
Ca4 0.00201 -0.00542 -0.01819
Ca5 -0.00086 -0.00593 0.00496
Ca6 -0.02591 -0.04215 0.00063
Cu1 0.00450 0.01967 0.01938
Ta1 -0.00104 -0.01714 0.02120
Ta2 -0.00556 -0.01655 -0.06366
Ta3 0.06498 -0.10896 -0.00304
Ta4 0.00299 0.45376 0.02743
Ta5 0.00180 -0.02472 -0.02214
Ta6 -0.04630 -0.01651 0.07109
Tl1 0.00636 -0.03940 0.00007
Tl2 -0.00646 -0.02560 0.00123

Ta4 moved by -0.00011 -0.00739 0.01305
O1 0.00005 -0.00370 -0.01679
O2 -0.00336 0.00579 -0.02339
O3 -0.02008 -0.05422 0.08205
O4 0.00349 0.01067 -0.00275
O5 0.01483 0.01124 -0.02322
O6 -0.00346 -0.00301 -0.00701
O7 0.00126 0.01194 -0.00409
O8 -0.01992 -0.00568 0.03886
O9 -0.00844 0.00554 0.00354
O10 -0.00554 -0.01122 0.00218
O11 -0.01306 0.01091 0.01524
O12 0.01812 0.00375 -0.00029
O13 0.01395 -0.01246 0.02728
O14 -0.00162 0.01346 -0.00816
O15 -0.00112 0.02081 -0.00667
O16 0.00857 -0.05139 0.07046
O17 0.00167 0.00565 0.01099
O18 0.00510 -0.00994 -0.00418
O19 0.00441 -0.00127 -0.01453
O20 0.00249 -0.00375 -0.01090
O21 0.00208 -0.00616 -0.02012
O22 0.00080 -0.00432 -0.00318
O23 0.00229 -0.03822 0.04247
O24 0.01910 -0.00351 0.05179
Na1 0.00659 -0.00532 0.00852
K1 -0.01171 -0.00630 0.01528
K2 0.00002 0.00554 0.00258
Ca1 0.02608 -0.01148 0.04420
Ca2 -0.00168 0.03663 0.03238
Ca3 -0.00066 -0.00507 -0.00036
Ca4 -0.00235 0.00927 0.00758
Ca5 -0.00108 0.00097 0.00754
Ca6 -0.02045 -0.01103 -0.02090
Cu1 -0.00011 -0.00153 -0.01257
Ta1 -0.00316 -0.00311 0.03317
Ta2 0.00909 0.02942 0.03662
Ta3 0.06478 -0.04110 -0.06885
Ta4 -0.01698 0.19781 -0.36194
Ta5 -0.00111 -0.01432 0.00927
Ta6 -0.07225 -0.04118 0.09693
Tl1 0.00653 -0.02043 -0.01542
Tl2 -0.00322 -0.00972 -0.01356

Ta4 moved by 0.00011 0.00739 -0.01305
O1 -0.00088 0.00487 0.01859
O2 0.00335 -0.00715 0.02354
O3 0.01912 0.04643 -0.07645
O4 -0.00042 -0.00762 0.00280
O5 -0.01718 -0.01160 0.02497
O6 0.00105 0.00467 0.00782
O7 0.00091 -0.01256 0.00512
O8 0.02147 0.00345 -0.04689
O9 0.00734 -0.00628 -0.00501
O10 0.00448 0.00900 -0.00273
O11 0.01117 -0.00848 -0.01326
O12 -0.02088 -0.00379 -0.00292
O13 -0.01057 0.01484 -0.02709
O14 0.00397 -0.01396 0.00499
O15 0.00112 -0.02614 0.00734
O16 -0.00535 0.05870 -0.07811
O17 -0.00122 -0.00797 -0.01202
O18 -0.00366 0.01324 0.00414
O19 0.00032 0.00178 0.01137
O20 -0.00242 0.00316 0.00976
O21 -0.00173 0.00655 0.02038
O22 0.00233 0.00344 0.00501
O23 -0.00248 0.03706 -0.04001
O24 -0.01526 0.00652 -0.05165
Na1 -0.00872 0.00545 -0.00926
K1 0.01127 0.00484 -0.01384
K2 -0.00127 -0.00418 -0.00230
Ca1 -0.02582 0.00939 -0.04314
Ca2 0.00192 -0.03669 -0.03351
Ca3 0.00055 0.00321 -0.00299
Ca4 0.00310 -0.00922 -0.00512
Ca5 0.00002 0.00124 -0.00724
Ca6 0.02024 0.01326 0.02090
Cu1 0.00114 0.00346 0.01858
Ta1 -0.00062 0.00368 -0.02848
Ta2 -0.00738 -0.02975 -0.03519
Ta3 -0.06307 0.04632 0.06700
Ta4 0.00620 -0.19460 0.36635
Ta5 -0.00440 0.01369 -0.01400
Ta6 0.07610 0.03921 -0.09716
Tl1 -0.00644 0.01925 0.01426
Tl2 0.00255 0.00333 0.01546

Ta5 moved by 0.01500 -0.00001 0.00001
O1 0.04734 0.00568 -0.02377
O2 0.01026 0.00428 0.00518
O3 0.00097 0.00258 0.00081
O4 0.16584 0.12529 -0.01640
O5 -0.01647 0.00386 0.00923
O6 -0.02258 0.00634 0.00048
O7 0.00221 0.00063 0.00316
O8 0.00266 -0.00603 -0.00723
O9 -0.00168 0.00014 0.00128
O10 -0.01066 -0.00456 0.00027
O11 -0.01569 0.00231 0.00433
O12 -0.01212 0.00499 -0.00867
O13 0.00712 0.00800 0.00928
O14 0.00226 -0.00051 -0.00173
O15 0.03371 0.00551 0.00352
O16 0.00947 0.00519 -0.00503
O17 0.04253 0.01555 0.02284
O18 0.01268 -0.00254 0.00675
O19 0.00525 0.00667 -0.00623
O20 0.00901 -0.01013 0.03436
O21 0.00608 0.00797 0.00640
O22 0.10805 -0.05948 0.01017
O23 0.00155 -0.00342 -0.00068
O24 0.00559 0.00958 0.00522
Na1 0.00039 0.01026 0.00101
K1 0.00262 0.00478 0.01111
K2 0.00967 -0.00353 0.00015
Ca1 0.00149 -0.00498 -0.01405
Ca2 -0.03146 -0.00570 -0.00022
Ca3 0.12145 0.00197 0.00251
Ca4 0.00552 -0.00534 0.03321
Ca5 0.00250 0.00120 -0.00073
Ca6 0.00010 -0.00423 -0.01654
Cu1 0.00226 -0.00098 0.00373
Ta1 -0.01259 -0.00223 0.00140
Ta2 0.00729 -0.00056 -0.07005
Ta3 0.00855 0.00667 0.00718
Ta4 -0.01458 -0.00264 -0.00188
Ta5 -0.50098 -0.04943 0.01958
Ta6 0.01146 -0.07617 -0.01209
Tl1 -0.00917 0.00689 -0.02606
Tl2 0.00204 -0.00385 0.00823

Ta5 moved by -0.01500 0.00001 -0.00001
O1 -0.04909 -0.00450 0.02654
O2 -0.01018 -0.00563 -0.00499
O3 -0.00230 0.00037 -0.00172
O4 -0.17289 -0.13360 0.01945
O5 0.01410 -0.00412 -0.00737
O6 0.02027 -0.00468 0.00052
O7 -0.00006 -0.00127 -0.00213
O8 -0.00125 0.00364 0.00013
O9 0.00055 -0.00096 -0.00291
O10 0.00954 0.00227 -0.00088
O11 0.01395 -0.00009 -0.00256
O12 0.00955 -0.00493 0.00543
O13 -0.00407 -0.00592 -0.00833
O14 0.00011 0.00006 -0.00145
O15 -0.03097 -0.01409 -0.00232
O16 -0.00817 -0.00820 0.00950
O17 -0.04317 -0.01816 -0.02430
O18 -0.01109 0.00573 -0.00676
O19 -0.00055 -0.00619 0.00303
O20 -0.00737 0.01080 -0.03561
O21 -0.00563 -0.00757 -0.00624
O22 -0.11229 0.06611 -0.00990
O23 -0.00042 0.00096 0.00251
O24 -0.00279 -0.00688 -0.00545
Na1 -0.00235 -0.01026 -0.00163
K1 -0.00274 -0.00618 -0.00995
K2 -0.01094 0.00497 0.00012
Ca1 -0.00184 0.00305 0.01437
Ca2 0.03164 0.00593 -0.00055
Ca3 -0.12176 -0.00405 -0.00579
Ca4 -0.00464 0.00552 -0.03080
Ca5 -0.00354 0.00105 0.00105
Ca6 0.00001 0.00668 0.01680
Cu1 -0.00154 0.00291 0.00204
Ta1 0.00876 0.00293 0.00338
Ta2 -0.00602 0.00028 0.07109
Ta3 -0.00747 -0.00109 -0.00895
Ta4 0.00692 0.00642 -0.00038
Ta5 0.51117 0.05621 -0.02567
Ta6 -0.00813 0.07293 0.01256
Tl1 0.00936 -0.00796 0.02451
Tl2 -0.00273 -0.00250 -0.00638

Ta5 moved by -0.00001 0.01500 0.00001
O1 0.00907 0.05034 -0.01534
O2 -0.00251 -0.02346 -0.01720
O3 0.00074 -0.00289 -0.00621
O4 0.12837 0.16696 -0.01679
O5 0.00316 -0.01198 -0.01275
O6 -0.00266 0.01884 0.00590
O7 0.00040 0.00267 -0.00055
O8 0.00225 -0.00472 -0.00017
O9 -0.00475 -0.00274 -0.00932
O10 -0.00250 -0.00886 0.01182
O11 -0.00348 0.01087 -0.00388
O12 0.00492 -0.01070 0.00675
O13 0.00670 0.00595 0.01154
O14 0.00098 0.00189 -0.01021
O15 -0.01543 0.01758 -0.00460
O16 -0.00442 -0.02243 0.01846
O17 0.00862 0.05627 0.03941
O18 0.00454 -0.01278 0.01250
O19 0.00024 -0.01516 0.00521
O20 -0.01473 0.01710 0.03908
O21 -0.00560 -0.02572 -0.00687
O22 -0.06762 0.10927 -0.01176
O23 0.00038 -0.01180 -0.00800
O24 0.00031 -0.01471 -0.01090
Na1 0.00188 0.01514 0.00072
K1 0.00498 -0.00103 0.01273
K2 -0.00417 0.01167 0.00305
Ca1 -0.00596 -0.00409 0.02056
Ca2 0.01012 0.08051 0.00536
Ca3 -0.00133 -0.05615 0.00822
Ca4 -0.00286 -0.00116 -0.03490
Ca5 -0.00155 0.00820 0.00243
Ca6 -0.00694 0.00153 0.01877
Cu1 -0.00219 0.00580 0.00119
Ta1 0.00380 0.02932 0.00803
Ta2 0.00132 -0.01568 -0.07510
Ta3 0.02418 0.01395 0.03317
Ta4 -0.00572 0.02625 -0.00338
Ta5 -0.04876 -0.49745 0.02243
Ta6 -0.01162 0.09487 0.01239
Tl1 -0.00125 0.00172 -0.03696
Tl2 -0.00094 -0.00319 -0.01480

Ta5 moved by 0.00001 -0.01500 -0.00001
O1 -0.01014 -0.04969 0.01783
O2 0.00244 0.02230 0.01749
O3 -0.00213 0.00580 0.00524
O4 -0.13601 -0.17081 0.01922
O5 -0.00550 0.01155 0.01453
O6 0.00024 -0.01713 -0.00513
O7 0.00178 -0.00333 0.00158
O8 -0.00084 0.00237 -0.00697
O9 0.00367 0.00190 0.00771
O10 0.00149 0.00673 -0.01248
O11 0.00158 -0.00848 0.00593
O12 -0.00744 0.01068 -0.00996
O13 -0.00373 -0.00393 -0.01083
O14 0.00133 -0.00235 0.00713
O15 0.01974 -0.02698 0.00608
O16 0.00562 0.01939 -0.01400
O17 -0.00813 -0.05882 -0.03863
O18 -0.00313 0.01620 -0.01256
O19 0.00447 0.01556 -0.00829
O20 0.01600 -0.01625 -0.04046
O21 0.00600 0.02606 0.00706
O22 0.06344 -0.10454 0.01235
O23 0.00065 0.00933 0.00972
O24 0.00248 0.01730 0.01055
Na1 -0.00394 -0.01520 -0.00134
K1 -0.00521 -0.00027 -0.01159
K2 0.00285 -0.01027 -0.00278
Ca1 0.00574 0.00237 -0.02017
Ca2 -0.00969 -0.07828 -0.00607
Ca3 0.00113 0.05440 -0.01161
Ca4 0.00359 0.00106 0.03735
Ca5 0.00047 -0.00596 -0.00212
Ca6 0.00688 0.00080 -0.01854
Cu1 0.00290 -0.00384 0.00460
Ta1 -0.00752 -0.02879 -0.00346
Ta2 0.00011 0.01482 0.07684
Ta3 -0.02266 -0.00845 -0.03490
Ta4 -0.00179 -0.02236 0.00130
Ta5 0.05633 0.50052 -0.03107
Ta6 0.01522 -0.09751 -0.01179
Tl1 0.00139 -0.00278 0.03565
Tl2 0.00026 -0.00311 0.01660

Ta5 moved by -0.00011 -0.00739 0.01305
O1 0.00663 -0.00642 0.11646
O2 0.00337 0.00351 0.01170
O3 -0.00073 -0.00971 -0.01077
O4 -0.09496 -0.11215 0.05026
O5 -0.00462 0.00403 0.01366
O6 0.00811 -0.01030 -0.00316
O7 -0.00118 0.00056 -0.01005
O8 -0.00121 0.00292 -0.01943
O9 -0.00926 -0.00961 -0.01622
O10 0.01318 0.02279 -0.01659
O11 -0.01007 -0.00492 0.00569
O12 -0.00264 0.00520 -0.00286
O13 -0.00274 -0.00463 -0.02949
O14 0.00258 0.00465 -0.01599
O15 0.00643 -0.01167 0.02487
O16 0.00164 0.01010 -0.00573
O17 -0.00761 -0.01183 0.06310
O18 -0.00551 0.03221 -0.01298
O19 0.00439 0.01187 -0.00611
O20 0.01341 -0.00044 0.00606
O21 0.00402 0.01670 0.00571
O22 0.04785 -0.06739 0.04759
O23 0.00032 -0.01242 0.00508
O24 -0.00007 0.00243 0.00575
Na1 -0.00230 -0.00933 -0.00356
K1 0.00671 0.00999 0.00308
K2 0.00162 -0.00612 -0.00543
Ca1 -0.01524 0.02617 0.00742
Ca2 -0.00519 -0.03781 -0.02375
Ca3 -0.00228 0.03401 -0.03166
Ca4 0.02250 -0.01984 0.03931
Ca5 0.00079 -0.00764 0.00232
Ca6 -0.01249 0.01376 0.00359
Cu1 0.00300 0.00017 0.00540
Ta1 -0.00696 -0.02635 0.01496
Ta2 -0.06092 -0.05652 0.08784
Ta3 0.04719 0.04155 0.04091
Ta4 0.00012 0.00690 0.02119
Ta5 0.04921 0.26909 -0.40600
Ta6 0.00700 -0.05525 -0.02006
Tl1 -0.00599 -0.02721 0.04089
Tl2 0.00188 -0.01104 0.01702

Ta5 moved by 0.00011 0.00739 -0.01305
O1 -0.00622 0.00663 -0.12690
O2 -0.00337 -0.00496 -0.01166
O3 -0.00066 0.01279 0.00996
O4 0.09270 0.11176 -0.05058
O5 0.00228 -0.00455 -0.01197
O6 -0.01064 0.01210 0.00386
O7 0.00334 -0.00126 0.01104
O8 0.00260 -0.00522 0.01257
O9 0.00828 0.00894 0.01481
O10 -0.01432 -0.02519 0.01603
O11 0.00820 0.00725 -0.00362
O12 0.00015 -0.00521 -0.00026
O13 0.00570 0.00672 0.03060
O14 -0.00028 -0.00520 0.01289
O15 -0.00560 0.00553 -0.02450
O16 -0.00046 -0.01320 0.01037
O17 0.00881 0.01263 -0.05752
O18 0.00700 -0.02923 0.01292
O19 0.00029 -0.01150 0.00292
O20 -0.01317 0.00015 -0.00758
O21 -0.00360 -0.01639 -0.00558
O22 -0.04679 0.06825 -0.04565
O23 0.00073 0.01010 -0.00325
O24 0.00287 0.00034 -0.00594
Na1 0.00032 0.00946 0.00289
K1 -0.00698 -0.01146 -0.00183
K2 -0.00291 0.00751 0.00573
Ca1 0.01523 -0.02835 -0.00702
Ca2 0.00550 0.03848 0.02327
Ca3 0.00230 -0.03600 0.02839
Ca4 -0.02240 0.02034 -0.03734
Ca5 -0.00186 0.01001 -0.00198
Ca6 0.01250 -0.01134 -0.00346
Cu1 -0.00226 0.00182 0.00036
Ta1 0.00323 0.02730 -0.01017
Ta2 0.06376 0.05693 -0.08703
Ta3 -0.04603 -0.03614 -0.04304
Ta4 -0.00764 -0.00331 -0.02377
Ta5 -0.05040 -0.27029 0.40886
Ta6 -0.00373 0.05324 0.02040
Tl1 0.00602 0.02579 -0.04198
Tl2 -0.00255 0.00475 -0.01525

Ta6 moved by 0.01500 -0.00001 0.00001
O1 0.00040 0.00342 -0.00072
O2 0.02064 -0.02904 -0.02561
O3 0.00426 -0.00669 0.00218
O4 -0.01240 -0.00064 -0.00035
O5 0.13875 0.03983 -0.09037
O6 0.00248 -0.00802 0.00361
O7 -0.00945 0.00039 -0.00419
O8 -0.01354 0.00538 0.00165
O9 0.00259 0.00062 0.00880
O10 0.00142 0.00343 -0.00328
O11 -0.00004 -0.00030 -0.00027
O12 0.14976 -0.04679 0.10579
O13 0.00967 0.00448 0.00989
O14 0.01235 -0.00500 -0.01125
O15 0.04050 -0.02771 0.00155
O16 0.02383 -0.01580 0.03019
O17 0.00102 -0.00125 0.00019
O18 0.00651 -0.00958 0.00120
O19 -0.01717 -0.00495 0.00310
O20 0.00207 -0.00122 -0.00094
O21 0.05070 0.02015 0.01572
O22 -0.00002 -0.00173 0.00091
O23 0.01007 -0.00800 0.00182
O24 -0.01427 -0.00568 -0.00034
Na1 0.05142 -0.00177 -0.00017
K1 0.01172 0.00020 -0.00276
K2 0.00293 -0.01373 0.00017
Ca1 -0.03079 0.00223 -0.00646
Ca2 0.00174 0.01609 0.00188
Ca3 0.00023 0.01940 0.00334
Ca4 0.00380 0.00147 0.00137
Ca5 0.00665 -0.02446 -0.02547
Ca6 0.00315 0.00075 0.00094
Cu1 0.01817 -0.01026 0.02060
Ta1 0.00676 0.06699 0.03891
Ta2 -0.01159 0.00292 -0.00087
Ta3 -0.01003 0.00344 -0.00233
Ta4 0.00762 0.04945 -0.05877
Ta5 0.00733 -0.01380 -0.00379
Ta6 -0.47642 -0.00414 -0.02345
Tl1 0.00548 -0.00681 -0.00589
Tl2 -0.00832 0.00673 0.01350

Ta6 moved by -0.01500 0.00001 -0.00001
O1 -0.00127 -0.00214 0.00259
O2 -0.02245 0.02824 0.02406
O3 -0.00566 0.00959 -0.00308
O4 0.01529 0.00348 0.00040
O5 -0.13349 -0.03702 0.08378
O6 -0.00488 0.00973 -0.00286
O7 0.01163 -0.00103 0.00521
O8 0.01512 -0.00782 -0.00872
O9 -0.00366 -0.00142 -0.01039
O10 -0.00247 -0.00573 0.00267
O11 -0.00183 0.00268 0.00234
O12 -0.14259 0.04329 -0.09865
O13 -0.00678 -0.00253 -0.00904
O14 -0.01013 0.00460 0.00809
O15 -0.03944 0.02195 -0.00087
O16 -0.02419 0.01212 -0.02373
O17 -0.00064 -0.00101 -0.00114
O18 -0.00514 0.01294 -0.00131
O19 0.02177 0.00557 -0.00614
O20 -0.00204 0.00061 -0.00019
O21 -0.04930 -0.01879 -0.01505
O22 0.00318 0.00081 0.00096
O23 -0.00906 0.00559 0.00000
O24 0.01711 0.00840 0.00001
Na1 -0.05347 0.00184 -0.00041
K1 -0.01197 -0.00151 0.00392
K2 -0.00431 0.01499 0.00010
Ca1 0.03071 -0.00413 0.00712
Ca2 -0.00124 -0.01579 -0.00275
Ca3 -0.00048 -0.02112 -0.00672
Ca4 -0.00308 -0.00143 0.00120
Ca5 -0.00784 0.02656 0.02555
Ca6 -0.00321 0.00165 -0.00075
Cu1 -0.01758 0.01224 -0.01462
Ta1 -0.01007 -0.06699 -0.03446
Ta2 0.01343 -0.00317 0.00270
Ta3 0.01168 0.00221 0.00054
Ta4 -0.01521 -0.04599 0.05728
Ta5 -0.01230 0.01309 -0.00109
Ta6 0.46358 0.00292 0.02069
Tl1 -0.00537 0.00566 0.00464
Tl2 0.00760 -0.01317 -0.01186

Ta6 moved by -0.00001 0.01500 0.00001
O1 0.00174 -0.01407 0.01791
O2 0.00472 0.05293 0.01197
O3 0.00111 -0.00480 0.00779
O4 0.01458 0.00125 -0.00688
O5 0.03486 0.05309 -0.02640
O6 0.00155 -0.01145 0.01053
O7 -0.01009 0.00556 -0.01440
O8 -0.00212 0.00172 0.00346
O9 -0.00049 0.00095 0.00400
O10 -0.00159 -0.01252 -0.00662
O11 0.00158 -0.00646 -0.00809
O12 -0.04134 0.05658 -0.03682
O13 0.00573 0.00355 0.01266
O14 0.00313 0.00640 -0.01512
O15 0.00647 0.07644 0.01090
O16 0.00549 0.01679 0.01020
O17 -0.00019 -0.01761 -0.01994
O18 -0.00090 -0.01265 -0.00692
O19 -0.00456 0.00268 -0.00843
O20 -0.00223 -0.02405 0.00609
O21 -0.01604 0.12053 0.01823
O22 0.01417 -0.02585 0.00452
O23 -0.00021 -0.01357 0.01284
O24 -0.00003 -0.00187 0.00600
Na1 0.00014 -0.01271 0.00318
K1 0.00133 -0.00086 -0.00497
K2 -0.01385 0.01923 -0.00357
Ca1 -0.00409 0.00692 -0.04442
Ca2 0.02314 0.03800 -0.01022
Ca3 0.02079 0.02651 0.00070
Ca4 0.00010 0.00622 -0.00388
Ca5 -0.01974 -0.01091 0.02042
Ca6 -0.00053 0.00383 0.00289
Cu1 -0.00310 0.00087 -0.00222
Ta1 0.05641 -0.02992 0.06838
Ta2 -0.00158 0.03200 -0.01463
Ta3 0.00015 0.01683 0.00641
Ta4 0.00248 0.01728 -0.03867
Ta5 -0.07768 0.09631 -0.01097
Ta6 -0.00020 -0.44462 0.01713
Tl1 -0.00256 -0.00795 0.00988
Tl2 0.00341 -0.01063 0.01709

Ta6 moved by 0.00001 -0.01500 -0.00001
O1 -0.00245 0.01521 -0.01589
O2 -0.00371 -0.05424 -0.01087
O3 -0.00247 0.00772 -0.00871
O4 -0.01131 0.00187 0.00691
O5 -0.03815 -0.05426 0.02855
O6 -0.00398 0.01310 -0.00964
O7 0.01225 -0.00611 0.01539
O8 0.00362 -0.00414 -0.01043
O9 -0.00062 -0.00173 -0.00562
O10 0.00050 0.01019 0.00607
O11 -0.00347 0.00879 0.01003
O12 0.03906 -0.05582 0.03346
O13 -0.00275 -0.00155 -0.01165
O14 -0.00083 -0.00679 0.01184
O15 -0.00862 -0.06838 -0.00792
O16 -0.00395 -0.01943 -0.00634
O17 0.00063 0.01528 0.01889
O18 0.00235 0.01581 0.00684
O19 0.00931 -0.00230 0.00528
O20 0.00231 0.02336 -0.00710
O21 0.01541 -0.13301 -0.02537
O22 -0.01104 0.02498 -0.00262
O23 0.00133 0.01105 -0.01118
O24 0.00282 0.00438 -0.00624
Na1 -0.00219 0.01274 -0.00375
K1 -0.00158 -0.00054 0.00619
K2 0.01284 -0.01814 0.00390
Ca1 0.00396 -0.00887 0.04432
Ca2 -0.02316 -0.03788 0.00945
Ca3 -0.02048 -0.02799 -0.00406
Ca4 0.00063 -0.00613 0.00637
Ca5 0.01882 0.01322 -0.02034
Ca6 0.00049 -0.00141 -0.00267
Cu1 0.00365 0.00131 0.00796
Ta1 -0.06030 0.03042 -0.06390
Ta2 0.00334 -0.03210 0.01612
Ta3 0.00148 -0.01119 -0.00798
Ta4 -0.01011 -0.01307 0.03614
Ta5 0.07136 -0.09597 0.00610
Ta6 0.00633 0.44096 -0.01088
Tl1 0.00267 0.00663 -0.01120
Tl2 -0.00405 0.00404 -0.01542

Ta6 moved by -0.00011 -0.00739 0.01305
O1 -0.00177 0.01306 -0.00370
O2 -0.01051 -0.05187 -0.00502
O3 -0.00584 0.02246 -0.02224
O4 -0.00149 0.00134 0.01384
O5 -0.09117 -0.05063 0.10813
O6 -0.00396 0.01817 -0.00702
O7 -0.00207 -0.00626 -0.01542
O8 0.00304 -0.00100 -0.01842
O9 -0.00429 0.00022 -0.02130
O10 -0.00080 -0.00270 -0.00793
O11 -0.00115 0.00030 0.00355
O12 0.12026 -0.06532 0.13840
O13 -0.00595 -0.00337 -0.02910
O14 0.00702 -0.00469 -0.02342
O15 0.00136 -0.04568 0.03162
O16 -0.01814 -0.00093 0.01235
O17 -0.00087 0.00497 0.00773
O18 0.00631 -0.01134 -0.00185
O19 -0.00042 -0.01569 0.01020
O20 0.00132 0.00711 -0.00099
O21 0.00810 -0.01301 0.05352
O22 -0.00252 0.00742 0.00255
O23 -0.00350 0.02692 -0.01004
O24 0.00637 0.02108 -0.00207
Na1 -0.00351 0.00880 -0.02445
K1 -0.00432 -0.00910 0.01052
K2 0.00617 -0.01227 -0.00692
Ca1 0.01010 -0.04705 0.06532
Ca2 -0.00728 -0.01804 -0.01570
Ca3 -0.00749 -0.01847 -0.01502
Ca4 0.00091 0.00015 0.01139
Ca5 -0.00632 0.03663 0.02208
Ca6 -0.00162 -0.00480 0.00742
Cu1 0.01460 -0.00861 0.01932
Ta1 0.00010 0.08202 0.03174
Ta2 0.00222 -0.00832 0.02479
Ta3 0.00818 -0.01611 0.02500
Ta4 -0.01344 -0.06756 0.08024
Ta5 0.02325 -0.03713 -0.01255
Ta6 -0.01911 0.22856 -0.46155
Tl1 -0.00105 0.01881 0.00255
Tl2 -0.00075 0.02194 0.02247

Ta6 moved by 0.00011 0.00739 -0.01305
O1 0.00101 -0.01185 0.00552
O2 0.00888 0.05105 0.00284
O3 0.00447 -0.01950 0.02138
O4 0.00454 0.00174 -0.01376
O5 0.09781 0.05281 -0.11342
O6 0.00153 -0.01655 0.00776
O7 0.00415 0.00564 0.01624
O8 -0.00155 -0.00143 0.01143
O9 0.00319 -0.00095 0.01979
O10 -0.00027 0.00038 0.00723
O11 -0.00076 0.00209 -0.00145
O12 -0.11282 0.06344 -0.13501
O13 0.00889 0.00529 0.02986
O14 -0.00464 0.00431 0.02003
O15 -0.00129 0.04122 -0.03003
O16 0.01551 -0.00323 -0.00388
O17 0.00129 -0.00715 -0.00862
O18 -0.00487 0.01449 0.00167
O19 0.00511 0.01616 -0.01336
O20 -0.00125 -0.00779 -0.00013
O21 -0.00742 0.01393 -0.05242
O22 0.00562 -0.00831 -0.00067
O23 0.00461 -0.02917 0.01175
O24 -0.00354 -0.01842 0.00182
Na1 0.00161 -0.00870 0.02378
K1 0.00411 0.00776 -0.00932
K2 -0.00741 0.01356 0.00706
Ca1 -0.01031 0.04616 -0.06616
Ca2 0.00762 0.01844 0.01461
Ca3 0.00738 0.01658 0.01170
Ca4 -0.00015 -0.00006 -0.00880
Ca5 0.00531 -0.03458 -0.02168
Ca6 0.00159 0.00714 -0.00722
Cu1 -0.01370 0.01061 -0.01337
Ta1 -0.00355 -0.08163 -0.02643
Ta2 -0.00051 0.00824 -0.02288
Ta3 -0.00658 0.02151 -0.02675
Ta4 0.00561 0.07117 -0.08189
Ta5 -0.02861 0.03639 0.00775
Ta6 0.00810 -0.23272 0.45960
Tl1 0.00116 -0.01994 -0.00391
Tl2 0.00008 -0.02815 -0.02066

Tl1 moved by 0.01500 -0.00001 0.00001
O1 0.00006 0.00061 0.00075
O2 0.00026 -0.00069 0.00007
O3 -0.00052 0.00158 -0.00065
O4 0.00734 0.00503 0.00070
O5 -0.00220 -0.00016 0.00110
O6 -0.00193 0.00098 0.00015
O7 0.00377 -0.00148 0.00082
O8 0.00213 -0.00084 -0.00561
O9 -0.00152 -0.00077 -0.00090
O10 -0.00251 -0.00141 -0.00003
O11 -0.00397 0.00263 0.00179
O12 -0.00369 -0.00009 -0.00274
O13 0.00081 0.00151 -0.00033
O14 0.00072 -0.00133 -0.00240
O15 -0.00056 -0.00290 0.00274
O16 0.00206 -0.00192 0.00017
O17 0.00159 -0.00028 0.00167
O18 0.00151 0.00099 0.00023
O19 0.00298 0.00012 -0.00154
O20 0.00023 0.00017 -0.00047
O21 0.00011 0.00011 0.00035
O22 0.00245 0.00028 0.00129
O23 0.00026 -0.00144 0.00059
O24 0.00275 0.00167 -0.00059
Na1 -0.00198 0.00166 0.00156
K1 -0.00006 -0.00054 0.00073
K2 -0.00060 0.00075 0.00025
Ca1 0.00000 -0.00080 0.00015
Ca2 -0.00003 0.00006 -0.00079
Ca3 0.00312 -0.00239 0.00058
Ca4 -0.00068 0.00080 -0.00179
Ca5 0.00101 0.00050 -0.00079
Ca6 -0.00178 -0.00159 0.00043
Cu1 0.00282 0.00815 0.00488
Ta1 -0.00654 0.00303 0.00411
Ta2 0.00317 -0.00085 0.00304
Ta3 0.00555 0.00581 -0.00129
Ta4 -0.00839 -0.00441 0.00267
Ta5 -0.01211 -0.00172 -0.01011
Ta6 0.00707 -0.00383 -0.00251
Tl1 -0.03325 -0.00092 -0.00022
Tl2 0.03052 -0.00603 0.00196

Tl1 moved by -0.01500 0.00001 -0.00001
O1 -0.00084 0.00070 0.00112
O2 -0.00022 -0.00073 0.00004
O3 -0.00084 0.00134 -0.00026
O4 -0.00422 -0.00192 -0.00057
O5 -0.00016 -0.00027 0.00069
O6 -0.00050 0.00074 0.00061
O7 -0.00157 0.00086 0.00021
O8 -0.00068 -0.00149 -0.00145
O9 0.00041 -0.00004 -0.00070
O10 0.00144 -0.00083 -0.00064
O11 0.00207 -0.00031 0.00026
O12 0.00115 0.00015 -0.00045
O13 0.00218 0.00051 0.00115
O14 0.00164 0.00084 -0.00087
O15 0.00063 -0.00244 -0.00198
O16 -0.00076 -0.00118 0.00427
O17 -0.00110 -0.00196 -0.00262
O18 -0.00002 0.00221 -0.00035
O19 0.00174 0.00034 -0.00166
O20 -0.00015 -0.00079 -0.00065
O21 0.00033 0.00030 -0.00019
O22 0.00066 -0.00115 0.00055
O23 0.00082 -0.00105 0.00127
O24 0.00006 0.00098 0.00036
Na1 0.00004 -0.00156 -0.00218
K1 -0.00013 -0.00083 0.00049
K2 -0.00072 0.00062 0.00000
Ca1 -0.00022 -0.00109 0.00034
Ca2 0.00039 0.00045 -0.00005
Ca3 -0.00321 0.00055 -0.00401
Ca4 0.00147 -0.00074 0.00436
Ca5 -0.00204 0.00179 0.00116
Ca6 0.00179 0.00394 -0.00023
Cu1 -0.00217 -0.00640 0.00088
Ta1 0.00263 -0.00231 0.00071
Ta2 -0.00146 0.00055 -0.00114
Ta3 -0.00397 -0.00003 -0.00047
Ta4 0.00073 0.00829 -0.00497
Ta5 0.00645 0.00098 0.00528
Ta6 -0.00378 0.00137 0.00290
Tl1 0.03263 0.00004 -0.00118
Tl2 -0.03051 -0.00043 -0.00004

Tl1 moved by -0.00001 0.01500 0.00001
O1 -0.00154 -0.00026 0.00709
O2 -0.00186 -0.00275 -0.00391
O3 0.00088 -0.00737 0.00088
O4 0.00105 0.00538 -0.00046
O5 0.00142 0.00080 -0.00299
O6 -0.00153 0.00072 0.00316
O7 -0.00394 0.00198 -0.00733
O8 0.00333 0.00045 -0.00731
O9 -0.00198 -0.00463 -0.00277
O10 -0.00094 0.00072 0.00052
O11 0.00177 -0.00089 0.00035
O12 -0.00293 0.00147 -0.00463
O13 0.00508 0.00200 0.00724
O14 -0.00230 -0.00135 -0.00379
O15 -0.00271 0.00466 0.00063
O16 0.00609 -0.00408 -0.00281
O17 -0.00476 -0.00569 0.00479
O18 -0.00042 0.00749 0.00037
O19 0.00323 0.00140 -0.00621
O20 -0.00186 -0.00163 0.00393
O21 -0.00073 -0.00139 -0.00479
O22 0.00321 -0.00267 0.00468
O23 0.00334 -0.01154 0.00096
O24 0.00042 -0.00646 -0.00290
Na1 0.00061 0.00034 0.00550
K1 -0.00022 0.00110 -0.00054
K2 -0.00074 0.00211 0.00082
Ca1 0.00006 0.00073 -0.00028
Ca2 0.00050 0.00512 0.00051
Ca3 -0.00284 -0.00116 -0.00521
Ca4 0.00158 -0.00160 -0.00969
Ca5 -0.00354 0.00076 0.00358
Ca6 -0.00468 0.01946 -0.00029
Cu1 0.00683 0.00814 0.00707
Ta1 0.00889 -0.00138 0.02452
Ta2 0.00187 -0.00301 -0.00926
Ta3 0.00844 0.02024 0.00519
Ta4 -0.01895 0.04056 -0.00202
Ta5 0.00458 0.00171 -0.03169
Ta6 -0.00454 -0.00841 0.01827
Tl1 -0.00031 -0.04640 0.00890
Tl2 0.00009 -0.01467 -0.00002

Tl1 moved by 0.00001 -0.01500 -0.00001
O1 0.00075 0.00157 -0.00525
O2 0.00188 0.00130 0.00401
O3 -0.00228 0.01029 -0.00183
O4 0.00214 -0.00206 0.00024
O5 -0.00380 -0.00125 0.00476
O6 -0.00089 0.00098 -0.00242
O7 0.00603 -0.00230 0.00847
O8 -0.00197 -0.00332 0.00052
O9 0.00089 0.00383 0.00113
O10 -0.00015 -0.00301 -0.00109
O11 -0.00369 0.00331 0.00174
O12 0.00036 -0.00147 0.00141
O13 -0.00219 -0.00010 -0.00648
O14 0.00460 0.00094 0.00051
O15 0.00277 -0.01002 0.00006
O16 -0.00483 0.00079 0.00729
O17 0.00526 0.00366 -0.00567
O18 0.00190 -0.00426 -0.00043
O19 0.00149 -0.00092 0.00300
O20 0.00194 0.00103 -0.00502
O21 0.00115 0.00179 0.00495
O22 -0.00009 0.00186 -0.00280
O23 -0.00230 0.00908 0.00091
O24 0.00240 0.00910 0.00271
Na1 -0.00260 -0.00021 -0.00616
K1 0.00003 -0.00247 0.00181
K2 -0.00059 -0.00074 -0.00058
Ca1 -0.00027 -0.00261 0.00082
Ca2 -0.00014 -0.00463 -0.00141
Ca3 0.00277 -0.00077 0.00184
Ca4 -0.00084 0.00173 0.01236
Ca5 0.00247 0.00147 -0.00323
Ca6 0.00450 -0.01677 0.00050
Cu1 -0.00649 -0.00649 -0.00142
Ta1 -0.01263 0.00199 -0.01953
Ta2 -0.00013 0.00285 0.01114
Ta3 -0.00666 -0.01451 -0.00688
Ta4 0.01167 -0.03731 -0.00024
Ta5 -0.01030 -0.00280 0.02649
Ta6 0.00798 0.00618 -0.01791
Tl1 0.00065 0.04584 -0.01009
Tl2 -0.00084 0.00843 0.00179

Tl1 moved by -0.00011 -0.00739 0.01305
O1 0.00217 0.00386 -0.00960
O2 -0.00043 -0.00502 -0.00309
O3 -0.00220 0.00564 -0.00015
O4 0.01196 0.00966 0.00677
O5 -0.00219 -0.00301 -0.00001
O6 -0.00267 0.00381 -0.00434
O7 0.00048 -0.00359 0.00067
O8 -0.00323 0.00245 0.00255
O9 0.00154 0.00144 0.00181
O10 0.00191 0.00018 -0.00181
O11 -0.00316 0.00336 0.00455
O12 0.00031 -0.00129 0.00161
O13 -0.00154 0.00297 -0.00237
O14 -0.00022 -0.00314 0.00224
O15 0.00706 -0.00965 -0.00227
O16 -0.00083 -0.00644 0.01010
O17 0.00557 0.00531 0.00491
O18 -0.00364 0.00130 -0.00635
O19 0.00324 -0.00070 -0.00390
O20 0.00327 0.00488 -0.00822
O21 -0.00104 -0.00216 -0.00197
O22 -0.00114 0.00811 -0.00456
O23 -0.00072 0.00415 0.00255
O24 0.00074 0.00607 0.00347
Na1 0.00033 0.00612 0.00277
K1 0.00000 -0.00095 0.00342
K2 -0.00065 -0.00045 0.00010
Ca1 -0.00021 -0.00133 0.00267
Ca2 -0.00006 -0.00336 0.00188
Ca3 0.00738 -0.00488 0.00261
Ca4 -0.00419 -0.00655 0.01921
Ca5 -0.00217 0.00346 0.00158
Ca6 0.00284 -0.00659 -0.00532
Cu1 -0.00469 -0.00321 -0.00147
Ta1 0.00268 0.01480 0.01254
Ta2 0.00610 -0.01105 0.01557
Ta3 -0.00624 -0.00669 -0.01363
Ta4 0.01046 -0.01789 -0.01601
Ta5 -0.02813 -0.03277 0.03493
Ta6 0.00013 0.01149 -0.00023
Tl1 0.00114 0.03021 -0.04738
Tl2 -0.00002 0.00146 -0.00582

Tl1 moved by 0.00011 0.00739 -0.01305
O1 -0.00300 -0.00255 0.01157
O2 0.00044 0.00365 0.00323
O3 0.00084 -0.00273 -0.00076
O4 -0.00927 -0.00641 -0.00802
O5 -0.00014 0.00264 0.00178
O6 0.00027 -0.00210 0.00514
O7 0.00173 0.00307 0.00053
O8 0.00461 -0.00512 -0.00936
O9 -0.00265 -0.00223 -0.00344
O10 -0.00300 -0.00250 0.00124
O11 0.00126 -0.00099 -0.00256
O12 -0.00289 0.00136 -0.00488
O13 0.00446 -0.00097 0.00330
O14 0.00257 0.00273 -0.00548
O15 -0.00716 0.00446 0.00298
O16 0.00208 0.00336 -0.00561
O17 -0.00512 -0.00747 -0.00612
O18 0.00512 0.00180 0.00633
O19 0.00147 0.00112 0.00073
O20 -0.00325 -0.00556 0.00714
O21 0.00147 0.00255 0.00212
O22 0.00428 -0.00910 0.00644
O23 0.00178 -0.00666 -0.00070
O24 0.00210 -0.00347 -0.00369
Na1 -0.00231 -0.00612 -0.00340
K1 -0.00020 -0.00045 -0.00223
K2 -0.00068 0.00184 0.00016
Ca1 0.00000 -0.00060 -0.00221
Ca2 0.00043 0.00394 -0.00270
Ca3 -0.00763 0.00305 -0.00602
Ca4 0.00479 0.00651 -0.01637
Ca5 0.00114 -0.00119 -0.00127
Ca6 -0.00291 0.00897 0.00563
Cu1 0.00529 0.00509 0.00717
Ta1 -0.00660 -0.01388 -0.00787
Ta2 -0.00422 0.01081 -0.01381
Ta3 0.00794 0.01239 0.01205
Ta4 -0.01797 0.02170 0.01349
Ta5 0.02314 0.03271 -0.04056
Ta6 0.00321 -0.01407 0.00079
Tl1 -0.00073 -0.03183 0.04767
Tl2 -0.00072 -0.00774 0.00757

Tl2 moved by 0.01500 -0.00001 0.00001
O1 -0.00034 0.00102 0.00118
O2 0.00028 -0.00078 0.00054
O3 -0.00101 0.00147 -0.00081
O4 -0.00054 0.00066 0.00053
O5 -0.00048 -0.00054 0.00124
O6 -0.00018 0.00134 0.00061
O7 -0.00119 -0.00065 -0.00039
O8 -0.00187 -0.00007 -0.00279
O9 0.00036 -0.00010 -0.00093
O10 0.00506 0.00069 0.00032
O11 0.00164 0.00190 -0.00034
O12 0.00173 -0.00293 -0.00343
O13 0.00388 0.00447 0.00084
O14 0.00154 0.00063 -0.00235
O15 0.00098 -0.00403 0.00097
O16 0.00065 -0.00233 0.00103
O17 -0.00039 -0.00066 -0.00135
O18 0.00041 0.00164 0.00202
O19 0.00122 0.00022 -0.00120
O20 0.00037 -0.00034 -0.00065
O21 0.00087 0.00031 0.00027
O22 0.00096 -0.00032 0.00064
O23 0.00061 -0.00101 0.00076
O24 -0.00083 0.00185 -0.00016
Na1 -0.00001 -0.00024 -0.00111
K1 0.00001 -0.00079 0.00066
K2 -0.00066 0.00047 0.00009
Ca1 -0.00044 -0.00080 -0.00015
Ca2 0.00029 0.00041 -0.00062
Ca3 -0.00105 0.00027 -0.00387
Ca4 0.00349 -0.00111 0.00376
Ca5 -0.00188 0.00380 0.00202
Ca6 0.00106 0.00189 0.00021
Cu1 0.00778 -0.01258 0.00322
Ta1 0.00190 -0.00182 -0.00030
Ta2 -0.00861 -0.00199 -0.00662
Ta3 -0.00312 -0.00095 0.00196
Ta4 0.00320 0.00803 -0.00090
Ta5 -0.00034 -0.00091 -0.00025
Ta6 -0.00624 0.00255 0.00182
Tl1 0.03023 -0.00004 0.00020
Tl2 -0.03938 0.00140 0.00334

Tl2 moved by -0.01500 0.00001 -0.00001
O1 -0.00048 0.00028 0.00073
O2 -0.00027 -0.00065 -0.00044
O3 -0.00038 0.00145 -0.00011
O4 0.00360 0.00239 -0.00037
O5 -0.00188 0.00012 0.00054
O6 -0.00224 0.00036 0.00016
O7 0.00336 -0.00001 0.00134
O8 0.00331 -0.00226 -0.00425
O9 -0.00145 -0.00070 -0.00067
O10 -0.00616 -0.00299 -0.00092
O11 -0.00356 0.00052 0.00238
O12 -0.00434 0.00299 0.00019
O13 -0.00097 -0.00260 0.00001
O14 0.00073 -0.00109 -0.00088
O15 -0.00099 -0.00128 -0.00023
O16 0.00051 -0.00070 0.00349
O17 0.00078 -0.00168 0.00040
O18 0.00101 0.00160 -0.00217
O19 0.00350 0.00024 -0.00201
O20 -0.00034 -0.00029 -0.00045
O21 -0.00045 0.00010 -0.00011
O22 0.00217 -0.00058 0.00121
O23 0.00045 -0.00146 0.00108
O24 0.00366 0.00076 -0.00007
Na1 -0.00197 0.00031 0.00046
K1 -0.00021 -0.00058 0.00056
K2 -0.00067 0.00089 0.00017
Ca1 0.00023 -0.00109 0.00064
Ca2 0.00008 0.00009 -0.00022
Ca3 0.00090 -0.00214 0.00052
Ca4 -0.00276 0.00115 -0.00111
Ca5 0.00078 -0.00157 -0.00171
Ca6 -0.00113 0.00054 -0.00001
Cu1 -0.00697 0.01415 0.00250
Ta1 -0.00565 0.00259 0.00523
Ta2 0.01052 0.00178 0.00833
Ta3 0.00485 0.00661 -0.00371
Ta4 -0.01074 -0.00429 -0.00135
Ta5 -0.00510 0.00029 -0.00474
Ta6 0.00968 -0.00493 -0.00132
Tl1 -0.03081 -0.00104 -0.00168
Tl2 0.03934 -0.00727 -0.00139

Tl2 moved by -0.00001 0.01500 0.00001
O1 -0.00184 -0.00014 0.00583
O2 -0.00130 -0.00228 -0.00457
O3 0.00152 -0.00764 0.00017
O4 0.00090 0.00265 0.00135
O5 0.00019 0.00081 -0.00423
O6 0.00025 0.00016 0.00425
O7 -0.00057 -0.00032 -0.00234
O8 0.00112 -0.00119 -0.00315
O9 -0.00242 -0.00586 -0.00385
O10 0.00069 0.00603 -0.00320
O11 0.00251 -0.00626 0.00011
O12 -0.00867 0.00816 -0.00175
O13 -0.00009 0.00256 0.00495
O14 0.00660 -0.00399 -0.00760
O15 -0.00004 0.00385 0.00338
O16 -0.00174 -0.00162 -0.00113
O17 0.00425 -0.00172 0.00402
O18 -0.00035 0.00731 -0.00086
O19 0.00439 0.00104 -0.00539
O20 -0.00064 -0.00130 0.00432
O21 -0.00081 -0.00173 -0.00427
O22 0.00140 -0.00121 0.00304
O23 0.00399 -0.01129 0.00250
O24 0.00124 -0.00621 -0.00155
Na1 -0.00195 -0.00069 0.00153
K1 -0.00005 0.00031 0.00052
K2 -0.00052 0.00281 0.00023
Ca1 -0.00033 0.00369 -0.00029
Ca2 0.00009 0.00230 0.00054
Ca3 0.00174 -0.00100 -0.01187
Ca4 -0.00079 -0.00147 -0.00195
Ca5 0.00297 0.00369 0.01074
Ca6 0.00411 0.00672 -0.00003
Cu1 -0.00984 0.01611 0.00321
Ta1 -0.00986 -0.00254 0.01863
Ta2 0.00224 -0.00718 -0.02619
Ta3 -0.01198 0.03789 -0.00069
Ta4 0.00426 0.02435 0.00412
Ta5 -0.00341 -0.00044 -0.01160
Ta6 0.01162 -0.00847 0.02494
Tl1 -0.00273 -0.01218 -0.00194
Tl2 0.00382 -0.04370 0.00008

Tl2 moved by 0.00001 -0.01500 -0.00001
O1 0.00103 0.00142 -0.00395
O2 0.00133 0.00084 0.00465
O3 -0.00286 0.01048 -0.00110
O4 0.00219 0.00049 -0.00129
O5 -0.00255 -0.00124 0.00599
O6 -0.00267 0.00149 -0.00349
O7 0.00274 -0.00026 0.00330
O8 0.00036 -0.00123 -0.00390
O9 0.00129 0.00501 0.00219
O10 -0.00184 -0.00840 0.00280
O11 -0.00432 0.00876 0.00189
O12 0.00623 -0.00845 -0.00188
O13 0.00282 -0.00115 -0.00398
O14 -0.00425 0.00367 0.00431
O15 0.00003 -0.00914 -0.00270
O16 0.00296 -0.00153 0.00568
O17 -0.00374 -0.00053 -0.00488
O18 0.00178 -0.00403 0.00080
O19 0.00035 -0.00054 0.00218
O20 0.00070 0.00067 -0.00538
O21 0.00122 0.00215 0.00441
O22 0.00171 0.00034 -0.00115
O23 -0.00288 0.00874 -0.00060
O24 0.00159 0.00881 0.00134
Na1 -0.00003 0.00078 -0.00216
K1 -0.00014 -0.00167 0.00072
K2 -0.00080 -0.00143 -0.00001
Ca1 0.00011 -0.00555 0.00084
Ca2 0.00027 -0.00180 -0.00143
Ca3 -0.00184 -0.00094 0.00839
Ca4 0.00150 0.00158 0.00453
Ca5 -0.00397 -0.00152 -0.01028
Ca6 -0.00407 -0.00428 0.00024
Cu1 0.01107 -0.01471 0.00248
Ta1 0.00592 0.00309 -0.01360
Ta2 -0.00031 0.00732 0.02812
Ta3 0.01335 -0.03160 -0.00104
Ta4 -0.01206 -0.02055 -0.00644
Ta5 -0.00207 -0.00035 0.00659
Ta6 -0.00827 0.00620 -0.02451
Tl1 0.00294 0.01092 0.00063
Tl2 -0.00489 0.03817 0.00176

Tl2 moved by -0.00011 -0.00739 0.01305
O1 0.00250 0.00549 -0.00687
O2 -0.00177 -0.00324 -0.00266
O3 -0.00123 0.00598 0.00086
O4 0.00363 0.00327 -0.00122
O5 0.00020 -0.00152 -0.00293
O6 -0.00385 0.00794 -0.00536
O7 0.00117 -0.00122 0.00292
O8 0.00169 -0.00144 -0.00069
O9 0.00016 0.00218 0.00246
O10 0.00656 0.00216 0.00370
O11 -0.00510 0.00898 0.00478
O12 -0.00126 -0.00273 -0.00328
O13 0.00612 0.00451 0.00758
O14 -0.00055 -0.00264 0.00477
O15 -0.00440 -0.00218 -0.00575
O16 -0.00209 -0.00672 0.00779
O17 -0.00237 0.00135 -0.00156
O18 0.00628 -0.00443 -0.00241
O19 0.00131 -0.00222 -0.00242
O20 0.00232 0.00271 -0.01031
O21 -0.00044 -0.00455 -0.00353
O22 0.00004 0.00268 -0.00306
O23 -0.00128 0.00290 0.00126
O24 0.00332 0.00434 0.00178
Na1 -0.00176 0.00112 0.00023
K1 -0.00007 -0.00162 0.00108
K2 -0.00078 0.00093 0.00203
Ca1 0.00003 -0.00527 0.00359
Ca2 0.00015 0.00044 0.00150
Ca3 -0.00435 -0.00831 0.01257
Ca4 0.00635 -0.00306 0.00471
Ca5 0.00048 0.01108 0.00244
Ca6 -0.00276 -0.00160 -0.00147
Cu1 0.00108 -0.00130 -0.00036
Ta1 -0.00072 0.01091 0.00216
Ta2 -0.01917 -0.02478 0.04388
Ta3 0.01093 -0.01398 -0.01219
Ta4 -0.01416 -0.00947 -0.01860
Ta5 0.00382 -0.01394 0.01046
Ta6 0.00790 0.01633 0.01777
Tl1 0.00212 0.00428 -0.00715
Tl2 -0.00008 0.01663 -0.04851

Tl2 moved by 0.00011 0.00739 -0.01305
O1 -0.00326 -0.00416 0.00876
O2 0.00178 0.00184 0.00277
O3 -0.00012 -0.00308 -0.00177
O4 -0.00054 -0.00011 0.00126
O5 -0.00255 0.00115 0.00467
O6 0.00141 -0.00617 0.00611
O7 0.00100 0.00060 -0.00190
O8 -0.00019 -0.00096 -0.00629
O9 -0.00126 -0.00298 -0.00408
O10 -0.00734 -0.00448 -0.00340
O11 0.00327 -0.00652 -0.00288
O12 -0.00137 0.00274 -0.00012
O13 -0.00329 -0.00292 -0.00637
O14 0.00284 0.00224 -0.00799
O15 0.00440 -0.00299 0.00636
O16 0.00330 0.00363 -0.00330
O17 0.00283 -0.00367 0.00052
O18 -0.00473 0.00755 0.00234
O19 0.00338 0.00265 -0.00078
O20 -0.00224 -0.00337 0.00914
O21 0.00088 0.00493 0.00366
O22 0.00309 -0.00359 0.00489
O23 0.00236 -0.00541 0.00060
O24 -0.00045 -0.00178 -0.00201
Na1 -0.00022 -0.00106 -0.00084
K1 -0.00012 0.00023 0.00013
K2 -0.00053 0.00047 -0.00176
Ca1 -0.00025 0.00332 -0.00312
Ca2 0.00020 0.00012 -0.00231
Ca3 0.00437 0.00656 -0.01614
Ca4 -0.00551 0.00309 -0.00212
Ca5 -0.00154 -0.00875 -0.00215
Ca6 0.00274 0.00401 0.00169
Cu1 -0.00041 0.00331 0.00609
Ta1 -0.00303 -0.01009 0.00262
Ta2 0.02053 0.02413 -0.04127
Ta3 -0.00940 0.01975 0.01065
Ta4 0.00640 0.01335 0.01609
Ta5 -0.00950 0.01334 -0.01537
Ta6 -0.00447 -0.01913 -0.01719
Tl1 -0.00194 -0.00553 0.00587
Tl2 -0.00057 -0.02225 0.04898
```

### The stretched cell

Its vectors, as rows in Å, are:

```
 6.7407   0.0002  -0.0034
-0.0047   9.8451  -0.0001
-0.0841  -4.8785   8.6036
```

It returned this stress in GPa, positive in tension:

```
 1.2712  -0.0007   0.0007
-0.0007   1.2761  -0.0006
 0.0007  -0.0006   1.2791
```

So its pressure is -1.2735 GPa from the relaxed cell's -0.0020, at a volume +1.20% from it. The largest force left on an atom is 4.3 meV/Å. Its displaced cells returned these forces in eV/Å, with the shifts in Å:

```
at rest
O1 -0.00037 0.00062 0.00054
O2 0.00002 -0.00056 0.00019
O3 -0.00073 0.00135 -0.00043
O4 0.00144 0.00141 0.00012
O5 -0.00100 -0.00007 0.00082
O6 -0.00113 0.00083 0.00029
O7 0.00111 -0.00031 0.00039
O8 0.00061 -0.00120 -0.00339
O9 -0.00050 -0.00033 -0.00074
O10 -0.00043 -0.00101 -0.00037
O11 -0.00090 0.00098 0.00095
O12 -0.00125 -0.00003 -0.00146
O13 0.00145 0.00089 0.00024
O14 0.00125 -0.00027 -0.00174
O15 -0.00002 -0.00247 0.00036
O16 0.00038 -0.00149 0.00233
O17 0.00026 -0.00094 -0.00026
O18 0.00073 0.00141 -0.00006
O19 0.00219 0.00008 -0.00150
O20 0.00003 -0.00027 -0.00018
O21 0.00018 0.00009 -0.00001
O22 0.00151 -0.00042 0.00101
O23 0.00062 -0.00111 0.00082
O24 0.00129 0.00136 -0.00015
Na1 -0.00089 -0.00003 -0.00030
K1 -0.00012 -0.00060 0.00055
K2 -0.00060 0.00061 0.00007
Ca1 -0.00007 -0.00098 0.00022
Ca2 0.00017 0.00027 -0.00044
Ca3 -0.00008 -0.00097 -0.00152
Ca4 0.00038 0.00005 0.00116
Ca5 -0.00054 0.00119 0.00015
Ca6 0.00001 0.00114 0.00013
Cu1 0.00023 0.00093 0.00293
Ta1 -0.00200 0.00044 0.00233
Ta2 0.00097 -0.00004 0.00078
Ta3 0.00081 0.00265 -0.00072
Ta4 -0.00365 0.00192 -0.00120
Ta5 -0.00285 -0.00039 -0.00227
Ta6 0.00174 -0.00129 0.00010
Tl1 0.00004 -0.00055 -0.00061
Tl2 -0.00030 -0.00291 0.00081

O1 moved by 0.01500 0.00000 -0.00001
O1 -0.15473 -0.02410 0.01969
O2 -0.00280 0.00043 0.00062
O3 -0.00386 -0.00019 -0.00190
O4 0.00402 0.00492 -0.01203
O5 0.00165 -0.00097 0.00236
O6 0.03014 0.00040 0.00007
O7 0.00122 0.00110 -0.00050
O8 0.00011 -0.00108 0.00459
O9 0.00201 -0.00186 -0.00403
O10 0.03065 0.01906 -0.00734
O11 0.00009 0.00128 0.00073
O12 -0.00027 -0.00028 -0.00111
O13 -0.00020 0.00222 -0.02143
O14 0.00052 0.00051 -0.00350
O15 -0.00317 -0.00598 0.00962
O16 -0.00087 -0.00195 0.00201
O17 -0.00439 -0.01063 -0.01609
O18 -0.00710 0.00469 -0.00074
O19 0.00247 -0.00025 -0.00081
O20 0.01021 0.02765 0.02904
O21 -0.00085 0.00099 0.00026
O22 0.01510 -0.02081 -0.02473
O23 -0.00018 -0.00183 0.00160
O24 -0.00063 -0.00083 -0.00122
Na1 -0.00115 -0.00148 -0.00004
K1 0.00601 0.00618 0.00220
K2 -0.00255 0.00113 -0.00055
Ca1 0.01638 -0.00584 -0.00219
Ca2 0.00601 0.00214 -0.00153
Ca3 -0.01043 -0.00066 -0.00515
Ca4 -0.00474 0.00422 -0.00582
Ca5 -0.00132 -0.00234 -0.00010
Ca6 -0.00152 0.00141 0.00221
Cu1 -0.00129 0.00101 0.00254
Ta1 -0.00036 -0.00204 0.00299
Ta2 0.01335 -0.01225 0.00893
Ta3 0.00635 0.00621 0.00404
Ta4 0.00728 0.00583 0.00166
Ta5 0.04605 0.00921 0.01091
Ta6 0.00254 0.00083 -0.00028
Tl1 0.00053 -0.00178 0.00169
Tl2 -0.00029 -0.00429 0.00331

O1 moved by -0.01500 0.00000 0.00001
O1 0.15148 0.02274 -0.01662
O2 0.00285 -0.00148 -0.00022
O3 0.00239 0.00288 0.00103
O4 -0.00097 -0.00205 0.01239
O5 -0.00368 0.00082 -0.00065
O6 -0.03169 0.00127 0.00049
O7 0.00102 -0.00173 0.00126
O8 0.00115 -0.00132 -0.01147
O9 -0.00307 0.00115 0.00245
O10 -0.03109 -0.02080 0.00654
O11 -0.00190 0.00068 0.00117
O12 -0.00225 0.00024 -0.00182
O13 0.00297 -0.00045 0.02172
O14 0.00198 -0.00104 -0.00001
O15 0.00295 0.00115 -0.00891
O16 0.00164 -0.00101 0.00263
O17 0.00464 0.00849 0.01512
O18 0.00851 -0.00190 0.00064
O19 0.00194 0.00044 -0.00218
O20 -0.01032 -0.02780 -0.02886
O21 0.00121 -0.00078 -0.00026
O22 -0.01198 0.02022 0.02719
O23 0.00141 -0.00042 0.00004
O24 0.00322 0.00355 0.00092
Na1 -0.00064 0.00141 -0.00057
K1 -0.00671 -0.00785 -0.00132
K2 0.00136 0.00009 0.00068
Ca1 -0.01579 0.00308 0.00218
Ca2 -0.00566 -0.00158 0.00065
Ca3 0.01028 -0.00126 0.00197
Ca4 0.00463 -0.00341 0.00781
Ca5 0.00024 0.00468 0.00040
Ca6 0.00150 0.00090 -0.00191
Cu1 0.00176 0.00084 0.00334
Ta1 -0.00368 0.00286 0.00167
Ta2 -0.00939 0.01438 -0.00836
Ta3 -0.00456 -0.00079 -0.00532
Ta4 -0.01459 -0.00193 -0.00404
Ta5 -0.05137 -0.00982 -0.01576
Ta6 0.00098 -0.00354 0.00044
Tl1 -0.00045 0.00064 -0.00286
Tl2 -0.00031 -0.00156 -0.00163

O1 moved by -0.00001 0.01500 0.00000
O1 -0.02509 -0.14762 -0.02793
O2 0.00111 0.01599 0.00134
O3 -0.00091 0.00156 0.00735
O4 0.00253 -0.00316 -0.01000
O5 -0.00169 0.00434 -0.00220
O6 0.00207 -0.01312 0.00110
O7 0.00110 0.00230 -0.00043
O8 0.00081 -0.00367 -0.00598
O9 -0.00068 0.00285 0.00531
O10 0.01389 0.02070 -0.00795
O11 -0.00239 0.00188 0.00453
O12 -0.00325 0.00164 -0.00416
O13 0.00209 -0.00788 -0.01277
O14 0.00178 0.00370 -0.00374
O15 -0.00929 0.00610 -0.01720
O16 0.00123 0.00019 0.00004
O17 -0.00327 -0.00444 -0.00894
O18 -0.00214 0.02923 -0.00514
O19 0.00312 0.00445 -0.00125
O20 0.02797 0.01476 0.02992
O21 -0.00006 0.00695 0.00156
O22 -0.00843 -0.00132 0.02001
O23 0.00030 -0.00205 0.00373
O24 0.00132 0.00096 0.00130
Na1 -0.00124 -0.00152 0.00071
K1 0.00390 0.00751 0.00176
K2 -0.00079 -0.00080 -0.00123
Ca1 -0.00380 0.01356 0.00054
Ca2 0.00124 -0.00422 -0.00428
Ca3 -0.00028 0.00574 -0.00253
Ca4 0.00099 0.01273 0.00237
Ca5 -0.00027 -0.00551 -0.00046
Ca6 -0.00068 0.00031 -0.00240
Cu1 0.00044 0.00054 0.00334
Ta1 -0.00331 -0.02220 -0.00135
Ta2 -0.00638 0.02152 0.01019
Ta3 0.00248 -0.00053 -0.00609
Ta4 -0.00124 0.00951 -0.00171
Ta5 0.00229 0.05009 0.01849
Ta6 0.00447 -0.01601 0.00582
Tl1 -0.00001 -0.00147 0.00248
Tl2 0.00000 -0.00363 0.00584

O1 moved by 0.00001 -0.01500 0.00000
O1 0.02161 0.14785 0.03103
O2 -0.00104 -0.01730 -0.00091
O3 -0.00057 0.00112 -0.00831
O4 0.00043 0.00614 0.01027
O5 -0.00031 -0.00449 0.00392
O6 -0.00434 0.01471 -0.00046
O7 0.00109 -0.00292 0.00114
O8 0.00044 0.00126 -0.00076
O9 -0.00035 -0.00357 -0.00695
O10 -0.01461 -0.02237 0.00717
O11 0.00059 0.00007 -0.00264
O12 0.00078 -0.00171 0.00128
O13 0.00073 0.00955 0.01331
O14 0.00074 -0.00419 0.00017
O15 0.00928 -0.01094 0.01809
O16 -0.00048 -0.00317 0.00466
O17 0.00359 0.00218 0.00792
O18 0.00358 -0.02578 0.00485
O19 0.00123 -0.00430 -0.00169
O20 -0.02741 -0.01534 -0.02961
O21 0.00045 -0.00679 -0.00152
O22 0.01140 0.00026 -0.01785
O23 0.00092 -0.00017 -0.00210
O24 0.00126 0.00175 -0.00161
Na1 -0.00055 0.00144 -0.00133
K1 -0.00457 -0.00902 -0.00084
K2 -0.00041 0.00204 0.00137
Ca1 0.00466 -0.01645 -0.00065
Ca2 -0.00087 0.00482 0.00336
Ca3 0.00006 -0.00768 -0.00050
Ca4 -0.00084 -0.01209 -0.00035
Ca5 -0.00082 0.00788 0.00076
Ca6 0.00065 0.00199 0.00273
Cu1 0.00001 0.00131 0.00252
Ta1 -0.00066 0.02298 0.00601
Ta2 0.01029 -0.02025 -0.00944
Ta3 -0.00069 0.00594 0.00490
Ta4 -0.00605 -0.00570 -0.00071
Ta5 -0.00770 -0.05065 -0.02365
Ta6 -0.00103 0.01340 -0.00577
Tl1 0.00010 0.00035 -0.00363
Tl2 -0.00061 -0.00219 -0.00418

O1 moved by -0.00013 -0.00740 0.01305
O1 0.02843 0.04671 -0.23194
O2 -0.00099 -0.00882 -0.00451
O3 -0.00135 0.00836 0.00434
O4 -0.01837 -0.01323 0.01663
O5 0.00012 -0.00210 -0.00314
O6 -0.00983 0.00814 -0.00737
O7 0.00119 -0.00160 0.00242
O8 0.00415 -0.00272 0.00932
O9 0.00210 0.00250 0.00386
O10 -0.01797 -0.02609 0.00865
O11 -0.00126 0.00166 0.00388
O12 0.00079 -0.00204 0.00166
O13 -0.01237 -0.00341 0.03970
O14 0.00105 -0.00331 0.00288
O15 0.02114 -0.03041 0.02029
O16 -0.00081 -0.00557 0.00885
O17 0.01599 0.02330 0.04438
O18 0.00435 -0.02662 0.00138
O19 0.00221 -0.00179 -0.00386
O20 0.01210 0.01875 -0.01648
O21 -0.00051 -0.00453 -0.00345
O22 -0.01622 0.02327 -0.00237
O23 -0.00047 0.00449 0.00320
O24 0.00430 0.00652 0.00417
Na1 -0.00066 0.00304 -0.00028
K1 -0.00113 -0.00385 0.00394
K2 -0.00005 -0.00028 0.00087
Ca1 0.00265 -0.01235 0.00656
Ca2 -0.00118 -0.00375 0.00257
Ca3 0.00371 -0.00392 0.00293
Ca4 -0.00564 -0.00265 0.01203
Ca5 -0.00092 0.00666 0.00125
Ca6 0.00233 -0.00171 -0.00422
Cu1 -0.00119 0.00094 0.00077
Ta1 -0.00144 0.01680 0.00563
Ta2 0.03409 0.02155 0.02249
Ta3 -0.00873 -0.00866 -0.01607
Ta4 -0.01050 -0.01167 -0.02402
Ta5 -0.02780 -0.03908 0.09849
Ta6 -0.00106 0.02058 0.00104
Tl1 -0.00009 0.00529 -0.00953
Tl2 -0.00017 0.00162 -0.00696

O1 moved by 0.00013 0.00740 -0.01305
O1 -0.02867 -0.04809 0.22261
O2 0.00103 0.00782 0.00481
O3 -0.00011 -0.00564 -0.00503
O4 0.02072 0.01569 -0.01608
O5 -0.00209 0.00201 0.00463
O6 0.00741 -0.00664 0.00801
O7 0.00103 0.00101 -0.00161
O8 -0.00300 0.00029 -0.01611
O9 -0.00305 -0.00305 -0.00513
O10 0.01706 0.02406 -0.00949
O11 -0.00052 0.00036 -0.00196
O12 -0.00331 0.00196 -0.00461
O13 0.01574 0.00525 -0.04001
O14 0.00146 0.00280 -0.00629
O15 -0.02066 0.02490 -0.01920
O16 0.00156 0.00255 -0.00420
O17 -0.01514 -0.02469 -0.04382
O18 -0.00288 0.02965 -0.00145
O19 0.00216 0.00196 0.00087
O20 -0.01235 -0.01959 0.01557
O21 0.00087 0.00467 0.00340
O22 0.01908 -0.02380 0.00396
O23 0.00170 -0.00670 -0.00155
O24 -0.00170 -0.00381 -0.00448
Na1 -0.00113 -0.00306 -0.00029
K1 0.00090 0.00269 -0.00281
K2 -0.00113 0.00152 -0.00071
Ca1 -0.00264 0.01022 -0.00632
Ca2 0.00148 0.00432 -0.00338
Ca3 -0.00377 0.00187 -0.00579
Ca4 0.00587 0.00330 -0.00988
Ca5 -0.00017 -0.00429 -0.00096
Ca6 -0.00225 0.00394 0.00442
Cu1 0.00163 0.00092 0.00508
Ta1 -0.00254 -0.01601 -0.00105
Ta2 -0.03060 -0.02000 -0.02141
Ta3 0.01012 0.01375 0.01435
Ta4 0.00327 0.01569 0.02152
Ta5 0.02037 0.03889 -0.09173
Ta6 0.00451 -0.02293 -0.00058
Tl1 0.00017 -0.00633 0.00820
Tl2 -0.00045 -0.00745 0.00851

O2 moved by 0.01500 0.00000 -0.00001
O1 -0.00319 0.00170 -0.00004
O2 -0.15765 -0.00211 -0.04117
O3 -0.00393 -0.00067 0.00074
O4 0.00171 -0.00285 -0.00300
O5 0.03376 0.00246 0.00196
O6 0.00024 0.00455 -0.00015
O7 0.00590 0.00750 0.01168
O8 0.00099 -0.00192 -0.00107
O9 0.00243 -0.00133 -0.00206
O10 0.00035 -0.00101 0.00052
O11 -0.00015 0.00111 0.00121
O12 0.02264 -0.00722 0.02078
O13 0.00094 0.00254 0.00192
O14 -0.00341 -0.00613 -0.00587
O15 -0.00290 0.01184 0.00871
O16 -0.00564 -0.00253 0.00559
O17 -0.00097 -0.00028 -0.00034
O18 -0.00651 0.02187 -0.00167
O19 0.01449 0.02850 -0.00563
O20 -0.00097 -0.00041 -0.00147
O21 0.00827 -0.04138 0.01038
O22 0.00042 0.00163 -0.00034
O23 -0.00004 -0.00212 0.00167
O24 0.00164 0.00010 -0.00041
Na1 -0.00186 0.00183 0.00323
K1 0.00465 -0.00373 0.00455
K2 -0.00264 0.00118 0.00106
Ca1 0.01697 0.00387 -0.00192
Ca2 0.00583 0.00031 0.00210
Ca3 -0.00288 -0.00318 -0.00154
Ca4 -0.00142 -0.00242 -0.00017
Ca5 -0.01179 0.00485 0.00290
Ca6 -0.00056 0.00288 -0.00333
Cu1 -0.00035 0.00233 -0.00019
Ta1 0.04900 -0.01537 0.00634
Ta2 0.00799 -0.00660 0.00172
Ta3 0.00140 0.00256 -0.00025
Ta4 -0.00273 0.00404 -0.00381
Ta5 0.00705 -0.00301 0.00026
Ta6 0.02260 0.00311 -0.00884
Tl1 0.00030 -0.00233 -0.00209
Tl2 0.00003 -0.00417 -0.00198

O2 moved by -0.01500 0.00000 0.00001
O1 0.00245 -0.00045 0.00112
O2 0.15488 0.00037 0.03843
O3 0.00246 0.00331 -0.00155
O4 0.00120 0.00573 0.00329
O5 -0.03482 -0.00250 -0.00023
O6 -0.00254 -0.00279 0.00073
O7 -0.00351 -0.00831 -0.01092
O8 0.00025 -0.00048 -0.00569
O9 -0.00347 0.00063 0.00053
O10 -0.00123 -0.00101 -0.00125
O11 -0.00165 0.00086 0.00072
O12 -0.02475 0.00704 -0.02349
O13 0.00195 -0.00073 -0.00143
O14 0.00577 0.00557 0.00250
O15 0.00275 -0.01666 -0.00792
O16 0.00634 -0.00045 -0.00091
O17 0.00150 -0.00159 -0.00016
O18 0.00772 -0.01867 0.00151
O19 -0.01005 -0.02873 0.00265
O20 0.00104 -0.00012 0.00107
O21 -0.00813 0.04087 -0.01030
O22 0.00260 -0.00245 0.00236
O23 0.00127 -0.00011 -0.00001
O24 0.00096 0.00262 0.00012
Na1 -0.00043 -0.00193 -0.00342
K1 -0.00533 0.00292 -0.00371
K2 0.00145 0.00005 -0.00091
Ca1 -0.01647 -0.00508 0.00189
Ca2 -0.00548 0.00022 -0.00295
Ca3 0.00272 0.00118 -0.00152
Ca4 0.00214 0.00246 0.00249
Ca5 0.01072 -0.00236 -0.00252
Ca6 0.00058 -0.00058 0.00358
Cu1 0.00082 -0.00047 0.00603
Ta1 -0.05261 0.01667 -0.00141
Ta2 -0.00590 0.00634 -0.00012
Ta3 0.00027 0.00283 -0.00127
Ta4 -0.00458 -0.00016 0.00139
Ta5 -0.01278 0.00218 -0.00476
Ta6 -0.01725 -0.00576 0.01163
Tl1 -0.00022 0.00122 0.00084
Tl2 -0.00063 -0.00169 0.00357

O2 moved by -0.00001 0.01500 0.00000
O1 0.00059 0.01736 0.00043
O2 -0.00073 -0.27598 -0.03660
O3 -0.00110 0.00140 -0.01074
O4 -0.00018 0.00761 0.00715
O5 0.00730 -0.00992 0.00388
O6 -0.00353 0.01188 -0.00005
O7 0.02101 -0.00735 0.02200
O8 0.00060 0.00008 -0.00415
O9 -0.00043 -0.00666 -0.00551
O10 0.00133 0.00531 0.00144
O11 -0.00062 0.00146 0.00219
O12 0.00426 -0.00267 0.00418
O13 0.00122 0.00489 0.00046
O14 -0.01117 -0.00655 0.01741
O15 0.01101 0.01039 0.02035
O16 -0.00031 -0.00495 0.00343
O17 0.00073 0.00172 0.00458
O18 -0.01271 0.04032 -0.00244
O19 0.02638 0.02229 -0.01285
O20 0.00072 0.00654 -0.00173
O21 -0.04015 0.03110 -0.02578
O22 -0.00108 0.00717 -0.00014
O23 0.00230 -0.00204 -0.00212
O24 -0.00031 0.00016 -0.00351
Na1 0.00129 0.00775 -0.00126
K1 -0.00213 0.00518 -0.00004
K2 -0.00115 -0.00039 0.00214
Ca1 0.00122 0.00653 0.00164
Ca2 0.00044 -0.00518 0.00702
Ca3 -0.00097 -0.00482 -0.00281
Ca4 -0.00103 -0.00819 0.00081
Ca5 -0.00455 0.00701 -0.00088
Ca6 0.00050 0.00534 -0.00285
Cu1 0.00029 0.00205 0.00281
Ta1 0.01879 0.12281 0.05343
Ta2 0.00906 -0.02693 0.00492
Ta3 0.00066 0.01237 -0.00486
Ta4 -0.00325 -0.00007 0.00498
Ta5 0.00206 -0.02282 -0.00993
Ta6 -0.02609 0.05249 -0.02779
Tl1 0.00008 -0.00234 -0.00644
Tl2 -0.00033 -0.00436 -0.00278

O2 moved by 0.00001 -0.01500 0.00000
O1 -0.00132 -0.01593 0.00066
O2 0.00169 0.28605 0.04405
O3 -0.00039 0.00133 0.00988
O4 0.00298 -0.00488 -0.00689
O5 -0.00964 0.00968 -0.00221
O6 0.00132 -0.01027 0.00066
O7 -0.01929 0.00701 -0.02164
O8 0.00062 -0.00250 -0.00266
O9 -0.00059 0.00602 0.00401
O10 -0.00220 -0.00733 -0.00221
O11 -0.00119 0.00050 -0.00029
O12 -0.00716 0.00278 -0.00752
O13 0.00166 -0.00315 -0.00009
O14 0.01387 0.00620 -0.02102
O15 -0.01087 -0.01539 -0.01937
O16 0.00112 0.00209 0.00090
O17 -0.00020 -0.00361 -0.00512
O18 0.01432 -0.03812 0.00237
O19 -0.02267 -0.02246 0.01032
O20 -0.00064 -0.00711 0.00141
O21 0.04143 -0.03140 0.02631
O22 0.00412 -0.00805 0.00221
O23 -0.00109 -0.00010 0.00375
O24 0.00292 0.00263 0.00321
Na1 -0.00316 -0.00782 0.00073
K1 0.00160 -0.00620 0.00094
K2 -0.00001 0.00158 -0.00201
Ca1 -0.00053 -0.00761 -0.00194
Ca2 -0.00015 0.00565 -0.00796
Ca3 0.00082 0.00294 -0.00022
Ca4 0.00183 0.00835 0.00155
Ca5 0.00363 -0.00476 0.00108
Ca6 -0.00049 -0.00313 0.00319
Cu1 0.00018 -0.00022 0.00311
Ta1 -0.02469 -0.13355 -0.05629
Ta2 -0.00731 0.02699 -0.00335
Ta3 0.00101 -0.00714 0.00349
Ta4 -0.00403 0.00379 -0.00722
Ta5 -0.00777 0.02218 0.00527
Ta6 0.03058 -0.05495 0.02909
Tl1 0.00000 0.00132 0.00532
Tl2 -0.00029 -0.00141 0.00448

O2 moved by -0.00013 -0.00740 0.01305
O1 -0.00047 -0.00657 -0.00348
O2 -0.03442 0.10227 -0.10674
O3 -0.00048 -0.00788 0.01587
O4 0.00186 0.00454 -0.00062
O5 0.00356 0.00713 -0.01328
O6 -0.00174 -0.00454 -0.00199
O7 0.00195 0.01083 0.00089
O8 0.00135 -0.00285 -0.00093
O9 -0.00122 0.00187 0.00339
O10 -0.00176 -0.00423 -0.00066
O11 -0.00267 0.00276 0.00388
O12 0.01854 -0.00648 0.02192
O13 0.00186 -0.00076 0.00400
O14 -0.00542 0.01087 0.01129
O15 0.00041 0.01100 -0.00008
O16 -0.00182 -0.00935 0.02393
O17 0.00111 0.00044 0.00233
O18 -0.00243 0.00927 0.00017
O19 -0.00457 -0.01274 -0.01155
O20 -0.00014 -0.00225 -0.00201
O21 0.03086 -0.03897 0.00037
O22 0.00151 -0.00125 -0.00002
O23 0.00029 -0.00579 0.00617
O24 0.00240 -0.00122 0.00320
Na1 -0.00147 -0.00317 0.00434
K1 0.00247 -0.00431 0.00587
K2 -0.00097 0.00225 -0.00067
Ca1 -0.00316 -0.00893 0.01364
Ca2 0.00184 0.00551 -0.00289
Ca3 -0.00067 -0.00221 -0.00043
Ca4 -0.00049 0.00267 0.00113
Ca5 -0.00091 -0.00177 0.00643
Ca6 -0.00066 0.00080 -0.00340
Cu1 -0.00113 0.00220 -0.00040
Ta1 0.00183 -0.04732 0.03710
Ta2 0.00311 0.00688 0.00087
Ta3 0.00358 0.00358 -0.01523
Ta4 -0.00442 0.01843 -0.01830
Ta5 -0.00098 -0.00403 0.00448
Ta6 -0.00676 -0.01779 0.01624
Tl1 0.00002 -0.00295 -0.00259
Tl2 0.00019 -0.00596 -0.00226

O2 moved by 0.00013 0.00740 -0.01305
O1 -0.00030 0.00791 0.00460
O2 0.03103 -0.10483 0.10556
O3 -0.00098 0.01063 -0.01699
O4 0.00102 -0.00175 0.00084
O5 -0.00559 -0.00727 0.01476
O6 -0.00053 0.00636 0.00260
O7 0.00038 -0.01158 0.00006
O8 -0.00015 0.00048 -0.00581
O9 0.00022 -0.00259 -0.00491
O10 0.00090 0.00223 -0.00007
O11 0.00090 -0.00081 -0.00199
O12 -0.02078 0.00626 -0.02451
O13 0.00105 0.00261 -0.00345
O14 0.00790 -0.01157 -0.01467
O15 -0.00050 -0.01588 0.00073
O16 0.00258 0.00625 -0.01886
O17 -0.00060 -0.00233 -0.00286
O18 0.00366 -0.00587 -0.00040
O19 0.00898 0.01297 0.00832
O20 0.00019 0.00172 0.00164
O21 -0.02991 0.03839 -0.00077
O22 0.00151 0.00044 0.00204
O23 0.00097 0.00354 -0.00456
O24 0.00015 0.00391 -0.00353
Na1 -0.00066 0.00310 -0.00462
K1 -0.00308 0.00339 -0.00492
K2 -0.00024 -0.00103 0.00084
Ca1 0.00405 0.00803 -0.01388
Ca2 -0.00144 -0.00496 0.00210
Ca3 0.00050 0.00027 -0.00261
Ca4 0.00121 -0.00265 0.00117
Ca5 -0.00025 0.00414 -0.00613
Ca6 0.00069 0.00154 0.00364
Cu1 0.00156 -0.00036 0.00626
Ta1 -0.00552 0.04868 -0.03206
Ta2 -0.00099 -0.00723 0.00069
Ta3 -0.00199 0.00188 0.01379
Ta4 -0.00285 -0.01454 0.01586
Ta5 -0.00469 0.00326 -0.00902
Ta6 0.01230 0.01534 -0.01406
Tl1 0.00007 0.00180 0.00133
Tl2 -0.00079 0.00010 0.00385

O3 moved by 0.01500 0.00000 -0.00001
O1 -0.00349 0.00045 -0.00033
O2 -0.00317 -0.00090 0.00023
O3 -0.15881 0.01925 0.01008
O4 0.00169 0.00016 -0.00022
O5 0.00062 -0.00208 0.00431
O6 0.00200 0.00292 0.00015
O7 0.00179 0.00740 -0.00450
O8 0.00313 -0.01455 -0.00107
O9 0.03116 -0.00563 0.00235
O10 0.00051 -0.00076 -0.00076
O11 0.02992 -0.01034 -0.01577
O12 -0.00047 -0.00001 -0.00088
O13 -0.00130 0.00954 -0.00089
O14 -0.00215 -0.01387 0.00579
O15 -0.00091 -0.00402 0.00113
O16 -0.00180 -0.00831 0.01389
O17 -0.00613 -0.00221 -0.00103
O18 -0.00076 0.00195 0.00029
O19 0.00129 0.00024 -0.00054
O20 -0.00114 -0.00061 -0.00122
O21 -0.00088 0.00099 -0.00004
O22 0.00204 0.00003 0.00073
O23 0.00778 0.01056 -0.04407
O24 0.00900 -0.01160 0.02826
Na1 -0.00148 0.00043 -0.00058
K1 0.00402 -0.00282 -0.00391
K2 -0.00290 -0.00024 0.00016
Ca1 0.02349 0.00195 0.01335
Ca2 0.00561 -0.00138 -0.00087
Ca3 -0.00082 0.00054 0.00136
Ca4 -0.00032 0.00156 0.00372
Ca5 -0.00374 0.00260 -0.00147
Ca6 -0.00659 -0.00717 0.00074
Cu1 -0.00335 0.00181 0.00228
Ta1 0.00917 -0.00173 0.00193
Ta2 0.00220 -0.00228 -0.00044
Ta3 0.01595 0.01194 0.00954
Ta4 0.04397 0.01456 -0.01538
Ta5 -0.00131 0.00104 -0.00155
Ta6 0.00658 0.00052 -0.00484
Tl1 0.00022 0.00102 -0.00141
Tl2 -0.00065 -0.00097 0.00149

O3 moved by -0.01500 0.00000 0.00001
O1 0.00276 0.00080 0.00137
O2 0.00322 -0.00020 0.00014
O3 0.15520 -0.01354 -0.01003
O4 0.00120 0.00264 0.00046
O5 -0.00270 0.00189 -0.00256
O6 -0.00428 -0.00119 0.00042
O7 0.00050 -0.00815 0.00536
O8 -0.00182 0.01225 -0.00577
O9 -0.03144 0.00481 -0.00373
O10 -0.00139 -0.00128 0.00002
O11 -0.03136 0.01220 0.01742
O12 -0.00206 -0.00006 -0.00202
O13 0.00404 -0.00787 0.00127
O14 0.00455 0.01324 -0.00919
O15 0.00086 -0.00098 -0.00038
O16 0.00228 0.00506 -0.00870
O17 0.00663 0.00035 0.00052
O18 0.00222 0.00085 -0.00042
O19 0.00310 -0.00008 -0.00243
O20 0.00120 0.00007 0.00082
O21 0.00124 -0.00081 0.00007
O22 0.00100 -0.00088 0.00128
O23 -0.00682 -0.01247 0.04509
O24 -0.00626 0.01456 -0.02888
Na1 -0.00032 -0.00048 -0.00004
K1 -0.00472 0.00170 0.00547
K2 0.00171 0.00144 -0.00001
Ca1 -0.02284 -0.00371 -0.01172
Ca2 -0.00527 0.00189 -0.00002
Ca3 0.00066 -0.00246 -0.00436
Ca4 0.00107 -0.00148 -0.00137
Ca5 0.00268 -0.00017 0.00172
Ca6 0.00565 0.00883 -0.00101
Cu1 0.00381 0.00002 0.00359
Ta1 -0.01324 0.00258 0.00264
Ta2 -0.00022 0.00221 0.00214
Ta3 -0.01239 -0.00873 -0.01223
Ta4 -0.05102 -0.01119 0.01286
Ta5 -0.00442 -0.00179 -0.00296
Ta6 -0.00293 -0.00301 0.00483
Tl1 -0.00015 -0.00206 0.00021
Tl2 0.00005 -0.00481 0.00014

O3 moved by -0.00001 0.01500 0.00000
O1 -0.00190 0.00079 0.00868
O2 -0.00197 -0.00045 -0.01050
O3 0.01558 -0.20537 0.06752
O4 0.00145 0.00355 -0.00030
O5 0.00277 0.00017 -0.00513
O6 0.00044 -0.00125 0.00385
O7 0.00349 0.01183 -0.00600
O8 -0.01655 0.01821 -0.00160
O9 -0.01007 -0.00698 -0.00596
O10 0.00094 0.00307 0.00039
O11 -0.02031 0.01896 0.02296
O12 -0.00177 0.00099 -0.00416
O13 0.01783 0.03263 0.01471
O14 -0.00995 0.02948 -0.01365
O15 -0.00048 0.00233 -0.00008
O16 0.01566 0.02462 -0.04022
O17 0.00327 0.01277 0.02099
O18 -0.00093 0.00917 0.00017
O19 0.00462 0.00225 -0.00786
O20 -0.00050 -0.00119 0.00523
O21 -0.00069 -0.00063 -0.00597
O22 0.00138 -0.00152 0.00417
O23 0.01427 -0.02970 -0.00831
O24 -0.01560 -0.01217 -0.01897
Na1 -0.00015 -0.00084 0.00186
K1 -0.00119 0.00445 0.00193
K2 -0.00015 0.00211 0.00019
Ca1 0.00513 0.01441 0.01034
Ca2 -0.00064 0.00401 0.00213
Ca3 -0.00054 -0.00304 -0.00694
Ca4 0.00065 -0.00287 -0.00396
Ca5 0.00037 -0.00128 0.00491
Ca6 -0.00349 0.01249 -0.00394
Cu1 0.00287 0.00214 0.00509
Ta1 -0.00687 -0.01268 0.02534
Ta2 -0.00103 -0.00947 -0.01722
Ta3 0.03297 0.01383 -0.03731
Ta4 -0.02065 0.09777 -0.00633
Ta5 -0.00180 -0.00465 -0.01718
Ta6 -0.00618 -0.00739 0.02083
Tl1 0.00011 -0.00911 -0.00066
Tl2 -0.00040 -0.01144 0.00093

O3 moved by 0.00001 -0.01500 0.00000
O1 0.00116 0.00035 -0.00765
O2 0.00202 -0.00052 0.01078
O3 -0.01745 0.20129 -0.06131
O4 0.00142 -0.00072 0.00048
O5 -0.00470 -0.00018 0.00660
O6 -0.00266 0.00276 -0.00324
O7 -0.00138 -0.01248 0.00681
O8 0.01730 -0.02022 -0.00510
O9 0.00897 0.00657 0.00459
O10 -0.00180 -0.00511 -0.00108
O11 0.01856 -0.01713 -0.02103
O12 -0.00074 -0.00107 0.00117
O13 -0.01450 -0.03019 -0.01391
O14 0.01283 -0.03065 0.01044
O15 0.00045 -0.00724 0.00074
O16 -0.01463 -0.02688 0.04397
O17 -0.00272 -0.01470 -0.02169
O18 0.00237 -0.00633 -0.00026
O19 -0.00025 -0.00207 0.00488
O20 0.00056 0.00064 -0.00554
O21 0.00105 0.00080 0.00594
O22 0.00164 0.00068 -0.00214
O23 -0.01332 0.02711 0.01056
O24 0.01806 0.01439 0.01866
Na1 -0.00162 0.00078 -0.00243
K1 0.00093 -0.00564 -0.00082
K2 -0.00103 -0.00088 -0.00007
Ca1 -0.00513 -0.01644 -0.00968
Ca2 0.00094 -0.00344 -0.00305
Ca3 0.00037 0.00109 0.00392
Ca4 0.00011 0.00298 0.00620
Ca5 -0.00148 0.00357 -0.00462
Ca6 0.00303 -0.01056 0.00383
Cu1 -0.00237 -0.00022 0.00083
Ta1 0.00298 0.01339 -0.02079
Ta2 0.00291 0.00945 0.01847
Ta3 -0.02988 -0.00980 0.03470
Ta4 0.01267 -0.08545 -0.00187
Ta5 -0.00388 0.00385 0.01275
Ta6 0.00945 0.00470 -0.02024
Tl1 -0.00001 0.00794 -0.00054
Tl2 -0.00023 0.00558 0.00073

O3 moved by -0.00013 -0.00740 0.01305
O1 -0.00088 0.00732 0.00508
O2 0.00204 -0.00959 0.01691
O3 0.00083 0.15230 -0.22324
O4 0.00140 0.00117 0.00222
O5 -0.00412 -0.00562 0.01143
O6 -0.00129 0.00894 -0.00020
O7 -0.00239 -0.01090 0.00191
O8 0.01446 -0.01355 -0.01324
O9 0.00468 -0.00108 -0.00964
O10 -0.00033 -0.00192 -0.00142
O11 0.00291 -0.00217 -0.00270
O12 0.00071 -0.00340 0.00356
O13 -0.00798 -0.01057 -0.01612
O14 0.01272 -0.02328 -0.00207
O15 -0.00024 -0.00418 0.00367
O16 -0.01276 -0.02212 0.04013
O17 -0.00030 0.00080 -0.00244
O18 0.00136 -0.00316 0.00019
O19 -0.00042 -0.00321 0.00531
O20 0.00064 0.00259 0.00130
O21 0.00128 -0.00237 0.00659
O22 0.00073 0.00246 0.00214
O23 -0.04184 0.00664 0.04702
O24 0.02727 -0.00224 0.02843
Na1 -0.00140 0.00160 -0.00348
K1 -0.00170 -0.00225 0.00526
K2 -0.00070 -0.00016 -0.00205
Ca1 0.00712 -0.00460 0.01439
Ca2 -0.00033 -0.00292 -0.00943
Ca3 -0.00005 -0.00183 -0.00277
Ca4 0.00044 -0.00007 0.00478
Ca5 -0.00104 0.00400 -0.00259
Ca6 0.00393 -0.00583 0.01575
Cu1 -0.00208 0.00228 0.00270
Ta1 0.00184 0.01916 -0.01317
Ta2 0.00193 -0.00251 0.00942
Ta3 -0.02088 -0.00468 0.05628
Ta4 0.00956 -0.07721 0.05270
Ta5 -0.00227 -0.00320 -0.00786
Ta6 0.00783 0.00871 -0.02746
Tl1 -0.00013 0.00478 0.00032
Tl2 -0.00058 0.00183 0.00238

O3 moved by 0.00013 0.00740 -0.01305
O1 0.00010 -0.00609 -0.00396
O2 -0.00198 0.00837 -0.01630
O3 -0.00291 -0.16007 0.22803
O4 0.00148 0.00169 -0.00199
O5 0.00218 0.00550 -0.00988
O6 -0.00093 -0.00725 0.00082
O7 0.00450 0.01027 -0.00123
O8 -0.01357 0.01136 0.00669
O9 -0.00591 0.00048 0.00804
O10 -0.00055 -0.00010 0.00069
O11 -0.00502 0.00438 0.00498
O12 -0.00320 0.00335 -0.00648
O13 0.01102 0.01237 0.01685
O14 -0.01004 0.02257 -0.00159
O15 0.00018 -0.00067 -0.00293
O16 0.01371 0.01944 -0.03617
O17 0.00087 -0.00247 0.00219
O18 0.00010 0.00601 -0.00031
O19 0.00482 0.00338 -0.00837
O20 -0.00058 -0.00317 -0.00161
O21 -0.00090 0.00251 -0.00668
O22 0.00229 -0.00333 -0.00006
O23 0.04422 -0.00921 -0.04628
O24 -0.02546 0.00482 -0.02940
Na1 -0.00037 -0.00168 0.00290
K1 0.00121 0.00115 -0.00394
K2 -0.00048 0.00141 0.00218
Ca1 -0.00635 0.00307 -0.01286
Ca2 0.00064 0.00355 0.00855
Ca3 -0.00012 -0.00016 -0.00035
Ca4 0.00031 0.00015 -0.00252
Ca5 -0.00004 -0.00167 0.00295
Ca6 -0.00413 0.00802 -0.01557
Cu1 0.00259 -0.00043 0.00317
Ta1 -0.00585 -0.01823 0.01801
Ta2 0.00003 0.00241 -0.00796
Ta3 0.02348 0.00918 -0.05827
Ta4 -0.01757 0.09184 -0.06006
Ta5 -0.00341 0.00233 0.00314
Ta6 -0.00454 -0.01138 0.02783
Tl1 0.00022 -0.00599 -0.00152
Tl2 -0.00003 -0.00773 -0.00074

O4 moved by 0.01500 0.00000 -0.00001
O1 0.00205 0.00163 -0.02139
O2 0.00023 -0.00212 -0.00021
O3 -0.00050 0.00137 -0.00046
O4 -0.26264 -0.14011 0.02566
O5 0.00988 0.00424 0.00144
O6 0.00556 -0.00514 0.00614
O7 0.00060 -0.00040 0.00043
O8 -0.00012 -0.00022 -0.00443
O9 0.00115 -0.00036 -0.00004
O10 0.00182 0.00139 -0.00310
O11 0.00647 -0.00645 -0.00665
O12 0.00433 0.00203 -0.00012
O13 0.00192 0.00073 -0.00370
O14 0.00226 -0.00044 -0.00092
O15 0.04795 -0.01824 -0.00217
O16 0.00045 -0.00096 0.00202
O17 0.00430 0.00920 0.02486
O18 0.00016 0.00356 -0.00232
O19 0.00170 0.00170 -0.00123
O20 0.03059 0.01352 -0.01316
O21 0.00075 0.00138 -0.00055
O22 -0.02294 0.00365 -0.00022
O23 0.00143 0.00032 0.00221
O24 0.00068 0.00276 0.00062
Na1 0.00199 -0.00337 -0.00092
K1 0.00295 -0.00013 -0.00265
K2 -0.00066 0.00009 -0.00063
Ca1 -0.00380 0.00147 0.00136
Ca2 0.00060 -0.00408 -0.00061
Ca3 0.01819 -0.00982 -0.00175
Ca4 0.00299 0.00021 0.00351
Ca5 -0.00050 -0.00060 -0.00038
Ca6 0.00397 0.00249 -0.00005
Cu1 0.00066 0.00031 0.00342
Ta1 -0.00131 -0.00075 0.00240
Ta2 -0.00940 -0.00075 0.01560
Ta3 -0.01321 0.00174 -0.00515
Ta4 -0.00230 -0.00046 -0.00026
Ta5 0.16962 0.13365 -0.03390
Ta6 -0.01167 0.01166 0.00357
Tl1 0.00605 -0.00106 0.01092
Tl2 -0.00225 -0.00363 0.00279

O4 moved by -0.01500 0.00000 0.00001
O1 -0.00293 -0.00049 0.02232
O2 -0.00028 0.00105 0.00062
O3 -0.00099 0.00134 -0.00039
O4 0.25916 0.13006 -0.02221
O5 -0.01189 -0.00448 0.00012
O6 -0.00783 0.00684 -0.00572
O7 0.00163 -0.00026 0.00032
O8 0.00133 -0.00211 -0.00234
O9 -0.00215 -0.00027 -0.00142
O10 -0.00266 -0.00338 0.00236
O11 -0.00833 0.00852 0.00873
O12 -0.00683 -0.00215 -0.00277
O13 0.00093 0.00104 0.00413
O14 0.00022 -0.00011 -0.00252
O15 -0.04724 0.01289 0.00284
O16 0.00025 -0.00199 0.00265
O17 -0.00389 -0.01108 -0.02519
O18 0.00123 -0.00067 0.00212
O19 0.00268 -0.00152 -0.00175
O20 -0.03037 -0.01387 0.01262
O21 -0.00043 -0.00124 0.00050
O22 0.02565 -0.00491 0.00235
O23 -0.00022 -0.00250 -0.00057
O24 0.00191 -0.00002 -0.00091
Na1 -0.00379 0.00332 0.00034
K1 -0.00324 -0.00108 0.00368
K2 -0.00055 0.00111 0.00077
Ca1 0.00371 -0.00339 -0.00090
Ca2 -0.00021 0.00458 -0.00026
Ca3 -0.02125 0.00968 -0.00172
Ca4 -0.00227 -0.00014 -0.00116
Ca5 -0.00061 0.00298 0.00068
Ca6 -0.00398 -0.00019 0.00030
Cu1 -0.00021 0.00156 0.00243
Ta1 -0.00263 0.00158 0.00225
Ta2 0.01145 0.00055 -0.01385
Ta3 0.01492 0.00350 0.00362
Ta4 -0.00492 0.00425 -0.00213
Ta5 -0.16635 -0.12276 0.02647
Ta6 0.01532 -0.01397 -0.00333
Tl1 -0.00602 -0.00010 -0.01190
Tl2 0.00166 -0.00218 -0.00122

O4 moved by -0.00001 0.01500 0.00000
O1 0.00305 -0.00409 -0.01872
O2 -0.00425 0.00569 0.00727
O3 -0.00197 0.00347 0.00048
O4 -0.13803 -0.28038 0.03983
O5 0.00625 0.00228 0.00425
O6 -0.00048 -0.00217 -0.00317
O7 0.00126 -0.00300 -0.00068
O8 -0.00026 0.00169 -0.00574
O9 0.00187 0.00074 0.00259
O10 0.00227 0.00370 -0.00479
O11 -0.00123 0.00027 0.00490
O12 0.00351 0.00263 -0.00161
O13 -0.00005 0.00011 -0.00696
O14 0.00030 -0.00173 0.00200
O15 -0.00074 -0.02189 0.00180
O16 -0.00203 0.00551 -0.00330
O17 0.00979 0.00778 0.02508
O18 -0.00245 0.00833 -0.00570
O19 0.00237 0.00616 -0.00218
O20 0.01890 0.02014 -0.01725
O21 0.00032 0.00542 -0.00025
O22 -0.00097 0.05048 -0.01541
O23 0.00026 0.00321 0.00258
O24 0.00118 0.00601 0.00208
Na1 0.00169 0.02172 0.00318
K1 0.00003 0.00259 -0.00308
K2 0.00026 -0.00330 -0.00104
Ca1 -0.00104 0.00404 -0.00100
Ca2 -0.00206 -0.01035 -0.00187
Ca3 -0.02089 0.02817 -0.00723
Ca4 0.00131 -0.00198 0.01233
Ca5 -0.00118 -0.00145 -0.00096
Ca6 0.00180 0.00003 -0.00566
Cu1 0.00094 -0.00035 0.00368
Ta1 -0.00051 -0.00920 0.00039
Ta2 -0.00220 -0.00624 0.02377
Ta3 -0.00637 -0.00262 -0.01333
Ta4 -0.00106 -0.00744 0.00364
Ta5 0.12850 0.16728 -0.03369
Ta6 -0.00058 -0.00211 -0.00035
Tl1 0.00362 0.00295 0.01060
Tl2 -0.00113 -0.00212 0.00350

O4 moved by 0.00001 -0.01500 0.00000
O1 -0.00389 0.00521 0.01971
O2 0.00433 -0.00680 -0.00695
O3 0.00051 -0.00079 -0.00132
O4 0.13184 0.27820 -0.03594
O5 -0.00825 -0.00236 -0.00262
O6 -0.00171 0.00377 0.00381
O7 0.00095 0.00238 0.00144
O8 0.00148 -0.00405 -0.00104
O9 -0.00286 -0.00139 -0.00406
O10 -0.00315 -0.00574 0.00405
O11 -0.00051 0.00164 -0.00305
O12 -0.00607 -0.00269 -0.00132
O13 0.00294 0.00167 0.00745
O14 0.00222 0.00121 -0.00549
O15 0.00050 0.01698 -0.00106
O16 0.00286 -0.00857 0.00803
O17 -0.00922 -0.00963 -0.02543
O18 0.00393 -0.00552 0.00554
O19 0.00203 -0.00598 -0.00086
O20 -0.01871 -0.02043 0.01678
O21 0.00005 -0.00521 0.00023
O22 0.00383 -0.04997 0.01694
O23 0.00098 -0.00545 -0.00091
O24 0.00141 -0.00328 -0.00234
Na1 -0.00379 -0.02455 -0.00428
K1 -0.00028 -0.00382 0.00411
K2 -0.00143 0.00452 0.00117
Ca1 0.00089 -0.00600 0.00141
Ca2 0.00235 0.01085 0.00098
Ca3 0.01954 -0.02981 0.00405
Ca4 -0.00054 0.00212 -0.00993
Ca5 0.00010 0.00381 0.00126
Ca6 -0.00176 0.00228 0.00592
Cu1 -0.00048 0.00220 0.00217
Ta1 -0.00352 0.01004 0.00432
Ta2 0.00408 0.00623 -0.02219
Ta3 0.00793 0.00795 0.01189
Ta4 -0.00622 0.01131 -0.00613
Ta5 -0.12337 -0.16182 0.02677
Ta6 0.00400 -0.00063 0.00061
Tl1 -0.00353 -0.00417 -0.01188
Tl2 0.00052 -0.00372 -0.00187

O4 moved by -0.00013 -0.00740 0.01305
O1 -0.01262 -0.00585 0.02142
O2 -0.00061 0.00253 -0.00057
O3 -0.00041 -0.00006 0.00104
O4 0.08877 0.17145 -0.07144
O5 0.00062 0.00264 -0.00213
O6 0.00144 -0.00032 0.00494
O7 0.00198 0.00444 0.00562
O8 0.00182 -0.00919 -0.00041
O9 -0.00041 0.00040 -0.00035
O10 -0.00432 -0.00680 0.00524
O11 -0.00328 0.00406 -0.00180
O12 -0.00663 -0.00122 -0.00546
O13 0.00341 0.00065 0.00846
O14 0.00175 0.00163 -0.00171
O15 -0.00475 0.01180 -0.00679
O16 0.00359 -0.00629 0.00239
O17 0.00275 0.00042 -0.02141
O18 0.00544 -0.00421 0.00891
O19 0.00164 -0.00303 0.00017
O20 -0.01433 -0.01647 0.01363
O21 0.00047 -0.00137 0.00015
O22 0.00369 -0.04187 0.00341
O23 0.00100 -0.00355 -0.00053
O24 0.00200 -0.00276 -0.00287
Na1 -0.00195 -0.00872 0.00149
K1 -0.00177 -0.00409 -0.00368
K2 -0.00139 0.00341 0.00150
Ca1 0.00157 -0.00504 -0.00221
Ca2 0.00215 0.00789 0.00166
Ca3 0.01101 -0.01798 0.01129
Ca4 0.00002 0.00572 -0.01204
Ca5 0.00019 0.00140 -0.00124
Ca6 -0.00102 -0.00126 0.00213
Cu1 0.00010 0.00169 0.00333
Ta1 -0.00441 -0.00012 -0.00444
Ta2 0.00322 0.01303 -0.02178
Ta3 0.00457 0.00291 0.00356
Ta4 -0.00822 0.01101 -0.00400
Ta5 -0.07900 -0.09583 0.05532
Ta6 0.00287 -0.00693 0.01044
Tl1 -0.00142 -0.00217 -0.00004
Tl2 0.00046 -0.00197 -0.00121

O4 moved by 0.00013 0.00740 -0.01305
O1 0.01208 0.00722 -0.02042
O2 0.00063 -0.00356 0.00102
O3 -0.00104 0.00273 -0.00189
O4 -0.09039 -0.17226 0.07008
O5 -0.00258 -0.00272 0.00379
O6 -0.00367 0.00195 -0.00426
O7 0.00026 -0.00499 -0.00479
O8 -0.00060 0.00670 -0.00637
O9 -0.00062 -0.00106 -0.00114
O10 0.00343 0.00475 -0.00592
O11 0.00150 -0.00210 0.00363
O12 0.00408 0.00118 0.00246
O13 -0.00049 0.00112 -0.00791
O14 0.00077 -0.00211 -0.00175
O15 0.00439 -0.01662 0.00751
O16 -0.00277 0.00327 0.00222
O17 -0.00236 -0.00236 0.02085
O18 -0.00391 0.00701 -0.00888
O19 0.00274 0.00321 -0.00314
O20 0.01422 0.01580 -0.01390
O21 -0.00009 0.00157 -0.00015
O22 -0.00072 0.04156 -0.00117
O23 0.00024 0.00130 0.00216
O24 0.00060 0.00546 0.00255
Na1 0.00014 0.00843 -0.00223
K1 0.00153 0.00290 0.00465
K2 0.00020 -0.00217 -0.00135
Ca1 -0.00171 0.00310 0.00260
Ca2 -0.00182 -0.00732 -0.00252
Ca3 -0.01168 0.01615 -0.01414
Ca4 0.00078 -0.00558 0.01426
Ca5 -0.00126 0.00094 0.00150
Ca6 0.00104 0.00355 -0.00183
Cu1 0.00036 0.00015 0.00257
Ta1 0.00036 0.00087 0.00895
Ta2 -0.00137 -0.01304 0.02305
Ta3 -0.00294 0.00243 -0.00490
Ta4 0.00088 -0.00705 0.00162
Ta5 0.07857 0.09847 -0.05919
Ta6 0.00059 0.00410 -0.01013
Tl1 0.00170 0.00088 -0.00037
Tl2 -0.00110 -0.00385 0.00287

O5 moved by 0.01500 0.00000 -0.00001
O1 0.00231 -0.00005 0.00145
O2 0.03400 0.00783 0.01049
O3 0.00095 0.00507 -0.00192
O4 0.01235 0.00869 0.00621
O5 -0.22909 -0.03952 0.11455
O6 -0.00571 0.00597 -0.00145
O7 0.00744 -0.00295 -0.00031
O8 0.00211 -0.00065 -0.00664
O9 -0.00597 0.00000 -0.00816
O10 -0.00191 -0.00451 -0.00091
O11 -0.00118 0.00048 0.00084
O12 -0.02101 -0.00083 -0.00005
O13 0.00018 -0.00058 -0.00302
O14 -0.00046 0.00022 -0.00174
O15 0.01290 -0.02806 -0.01361
O16 0.02561 0.01099 -0.02882
O17 0.00051 -0.00206 -0.00089
O18 0.00150 0.00273 -0.00036
O19 0.01600 -0.00471 -0.00400
O20 0.00008 0.00075 0.00062
O21 0.00856 0.02440 0.00500
O22 0.00334 -0.00033 0.00146
O23 -0.00100 0.00247 -0.00089
O24 0.00306 0.00389 -0.00035
Na1 -0.00637 0.00208 -0.00612
K1 0.00251 0.00167 -0.00149
K2 0.00045 0.00136 -0.00092
Ca1 0.02441 -0.01158 0.01103
Ca2 -0.00210 -0.00195 -0.00125
Ca3 0.00516 -0.00801 -0.00669
Ca4 -0.00065 -0.00088 0.00207
Ca5 0.00975 0.01073 0.00327
Ca6 -0.00135 0.00071 0.00267
Cu1 -0.00045 0.00053 0.00273
Ta1 -0.01939 -0.01021 -0.00543
Ta2 0.00551 -0.00143 0.00245
Ta3 0.00606 0.00256 0.00380
Ta4 -0.00491 -0.00925 0.01033
Ta5 -0.01751 0.00390 -0.00382
Ta6 0.13490 0.03026 -0.08293
Tl1 -0.00095 0.00193 -0.00032
Tl2 0.00036 -0.00165 0.00311

O5 moved by -0.01500 0.00000 0.00001
O1 -0.00301 0.00131 -0.00038
O2 -0.03459 -0.00914 -0.01034
O3 -0.00237 -0.00240 0.00107
O4 -0.00943 -0.00581 -0.00592
O5 0.23375 0.04171 -0.12107
O6 0.00346 -0.00441 0.00207
O7 -0.00526 0.00229 0.00104
O8 -0.00090 -0.00173 -0.00012
O9 0.00495 -0.00066 0.00679
O10 0.00107 0.00253 0.00018
O11 -0.00061 0.00150 0.00108
O12 0.01869 0.00089 -0.00317
O13 0.00273 0.00237 0.00353
O14 0.00305 -0.00075 -0.00172
O15 -0.01286 0.02335 0.01447
O16 -0.02530 -0.01408 0.03382
O17 0.00003 0.00020 0.00039
O18 -0.00001 0.00005 0.00023
O19 -0.01160 0.00475 0.00100
O20 0.00001 -0.00130 -0.00100
O21 -0.00804 -0.02445 -0.00509
O22 -0.00032 -0.00051 0.00057
O23 0.00226 -0.00471 0.00254
O24 -0.00049 -0.00118 0.00006
Na1 0.00516 -0.00227 0.00587
K1 -0.00230 -0.00256 0.00226
K2 -0.00163 -0.00015 0.00107
Ca1 -0.02525 0.01049 -0.01152
Ca2 0.00244 0.00250 0.00038
Ca3 -0.00526 0.00620 0.00373
Ca4 0.00144 0.00096 0.00025
Ca5 -0.01071 -0.00837 -0.00300
Ca6 0.00139 0.00158 -0.00240
Cu1 0.00096 0.00132 0.00314
Ta1 0.01525 0.01128 0.01022
Ta2 -0.00369 0.00138 -0.00089
Ta3 -0.00452 0.00274 -0.00532
Ta4 -0.00239 0.01319 -0.01283
Ta5 0.01177 -0.00471 -0.00071
Ta6 -0.13793 -0.03619 0.09212
Tl1 0.00104 -0.00304 -0.00091
Tl2 -0.00097 -0.00418 -0.00148

O5 moved by -0.00001 0.01500 0.00000
O1 -0.00128 0.00503 0.00068
O2 0.00262 -0.01030 0.00299
O3 -0.00274 0.00154 -0.00679
O4 0.00581 0.00371 0.00458
O5 -0.04110 -0.13559 0.04999
O6 -0.00556 0.02012 -0.00539
O7 -0.00080 -0.00200 0.00478
O8 0.00043 -0.00062 -0.00553
O9 -0.00071 -0.00478 -0.00565
O10 0.00309 0.01112 -0.00118
O11 -0.00140 0.00164 0.00313
O12 -0.00583 -0.00398 -0.02068
O13 0.00011 0.00223 -0.00371
O14 0.00234 -0.00378 0.00479
O15 -0.02192 0.00223 0.01995
O16 0.00670 0.00735 -0.00938
O17 0.00066 0.00117 0.00339
O18 -0.00133 0.00896 0.00142
O19 -0.00350 0.00357 -0.00002
O20 -0.00038 0.00439 -0.00020
O21 0.02966 0.02448 -0.00485
O22 0.00044 0.00449 0.00125
O23 0.00089 0.00061 -0.00137
O24 0.00097 0.00244 -0.00236
Na1 -0.00110 0.00648 -0.00049
K1 0.00164 0.00476 -0.00086
K2 0.00004 -0.00290 0.00184
Ca1 -0.00481 0.01610 -0.00399
Ca2 -0.00131 -0.00529 0.00233
Ca3 -0.00163 -0.01519 -0.01221
Ca4 -0.00058 -0.00423 0.00248
Ca5 -0.00084 0.02870 0.01071
Ca6 -0.00003 0.00218 -0.00060
Cu1 0.00176 -0.00015 0.00418
Ta1 -0.00554 0.00290 -0.00999
Ta2 0.00631 -0.01902 0.00625
Ta3 0.00203 0.00616 -0.00243
Ta4 -0.00247 -0.00381 0.00810
Ta5 0.00102 -0.01194 -0.00393
Ta6 0.03882 0.05272 -0.02811
Tl1 0.00012 0.00047 -0.00322
Tl2 -0.00063 -0.00199 0.00010

O5 moved by 0.00001 -0.01500 0.00000
O1 0.00051 -0.00380 0.00042
O2 -0.00230 0.00930 -0.00250
O3 0.00123 0.00120 0.00584
O4 -0.00289 -0.00093 -0.00430
O5 0.03978 0.13633 -0.04609
O6 0.00326 -0.01811 0.00584
O7 0.00309 0.00140 -0.00403
O8 0.00080 -0.00179 -0.00128
O9 -0.00027 0.00413 0.00427
O10 -0.00399 -0.01322 0.00042
O11 -0.00041 0.00035 -0.00118
O12 0.00323 0.00410 0.01758
O13 0.00274 -0.00048 0.00408
O14 0.00013 0.00329 -0.00832
O15 0.02166 -0.00728 -0.01900
O16 -0.00559 -0.01017 0.01352
O17 -0.00012 -0.00304 -0.00388
O18 0.00276 -0.00608 -0.00157
O19 0.00798 -0.00340 -0.00296
O20 0.00043 -0.00493 -0.00014
O21 -0.02999 -0.02478 0.00500
O22 0.00259 -0.00533 0.00079
O23 0.00034 -0.00277 0.00301
O24 0.00163 0.00034 0.00207
Na1 -0.00064 -0.00654 -0.00011
K1 -0.00174 -0.00589 0.00187
K2 -0.00124 0.00412 -0.00174
Ca1 0.00407 -0.01752 0.00378
Ca2 0.00166 0.00580 -0.00325
Ca3 0.00146 0.01317 0.00901
Ca4 0.00130 0.00433 -0.00012
Ca5 0.00016 -0.02846 -0.01218
Ca6 0.00006 0.00009 0.00087
Cu1 -0.00129 0.00200 0.00171
Ta1 0.00155 -0.00226 0.01464
Ta2 -0.00422 0.01885 -0.00462
Ta3 -0.00044 -0.00093 0.00099
Ta4 -0.00480 0.00746 -0.01028
Ta5 -0.00674 0.01122 -0.00066
Ta6 -0.03574 -0.05446 0.02889
Tl1 -0.00003 -0.00151 0.00202
Tl2 0.00002 -0.00380 0.00158

O5 moved by -0.00013 -0.00740 0.01305
O1 0.00133 -0.00418 -0.00486
O2 -0.00044 0.00687 -0.01377
O3 0.00321 -0.00389 0.01045
O4 -0.00027 0.00315 -0.00341
O5 0.12843 0.10962 -0.22333
O6 0.00231 -0.01691 0.00217
O7 -0.00420 0.00355 -0.00042
O8 0.00189 -0.00335 0.00086
O9 0.00483 0.00215 0.02540
O10 0.00001 -0.00128 0.00175
O11 -0.00211 0.00434 0.00366
O12 0.01167 -0.01332 0.05088
O13 0.00335 -0.00095 0.00792
O14 0.00516 0.00462 -0.00095
O15 -0.00648 0.02072 -0.00357
O16 -0.02019 -0.01813 0.03890
O17 0.00188 0.00137 0.00237
O18 0.00182 -0.00208 -0.00099
O19 0.00156 0.00056 -0.00595
O20 0.00093 -0.00213 -0.00266
O21 -0.01847 -0.02431 -0.01443
O22 0.00041 -0.00115 -0.00049
O23 0.00278 -0.00892 0.00577
O24 0.00169 -0.00303 0.00244
Na1 -0.00057 -0.00374 0.00738
K1 -0.00070 -0.00336 0.00442
K2 -0.00142 0.00422 0.00011
Ca1 0.00073 -0.00933 0.01176
Ca2 0.00186 0.00492 -0.00100
Ca3 -0.00133 0.00129 0.00674
Ca4 0.00197 0.00275 -0.00074
Ca5 -0.00273 -0.01144 0.00753
Ca6 0.00250 0.00064 -0.00364
Cu1 -0.00463 0.00398 -0.00096
Ta1 0.00475 -0.00584 0.01717
Ta2 -0.00696 0.01279 -0.00277
Ta3 -0.01075 -0.00248 -0.01838
Ta4 -0.00638 0.02171 -0.01994
Ta5 0.00250 -0.00627 0.00441
Ta6 -0.10034 -0.05117 0.11723
Tl1 0.00018 -0.00435 -0.00192
Tl2 0.00024 -0.00763 -0.00515

O5 moved by 0.00013 0.00740 -0.01305
O1 -0.00212 0.00549 0.00606
O2 0.00069 -0.00795 0.01413
O3 -0.00471 0.00654 -0.01139
O4 0.00306 -0.00042 0.00359
O5 -0.12030 -0.10894 0.21895
O6 -0.00454 0.01872 -0.00154
O7 0.00638 -0.00419 0.00126
O8 -0.00065 0.00096 -0.00762
O9 -0.00584 -0.00284 -0.02722
O10 -0.00084 -0.00064 -0.00248
O11 0.00034 -0.00241 -0.00180
O12 -0.01374 0.01291 -0.05242
O13 -0.00045 0.00279 -0.00740
O14 -0.00266 -0.00521 -0.00244
O15 0.00675 -0.02573 0.00401
O16 0.02090 0.01499 -0.03391
O17 -0.00137 -0.00330 -0.00296
O18 -0.00039 0.00497 0.00088
O19 0.00271 -0.00032 0.00297
O20 -0.00087 0.00158 0.00232
O21 0.01885 0.02436 0.01408
O22 0.00262 0.00029 0.00253
O23 -0.00155 0.00669 -0.00416
O24 0.00089 0.00574 -0.00278
Na1 -0.00086 0.00361 -0.00775
K1 0.00090 0.00244 -0.00359
K2 0.00022 -0.00300 0.00007
Ca1 -0.00229 0.00864 -0.01259
Ca2 -0.00150 -0.00439 0.00017
Ca3 0.00116 -0.00303 -0.00972
Ca4 -0.00121 -0.00270 0.00304
Ca5 0.00167 0.01374 -0.00734
Ca6 -0.00249 0.00169 0.00390
Cu1 0.00499 -0.00211 0.00679
Ta1 -0.00862 0.00663 -0.01264
Ta2 0.00889 -0.01304 0.00427
Ta3 0.01244 0.00793 0.01703
Ta4 -0.00088 -0.01787 0.01760
Ta5 -0.00821 0.00565 -0.00902
Ta6 0.09359 0.04674 -0.11034
Tl1 -0.00009 0.00322 0.00072
Tl2 -0.00085 0.00174 0.00675

O6 moved by 0.01500 0.00000 -0.00001
O1 0.03034 0.00379 -0.00715
O2 0.00144 -0.00297 -0.00186
O3 0.00243 0.00288 0.00028
O4 0.00810 0.00202 0.00349
O5 -0.00558 -0.00442 0.00219
O6 -0.21516 0.10225 -0.02164
O7 0.00278 -0.00260 0.00174
O8 0.01019 -0.00168 -0.01329
O9 -0.00401 -0.00212 -0.00193
O10 -0.02309 -0.00317 0.00064
O11 -0.00266 0.00336 0.00461
O12 -0.00167 -0.00031 -0.00106
O13 0.01712 0.00311 0.03085
O14 0.00018 -0.00211 0.00042
O15 -0.00024 -0.00306 -0.00129
O16 0.00055 -0.00187 0.00389
O17 0.00180 -0.00103 -0.00024
O18 0.03694 -0.02757 0.00340
O19 0.00435 -0.00109 -0.00315
O20 0.01378 -0.01046 -0.02671
O21 -0.00095 -0.00260 -0.00128
O22 0.01869 0.00114 0.01017
O23 0.00084 -0.00053 -0.00034
O24 0.00366 0.00185 -0.00020
Na1 -0.00134 0.00123 -0.00079
K1 0.00327 -0.00427 -0.00080
K2 0.00054 -0.00039 -0.00018
Ca1 0.02117 0.00863 0.00480
Ca2 -0.00273 0.00032 0.00154
Ca3 0.01154 -0.00298 -0.01032
Ca4 -0.00846 -0.00788 0.00364
Ca5 -0.00010 0.00386 0.00044
Ca6 -0.00080 0.00172 0.00032
Cu1 0.00112 0.00113 0.00424
Ta1 -0.00273 0.01355 0.00419
Ta2 0.11126 -0.06484 0.01690
Ta3 0.00425 0.00214 -0.00126
Ta4 -0.01818 -0.00246 -0.00646
Ta5 -0.02415 -0.00179 0.00745
Ta6 0.00538 0.00145 -0.00152
Tl1 -0.00067 -0.00076 -0.00247
Tl2 0.00080 -0.00149 -0.00131

O6 moved by -0.01500 0.00000 0.00001
O1 -0.03149 -0.00265 0.00841
O2 -0.00134 0.00188 0.00225
O3 -0.00385 -0.00021 -0.00113
O4 -0.00529 0.00078 -0.00322
O5 0.00359 0.00439 -0.00060
O6 0.21906 -0.10857 0.02485
O7 -0.00057 0.00198 -0.00098
O8 -0.00892 -0.00075 0.00640
O9 0.00300 0.00152 0.00049
O10 0.02245 0.00074 -0.00129
O11 0.00090 -0.00145 -0.00279
O12 -0.00084 0.00026 -0.00187
O13 -0.01420 -0.00135 -0.03069
O14 0.00236 0.00160 -0.00392
O15 0.00029 -0.00187 0.00199
O16 0.00023 -0.00109 0.00075
O17 -0.00124 -0.00084 -0.00023
O18 -0.03590 0.03072 -0.00354
O19 0.00002 0.00130 0.00018
O20 -0.01355 0.01001 0.02665
O21 0.00135 0.00281 0.00128
O22 -0.01563 -0.00193 -0.00796
O23 0.00042 -0.00169 0.00199
O24 -0.00107 0.00087 -0.00011
Na1 -0.00044 -0.00129 0.00018
K1 -0.00307 0.00262 0.00177
K2 -0.00172 0.00162 0.00032
Ca1 -0.02209 -0.01168 -0.00474
Ca2 0.00306 0.00021 -0.00243
Ca3 -0.01158 0.00104 0.00731
Ca4 0.01041 0.00882 -0.00155
Ca5 -0.00095 -0.00149 -0.00015
Ca6 0.00085 0.00057 -0.00005
Cu1 -0.00064 0.00072 0.00164
Ta1 -0.00130 -0.01284 0.00045
Ta2 -0.11605 0.07341 -0.01737
Ta3 -0.00273 0.00317 -0.00018
Ta4 0.01083 0.00634 0.00410
Ta5 0.01829 0.00109 -0.01221
Ta6 -0.00199 -0.00412 0.00177
Tl1 0.00076 -0.00035 0.00128
Tl2 -0.00142 -0.00434 0.00293

O6 moved by -0.00001 0.01500 0.00000
O1 -0.00078 -0.01329 0.00115
O2 0.00368 0.01049 0.00027
O3 0.00131 -0.00064 0.00770
O4 -0.00458 -0.00154 -0.00294
O5 0.00416 0.01893 -0.00869
O6 0.10837 -0.22973 0.02253
O7 0.00029 0.00347 -0.00121
O8 -0.00134 -0.00452 -0.00365
O9 0.00212 0.00761 0.00823
O10 0.00474 0.05105 -0.01992
O11 0.00002 0.00023 -0.00054
O12 -0.00284 0.00071 -0.00547
O13 -0.00457 -0.01444 -0.01655
O14 0.00271 0.00564 -0.00479
O15 0.00508 -0.00253 -0.00486
O16 0.00171 -0.00035 -0.00059
O17 0.00106 -0.00079 0.00273
O18 -0.02120 0.03880 -0.00215
O19 0.00247 0.00491 -0.00004
O20 -0.02050 -0.00119 0.02682
O21 0.00190 0.00790 0.00303
O22 0.00271 -0.00504 0.00475
O23 0.00090 -0.00280 0.00373
O24 0.00098 0.00033 0.00145
Na1 -0.00010 -0.00150 0.00090
K1 -0.00146 0.00539 0.00149
K2 -0.00108 -0.00075 -0.00243
Ca1 -0.00077 0.01086 -0.00056
Ca2 0.00148 -0.00263 -0.00430
Ca3 -0.00201 0.01164 0.00373
Ca4 -0.00030 0.02082 -0.00097
Ca5 -0.00047 -0.01130 -0.00192
Ca6 0.00136 -0.00061 -0.00188
Cu1 0.00020 0.00110 0.00275
Ta1 -0.00418 -0.02375 -0.00151
Ta2 -0.07251 0.11008 -0.01677
Ta3 -0.00572 -0.00349 -0.00825
Ta4 0.00080 0.01113 -0.00018
Ta5 0.00280 0.01745 -0.00487
Ta6 -0.00675 -0.01353 0.01267
Tl1 0.00018 -0.00074 0.00258
Tl2 0.00011 -0.00339 0.00849

O6 moved by 0.00001 -0.01500 0.00000
O1 0.00012 0.01454 -0.00006
O2 -0.00365 -0.01166 0.00016
O3 -0.00281 0.00337 -0.00868
O4 0.00740 0.00440 0.00316
O5 -0.00621 -0.01930 0.01049
O6 -0.10267 0.22655 -0.01920
O7 0.00194 -0.00411 0.00196
O8 0.00251 0.00213 -0.00302
O9 -0.00313 -0.00831 -0.00982
O10 -0.00544 -0.05172 0.01864
O11 -0.00177 0.00167 0.00234
O12 0.00036 -0.00078 0.00260
O13 0.00774 0.01606 0.01722
O14 -0.00021 -0.00615 0.00126
O15 -0.00515 -0.00232 0.00562
O16 -0.00098 -0.00265 0.00531
O17 -0.00056 -0.00110 -0.00331
O18 0.02257 -0.03565 0.00204
O19 0.00192 -0.00477 -0.00292
O20 0.02057 0.00040 -0.02698
O21 -0.00156 -0.00776 -0.00302
O22 0.00020 0.00417 -0.00279
O23 0.00032 0.00061 -0.00211
O24 0.00162 0.00241 -0.00175
Na1 -0.00170 0.00144 -0.00152
K1 0.00165 -0.00697 -0.00051
K2 -0.00012 0.00201 0.00256
Ca1 -0.00058 -0.01420 0.00055
Ca2 -0.00113 0.00322 0.00342
Ca3 0.00185 -0.01361 -0.00674
Ca4 0.00194 -0.02013 0.00307
Ca5 -0.00064 0.01364 0.00221
Ca6 -0.00134 0.00290 0.00219
Cu1 0.00025 0.00075 0.00309
Ta1 0.00022 0.02468 0.00617
Ta2 0.06609 -0.10509 0.01648
Ta3 0.00734 0.00884 0.00698
Ta4 -0.00811 -0.00742 -0.00231
Ta5 -0.00839 -0.01832 0.00043
Ta6 0.01031 0.01096 -0.01266
Tl1 -0.00008 -0.00035 -0.00377
Tl2 -0.00071 -0.00240 -0.00680

O6 moved by -0.00013 -0.00740 0.01305
O1 -0.00052 0.00815 -0.00706
O2 -0.00219 -0.00631 -0.00232
O3 -0.00189 0.00541 -0.00321
O4 0.00958 -0.00016 0.00452
O5 -0.00506 -0.01440 0.00459
O6 -0.07038 0.12923 -0.13548
O7 0.00144 -0.00244 0.00132
O8 0.00006 0.00006 0.00073
O9 -0.00015 0.00071 -0.00099
O10 -0.00389 -0.04131 0.00437
O11 -0.00562 0.00792 0.01330
O12 0.00055 -0.00118 0.00257
O13 0.02601 0.00405 0.03032
O14 0.00057 -0.00376 0.00087
O15 -0.00625 -0.01038 0.00507
O16 -0.00133 -0.00397 0.00799
O17 0.00052 -0.00005 0.00302
O18 0.01782 -0.02506 0.00420
O19 0.00224 -0.00200 -0.00358
O20 -0.01232 0.01666 -0.00838
O21 -0.00152 -0.00469 -0.00316
O22 0.00837 0.00507 0.00084
O23 -0.00064 0.00291 0.00167
O24 0.00345 0.00430 0.00204
Na1 -0.00162 0.00182 -0.00108
K1 -0.00119 -0.00184 0.00364
K2 -0.00062 -0.00100 0.00062
Ca1 0.00393 -0.00412 0.01135
Ca2 0.00020 -0.00206 0.00058
Ca3 0.00324 -0.01193 0.03401
Ca4 0.00239 -0.01222 0.01425
Ca5 -0.00062 0.00924 0.00222
Ca6 -0.00123 0.00035 -0.00124
Cu1 0.00015 0.00107 0.00106
Ta1 -0.00069 0.01540 0.00674
Ta2 0.04050 -0.06116 0.04698
Ta3 0.00577 -0.00170 -0.00594
Ta4 -0.01177 -0.01202 -0.01422
Ta5 -0.00533 -0.00465 -0.00167
Ta6 0.00852 0.01350 -0.00838
Tl1 -0.00020 0.00194 -0.00547
Tl2 -0.00029 0.00058 -0.00671

O6 moved by 0.00013 0.00740 -0.01305
O1 -0.00006 -0.00688 0.00802
O2 0.00222 0.00520 0.00264
O3 0.00043 -0.00270 0.00241
O4 -0.00653 0.00299 -0.00429
O5 0.00304 0.01415 -0.00298
O6 0.07043 -0.13020 0.13161
O7 0.00081 0.00181 -0.00052
O8 0.00116 -0.00246 -0.00748
O9 -0.00084 -0.00130 -0.00042
O10 0.00305 0.03991 -0.00495
O11 0.00372 -0.00577 -0.01114
O12 -0.00305 0.00112 -0.00549
O13 -0.02350 -0.00233 -0.03013
O14 0.00191 0.00322 -0.00431
O15 0.00606 0.00534 -0.00430
O16 0.00208 0.00097 -0.00330
O17 -0.00001 -0.00182 -0.00357
O18 -0.01620 0.02773 -0.00448
O19 0.00216 0.00214 0.00057
O20 0.01256 -0.01721 0.00778
O21 0.00185 0.00482 0.00312
O22 -0.00533 -0.00586 0.00108
O23 0.00187 -0.00512 -0.00004
O24 -0.00087 -0.00158 -0.00234
Na1 -0.00018 -0.00186 0.00049
K1 0.00095 0.00064 -0.00253
K2 -0.00058 0.00222 -0.00046
Ca1 -0.00408 0.00205 -0.01090
Ca2 0.00014 0.00263 -0.00142
Ca3 -0.00297 0.00967 -0.03318
Ca4 -0.00113 0.01261 -0.01197
Ca5 -0.00048 -0.00687 -0.00192
Ca6 0.00122 0.00191 0.00147
Cu1 0.00030 0.00079 0.00480
Ta1 -0.00328 -0.01442 -0.00210
Ta2 -0.04190 0.06336 -0.04449
Ta3 -0.00406 0.00690 0.00438
Ta4 0.00453 0.01591 0.01180
Ta5 -0.00043 0.00365 -0.00263
Ta6 -0.00500 -0.01594 0.00862
Tl1 0.00029 -0.00303 0.00422
Tl2 -0.00031 -0.00639 0.00830

O7 moved by 0.01500 0.00000 -0.00001
O1 -0.00029 0.00062 0.00065
O2 0.00468 0.01969 0.01255
O3 -0.00015 0.00374 -0.00298
O4 0.00093 0.00154 0.00121
O5 0.00533 -0.00195 -0.00625
O6 0.00056 0.00000 0.00020
O7 -0.25195 0.04326 -0.12694
O8 0.00034 -0.00135 -0.00376
O9 0.01811 -0.00588 0.00560
O10 0.00637 0.00754 -0.00298
O11 0.00566 -0.00102 0.00358
O12 0.00146 0.00053 0.00230
O13 0.00208 -0.00009 -0.00119
O14 0.05216 0.00737 -0.01557
O15 0.00050 0.00059 0.00181
O16 -0.00062 -0.00078 0.00558
O17 0.00010 0.00032 0.00110
O18 0.00576 -0.02245 -0.00226
O19 -0.02335 -0.00284 0.00388
O20 0.00089 -0.00183 0.00063
O21 0.02874 0.00443 0.01785
O22 0.00105 -0.00137 0.00198
O23 0.00139 -0.00165 0.00228
O24 -0.00049 -0.00298 0.00178
Na1 0.00029 -0.00077 -0.00073
K1 0.00322 0.00164 0.00271
K2 -0.00065 0.00142 -0.00049
Ca1 -0.00418 -0.00291 0.00286
Ca2 0.00049 0.00252 -0.00479
Ca3 -0.00034 -0.00126 -0.00297
Ca4 0.00397 -0.00043 0.00293
Ca5 0.01730 0.00459 -0.00716
Ca6 0.00645 0.00832 -0.00658
Cu1 -0.00014 0.00108 0.00241
Ta1 0.15575 -0.03657 0.12156
Ta2 -0.01231 0.00531 0.00202
Ta3 -0.01692 -0.00891 0.00627
Ta4 -0.00200 0.00357 -0.00035
Ta5 -0.00169 -0.00102 -0.00525
Ta6 -0.00876 -0.01248 -0.00970
Tl1 0.00271 -0.00503 -0.00382
Tl2 -0.00242 -0.00454 -0.00001

O7 moved by -0.01500 0.00000 0.00001
O1 -0.00049 0.00061 0.00045
O2 -0.00474 -0.02059 -0.01218
O3 -0.00145 -0.00114 0.00216
O4 0.00195 0.00124 -0.00092
O5 -0.00736 0.00193 0.00799
O6 -0.00279 0.00164 0.00038
O7 0.24840 -0.04059 0.11574
O8 0.00088 -0.00104 -0.00303
O9 -0.01914 0.00543 -0.00716
O10 -0.00729 -0.00973 0.00225
O11 -0.00740 0.00301 -0.00173
O12 -0.00393 -0.00061 -0.00517
O13 0.00078 0.00183 0.00163
O14 -0.04876 -0.00773 0.01172
O15 -0.00058 -0.00548 -0.00106
O16 0.00131 -0.00217 -0.00083
O17 0.00034 -0.00221 -0.00158
O18 -0.00437 0.02510 0.00205
O19 0.02738 0.00312 -0.00725
O20 -0.00084 0.00127 -0.00097
O21 -0.02822 -0.00420 -0.01761
O22 0.00197 0.00053 0.00006
O23 -0.00021 -0.00050 -0.00064
O24 0.00304 0.00563 -0.00205
Na1 -0.00209 0.00071 0.00012
K1 -0.00351 -0.00275 -0.00156
K2 -0.00057 -0.00019 0.00061
Ca1 0.00408 0.00092 -0.00240
Ca2 -0.00010 -0.00196 0.00387
Ca3 0.00015 -0.00068 -0.00007
Ca4 -0.00324 0.00051 -0.00058
Ca5 -0.02119 -0.00265 0.00924
Ca6 -0.00650 -0.00606 0.00682
Cu1 0.00059 0.00079 0.00345
Ta1 -0.15150 0.03429 -0.10621
Ta2 0.01430 -0.00527 -0.00047
Ta3 0.01872 0.01401 -0.00749
Ta4 -0.00520 0.00036 -0.00209
Ta5 -0.00394 0.00024 0.00065
Ta6 0.01232 0.00981 0.00969
Tl1 -0.00265 0.00382 0.00249
Tl2 0.00183 -0.00124 0.00169

O7 moved by -0.00001 0.01500 0.00000
O1 0.00105 0.00324 0.00054
O2 0.00794 -0.00779 0.00909
O3 0.00712 0.01358 -0.00566
O4 0.00137 -0.00127 0.00399
O5 -0.00363 -0.00180 0.00428
O6 -0.00343 0.00463 -0.00002
O7 0.04346 -0.08342 0.09155
O8 -0.00097 0.00313 -0.00322
O9 -0.01551 0.00312 -0.00545
O10 0.00296 0.00219 -0.00170
O11 -0.00309 -0.00291 -0.00207
O12 -0.00034 -0.00041 -0.00020
O13 0.00246 0.00522 0.00260
O14 -0.00041 -0.01019 0.00348
O15 -0.00009 -0.00370 0.00085
O16 -0.00027 0.00358 0.00089
O17 0.00057 -0.00507 -0.00546
O18 -0.00915 0.01060 -0.00548
O19 0.00164 -0.00517 -0.02150
O20 -0.00013 0.00114 -0.00216
O21 -0.00594 -0.00139 -0.00736
O22 0.00164 -0.00024 -0.00079
O23 0.00026 0.00160 -0.00346
O24 0.00332 0.00954 -0.00332
Na1 -0.00113 0.00070 -0.00177
K1 0.00112 -0.00621 -0.00278
K2 -0.00063 -0.00041 0.00189
Ca1 -0.00055 -0.00320 -0.00337
Ca2 0.00048 -0.00175 0.00387
Ca3 -0.00006 -0.00031 -0.00048
Ca4 -0.00037 -0.00650 0.00282
Ca5 0.00480 0.01319 -0.00576
Ca6 -0.00404 0.02028 -0.01913
Cu1 0.00101 0.00012 0.00297
Ta1 -0.03468 0.05509 -0.03386
Ta2 0.00437 -0.01079 0.00215
Ta3 0.00482 0.01054 0.00700
Ta4 -0.00476 -0.01398 0.00349
Ta5 -0.00197 0.00228 0.00052
Ta6 0.00221 0.00508 -0.00303
Tl1 -0.00081 0.00081 -0.00373
Tl2 -0.00063 -0.00316 -0.00025

O7 moved by 0.00001 -0.01500 0.00000
O1 -0.00178 -0.00198 0.00056
O2 -0.00787 0.00657 -0.00868
O3 -0.00842 -0.01074 0.00472
O4 0.00151 0.00411 -0.00380
O5 0.00161 0.00159 -0.00264
O6 0.00116 -0.00295 0.00061
O7 -0.04067 0.08074 -0.08854
O8 0.00219 -0.00552 -0.00356
O9 0.01430 -0.00377 0.00392
O10 -0.00387 -0.00420 0.00102
O11 0.00126 0.00485 0.00399
O12 -0.00221 0.00034 -0.00278
O13 0.00043 -0.00342 -0.00211
O14 0.00260 0.00958 -0.00679
O15 0.00007 -0.00132 -0.00015
O16 0.00109 -0.00660 0.00367
O17 -0.00003 0.00317 0.00494
O18 0.01081 -0.00779 0.00555
O19 0.00277 0.00561 0.01837
O20 0.00020 -0.00166 0.00182
O21 0.00599 0.00143 0.00695
O22 0.00138 -0.00057 0.00281
O23 0.00100 -0.00383 0.00505
O24 -0.00073 -0.00679 0.00298
Na1 -0.00066 -0.00072 0.00119
K1 -0.00137 0.00517 0.00391
K2 -0.00056 0.00161 -0.00172
Ca1 0.00041 0.00129 0.00377
Ca2 -0.00013 0.00223 -0.00467
Ca3 -0.00009 -0.00163 -0.00255
Ca4 0.00113 0.00662 -0.00054
Ca5 -0.00574 -0.01071 0.00587
Ca6 0.00393 -0.01739 0.01807
Cu1 -0.00053 0.00174 0.00291
Ta1 0.03053 -0.05331 0.03804
Ta2 -0.00244 0.01067 -0.00061
Ta3 -0.00317 -0.00506 -0.00852
Ta4 -0.00256 0.01778 -0.00581
Ta5 -0.00376 -0.00307 -0.00506
Ta6 0.00125 -0.00738 0.00343
Tl1 0.00093 -0.00201 0.00247
Tl2 0.00002 -0.00268 0.00188

O7 moved by -0.00013 -0.00740 0.01305
O1 -0.00183 -0.00135 0.00215
O2 0.00585 0.02184 0.00691
O3 -0.00881 -0.01021 0.00057
O4 0.00152 0.00178 0.00289
O5 -0.00031 0.00460 0.00046
O6 0.00118 -0.00240 0.00060
O7 -0.12722 0.11731 -0.28036
O8 0.00105 -0.00166 -0.00569
O9 0.01362 -0.00482 -0.00133
O10 -0.00141 -0.00477 -0.00324
O11 0.00811 0.00176 0.00546
O12 0.00260 0.00033 0.00549
O13 -0.00021 -0.00381 -0.00522
O14 0.00397 0.00970 -0.02291
O15 -0.00154 0.00376 0.00331
O16 -0.00398 -0.00210 0.01230
O17 -0.00346 0.00271 0.01068
O18 0.01074 -0.02425 -0.00324
O19 0.00151 -0.01725 0.05492
O20 0.00028 -0.00351 0.00316
O21 0.01953 0.00527 0.02715
O22 0.00171 -0.00384 0.00491
O23 0.00046 -0.00380 0.00641
O24 -0.00376 -0.01173 0.00740
Na1 -0.00032 -0.00341 -0.00386
K1 0.00034 0.00041 0.00593
K2 0.00020 0.00347 -0.00437
Ca1 -0.00133 -0.00235 0.00723
Ca2 -0.00193 0.00715 -0.01171
Ca3 -0.00092 -0.00224 -0.00576
Ca4 0.00219 0.00697 0.00345
Ca5 -0.01808 -0.00902 0.02900
Ca6 0.00745 -0.01892 0.03273
Cu1 -0.00049 0.00232 0.00173
Ta1 0.10684 -0.05523 0.15234
Ta2 -0.00705 0.01533 0.00211
Ta3 -0.00465 -0.00035 -0.00064
Ta4 0.00201 0.01538 -0.00504
Ta5 -0.00109 -0.00250 -0.01435
Ta6 -0.00280 -0.01707 -0.02061
Tl1 0.00089 -0.00825 -0.00316
Tl2 -0.00085 -0.00525 0.00223

O7 moved by 0.00013 0.00740 -0.01305
O1 0.00109 0.00259 -0.00110
O2 -0.00594 -0.02286 -0.00666
O3 0.00744 0.01297 -0.00134
O4 0.00134 0.00097 -0.00261
O5 -0.00162 -0.00478 0.00109
O6 -0.00342 0.00407 -0.00003
O7 0.12128 -0.11951 0.27653
O8 0.00014 -0.00070 -0.00104
O9 -0.01471 0.00415 -0.00001
O10 0.00060 0.00285 0.00248
O11 -0.01011 0.00018 -0.00354
O12 -0.00512 -0.00037 -0.00843
O13 0.00313 0.00565 0.00575
O14 -0.00178 -0.01032 0.01954
O15 0.00152 -0.00876 -0.00260
O16 0.00478 -0.00079 -0.00768
O17 0.00410 -0.00466 -0.01134
O18 -0.00928 0.02704 0.00306
O19 0.00273 0.01706 -0.05638
O20 -0.00020 0.00296 -0.00359
O21 -0.01908 -0.00513 -0.02695
O22 0.00132 0.00295 -0.00293
O23 0.00079 0.00159 -0.00475
O24 0.00649 0.01476 -0.00772
Na1 -0.00146 0.00332 0.00329
K1 -0.00060 -0.00149 -0.00484
K2 -0.00135 -0.00226 0.00454
Ca1 0.00119 0.00044 -0.00682
Ca2 0.00219 -0.00660 0.01088
Ca3 0.00077 0.00034 0.00278
Ca4 -0.00142 -0.00691 -0.00108
Ca5 0.01576 0.01141 -0.02832
Ca6 -0.00805 0.02398 -0.03625
Cu1 0.00098 -0.00049 0.00413
Ta1 -0.10037 0.05487 -0.14112
Ta2 0.00894 -0.01550 -0.00051
Ta3 0.00630 0.00574 -0.00110
Ta4 -0.00943 -0.01172 0.00253
Ta5 -0.00461 0.00186 0.00995
Ta6 0.00623 0.01447 0.02095
Tl1 -0.00081 0.00720 0.00184
Tl2 0.00024 -0.00059 -0.00064

O8 moved by 0.01500 0.00000 -0.00001
O1 -0.00095 0.00081 0.00471
O2 0.00039 -0.00057 0.00104
O3 0.00169 -0.01567 0.00619
O4 0.00071 0.00052 0.00104
O5 0.00052 -0.00024 0.00217
O6 0.00846 -0.00110 -0.00128
O7 0.00084 -0.00191 0.00000
O8 -0.23705 0.06919 -0.01622
O9 0.00423 0.00210 0.00243
O10 0.00514 0.00018 -0.00294
O11 0.00204 -0.00323 -0.00061
O12 0.00597 0.00208 0.00809
O13 0.05146 0.01154 0.02016
O14 0.00100 -0.00460 0.00035
O15 0.00099 -0.00296 0.00094
O16 0.00448 0.01327 -0.01594
O17 -0.00147 -0.00562 -0.00104
O18 -0.00096 0.00180 -0.00019
O19 0.00167 0.00001 -0.00237
O20 0.00026 -0.00176 0.00009
O21 0.00123 0.00149 -0.00096
O22 0.00042 -0.00018 -0.00263
O23 0.02440 -0.03005 -0.00895
O24 -0.01991 -0.00081 -0.00660
Na1 0.00057 -0.00041 -0.00109
K1 0.00311 -0.00245 0.00080
K2 -0.00117 -0.00028 0.00082
Ca1 -0.00338 -0.00028 -0.00376
Ca2 0.00149 0.00163 0.00341
Ca3 -0.00047 0.00011 -0.00022
Ca4 0.00651 -0.00040 0.00499
Ca5 -0.00073 0.00181 0.00015
Ca6 0.00178 0.00260 -0.00071
Cu1 0.08381 -0.02136 0.07104
Ta1 -0.00107 0.00177 0.00268
Ta2 -0.00986 -0.00656 -0.01511
Ta3 -0.00619 0.01997 -0.00861
Ta4 0.08539 -0.02677 -0.03791
Ta5 -0.00086 0.00126 -0.00339
Ta6 -0.01299 -0.00415 0.00066
Tl1 0.00168 0.00194 -0.00353
Tl2 -0.00317 -0.00271 0.00230

O8 moved by -0.01500 0.00000 0.00001
O1 0.00010 0.00044 -0.00369
O2 -0.00035 -0.00055 -0.00068
O3 -0.00327 0.01818 -0.00689
O4 0.00215 0.00226 -0.00074
O5 -0.00249 0.00012 -0.00057
O6 -0.01065 0.00274 0.00198
O7 0.00138 0.00126 0.00074
O8 0.23526 -0.06790 0.02056
O9 -0.00522 -0.00278 -0.00388
O10 -0.00595 -0.00218 0.00224
O11 -0.00379 0.00515 0.00249
O12 -0.00845 -0.00205 -0.01133
O13 -0.04715 -0.00943 -0.01907
O14 0.00148 0.00402 -0.00380
O15 -0.00106 -0.00193 -0.00022
O16 -0.00368 -0.01601 0.02035
O17 0.00194 0.00366 0.00050
O18 0.00233 0.00101 0.00003
O19 0.00271 0.00015 -0.00064
O20 -0.00023 0.00118 -0.00041
O21 -0.00087 -0.00133 0.00091
O22 0.00258 -0.00067 0.00461
O23 -0.02263 0.02739 0.01047
O24 0.02223 0.00351 0.00639
Na1 -0.00235 0.00034 0.00048
K1 -0.00339 0.00120 0.00035
K2 -0.00004 0.00151 -0.00066
Ca1 0.00327 -0.00166 0.00415
Ca2 -0.00111 -0.00106 -0.00424
Ca3 0.00027 -0.00205 -0.00280
Ca4 -0.00576 0.00052 -0.00261
Ca5 -0.00037 0.00056 0.00015
Ca6 -0.00177 -0.00029 0.00097
Cu1 -0.08746 0.02386 -0.07090
Ta1 -0.00288 -0.00085 0.00200
Ta2 0.01191 0.00635 0.01633
Ta3 0.00782 -0.01444 0.00711
Ta4 -0.08716 0.02638 0.03017
Ta5 -0.00474 -0.00202 -0.00109
Ta6 0.01640 0.00151 -0.00031
Tl1 -0.00158 -0.00295 0.00219
Tl2 0.00257 -0.00316 -0.00064

O8 moved by -0.00001 0.01500 0.00000
O1 -0.00025 -0.00183 -0.00262
O2 -0.00069 0.00073 -0.00100
O3 -0.01400 0.02046 -0.00401
O4 0.00237 0.00429 -0.00743
O5 -0.00047 0.00051 -0.00131
O6 -0.00159 -0.00249 -0.00018
O7 0.00096 0.00401 0.00231
O8 0.06786 -0.09986 -0.06202
O9 0.00096 0.00295 -0.00133
O10 -0.00500 -0.00143 0.00163
O11 -0.00428 0.00641 0.00419
O12 -0.00890 -0.00745 -0.00943
O13 -0.00365 -0.01202 -0.00703
O14 0.00260 0.00504 -0.00404
O15 0.00035 -0.00284 -0.00063
O16 -0.00015 -0.01590 0.01068
O17 0.00420 0.00775 0.00097
O18 0.00400 0.00444 0.00276
O19 0.00222 0.00050 0.00077
O20 0.00047 0.00098 0.00041
O21 -0.00049 -0.00086 0.00067
O22 0.00280 0.00085 0.00660
O23 -0.00898 0.01700 0.00731
O24 0.00108 0.01891 0.03142
Na1 -0.00159 0.00107 0.00049
K1 -0.00164 0.00021 0.00407
K2 -0.00127 0.00088 -0.00182
Ca1 0.00181 0.00015 0.00515
Ca2 0.00163 -0.00179 -0.00663
Ca3 0.00107 -0.00216 -0.00167
Ca4 -0.00389 0.01485 0.01471
Ca5 -0.00021 -0.00121 0.00007
Ca6 -0.00131 -0.01037 -0.00023
Cu1 -0.01037 0.02175 -0.00419
Ta1 -0.00301 -0.00568 0.00076
Ta2 0.00150 0.00705 0.00107
Ta3 0.00381 -0.01564 -0.00363
Ta4 -0.02998 0.04547 0.01495
Ta5 -0.00746 -0.00404 0.00033
Ta6 0.00836 0.00160 0.00217
Tl1 0.00023 0.00049 0.00519
Tl2 0.00089 -0.00273 0.00050

O8 moved by 0.00001 -0.01500 0.00000
O1 -0.00049 0.00310 0.00364
O2 0.00075 -0.00185 0.00138
O3 0.01280 -0.01798 0.00312
O4 0.00049 -0.00146 0.00756
O5 -0.00155 -0.00066 0.00298
O6 -0.00066 0.00416 0.00071
O7 0.00126 -0.00464 -0.00150
O8 -0.06930 0.09818 0.05559
O9 -0.00199 -0.00360 -0.00016
O10 0.00411 -0.00062 -0.00235
O11 0.00248 -0.00443 -0.00229
O12 0.00638 0.00739 0.00643
O13 0.00643 0.01385 0.00745
O14 -0.00007 -0.00558 0.00055
O15 -0.00037 -0.00214 0.00135
O16 0.00084 0.01292 -0.00597
O17 -0.00361 -0.00953 -0.00153
O18 -0.00251 -0.00160 -0.00285
O19 0.00216 -0.00033 -0.00376
O20 -0.00038 -0.00152 -0.00080
O21 0.00086 0.00104 -0.00066
O22 0.00023 -0.00168 -0.00457
O23 0.01002 -0.01905 -0.00558
O24 0.00147 -0.01633 -0.03240
Na1 -0.00019 -0.00112 -0.00111
K1 0.00138 -0.00158 -0.00281
K2 0.00009 0.00034 0.00195
Ca1 -0.00196 -0.00213 -0.00472
Ca2 -0.00132 0.00232 0.00574
Ca3 -0.00122 0.00021 -0.00134
Ca4 0.00455 -0.01469 -0.01171
Ca5 -0.00086 0.00359 0.00021
Ca6 0.00136 0.01266 0.00051
Cu1 0.01175 -0.02041 0.01093
Ta1 -0.00102 0.00654 0.00387
Ta2 0.00042 -0.00705 0.00060
Ta3 -0.00224 0.02081 0.00229
Ta4 0.02468 -0.04193 -0.01866
Ta5 0.00169 0.00324 -0.00477
Ta6 -0.00491 -0.00412 -0.00206
Tl1 -0.00008 -0.00131 -0.00641
Tl2 -0.00151 -0.00302 0.00113

O8 moved by -0.00013 -0.00740 0.01305
O1 0.00664 -0.00042 0.01364
O2 0.00239 -0.00186 0.00285
O3 0.00793 -0.00649 -0.00786
O4 0.00007 -0.00206 0.00563
O5 -0.00412 -0.00221 0.00504
O6 -0.00961 0.00224 0.00440
O7 0.00087 -0.00229 -0.00279
O8 -0.04448 -0.00428 -0.18669
O9 -0.00333 -0.00318 -0.00376
O10 -0.00324 0.00316 -0.00277
O11 -0.00016 -0.00006 0.00060
O12 0.00851 0.00315 0.00304
O13 0.00859 0.00380 -0.00974
O14 0.00163 -0.00126 -0.00342
O15 0.00101 -0.00685 0.00317
O16 -0.00763 -0.00229 0.01140
O17 -0.00029 -0.00236 0.00396
O18 0.00177 0.00752 -0.00073
O19 0.00251 0.00156 -0.00058
O20 -0.00030 0.00186 0.00399
O21 0.00044 0.00137 0.00268
O22 0.00348 -0.00149 0.00818
O23 -0.00536 0.00802 0.00525
O24 -0.00198 0.01952 0.00459
Na1 -0.00092 0.00061 -0.00257
K1 0.00110 0.00308 -0.00107
K2 -0.00045 -0.00051 -0.00139
Ca1 -0.00111 0.00249 -0.00064
Ca2 0.00002 -0.00211 -0.00431
Ca3 0.00019 0.00028 -0.00547
Ca4 -0.00294 0.00340 0.01768
Ca5 -0.00012 0.00058 0.00016
Ca6 -0.00030 0.00350 0.00356
Cu1 0.08091 -0.02496 0.10028
Ta1 -0.00244 -0.00293 0.00318
Ta2 0.00250 -0.00846 0.00173
Ta3 0.00121 0.00259 0.00807
Ta4 -0.04009 0.00626 0.04623
Ta5 -0.00372 0.00436 -0.01750
Ta6 0.00280 0.00332 -0.01241
Tl1 -0.00176 -0.00384 0.00026
Tl2 -0.00027 -0.00274 0.00413

O8 moved by 0.00013 0.00740 -0.01305
O1 -0.00724 0.00168 -0.01237
O2 -0.00233 0.00071 -0.00249
O3 -0.00933 0.00913 0.00690
O4 0.00280 0.00485 -0.00537
O5 0.00210 0.00206 -0.00338
O6 0.00723 -0.00053 -0.00380
O7 0.00136 0.00166 0.00357
O8 0.05134 0.00155 0.18213
O9 0.00227 0.00251 0.00222
O10 0.00234 -0.00517 0.00201
O11 -0.00165 0.00206 0.00132
O12 -0.01124 -0.00330 -0.00613
O13 -0.00594 -0.00200 0.00999
O14 0.00090 0.00075 -0.00010
O15 -0.00105 0.00190 -0.00243
O16 0.00862 -0.00072 -0.00698
O17 0.00085 0.00054 -0.00447
O18 -0.00030 -0.00469 0.00058
O19 0.00187 -0.00139 -0.00239
O20 0.00038 -0.00236 -0.00434
O21 -0.00007 -0.00123 -0.00271
O22 -0.00047 0.00068 -0.00613
O23 0.00629 -0.00982 -0.00356
O24 0.00454 -0.01681 -0.00470
Na1 -0.00087 -0.00065 0.00195
K1 -0.00137 -0.00451 0.00240
K2 -0.00074 0.00173 0.00150
Ca1 0.00096 -0.00443 0.00110
Ca2 0.00032 0.00265 0.00338
Ca3 -0.00035 -0.00223 0.00241
Ca4 0.00353 -0.00272 -0.01458
Ca5 -0.00096 0.00180 0.00015
Ca6 0.00033 -0.00127 -0.00325
Cu1 -0.08562 0.02676 -0.09822
Ta1 -0.00158 0.00383 0.00149
Ta2 -0.00053 0.00833 0.00001
Ta3 0.00039 0.00254 -0.00934
Ta4 0.03306 -0.00288 -0.04782
Ta5 -0.00198 -0.00517 0.01286
Ta6 0.00057 -0.00587 0.01262
Tl1 0.00192 0.00307 -0.00156
Tl2 -0.00037 -0.00305 -0.00250

O9 moved by 0.01500 0.00000 -0.00001
O1 0.00219 0.00046 0.00342
O2 0.00300 -0.00047 -0.00057
O3 0.03036 -0.00804 0.00058
O4 0.00308 0.00376 0.00159
O5 -0.00644 -0.00028 0.00666
O6 -0.00463 0.00342 0.00212
O7 0.01980 -0.01530 0.00847
O8 0.00533 0.00030 -0.00572
O9 -0.24978 -0.07876 -0.11132
O10 -0.00134 -0.00193 -0.00071
O11 -0.02835 0.00249 0.00054
O12 -0.00134 -0.00037 -0.00038
O13 0.00117 -0.00042 -0.00020
O14 0.02064 0.03117 -0.02043
O15 -0.00113 0.00011 0.00107
O16 0.00074 -0.00315 0.00439
O17 0.03284 0.01433 0.02018
O18 0.00162 0.00153 -0.00085
O19 0.00444 -0.00059 -0.00048
O20 -0.00088 -0.00014 0.00248
O21 0.00060 -0.00085 0.00099
O22 0.00316 -0.00125 0.00284
O23 0.00994 -0.01964 0.01453
O24 0.01171 0.00696 -0.00126
Na1 -0.00123 0.00014 -0.00124
K1 0.00542 0.00165 0.00683
K2 0.00062 0.00077 0.00096
Ca1 0.02314 -0.00710 -0.01008
Ca2 -0.00191 0.00175 -0.00270
Ca3 0.00038 -0.00216 -0.00406
Ca4 -0.00036 -0.00141 0.00000
Ca5 0.00791 0.01118 -0.00585
Ca6 -0.00824 0.00236 0.00720
Cu1 0.00054 -0.00089 0.00420
Ta1 -0.02317 0.00073 0.00595
Ta2 0.00393 -0.00096 0.00018
Ta3 0.15524 0.05839 0.09123
Ta4 -0.01966 0.01443 -0.00329
Ta5 -0.00383 -0.00450 -0.01452
Ta6 0.00488 -0.00114 -0.00424
Tl1 -0.00091 -0.00199 0.00088
Tl2 0.00055 -0.00458 0.00059

O9 moved by -0.01500 0.00000 0.00001
O1 -0.00289 0.00079 -0.00236
O2 -0.00290 -0.00063 0.00095
O3 -0.03224 0.01097 -0.00144
O4 -0.00022 -0.00096 -0.00136
O5 0.00446 0.00016 -0.00522
O6 0.00238 -0.00181 -0.00156
O7 -0.01745 0.01448 -0.00758
O8 -0.00412 -0.00266 -0.00105
O9 0.25580 0.08387 0.11816
O10 0.00047 -0.00008 -0.00002
O11 0.02680 -0.00026 0.00179
O12 -0.00116 0.00032 -0.00256
O13 0.00178 0.00220 0.00071
O14 -0.01799 -0.03196 0.01710
O15 0.00112 -0.00509 -0.00036
O16 0.00006 0.00021 0.00023
O17 -0.03258 -0.01639 -0.02087
O18 -0.00014 0.00128 0.00073
O19 -0.00006 0.00076 -0.00251
O20 0.00098 -0.00041 -0.00287
O21 -0.00021 0.00104 -0.00101
O22 -0.00015 0.00041 -0.00085
O23 -0.00855 0.01754 -0.01295
O24 -0.00905 -0.00412 0.00090
Na1 -0.00055 -0.00019 0.00064
K1 -0.00512 -0.00256 -0.00517
K2 -0.00180 0.00045 -0.00083
Ca1 -0.02411 0.00577 0.01162
Ca2 0.00224 -0.00122 0.00185
Ca3 -0.00052 0.00022 0.00102
Ca4 0.00113 0.00149 0.00232
Ca5 -0.00885 -0.00905 0.00632
Ca6 0.00959 -0.00055 -0.00776
Cu1 -0.00005 0.00273 0.00168
Ta1 0.01904 0.00013 -0.00134
Ta2 -0.00206 0.00091 0.00140
Ta3 -0.16168 -0.05903 -0.10226
Ta4 0.01216 -0.01076 0.00094
Ta5 -0.00189 0.00378 0.01010
Ta6 -0.00152 -0.00145 0.00454
Tl1 0.00100 0.00092 -0.00210
Tl2 -0.00116 -0.00126 0.00104

O9 moved by -0.00001 0.01500 0.00000
O1 -0.00189 0.00382 0.00556
O2 -0.00096 -0.00690 -0.00085
O3 -0.00592 -0.00549 -0.00521
O4 0.00140 0.00248 0.00156
O5 -0.00066 -0.00451 0.00114
O6 -0.00295 0.00882 0.00598
O7 -0.00450 0.00312 -0.00288
O8 0.00308 0.00208 -0.00478
O9 -0.08055 -0.12823 -0.09919
O10 0.00068 0.00340 -0.00095
O11 -0.00446 0.01479 0.03447
O12 -0.00224 0.00065 -0.00221
O13 0.00014 0.00626 0.00122
O14 0.03059 0.02442 -0.01542
O15 -0.00017 -0.00097 0.00192
O16 0.00097 0.00003 0.00037
O17 0.01111 0.01129 0.01192
O18 -0.00062 0.00708 -0.00059
O19 0.00367 0.00147 -0.00484
O20 -0.00068 -0.00028 0.00383
O21 -0.00009 -0.00099 -0.00328
O22 0.00123 -0.00051 0.00316
O23 -0.00865 -0.01190 -0.00772
O24 0.00271 0.00090 -0.00298
Na1 -0.00099 0.00019 -0.00012
K1 0.00144 0.00310 0.00234
K2 -0.00060 0.00132 0.00144
Ca1 0.00044 0.00768 -0.00083
Ca2 0.00032 0.00082 0.00112
Ca3 0.00016 -0.00298 -0.00827
Ca4 -0.00070 -0.00320 -0.00026
Ca5 0.00191 -0.00439 0.01036
Ca6 -0.00063 0.01734 0.00442
Cu1 -0.00029 -0.00152 0.00523
Ta1 -0.00932 -0.00120 0.01860
Ta2 0.00566 -0.01170 -0.00330
Ta3 0.06466 0.07999 0.05778
Ta4 -0.00347 -0.00118 0.00396
Ta5 -0.00227 -0.00267 -0.01408
Ta6 0.00277 0.00007 0.00145
Tl1 -0.00034 -0.00459 -0.00084
Tl2 0.00000 -0.00791 0.00075

O9 moved by 0.00001 -0.01500 0.00000
O1 0.00112 -0.00260 -0.00443
O2 0.00101 0.00578 0.00123
O3 0.00455 0.00806 0.00436
O4 0.00149 0.00036 -0.00132
O5 -0.00133 0.00440 0.00046
O6 0.00068 -0.00709 -0.00532
O7 0.00683 -0.00378 0.00365
O8 -0.00179 -0.00447 -0.00201
O9 0.08183 0.12738 0.09955
O10 -0.00156 -0.00544 0.00021
O11 0.00265 -0.01279 -0.03303
O12 -0.00028 -0.00070 -0.00073
O13 0.00269 -0.00442 -0.00073
O14 -0.02860 -0.02520 0.01205
O15 0.00010 -0.00395 -0.00118
O16 -0.00021 -0.00303 0.00431
O17 -0.01030 -0.01305 -0.01210
O18 0.00206 -0.00425 0.00048
O19 0.00070 -0.00131 0.00187
O20 0.00072 -0.00028 -0.00415
O21 0.00046 0.00117 0.00328
O22 0.00181 -0.00034 -0.00109
O23 0.00995 0.00961 0.00935
O24 -0.00009 0.00178 0.00268
Na1 -0.00080 -0.00025 -0.00048
K1 -0.00166 -0.00433 -0.00121
K2 -0.00060 -0.00009 -0.00131
Ca1 -0.00072 -0.00956 0.00150
Ca2 0.00002 -0.00027 -0.00203
Ca3 -0.00034 0.00103 0.00521
Ca4 0.00144 0.00329 0.00257
Ca5 -0.00296 0.00661 -0.01000
Ca6 0.00090 -0.01503 -0.00423
Cu1 0.00071 0.00332 0.00069
Ta1 0.00535 0.00207 -0.01397
Ta2 -0.00366 0.01157 0.00478
Ta3 -0.06548 -0.07411 -0.06124
Ta4 -0.00382 0.00520 -0.00632
Ta5 -0.00339 0.00184 0.00935
Ta6 0.00070 -0.00266 -0.00126
Tl1 0.00042 0.00346 -0.00035
Tl2 -0.00060 0.00207 0.00089

O9 moved by -0.00013 -0.00740 0.01305
O1 -0.00248 0.00438 0.00557
O2 -0.00065 -0.00157 0.00248
O3 0.00430 0.00013 -0.00948
O4 0.00205 0.00377 0.00144
O5 -0.00765 -0.00218 0.02465
O6 -0.00124 0.00473 0.00165
O7 0.00933 -0.00596 -0.00102
O8 0.00212 -0.00334 -0.00592
O9 -0.05738 -0.02243 -0.14095
O10 -0.00149 -0.00450 -0.00119
O11 -0.00571 0.02585 0.01519
O12 0.00140 -0.00245 0.00404
O13 0.00013 -0.00142 -0.00439
O14 -0.02159 -0.01737 -0.01232
O15 -0.00205 0.00228 0.00336
O16 -0.00172 -0.00611 0.00822
O17 0.01217 0.00839 0.01889
O18 0.00141 -0.00266 0.00031
O19 0.00209 -0.00293 0.00214
O20 -0.00003 0.00028 0.00366
O21 -0.00060 -0.00247 0.00377
O22 0.00131 0.00024 0.00425
O23 0.02409 -0.01496 0.01775
O24 0.00077 -0.00209 0.00116
Na1 -0.00159 0.00016 -0.00223
K1 0.00221 -0.00114 0.00632
K2 0.00017 0.00213 -0.00406
Ca1 -0.00097 -0.00525 0.01314
Ca2 -0.00107 0.00211 -0.00691
Ca3 -0.00019 -0.00433 -0.00742
Ca4 0.00012 0.00038 0.00163
Ca5 -0.00236 0.02017 -0.00826
Ca6 0.00023 -0.00238 0.01509
Cu1 0.00012 0.00327 0.00211
Ta1 -0.00031 0.00612 -0.00530
Ta2 0.00236 0.00095 0.00146
Ta3 0.04595 0.01095 0.07399
Ta4 -0.01099 0.01666 0.00765
Ta5 -0.00133 -0.00653 -0.01560
Ta6 0.00948 0.00214 -0.01848
Tl1 0.00017 -0.00025 0.00112
Tl2 -0.00057 -0.00280 0.00245

O9 moved by 0.00013 0.00740 -0.01305
O1 0.00170 -0.00312 -0.00442
O2 0.00068 0.00046 -0.00214
O3 -0.00560 0.00246 0.00866
O4 0.00083 -0.00092 -0.00120
O5 0.00556 0.00206 -0.02251
O6 -0.00100 -0.00308 -0.00107
O7 -0.00702 0.00532 0.00173
O8 -0.00088 0.00094 -0.00084
O9 0.05776 0.02304 0.13860
O10 0.00060 0.00240 0.00045
O11 0.00388 -0.02406 -0.01311
O12 -0.00388 0.00237 -0.00691
O13 0.00276 0.00320 0.00489
O14 0.02396 0.01678 0.00861
O15 0.00196 -0.00715 -0.00261
O16 0.00245 0.00311 -0.00349
O17 -0.01136 -0.00999 -0.01920
O18 0.00005 0.00547 -0.00044
O19 0.00234 0.00308 -0.00513
O20 0.00010 -0.00085 -0.00398
O21 0.00093 0.00262 -0.00377
O22 0.00171 -0.00110 -0.00219
O23 -0.02329 0.01284 -0.01640
O24 0.00185 0.00480 -0.00145
Na1 -0.00021 -0.00022 0.00162
K1 -0.00237 0.00001 -0.00519
K2 -0.00137 -0.00089 0.00421
Ca1 0.00056 0.00353 -0.01237
Ca2 0.00142 -0.00153 0.00603
Ca3 0.00002 0.00235 0.00434
Ca4 0.00064 -0.00028 0.00069
Ca5 0.00127 -0.01776 0.00868
Ca6 0.00002 0.00460 -0.01485
Cu1 0.00033 -0.00143 0.00376
Ta1 -0.00373 -0.00525 0.01004
Ta2 -0.00041 -0.00099 0.00007
Ta3 -0.04565 -0.00714 -0.07514
Ta4 0.00371 -0.01272 -0.01021
Ta5 -0.00433 0.00568 0.01086
Ta6 -0.00589 -0.00470 0.01851
Tl1 -0.00008 -0.00089 -0.00231
Tl2 -0.00004 -0.00304 -0.00083

O10 moved by 0.01500 0.00000 -0.00001
O1 0.03040 0.01479 -0.01112
O2 0.00084 0.00122 -0.00031
O3 0.00023 0.00270 0.00048
O4 0.00366 0.00410 -0.00278
O5 -0.00248 0.00345 0.00329
O6 -0.02376 0.00611 -0.00109
O7 0.00793 0.00314 0.00123
O8 0.00618 -0.00579 -0.00920
O9 -0.00141 0.00079 -0.00131
O10 -0.23049 -0.10867 0.02597
O11 -0.00139 0.00084 -0.00042
O12 -0.00173 0.00010 -0.00137
O13 0.00786 0.01114 0.02464
O14 0.00102 -0.00049 -0.00310
O15 -0.00059 0.00047 -0.00117
O16 0.00104 -0.00243 0.00389
O17 0.00098 -0.00132 -0.00385
O18 0.04822 -0.01306 -0.00211
O19 0.01646 0.00552 -0.00047
O20 0.00229 0.00011 -0.02123
O21 0.00010 -0.00301 -0.00082
O22 0.00752 -0.00565 0.00594
O23 0.00060 -0.00137 0.00044
O24 0.00417 0.00112 0.00060
Na1 -0.00100 -0.00097 -0.00054
K1 -0.00033 -0.00089 -0.00002
K2 0.00209 0.00111 -0.00290
Ca1 0.00066 -0.00566 0.00013
Ca2 -0.00390 0.00350 0.00071
Ca3 0.00239 -0.00141 0.00038
Ca4 0.01686 -0.00834 0.00103
Ca5 0.00637 -0.00880 -0.00187
Ca6 -0.00021 0.00027 0.00104
Cu1 0.00029 0.00173 0.00213
Ta1 -0.01758 0.01302 0.00633
Ta2 0.13629 0.09893 -0.02799
Ta3 0.00193 0.00133 0.00197
Ta4 -0.01606 -0.00067 -0.00856
Ta5 -0.01285 -0.00215 0.01195
Ta6 0.00368 -0.00238 -0.00081
Tl1 -0.00185 -0.00100 0.00182
Tl2 0.00555 -0.00142 0.00905

O10 moved by -0.01500 0.00000 0.00001
O1 -0.03133 -0.01375 0.01238
O2 -0.00073 -0.00231 0.00073
O3 -0.00168 -0.00003 -0.00134
O4 -0.00081 -0.00132 0.00302
O5 0.00049 -0.00363 -0.00167
O6 0.02179 -0.00408 0.00157
O7 -0.00573 -0.00370 -0.00047
O8 -0.00491 0.00332 0.00227
O9 0.00040 -0.00145 -0.00016
O10 0.23518 0.11782 -0.02991
O11 -0.00041 0.00109 0.00234
O12 -0.00078 -0.00012 -0.00151
O13 -0.00492 -0.00941 -0.02439
O14 0.00157 -0.00008 -0.00037
O15 0.00062 -0.00551 0.00197
O16 -0.00024 -0.00052 0.00074
O17 -0.00043 -0.00055 0.00338
O18 -0.04762 0.01629 0.00205
O19 -0.01208 -0.00522 -0.00243
O20 -0.00211 -0.00055 0.02106
O21 0.00039 0.00311 0.00075
O22 -0.00448 0.00478 -0.00377
O23 0.00066 -0.00085 0.00120
O24 -0.00160 0.00160 -0.00092
Na1 -0.00078 0.00092 -0.00006
K1 0.00011 -0.00027 0.00113
K2 -0.00324 0.00011 0.00311
Ca1 -0.00083 0.00376 0.00030
Ca2 0.00420 -0.00301 -0.00161
Ca3 -0.00252 -0.00050 -0.00344
Ca4 -0.01354 0.00675 0.00167
Ca5 -0.00736 0.01121 0.00213
Ca6 0.00025 0.00202 -0.00078
Cu1 0.00020 0.00012 0.00377
Ta1 0.01340 -0.01245 -0.00172
Ta2 -0.14203 -0.10900 0.03244
Ta3 -0.00036 0.00402 -0.00345
Ta4 0.00873 0.00456 0.00627
Ta5 0.00706 0.00151 -0.01668
Ta6 -0.00029 -0.00013 0.00102
Tl1 0.00191 -0.00011 -0.00297
Tl2 -0.00613 -0.00444 -0.00765

O10 moved by -0.00001 0.01500 0.00000
O1 0.01949 0.02205 -0.01584
O2 0.00002 0.00576 0.00007
O3 -0.00048 0.00546 0.00082
O4 0.00383 0.00613 -0.00381
O5 -0.00458 0.01216 0.00744
O6 -0.00300 0.05156 -0.01701
O7 0.00983 0.00287 -0.00211
O8 0.00177 -0.00158 0.00122
O9 -0.00145 0.00411 -0.00225
O10 -0.10982 -0.27407 0.03788
O11 -0.00016 0.00070 -0.00291
O12 0.00007 -0.00164 -0.00116
O13 0.01242 0.01111 0.02706
O14 -0.00376 0.00753 -0.01014
O15 -0.00363 0.00711 -0.00332
O16 -0.00129 -0.00365 0.00765
O17 -0.00123 -0.00207 -0.00790
O18 0.00406 -0.02060 0.00134
O19 0.01361 0.00167 0.00244
O20 0.00383 -0.00517 -0.02038
O21 -0.00710 0.00730 0.00972
O22 0.00181 -0.00350 -0.00284
O23 -0.00118 0.00102 0.00101
O24 0.00412 0.00246 0.00213
Na1 -0.00139 -0.00172 -0.00134
K1 0.00043 -0.00519 -0.00032
K2 -0.00030 0.00387 -0.00348
Ca1 -0.00151 -0.01322 -0.00143
Ca2 -0.00106 0.00699 -0.00209
Ca3 0.00094 -0.00383 0.00858
Ca4 -0.01435 0.02801 -0.00424
Ca5 0.00526 0.03342 0.00037
Ca6 -0.00089 -0.00125 0.00319
Cu1 -0.00061 0.00147 0.00138
Ta1 -0.00569 0.00273 0.00269
Ta2 0.08975 0.13578 -0.02847
Ta3 0.00264 -0.00447 0.00983
Ta4 -0.01164 -0.00469 -0.01647
Ta5 -0.00632 -0.00778 0.02034
Ta6 0.00624 -0.01271 -0.00798
Tl1 -0.00017 0.00112 0.00192
Tl2 0.00148 0.00474 0.00838

O10 moved by 0.00001 -0.01500 0.00000
O1 -0.02032 -0.02103 0.01699
O2 0.00002 -0.00689 0.00032
O3 -0.00100 -0.00272 -0.00171
O4 -0.00094 -0.00330 0.00406
O5 0.00245 -0.01217 -0.00557
O6 0.00090 -0.05120 0.01814
O7 -0.00743 -0.00352 0.00286
O8 -0.00059 -0.00077 -0.00793
O9 0.00041 -0.00473 0.00068
O10 0.11640 0.27504 -0.04220
O11 -0.00162 0.00123 0.00479
O12 -0.00253 0.00158 -0.00168
O13 -0.00957 -0.00934 -0.02669
O14 0.00613 -0.00796 0.00655
O15 0.00356 -0.01201 0.00412
O16 0.00203 0.00067 -0.00292
O17 0.00173 0.00017 0.00733
O18 -0.00231 0.02332 -0.00151
O19 -0.00914 -0.00159 -0.00537
O20 -0.00365 0.00476 0.02006
O21 0.00739 -0.00715 -0.00962
O22 0.00116 0.00271 0.00480
O23 0.00240 -0.00319 0.00060
O24 -0.00156 0.00029 -0.00244
Na1 -0.00041 0.00166 0.00071
K1 -0.00070 0.00396 0.00144
K2 -0.00088 -0.00260 0.00369
Ca1 0.00145 0.01124 0.00189
Ca2 0.00141 -0.00641 0.00124
Ca3 -0.00111 0.00183 -0.01168
Ca4 0.01628 -0.02829 0.00671
Ca5 -0.00577 -0.02700 0.00021
Ca6 0.00090 0.00352 -0.00287
Cu1 0.00107 0.00037 0.00449
Ta1 0.00167 -0.00161 0.00187
Ta2 -0.09737 -0.14151 0.03253
Ta3 -0.00098 0.00974 -0.01108
Ta4 0.00441 0.00847 0.01405
Ta5 0.00067 0.00693 -0.02485
Ta6 -0.00268 0.01014 0.00794
Tl1 0.00026 -0.00219 -0.00315
Tl2 -0.00211 -0.01046 -0.00682

O10 moved by -0.00013 -0.00740 0.01305
O1 -0.01644 -0.01667 0.01400
O2 0.00077 -0.00213 0.00086
O3 -0.00121 -0.00003 -0.00176
O4 -0.00213 -0.00478 0.00544
O5 0.00027 -0.00680 -0.00070
O6 0.00091 -0.04164 0.00405
O7 -0.00546 -0.00310 -0.00192
O8 -0.00227 0.00077 -0.00698
O9 -0.00033 -0.00302 -0.00112
O10 0.08383 0.17201 -0.07337
O11 -0.00130 -0.00230 0.00428
O12 -0.00045 0.00413 0.00469
O13 0.00020 -0.00020 -0.02314
O14 0.00572 -0.00580 0.00026
O15 0.00464 -0.01034 0.00845
O16 0.00157 0.00195 0.00208
O17 0.00168 -0.00114 0.00701
O18 -0.00543 0.01601 -0.00711
O19 0.00218 0.00343 -0.00445
O20 -0.01159 -0.00573 0.02052
O21 0.00039 0.00449 -0.00070
O22 0.00389 -0.00122 0.00554
O23 0.00072 -0.00123 0.00232
O24 -0.00036 0.00328 0.00033
Na1 -0.00041 0.00054 -0.00095
K1 -0.00081 0.00222 0.00168
K2 -0.00205 -0.00357 -0.00418
Ca1 0.00154 0.00719 0.00235
Ca2 0.00223 -0.00509 -0.00269
Ca3 -0.00072 0.00497 -0.01270
Ca4 0.00920 -0.01656 0.01378
Ca5 -0.00318 -0.01089 0.00715
Ca6 0.00054 0.00289 -0.00185
Cu1 0.00206 -0.00067 0.00465
Ta1 -0.00124 -0.00538 0.01094
Ta2 -0.06464 -0.08782 0.05854
Ta3 -0.00062 0.00874 -0.00663
Ta4 0.00221 0.00085 0.00633
Ta5 -0.00021 0.01360 -0.02341
Ta6 -0.00312 -0.00067 -0.00644
Tl1 0.00038 -0.00058 -0.00309
Tl2 -0.00097 -0.00970 -0.00209

O10 moved by 0.00013 0.00740 -0.01305
O1 0.01580 0.01798 -0.01295
O2 -0.00075 0.00097 -0.00050
O3 -0.00026 0.00274 0.00090
O4 0.00501 0.00761 -0.00524
O5 -0.00228 0.00666 0.00232
O6 -0.00309 0.04267 -0.00362
O7 0.00773 0.00248 0.00276
O8 0.00350 -0.00317 0.00029
O9 -0.00067 0.00237 -0.00035
O10 -0.08029 -0.17040 0.07336
O11 -0.00049 0.00430 -0.00237
O12 -0.00206 -0.00425 -0.00768
O13 0.00281 0.00204 0.02363
O14 -0.00329 0.00534 -0.00370
O15 -0.00474 0.00543 -0.00784
O16 -0.00083 -0.00500 0.00256
O17 -0.00118 -0.00073 -0.00756
O18 0.00717 -0.01326 0.00697
O19 0.00217 -0.00333 0.00143
O20 0.01145 0.00506 -0.02076
O21 0.00000 -0.00443 0.00060
O22 -0.00089 0.00040 -0.00358
O23 0.00051 -0.00098 -0.00068
O24 0.00296 -0.00056 -0.00063
Na1 -0.00139 -0.00059 0.00036
K1 0.00056 -0.00342 -0.00057
K2 0.00086 0.00479 0.00441
Ca1 -0.00165 -0.00916 -0.00191
Ca2 -0.00188 0.00562 0.00187
Ca3 0.00053 -0.00694 0.00970
Ca4 -0.00797 0.01650 -0.01160
Ca5 0.00217 0.01381 -0.00667
Ca6 -0.00053 -0.00061 0.00211
Cu1 -0.00162 0.00253 0.00120
Ta1 -0.00273 0.00648 -0.00640
Ta2 0.06144 0.08426 -0.05723
Ta3 0.00225 -0.00349 0.00519
Ta4 -0.00952 0.00300 -0.00883
Ta5 -0.00541 -0.01444 0.01908
Ta6 0.00664 -0.00179 0.00680
Tl1 -0.00026 -0.00051 0.00185
Tl2 0.00020 0.00401 0.00326

O11 moved by 0.01500 0.00000 -0.00001
O1 0.00064 -0.00086 -0.00074
O2 0.00078 -0.00027 -0.00168
O3 0.02982 -0.01794 -0.00654
O4 0.00882 0.00103 -0.00279
O5 -0.00129 -0.00056 -0.00087
O6 -0.00290 0.00172 -0.00456
O7 0.00767 -0.00253 0.00976
O8 0.00352 -0.00457 -0.00441
O9 -0.02786 -0.00405 -0.00872
O10 -0.00093 -0.00029 -0.00044
O11 -0.23057 0.07790 0.09423
O12 -0.00172 -0.00052 -0.00159
O13 0.00027 -0.00225 -0.00091
O14 0.00770 0.01460 -0.02097
O15 -0.00067 -0.00439 0.00068
O16 0.00107 -0.00499 0.00423
O17 0.04081 0.00515 0.01290
O18 0.00152 0.00303 -0.00057
O19 0.00407 0.00094 -0.00222
O20 -0.00026 0.00062 0.00275
O21 0.00016 0.00013 -0.00028
O22 0.01352 -0.00203 -0.00472
O23 0.00711 -0.02302 0.01105
O24 0.00888 0.00905 0.00178
Na1 -0.00101 0.00048 -0.00003
K1 -0.00007 -0.00065 0.00127
K2 0.00293 -0.00258 0.00076
Ca1 0.00025 0.00171 0.00448
Ca2 -0.00372 -0.00062 -0.00327
Ca3 0.00638 0.00156 0.00756
Ca4 0.00018 0.00028 0.00338
Ca5 0.00329 -0.00050 -0.00036
Ca6 0.01625 0.00484 0.00620
Cu1 0.00013 0.00122 0.00245
Ta1 -0.01585 -0.00293 0.00685
Ta2 0.00311 -0.00135 0.00237
Ta3 0.14846 -0.06423 -0.08439
Ta4 -0.01488 0.01656 -0.00672
Ta5 -0.01733 -0.00286 -0.01409
Ta6 0.00264 0.00115 0.00142
Tl1 -0.00297 0.00204 -0.00160
Tl2 0.00206 -0.00007 -0.00167

O11 moved by -0.01500 0.00000 0.00001
O1 -0.00134 0.00213 0.00179
O2 -0.00072 -0.00084 0.00208
O3 -0.03147 0.02092 0.00577
O4 -0.00598 0.00175 0.00297
O5 -0.00072 0.00043 0.00252
O6 0.00067 -0.00007 0.00522
O7 -0.00540 0.00181 -0.00884
O8 -0.00231 0.00219 -0.00234
O9 0.02730 0.00312 0.00692
O10 0.00005 -0.00176 -0.00031
O11 0.23495 -0.08406 -0.10154
O12 -0.00077 0.00047 -0.00130
O13 0.00269 0.00413 0.00142
O14 -0.00514 -0.01529 0.01762
O15 0.00070 -0.00053 0.00007
O16 -0.00027 0.00206 0.00040
O17 -0.04089 -0.00720 -0.01373
O18 -0.00003 -0.00026 0.00046
O19 0.00029 -0.00079 -0.00074
O20 0.00045 -0.00118 -0.00301
O21 0.00023 0.00004 0.00029
O22 -0.01051 0.00120 0.00662
O23 -0.00576 0.02092 -0.00957
O24 -0.00626 -0.00617 -0.00214
Na1 -0.00077 -0.00053 -0.00057
K1 -0.00014 -0.00056 -0.00019
K2 -0.00406 0.00388 -0.00067
Ca1 -0.00043 -0.00369 -0.00409
Ca2 0.00403 0.00117 0.00244
Ca3 -0.00647 -0.00352 -0.01058
Ca4 0.00061 -0.00019 -0.00106
Ca5 -0.00435 0.00289 0.00067
Ca6 -0.01382 -0.00134 -0.00466
Cu1 0.00035 0.00062 0.00342
Ta1 0.01180 0.00385 -0.00232
Ta2 -0.00125 0.00128 -0.00091
Ta3 -0.15532 0.07660 0.09130
Ta4 0.00750 -0.01294 0.00432
Ta5 0.01144 0.00214 0.00979
Ta6 0.00077 -0.00378 -0.00124
Tl1 0.00302 -0.00306 0.00037
Tl2 -0.00265 -0.00588 0.00335

O11 moved by -0.00001 0.01500 0.00000
O1 -0.00008 0.00153 0.00182
O2 0.00015 -0.00009 0.00250
O3 -0.01191 0.01931 0.00590
O4 -0.00602 0.00074 0.00318
O5 -0.00151 0.00058 0.00506
O6 0.00128 0.00011 0.00777
O7 -0.00091 -0.00417 -0.00094
O8 -0.00357 0.00419 -0.00156
O9 0.00092 0.01344 0.03602
O10 -0.00056 -0.00129 -0.00429
O11 0.08162 -0.13426 -0.12753
O12 -0.00053 0.00256 0.00168
O13 0.00623 0.01050 0.00118
O14 0.00143 -0.01577 0.00624
O15 0.00336 0.00239 0.00344
O16 0.00149 0.00477 0.00013
O17 -0.00082 -0.01147 -0.00729
O18 0.00151 -0.00113 -0.00072
O19 0.00248 -0.00013 -0.00216
O20 0.00025 -0.00398 -0.00221
O21 0.00012 0.00178 0.00037
O22 0.00156 -0.00487 0.00056
O23 -0.01519 0.02166 -0.00367
O24 0.00137 0.00638 -0.00106
Na1 -0.00069 -0.00126 -0.00092
K1 -0.00090 -0.00171 -0.00218
K2 -0.00251 -0.00040 0.00444
Ca1 0.00141 -0.00510 -0.00666
Ca2 0.00190 0.00140 0.00401
Ca3 -0.00413 0.01477 0.01200
Ca4 0.00133 -0.00025 0.00100
Ca5 -0.00164 0.00481 0.00107
Ca6 0.00904 0.02036 0.01014
Cu1 0.00081 -0.00116 0.00317
Ta1 0.00191 0.00406 -0.00049
Ta2 -0.00331 0.00091 0.00203
Ta3 -0.06772 0.08682 0.05541
Ta4 0.00150 -0.02214 -0.00442
Ta5 -0.00154 0.00855 -0.00422
Ta6 0.00038 -0.00883 -0.00485
Tl1 0.00155 -0.00276 0.00075
Tl2 -0.00007 -0.01084 0.00531

O11 moved by 0.00001 -0.01500 0.00000
O1 -0.00068 -0.00028 -0.00071
O2 -0.00011 -0.00104 -0.00216
O3 0.01065 -0.01679 -0.00682
O4 0.00895 0.00212 -0.00299
O5 -0.00049 -0.00071 -0.00343
O6 -0.00354 0.00155 -0.00721
O7 0.00312 0.00359 0.00169
O8 0.00481 -0.00664 -0.00519
O9 -0.00189 -0.01414 -0.03703
O10 -0.00031 -0.00075 0.00361
O11 -0.08035 0.13562 0.12698
O12 -0.00198 -0.00262 -0.00464
O13 -0.00340 -0.00884 -0.00065
O14 0.00114 0.01522 -0.00972
O15 -0.00347 -0.00735 -0.00278
O16 -0.00075 -0.00780 0.00455
O17 0.00159 0.00967 0.00686
O18 -0.00007 0.00396 0.00061
O19 0.00192 0.00030 -0.00084
O20 -0.00016 0.00342 0.00195
O21 0.00023 -0.00161 -0.00040
O22 0.00144 0.00404 0.00152
O23 0.01618 -0.02369 0.00537
O24 0.00121 -0.00371 0.00078
Na1 -0.00110 0.00120 0.00033
K1 0.00066 0.00052 0.00330
K2 0.00132 0.00178 -0.00438
Ca1 -0.00153 0.00316 0.00714
Ca2 -0.00155 -0.00083 -0.00489
Ca3 0.00407 -0.01676 -0.01569
Ca4 -0.00058 0.00035 0.00130
Ca5 0.00055 -0.00246 -0.00075
Ca6 -0.00848 -0.01808 -0.00965
Cu1 -0.00037 0.00304 0.00270
Ta1 -0.00591 -0.00322 0.00520
Ta2 0.00528 -0.00097 -0.00059
Ta3 0.06535 -0.08104 -0.05426
Ta4 -0.00873 0.02625 0.00192
Ta5 -0.00415 -0.00950 -0.00044
Ta6 0.00312 0.00629 0.00512
Tl1 -0.00148 0.00164 -0.00196
Tl2 -0.00052 0.00510 -0.00377

O11 moved by -0.00013 -0.00740 0.01305
O1 -0.00073 0.00329 0.00462
O2 0.00017 0.00029 0.00260
O3 -0.00973 0.01155 0.00332
O4 -0.00160 0.00520 -0.00219
O5 -0.00085 0.00149 0.00252
O6 0.00093 -0.00008 0.00817
O7 0.00438 -0.00099 0.00398
O8 0.00132 -0.00105 -0.00305
O9 -0.00151 0.02236 0.01200
O10 -0.00156 -0.00423 0.00299
O11 0.04616 -0.04370 -0.12980
O12 -0.00158 -0.00104 -0.00402
O13 0.00156 0.00024 0.00516
O14 -0.00888 -0.00224 0.00978
O15 0.00113 0.00408 -0.00001
O16 0.00055 -0.00131 0.00047
O17 -0.00042 -0.00093 -0.01056
O18 0.00179 -0.00289 0.00253
O19 -0.00039 -0.00212 0.00217
O20 0.00771 -0.00199 0.01366
O21 0.00168 -0.00125 0.00229
O22 -0.00875 0.00106 0.00599
O23 0.00872 -0.00538 -0.01013
O24 -0.00104 -0.00111 -0.00369
Na1 -0.00072 -0.00051 -0.00032
K1 -0.00035 -0.00177 -0.00135
K2 0.00066 0.00648 -0.00194
Ca1 0.00033 -0.00410 -0.00463
Ca2 -0.00051 0.00428 -0.00025
Ca3 -0.00401 0.00715 0.02500
Ca4 0.00083 0.00088 -0.00269
Ca5 -0.00131 0.00336 -0.00653
Ca6 0.00509 0.00065 0.01469
Cu1 0.00037 0.00128 0.00347
Ta1 0.00179 0.00533 -0.00846
Ta2 -0.00086 0.00326 -0.01487
Ta3 -0.03609 0.00941 0.06823
Ta4 -0.00373 -0.00103 0.00640
Ta5 -0.00044 -0.00906 0.00073
Ta6 0.00136 -0.00527 0.00031
Tl1 -0.00002 -0.00017 0.00188
Tl2 -0.00144 0.00055 0.00152

O11 moved by 0.00013 0.00740 -0.01305
O1 -0.00003 -0.00209 -0.00354
O2 -0.00012 -0.00139 -0.00223
O3 0.00854 -0.00923 -0.00424
O4 0.00452 -0.00239 0.00245
O5 -0.00116 -0.00163 -0.00091
O6 -0.00317 0.00172 -0.00761
O7 -0.00212 0.00042 -0.00321
O8 -0.00007 -0.00140 -0.00373
O9 0.00046 -0.02282 -0.01369
O10 0.00070 0.00221 -0.00373
O11 -0.04800 0.04587 0.13418
O12 -0.00093 0.00098 0.00109
O13 0.00128 0.00144 -0.00469
O14 0.01119 0.00186 -0.01313
O15 -0.00120 -0.00904 0.00075
O16 0.00019 -0.00172 0.00424
O17 0.00117 -0.00087 0.01019
O18 -0.00034 0.00573 -0.00267
O19 0.00478 0.00230 -0.00517
O20 -0.00781 0.00145 -0.01422
O21 -0.00133 0.00144 -0.00231
O22 0.01190 -0.00193 -0.00398
O23 -0.00750 0.00315 0.01187
O24 0.00365 0.00381 0.00345
Na1 -0.00107 0.00045 -0.00028
K1 0.00010 0.00058 0.00249
K2 -0.00184 -0.00514 0.00194
Ca1 -0.00045 0.00217 0.00514
Ca2 0.00086 -0.00375 -0.00067
Ca3 0.00400 -0.00996 -0.02906
Ca4 -0.00008 -0.00078 0.00505
Ca5 0.00023 -0.00102 0.00678
Ca6 -0.00512 0.00157 -0.01461
Cu1 0.00008 0.00059 0.00239
Ta1 -0.00577 -0.00450 0.01312
Ta2 0.00281 -0.00332 0.01652
Ta3 0.03742 -0.00361 -0.07054
Ta4 -0.00354 0.00516 -0.00893
Ta5 -0.00528 0.00830 -0.00545
Ta6 0.00213 0.00269 -0.00010
Tl1 0.00011 -0.00095 -0.00308
Tl2 0.00081 -0.00639 0.00012

O12 moved by 0.01500 0.00000 -0.00001
O1 0.00062 -0.00139 0.00176
O2 0.02351 0.00513 0.02605
O3 0.00008 0.00081 0.00154
O4 0.00702 0.00622 -0.00327
O5 -0.02064 -0.00471 0.01291
O6 -0.00154 -0.00076 0.00145
O7 0.00380 0.00062 0.00537
O8 0.00791 -0.00887 0.00384
O9 -0.00060 -0.00131 0.00174
O10 -0.00090 0.00030 0.00125
O11 -0.00137 0.00170 0.00099
O12 -0.27562 0.06356 -0.20746
O13 0.00024 0.00040 0.00282
O14 -0.00034 0.00128 0.00381
O15 0.00427 -0.02524 -0.00446
O16 0.04940 0.01000 -0.02079
O17 0.00109 -0.00108 -0.00173
O18 0.00068 0.00600 0.00196
O19 0.00742 0.00156 -0.00613
O20 -0.00008 -0.00021 -0.00006
O21 0.00331 0.01827 0.01162
O22 0.00311 -0.00127 0.00096
O23 0.00067 -0.00122 -0.00046
O24 0.01374 -0.00178 0.00154
Na1 0.00601 0.00146 -0.00225
K1 -0.00010 0.00113 -0.00058
K2 0.00276 0.00181 0.00244
Ca1 -0.00003 0.00288 -0.00443
Ca2 -0.00317 -0.00292 0.00225
Ca3 0.00303 -0.00100 0.00061
Ca4 0.00011 -0.00088 -0.00193
Ca5 0.00160 -0.00185 -0.00227
Ca6 -0.00004 0.00284 -0.00172
Cu1 0.06405 -0.00752 0.07888
Ta1 -0.01043 -0.01492 -0.00989
Ta2 0.00184 -0.00118 -0.00398
Ta3 0.00143 0.00333 -0.00384
Ta4 -0.01715 -0.00832 0.01517
Ta5 -0.01374 0.00571 -0.00043
Ta6 0.13746 -0.03644 0.09965
Tl1 -0.00243 -0.00226 0.00034
Tl2 0.00301 -0.00991 -0.00330

O12 moved by -0.01500 0.00000 0.00001
O1 -0.00136 0.00264 -0.00068
O2 -0.02389 -0.00631 -0.02607
O3 -0.00151 0.00184 -0.00239
O4 -0.00414 -0.00336 0.00349
O5 0.01906 0.00436 -0.01070
O6 -0.00071 0.00243 -0.00086
O7 -0.00160 -0.00125 -0.00461
O8 -0.00650 0.00639 -0.01034
O9 -0.00042 0.00065 -0.00320
O10 0.00005 -0.00229 -0.00205
O11 -0.00042 0.00026 0.00092
O12 0.27983 -0.06593 0.20981
O13 0.00267 0.00141 -0.00231
O14 0.00289 -0.00184 -0.00732
O15 -0.00425 0.02048 0.00527
O16 -0.04974 -0.01318 0.02586
O17 -0.00056 -0.00078 0.00122
O18 0.00080 -0.00321 -0.00209
O19 -0.00305 -0.00144 0.00312
O20 0.00016 -0.00033 -0.00032
O21 -0.00281 -0.01832 -0.01166
O22 -0.00011 0.00044 0.00107
O23 0.00063 -0.00096 0.00205
O24 -0.01114 0.00443 -0.00182
Na1 -0.00658 -0.00126 0.00089
K1 -0.00012 -0.00232 0.00169
K2 -0.00390 -0.00066 -0.00231
Ca1 -0.00015 -0.00482 0.00487
Ca2 0.00349 0.00348 -0.00313
Ca3 -0.00319 -0.00091 -0.00366
Ca4 0.00067 0.00096 0.00424
Ca5 -0.00266 0.00420 0.00254
Ca6 0.00008 -0.00055 0.00199
Cu1 -0.06242 0.00835 -0.06853
Ta1 0.00641 0.01592 0.01464
Ta2 0.00003 0.00107 0.00555
Ta3 0.00016 0.00196 0.00242
Ta4 0.00974 0.01232 -0.01766
Ta5 0.00806 -0.00655 -0.00410
Ta6 -0.14242 0.03740 -0.10935
Tl1 0.00251 0.00114 -0.00158
Tl2 -0.00360 0.00415 0.00509

O12 moved by -0.00001 0.01500 0.00000
O1 -0.00063 0.00229 -0.00082
O2 -0.00705 -0.00324 -0.00869
O3 -0.00072 0.00238 -0.00371
O4 0.00356 0.00408 0.00024
O5 -0.00188 -0.00421 -0.01649
O6 -0.00141 0.00156 -0.00061
O7 0.00170 -0.00068 0.00061
O8 0.00276 -0.00860 -0.00383
O9 -0.00085 0.00035 -0.00311
O10 -0.00032 -0.00263 0.00357
O11 -0.00139 0.00357 0.00126
O12 0.06383 -0.08096 0.07840
O13 0.00078 -0.00151 -0.00357
O14 0.00049 0.00179 -0.00233
O15 -0.01069 0.00925 -0.00428
O16 0.00200 -0.01024 0.00448
O17 0.00058 0.00135 0.00192
O18 0.00030 0.00132 0.00038
O19 -0.00079 -0.00079 0.00237
O20 0.00120 0.00225 0.00038
O21 0.00869 -0.00619 0.00964
O22 -0.00108 0.00337 0.00094
O23 0.00479 0.00638 -0.00360
O24 -0.00652 0.00334 -0.00357
Na1 0.00175 0.00498 -0.00308
K1 -0.00026 -0.00103 0.00161
K2 0.00034 0.00140 -0.00038
Ca1 0.00040 -0.00244 0.00355
Ca2 -0.00037 -0.00159 -0.00269
Ca3 -0.00120 -0.00702 -0.00081
Ca4 0.00026 -0.00014 0.00159
Ca5 -0.00114 0.00270 -0.00175
Ca6 0.00004 -0.00098 0.00134
Cu1 -0.01596 0.02151 -0.02210
Ta1 -0.00047 0.00691 0.00015
Ta2 0.00258 0.00056 0.00214
Ta3 0.00146 -0.00534 0.00432
Ta4 -0.00352 0.00735 0.00639
Ta5 0.00192 -0.01094 -0.00234
Ta6 -0.03988 0.05371 -0.03827
Tl1 -0.00004 0.00095 -0.00136
Tl2 -0.00326 0.00518 0.00209

O12 moved by 0.00001 -0.01500 0.00000
O1 -0.00011 -0.00106 0.00189
O2 0.00724 0.00222 0.00922
O3 -0.00076 0.00032 0.00289
O4 -0.00061 -0.00123 -0.00006
O5 -0.00017 0.00386 0.01827
O6 -0.00084 0.00007 0.00120
O7 0.00056 0.00006 0.00022
O8 -0.00136 0.00623 -0.00286
O9 -0.00015 -0.00100 0.00168
O10 -0.00054 0.00059 -0.00424
O11 -0.00041 -0.00161 0.00066
O12 -0.06592 0.08170 -0.08109
O13 0.00212 0.00326 0.00406
O14 0.00197 -0.00227 -0.00105
O15 0.01048 -0.01438 0.00477
O16 -0.00088 0.00738 -0.00002
O17 -0.00006 -0.00325 -0.00245
O18 0.00114 0.00157 -0.00047
O19 0.00521 0.00101 -0.00539
O20 -0.00115 -0.00281 -0.00076
O21 -0.00829 0.00664 -0.00956
O22 0.00413 -0.00423 0.00107
O23 -0.00367 -0.00870 0.00530
O24 0.00919 -0.00058 0.00330
Na1 -0.00357 -0.00508 0.00254
K1 0.00003 -0.00014 -0.00052
K2 -0.00144 -0.00076 0.00038
Ca1 -0.00055 0.00054 -0.00317
Ca2 0.00069 0.00207 0.00186
Ca3 0.00107 0.00506 -0.00217
Ca4 0.00050 0.00023 0.00073
Ca5 0.00007 -0.00040 0.00197
Ca6 -0.00003 0.00327 -0.00111
Cu1 0.01594 -0.01910 0.02752
Ta1 -0.00359 -0.00619 0.00431
Ta2 -0.00061 -0.00062 -0.00060
Ta3 0.00016 0.01067 -0.00583
Ta4 -0.00382 -0.00364 -0.00867
Ta5 -0.00771 0.01024 -0.00218
Ta6 0.04304 -0.05707 0.03853
Tl1 0.00012 -0.00204 0.00016
Tl2 0.00254 -0.01087 -0.00032

O12 moved by -0.00013 -0.00740 0.01305
O1 0.00006 -0.00254 0.00300
O2 0.02254 0.00585 0.03044
O3 -0.00026 -0.00147 0.00487
O4 0.00149 -0.00009 -0.00393
O5 0.00103 -0.01448 0.05077
O6 -0.00063 -0.00301 0.00277
O7 0.00406 0.00098 0.00787
O8 0.00817 -0.00437 -0.00240
O9 0.00061 -0.00130 0.00551
O10 -0.00041 0.00000 0.00397
O11 -0.00077 0.00244 -0.00019
O12 -0.21166 0.10860 -0.32577
O13 0.00076 0.00207 0.00852
O14 -0.00218 0.00214 0.00776
O15 0.00926 -0.02721 -0.00572
O16 0.00054 0.00537 -0.01537
O17 0.00013 -0.00261 -0.00401
O18 -0.00054 0.00766 0.00304
O19 0.00288 0.00416 -0.00225
O20 -0.00090 -0.00173 0.00084
O21 0.00569 0.02032 0.00678
O22 0.00357 -0.00293 0.00098
O23 -0.00243 -0.01041 0.00262
O24 0.01044 -0.00541 -0.00045
Na1 -0.00578 -0.00379 0.01079
K1 0.00094 0.00221 -0.00245
K2 0.00019 -0.00019 0.00475
Ca1 -0.00250 0.00581 -0.00845
Ca2 -0.00134 -0.00147 0.00565
Ca3 0.00209 0.00495 0.00126
Ca4 -0.00016 -0.00083 -0.00317
Ca5 0.00091 -0.00684 -0.00805
Ca6 -0.00004 0.00345 -0.00236
Cu1 0.08165 -0.02665 0.12928
Ta1 -0.00633 -0.01717 -0.01626
Ta2 0.00184 -0.00065 -0.00971
Ta3 0.00024 0.00810 -0.00882
Ta4 -0.00884 0.00433 -0.00120
Ta5 -0.01128 0.01196 0.00038
Ta6 0.09833 -0.05496 0.12871
Tl1 -0.00097 -0.00398 0.00161
Tl2 -0.00042 -0.00631 -0.00164

O12 moved by 0.00013 0.00740 -0.01305
O1 -0.00080 0.00381 -0.00190
O2 -0.02263 -0.00694 -0.03053
O3 -0.00121 0.00418 -0.00577
O4 0.00134 0.00286 0.00419
O5 -0.00292 0.01474 -0.05064
O6 -0.00163 0.00472 -0.00219
O7 -0.00184 -0.00162 -0.00711
O8 -0.00657 0.00197 -0.00426
O9 -0.00164 0.00063 -0.00705
O10 -0.00044 -0.00201 -0.00477
O11 -0.00101 -0.00049 0.00209
O12 0.21089 -0.10911 0.32184
O13 0.00211 -0.00025 -0.00801
O14 0.00469 -0.00273 -0.01126
O15 -0.00937 0.02249 0.00651
O16 0.00052 -0.00833 0.01998
O17 0.00038 0.00073 0.00349
O18 0.00199 -0.00483 -0.00317
O19 0.00144 -0.00400 -0.00067
O20 0.00097 0.00120 -0.00119
O21 -0.00523 -0.02039 -0.00671
O22 -0.00057 0.00211 0.00105
O23 0.00363 0.00816 -0.00102
O24 -0.00779 0.00811 0.00010
Na1 0.00449 0.00379 -0.01160
K1 -0.00121 -0.00342 0.00356
K2 -0.00136 0.00130 -0.00463
Ca1 0.00241 -0.00782 0.00893
Ca2 0.00169 0.00198 -0.00654
Ca3 -0.00228 -0.00690 -0.00433
Ca4 0.00093 0.00090 0.00550
Ca5 -0.00201 0.00932 0.00835
Ca6 0.00006 -0.00116 0.00264
Cu1 -0.07422 0.02704 -0.11477
Ta1 0.00239 0.01816 0.02092
Ta2 0.00006 0.00049 0.01126
Ta3 0.00141 -0.00276 0.00743
Ta4 0.00154 -0.00056 -0.00101
Ta5 0.00566 -0.01278 -0.00493
Ta6 -0.10477 0.05400 -0.13434
Tl1 0.00106 0.00291 -0.00281
Tl2 -0.00020 0.00049 0.00333

O13 moved by 0.01500 0.00000 -0.00001
O1 -0.00188 0.00131 -0.01529
O2 -0.00049 -0.00078 0.00051
O3 -0.00336 0.01745 -0.00217
O4 0.00196 -0.00006 0.00150
O5 -0.00227 -0.00137 0.00222
O6 0.01454 -0.00534 0.02561
O7 0.00177 0.00070 -0.00094
O8 0.04927 -0.00621 0.00252
O9 -0.00082 -0.00162 -0.00297
O10 0.00589 0.00999 0.00457
O11 -0.00210 0.00579 0.00381
O12 -0.00250 -0.00068 -0.00270
O13 -0.12773 -0.04209 -0.06619
O14 0.00023 0.00206 -0.00266
O15 -0.00165 -0.00527 0.00030
O16 -0.00330 -0.00900 0.01659
O17 -0.00135 -0.00015 0.00244
O18 -0.00423 0.00050 -0.00482
O19 0.00292 0.00078 -0.00016
O20 -0.00545 -0.00407 0.01893
O21 -0.00109 0.00075 0.00156
O22 0.00277 0.00054 0.00248
O23 -0.00633 0.00518 0.00280
O24 0.02632 0.01068 0.01056
Na1 -0.00178 0.00073 -0.00085
K1 -0.00253 -0.00033 0.00223
K2 -0.00162 -0.00041 -0.00176
Ca1 0.00820 0.00573 0.00199
Ca2 0.00291 -0.00336 -0.00482
Ca3 -0.00185 -0.00034 -0.00529
Ca4 -0.00894 0.00165 0.00677
Ca5 -0.00102 -0.00234 -0.00039
Ca6 -0.00235 -0.00329 0.00103
Cu1 -0.00422 0.00414 0.00051
Ta1 -0.00166 -0.00165 0.00230
Ta2 0.04043 0.00672 -0.00752
Ta3 0.00926 -0.00614 -0.00164
Ta4 0.01045 0.01329 0.01510
Ta5 0.00269 0.00489 -0.00386
Ta6 0.00932 0.00289 -0.00589
Tl1 -0.00058 0.00309 -0.00208
Tl2 0.00218 -0.00438 0.00564

O13 moved by -0.01500 0.00000 0.00001
O1 0.00129 -0.00007 0.01631
O2 0.00052 -0.00034 -0.00016
O3 0.00199 -0.01486 0.00139
O4 0.00096 0.00292 -0.00129
O5 0.00028 0.00125 -0.00062
O6 -0.01677 0.00694 -0.02461
O7 0.00046 -0.00133 0.00173
O8 -0.04932 0.00382 -0.00948
O9 -0.00021 0.00093 0.00150
O10 -0.00687 -0.01198 -0.00504
O11 0.00032 -0.00384 -0.00193
O12 -0.00006 0.00066 -0.00035
O13 0.13299 0.04566 0.06885
O14 0.00226 -0.00261 -0.00079
O15 0.00159 0.00039 0.00040
O16 0.00413 0.00612 -0.01205
O17 0.00187 -0.00175 -0.00305
O18 0.00579 0.00223 0.00469
O19 0.00147 -0.00063 -0.00284
O20 0.00572 0.00357 -0.01954
O21 0.00145 -0.00061 -0.00160
O22 0.00028 -0.00139 -0.00047
O23 0.00764 -0.00748 -0.00118
O24 -0.02393 -0.00797 -0.01089
Na1 -0.00001 -0.00079 0.00027
K1 0.00228 -0.00085 -0.00115
K2 0.00042 0.00165 0.00191
Ca1 -0.00828 -0.00786 -0.00150
Ca2 -0.00258 0.00396 0.00400
Ca3 0.00171 -0.00164 0.00229
Ca4 0.00965 -0.00159 -0.00454
Ca5 -0.00007 0.00473 0.00068
Ca6 0.00236 0.00560 -0.00076
Cu1 0.00462 -0.00231 0.00554
Ta1 -0.00233 0.00263 0.00235
Ta2 -0.03884 -0.00667 0.00902
Ta3 -0.00763 0.01153 0.00022
Ta4 -0.01874 -0.01108 -0.01982
Ta5 -0.00846 -0.00578 -0.00050
Ta6 -0.00585 -0.00553 0.00623
Tl1 0.00065 -0.00424 0.00086
Tl2 -0.00277 -0.00143 -0.00408

O13 moved by -0.00001 0.01500 0.00000
O1 0.00101 -0.00803 -0.00951
O2 0.00166 0.00347 0.00057
O3 0.00783 0.03243 0.00422
O4 0.00130 0.00064 -0.00061
O5 -0.00247 0.00129 -0.00055
O6 0.00103 -0.01439 -0.00479
O7 0.00014 0.00400 -0.00261
O8 0.01121 -0.01410 -0.00722
O9 -0.00180 0.00501 -0.00038
O10 0.00988 0.00921 0.00438
O11 -0.00408 0.01065 0.00569
O12 -0.00175 -0.00243 -0.00146
O13 -0.04206 -0.11026 -0.08013
O14 0.00209 0.00692 -0.00599
O15 -0.00128 -0.00493 -0.00105
O16 -0.00280 -0.01274 0.01187
O17 0.00019 0.00372 0.00586
O18 -0.01173 0.02538 0.01142
O19 0.00121 0.00283 0.00134
O20 -0.01010 -0.00390 0.02792
O21 0.00037 0.00307 0.00282
O22 0.00125 0.00021 0.00293
O23 -0.00350 0.01289 0.00972
O24 0.02661 0.01751 0.01503
Na1 -0.00133 0.00067 -0.00085
K1 -0.00129 -0.00070 0.00295
K2 -0.00148 -0.00022 -0.00286
Ca1 0.00549 -0.00895 0.01760
Ca2 0.00314 -0.00327 -0.00971
Ca3 -0.00214 -0.00063 -0.00170
Ca4 0.00009 0.00471 0.00187
Ca5 -0.00031 -0.00534 -0.00051
Ca6 -0.00306 -0.00581 0.00042
Cu1 -0.00062 0.00327 0.00152
Ta1 -0.00134 -0.01870 0.00307
Ta2 0.01745 0.05786 0.01295
Ta3 0.01132 -0.02262 -0.00633
Ta4 -0.02277 0.02567 -0.00731
Ta5 0.00393 0.00449 -0.00578
Ta6 0.00532 0.00116 -0.00347
Tl1 0.00058 0.00042 0.00220
Tl2 0.00284 -0.00045 0.00650

O13 moved by 0.00001 -0.01500 0.00000
O1 -0.00166 0.00940 0.01028
O2 -0.00161 -0.00458 -0.00015
O3 -0.00960 -0.03038 -0.00521
O4 0.00161 0.00220 0.00082
O5 0.00047 -0.00143 0.00224
O6 -0.00340 0.01610 0.00514
O7 0.00207 -0.00464 0.00339
O8 -0.00970 0.01175 0.00057
O9 0.00082 -0.00567 -0.00110
O10 -0.01067 -0.01124 -0.00485
O11 0.00230 -0.00868 -0.00383
O12 -0.00073 0.00235 -0.00141
O13 0.04564 0.11252 0.08019
O14 0.00043 -0.00748 0.00252
O15 0.00122 0.00001 0.00177
O16 0.00360 0.00982 -0.00711
O17 0.00031 -0.00567 -0.00649
O18 0.01300 -0.02229 -0.01125
O19 0.00314 -0.00265 -0.00430
O20 0.01016 0.00346 -0.02821
O21 0.00000 -0.00288 -0.00280
O22 0.00178 -0.00108 -0.00093
O23 0.00473 -0.01517 -0.00820
O24 -0.02408 -0.01494 -0.01539
Na1 -0.00046 -0.00073 0.00024
K1 0.00106 -0.00053 -0.00185
K2 0.00028 0.00144 0.00300
Ca1 -0.00564 0.00661 -0.01709
Ca2 -0.00279 0.00383 0.00883
Ca3 0.00198 -0.00133 -0.00126
Ca4 0.00065 -0.00453 0.00049
Ca5 -0.00076 0.00771 0.00079
Ca6 0.00310 0.00807 -0.00012
Cu1 0.00109 -0.00142 0.00430
Ta1 -0.00264 0.01949 0.00154
Ta2 -0.01486 -0.05757 -0.00950
Ta3 -0.00978 0.02804 0.00498
Ta4 0.01422 -0.02246 0.00338
Ta5 -0.00965 -0.00527 0.00142
Ta6 -0.00185 -0.00374 0.00357
Tl1 -0.00053 -0.00146 -0.00341
Tl2 -0.00324 -0.00500 -0.00501

O13 moved by -0.00013 -0.00740 0.01305
O1 -0.02000 -0.00647 0.03914
O2 0.00067 -0.00232 0.00387
O3 -0.00594 -0.00176 -0.01219
O4 -0.00189 -0.00446 0.00506
O5 -0.00310 -0.00413 0.00721
O6 0.02468 -0.00630 0.02485
O7 0.00036 -0.00039 -0.00246
O8 0.01224 -0.00112 -0.01471
O9 -0.00025 -0.00208 -0.00507
O10 0.01583 0.01727 -0.01271
O11 -0.00034 -0.00298 0.00396
O12 0.00126 -0.00217 0.00498
O13 -0.03484 -0.01422 -0.16374
O14 0.00293 0.00000 -0.00505
O15 0.00231 -0.01084 0.00546
O16 0.00216 -0.00542 0.02676
O17 0.00182 0.00198 0.00901
O18 -0.00744 0.01579 -0.00383
O19 0.00238 0.00185 0.00075
O20 -0.00822 -0.00527 0.02581
O21 -0.00027 0.00262 0.00394
O22 0.00100 0.00277 0.00596
O23 -0.00212 0.01097 0.00326
O24 0.01977 0.01251 0.01528
Na1 -0.00147 0.00141 -0.00248
K1 -0.00033 0.00161 0.00218
K2 -0.00109 -0.00148 -0.00265
Ca1 -0.00081 0.01802 -0.00140
Ca2 0.00260 -0.00655 -0.00747
Ca3 -0.00100 0.00195 -0.01141
Ca4 -0.00208 -0.00261 0.00730
Ca5 -0.00046 -0.00213 0.00116
Ca6 0.00061 -0.00194 0.00201
Cu1 -0.00055 0.00250 0.00237
Ta1 -0.00219 -0.00726 0.00282
Ta2 0.01055 -0.00289 0.05273
Ta3 -0.00172 -0.00168 0.00543
Ta4 -0.01214 -0.01475 0.02452
Ta5 0.00140 0.00684 -0.02493
Ta6 0.00779 0.00783 -0.02113
Tl1 -0.00089 0.00493 -0.00175
Tl2 -0.00120 0.00036 0.00716

O13 moved by 0.00013 0.00740 -0.01305
O1 0.01879 0.00765 -0.03736
O2 -0.00064 0.00117 -0.00352
O3 0.00450 0.00461 0.01129
O4 0.00477 0.00728 -0.00481
O5 0.00112 0.00397 -0.00556
O6 -0.02641 0.00790 -0.02394
O7 0.00188 -0.00021 0.00323
O8 -0.01068 -0.00137 0.00808
O9 -0.00075 0.00147 0.00357
O10 -0.01656 -0.01922 0.01176
O11 -0.00148 0.00506 -0.00203
O12 -0.00373 0.00209 -0.00788
O13 0.03728 0.01466 0.16026
O14 -0.00043 -0.00050 0.00157
O15 -0.00236 0.00588 -0.00473
O16 -0.00155 0.00235 -0.02249
O17 -0.00128 -0.00379 -0.00947
O18 0.00890 -0.01308 0.00357
O19 0.00201 -0.00171 -0.00374
O20 0.00836 0.00475 -0.02616
O21 0.00063 -0.00249 -0.00398
O22 0.00202 -0.00355 -0.00391
O23 0.00333 -0.01312 -0.00157
O24 -0.01695 -0.00959 -0.01561
Na1 -0.00031 -0.00146 0.00188
K1 0.00008 -0.00280 -0.00104
K2 -0.00011 0.00269 0.00277
Ca1 0.00073 -0.02020 0.00219
Ca2 -0.00224 0.00710 0.00657
Ca3 0.00085 -0.00392 0.00837
Ca4 0.00277 0.00270 -0.00489
Ca5 -0.00063 0.00449 -0.00087
Ca6 -0.00061 0.00415 -0.00174
Cu1 0.00100 -0.00062 0.00345
Ta1 -0.00180 0.00822 0.00185
Ta2 -0.00808 0.00491 -0.04739
Ta3 0.00342 0.00680 -0.00691
Ta4 0.00395 0.01774 -0.02731
Ta5 -0.00712 -0.00771 0.02030
Ta6 -0.00439 -0.01039 0.02139
Tl1 0.00095 -0.00601 0.00049
Tl2 0.00079 -0.00588 -0.00570

O14 moved by 0.01500 0.00000 -0.00001
O1 -0.00111 0.00113 0.00060
O2 -0.00447 -0.01298 -0.01459
O3 -0.00399 -0.01014 0.00620
O4 0.00246 0.00045 0.00015
O5 -0.00279 0.00108 0.00596
O6 -0.00221 0.00227 0.00034
O7 0.05092 -0.00178 0.00329
O8 0.00039 0.00012 -0.00223
O9 0.01879 0.02954 -0.01003
O10 -0.00074 -0.00603 0.00201
O11 0.00543 0.00124 -0.01046
O12 -0.00285 -0.00078 -0.00581
O13 0.00042 0.00169 0.00260
O14 -0.16553 -0.03800 0.05727
O15 -0.00171 -0.00342 -0.00120
O16 -0.00147 0.00033 0.00050
O17 -0.00346 -0.00382 0.00318
O18 -0.00382 0.01959 -0.00372
O19 0.03861 0.00907 -0.02336
O20 -0.00150 0.00067 -0.00146
O21 -0.00665 -0.00079 -0.00373
O22 0.00206 0.00106 -0.00042
O23 -0.00798 0.01752 -0.00650
O24 0.00119 0.00134 -0.00186
Na1 -0.00211 0.00138 0.00131
K1 -0.00297 0.00047 -0.00079
K2 -0.00214 -0.00019 0.00191
Ca1 0.00685 -0.00291 -0.00495
Ca2 0.00392 -0.00160 0.00548
Ca3 -0.00078 0.00003 0.00189
Ca4 -0.00228 -0.00322 0.00005
Ca5 0.00772 0.00279 0.00460
Ca6 -0.00978 0.00610 -0.00417
Cu1 0.00035 0.00042 0.00366
Ta1 0.01800 0.00163 -0.00702
Ta2 0.01159 -0.00583 -0.00053
Ta3 0.04797 -0.00514 0.00341
Ta4 0.00321 -0.00192 -0.00635
Ta5 -0.00186 -0.00048 -0.00083
Ta6 0.01278 0.00067 0.00758
Tl1 -0.00043 -0.00385 -0.00400
Tl2 -0.00002 0.00229 0.00198

O14 moved by -0.01500 0.00000 0.00001
O1 0.00035 0.00009 0.00051
O2 0.00471 0.01208 0.01503
O3 0.00271 0.01263 -0.00699
O4 0.00042 0.00238 0.00009
O5 0.00072 -0.00112 -0.00425
O6 -0.00003 -0.00064 0.00025
O7 -0.05003 0.00118 -0.00265
O8 0.00087 -0.00255 -0.00458
O9 -0.01985 -0.02967 0.00836
O10 -0.00019 0.00385 -0.00275
O11 -0.00742 0.00095 0.01233
O12 0.00038 0.00071 0.00297
O13 0.00244 0.00003 -0.00219
O14 0.16998 0.03832 -0.06545
O15 0.00165 -0.00147 0.00196
O16 0.00221 -0.00337 0.00426
O17 0.00411 0.00199 -0.00353
O18 0.00538 -0.01700 0.00359
O19 -0.03467 -0.00901 0.02063
O20 0.00156 -0.00124 0.00114
O21 0.00705 0.00099 0.00377
O22 0.00097 -0.00193 0.00249
O23 0.00943 -0.01994 0.00824
O24 0.00144 0.00140 0.00161
Na1 0.00032 -0.00146 -0.00195
K1 0.00272 -0.00170 0.00191
K2 0.00096 0.00143 -0.00182
Ca1 -0.00694 0.00109 0.00552
Ca2 -0.00362 0.00218 -0.00648
Ca3 0.00061 -0.00199 -0.00498
Ca4 0.00304 0.00338 0.00229
Ca5 -0.00708 -0.00077 -0.00303
Ca6 0.00977 -0.00392 0.00455
Cu1 0.00009 0.00145 0.00220
Ta1 -0.02417 -0.00200 0.01542
Ta2 -0.00967 0.00591 0.00208
Ta3 -0.04643 0.01076 -0.00557
Ta4 -0.01058 0.00601 0.00392
Ta5 -0.00384 -0.00035 -0.00387
Ta6 -0.00931 -0.00328 -0.00759
Tl1 0.00049 0.00276 0.00284
Tl2 -0.00056 -0.00815 -0.00032

O14 moved by -0.00001 0.01500 0.00000
O1 0.00040 0.00456 -0.00071
O2 -0.00583 -0.00700 0.00938
O3 -0.01445 0.03168 -0.00999
O4 0.00128 -0.00007 0.00142
O5 -0.00050 -0.00364 0.00445
O6 -0.00298 0.00673 -0.00038
O7 0.00878 -0.01019 0.00639
O8 -0.00370 0.00411 -0.00157
O9 0.03146 0.02470 -0.00600
O10 -0.00061 0.00673 -0.00234
O11 0.01415 -0.01464 -0.01005
O12 0.00029 0.00198 0.00244
O13 0.00378 0.00810 0.00464
O14 -0.03752 -0.13370 0.07689
O15 0.00107 -0.00478 0.00087
O16 0.00196 0.00432 -0.00305
O17 -0.00516 -0.00858 -0.00954
O18 0.00540 0.02411 -0.01111
O19 0.01102 0.00963 -0.01216
O20 -0.00053 0.00136 -0.00458
O21 -0.00024 -0.00350 -0.01038
O22 0.00167 0.00098 -0.00188
O23 -0.01069 0.02436 -0.00837
O24 -0.00149 0.00508 -0.00394
Na1 -0.00041 0.00086 -0.00012
K1 -0.00076 -0.00112 -0.00198
K2 -0.00124 -0.00073 0.00288
Ca1 -0.00003 -0.01352 -0.01203
Ca2 0.00200 -0.00124 0.00769
Ca3 -0.00006 0.00128 0.00227
Ca4 -0.00076 -0.00412 0.00084
Ca5 0.00027 0.01212 -0.00313
Ca6 -0.00357 0.00555 0.00102
Cu1 0.00029 0.00003 0.00342
Ta1 -0.01375 0.01889 0.01113
Ta2 0.00675 -0.01979 0.00384
Ta3 0.01679 0.05169 -0.02301
Ta4 0.00290 -0.02014 0.00217
Ta5 -0.00301 0.00154 0.00445
Ta6 -0.00276 0.00552 -0.00093
Tl1 -0.00121 -0.00176 -0.00467
Tl2 0.00103 -0.00738 -0.00428

O14 moved by 0.00001 -0.01500 0.00000
O1 -0.00115 -0.00333 0.00182
O2 0.00586 0.00574 -0.00909
O3 0.01267 -0.02844 0.00891
O4 0.00161 0.00287 -0.00121
O5 -0.00148 0.00344 -0.00285
O6 0.00073 -0.00506 0.00098
O7 -0.00628 0.00957 -0.00556
O8 0.00493 -0.00651 -0.00519
O9 -0.03164 -0.02492 0.00448
O10 -0.00019 -0.00877 0.00169
O11 -0.01573 0.01634 0.01193
O12 -0.00284 -0.00208 -0.00550
O13 -0.00089 -0.00630 -0.00414
O14 0.03856 0.13010 -0.07623
O15 -0.00112 -0.00020 -0.00017
O16 -0.00118 -0.00728 0.00761
O17 0.00569 0.00664 0.00911
O18 -0.00415 -0.02150 0.01126
O19 -0.00633 -0.00943 0.00884
O20 0.00059 -0.00189 0.00424
O21 0.00058 0.00368 0.01022
O22 0.00135 -0.00180 0.00391
O23 0.01195 -0.02642 0.00999
O24 0.00408 -0.00236 0.00358
Na1 -0.00138 -0.00088 -0.00044
K1 0.00051 -0.00005 0.00306
K2 0.00003 0.00193 -0.00271
Ca1 -0.00008 0.01159 0.01233
Ca2 -0.00162 0.00172 -0.00851
Ca3 -0.00011 -0.00321 -0.00527
Ca4 0.00152 0.00417 0.00146
Ca5 -0.00138 -0.00976 0.00339
Ca6 0.00352 -0.00318 -0.00080
Cu1 0.00017 0.00181 0.00247
Ta1 0.00944 -0.01790 -0.00626
Ta2 -0.00483 0.01970 -0.00232
Ta3 -0.01452 -0.04385 0.01766
Ta4 -0.01022 0.02395 -0.00444
Ta5 -0.00269 -0.00232 -0.00902
Ta6 0.00632 -0.00801 0.00139
Tl1 0.00128 0.00063 0.00345
Tl2 -0.00158 0.00155 0.00591

O14 moved by -0.00013 -0.00740 0.01305
O1 -0.00225 -0.00303 0.00474
O2 -0.00064 0.01947 0.01810
O3 0.01244 -0.02384 -0.00180
O4 0.00219 0.00535 0.00136
O5 -0.00123 0.00734 0.00291
O6 0.00168 -0.00472 0.00173
O7 -0.01473 0.00906 -0.02153
O8 0.00450 -0.00579 -0.00706
O9 -0.03229 -0.02467 -0.01507
O10 -0.00149 -0.01198 -0.00157
O11 -0.02478 0.01536 0.02150
O12 0.00286 -0.00154 0.00592
O13 -0.00050 -0.00634 -0.00736
O14 0.07499 0.12835 -0.20165
O15 -0.00219 0.00664 0.00398
O16 -0.00187 -0.00945 0.01540
O17 0.01585 0.00689 0.03262
O18 -0.00050 -0.03344 0.00717
O19 -0.02749 -0.01738 0.03362
O20 0.00034 -0.00334 0.00762
O21 0.00307 0.00336 0.02936
O22 0.00253 -0.00418 0.00749
O23 0.02289 -0.04788 0.02082
O24 0.00410 -0.00177 0.00568
Na1 -0.00024 -0.00271 -0.00382
K1 0.00153 -0.00233 0.00428
K2 0.00104 0.00379 -0.00553
Ca1 -0.00347 -0.00410 0.01375
Ca2 -0.00418 0.00785 -0.01651
Ca3 -0.00034 -0.00523 -0.01072
Ca4 0.00208 0.00711 0.00299
Ca5 0.00577 -0.00857 0.01886
Ca6 0.00402 -0.00232 0.00382
Cu1 -0.00052 0.00308 0.00142
Ta1 0.01278 -0.00405 0.02158
Ta2 -0.00746 0.02553 -0.00155
Ta3 -0.02436 -0.01614 0.04942
Ta4 -0.01541 0.02848 -0.00099
Ta5 -0.00290 -0.00867 -0.02392
Ta6 -0.00446 -0.01633 -0.02724
Tl1 -0.00012 -0.00204 0.00392
Tl2 -0.00125 -0.00584 0.00625

O14 moved by 0.00013 0.00740 -0.01305
O1 0.00154 0.00427 -0.00372
O2 0.00077 -0.02045 -0.01788
O3 -0.01401 0.02655 0.00121
O4 0.00065 -0.00263 -0.00109
O5 -0.00076 -0.00753 -0.00136
O6 -0.00394 0.00639 -0.00118
O7 0.01734 -0.00964 0.02202
O8 -0.00337 0.00346 0.00030
O9 0.03183 0.02423 0.01442
O10 0.00067 0.01009 0.00078
O11 0.02362 -0.01378 -0.01998
O12 -0.00532 0.00156 -0.00873
O13 0.00342 0.00819 0.00785
O14 -0.07217 -0.13580 0.20285
O15 0.00218 -0.01168 -0.00325
O16 0.00262 0.00659 -0.01075
O17 -0.01566 -0.00893 -0.03367
O18 0.00185 0.03599 -0.00729
O19 0.03153 0.01727 -0.03614
O20 -0.00027 0.00279 -0.00808
O21 -0.00264 -0.00313 -0.02899
O22 0.00049 0.00332 -0.00552
O23 -0.02206 0.04679 -0.01967
O24 -0.00156 0.00458 -0.00596
Na1 -0.00154 0.00266 0.00322
K1 -0.00180 0.00116 -0.00318
K2 -0.00225 -0.00260 0.00570
Ca1 0.00342 0.00247 -0.01329
Ca2 0.00456 -0.00732 0.01571
Ca3 0.00018 0.00338 0.00780
Ca4 -0.00129 -0.00705 -0.00061
Ca5 -0.00590 0.01089 -0.01800
Ca6 -0.00413 0.00466 -0.00369
Cu1 0.00098 -0.00124 0.00444
Ta1 -0.02119 0.00412 -0.01295
Ta2 0.00928 -0.02572 0.00323
Ta3 0.02869 0.02855 -0.06000
Ta4 0.00839 -0.02489 -0.00164
Ta5 -0.00279 0.00807 0.01957
Ta6 0.00782 0.01364 0.02751
Tl1 0.00016 0.00089 -0.00525
Tl2 0.00071 -0.00017 -0.00478

O15 moved by 0.01500 0.00000 -0.00001
O1 -0.00334 -0.00866 0.01915
O2 -0.00271 0.01045 0.00695
O3 -0.00163 0.00090 -0.00094
O4 0.04840 0.00078 -0.00492
O5 0.01183 -0.02201 -0.01912
O6 -0.00143 0.00597 -0.00396
O7 0.00167 -0.00040 -0.00138
O8 0.00163 -0.00084 -0.00200
O9 -0.00162 -0.00045 -0.00311
O10 -0.00102 -0.00458 0.00296
O11 -0.00161 0.00443 0.00429
O12 0.00293 -0.01067 0.00324
O13 -0.00019 -0.00037 0.00216
O14 -0.00044 0.00081 -0.00360
O15 -0.16086 0.05904 0.00359
O16 -0.00382 0.00274 0.00338
O17 -0.00356 -0.01206 -0.01566
O18 -0.00145 -0.00089 -0.00074
O19 0.00316 -0.00185 -0.00134
O20 -0.00708 -0.00264 0.00220
O21 -0.00482 -0.01365 -0.01061
O22 0.03427 -0.02239 0.00912
O23 -0.00057 -0.00241 0.00045
O24 0.00171 -0.00080 -0.00074
Na1 -0.00516 -0.00263 -0.00112
K1 -0.00290 -0.00198 -0.00001
K2 -0.00195 0.00238 0.00009
Ca1 0.00772 -0.00426 0.00542
Ca2 0.00373 0.00552 -0.00153
Ca3 0.01046 0.00599 -0.00328
Ca4 -0.00281 0.00100 -0.00326
Ca5 -0.00240 0.00410 0.00291
Ca6 -0.00273 0.00208 0.00294
Cu1 -0.00152 0.00313 0.00130
Ta1 0.00299 -0.00098 0.00673
Ta2 0.01278 0.00403 -0.00407
Ta3 0.01076 0.00471 0.00505
Ta4 -0.00279 0.00332 -0.00153
Ta5 0.02131 -0.00726 -0.00699
Ta6 0.04293 0.00650 0.00638
Tl1 -0.00062 -0.00329 0.00587
Tl2 0.00072 -0.00283 -0.00427

O15 moved by -0.01500 0.00000 0.00001
O1 0.00277 0.00989 -0.01829
O2 0.00294 -0.01141 -0.00643
O3 0.00015 0.00183 0.00010
O4 -0.04678 0.00198 0.00533
O5 -0.01393 0.02157 0.02054
O6 -0.00090 -0.00427 0.00440
O7 0.00060 -0.00024 0.00222
O8 -0.00041 -0.00157 -0.00481
O9 0.00063 -0.00018 0.00168
O10 0.00017 0.00261 -0.00373
O11 -0.00025 -0.00239 -0.00223
O12 -0.00560 0.01049 -0.00627
O13 0.00305 0.00213 -0.00175
O14 0.00292 -0.00137 0.00022
O15 0.16280 -0.06903 -0.00215
O16 0.00471 -0.00556 0.00111
O17 0.00418 0.01030 0.01541
O18 0.00290 0.00384 0.00062
O19 0.00125 0.00206 -0.00166
O20 0.00717 0.00213 -0.00264
O21 0.00539 0.01405 0.01075
O22 -0.03164 0.02183 -0.00720
O23 0.00179 0.00027 0.00119
O24 0.00089 0.00359 0.00044
Na1 0.00335 0.00264 0.00054
K1 0.00265 0.00082 0.00115
K2 0.00077 -0.00121 0.00006
Ca1 -0.00780 0.00237 -0.00519
Ca2 -0.00342 -0.00511 0.00068
Ca3 -0.00885 -0.00654 0.00016
Ca4 0.00357 -0.00094 0.00566
Ca5 0.00134 -0.00175 -0.00267
Ca6 0.00275 0.00017 -0.00274
Cu1 0.00198 -0.00132 0.00456
Ta1 -0.00707 0.00170 -0.00226
Ta2 -0.01083 -0.00426 0.00578
Ta3 -0.00915 0.00049 -0.00666
Ta4 -0.00448 0.00041 -0.00074
Ta5 -0.02928 0.01030 0.00215
Ta6 -0.03966 -0.00964 -0.00610
Tl1 0.00065 0.00227 -0.00717
Tl2 -0.00131 -0.00297 0.00592

O15 moved by -0.00001 0.01500 0.00000
O1 -0.00392 0.00903 -0.02650
O2 0.01423 0.01244 0.02300
O3 -0.00224 0.00611 0.00028
O4 -0.01399 -0.01822 0.00530
O5 -0.02647 0.00490 0.02968
O6 -0.00172 0.00067 -0.00875
O7 0.00413 -0.00150 0.00689
O8 0.00008 -0.00154 -0.00860
O9 0.00210 0.00117 0.00555
O10 0.00256 0.00854 -0.00406
O11 -0.00280 0.00579 0.01119
O12 -0.02380 0.01169 -0.02326
O13 -0.00136 -0.00155 -0.01077
O14 0.00029 -0.00256 0.00745
O15 0.06437 -0.25024 -0.01380
O16 0.01529 0.02174 -0.02360
O17 -0.00235 0.01869 0.02760
O18 -0.00145 0.01720 -0.00070
O19 0.00333 0.00692 -0.00195
O20 0.00332 0.02646 -0.01732
O21 0.01696 0.04016 0.02974
O22 -0.02586 0.03667 -0.00904
O23 0.00000 0.00703 0.00034
O24 0.00218 0.00836 0.00026
Na1 -0.00008 0.00238 0.00051
K1 0.00114 0.00339 0.00085
K2 0.00081 -0.00566 -0.00035
Ca1 -0.00324 0.01356 -0.00193
Ca2 -0.00427 -0.01654 0.00039
Ca3 0.00734 0.01857 -0.00299
Ca4 0.00193 -0.00331 0.01057
Ca5 0.00231 -0.00424 -0.00643
Ca6 0.00176 -0.00116 -0.00640
Cu1 0.00288 -0.00414 0.00600
Ta1 -0.01234 -0.01385 -0.01626
Ta2 -0.00398 -0.01713 0.02925
Ta3 -0.00586 -0.00968 -0.02149
Ta4 -0.00277 -0.01291 0.01668
Ta5 0.01319 0.01651 0.00273
Ta6 -0.02003 0.05641 -0.01107
Tl1 -0.00015 0.00675 -0.00454
Tl2 -0.00154 0.00307 0.00549

O15 moved by 0.00001 -0.01500 0.00000
O1 0.00323 -0.00801 0.02751
O2 -0.01430 -0.01334 -0.02279
O3 0.00080 -0.00346 -0.00109
O4 0.01717 0.02066 -0.00503
O5 0.02493 -0.00460 -0.02861
O6 -0.00052 0.00088 0.00944
O7 -0.00195 0.00087 -0.00621
O8 0.00112 -0.00083 0.00187
O9 -0.00311 -0.00182 -0.00704
O10 -0.00342 -0.01060 0.00317
O11 0.00105 -0.00394 -0.00938
O12 0.02195 -0.01192 0.02096
O13 0.00430 0.00339 0.01131
O14 0.00224 0.00202 -0.01100
O15 -0.06397 0.25355 0.01722
O16 -0.01486 -0.02505 0.02875
O17 0.00278 -0.02049 -0.02789
O18 0.00290 -0.01447 0.00049
O19 0.00105 -0.00676 -0.00108
O20 -0.00318 -0.02663 0.01671
O21 -0.01689 -0.04102 -0.03051
O22 0.02855 -0.03702 0.01098
O23 0.00124 -0.00929 0.00134
O24 0.00038 -0.00564 -0.00051
Na1 -0.00175 -0.00251 -0.00112
K1 -0.00140 -0.00461 0.00023
K2 -0.00202 0.00693 0.00048
Ca1 0.00318 -0.01566 0.00196
Ca2 0.00466 0.01714 -0.00131
Ca3 -0.00643 -0.01985 -0.00013
Ca4 -0.00116 0.00344 -0.00824
Ca5 -0.00343 0.00667 0.00682
Ca6 -0.00172 0.00348 0.00667
Cu1 -0.00247 0.00605 -0.00021
Ta1 0.00852 0.01466 0.02118
Ta2 0.00578 0.01726 -0.02759
Ta3 0.00737 0.01508 0.02009
Ta4 -0.00450 0.01685 -0.01934
Ta5 -0.02317 -0.01320 -0.00775
Ta6 0.02590 -0.07123 0.00989
Tl1 0.00018 -0.00791 0.00345
Tl2 0.00097 -0.00907 -0.00370

O15 moved by -0.00013 -0.00740 0.01305
O1 0.00931 -0.01864 0.02461
O2 0.00028 0.01032 -0.00162
O3 0.00068 -0.00139 0.00234
O4 0.00663 0.01219 -0.00885
O5 -0.00070 0.01479 -0.00761
O6 -0.00221 -0.00369 0.00689
O7 0.00087 0.00071 0.00041
O8 0.00136 -0.00189 0.00150
O9 -0.00115 0.00027 -0.00007
O10 -0.00326 -0.00892 0.00771
O11 0.00033 0.00125 -0.00301
O12 0.00578 -0.00979 0.00095
O13 0.00282 0.00089 0.01007
O14 0.00037 0.00131 -0.00240
O15 -0.02741 0.10760 -0.05626
O16 -0.00849 -0.02174 0.01606
O17 -0.00279 -0.00168 -0.01149
O18 0.00103 -0.00607 0.00133
O19 0.00179 -0.00171 -0.00181
O20 -0.00197 -0.01658 0.00678
O21 -0.00841 -0.02050 -0.01390
O22 0.01564 -0.01866 0.00855
O23 0.00150 -0.00540 0.00145
O24 0.00122 -0.00331 -0.00035
Na1 -0.00084 -0.00130 0.00145
K1 -0.00098 -0.00227 -0.00099
K2 -0.00139 0.00370 0.00101
Ca1 0.00295 -0.00930 -0.01582
Ca2 0.00232 0.00863 0.00158
Ca3 -0.00462 -0.01110 0.00693
Ca4 -0.00191 0.00303 -0.00511
Ca5 -0.00221 0.00086 0.00080
Ca6 -0.00025 0.00198 0.00178
Cu1 -0.00192 0.00408 0.00117
Ta1 0.00386 0.00129 0.00695
Ta2 0.00899 0.01790 -0.01995
Ta3 0.00169 0.00487 0.00225
Ta4 -0.00495 0.01257 -0.01529
Ta5 -0.01113 -0.01033 0.01841
Ta6 0.01430 -0.02694 0.04128
Tl1 0.00232 -0.00383 -0.00134
Tl2 0.00055 -0.00321 -0.00639

O15 moved by 0.00013 0.00740 -0.01305
O1 -0.01040 0.02030 -0.02394
O2 -0.00018 -0.01132 0.00216
O3 -0.00215 0.00403 -0.00320
O4 -0.00355 -0.00949 0.00909
O5 -0.00140 -0.01477 0.00941
O6 0.00004 0.00541 -0.00633
O7 0.00138 -0.00133 0.00040
O8 -0.00014 -0.00051 -0.00827
O9 0.00015 -0.00095 -0.00142
O10 0.00240 0.00693 -0.00838
O11 -0.00211 0.00070 0.00487
O12 -0.00824 0.00955 -0.00399
O13 0.00008 0.00089 -0.00959
O14 0.00212 -0.00184 -0.00106
O15 0.02808 -0.11266 0.05737
O16 0.00909 0.01836 -0.01128
O17 0.00334 -0.00029 0.01092
O18 0.00040 0.00899 -0.00145
O19 0.00259 0.00190 -0.00118
O20 0.00204 0.01620 -0.00713
O21 0.00878 0.02057 0.01396
O22 -0.01256 0.01779 -0.00660
O23 -0.00024 0.00315 0.00019
O24 0.00134 0.00597 0.00004
Na1 -0.00095 0.00122 -0.00203
K1 0.00075 0.00110 0.00208
K2 0.00019 -0.00247 -0.00086
Ca1 -0.00310 0.00746 0.01617
Ca2 -0.00196 -0.00807 -0.00243
Ca3 0.00463 0.00927 -0.00992
Ca4 0.00267 -0.00295 0.00738
Ca5 0.00114 0.00147 -0.00054
Ca6 0.00028 0.00032 -0.00151
Cu1 0.00235 -0.00221 0.00470
Ta1 -0.00788 -0.00053 -0.00236
Ta2 -0.00710 -0.01809 0.02151
Ta3 -0.00006 0.00052 -0.00365
Ta4 -0.00233 -0.00860 0.01282
Ta5 0.00432 0.01058 -0.02264
Ta6 -0.01049 0.02335 -0.04153
Tl1 -0.00224 0.00269 0.00017
Tl2 -0.00110 -0.00266 0.00804

O16 moved by 0.01500 0.00000 -0.00001
O1 -0.00162 0.00148 -0.00037
O2 -0.00599 -0.00128 -0.00284
O3 -0.00289 0.01665 -0.00715
O4 0.00155 -0.00100 0.00239
O5 0.02465 0.00611 -0.01914
O6 -0.00098 0.00219 -0.00091
O7 0.00014 -0.00098 -0.00506
O8 0.00478 -0.00178 -0.01290
O9 -0.00018 0.00027 -0.00282
O10 0.00020 -0.00269 0.00008
O11 -0.00025 0.00213 0.00182
O12 0.04909 0.00146 -0.00010
O13 -0.00234 -0.00235 0.00043
O14 -0.00058 0.00134 -0.00349
O15 -0.00432 0.01269 -0.00124
O16 -0.13298 -0.03468 0.06500
O17 -0.00141 -0.00004 0.00192
O18 -0.00068 0.00032 -0.00153
O19 0.00267 -0.00027 0.00162
O20 -0.00064 0.00025 -0.00022
O21 -0.00308 -0.00975 -0.01287
O22 0.00077 0.00087 0.00130
O23 -0.00229 -0.01127 0.00655
O24 0.01584 0.02543 -0.00763
Na1 -0.00328 0.00108 -0.00235
K1 -0.00147 -0.00145 0.00219
K2 -0.00321 0.00225 -0.00084
Ca1 0.00337 -0.00278 0.00525
Ca2 0.00720 -0.00217 -0.00615
Ca3 -0.00232 -0.00393 -0.00253
Ca4 -0.00037 0.00079 0.00426
Ca5 -0.00312 0.00429 0.00383
Ca6 -0.00202 -0.00162 0.00147
Cu1 -0.00393 0.00481 -0.00097
Ta1 0.00694 0.00183 0.00907
Ta2 0.00242 0.00052 0.00297
Ta3 0.00596 -0.00008 -0.00334
Ta4 0.02776 -0.00552 0.00124
Ta5 0.00541 -0.00545 -0.00378
Ta6 0.02015 0.00259 -0.01004
Tl1 0.00135 0.00499 0.00068
Tl2 -0.00029 -0.00525 -0.00378

O16 moved by -0.01500 0.00000 0.00001
O1 0.00089 -0.00023 0.00142
O2 0.00599 0.00015 0.00316
O3 0.00121 -0.01367 0.00617
O4 0.00135 0.00389 -0.00216
O5 -0.02627 -0.00622 0.02066
O6 -0.00129 -0.00051 0.00147
O7 0.00208 0.00038 0.00581
O8 -0.00340 -0.00079 0.00627
O9 -0.00086 -0.00091 0.00131
O10 -0.00109 0.00063 -0.00081
O11 -0.00159 -0.00011 0.00013
O12 -0.05008 -0.00147 -0.00277
O13 0.00511 0.00405 -0.00010
O14 0.00310 -0.00180 -0.00006
O15 0.00421 -0.01748 0.00197
O16 0.13117 0.03057 -0.05693
O17 0.00196 -0.00179 -0.00240
O18 0.00215 0.00247 0.00139
O19 0.00174 0.00039 -0.00465
O20 0.00071 -0.00078 -0.00016
O21 0.00332 0.00977 0.01279
O22 0.00224 -0.00168 0.00073
O23 0.00336 0.00924 -0.00495
O24 -0.01319 -0.02307 0.00747
Na1 0.00108 -0.00101 0.00145
K1 0.00122 0.00025 -0.00105
K2 0.00202 -0.00100 0.00098
Ca1 -0.00348 0.00082 -0.00473
Ca2 -0.00690 0.00258 0.00514
Ca3 0.00215 0.00194 -0.00050
Ca4 0.00113 -0.00069 -0.00193
Ca5 0.00204 -0.00191 -0.00349
Ca6 0.00202 0.00385 -0.00122
Cu1 0.00436 -0.00289 0.00668
Ta1 -0.01096 -0.00095 -0.00431
Ta2 -0.00047 -0.00055 -0.00131
Ta3 -0.00424 0.00518 0.00191
Ta4 -0.03466 0.00941 -0.00357
Ta5 -0.01109 0.00456 -0.00075
Ta6 -0.01552 -0.00402 0.00748
Tl1 -0.00130 -0.00606 -0.00192
Tl2 -0.00025 -0.00057 0.00536

O16 moved by -0.00001 0.01500 0.00000
O1 -0.00084 0.00230 -0.00320
O2 -0.00101 -0.00408 -0.01073
O3 -0.00743 0.02701 -0.00979
O4 0.00193 0.00846 -0.00140
O5 0.01137 0.00872 -0.01298
O6 -0.00152 0.00197 -0.00191
O7 0.00183 0.00480 0.00259
O8 0.01517 -0.01552 -0.01233
O9 -0.00218 0.00120 -0.00515
O10 -0.00140 -0.00317 0.00241
O11 -0.00442 0.00727 0.00472
O12 0.01014 -0.00888 0.00154
O13 -0.00610 -0.01035 -0.01075
O14 0.00309 0.00552 -0.00761
O15 0.00421 0.02106 -0.00952
O16 -0.03160 -0.12974 0.08676
O17 0.00214 0.00638 0.00450
O18 0.00171 -0.00026 0.00075
O19 0.00278 -0.00245 0.00177
O20 0.00040 0.00386 -0.00048
O21 -0.00518 -0.00707 0.00739
O22 -0.00017 0.00580 0.00118
O23 -0.01465 0.03232 -0.00856
O24 0.02973 0.02705 -0.00497
Na1 0.00056 0.00434 -0.00003
K1 -0.00065 -0.00138 0.00336
K2 -0.00078 0.00091 -0.00247
Ca1 0.00219 -0.00200 0.00877
Ca2 -0.00032 -0.01217 -0.01529
Ca3 -0.00146 -0.00564 -0.00237
Ca4 0.00005 0.00196 0.00269
Ca5 0.00026 0.00245 0.00138
Ca6 -0.00163 -0.00738 0.00242
Cu1 -0.00431 0.00478 0.00138
Ta1 -0.00485 0.00617 0.00343
Ta2 0.00243 0.00302 0.00705
Ta3 0.00640 -0.01751 0.00362
Ta4 0.00573 0.04934 -0.02776
Ta5 0.00358 -0.02074 -0.00082
Ta6 -0.01409 0.01790 0.01348
Tl1 0.00019 -0.00346 -0.00769
Tl2 -0.00130 -0.00280 -0.00539

O16 moved by 0.00001 -0.01500 0.00000
O1 0.00010 -0.00105 0.00424
O2 0.00108 0.00295 0.01121
O3 0.00595 -0.02445 0.00892
O4 0.00090 -0.00563 0.00159
O5 -0.01365 -0.00882 0.01489
O6 -0.00073 -0.00032 0.00247
O7 0.00043 -0.00539 -0.00170
O8 -0.01410 0.01329 0.00551
O9 0.00119 -0.00185 0.00375
O10 0.00051 0.00115 -0.00311
O11 0.00262 -0.00530 -0.00281
O12 -0.01299 0.00873 -0.00446
O13 0.00903 0.01221 0.01113
O14 -0.00061 -0.00608 0.00422
O15 -0.00408 -0.02573 0.00997
O16 0.03343 0.13010 -0.08642
O17 -0.00161 -0.00828 -0.00503
O18 -0.00025 0.00312 -0.00086
O19 0.00158 0.00266 -0.00472
O20 -0.00032 -0.00440 0.00008
O21 0.00554 0.00735 -0.00732
O22 0.00318 -0.00664 0.00083
O23 0.01621 -0.03513 0.01044
O24 -0.02778 -0.02477 0.00473
Na1 -0.00240 -0.00436 -0.00061
K1 0.00042 0.00020 -0.00227
K2 -0.00040 0.00028 0.00263
Ca1 -0.00235 0.00010 -0.00837
Ca2 0.00064 0.01253 0.01451
Ca3 0.00129 0.00373 -0.00063
Ca4 0.00071 -0.00186 -0.00036
Ca5 -0.00133 -0.00013 -0.00117
Ca6 0.00164 0.00966 -0.00219
Cu1 0.00485 -0.00297 0.00454
Ta1 0.00080 -0.00538 0.00102
Ta2 -0.00050 -0.00310 -0.00544
Ta3 -0.00475 0.02285 -0.00520
Ta4 -0.01365 -0.04823 0.02990
Ta5 -0.00923 0.01993 -0.00367
Ta6 0.01807 -0.02051 -0.01376
Tl1 -0.00019 0.00248 0.00649
Tl2 0.00072 -0.00294 0.00702

O16 moved by -0.00013 -0.00740 0.01305
O1 -0.00040 -0.00221 0.00780
O2 0.00339 0.00224 0.02748
O3 0.01252 -0.04872 0.02202
O4 0.00088 -0.00703 -0.00183
O5 -0.03437 -0.01427 0.03801
O6 0.00044 -0.00228 0.00560
O7 0.00355 -0.00410 0.00865
O8 -0.02272 0.01332 0.01435
O9 0.00214 -0.00281 0.00635
O10 0.00143 0.00470 0.00060
O11 0.00253 -0.00410 -0.00389
O12 -0.02784 0.00616 -0.01947
O13 0.01785 0.01491 0.03530
O14 -0.00126 -0.00784 0.01161
O15 -0.00101 -0.03670 0.00596
O16 0.07022 0.14225 -0.20574
O17 -0.00051 -0.00811 -0.00729
O18 -0.00167 0.01036 0.00307
O19 0.00225 0.00586 0.00143
O20 -0.00158 -0.00326 0.00326
O21 -0.00294 0.01828 0.01953
O22 0.00417 -0.00537 0.00147
O23 0.01605 -0.03011 -0.00187
O24 -0.02728 -0.02475 -0.01280
Na1 -0.00418 -0.00193 0.00293
K1 0.00150 0.00235 -0.00456
K2 0.00071 -0.00191 0.00377
Ca1 -0.00551 0.00604 -0.01561
Ca2 -0.00363 -0.00718 0.01379
Ca3 0.00207 0.00578 0.00078
Ca4 0.00059 -0.00387 -0.00564
Ca5 0.00107 -0.00423 -0.00778
Ca6 0.00357 0.00983 -0.00199
Cu1 0.00542 -0.00338 0.00843
Ta1 -0.00707 -0.01338 -0.02367
Ta2 -0.00112 -0.01078 -0.02121
Ta3 -0.01148 0.02713 -0.00366
Ta4 -0.02327 -0.03276 0.08370
Ta5 -0.01211 0.02355 -0.00313
Ta6 0.04019 -0.00214 -0.00182
Tl1 -0.00156 -0.00361 0.00825
Tl2 -0.00104 -0.00595 0.00780

O16 moved by 0.00013 0.00740 -0.01305
O1 -0.00036 0.00348 -0.00665
O2 -0.00342 -0.00345 -0.02748
O3 -0.01379 0.05015 -0.02231
O4 0.00194 0.00973 0.00216
O5 0.03288 0.01444 -0.03705
O6 -0.00268 0.00401 -0.00499
O7 -0.00137 0.00333 -0.00800
O8 0.02335 -0.01537 -0.02089
O9 -0.00314 0.00213 -0.00788
O10 -0.00224 -0.00665 -0.00143
O11 -0.00426 0.00596 0.00576
O12 0.02502 -0.00640 0.01706
O13 -0.01463 -0.01281 -0.03434
O14 0.00379 0.00718 -0.01511
O15 0.00103 0.03217 -0.00522
O16 -0.07020 -0.13735 0.20344
O17 0.00100 0.00616 0.00676
O18 0.00309 -0.00749 -0.00322
O19 0.00212 -0.00569 -0.00430
O20 0.00161 0.00274 -0.00358
O21 0.00327 -0.01838 -0.01951
O22 -0.00115 0.00455 0.00057
O23 -0.01469 0.02788 0.00318
O24 0.02942 0.02733 0.01181
Na1 0.00206 0.00199 -0.00386
K1 -0.00172 -0.00355 0.00564
K2 -0.00188 0.00308 -0.00364
Ca1 0.00534 -0.00804 0.01600
Ca2 0.00391 0.00732 -0.01480
Ca3 -0.00227 -0.00771 -0.00386
Ca4 0.00018 0.00389 0.00795
Ca5 -0.00218 0.00668 0.00810
Ca6 -0.00350 -0.00743 0.00228
Cu1 -0.00484 0.00517 -0.00245
Ta1 0.00325 0.01447 0.02834
Ta2 0.00301 0.01048 0.02261
Ta3 0.01289 -0.02160 0.00247
Ta4 0.01369 0.02795 -0.07472
Ta5 0.00660 -0.02431 -0.00150
Ta6 -0.03321 0.00093 -0.00213
Tl1 0.00159 0.00277 -0.00926
Tl2 0.00048 0.00022 -0.00599

O17 moved by 0.01500 0.00000 -0.00001
O1 -0.00499 -0.00283 0.01660
O2 -0.00120 -0.00008 0.00144
O3 -0.00712 0.00437 0.00054
O4 0.00564 0.01092 0.00836
O5 -0.00077 0.00033 0.00293
O6 0.00038 0.00165 0.00108
O7 0.00102 -0.00006 -0.00374
O8 -0.00110 0.00272 -0.00182
O9 0.03243 0.01046 0.01930
O10 0.00025 -0.00252 0.00046
O11 0.04048 -0.00024 -0.00025
O12 -0.00043 0.00030 -0.00142
O13 -0.00015 0.00085 0.00203
O14 -0.00258 -0.00575 0.01334
O15 -0.00397 -0.00496 -0.00464
O16 -0.00130 0.00041 0.00249
O17 -0.13598 -0.03265 -0.05232
O18 -0.00092 -0.00082 -0.00012
O19 0.00123 -0.00130 -0.00033
O20 -0.00079 0.00057 -0.01528
O21 -0.00053 -0.00008 0.00059
O22 0.01419 -0.00632 0.02739
O23 -0.00279 0.01938 0.00033
O24 -0.00099 -0.00464 -0.00196
Na1 -0.00116 -0.00134 -0.00071
K1 -0.00149 -0.00161 -0.00065
K2 -0.00313 0.00082 0.00133
Ca1 0.00340 -0.00460 -0.00349
Ca2 0.00758 0.00486 0.00029
Ca3 -0.01011 0.00078 0.00405
Ca4 -0.00124 0.00060 -0.00224
Ca5 -0.00280 0.00372 -0.00217
Ca6 0.00178 -0.00163 0.00064
Cu1 0.00015 0.00083 0.00306
Ta1 0.00687 0.00357 -0.00207
Ta2 0.00588 0.00486 0.00121
Ta3 0.01137 0.00285 -0.00599
Ta4 0.00850 -0.00508 -0.00335
Ta5 0.04140 0.00806 -0.00635
Ta6 0.00243 -0.00159 -0.00142
Tl1 0.00144 -0.00555 0.00273
Tl2 -0.00087 0.00068 0.00015

O17 moved by -0.01500 0.00000 0.00001
O1 0.00400 0.00403 -0.01516
O2 0.00126 -0.00100 -0.00102
O3 0.00563 -0.00159 -0.00137
O4 -0.00253 -0.00807 -0.00839
O5 -0.00125 -0.00044 -0.00124
O6 -0.00266 0.00004 -0.00047
O7 0.00126 -0.00065 0.00463
O8 0.00230 -0.00508 -0.00491
O9 -0.03298 -0.01097 -0.02052
O10 -0.00116 0.00042 -0.00116
O11 -0.04121 0.00211 0.00210
O12 -0.00208 -0.00034 -0.00151
O13 0.00306 0.00098 -0.00142
O14 0.00499 0.00509 -0.01662
O15 0.00376 0.00020 0.00540
O16 0.00208 -0.00333 0.00213
O17 0.13463 0.02816 0.04878
O18 0.00240 0.00356 0.00002
O19 0.00314 0.00143 -0.00262
O20 0.00069 -0.00115 0.01501
O21 0.00091 0.00026 -0.00057
O22 -0.01103 0.00549 -0.02568
O23 0.00388 -0.02134 0.00120
O24 0.00363 0.00748 0.00161
Na1 -0.00063 0.00126 0.00010
K1 0.00124 0.00039 0.00171
K2 0.00193 0.00039 -0.00115
Ca1 -0.00349 0.00256 0.00382
Ca2 -0.00726 -0.00412 -0.00119
Ca3 0.00995 -0.00266 -0.00691
Ca4 0.00197 -0.00048 0.00452
Ca5 0.00172 -0.00130 0.00240
Ca6 -0.00298 0.00458 0.00045
Cu1 0.00033 0.00102 0.00281
Ta1 -0.01085 -0.00262 0.00656
Ta2 -0.00384 -0.00484 0.00015
Ta3 -0.00822 0.00404 0.00678
Ta4 -0.01577 0.00872 0.00087
Ta5 -0.04674 -0.00906 0.00162
Ta6 0.00104 -0.00116 0.00159
Tl1 -0.00138 0.00443 -0.00388
Tl2 0.00027 -0.00646 0.00149

O17 moved by -0.00001 0.01500 0.00000
O1 -0.00991 -0.00274 0.02612
O2 0.00067 0.00210 0.00328
O3 -0.00200 0.01512 0.00931
O4 0.01154 0.01012 0.00661
O5 -0.00212 0.00203 0.00467
O6 -0.00122 0.00100 0.00141
O7 0.00238 -0.00442 0.00228
O8 -0.00403 0.00742 -0.00017
O9 0.01486 0.01193 0.01687
O10 -0.00083 -0.00215 -0.00122
O11 0.00519 -0.00962 -0.00505
O12 -0.00140 0.00228 -0.00209
O13 0.00227 0.00561 0.00629
O14 -0.00166 -0.00787 0.00296
O15 -0.01113 0.01703 0.01044
O16 0.00125 0.00585 -0.00171
O17 -0.03028 -0.11007 -0.07411
O18 0.00014 -0.00070 -0.00089
O19 0.00149 0.00051 -0.00210
O20 0.00125 -0.00731 -0.00939
O21 0.00161 0.00342 0.00101
O22 0.00205 -0.01510 -0.00755
O23 0.00840 0.03003 0.00657
O24 -0.00138 0.01199 0.00092
Na1 -0.00078 -0.00247 -0.00086
K1 -0.00107 -0.00183 -0.00232
K2 -0.00138 -0.00006 0.00207
Ca1 0.00246 -0.00450 -0.00812
Ca2 0.00245 -0.00937 0.01480
Ca3 -0.00087 0.00410 -0.00046
Ca4 -0.00142 0.00085 0.00152
Ca5 -0.00077 0.00328 -0.00178
Ca6 -0.00080 0.01127 0.00244
Cu1 0.00193 0.00002 0.00341
Ta1 -0.00142 0.00210 -0.00142
Ta2 0.00693 0.00527 -0.00144
Ta3 -0.01419 0.02116 -0.01181
Ta4 0.00624 -0.02644 -0.00948
Ta5 0.01321 0.05699 0.01366
Ta6 0.00163 -0.01742 -0.00212
Tl1 0.00051 -0.00572 0.00426
Tl2 0.00020 -0.00371 0.00318

O17 moved by 0.00001 -0.01500 0.00000
O1 0.00917 0.00388 -0.02508
O2 -0.00064 -0.00323 -0.00294
O3 0.00054 -0.01235 -0.01001
O4 -0.00874 -0.00728 -0.00666
O5 0.00014 -0.00218 -0.00307
O6 -0.00103 0.00069 -0.00080
O7 -0.00015 0.00381 -0.00155
O8 0.00525 -0.00984 -0.00654
O9 -0.01585 -0.01243 -0.01836
O10 -0.00006 0.00009 0.00052
O11 -0.00712 0.01152 0.00689
O12 -0.00110 -0.00233 -0.00085
O13 0.00065 -0.00377 -0.00569
O14 0.00415 0.00734 -0.00652
O15 0.01122 -0.02215 -0.00997
O16 -0.00050 -0.00880 0.00636
O17 0.03047 0.10773 0.07424
O18 0.00133 0.00351 0.00078
O19 0.00288 -0.00034 -0.00092
O20 -0.00125 0.00667 0.00923
O21 -0.00124 -0.00327 -0.00107
O22 0.00109 0.01419 0.00981
O23 -0.00685 -0.03162 -0.00479
O24 0.00391 -0.00919 -0.00119
Na1 -0.00101 0.00242 0.00027
K1 0.00084 0.00064 0.00343
K2 0.00018 0.00131 -0.00191
Ca1 -0.00260 0.00253 0.00855
Ca2 -0.00209 0.01004 -0.01559
Ca3 0.00070 -0.00612 -0.00260
Ca4 0.00217 -0.00076 0.00073
Ca5 -0.00032 -0.00090 0.00209
Ca6 0.00058 -0.00885 -0.00201
Cu1 -0.00146 0.00182 0.00245
Ta1 -0.00258 -0.00122 0.00616
Ta2 -0.00498 -0.00536 0.00285
Ta3 0.01662 -0.01568 0.01120
Ta4 -0.01346 0.03018 0.00697
Ta5 -0.01937 -0.05793 -0.01979
Ta6 0.00183 0.01491 0.00240
Tl1 -0.00052 0.00447 -0.00545
Tl2 -0.00079 -0.00215 -0.00157

O17 moved by -0.00013 -0.00740 0.01305
O1 -0.00920 -0.00503 0.02752
O2 -0.00036 0.00236 0.00364
O3 -0.00071 0.01308 0.00297
O4 0.01807 0.01896 -0.01153
O5 -0.00100 0.00206 0.00334
O6 -0.00110 0.00335 0.00451
O7 0.00163 -0.00278 0.00794
O8 0.00227 -0.00446 -0.00015
O9 0.00939 0.00393 0.01547
O10 -0.00340 -0.00707 0.00355
O11 0.00719 0.00007 -0.00986
O12 -0.00248 0.00073 -0.00385
O13 0.00344 0.00392 0.00955
O14 0.00574 -0.00454 0.02456
O15 -0.00799 0.01205 -0.00222
O16 0.00184 -0.00099 -0.00032
O17 -0.02721 -0.01034 -0.16005
O18 0.00267 -0.00685 0.00386
O19 0.00038 -0.00396 0.00387
O20 -0.01504 -0.00657 0.02815
O21 0.00055 -0.00135 0.00360
O22 0.02661 -0.00928 0.02651
O23 -0.00489 -0.00437 -0.00982
O24 0.00330 -0.00045 -0.00529
Na1 -0.00094 -0.00181 0.00001
K1 -0.00075 -0.00274 -0.00223
K2 -0.00098 0.00294 0.00181
Ca1 0.00202 -0.00770 -0.00597
Ca2 0.00072 0.01873 -0.00375
Ca3 -0.00330 -0.00345 0.00372
Ca4 -0.00067 0.00235 -0.00791
Ca5 -0.00178 0.00420 -0.00366
Ca6 0.00098 -0.00167 0.00950
Cu1 -0.00077 -0.00048 0.00291
Ta1 0.00440 0.00893 -0.01706
Ta2 0.00519 0.00749 -0.01952
Ta3 -0.01594 -0.01539 0.00492
Ta4 -0.00845 -0.00264 0.00349
Ta5 0.00767 0.00100 0.06244
Ta6 0.00237 -0.00998 -0.00013
Tl1 0.00179 0.00673 0.00493
Tl2 -0.00128 0.00099 0.00054

O17 moved by 0.00013 0.00740 -0.01305
O1 0.00842 0.00633 -0.02654
O2 0.00042 -0.00344 -0.00325
O3 -0.00074 -0.01045 -0.00389
O4 -0.01538 -0.01624 0.01207
O5 -0.00100 -0.00218 -0.00171
O6 -0.00116 -0.00174 -0.00395
O7 0.00054 0.00220 -0.00715
O8 -0.00100 0.00195 -0.00663
O9 -0.01062 -0.00478 -0.01710
O10 0.00252 0.00505 -0.00429
O11 -0.00917 0.00193 0.01174
O12 -0.00004 -0.00079 0.00091
O13 -0.00058 -0.00220 -0.00913
O14 -0.00305 0.00408 -0.02765
O15 0.00794 -0.01692 0.00307
O16 -0.00107 -0.00202 0.00501
O17 0.02860 0.01081 0.16442
O18 -0.00121 0.00969 -0.00400
O19 0.00399 0.00414 -0.00685
O20 0.01545 0.00608 -0.02901
O21 -0.00017 0.00154 -0.00359
O22 -0.02416 0.00856 -0.02485
O23 0.00613 0.00201 0.01150
O24 -0.00072 0.00310 0.00502
Na1 -0.00085 0.00176 -0.00060
K1 0.00052 0.00156 0.00336
K2 -0.00021 -0.00172 -0.00170
Ca1 -0.00218 0.00576 0.00645
Ca2 -0.00040 -0.01821 0.00272
Ca3 0.00318 0.00151 -0.00684
Ca4 0.00143 -0.00224 0.01026
Ca5 0.00069 -0.00187 0.00397
Ca6 -0.00103 0.00398 -0.00917
Cu1 0.00123 0.00234 0.00296
Ta1 -0.00835 -0.00809 0.02166
Ta2 -0.00324 -0.00750 0.02118
Ta3 0.01801 0.02106 -0.00610
Ta4 0.00109 0.00671 -0.00584
Ta5 -0.01386 -0.00442 -0.07182
Ta6 0.00111 0.00734 0.00033
Tl1 -0.00178 -0.00788 -0.00609
Tl2 0.00069 -0.00683 0.00111

O18 moved by 0.01500 0.00000 -0.00001
O1 -0.00819 -0.00225 0.00303
O2 -0.00720 -0.01419 -0.01113
O3 -0.00222 -0.00034 -0.00066
O4 0.00090 -0.00181 0.00369
O5 -0.00027 -0.00214 0.00095
O6 0.03550 -0.02117 0.00786
O7 0.00628 -0.01022 0.00637
O8 -0.00102 0.00203 -0.00043
O9 0.00037 -0.00169 -0.00071
O10 0.04810 0.00226 -0.00540
O11 -0.00013 0.00178 0.00265
O12 -0.00134 -0.00045 -0.00319
O13 -0.00363 -0.01154 -0.01636
O14 -0.00342 0.00444 -0.00035
O15 -0.00219 -0.00471 -0.00054
O16 -0.00103 -0.00050 0.00010
O17 -0.00139 -0.00153 0.00165
O18 -0.16942 0.07459 -0.00086
O19 0.01867 -0.02423 -0.02005
O20 -0.00308 -0.00841 0.01866
O21 -0.00177 0.01240 0.00703
O22 0.00134 0.00494 -0.00332
O23 0.00011 -0.00134 0.00046
O24 -0.00051 0.00033 -0.00184
Na1 -0.00163 0.00143 0.00110
K1 -0.00151 0.00101 0.00050
K2 -0.00325 -0.00087 -0.00009
Ca1 0.00327 0.00483 -0.00061
Ca2 0.00925 -0.00358 0.00540
Ca3 -0.00317 0.00021 -0.00626
Ca4 0.00674 0.00381 0.00063
Ca5 -0.00981 -0.00422 -0.00166
Ca6 -0.00053 0.00339 -0.00219
Cu1 -0.00047 0.00086 0.00324
Ta1 0.04163 0.01205 0.00857
Ta2 0.03087 -0.01960 0.00088
Ta3 0.00142 0.00361 -0.00247
Ta4 0.00635 0.00580 0.00608
Ta5 0.00876 0.00324 -0.00704
Ta6 0.00757 -0.00283 0.00584
Tl1 0.00074 -0.00156 -0.00612
Tl2 -0.00069 -0.00388 0.00658

O18 moved by -0.01500 0.00000 0.00001
O1 0.00741 0.00347 -0.00188
O2 0.00703 0.01284 0.01134
O3 0.00076 0.00297 -0.00019
O4 0.00196 0.00456 -0.00342
O5 -0.00177 0.00195 0.00071
O6 -0.03734 0.02255 -0.00717
O7 -0.00385 0.00973 -0.00544
O8 0.00228 -0.00448 -0.00647
O9 -0.00140 0.00099 -0.00077
O10 -0.04773 -0.00415 0.00450
O11 -0.00169 0.00020 -0.00070
O12 -0.00121 0.00039 0.00020
O13 0.00640 0.01320 0.01656
O14 0.00577 -0.00512 -0.00296
O15 0.00216 -0.00036 0.00125
O16 0.00181 -0.00246 0.00449
O17 0.00193 -0.00034 -0.00210
O18 0.16859 -0.06648 -0.00020
O19 -0.01421 0.02476 0.01732
O20 0.00297 0.00790 -0.01880
O21 0.00195 -0.01238 -0.00716
O22 0.00174 -0.00579 0.00548
O23 0.00114 -0.00091 0.00117
O24 0.00309 0.00237 0.00150
Na1 -0.00017 -0.00147 -0.00167
K1 0.00126 -0.00215 0.00061
K2 0.00206 0.00206 0.00021
Ca1 -0.00337 -0.00665 0.00103
Ca2 -0.00896 0.00406 -0.00602
Ca3 0.00302 -0.00212 0.00315
Ca4 -0.00764 -0.00508 0.00177
Ca5 0.00876 0.00644 0.00193
Ca6 0.00056 -0.00108 0.00241
Cu1 0.00094 0.00100 0.00266
Ta1 -0.04552 -0.01057 -0.00405
Ta2 -0.02633 0.01522 0.00121
Ta3 0.00021 0.00180 0.00088
Ta4 -0.01360 -0.00183 -0.00832
Ta5 -0.01447 -0.00389 0.00237
Ta6 -0.00400 0.00041 -0.00542
Tl1 -0.00068 0.00042 0.00488
Tl2 0.00013 -0.00200 -0.00488

O18 moved by -0.00001 0.01500 0.00000
O1 0.00288 0.02793 -0.01605
O2 0.02050 0.03916 0.03171
O3 -0.00018 0.00914 -0.00132
O4 0.00354 0.00833 -0.00231
O5 0.00033 0.00745 0.00107
O6 -0.03014 0.03780 -0.00921
O7 -0.02300 0.00892 -0.02442
O8 0.00099 0.00187 0.00539
O9 -0.00039 0.00536 -0.00223
O10 -0.01532 -0.02286 0.00385
O11 0.00076 -0.00159 -0.00547
O12 0.00340 -0.00015 0.00576
O13 0.00065 0.02469 0.03022
O14 0.01974 0.02272 -0.02879
O15 -0.00238 0.01341 0.00070
O16 -0.00070 -0.00318 0.01166
O17 -0.00195 -0.00307 -0.01103
O18 0.07084 -0.26554 -0.00756
O19 -0.02802 0.00664 0.02650
O20 -0.00309 0.00588 -0.02543
O21 0.01542 0.01477 0.02293
O22 0.00142 -0.00164 -0.00751
O23 -0.00209 0.00414 0.00076
O24 0.00461 0.00477 0.00381
Na1 0.00029 -0.00303 -0.00369
K1 0.00116 -0.00704 0.00014
K2 0.00076 0.00448 -0.00037
Ca1 -0.00398 -0.01846 0.00067
Ca2 -0.00361 0.01629 -0.00416
Ca3 0.00101 -0.00427 0.00759
Ca4 0.00587 0.01910 -0.00087
Ca5 0.00362 0.00606 0.00158
Ca6 -0.00046 -0.00406 0.00831
Cu1 -0.00057 0.00105 0.00012
Ta1 -0.02651 0.06791 -0.01085
Ta2 0.01381 0.02283 0.00071
Ta3 0.00070 -0.00962 0.02020
Ta4 -0.01284 -0.01326 -0.02288
Ta5 -0.00688 -0.01491 0.02446
Ta6 -0.00962 -0.01562 -0.02302
Tl1 -0.00050 0.00506 0.00223
Tl2 -0.00009 0.00253 -0.00323

O18 moved by 0.00001 -0.01500 0.00000
O1 -0.00370 -0.02709 0.01739
O2 -0.02009 -0.03932 -0.03060
O3 -0.00129 -0.00636 0.00042
O4 -0.00069 -0.00552 0.00270
O5 -0.00234 -0.00758 0.00063
O6 0.02819 -0.03664 0.00986
O7 0.02458 -0.00945 0.02460
O8 0.00019 -0.00417 -0.01207
O9 -0.00063 -0.00597 0.00069
O10 0.01408 0.02107 -0.00461
O11 -0.00252 0.00350 0.00730
O12 -0.00583 0.00009 -0.00856
O13 0.00235 -0.02300 -0.02999
O14 -0.01683 -0.02290 0.02480
O15 0.00235 -0.01827 0.00010
O16 0.00144 0.00021 -0.00692
O17 0.00243 0.00115 0.01042
O18 -0.07050 0.26058 0.00527
O19 0.03179 -0.00685 -0.02883
O20 0.00310 -0.00620 0.02509
O21 -0.01492 -0.01480 -0.02275
O22 0.00160 0.00091 0.00941
O23 0.00328 -0.00629 0.00081
O24 -0.00202 -0.00201 -0.00414
Na1 -0.00206 0.00295 0.00304
K1 -0.00138 0.00579 0.00097
K2 -0.00193 -0.00324 0.00053
Ca1 0.00380 0.01642 -0.00020
Ca2 0.00386 -0.01556 0.00370
Ca3 -0.00119 0.00230 -0.01062
Ca4 -0.00620 -0.01965 0.00328
Ca5 -0.00459 -0.00353 -0.00130
Ca6 0.00047 0.00628 -0.00791
Cu1 0.00102 0.00080 0.00572
Ta1 0.02025 -0.05503 0.01604
Ta2 -0.00693 -0.02708 0.00165
Ta3 0.00093 0.01482 -0.02135
Ta4 0.00566 0.01697 0.02046
Ta5 0.00130 0.01392 -0.02905
Ta6 0.01288 0.01314 0.02288
Tl1 0.00055 -0.00606 -0.00361
Tl2 -0.00047 -0.00834 0.00472

O18 moved by -0.00013 -0.00740 0.01305
O1 -0.00253 -0.01736 0.00771
O2 -0.01129 -0.02179 -0.01600
O3 -0.00069 -0.00225 0.00036
O4 -0.00154 -0.00688 0.00741
O5 -0.00193 -0.00247 0.00052
O6 0.01594 -0.01916 0.00832
O7 0.01088 -0.00946 0.00657
O8 0.00033 -0.00027 -0.00697
O9 -0.00124 -0.00355 0.00009
O10 0.00447 0.01107 -0.00876
O11 -0.00215 0.00165 0.00635
O12 -0.00177 0.00040 -0.00165
O13 -0.00224 -0.00083 -0.01257
O14 -0.01078 -0.02107 0.01307
O15 0.00059 -0.01083 0.00131
O16 -0.00034 0.00004 0.00130
O17 0.00129 -0.00063 0.00853
O18 -0.03344 0.12483 -0.06089
O19 0.00419 0.01360 -0.01261
O20 0.00971 -0.01819 0.02352
O21 0.00059 0.01042 -0.00323
O22 0.00009 -0.00464 0.00793
O23 0.00232 -0.00345 0.00382
O24 -0.00061 0.00206 0.00181
Na1 -0.00164 0.00036 0.00014
K1 -0.00095 0.00252 0.00141
K2 -0.00145 -0.00143 -0.00121
Ca1 0.00218 0.00796 0.00215
Ca2 0.00418 -0.01037 -0.01545
Ca3 -0.00215 0.00238 -0.00768
Ca4 -0.00394 -0.01044 0.00987
Ca5 -0.00113 -0.00115 0.00362
Ca6 0.00029 0.00439 -0.00476
Cu1 0.00076 0.00110 0.00331
Ta1 0.01050 -0.02328 0.04576
Ta2 -0.00200 -0.01665 0.02476
Ta3 0.00144 0.01114 -0.01627
Ta4 -0.00074 0.00393 0.00226
Ta5 0.00475 0.01742 -0.02189
Ta6 0.00826 0.00002 0.00647
Tl1 0.00022 -0.00278 -0.00835
Tl2 0.00155 -0.00637 -0.00011

O18 moved by 0.00013 0.00740 -0.01305
O1 0.00178 0.01841 -0.00664
O2 0.01138 0.02085 0.01636
O3 -0.00079 0.00499 -0.00122
O4 0.00440 0.00968 -0.00721
O5 -0.00008 0.00231 0.00113
O6 -0.01824 0.02081 -0.00763
O7 -0.00874 0.00903 -0.00573
O8 0.00089 -0.00211 0.00025
O9 0.00026 0.00295 -0.00156
O10 -0.00557 -0.01302 0.00803
O11 0.00038 0.00031 -0.00445
O12 -0.00075 -0.00047 -0.00129
O13 0.00510 0.00276 0.01314
O14 0.01353 0.02098 -0.01670
O15 -0.00061 0.00579 -0.00059
O16 0.00111 -0.00301 0.00336
O17 -0.00078 -0.00126 -0.00905
O18 0.03390 -0.12215 0.06028
O19 0.00029 -0.01363 0.00951
O20 -0.00932 0.01728 -0.02350
O21 -0.00029 -0.01043 0.00304
O22 0.00286 0.00375 -0.00588
O23 -0.00110 0.00130 -0.00217
O24 0.00320 0.00070 -0.00208
Na1 -0.00015 -0.00040 -0.00073
K1 0.00072 -0.00372 -0.00030
K2 0.00025 0.00263 0.00137
Ca1 -0.00233 -0.00994 -0.00173
Ca2 -0.00383 0.01081 0.01479
Ca3 0.00198 -0.00431 0.00471
Ca4 0.00452 0.01041 -0.00759
Ca5 0.00004 0.00360 -0.00339
Ca6 -0.00028 -0.00213 0.00503
Cu1 -0.00030 0.00075 0.00256
Ta1 -0.01499 0.02561 -0.04073
Ta2 0.00545 0.01528 -0.02354
Ta3 0.00017 -0.00595 0.01491
Ta4 -0.00659 -0.00019 -0.00475
Ta5 -0.01040 -0.01811 0.01735
Ta6 -0.00479 -0.00248 -0.00622
Tl1 -0.00017 0.00173 0.00714
Tl2 -0.00215 0.00059 0.00168

O19 moved by 0.01500 0.00000 -0.00001
O1 -0.00012 0.00157 0.00111
O2 0.01223 0.02409 0.00648
O3 -0.00165 0.00380 -0.00207
O4 0.00094 0.00158 -0.00043
O5 0.01277 -0.00574 -0.00293
O6 0.00104 0.00111 0.00052
O7 -0.02438 -0.00097 -0.00070
O8 0.00010 -0.00117 -0.00300
O9 0.00175 0.00119 -0.00004
O10 0.01380 0.01030 0.00620
O11 0.00100 0.00126 -0.00185
O12 0.00399 -0.00302 -0.00226
O13 0.00216 -0.00008 -0.00010
O14 0.03809 0.00846 -0.03056
O15 0.00092 -0.00131 0.00056
O16 0.00081 -0.00090 0.00274
O17 -0.00071 -0.00164 -0.00276
O18 0.01711 -0.02863 -0.01468
O19 -0.22690 -0.03741 0.12217
O20 0.00279 -0.00133 0.00016
O21 0.02985 0.00527 0.00662
O22 -0.00292 0.00441 -0.00091
O23 0.00216 0.00193 -0.00069
O24 -0.00247 0.00153 -0.00381
Na1 0.00464 0.00357 0.00117
K1 0.00114 0.00028 -0.00025
K2 0.00101 0.00233 -0.00078
Ca1 -0.00263 -0.00319 -0.00024
Ca2 0.02232 -0.00810 0.00749
Ca3 -0.00077 -0.00158 -0.00078
Ca4 0.00638 -0.00790 -0.00351
Ca5 -0.01389 0.00640 -0.01125
Ca6 0.00054 -0.00050 0.00235
Cu1 0.00052 0.00093 0.00441
Ta1 0.13527 0.03667 -0.08263
Ta2 -0.01720 0.00359 0.00017
Ta3 -0.00088 -0.00669 0.00962
Ta4 -0.00074 0.00175 0.00118
Ta5 0.00019 -0.00257 -0.00109
Ta6 -0.01751 -0.00849 -0.00725
Tl1 0.00065 0.00027 0.00085
Tl2 -0.00142 -0.00105 0.00077

O19 moved by -0.01500 0.00000 0.00001
O1 -0.00065 -0.00032 -0.00002
O2 -0.01232 -0.02498 -0.00603
O3 0.00016 -0.00108 0.00120
O4 0.00193 0.00123 0.00066
O5 -0.01482 0.00573 0.00462
O6 -0.00329 0.00056 0.00007
O7 0.02636 0.00017 0.00191
O8 0.00113 -0.00123 -0.00377
O9 -0.00275 -0.00180 -0.00148
O10 -0.01474 -0.01246 -0.00700
O11 -0.00278 0.00070 0.00374
O12 -0.00648 0.00298 -0.00061
O13 0.00071 0.00185 0.00056
O14 -0.03519 -0.00893 0.02676
O15 -0.00100 -0.00359 0.00017
O16 -0.00012 -0.00209 0.00191
O17 0.00120 -0.00025 0.00221
O18 -0.01578 0.03119 0.01442
O19 0.22441 0.03495 -0.11648
O20 -0.00276 0.00079 -0.00050
O21 -0.02914 -0.00500 -0.00646
O22 0.00592 -0.00512 0.00289
O23 -0.00097 -0.00411 0.00231
O24 0.00505 0.00120 0.00341
Na1 -0.00647 -0.00358 -0.00173
K1 -0.00139 -0.00146 0.00135
K2 -0.00259 -0.00135 0.00127
Ca1 0.00251 0.00122 0.00067
Ca2 -0.02117 0.00787 -0.00748
Ca3 0.00058 -0.00036 -0.00225
Ca4 -0.00569 0.00782 0.00575
Ca5 0.01174 -0.00374 0.01085
Ca6 -0.00055 0.00279 -0.00209
Cu1 -0.00008 0.00094 0.00146
Ta1 -0.13188 -0.03225 0.07805
Ta2 0.01922 -0.00365 0.00137
Ta3 0.00253 0.01191 -0.01093
Ta4 -0.00648 0.00210 -0.00351
Ta5 -0.00578 0.00173 -0.00343
Ta6 0.02115 0.00578 0.00731
Tl1 -0.00056 -0.00137 -0.00207
Tl2 0.00081 -0.00476 0.00087

O19 moved by -0.00001 0.01500 0.00000
O1 -0.00071 0.00499 0.00086
O2 0.02892 0.02200 -0.00167
O3 -0.00057 0.00348 -0.00299
O4 0.00304 0.00746 0.00000
O5 -0.00578 0.00342 0.00325
O6 -0.00233 0.00567 0.00064
O7 -0.00183 -0.00582 -0.02235
O8 0.00055 -0.00079 -0.00148
O9 -0.00118 0.00104 -0.00341
O10 0.00490 0.00063 0.00447
O11 -0.00004 0.00077 -0.00168
O12 0.00025 -0.00093 0.00274
O13 0.00215 0.00363 0.00384
O14 0.01008 0.00923 -0.01591
O15 -0.00197 0.00434 0.00215
O16 0.00005 -0.00405 0.00753
O17 -0.00109 -0.00051 -0.00464
O18 -0.02363 0.00820 0.01906
O19 -0.03410 -0.11376 0.05042
O20 -0.00114 0.00324 -0.00048
O21 0.00261 -0.00769 0.00362
O22 -0.00266 0.01589 -0.00506
O23 -0.00111 0.00059 -0.00535
O24 0.00104 -0.00059 -0.00519
Na1 -0.00100 0.01438 0.00440
K1 0.00050 -0.00465 0.00195
K2 0.00064 0.00582 -0.00110
Ca1 -0.00132 -0.00706 0.00242
Ca2 -0.00204 0.01431 -0.00204
Ca3 -0.00136 -0.00441 -0.00043
Ca4 -0.00082 -0.01429 -0.00860
Ca5 0.00131 0.01488 -0.00117
Ca6 -0.00009 -0.00151 0.00491
Cu1 -0.00032 0.00172 0.00209
Ta1 0.02526 0.04688 -0.02152
Ta2 0.00530 -0.01144 -0.00049
Ta3 0.00232 -0.00303 0.00981
Ta4 -0.00320 0.00385 -0.00184
Ta5 0.00335 -0.01536 0.00241
Ta6 -0.00367 0.00123 -0.01662
Tl1 -0.00006 0.00051 -0.00098
Tl2 -0.00026 -0.00228 -0.00159

O19 moved by 0.00001 -0.01500 0.00000
O1 -0.00002 -0.00376 0.00021
O2 -0.02830 -0.02276 0.00194
O3 -0.00089 -0.00084 0.00214
O4 -0.00017 -0.00468 0.00026
O5 0.00370 -0.00355 -0.00162
O6 0.00006 -0.00401 -0.00007
O7 0.00412 0.00495 0.02325
O8 0.00069 -0.00162 -0.00534
O9 0.00017 -0.00174 0.00193
O10 -0.00583 -0.00263 -0.00525
O11 -0.00177 0.00121 0.00363
O12 -0.00275 0.00086 -0.00564
O13 0.00074 -0.00186 -0.00338
O14 -0.00795 -0.00983 0.01290
O15 0.00194 -0.00934 -0.00141
O16 0.00071 0.00105 -0.00285
O17 0.00164 -0.00136 0.00421
O18 0.02536 -0.00531 -0.01942
O19 0.03790 0.11405 -0.05486
O20 0.00122 -0.00377 0.00012
O21 -0.00241 0.00779 -0.00372
O22 0.00573 -0.01706 0.00725
O23 0.00240 -0.00285 0.00706
O24 0.00152 0.00332 0.00487
Na1 -0.00094 -0.01326 -0.00413
K1 -0.00073 0.00345 -0.00080
K2 -0.00192 -0.00463 0.00131
Ca1 0.00119 0.00514 -0.00195
Ca2 0.00283 -0.01413 0.00163
Ca3 0.00122 0.00247 -0.00262
Ca4 0.00159 0.01450 0.01108
Ca5 -0.00251 -0.01252 0.00148
Ca6 0.00012 0.00382 -0.00471
Cu1 0.00078 0.00014 0.00378
Ta1 -0.02905 -0.04701 0.02591
Ta2 -0.00336 0.01132 0.00208
Ta3 -0.00072 0.00851 -0.01145
Ta4 -0.00409 0.00006 -0.00055
Ta5 -0.00916 0.01470 -0.00702
Ta6 0.00713 -0.00362 0.01679
Tl1 0.00015 -0.00163 -0.00027
Tl2 -0.00034 -0.00359 0.00322

O19 moved by -0.00013 -0.00740 0.01305
O1 0.00040 -0.00134 -0.00189
O2 -0.01784 -0.02186 -0.01453
O3 0.00003 -0.00527 0.00458
O4 0.00086 -0.00219 0.00152
O5 -0.00090 -0.00049 -0.00411
O6 -0.00201 -0.00029 -0.00127
O7 0.00757 -0.01483 0.05675
O8 -0.00011 0.00058 -0.00230
O9 0.00070 -0.00394 0.00258
O10 -0.00230 0.00154 -0.00380
O11 -0.00198 0.00051 0.00562
O12 -0.00606 0.00382 -0.00246
O13 0.00227 0.00203 0.00216
O14 -0.02259 -0.01411 0.03496
O15 0.00108 -0.00627 -0.00106
O16 0.00328 0.00261 0.00424
O17 0.00194 -0.00167 0.00700
O18 -0.00378 0.02250 -0.00686
O19 0.12101 0.10191 -0.22120
O20 0.00209 -0.00555 -0.00522
O21 0.00035 0.00719 -0.01235
O22 0.00534 -0.01856 0.00432
O23 0.00425 -0.00685 0.01212
O24 0.00424 0.00190 0.01766
Na1 -0.00161 -0.00552 0.00335
K1 -0.00081 0.00281 0.00070
K2 -0.00122 -0.00288 0.00367
Ca1 0.00119 0.00416 -0.00029
Ca2 -0.00151 -0.00546 0.00768
Ca3 0.00139 0.00177 -0.00264
Ca4 -0.00061 0.00393 0.00972
Ca5 -0.00370 -0.00723 0.01826
Ca6 0.00019 0.00948 -0.01015
Cu1 0.00102 -0.00016 0.00127
Ta1 -0.08492 -0.04937 0.11508
Ta2 0.00537 -0.00412 0.00749
Ta3 -0.00131 0.01917 -0.02132
Ta4 -0.01021 -0.00119 -0.01498
Ta5 -0.00996 0.01281 -0.00580
Ta6 0.00868 -0.00830 0.01692
Tl1 0.00012 -0.00486 -0.00480
Tl2 0.00007 -0.00639 -0.00060

O19 moved by 0.00013 0.00740 -0.01305
O1 -0.00112 0.00260 0.00293
O2 0.01782 0.02079 0.01517
O3 -0.00148 0.00798 -0.00539
O4 0.00199 0.00495 -0.00129
O5 -0.00099 0.00029 0.00572
O6 -0.00026 0.00199 0.00184
O7 -0.00555 0.01452 -0.05750
O8 0.00132 -0.00295 -0.00442
O9 -0.00170 0.00330 -0.00402
O10 0.00154 -0.00345 0.00313
O11 0.00018 0.00144 -0.00372
O12 0.00355 -0.00387 -0.00051
O13 0.00065 -0.00019 -0.00159
O14 0.02518 0.01373 -0.03876
O15 -0.00110 0.00126 0.00177
O16 -0.00249 -0.00554 0.00038
O17 -0.00141 -0.00025 -0.00757
O18 0.00484 -0.01948 0.00702
O19 -0.12586 -0.10281 0.22451
O20 -0.00197 0.00495 0.00473
O21 -0.00009 -0.00703 0.01231
O22 -0.00233 0.01755 -0.00232
O23 -0.00299 0.00466 -0.01039
O24 -0.00162 0.00088 -0.01776
Na1 -0.00019 0.00548 -0.00390
K1 0.00058 -0.00399 0.00038
K2 -0.00041 0.00385 -0.00318
Ca1 -0.00134 -0.00610 0.00068
Ca2 0.00303 0.00506 -0.00747
Ca3 -0.00155 -0.00368 -0.00036
Ca4 0.00137 -0.00404 -0.00743
Ca5 0.00174 0.00984 -0.01857
Ca6 -0.00015 -0.00723 0.01044
Cu1 -0.00054 0.00199 0.00460
Ta1 0.09077 0.05190 -0.11647
Ta2 -0.00340 0.00381 -0.00583
Ta3 0.00290 -0.01384 0.01982
Ta4 0.00284 0.00488 0.01246
Ta5 0.00423 -0.01345 0.00134
Ta6 -0.00530 0.00576 -0.01654
Tl1 -0.00003 0.00382 0.00360
Tl2 -0.00067 0.00058 0.00220

O20 moved by 0.01500 0.00000 -0.00001
O1 0.00999 0.02810 0.03012
O2 -0.00098 0.00011 0.00037
O3 -0.00190 0.00084 -0.00004
O4 0.03170 0.02009 -0.00531
O5 -0.00098 -0.00049 0.00162
O6 0.01249 -0.01984 -0.02574
O7 0.00198 -0.00048 0.00058
O8 0.00087 -0.00078 -0.00353
O9 -0.00143 -0.00102 -0.00122
O10 0.00167 0.00269 -0.01153
O11 -0.00128 0.00119 0.01005
O12 -0.00138 0.00115 -0.00187
O13 -0.00401 -0.00912 -0.01491
O14 -0.00028 -0.00084 -0.00171
O15 -0.00713 0.00079 -0.00018
O16 -0.00029 -0.00113 0.00072
O17 -0.00043 0.00031 -0.01701
O18 -0.00222 -0.00172 0.00909
O19 0.00498 -0.00109 0.00017
O20 -0.14643 -0.01048 0.01371
O21 -0.00290 0.00113 0.00056
O22 0.03100 -0.00068 0.00075
O23 -0.00212 -0.00152 -0.00038
O24 0.00227 -0.00079 -0.00376
Na1 -0.00121 -0.00137 -0.00042
K1 -0.00223 -0.00004 -0.00011
K2 0.00238 0.00332 0.00023
Ca1 0.00555 0.00100 -0.00070
Ca2 0.01853 -0.00764 -0.00270
Ca3 -0.00474 0.00345 -0.00921
Ca4 -0.00962 0.00008 -0.00161
Ca5 -0.00126 -0.00144 0.00020
Ca6 -0.00317 0.00199 0.00122
Cu1 -0.00019 0.00091 0.00313
Ta1 -0.00085 0.00290 0.00170
Ta2 0.05292 0.00883 0.01417
Ta3 0.01181 0.00388 -0.00052
Ta4 0.00236 0.00569 0.00367
Ta5 0.00256 -0.01854 0.00506
Ta6 0.00369 -0.00344 0.00033
Tl1 0.00025 -0.00245 0.00194
Tl2 0.00001 -0.00357 0.00305

O20 moved by -0.01500 0.00000 0.00001
O1 -0.01055 -0.02725 -0.02959
O2 0.00103 -0.00126 0.00000
O3 0.00044 0.00190 -0.00081
O4 -0.02927 -0.01756 0.00558
O5 -0.00105 0.00032 0.00001
O6 -0.01484 0.02125 0.02588
O7 0.00025 -0.00016 0.00020
O8 0.00038 -0.00163 -0.00324
O9 0.00043 0.00038 -0.00025
O10 -0.00273 -0.00481 0.01068
O11 -0.00057 0.00078 -0.00801
O12 -0.00114 -0.00120 -0.00104
O13 0.00719 0.01117 0.01581
O14 0.00278 0.00028 -0.00174
O15 0.00713 -0.00571 0.00088
O16 0.00106 -0.00185 0.00399
O17 0.00105 -0.00220 0.01667
O18 0.00384 0.00444 -0.00921
O19 -0.00058 0.00127 -0.00322
O20 0.14895 0.01225 -0.01585
O21 0.00327 -0.00103 -0.00061
O22 -0.02866 -0.00017 0.00130
O23 0.00335 -0.00068 0.00201
O24 0.00038 0.00358 0.00354
Na1 -0.00058 0.00132 -0.00018
K1 0.00199 -0.00116 0.00124
K2 -0.00327 -0.00181 0.00005
Ca1 -0.00568 -0.00298 0.00115
Ca2 -0.01893 0.00912 0.00225
Ca3 0.00539 -0.00607 0.00646
Ca4 0.01036 -0.00001 0.00407
Ca5 0.00019 0.00385 0.00010
Ca6 0.00318 0.00028 -0.00101
Cu1 0.00066 0.00094 0.00272
Ta1 -0.00319 -0.00191 0.00299
Ta2 -0.05134 -0.00909 -0.01219
Ta3 -0.01015 0.00136 -0.00096
Ta4 -0.00982 -0.00198 -0.00624
Ta5 -0.00999 0.01590 -0.00864
Ta6 -0.00019 0.00092 -0.00013
Tl1 -0.00017 0.00138 -0.00322
Tl2 -0.00061 -0.00222 -0.00147

O20 moved by -0.00001 0.01500 0.00000
O1 0.02713 0.01570 0.03105
O2 -0.00013 0.00627 0.00174
O3 -0.00107 0.00044 0.00237
O4 0.01504 0.02151 -0.00678
O5 0.00004 0.00460 0.00132
O6 -0.01133 0.00015 0.01915
O7 -0.00044 0.00109 -0.00257
O8 -0.00085 0.00005 -0.00026
O9 -0.00037 -0.00032 -0.00009
O10 -0.00016 -0.00608 -0.00938
O11 0.00000 -0.00271 -0.00313
O12 -0.00118 0.00250 -0.00168
O13 -0.00226 -0.00259 -0.00740
O14 0.00221 0.00136 -0.00435
O15 -0.00241 0.02378 -0.00339
O16 0.00088 0.00263 0.00128
O17 0.00114 -0.00789 -0.01149
O18 -0.00744 0.00738 -0.01719
O19 0.00112 0.00360 -0.00560
O20 -0.00986 -0.14552 -0.03537
O21 0.00166 0.01730 0.00031
O22 0.00433 -0.01391 0.00172
O23 0.00015 -0.00061 0.01041
O24 0.00010 0.00286 0.00665
Na1 -0.00077 -0.00302 -0.00062
K1 -0.00030 -0.00195 -0.00078
K2 0.00037 0.00552 -0.00014
Ca1 0.00082 -0.00540 -0.00358
Ca2 -0.00753 0.02089 0.00006
Ca3 0.00166 0.01026 0.00086
Ca4 0.00036 0.00668 0.00012
Ca5 -0.00095 -0.00135 0.00197
Ca6 -0.00035 0.00295 0.00041
Cu1 0.00032 0.00001 0.00245
Ta1 -0.00054 -0.01254 0.00870
Ta2 0.00512 0.05381 0.02096
Ta3 0.00146 0.01056 -0.00076
Ta4 -0.00115 -0.00226 -0.00751
Ta5 -0.01585 0.01443 0.00710
Ta6 0.00084 -0.02447 -0.00458
Tl1 0.00052 -0.00193 0.00447
Tl2 -0.00036 -0.00379 0.00353

O20 moved by 0.00001 -0.01500 0.00000
O1 -0.02835 -0.01440 -0.03063
O2 0.00015 -0.00738 -0.00142
O3 -0.00039 0.00227 -0.00320
O4 -0.01231 -0.01906 0.00704
O5 -0.00201 -0.00473 0.00027
O6 0.00913 0.00173 -0.01871
O7 0.00265 -0.00171 0.00331
O8 0.00209 -0.00244 -0.00649
O9 -0.00064 -0.00032 -0.00139
O10 -0.00082 0.00386 0.00864
O11 -0.00180 0.00469 0.00500
O12 -0.00129 -0.00256 -0.00118
O13 0.00538 0.00476 0.00836
O14 0.00030 -0.00189 0.00085
O15 0.00236 -0.02930 0.00424
O16 -0.00014 -0.00563 0.00348
O17 -0.00057 0.00610 0.01095
O18 0.00888 -0.00469 0.01691
O19 0.00325 -0.00342 0.00253
O20 0.01273 0.14554 0.03310
O21 -0.00130 -0.01693 -0.00040
O22 -0.00128 0.01313 0.00025
O23 0.00110 -0.00158 -0.00865
O24 0.00252 -0.00008 -0.00679
Na1 -0.00102 0.00297 0.00001
K1 0.00007 0.00074 0.00190
K2 -0.00128 -0.00404 0.00041
Ca1 -0.00098 0.00338 0.00406
Ca2 0.00664 -0.01911 -0.00039
Ca3 -0.00122 -0.01280 -0.00360
Ca4 0.00045 -0.00659 0.00220
Ca5 -0.00014 0.00377 -0.00163
Ca6 0.00038 -0.00066 -0.00014
Cu1 0.00014 0.00184 0.00339
Ta1 -0.00343 0.01346 -0.00390
Ta2 -0.00347 -0.05411 -0.01876
Ta3 0.00015 -0.00521 -0.00067
Ta4 -0.00632 0.00598 0.00486
Ta5 0.00848 -0.01637 -0.01087
Ta6 0.00260 0.02196 0.00478
Tl1 -0.00044 0.00083 -0.00572
Tl2 -0.00025 -0.00201 -0.00198

O20 moved by -0.00013 -0.00740 0.01305
O1 0.01119 0.01901 -0.01574
O2 -0.00100 -0.00528 -0.00319
O3 -0.00144 0.00649 0.00229
O4 -0.01678 -0.02359 0.00890
O5 -0.00080 -0.00239 -0.00195
O6 -0.01933 0.02465 -0.00363
O7 0.00257 -0.00272 0.00425
O8 0.00154 -0.00131 -0.00046
O9 0.00177 0.00316 0.00476
O10 -0.01877 -0.01602 0.01452
O11 0.00123 0.00100 0.01584
O12 -0.00117 -0.00081 -0.00005
O13 0.01994 0.02695 0.04374
O14 -0.00033 -0.00488 0.00520
O15 0.00331 -0.03048 0.00081
O16 0.00011 -0.00378 0.00614
O17 -0.01352 -0.00565 0.02957
O18 0.02082 -0.02324 0.01929
O19 0.00296 -0.00192 -0.00455
O20 0.01932 0.04307 -0.22283
O21 -0.00064 -0.00912 -0.00449
O22 -0.00719 0.00692 -0.00677
O23 -0.00167 0.00750 0.00651
O24 0.00518 0.00629 0.00249
Na1 -0.00101 0.00238 0.00034
K1 0.00046 -0.00141 0.00152
K2 -0.00142 -0.00271 0.00357
Ca1 -0.00114 -0.00534 0.00246
Ca2 0.00418 -0.01358 0.00780
Ca3 -0.00587 -0.00303 0.01049
Ca4 0.00386 -0.00298 0.00494
Ca5 -0.00031 0.00816 -0.00030
Ca6 0.00054 -0.00172 -0.00401
Cu1 0.00033 0.00084 0.00185
Ta1 -0.00368 0.02095 0.00119
Ta2 -0.02311 -0.04236 0.10143
Ta3 -0.00183 -0.00827 -0.02365
Ta4 -0.01305 -0.01243 -0.01742
Ta5 0.03337 0.02622 0.02020
Ta6 0.00178 0.01590 0.00510
Tl1 -0.00013 0.00407 -0.00845
Tl2 -0.00026 0.00145 -0.00771

O20 moved by 0.00013 0.00740 -0.01305
O1 -0.01162 -0.01745 0.01739
O2 0.00106 0.00419 0.00359
O3 -0.00002 -0.00380 -0.00316
O4 0.01966 0.02635 -0.00854
O5 -0.00120 0.00226 0.00359
O6 0.01722 -0.02327 0.00468
O7 -0.00034 0.00212 -0.00345
O8 -0.00034 -0.00113 -0.00632
O9 -0.00277 -0.00380 -0.00624
O10 0.01836 0.01433 -0.01553
O11 -0.00291 0.00098 -0.01388
O12 -0.00134 0.00072 -0.00290
O13 -0.01743 -0.02570 -0.04431
O14 0.00284 0.00439 -0.00868
O15 -0.00338 0.02535 -0.00014
O16 0.00065 0.00078 -0.00153
O17 0.01364 0.00368 -0.02951
O18 -0.01989 0.02659 -0.01979
O19 0.00139 0.00204 0.00171
O20 -0.01992 -0.04107 0.23363
O21 0.00100 0.00918 0.00455
O22 0.01036 -0.00759 0.00873
O23 0.00291 -0.00972 -0.00503
O24 -0.00266 -0.00367 -0.00299
Na1 -0.00078 -0.00244 -0.00094
K1 -0.00071 0.00020 -0.00043
K2 0.00025 0.00396 -0.00342
Ca1 0.00105 0.00337 -0.00208
Ca2 -0.00399 0.01428 -0.00848
Ca3 0.00619 0.00052 -0.01335
Ca4 -0.00318 0.00318 -0.00277
Ca5 -0.00077 -0.00587 0.00054
Ca6 -0.00050 0.00397 0.00432
Cu1 0.00012 0.00103 0.00404
Ta1 -0.00029 -0.02031 0.00327
Ta2 0.02673 0.04160 -0.11188
Ta3 0.00338 0.01344 0.02230
Ta4 0.00597 0.01655 0.01529
Ta5 -0.04035 -0.02840 -0.02424
Ta6 0.00168 -0.01839 -0.00481
Tl1 0.00023 -0.00516 0.00730
Tl2 -0.00035 -0.00731 0.00944

O21 moved by 0.01500 0.00000 -0.00001
O1 -0.00140 0.00036 -0.00039
O2 0.00834 -0.04100 0.01203
O3 -0.00179 0.00050 0.00031
O4 0.00203 0.00153 0.00052
O5 0.00722 0.02996 -0.00361
O6 -0.00228 0.00255 -0.00067
O7 0.02939 -0.00620 0.01934
O8 0.00166 -0.00187 -0.00348
O9 -0.00012 -0.00059 -0.00178
O10 -0.00061 -0.00832 -0.00428
O11 -0.00094 0.00092 0.00265
O12 0.00174 0.00853 0.00969
O13 0.00017 0.00107 -0.00020
O14 -0.00557 -0.00068 0.00123
O15 -0.00499 0.01419 0.00004
O16 -0.00275 -0.00683 -0.00439
O17 -0.00046 0.00047 0.00094
O18 -0.00108 0.01650 0.00899
O19 0.03135 0.00256 0.00045
O20 -0.00305 0.00121 -0.00031
O21 -0.14524 -0.00397 -0.02689
O22 0.00330 0.00332 0.00075
O23 -0.00207 -0.00157 0.00079
O24 0.00438 -0.00001 -0.00206
Na1 -0.00546 0.00108 0.00062
K1 -0.00228 -0.00019 0.00124
K2 0.00575 -0.00308 0.00546
Ca1 0.00544 -0.00072 0.00229
Ca2 0.01857 0.00674 -0.00454
Ca3 -0.00163 -0.00306 -0.00244
Ca4 -0.00280 -0.00164 0.00085
Ca5 -0.00685 0.00511 0.00895
Ca6 -0.00078 0.00326 -0.00273
Cu1 -0.00144 0.00242 0.00148
Ta1 0.00618 0.00205 -0.01786
Ta2 0.01287 -0.00148 0.00216
Ta3 0.00265 0.00303 -0.00259
Ta4 -0.00290 0.00198 0.00117
Ta5 0.00282 -0.00605 -0.00115
Ta6 0.05223 -0.01692 0.00033
Tl1 -0.00006 -0.00137 -0.00246
Tl2 0.00040 -0.00381 -0.00049

O21 moved by -0.01500 0.00000 0.00001
O1 0.00066 0.00087 0.00150
O2 -0.00806 0.04054 -0.01174
O3 0.00033 0.00223 -0.00119
O4 0.00085 0.00126 -0.00029
O5 -0.00937 -0.02970 0.00529
O6 0.00003 -0.00090 0.00127
O7 -0.02757 0.00570 -0.01883
O8 -0.00044 -0.00052 -0.00331
O9 -0.00092 -0.00004 0.00028
O10 -0.00032 0.00617 0.00349
O11 -0.00087 0.00103 -0.00075
O12 -0.00438 -0.00845 -0.01255
O13 0.00271 0.00070 0.00066
O14 0.00812 0.00014 -0.00470
O15 0.00521 -0.01962 0.00071
O16 0.00364 0.00390 0.00893
O17 0.00099 -0.00239 -0.00149
O18 0.00264 -0.01382 -0.00919
O19 -0.02764 -0.00249 -0.00352
O20 0.00312 -0.00175 -0.00004
O21 0.14790 0.00492 0.02955
O22 -0.00023 -0.00427 0.00129
O23 0.00330 -0.00059 0.00082
O24 -0.00176 0.00280 0.00181
Na1 0.00367 -0.00119 -0.00125
K1 0.00204 -0.00102 -0.00014
K2 -0.00648 0.00393 -0.00498
Ca1 -0.00558 -0.00123 -0.00189
Ca2 -0.01900 -0.00705 0.00425
Ca3 0.00150 0.00116 -0.00059
Ca4 0.00354 0.00178 0.00150
Ca5 0.00651 -0.00265 -0.00930
Ca6 0.00079 -0.00099 0.00302
Cu1 0.00190 -0.00058 0.00439
Ta1 -0.01189 -0.00110 0.02046
Ta2 -0.01090 0.00144 -0.00065
Ta3 -0.00099 0.00227 0.00120
Ta4 -0.00443 0.00175 -0.00349
Ta5 -0.00868 0.00547 -0.00342
Ta6 -0.04914 0.01396 -0.00057
Tl1 0.00014 0.00030 0.00128
Tl2 -0.00100 -0.00200 0.00217

O21 moved by -0.00001 0.01500 0.00000
O1 0.00051 0.00751 -0.00087
O2 -0.04161 0.03093 -0.02728
O3 0.00017 0.00060 -0.00363
O4 0.00274 0.00672 0.00147
O5 0.02378 0.02477 -0.01321
O6 -0.00384 0.00869 -0.00078
O7 0.00556 -0.00180 0.00580
O8 0.00203 -0.00216 -0.00241
O9 -0.00145 -0.00143 -0.00428
O10 -0.00344 0.00625 0.00880
O11 -0.00086 0.00270 0.00040
O12 0.01729 -0.00656 0.01869
O13 0.00213 0.00386 0.00487
O14 0.00034 -0.00391 0.00012
O15 -0.01396 0.03844 -0.00041
O16 -0.00944 -0.00879 0.01926
O17 0.00010 0.00242 0.00003
O18 0.01302 0.01621 0.02029
O19 0.00743 -0.00761 0.00233
O20 0.00110 0.01674 -0.00098
O21 -0.00435 -0.29327 -0.04296
O22 -0.00053 0.01036 0.00016
O23 0.00092 -0.00108 -0.00764
O24 0.00107 -0.00440 -0.00721
Na1 -0.00213 0.00237 -0.00118
K1 -0.00050 -0.00186 0.00233
K2 -0.00299 0.00688 -0.00089
Ca1 0.00027 -0.00633 0.00725
Ca2 0.00311 0.01028 0.00025
Ca3 -0.00160 -0.00868 -0.00181
Ca4 -0.00049 -0.00400 -0.00036
Ca5 0.00333 0.01808 -0.00090
Ca6 0.00019 0.00104 0.00142
Cu1 -0.00130 0.00456 0.00148
Ta1 -0.02528 0.05022 -0.02109
Ta2 0.00560 -0.02457 -0.00744
Ta3 0.00140 0.00077 0.00384
Ta4 -0.00464 0.01220 -0.00263
Ta5 0.00496 -0.02606 0.00212
Ta6 0.02151 0.12677 0.05687
Tl1 -0.00003 -0.00210 -0.00410
Tl2 -0.00010 -0.00478 -0.00572

O21 moved by 0.00001 -0.01500 0.00000
O1 -0.00126 -0.00623 0.00190
O2 0.04068 -0.03158 0.02705
O3 -0.00163 0.00203 0.00278
O4 0.00012 -0.00391 -0.00121
O5 -0.02506 -0.02447 0.01433
O6 0.00157 -0.00696 0.00133
O7 -0.00305 0.00101 -0.00463
O8 -0.00078 -0.00026 -0.00435
O9 0.00045 0.00073 0.00280
O10 0.00268 -0.00820 -0.00959
O11 -0.00094 -0.00070 0.00157
O12 -0.01933 0.00627 -0.02119
O13 0.00076 -0.00208 -0.00438
O14 0.00211 0.00327 -0.00324
O15 0.01374 -0.04270 0.00107
O16 0.01006 0.00563 -0.01451
O17 0.00044 -0.00426 -0.00044
O18 -0.01179 -0.01335 -0.02069
O19 -0.00282 0.00786 -0.00535
O20 -0.00106 -0.01749 0.00063
O21 0.00447 0.28217 0.03596
O22 0.00351 -0.01114 0.00185
O23 0.00035 -0.00118 0.00929
O24 0.00151 0.00711 0.00695
Na1 0.00029 -0.00237 0.00062
K1 0.00023 0.00070 -0.00120
K2 0.00204 -0.00577 0.00124
Ca1 -0.00035 0.00444 -0.00675
Ca2 -0.00365 -0.01055 -0.00035
Ca3 0.00139 0.00667 -0.00124
Ca4 0.00124 0.00403 0.00267
Ca5 -0.00417 -0.01565 0.00104
Ca6 -0.00016 0.00131 -0.00124
Cu1 0.00172 -0.00266 0.00434
Ta1 0.02032 -0.04940 0.02474
Ta2 -0.00364 0.02437 0.00914
Ta3 0.00022 0.00465 -0.00548
Ta4 -0.00269 -0.00826 0.00020
Ta5 -0.01046 0.02513 -0.00666
Ta6 -0.01668 -0.11804 -0.04908
Tl1 0.00012 0.00095 0.00283
Tl2 -0.00050 -0.00112 0.00725

O21 moved by -0.00013 -0.00740 0.01305
O1 -0.00056 -0.00143 -0.00143
O2 0.02896 -0.03793 0.00147
O3 -0.00122 -0.00346 0.00486
O4 0.00033 -0.00143 -0.00051
O5 -0.00871 -0.01673 -0.00885
O6 -0.00089 -0.00042 -0.00084
O7 0.01411 -0.00570 0.02117
O8 -0.00091 -0.00013 -0.00084
O9 0.00084 -0.00262 0.00319
O10 0.00039 0.00391 -0.00074
O11 -0.00115 0.00046 0.00370
O12 -0.00020 0.01148 0.00013
O13 0.00250 0.00188 0.00333
O14 -0.00150 -0.00740 0.02121
O15 -0.00233 0.00325 0.00159
O16 -0.00594 0.00860 0.01708
O17 0.00085 -0.00173 0.00369
O18 0.00084 0.01387 -0.00201
O19 0.00510 0.00708 -0.01383
O20 0.00004 -0.00847 -0.00414
O21 -0.01964 0.10842 -0.10813
O22 0.00073 -0.00617 -0.00091
O23 0.00179 -0.00860 0.01337
O24 0.00033 0.00239 0.00624
Na1 -0.00097 -0.00127 0.00263
K1 -0.00034 0.00130 -0.00013
K2 0.00365 -0.00409 0.00681
Ca1 0.00094 0.00445 -0.00236
Ca2 -0.00806 -0.01165 0.01529
Ca3 -0.00072 0.00161 -0.00097
Ca4 0.00009 -0.00098 0.00204
Ca5 0.00270 -0.00589 0.00696
Ca6 0.00048 0.00520 -0.00547
Cu1 0.00004 0.00084 0.00179
Ta1 -0.01479 -0.01740 0.01136
Ta2 0.00187 -0.00275 0.00816
Ta3 -0.00045 0.01593 -0.01772
Ta4 -0.00152 0.00438 -0.01647
Ta5 -0.00147 0.00644 -0.00216
Ta6 0.00469 -0.04584 0.03599
Tl1 0.00032 -0.00385 -0.00305
Tl2 -0.00022 -0.00553 -0.00152

O21 moved by 0.00013 0.00740 -0.01305
O1 -0.00017 0.00266 0.00252
O2 -0.02947 0.03749 -0.00075
O3 -0.00026 0.00618 -0.00568
O4 0.00255 0.00423 0.00075
O5 0.00676 0.01664 0.01076
O6 -0.00136 0.00207 0.00143
O7 -0.01201 0.00524 -0.02070
O8 0.00211 -0.00224 -0.00591
O9 -0.00183 0.00201 -0.00464
O10 -0.00127 -0.00592 0.00003
O11 -0.00062 0.00147 -0.00182
O12 -0.00236 -0.01141 -0.00318
O13 0.00040 -0.00007 -0.00283
O14 0.00401 0.00698 -0.02519
O15 0.00251 -0.00882 -0.00081
O16 0.00668 -0.01139 -0.01245
O17 -0.00034 -0.00021 -0.00428
O18 0.00069 -0.01103 0.00198
O19 -0.00070 -0.00690 0.01092
O20 0.00004 0.00781 0.00374
O21 0.02267 -0.10685 0.10946
O22 0.00230 0.00518 0.00292
O23 -0.00058 0.00637 -0.01156
O24 0.00225 0.00041 -0.00647
Na1 -0.00080 0.00122 -0.00323
K1 0.00011 -0.00249 0.00122
K2 -0.00439 0.00501 -0.00642
Ca1 -0.00110 -0.00641 0.00272
Ca2 0.00719 0.01109 -0.01543
Ca3 0.00060 -0.00349 -0.00204
Ca4 0.00068 0.00107 0.00030
Ca5 -0.00321 0.00832 -0.00730
Ca6 -0.00046 -0.00291 0.00573
Cu1 0.00043 0.00098 0.00408
Ta1 0.00912 0.01818 -0.00813
Ta2 0.00006 0.00262 -0.00656
Ta3 0.00204 -0.01066 0.01634
Ta4 -0.00575 -0.00070 0.01401
Ta5 -0.00440 -0.00695 -0.00237
Ta6 -0.00152 0.04273 -0.03621
Tl1 -0.00023 0.00277 0.00185
Tl2 -0.00039 -0.00026 0.00319

O22 moved by 0.01500 0.00000 -0.00001
O1 0.01310 -0.00934 -0.02538
O2 -0.00108 -0.00317 -0.00130
O3 -0.00022 0.00122 -0.00140
O4 -0.02300 -0.00081 0.00101
O5 0.00083 -0.00116 -0.00105
O6 0.01601 0.00207 0.00896
O7 0.00065 -0.00018 0.00068
O8 -0.00048 0.00010 -0.00038
O9 0.00115 -0.00061 -0.00111
O10 0.00559 -0.00067 0.00260
O11 0.01109 0.00106 -0.01070
O12 0.00036 -0.00263 -0.00053
O13 0.00267 0.00061 -0.00051
O14 0.00179 -0.00011 -0.00045
O15 0.03309 -0.02980 0.00148
O16 -0.00037 -0.00318 0.00445
O17 0.01283 -0.00044 0.02946
O18 0.00048 0.00133 -0.00170
O19 -0.00223 -0.00416 0.00052
O20 0.03006 0.00260 -0.00847
O21 0.00193 -0.00194 -0.00204
O22 -0.20487 0.10683 -0.02520
O23 0.00330 -0.00015 0.00164
O24 -0.00267 -0.00165 -0.00210
Na1 -0.00059 0.00123 -0.00011
K1 0.00121 -0.00172 0.00033
K2 0.00061 0.00014 0.00004
Ca1 -0.00286 -0.00083 0.00226
Ca2 0.02073 0.00968 0.00230
Ca3 -0.01304 -0.01341 0.00105
Ca4 0.01226 -0.00164 -0.00893
Ca5 -0.00142 0.00323 -0.00032
Ca6 0.00540 0.00077 0.00728
Cu1 -0.00023 0.00150 0.00282
Ta1 0.00185 0.00266 0.00080
Ta2 -0.01971 -0.00117 0.01046
Ta3 -0.01497 0.00052 -0.00291
Ta4 -0.00111 0.00321 -0.00121
Ta5 0.11144 -0.06943 0.01891
Ta6 0.00032 0.01125 0.00245
Tl1 0.00094 0.00117 -0.00273
Tl2 -0.00086 -0.00298 -0.00101

O22 moved by -0.01500 0.00000 0.00001
O1 -0.01399 0.01049 0.02618
O2 0.00110 0.00202 0.00166
O3 -0.00126 0.00149 0.00053
O4 0.02559 0.00399 -0.00086
O5 -0.00283 0.00099 0.00267
O6 -0.01831 -0.00045 -0.00855
O7 0.00158 -0.00045 0.00010
O8 0.00167 -0.00247 -0.00634
O9 -0.00215 -0.00003 -0.00036
O10 -0.00641 -0.00134 -0.00338
O11 -0.01293 0.00093 0.01274
O12 -0.00286 0.00257 -0.00237
O13 0.00018 0.00115 0.00094
O14 0.00070 -0.00044 -0.00299
O15 -0.03281 0.02457 -0.00075
O16 0.00110 0.00018 0.00025
O17 -0.01240 -0.00142 -0.02968
O18 0.00088 0.00149 0.00159
O19 0.00661 0.00423 -0.00345
O20 -0.02959 -0.00305 0.00792
O21 -0.00160 0.00209 0.00201
O22 0.20214 -0.10023 0.02490
O23 -0.00210 -0.00203 0.00000
O24 0.00524 0.00428 0.00172
Na1 -0.00121 -0.00129 -0.00049
K1 -0.00146 0.00051 0.00077
K2 -0.00214 0.00142 0.00020
Ca1 0.00274 -0.00112 -0.00181
Ca2 -0.01960 -0.00809 -0.00292
Ca3 0.01193 0.01082 -0.00394
Ca4 -0.01164 0.00173 0.01116
Ca5 0.00032 -0.00086 0.00062
Ca6 -0.00544 0.00152 -0.00688
Cu1 0.00067 0.00036 0.00304
Ta1 -0.00576 -0.00171 0.00381
Ta2 0.02182 0.00101 -0.00867
Ta3 0.01665 0.00474 0.00141
Ta4 -0.00608 0.00066 -0.00116
Ta5 -0.11093 0.06049 -0.02150
Ta6 0.00317 -0.01368 -0.00223
Tl1 -0.00084 -0.00226 0.00152
Tl2 0.00025 -0.00283 0.00262

O22 moved by -0.00001 0.01500 0.00000
O1 -0.02088 -0.00006 0.02685
O2 0.00208 0.00706 0.00354
O3 -0.00027 0.00023 0.00229
O4 0.00563 0.05094 -0.01905
O5 -0.00091 0.00486 0.00276
O6 0.00046 -0.00375 0.00401
O7 0.00015 -0.00013 -0.00345
O8 0.00084 0.00009 -0.00387
O9 -0.00134 -0.00041 -0.00004
O10 -0.00564 -0.00415 -0.00310
O11 -0.00246 -0.00348 0.00007
O12 -0.00211 0.00377 -0.00220
O13 0.00242 0.00154 0.00429
O14 0.00276 0.00113 -0.00528
O15 -0.02210 0.03421 0.00007
O16 0.00166 0.00473 0.00020
O17 -0.00580 -0.01548 -0.01897
O18 0.00610 0.00009 -0.00556
O19 0.00696 0.01666 -0.01294
O20 -0.00029 -0.01380 0.00050
O21 0.00399 0.01086 -0.00043
O22 0.10113 -0.22433 0.02268
O23 0.00182 -0.00376 0.00770
O24 0.00508 0.01241 0.01347
Na1 -0.00103 -0.00531 -0.00136
K1 -0.00078 -0.00220 -0.00232
K2 -0.00039 0.00442 -0.00010
Ca1 0.00116 -0.00401 -0.00361
Ca2 -0.00148 0.01137 -0.00039
Ca3 -0.00582 0.01648 -0.00272
Ca4 -0.00119 0.01300 0.00900
Ca5 0.00144 -0.00138 0.00224
Ca6 -0.00099 0.00606 -0.00597
Cu1 0.00131 -0.00077 0.00266
Ta1 -0.01188 -0.01061 0.01432
Ta2 0.00585 0.01804 -0.00191
Ta3 0.00565 0.01037 0.00162
Ta4 -0.00969 -0.00708 -0.01073
Ta5 -0.06249 0.10509 -0.02072
Ta6 0.00044 -0.02614 -0.00513
Tl1 0.00076 -0.00292 0.00780
Tl2 -0.00019 -0.00369 0.00377

O22 moved by 0.00001 -0.01500 0.00000
O1 0.02013 0.00153 -0.02598
O2 -0.00201 -0.00816 -0.00319
O3 -0.00118 0.00243 -0.00313
O4 -0.00293 -0.04951 0.01984
O5 -0.00109 -0.00497 -0.00115
O6 -0.00259 0.00545 -0.00336
O7 0.00206 -0.00047 0.00418
O8 0.00035 -0.00245 -0.00281
O9 0.00032 -0.00024 -0.00146
O10 0.00481 0.00207 0.00239
O11 0.00078 0.00544 0.00171
O12 -0.00039 -0.00383 -0.00069
O13 0.00049 0.00025 -0.00373
O14 -0.00023 -0.00164 0.00174
O15 0.02215 -0.03949 0.00063
O16 -0.00089 -0.00772 0.00452
O17 0.00604 0.01383 0.01830
O18 -0.00462 0.00264 0.00542
O19 -0.00256 -0.01630 0.00979
O20 0.00025 0.01324 -0.00085
O21 -0.00359 -0.01065 0.00035
O22 -0.10615 0.22862 -0.02331
O23 -0.00055 0.00148 -0.00596
O24 -0.00250 -0.00962 -0.01362
Na1 -0.00074 0.00526 0.00077
K1 0.00055 0.00098 0.00344
K2 -0.00116 -0.00284 0.00035
Ca1 -0.00131 0.00201 0.00405
Ca2 0.00298 -0.00948 -0.00016
Ca3 0.00493 -0.01902 -0.00015
Ca4 0.00194 -0.01284 -0.00678
Ca5 -0.00250 0.00376 -0.00191
Ca6 0.00102 -0.00372 0.00638
Cu1 -0.00085 0.00262 0.00319
Ta1 0.00780 0.01148 -0.00950
Ta2 -0.00402 -0.01803 0.00335
Ta3 -0.00405 -0.00493 -0.00296
Ta4 0.00239 0.01090 0.00817
Ta5 0.06504 -0.11127 0.01808
Ta6 0.00300 0.02351 0.00534
Tl1 -0.00069 0.00181 -0.00911
Tl2 -0.00042 -0.00215 -0.00217

O22 moved by -0.00013 -0.00740 0.01305
O1 -0.01304 0.01755 -0.00619
O2 -0.00213 -0.00530 -0.00307
O3 -0.00120 0.00464 0.00090
O4 -0.00159 -0.03771 0.00391
O5 -0.00068 -0.00227 -0.00151
O6 0.00584 0.00635 0.00026
O7 0.00242 -0.00195 0.00530
O8 -0.00260 0.00296 0.00663
O9 0.00150 0.00157 0.00321
O10 0.00624 -0.00281 0.00369
O11 -0.00514 0.00276 0.00615
O12 -0.00089 -0.00194 -0.00117
O13 0.00225 0.00225 0.00418
O14 -0.00074 -0.00346 0.00504
O15 0.01764 -0.02905 0.00329
O16 0.00001 -0.00439 0.00391
O17 0.02639 -0.00124 0.03048
O18 -0.00567 -0.00528 0.00533
O19 -0.00176 -0.01331 0.00436
O20 -0.00042 0.00700 -0.00778
O21 -0.00194 -0.00594 -0.00211
O22 -0.07102 0.13181 -0.11360
O23 -0.00042 0.00343 -0.00214
O24 0.00231 0.00425 -0.00153
Na1 -0.00078 0.00331 0.00080
K1 -0.00013 -0.00246 0.00105
K2 -0.00193 -0.00002 0.00370
Ca1 0.00008 -0.00341 0.00044
Ca2 0.00375 -0.00214 0.01061
Ca3 0.00427 -0.01134 0.01203
Ca4 0.00186 -0.00818 0.01664
Ca5 -0.00241 0.00503 -0.00155
Ca6 0.00213 -0.00330 -0.01005
Cu1 -0.00073 0.00115 0.00200
Ta1 0.00632 0.01458 -0.00725
Ta2 -0.00048 -0.00387 0.00005
Ta3 -0.00643 -0.00909 -0.01370
Ta4 -0.00147 -0.00211 -0.00526
Ta5 0.03875 -0.06513 0.04874
Ta6 0.00239 0.01412 0.00603
Tl1 0.00000 0.00382 -0.00832
Tl2 -0.00057 -0.00089 -0.00351

O22 moved by 0.00013 0.00740 -0.01305
O1 0.01212 -0.01631 0.00752
O2 0.00222 0.00421 0.00347
O3 -0.00026 -0.00194 -0.00175
O4 0.00445 0.03993 -0.00386
O5 -0.00134 0.00216 0.00317
O6 -0.00812 -0.00473 0.00042
O7 -0.00020 0.00134 -0.00454
O8 0.00391 -0.00548 -0.01359
O9 -0.00250 -0.00222 -0.00467
O10 -0.00726 0.00077 -0.00441
O11 0.00333 -0.00079 -0.00426
O12 -0.00162 0.00188 -0.00176
O13 0.00065 -0.00048 -0.00367
O14 0.00327 0.00295 -0.00853
O15 -0.01781 0.02422 -0.00239
O16 0.00076 0.00141 0.00074
O17 -0.02542 -0.00062 -0.03064
O18 0.00727 0.00819 -0.00551
O19 0.00616 0.01359 -0.00734
O20 0.00032 -0.00757 0.00753
O21 0.00231 0.00610 0.00215
O22 0.07129 -0.12972 0.11888
O23 0.00166 -0.00565 0.00374
O24 0.00027 -0.00159 0.00115
Na1 -0.00100 -0.00337 -0.00141
K1 -0.00011 0.00127 0.00005
K2 0.00072 0.00126 -0.00355
Ca1 -0.00020 0.00143 -0.00003
Ca2 -0.00335 0.00284 -0.01148
Ca3 -0.00483 0.00914 -0.01500
Ca4 -0.00143 0.00844 -0.01719
Ca5 0.00134 -0.00269 0.00184
Ca6 -0.00210 0.00555 0.01035
Cu1 0.00120 0.00071 0.00389
Ta1 -0.01037 -0.01383 0.01189
Ta2 0.00246 0.00400 0.00128
Ta3 0.00800 0.01435 0.01227
Ta4 -0.00587 0.00604 0.00293
Ta5 -0.04102 0.06187 -0.05416
Ta6 0.00106 -0.01680 -0.00583
Tl1 0.00008 -0.00493 0.00714
Tl2 -0.00004 -0.00493 0.00517

O23 moved by 0.01500 0.00000 -0.00001
O1 -0.00117 0.00031 -0.00088
O2 -0.00063 0.00113 0.00073
O3 0.00670 0.01501 -0.04172
O4 0.00227 0.00105 0.00036
O5 -0.00263 0.00021 0.00343
O6 -0.00092 0.00112 -0.00098
O7 0.00191 -0.00067 -0.00001
O8 0.02397 -0.01071 -0.01520
O9 0.00870 -0.00972 0.02141
O10 -0.00047 -0.00280 -0.00127
O11 0.00547 -0.01476 0.00153
O12 -0.00125 0.00425 -0.00258
O13 -0.00550 -0.00322 -0.00525
O14 -0.00731 -0.01149 0.01743
O15 -0.00121 -0.00308 0.00100
O16 -0.00241 -0.01684 0.01117
O17 -0.00301 0.00671 -0.00226
O18 0.00021 -0.00125 0.00037
O19 0.00379 -0.00164 0.00164
O20 -0.00271 -0.00075 -0.00308
O21 -0.00251 0.00037 0.00148
O22 0.00422 0.00074 0.00052
O23 -0.17096 0.04730 0.04405
O24 0.04218 -0.00082 0.00361
Na1 -0.00195 0.00025 -0.00115
K1 -0.00214 -0.00177 0.00059
K2 0.00909 -0.00195 -0.00985
Ca1 0.00537 -0.00322 -0.00050
Ca2 0.01828 -0.00031 0.00542
Ca3 -0.00077 0.00138 0.00222
Ca4 -0.00016 0.00173 0.00432
Ca5 -0.00236 0.00349 -0.00189
Ca6 -0.01159 -0.00366 0.00157
Cu1 -0.00432 0.00107 0.00062
Ta1 0.00483 0.00244 -0.00445
Ta2 0.00210 0.00280 0.00553
Ta3 0.04893 0.01211 -0.02272
Ta4 0.02963 -0.01476 -0.00772
Ta5 -0.00194 -0.00053 -0.00263
Ta6 0.01070 -0.00195 -0.00507
Tl1 -0.00021 0.00216 -0.00048
Tl2 -0.00024 0.00028 0.00070

O23 moved by -0.01500 0.00000 0.00001
O1 0.00042 0.00093 0.00198
O2 0.00068 -0.00226 -0.00039
O3 -0.00791 -0.01260 0.04146
O4 0.00062 0.00178 -0.00012
O5 0.00063 -0.00034 -0.00182
O6 -0.00133 0.00055 0.00158
O7 0.00032 0.00005 0.00078
O8 -0.02305 0.00828 0.00850
O9 -0.00980 0.00887 -0.02267
O10 -0.00041 0.00078 0.00053
O11 -0.00740 0.01659 0.00051
O12 -0.00130 -0.00421 -0.00041
O13 0.00848 0.00503 0.00583
O14 0.01007 0.01114 -0.02121
O15 0.00115 -0.00184 -0.00028
O16 0.00324 0.01401 -0.00662
O17 0.00367 -0.00854 0.00182
O18 0.00125 0.00411 -0.00051
O19 0.00066 0.00185 -0.00471
O20 0.00277 0.00022 0.00279
O21 0.00286 -0.00021 -0.00150
O22 -0.00117 -0.00163 0.00151
O23 0.17550 -0.05298 -0.04324
O24 -0.04078 0.00367 -0.00399
Na1 0.00016 -0.00032 0.00057
K1 0.00190 0.00059 0.00052
K2 -0.00962 0.00314 0.00930
Ca1 -0.00551 0.00128 0.00096
Ca2 -0.01857 0.00083 -0.00727
Ca3 0.00061 -0.00333 -0.00527
Ca4 0.00092 -0.00164 -0.00199
Ca5 0.00131 -0.00113 0.00223
Ca6 0.01158 0.00606 -0.00137
Cu1 0.00479 0.00066 0.00523
Ta1 -0.00897 -0.00162 0.00927
Ta2 -0.00015 -0.00290 -0.00405
Ta3 -0.04756 -0.00639 0.02111
Ta4 -0.03902 0.02188 0.00739
Ta5 -0.00379 -0.00029 -0.00200
Ta6 -0.00720 -0.00062 0.00537
Tl1 0.00029 -0.00330 -0.00073
Tl2 -0.00036 -0.00615 0.00091

O23 moved by -0.00001 0.01500 0.00000
O1 -0.00107 -0.00031 0.00642
O2 -0.00098 -0.00153 -0.00574
O3 0.01096 -0.02692 -0.00761
O4 0.00285 0.00574 -0.00023
O5 0.00259 0.00162 -0.00716
O6 -0.00055 -0.00087 0.00395
O7 0.00054 0.00241 -0.00115
O8 -0.02820 0.01694 0.01682
O9 -0.01897 -0.01082 -0.02293
O10 -0.00069 0.00109 0.00070
O11 -0.02259 0.02342 0.00859
O12 -0.00135 0.00749 -0.00787
O13 0.00779 0.01495 0.02220
O14 0.01982 0.02485 -0.04121
O15 -0.00136 0.00569 0.00005
O16 -0.01007 0.03263 -0.01218
O17 0.02043 0.02966 0.01365
O18 0.00051 0.00662 0.00019
O19 0.00518 0.00175 -0.00702
O20 -0.00039 0.00027 0.01003
O21 -0.00031 0.00007 -0.00855
O22 0.00244 -0.00297 0.00475
O23 0.05125 -0.21828 0.06418
O24 -0.01701 -0.01178 -0.00615
Na1 -0.00016 -0.00099 0.00197
K1 0.00106 0.00109 0.00095
K2 -0.00051 0.00520 0.00023
Ca1 -0.00236 0.00398 0.00289
Ca2 0.00119 0.01251 0.00802
Ca3 0.00030 -0.00511 -0.00834
Ca4 0.00017 -0.00154 -0.00454
Ca5 0.00169 -0.00225 0.00546
Ca6 0.00611 0.00737 -0.00075
Cu1 0.00069 0.00019 0.00492
Ta1 -0.01213 -0.00558 0.02126
Ta2 0.00063 -0.00431 -0.01739
Ta3 -0.02602 0.10464 -0.01480
Ta4 0.01901 0.02999 -0.02742
Ta5 -0.00499 -0.01066 -0.02100
Ta6 -0.00520 -0.01329 0.02509
Tl1 -0.00019 -0.01069 -0.00014
Tl2 -0.00012 -0.01229 -0.00017

O23 moved by 0.00001 -0.01500 0.00000
O1 0.00033 0.00157 -0.00536
O2 0.00103 0.00041 0.00610
O3 -0.01205 0.02988 0.00611
O4 0.00003 -0.00291 0.00042
O5 -0.00458 -0.00177 0.00879
O6 -0.00171 0.00254 -0.00336
O7 0.00169 -0.00301 0.00198
O8 0.02924 -0.01910 -0.02356
O9 0.01825 0.01071 0.02162
O10 -0.00017 -0.00313 -0.00139
O11 0.02136 -0.02192 -0.00687
O12 -0.00108 -0.00758 0.00493
O13 -0.00489 -0.01311 -0.02153
O14 -0.01762 -0.02597 0.03847
O15 0.00133 -0.01063 0.00065
O16 0.01046 -0.03482 0.01648
O17 -0.02032 -0.03199 -0.01439
O18 0.00094 -0.00382 -0.00026
O19 -0.00085 -0.00170 0.00420
O20 0.00044 -0.00069 -0.01031
O21 0.00067 -0.00003 0.00862
O22 0.00056 0.00227 -0.00274
O23 -0.04933 0.22327 -0.07082
O24 0.01986 0.01418 0.00568
Na1 -0.00161 0.00096 -0.00257
K1 -0.00133 -0.00229 0.00016
K2 -0.00071 -0.00399 -0.00004
Ca1 0.00230 -0.00595 -0.00240
Ca2 -0.00099 -0.01186 -0.00914
Ca3 -0.00046 0.00316 0.00542
Ca4 0.00060 0.00164 0.00684
Ca5 -0.00282 0.00465 -0.00524
Ca6 -0.00622 -0.00527 0.00103
Cu1 -0.00024 0.00173 0.00098
Ta1 0.00832 0.00653 -0.01691
Ta2 0.00129 0.00420 0.01877
Ta3 0.02944 -0.10893 0.02005
Ta4 -0.02881 -0.02405 0.02701
Ta5 -0.00069 0.00975 0.01669
Ta6 0.00850 0.01088 -0.02476
Tl1 0.00030 0.00962 -0.00112
Tl2 -0.00050 0.00654 0.00178

O23 moved by -0.00013 -0.00740 0.01305
O1 0.00067 0.00364 0.00144
O2 0.00126 -0.00263 0.00706
O3 -0.04577 0.00714 0.04533
O4 0.00195 0.00078 -0.00019
O5 -0.00426 -0.00281 0.00864
O6 -0.00243 0.00423 0.00076
O7 0.00266 -0.00536 0.00465
O8 0.00635 -0.00451 -0.00592
O9 0.02085 -0.00228 0.02332
O10 -0.00064 -0.00189 0.00072
O11 0.01910 -0.01410 -0.01622
O12 -0.00223 -0.00765 0.00137
O13 0.00007 0.00168 -0.00380
O14 -0.01441 -0.02085 0.03370
O15 0.00032 -0.00694 0.00089
O16 0.01038 -0.02615 0.00226
O17 -0.01019 -0.01124 -0.01511
O18 0.00054 -0.00121 0.00279
O19 -0.00063 -0.00615 0.00945
O20 -0.00076 0.00778 0.00527
O21 0.00044 -0.00726 0.01245
O22 0.00174 0.00678 -0.00041
O23 0.01478 0.17180 -0.22500
O24 0.01312 0.00367 -0.01031
Na1 -0.00126 0.00123 -0.00178
K1 -0.00061 -0.00187 -0.00153
K2 -0.00649 -0.00119 0.00799
Ca1 -0.00039 -0.00558 -0.00868
Ca2 0.00258 -0.00400 0.00499
Ca3 0.00019 -0.00019 0.00380
Ca4 0.00043 -0.00103 0.00087
Ca5 -0.00225 0.00607 -0.00712
Ca6 -0.00387 -0.00096 0.00657
Cu1 0.00155 0.00145 0.00459
Ta1 0.00724 0.01079 -0.02290
Ta2 0.00179 -0.00291 -0.00357
Ta3 0.02346 -0.11145 0.07937
Ta4 -0.03737 0.00383 0.06180
Ta5 -0.00322 -0.00286 0.00663
Ta6 0.00597 0.01472 -0.01731
Tl1 -0.00013 0.00450 0.00075
Tl2 -0.00053 0.00296 0.00240

O23 moved by 0.00013 0.00740 -0.01305
O1 -0.00140 -0.00237 -0.00041
O2 -0.00121 0.00155 -0.00662
O3 0.04323 -0.00419 -0.04538
O4 0.00094 0.00201 0.00044
O5 0.00223 0.00268 -0.00692
O6 0.00017 -0.00253 -0.00023
O7 -0.00043 0.00471 -0.00389
O8 -0.00469 0.00189 -0.00121
O9 -0.02127 0.00178 -0.02424
O10 -0.00023 -0.00020 -0.00146
O11 -0.02039 0.01584 0.01769
O12 -0.00018 0.00759 -0.00419
O13 0.00273 -0.00014 0.00397
O14 0.01670 0.01999 -0.03657
O15 -0.00038 0.00197 -0.00015
O16 -0.00979 0.02337 0.00261
O17 0.01060 0.00942 0.01441
O18 0.00093 0.00393 -0.00294
O19 0.00497 0.00631 -0.01239
O20 0.00085 -0.00833 -0.00568
O21 -0.00007 0.00752 -0.01258
O22 0.00128 -0.00767 0.00241
O23 -0.01434 -0.16260 0.22097
O24 -0.01004 -0.00096 0.01018
Na1 -0.00053 -0.00128 0.00114
K1 0.00034 0.00064 0.00264
K2 0.00571 0.00231 -0.00815
Ca1 0.00030 0.00353 0.00912
Ca2 -0.00312 0.00434 -0.00709
Ca3 -0.00035 -0.00171 -0.00673
Ca4 0.00033 0.00117 0.00155
Ca5 0.00112 -0.00363 0.00736
Ca6 0.00373 0.00310 -0.00622
Cu1 -0.00112 0.00047 0.00124
Ta1 -0.01106 -0.00984 0.02742
Ta2 0.00015 0.00293 0.00536
Ta3 -0.01996 0.10484 -0.07496
Ta4 0.02909 0.00092 -0.06389
Ta5 -0.00251 0.00210 -0.01112
Ta6 -0.00248 -0.01732 0.01727
Tl1 0.00022 -0.00552 -0.00199
Tl2 -0.00009 -0.00865 -0.00078

O24 moved by 0.01500 0.00000 -0.00001
O1 -0.00231 0.00065 0.00399
O2 0.00036 -0.00218 0.00057
O3 0.00678 -0.01555 0.02047
O4 0.00083 0.00130 0.00084
O5 0.00078 -0.00040 0.00111
O6 0.00126 0.00051 0.00263
O7 -0.00067 0.00173 -0.00441
O8 -0.02051 -0.00156 -0.00763
O9 0.00987 0.00105 -0.00042
O10 0.00246 0.00183 -0.00063
O11 0.00669 0.00105 -0.00161
O12 0.01115 -0.00782 0.00467
O13 0.02687 0.02639 0.03620
O14 0.00111 -0.00307 -0.00004
O15 0.00038 -0.00156 0.00080
O16 0.01485 0.02740 -0.01389
O17 -0.00209 -0.00356 0.00053
O18 -0.00109 0.00474 -0.00038
O19 -0.00156 -0.00016 0.00174
O20 0.00095 -0.00148 0.00366
O21 0.00323 -0.00014 -0.00122
O22 -0.00243 0.00340 0.00431
O23 0.04255 -0.01972 0.00414
O24 -0.22525 -0.08357 -0.08737
Na1 0.00091 0.00227 -0.00154
K1 0.00062 -0.00032 0.00170
K2 0.00634 0.00250 0.00815
Ca1 -0.00187 0.00078 -0.00255
Ca2 0.02613 -0.00384 -0.01536
Ca3 -0.00123 -0.00208 -0.00330
Ca4 0.00075 -0.00100 0.00084
Ca5 -0.00162 0.00151 -0.00044
Ca6 0.00869 0.00029 0.00521
Cu1 -0.00551 0.01380 0.01019
Ta1 0.00270 0.00049 0.00264
Ta2 -0.00011 -0.00636 -0.01365
Ta3 -0.01451 0.02332 -0.00780
Ta4 0.11787 0.04855 0.04637
Ta5 0.00144 -0.00165 -0.00448
Ta6 -0.01342 -0.00276 0.00493
Tl1 0.00141 -0.00146 -0.00191
Tl2 -0.00278 -0.00331 0.00297

O24 moved by -0.01500 0.00000 0.00001
O1 0.00153 0.00060 -0.00289
O2 -0.00032 0.00105 -0.00019
O3 -0.00847 0.01808 -0.02118
O4 0.00205 0.00153 -0.00062
O5 -0.00278 0.00026 0.00053
O6 -0.00348 0.00115 -0.00202
O7 0.00287 -0.00232 0.00513
O8 0.02163 -0.00112 0.00054
O9 -0.01088 -0.00176 -0.00097
O10 -0.00331 -0.00385 -0.00009
O11 -0.00844 0.00087 0.00353
O12 -0.01374 0.00787 -0.00763
O13 -0.02341 -0.02431 -0.03524
O14 0.00136 0.00250 -0.00338
O15 -0.00044 -0.00336 -0.00009
O16 -0.01416 -0.03013 0.01838
O17 0.00252 0.00173 -0.00105
O18 0.00251 -0.00188 0.00027
O19 0.00595 0.00031 -0.00463
O20 -0.00095 0.00094 -0.00398
O21 -0.00292 0.00029 0.00118
O22 0.00547 -0.00416 -0.00224
O23 -0.04040 0.01710 -0.00243
O24 0.22046 0.08098 0.08208
Na1 -0.00272 -0.00228 0.00091
K1 -0.00087 -0.00087 -0.00057
K2 -0.00822 -0.00144 -0.00864
Ca1 0.00175 -0.00272 0.00298
Ca2 -0.02507 0.00403 0.01323
Ca3 0.00105 0.00014 0.00027
Ca4 -0.00001 0.00111 0.00152
Ca5 0.00051 0.00086 0.00074
Ca6 -0.00878 0.00189 -0.00489
Cu1 0.00589 -0.01209 -0.00432
Ta1 -0.00659 0.00039 0.00198
Ta2 0.00207 0.00625 0.01506
Ta3 0.01631 -0.01777 0.00622
Ta4 -0.11869 -0.03871 -0.04209
Ta5 -0.00707 0.00080 -0.00009
Ta6 0.01693 0.00018 -0.00470
Tl1 -0.00131 0.00037 0.00070
Tl2 0.00216 -0.00252 -0.00132

O24 moved by -0.00001 0.01500 0.00000
O1 -0.00254 0.00024 0.00621
O2 -0.00123 -0.00179 -0.00348
O3 -0.01389 -0.01182 -0.01220
O4 0.00282 0.00604 -0.00196
O5 0.00154 0.00099 -0.00360
O6 -0.00065 -0.00020 0.00307
O7 -0.00315 0.00778 -0.01013
O8 -0.00156 0.01644 0.02768
O9 0.00498 -0.00074 -0.00489
O10 -0.00068 0.00006 0.00246
O11 0.00663 0.00604 0.00106
O12 -0.00435 0.00193 -0.00816
O13 0.01068 0.01711 0.02208
O14 0.00123 0.00346 -0.00328
O15 -0.00221 0.00451 -0.00103
O16 0.02487 0.02461 -0.01278
O17 -0.00573 0.00957 0.00361
O18 -0.00028 0.00479 0.00263
O19 0.00235 -0.00189 -0.00197
O20 -0.00215 0.00123 0.00633
O21 -0.00122 -0.00569 -0.00213
O22 -0.00144 0.01058 0.01053
O23 -0.00180 -0.01399 -0.00395
O24 -0.08198 -0.15783 -0.04718
Na1 -0.00007 -0.00169 0.00267
K1 -0.00012 0.00098 0.00204
K2 -0.00165 0.00380 -0.00036
Ca1 0.00006 0.00110 0.00208
Ca2 0.00364 0.01069 -0.00272
Ca3 -0.00195 -0.00480 -0.00361
Ca4 0.00011 -0.00166 -0.00723
Ca5 -0.00186 -0.00013 0.00113
Ca6 0.00388 0.02821 -0.00602
Cu1 -0.00333 0.00916 0.00339
Ta1 0.00320 -0.00100 0.00710
Ta2 0.00229 -0.00123 -0.01507
Ta3 -0.00100 0.00131 0.00305
Ta4 0.06594 0.07221 0.03349
Ta5 0.00496 -0.01598 -0.01004
Ta6 -0.00498 -0.00441 0.02065
Tl1 0.00031 -0.00811 0.00062
Tl2 0.00033 -0.00991 -0.00011

O24 moved by 0.00001 -0.01500 0.00000
O1 0.00183 0.00102 -0.00518
O2 0.00129 0.00067 0.00385
O3 0.01229 0.01473 0.01126
O4 0.00005 -0.00325 0.00220
O5 -0.00352 -0.00112 0.00523
O6 -0.00162 0.00188 -0.00251
O7 0.00547 -0.00854 0.01115
O8 0.00271 -0.01880 -0.03403
O9 -0.00609 0.00014 0.00342
O10 -0.00020 -0.00210 -0.00318
O11 -0.00858 -0.00406 0.00085
O12 0.00188 -0.00199 0.00523
O13 -0.00797 -0.01533 -0.02188
O14 0.00129 -0.00398 -0.00020
O15 0.00218 -0.00949 0.00174
O16 -0.02360 -0.02722 0.01721
O17 0.00638 -0.01161 -0.00420
O18 0.00175 -0.00199 -0.00275
O19 0.00201 0.00202 -0.00093
O20 0.00222 -0.00171 -0.00673
O21 0.00159 0.00583 0.00215
O22 0.00448 -0.01145 -0.00862
O23 0.00273 0.01196 0.00549
O24 0.08232 0.16235 0.04255
Na1 -0.00172 0.00166 -0.00328
K1 -0.00012 -0.00219 -0.00092
K2 0.00049 -0.00256 0.00053
Ca1 -0.00019 -0.00307 -0.00162
Ca2 -0.00330 -0.01020 0.00175
Ca3 0.00180 0.00286 0.00061
Ca4 0.00066 0.00175 0.00959
Ca5 0.00080 0.00252 -0.00086
Ca6 -0.00455 -0.02882 0.00793
Cu1 0.00353 -0.00696 0.00263
Ta1 -0.00726 0.00193 -0.00259
Ta2 -0.00038 0.00116 0.01672
Ta3 0.00271 0.00372 -0.00450
Ta4 -0.06984 -0.06807 -0.03322
Ta5 -0.01070 0.01525 0.00565
Ta6 0.00835 0.00187 -0.02039
Tl1 -0.00021 0.00710 -0.00184
Tl2 -0.00095 0.00410 0.00172

O24 moved by -0.00013 -0.00740 0.01305
O1 -0.00020 0.00209 0.00272
O2 0.00042 -0.00284 0.00371
O3 0.03089 -0.00839 0.02533
O4 0.00142 0.00104 -0.00047
O5 -0.00245 -0.00251 0.00452
O6 -0.00143 0.00275 0.00185
O7 0.00494 -0.00713 0.01174
O8 -0.00376 0.01785 0.00164
O9 -0.00431 -0.00258 0.00120
O10 0.00031 0.00039 -0.00015
O11 -0.00305 -0.00232 -0.00310
O12 0.00162 -0.00390 -0.00014
O13 0.00583 0.00572 0.01187
O14 -0.00022 -0.00536 0.00293
O15 0.00054 -0.00560 0.00104
O16 -0.01817 -0.01867 -0.00479
O17 0.00173 -0.00524 -0.00688
O18 -0.00018 0.00312 0.00249
O19 -0.00097 -0.00332 0.01380
O20 -0.00204 0.00483 0.00253
O21 -0.00081 -0.00322 0.00392
O22 0.00134 0.00590 0.00159
O23 0.00450 0.00041 -0.01004
O24 -0.03010 0.04356 -0.14223
Na1 -0.00155 0.00570 -0.00308
K1 0.00061 -0.00055 -0.00337
K2 0.00433 0.00020 0.00773
Ca1 -0.00172 -0.00155 -0.00577
Ca2 -0.00714 -0.00274 0.01876
Ca3 0.00002 -0.00079 0.00007
Ca4 0.00077 -0.00220 -0.00183
Ca5 -0.00094 0.00303 -0.00370
Ca6 -0.00323 -0.03173 0.02266
Cu1 -0.00004 0.00089 0.00943
Ta1 0.00104 0.00622 -0.01464
Ta2 0.00109 -0.00548 -0.00647
Ta3 -0.00386 0.01276 0.00771
Ta4 0.02330 -0.00420 0.05089
Ta5 -0.00218 -0.00183 0.00216
Ta6 0.00486 0.00541 -0.00899
Tl1 -0.00053 0.00083 0.00093
Tl2 -0.00068 -0.00057 0.00243

O24 moved by 0.00013 0.00740 -0.01305
O1 -0.00054 -0.00083 -0.00167
O2 -0.00035 0.00176 -0.00331
O3 -0.03162 0.01094 -0.02564
O4 0.00145 0.00177 0.00072
O5 0.00043 0.00238 -0.00286
O6 -0.00083 -0.00106 -0.00131
O7 -0.00268 0.00644 -0.01088
O8 0.00504 -0.02027 -0.00865
O9 0.00321 0.00193 -0.00270
O10 -0.00120 -0.00247 -0.00060
O11 0.00118 0.00427 0.00497
O12 -0.00415 0.00388 -0.00271
O13 -0.00322 -0.00430 -0.01190
O14 0.00276 0.00481 -0.00646
O15 -0.00059 0.00065 -0.00030
O16 0.01914 0.01584 0.00966
O17 -0.00117 0.00333 0.00629
O18 0.00168 -0.00039 -0.00265
O19 0.00539 0.00350 -0.01706
O20 0.00217 -0.00543 -0.00299
O21 0.00121 0.00341 -0.00391
O22 0.00166 -0.00673 0.00045
O23 -0.00360 -0.00241 0.01163
O24 0.03240 -0.03771 0.14203
Na1 -0.00023 -0.00585 0.00250
K1 -0.00084 -0.00067 0.00444
K2 -0.00572 0.00095 -0.00769
Ca1 0.00158 -0.00046 0.00620
Ca2 0.00818 0.00290 -0.02053
Ca3 -0.00019 -0.00115 -0.00308
Ca4 -0.00001 0.00233 0.00422
Ca5 -0.00010 -0.00063 0.00400
Ca6 0.00260 0.03106 -0.02124
Cu1 0.00058 0.00089 -0.00363
Ta1 -0.00520 -0.00534 0.01937
Ta2 0.00081 0.00546 0.00829
Ta3 0.00550 -0.00758 -0.00892
Ta4 -0.03055 0.00873 -0.05354
Ta5 -0.00350 0.00106 -0.00664
Ta6 -0.00138 -0.00799 0.00908
Tl1 0.00062 -0.00186 -0.00216
Tl2 0.00007 -0.00520 -0.00082

Na1 moved by 0.01500 0.00000 -0.00001
O1 -0.00062 0.00028 0.00061
O2 -0.00045 0.00168 0.00079
O3 -0.00131 0.00208 -0.00060
O4 0.00431 0.00407 0.00048
O5 -0.00700 -0.00027 0.00072
O6 -0.00157 0.00163 -0.00008
O7 0.00230 -0.00055 0.00091
O8 0.00207 -0.00190 -0.00380
O9 -0.00084 -0.00042 -0.00159
O10 -0.00055 -0.00150 -0.00008
O11 -0.00102 0.00119 0.00127
O12 0.00448 0.00256 -0.00554
O13 0.00056 0.00046 -0.00068
O14 0.00005 0.00022 -0.00073
O15 -0.00428 -0.00168 0.00086
O16 -0.00160 -0.00006 -0.00032
O17 0.00000 -0.00083 -0.00025
O18 0.00001 0.00259 -0.00026
O19 0.00776 0.00011 -0.00226
O20 -0.00028 -0.00014 -0.00025
O21 -0.00438 -0.00112 -0.00082
O22 0.00182 -0.00056 0.00106
O23 -0.00043 -0.00038 0.00079
O24 0.00312 0.00218 -0.00041
Na1 -0.05469 -0.00282 0.01131
K1 -0.00248 -0.00077 0.00099
K2 -0.00007 0.00379 -0.00023
Ca1 0.00261 -0.00110 0.00085
Ca2 0.00150 -0.00363 -0.00062
Ca3 0.00042 -0.00459 -0.00182
Ca4 -0.00004 -0.00027 0.00105
Ca5 0.00017 0.00469 0.00537
Ca6 -0.00038 0.00124 -0.00001
Cu1 -0.00088 0.00328 -0.00310
Ta1 0.00033 -0.00884 -0.00590
Ta2 0.00243 -0.00027 0.00107
Ta3 0.00201 0.00253 -0.00080
Ta4 -0.00398 -0.00253 0.00478
Ta5 -0.00161 0.00243 -0.00210
Ta6 0.05275 -0.00001 -0.00180
Tl1 -0.00092 0.00097 0.00173
Tl2 0.00069 -0.00379 -0.00059

Na1 moved by -0.01500 0.00000 0.00001
O1 -0.00011 0.00097 0.00047
O2 0.00098 -0.00277 -0.00078
O3 -0.00015 0.00061 -0.00025
O4 -0.00147 -0.00139 -0.00027
O5 0.00452 0.00020 0.00077
O6 -0.00068 0.00003 0.00067
O7 -0.00008 -0.00008 -0.00015
O8 -0.00085 -0.00050 -0.00298
O9 -0.00017 -0.00023 0.00011
O10 -0.00032 -0.00052 -0.00065
O11 -0.00078 0.00078 0.00063
O12 -0.00810 -0.00278 0.00314
O13 0.00234 0.00133 0.00117
O14 0.00248 -0.00075 -0.00275
O15 0.00424 -0.00335 -0.00014
O16 0.00276 -0.00301 0.00522
O17 0.00053 -0.00105 -0.00026
O18 0.00146 0.00024 0.00014
O19 -0.00335 0.00016 -0.00070
O20 0.00035 -0.00040 -0.00012
O21 0.00476 0.00131 0.00084
O22 0.00120 -0.00027 0.00096
O23 0.00167 -0.00182 0.00084
O24 -0.00051 0.00054 0.00013
Na1 0.05361 0.00312 -0.01214
K1 0.00225 -0.00046 0.00017
K2 -0.00111 -0.00259 0.00037
Ca1 -0.00276 -0.00085 -0.00044
Ca2 -0.00119 0.00414 -0.00025
Ca3 -0.00056 0.00268 -0.00121
Ca4 0.00081 0.00036 0.00128
Ca5 -0.00122 -0.00234 -0.00513
Ca6 0.00041 0.00104 0.00028
Cu1 0.00138 -0.00143 0.00897
Ta1 -0.00443 0.00968 0.01050
Ta2 -0.00051 0.00018 0.00049
Ta3 -0.00039 0.00277 -0.00064
Ta4 -0.00333 0.00636 -0.00719
Ta5 -0.00419 -0.00320 -0.00242
Ta6 -0.04921 -0.00258 0.00202
Tl1 0.00099 -0.00208 -0.00297
Tl2 -0.00130 -0.00204 0.00224

Na1 moved by -0.00001 0.01500 0.00000
O1 -0.00182 -0.00086 0.00321
O2 0.00189 0.00721 0.00101
O3 -0.00028 0.00054 0.00099
O4 -0.00176 0.02590 0.00357
O5 0.00116 0.00646 0.00030
O6 0.00014 -0.00064 0.00159
O7 0.00037 0.00039 -0.00309
O8 0.00024 -0.00011 -0.00205
O9 -0.00033 -0.00011 -0.00040
O10 -0.00138 -0.00270 -0.00068
O11 -0.00039 -0.00025 -0.00030
O12 0.00010 0.00502 -0.00295
O13 0.00221 0.00159 0.00230
O14 0.00267 0.00060 -0.00432
O15 -0.00267 -0.00001 0.00028
O16 0.00143 0.00284 0.00259
O17 -0.00104 -0.00339 -0.00372
O18 0.00219 -0.00159 -0.00131
O19 0.00586 0.01331 -0.00038
O20 -0.00131 -0.00326 0.00088
O21 0.00132 0.00244 -0.00008
O22 0.00277 -0.00569 0.00186
O23 0.00090 -0.00208 0.00171
O24 0.00354 -0.00031 0.00551
Na1 -0.00408 -0.07068 -0.01559
K1 -0.00031 0.00057 -0.00525
K2 0.00282 0.00564 -0.00064
Ca1 -0.00017 -0.00153 -0.00120
Ca2 -0.00440 0.00831 -0.00083
Ca3 -0.00412 0.00460 -0.00130
Ca4 0.00021 0.00198 0.00079
Ca5 0.00306 0.00056 0.00447
Ca6 0.00007 0.00246 0.00036
Cu1 0.00211 0.00014 -0.00139
Ta1 -0.01395 -0.00272 0.01670
Ta2 0.00086 0.00382 -0.00201
Ta3 0.00115 0.00438 0.00120
Ta4 -0.00764 0.00043 -0.00818
Ta5 0.00746 0.01469 -0.00436
Ta6 0.00002 -0.01381 0.00279
Tl1 0.00164 -0.00044 0.00638
Tl2 -0.00054 -0.00370 0.00153

Na1 moved by 0.00001 -0.01500 0.00000
O1 0.00106 0.00210 -0.00210
O2 -0.00187 -0.00836 -0.00064
O3 -0.00119 0.00216 -0.00186
O4 0.00493 -0.02037 -0.00286
O5 -0.00320 -0.00656 0.00133
O6 -0.00238 0.00230 -0.00099
O7 0.00186 -0.00102 0.00386
O8 0.00099 -0.00230 -0.00472
O9 -0.00067 -0.00054 -0.00109
O10 0.00051 0.00067 -0.00005
O11 -0.00140 0.00221 0.00219
O12 -0.00260 -0.00504 0.00003
O13 0.00068 0.00018 -0.00181
O14 -0.00016 -0.00114 0.00083
O15 0.00259 -0.00490 0.00046
O16 -0.00067 -0.00586 0.00215
O17 0.00157 0.00150 0.00318
O18 -0.00071 0.00439 0.00118
O19 -0.00128 -0.01434 -0.00350
O20 0.00138 0.00273 -0.00124
O21 -0.00096 -0.00231 0.00007
O22 0.00025 0.00487 0.00016
O23 0.00033 -0.00014 -0.00008
O24 -0.00100 0.00304 -0.00592
Na1 0.00182 0.06903 0.01552
K1 0.00007 -0.00178 0.00631
K2 -0.00409 -0.00449 0.00079
Ca1 0.00003 -0.00045 0.00164
Ca2 0.00485 -0.00788 -0.00006
Ca3 0.00391 -0.00647 -0.00172
Ca4 0.00056 -0.00188 0.00153
Ca5 -0.00414 0.00185 -0.00418
Ca6 -0.00005 -0.00019 -0.00009
Cu1 -0.00165 0.00177 0.00723
Ta1 0.00994 0.00365 -0.01206
Ta2 0.00106 -0.00388 0.00355
Ta3 0.00047 0.00092 -0.00262
Ta4 0.00042 0.00353 0.00579
Ta5 -0.01311 -0.01541 -0.00015
Ta6 0.00346 0.01123 -0.00258
Tl1 -0.00154 -0.00068 -0.00756
Tl2 -0.00007 -0.00215 0.00009

Na1 moved by -0.00013 -0.00740 0.01305
O1 0.00056 0.00224 -0.00027
O2 0.00216 -0.00527 0.00363
O3 -0.00120 0.00361 -0.00327
O4 0.00254 -0.00669 0.00228
O5 -0.00737 -0.00341 0.00840
O6 -0.00215 0.00259 -0.00054
O7 0.00108 -0.00193 -0.00222
O8 0.00009 -0.00104 -0.00592
O9 -0.00139 -0.00026 -0.00274
O10 -0.00018 -0.00108 -0.00138
O11 -0.00091 0.00105 0.00124
O12 -0.00355 -0.00499 0.00919
O13 0.00058 0.00007 -0.00322
O14 0.00199 -0.00055 -0.00392
O15 0.00059 -0.00297 0.00254
O16 -0.00168 -0.00345 0.00590
O17 0.00056 -0.00022 0.00148
O18 0.00123 -0.00006 -0.00067
O19 0.00166 -0.00298 0.00349
O20 0.00060 0.00093 -0.00023
O21 0.00048 -0.00186 0.00253
O22 0.00105 0.00127 0.00117
O23 -0.00027 0.00134 0.00004
O24 -0.00093 0.00480 -0.00433
Na1 0.01131 0.02079 -0.03867
K1 0.00021 -0.00623 0.00916
K2 -0.00247 -0.00238 -0.00101
Ca1 -0.00017 -0.00281 0.00280
Ca2 0.00238 -0.00371 -0.00321
Ca3 0.00161 -0.00370 -0.00318
Ca4 0.00061 -0.00025 0.00291
Ca5 0.00229 0.00555 0.00359
Ca6 -0.00031 -0.00034 0.00166
Cu1 -0.00428 -0.00182 0.01393
Ta1 -0.00607 0.01206 0.00898
Ta2 0.00062 -0.00111 0.00388
Ta3 0.00140 0.00071 0.00156
Ta4 0.00213 -0.00207 0.00820
Ta5 -0.00675 -0.00690 -0.00388
Ta6 0.00195 0.00782 -0.02344
Tl1 0.00089 0.00423 0.00162
Tl2 -0.00089 -0.00099 0.00192

Na1 moved by 0.00013 0.00740 -0.01305
O1 -0.00132 -0.00101 0.00133
O2 -0.00179 0.00418 -0.00358
O3 -0.00029 -0.00091 0.00241
O4 0.00038 0.00967 -0.00193
O5 0.00511 0.00335 -0.00695
O6 -0.00008 -0.00094 0.00112
O7 0.00111 0.00134 0.00298
O8 0.00111 -0.00137 -0.00086
O9 0.00041 -0.00037 0.00127
O10 -0.00069 -0.00096 0.00064
O11 -0.00089 0.00093 0.00068
O12 0.00060 0.00490 -0.01194
O13 0.00230 0.00170 0.00370
O14 0.00053 0.00003 0.00041
O15 -0.00064 -0.00196 -0.00181
O16 0.00263 0.00036 -0.00098
O17 -0.00003 -0.00165 -0.00198
O18 0.00024 0.00286 0.00053
O19 0.00275 0.00324 -0.00646
O20 -0.00052 -0.00147 -0.00015
O21 -0.00011 0.00203 -0.00255
O22 0.00196 -0.00209 0.00085
O23 0.00149 -0.00355 0.00161
O24 0.00348 -0.00202 0.00397
Na1 -0.01288 -0.02110 0.03781
K1 -0.00046 0.00515 -0.00821
K2 0.00126 0.00360 0.00113
Ca1 0.00003 0.00084 -0.00235
Ca2 -0.00201 0.00424 0.00230
Ca3 -0.00177 0.00174 0.00017
Ca4 0.00016 0.00036 -0.00056
Ca5 -0.00340 -0.00321 -0.00327
Ca6 0.00033 0.00260 -0.00141
Cu1 0.00455 0.00361 -0.00772
Ta1 0.00210 -0.01125 -0.00420
Ta2 0.00129 0.00105 -0.00230
Ta3 0.00021 0.00456 -0.00301
Ta4 -0.00927 0.00596 -0.01057
Ta5 0.00103 0.00607 -0.00060
Ta6 0.00156 -0.01040 0.02365
Tl1 -0.00079 -0.00529 -0.00285
Tl2 0.00028 -0.00483 -0.00031

K1 moved by 0.01500 0.00000 -0.00001
O1 0.00625 0.00511 0.00195
O2 0.00526 -0.00261 0.00251
O3 0.00390 0.00024 -0.00288
O4 0.00455 0.00158 -0.00164
O5 0.00116 0.00147 0.00104
O6 0.00181 -0.00050 -0.00171
O7 0.00450 0.00091 0.00166
O8 0.00389 -0.00270 -0.00281
O9 0.00449 0.00109 0.00256
O10 -0.00065 -0.00045 -0.00084
O11 -0.00086 0.00021 0.00026
O12 -0.00125 -0.00017 -0.00031
O13 -0.00096 -0.00031 -0.00068
O14 -0.00158 -0.00089 -0.00021
O15 -0.00279 -0.00121 0.00005
O16 -0.00096 -0.00203 0.00387
O17 -0.00111 -0.00190 -0.00155
O18 -0.00066 0.00269 -0.00032
O19 0.00346 0.00070 -0.00193
O20 -0.00207 -0.00046 0.00036
O21 -0.00197 -0.00028 -0.00050
O22 0.00285 -0.00108 0.00064
O23 -0.00140 0.00008 0.00094
O24 0.00205 0.00137 0.00069
Na1 -0.00326 -0.00019 -0.00007
K1 -0.08855 -0.00608 0.00034
K2 -0.00082 0.00060 0.00011
Ca1 0.03518 -0.00086 0.00017
Ca2 0.00060 0.00023 -0.00037
Ca3 0.00043 -0.00345 -0.00690
Ca4 -0.00505 0.00020 0.00115
Ca5 0.00006 0.00797 0.00046
Ca6 -0.00541 0.00106 -0.00022
Cu1 -0.00055 0.00045 0.00309
Ta1 0.00054 -0.01113 0.00129
Ta2 0.01281 -0.00335 0.00171
Ta3 0.01336 0.00472 0.00371
Ta4 -0.00016 0.00785 -0.01037
Ta5 -0.00034 0.00454 0.00814
Ta6 0.01333 0.00012 -0.00374
Tl1 0.00009 -0.00067 -0.00056
Tl2 -0.00020 -0.00288 0.00087

K1 moved by -0.01500 0.00000 0.00001
O1 -0.00647 -0.00337 -0.00064
O2 -0.00471 0.00112 -0.00185
O3 -0.00485 0.00235 0.00159
O4 -0.00163 0.00126 0.00192
O5 -0.00365 -0.00192 0.00092
O6 -0.00453 0.00262 0.00245
O7 -0.00222 -0.00158 -0.00088
O8 -0.00261 0.00031 -0.00401
O9 -0.00605 -0.00202 -0.00457
O10 -0.00022 -0.00158 0.00011
O11 -0.00093 0.00176 0.00166
O12 -0.00127 0.00012 -0.00262
O13 0.00386 0.00205 0.00118
O14 0.00410 0.00038 -0.00326
O15 0.00276 -0.00375 0.00065
O16 0.00172 -0.00095 0.00080
O17 0.00163 0.00001 0.00102
O18 0.00212 0.00015 0.00019
O19 0.00094 -0.00053 -0.00106
O20 0.00215 -0.00008 -0.00073
O21 0.00235 0.00045 0.00049
O22 0.00018 0.00024 0.00139
O23 0.00265 -0.00230 0.00070
O24 0.00056 0.00136 -0.00099
Na1 0.00147 0.00018 -0.00058
K1 0.08829 0.00509 0.00071
K2 -0.00037 0.00062 0.00003
Ca1 -0.03533 -0.00108 0.00026
Ca2 -0.00026 0.00030 -0.00050
Ca3 -0.00055 0.00152 0.00389
Ca4 0.00581 -0.00023 0.00116
Ca5 -0.00109 -0.00563 -0.00017
Ca6 0.00543 0.00128 0.00059
Cu1 0.00103 0.00140 0.00278
Ta1 -0.00462 0.01191 0.00335
Ta2 -0.01091 0.00333 -0.00012
Ta3 -0.01180 0.00056 -0.00525
Ta4 -0.00721 -0.00394 0.00787
Ta5 -0.00544 -0.00528 -0.01261
Ta6 -0.00990 -0.00276 0.00401
Tl1 -0.00001 -0.00043 -0.00066
Tl2 -0.00040 -0.00294 0.00075

K1 moved by -0.00001 0.01500 0.00000
O1 0.00690 0.00906 0.00164
O2 -0.00316 0.00502 -0.00098
O3 -0.00300 0.00641 0.00045
O4 0.00192 0.00463 -0.00207
O5 0.00099 0.00521 0.00061
O6 -0.00484 0.00722 0.00241
O7 0.00332 -0.00609 -0.00173
O8 -0.00120 -0.00020 0.00141
O9 0.00155 0.00338 0.00069
O10 -0.00072 -0.00558 0.00028
O11 -0.00094 -0.00014 -0.00104
O12 0.00048 -0.00047 0.00155
O13 0.00171 0.00081 0.00274
O14 0.00233 -0.00082 -0.00402
O15 -0.00142 0.00153 0.00068
O16 -0.00047 -0.00228 0.00527
O17 -0.00075 -0.00218 -0.00345
O18 0.00229 -0.00499 -0.00009
O19 0.00305 -0.00394 0.00012
O20 0.00060 -0.00161 -0.00186
O21 0.00060 -0.00121 0.00144
O22 0.00038 -0.00201 -0.00207
O23 -0.00056 0.00059 0.00032
O24 0.00157 0.00296 0.00082
Na1 -0.00105 0.00116 -0.00616
K1 -0.00575 -0.06756 -0.00970
K2 -0.00057 0.00136 0.00006
Ca1 -0.00016 -0.00972 0.00034
Ca2 0.00013 0.00229 -0.00091
Ca3 -0.00265 -0.00105 0.00396
Ca4 0.00121 0.01979 0.00236
Ca5 0.00585 0.01137 0.00031
Ca6 -0.00076 0.00131 0.01021
Cu1 -0.00098 0.00110 0.00088
Ta1 -0.01375 0.01764 0.00028
Ta2 -0.00314 0.01032 -0.00072
Ta3 0.00424 0.00276 0.00538
Ta4 0.00193 -0.00297 -0.00976
Ta5 0.00252 -0.00075 0.00964
Ta6 0.00252 -0.00150 -0.00964
Tl1 0.00020 0.00110 0.00010
Tl2 -0.00041 -0.00198 0.00026

K1 moved by 0.00001 -0.01500 0.00000
O1 -0.00713 -0.00747 -0.00036
O2 0.00349 -0.00637 0.00148
O3 0.00152 -0.00368 -0.00131
O4 0.00098 -0.00178 0.00233
O5 -0.00323 -0.00544 0.00120
O6 0.00206 -0.00513 -0.00169
O7 -0.00106 0.00529 0.00249
O8 0.00245 -0.00200 -0.00831
O9 -0.00265 -0.00404 -0.00225
O10 -0.00010 0.00357 -0.00101
O11 -0.00084 0.00209 0.00293
O12 -0.00298 0.00041 -0.00445
O13 0.00118 0.00098 -0.00224
O14 0.00016 0.00026 0.00058
O15 0.00137 -0.00647 0.00005
O16 0.00122 -0.00070 -0.00060
O17 0.00126 0.00029 0.00291
O18 -0.00087 0.00783 -0.00003
O19 0.00130 0.00415 -0.00312
O20 -0.00053 0.00108 0.00150
O21 -0.00023 0.00135 -0.00147
O22 0.00261 0.00117 0.00404
O23 0.00180 -0.00279 0.00131
O24 0.00102 -0.00022 -0.00113
Na1 -0.00074 -0.00119 0.00560
K1 0.00534 0.06581 0.01031
K2 -0.00063 -0.00014 0.00009
Ca1 0.00004 0.00775 0.00009
Ca2 0.00023 -0.00176 0.00006
Ca3 0.00247 -0.00093 -0.00697
Ca4 -0.00044 -0.01933 -0.00001
Ca5 -0.00707 -0.00912 -0.00001
Ca6 0.00079 0.00105 -0.00997
Cu1 0.00144 0.00076 0.00497
Ta1 0.01003 -0.01700 0.00439
Ta2 0.00505 -0.01046 0.00231
Ta3 -0.00260 0.00261 -0.00678
Ta4 -0.00921 0.00673 0.00735
Ta5 -0.00814 -0.00010 -0.01411
Ta6 0.00096 -0.00104 0.00981
Tl1 -0.00011 -0.00220 -0.00133
Tl2 -0.00020 -0.00385 0.00136

K1 moved by -0.00013 -0.00740 0.01305
O1 -0.00238 -0.00238 0.00409
O2 0.00543 -0.00392 0.00605
O3 -0.00361 0.00005 0.00429
O4 -0.00159 -0.00333 -0.00469
O5 -0.00395 -0.00404 0.00443
O6 -0.00057 -0.00132 0.00287
O7 0.00187 -0.00045 0.00518
O8 0.00171 0.00148 -0.00595
O9 0.00354 -0.00068 0.00515
O10 -0.00077 0.00048 0.00000
O11 -0.00023 -0.00085 -0.00133
O12 -0.00308 0.00111 -0.00543
O13 0.00280 0.00303 0.00181
O14 -0.00043 -0.00220 0.00186
O15 0.00018 -0.00420 -0.00118
O16 0.00221 0.00135 -0.00282
O17 -0.00027 -0.00283 -0.00291
O18 -0.00010 0.00421 0.00061
O19 0.00104 0.00329 -0.00144
O20 -0.00081 -0.00077 0.00096
O21 0.00060 0.00225 -0.00051
O22 0.00186 -0.00213 0.00161
O23 0.00124 -0.00159 -0.00084
O24 0.00212 0.00187 -0.00378
Na1 -0.00043 -0.00569 0.00852
K1 0.00308 0.02396 -0.04160
K2 -0.00062 0.00019 0.00092
Ca1 -0.00006 0.00313 -0.00754
Ca2 0.00025 -0.00023 0.00156
Ca3 -0.00319 0.00366 0.00161
Ca4 -0.00012 -0.00900 -0.00394
Ca5 -0.00376 -0.00418 -0.00316
Ca6 -0.00044 0.00983 0.00710
Cu1 0.00207 -0.00026 0.00580
Ta1 0.00364 -0.01035 -0.00443
Ta2 0.00309 -0.00319 -0.00256
Ta3 0.00255 0.00899 0.00309
Ta4 -0.01457 -0.00364 0.01222
Ta5 0.00341 0.01009 -0.00017
Ta6 -0.00156 -0.00593 0.01186
Tl1 0.00007 -0.00237 0.00124
Tl2 -0.00021 -0.00348 0.00149

K1 moved by 0.00013 0.00740 -0.01305
O1 0.00158 0.00358 -0.00297
O2 -0.00495 0.00252 -0.00550
O3 0.00239 0.00262 -0.00535
O4 0.00445 0.00609 0.00504
O5 0.00144 0.00362 -0.00249
O6 -0.00169 0.00301 -0.00228
O7 0.00037 -0.00022 -0.00439
O8 -0.00042 -0.00365 -0.00108
O9 -0.00474 -0.00010 -0.00672
O10 -0.00008 -0.00249 -0.00074
O11 -0.00154 0.00281 0.00323
O12 0.00061 -0.00117 0.00253
O13 0.00007 -0.00125 -0.00137
O14 0.00294 0.00165 -0.00533
O15 -0.00023 -0.00077 0.00191
O16 -0.00147 -0.00433 0.00750
O17 0.00078 0.00094 0.00238
O18 0.00153 -0.00137 -0.00073
O19 0.00331 -0.00308 -0.00152
O20 0.00087 0.00023 -0.00131
O21 -0.00023 -0.00209 0.00051
O22 0.00116 0.00130 0.00043
O23 -0.00001 -0.00059 0.00246
O24 0.00043 0.00086 0.00352
Na1 -0.00135 0.00552 -0.00895
K1 -0.00357 -0.02451 0.04266
K2 -0.00058 0.00103 -0.00078
Ca1 -0.00007 -0.00509 0.00798
Ca2 0.00011 0.00076 -0.00243
Ca3 0.00301 -0.00556 -0.00467
Ca4 0.00088 0.00907 0.00636
Ca5 0.00266 0.00655 0.00340
Ca6 0.00046 -0.00764 -0.00682
Cu1 -0.00162 0.00214 0.00003
Ta1 -0.00757 0.01120 0.00898
Ta2 -0.00113 0.00302 0.00418
Ta3 -0.00091 -0.00366 -0.00448
Ta4 0.00753 0.00754 -0.01478
Ta5 -0.00906 -0.01079 -0.00444
Ta6 0.00500 0.00336 -0.01171
Tl1 0.00002 0.00128 -0.00245
Tl2 -0.00041 -0.00234 0.00015

K2 moved by 0.01500 0.00000 -0.00001
O1 -0.00233 0.00043 0.00103
O2 -0.00203 -0.00113 -0.00058
O3 -0.00304 0.00178 -0.00032
O4 0.00138 0.00225 -0.00032
O5 0.00003 0.00058 0.00025
O6 0.00000 0.00036 0.00001
O7 0.00107 -0.00035 0.00126
O8 0.00005 -0.00189 -0.00362
O9 0.00069 -0.00033 0.00015
O10 0.00221 -0.00073 -0.00186
O11 0.00257 -0.00094 0.00136
O12 0.00205 0.00088 -0.00003
O13 0.00042 0.00001 -0.00082
O14 -0.00030 -0.00090 -0.00023
O15 -0.00139 -0.00106 0.00024
O16 -0.00224 -0.00169 0.00368
O17 -0.00227 -0.00171 -0.00118
O18 -0.00194 0.00276 -0.00028
O19 0.00419 0.00149 -0.00138
O20 0.00268 0.00041 -0.00071
O21 0.00603 -0.00225 0.00306
O22 0.00306 -0.00020 -0.00033
O23 0.00961 -0.00099 -0.00570
O24 0.00894 0.00038 0.00543
Na1 -0.00038 0.00344 -0.00048
K1 -0.00034 -0.00057 0.00055
K2 -0.09267 0.00428 -0.00225
Ca1 0.00035 -0.00096 0.00010
Ca2 0.03451 0.00007 -0.00051
Ca3 -0.00404 -0.00063 -0.00132
Ca4 0.00056 -0.00213 -0.00298
Ca5 -0.00484 0.00117 0.00033
Ca6 0.00042 -0.00297 0.00627
Cu1 -0.00152 0.00288 0.00401
Ta1 0.00962 0.00217 -0.00155
Ta2 0.00314 0.00362 0.00934
Ta3 0.00369 0.00985 -0.01039
Ta4 0.00995 0.00405 0.00092
Ta5 0.00715 -0.00390 -0.00161
Ta6 0.00515 -0.01414 0.00033
Tl1 0.00011 -0.00062 -0.00063
Tl2 -0.00031 -0.00278 0.00076

K2 moved by -0.01500 0.00000 0.00001
O1 0.00157 0.00081 0.00005
O2 0.00206 0.00001 0.00094
O3 0.00156 0.00091 -0.00053
O4 0.00150 0.00057 0.00055
O5 -0.00205 -0.00071 0.00138
O6 -0.00226 0.00131 0.00057
O7 0.00115 -0.00028 -0.00048
O8 0.00118 -0.00053 -0.00317
O9 -0.00172 -0.00032 -0.00164
O10 -0.00312 -0.00132 0.00109
O11 -0.00442 0.00289 0.00059
O12 -0.00461 -0.00091 -0.00289
O13 0.00247 0.00177 0.00131
O14 0.00280 0.00037 -0.00326
O15 0.00134 -0.00389 0.00049
O16 0.00299 -0.00132 0.00097
O17 0.00279 -0.00015 0.00065
O18 0.00338 0.00007 0.00019
O19 0.00060 -0.00109 -0.00194
O20 -0.00297 -0.00125 0.00022
O21 -0.00620 0.00279 -0.00345
O22 0.00030 -0.00097 0.00225
O23 -0.00911 -0.00119 0.00805
O24 -0.00562 0.00250 -0.00506
Na1 -0.00143 -0.00347 -0.00012
K1 0.00010 -0.00063 0.00056
K2 0.09167 -0.00323 0.00192
Ca1 -0.00048 -0.00099 0.00033
Ca2 -0.03415 0.00043 -0.00043
Ca3 0.00387 -0.00123 -0.00169
Ca4 0.00016 0.00221 0.00529
Ca5 0.00376 0.00116 0.00004
Ca6 -0.00046 0.00523 -0.00598
Cu1 0.00194 -0.00104 0.00182
Ta1 -0.01355 -0.00124 0.00616
Ta2 -0.00113 -0.00373 -0.00783
Ta3 -0.00199 -0.00461 0.00904
Ta4 -0.01719 -0.00016 -0.00322
Ta5 -0.01281 0.00306 -0.00295
Ta6 -0.00158 0.01168 -0.00014
Tl1 -0.00002 -0.00048 -0.00058
Tl2 -0.00029 -0.00305 0.00087

K2 moved by -0.00001 0.01500 0.00000
O1 0.00015 -0.00080 -0.00130
O2 0.00060 -0.00153 0.00152
O3 -0.00157 0.00283 -0.00048
O4 0.00091 -0.00251 0.00110
O5 -0.00022 -0.00359 0.00300
O6 -0.00212 -0.00055 -0.00233
O7 0.00191 -0.00132 0.00311
O8 -0.00030 -0.00092 -0.00453
O9 -0.00035 0.00037 0.00140
O10 0.00006 0.00220 -0.00334
O11 -0.00413 -0.00019 0.00701
O12 -0.00009 0.00136 -0.00161
O13 0.00042 0.00006 -0.00263
O14 0.00045 -0.00160 0.00116
O15 0.00178 -0.00877 0.00035
O16 0.00202 -0.00115 -0.00036
O17 0.00048 -0.00163 0.00203
O18 -0.00074 0.00527 -0.00022
O19 0.00412 0.00533 -0.00246
O20 0.00243 0.00436 -0.00135
O21 -0.00345 0.00650 -0.00176
O22 0.00108 0.00302 0.00228
O23 -0.00188 0.00347 0.00137
O24 0.00326 0.00454 0.00124
Na1 0.00233 0.00507 -0.00084
K1 -0.00012 0.00015 0.00049
K2 0.00336 -0.05938 0.00559
Ca1 -0.00007 0.00079 -0.00039
Ca2 0.00014 -0.00817 -0.00011
Ca3 0.00090 0.01418 -0.00020
Ca4 -0.00166 0.00023 0.00640
Ca5 -0.00080 0.00185 -0.00811
Ca6 -0.00383 0.00158 -0.00638
Cu1 0.00248 0.00298 0.00857
Ta1 -0.00052 -0.00017 -0.00505
Ta2 0.00551 -0.00042 0.01240
Ta3 0.00833 0.00001 -0.01151
Ta4 -0.00118 -0.00069 0.00287
Ta5 -0.00697 0.01047 -0.00390
Ta6 -0.01229 0.01683 -0.00431
Tl1 0.00012 0.00088 -0.00114
Tl2 -0.00057 -0.00094 0.00240

K2 moved by 0.00001 -0.01500 0.00000
O1 -0.00090 0.00204 0.00238
O2 -0.00054 0.00044 -0.00114
O3 0.00011 -0.00015 -0.00036
O4 0.00193 0.00531 -0.00087
O5 -0.00174 0.00342 -0.00133
O6 -0.00010 0.00221 0.00296
O7 0.00030 0.00070 -0.00235
O8 0.00150 -0.00146 -0.00223
O9 -0.00066 -0.00104 -0.00287
O10 -0.00094 -0.00427 0.00259
O11 0.00233 0.00199 -0.00505
O12 -0.00255 -0.00080 -0.00115
O13 0.00248 0.00173 0.00313
O14 0.00207 0.00107 -0.00465
O15 -0.00180 0.00382 0.00037
O16 -0.00123 -0.00179 0.00499
O17 0.00004 -0.00027 -0.00256
O18 0.00220 -0.00245 0.00009
O19 0.00044 -0.00512 -0.00069
O20 -0.00270 -0.00519 0.00085
O21 0.00357 -0.00616 0.00160
O22 0.00235 -0.00425 -0.00037
O23 0.00321 -0.00573 0.00023
O24 -0.00067 -0.00182 -0.00153
Na1 -0.00405 -0.00506 0.00023
K1 -0.00011 -0.00134 0.00061
K2 -0.00425 0.06052 -0.00505
Ca1 -0.00008 -0.00274 0.00081
Ca2 0.00020 0.00874 -0.00075
Ca3 -0.00108 -0.01639 -0.00286
Ca4 0.00244 -0.00012 -0.00409
Ca5 -0.00028 0.00047 0.00836
Ca6 0.00387 0.00076 0.00667
Cu1 -0.00198 -0.00111 -0.00261
Ta1 -0.00348 0.00102 0.00975
Ta2 -0.00365 0.00039 -0.01090
Ta3 -0.00675 0.00540 0.01011
Ta4 -0.00614 0.00443 -0.00534
Ta5 0.00130 -0.01122 -0.00065
Ta6 0.01545 -0.01913 0.00446
Tl1 -0.00003 -0.00198 -0.00007
Tl2 -0.00004 -0.00489 -0.00076

K2 moved by -0.00013 -0.00740 0.01305
O1 -0.00114 0.00019 0.00158
O2 0.00061 0.00174 -0.00019
O3 -0.00023 0.00070 -0.00244
O4 0.00108 0.00235 0.00051
O5 -0.00223 0.00319 0.00063
O6 -0.00086 -0.00066 0.00090
O7 0.00021 0.00176 -0.00454
O8 0.00169 -0.00296 -0.00518
O9 0.00020 0.00053 -0.00527
O10 -0.00331 -0.00570 -0.00500
O11 0.00126 0.00531 -0.00170
O12 0.00016 -0.00089 0.00316
O13 0.00037 -0.00123 -0.00249
O14 0.00331 0.00284 -0.00741
O15 -0.00087 0.00025 0.00110
O16 -0.00119 -0.00386 0.00607
O17 0.00126 0.00114 0.00138
O18 0.00134 -0.00088 -0.00150
O19 0.00063 -0.00342 0.00157
O20 -0.00117 -0.00287 0.00371
O21 0.00614 -0.00378 0.00679
O22 0.00176 -0.00242 0.00388
O23 -0.00674 -0.00325 0.00880
O24 0.00772 -0.00051 0.00677
Na1 -0.00273 -0.00317 -0.00145
K1 -0.00007 -0.00098 0.00142
K2 -0.00333 0.03448 -0.05394
Ca1 -0.00012 -0.00134 0.00243
Ca2 -0.00033 0.00433 -0.00823
Ca3 -0.00056 -0.00735 -0.00600
Ca4 -0.00193 0.00398 0.00358
Ca5 0.00044 -0.00663 0.01378
Ca6 0.00705 -0.00498 0.00980
Cu1 0.00007 0.00445 0.00310
Ta1 -0.00692 -0.00371 0.01385
Ta2 0.00602 0.00915 0.00194
Ta3 -0.01177 -0.00545 0.01534
Ta4 -0.00335 0.01052 0.00323
Ta5 -0.00091 -0.00310 -0.00559
Ta6 0.00854 -0.01338 -0.00631
Tl1 0.00014 -0.00066 -0.00009
Tl2 -0.00025 -0.00373 0.00195

K2 moved by 0.00013 0.00740 -0.01305
O1 0.00040 0.00105 -0.00051
O2 -0.00058 -0.00285 0.00055
O3 -0.00124 0.00196 0.00160
O4 0.00179 0.00044 -0.00027
O5 0.00027 -0.00337 0.00098
O6 -0.00140 0.00232 -0.00033
O7 0.00197 -0.00237 0.00530
O8 -0.00048 0.00057 -0.00158
O9 -0.00117 -0.00117 0.00375
O10 0.00246 0.00373 0.00422
O11 -0.00311 -0.00347 0.00377
O12 -0.00270 0.00085 -0.00609
O13 0.00253 0.00302 0.00299
O14 -0.00076 -0.00336 0.00393
O15 0.00084 -0.00522 -0.00038
O16 0.00195 0.00089 -0.00142
O17 -0.00073 -0.00301 -0.00186
O18 0.00011 0.00373 0.00137
O19 0.00426 0.00386 -0.00494
O20 0.00126 0.00234 -0.00411
O21 -0.00630 0.00427 -0.00708
O22 0.00129 0.00155 -0.00186
O23 0.00755 0.00105 -0.00686
O24 -0.00482 0.00337 -0.00690
Na1 0.00096 0.00313 0.00087
K1 -0.00016 -0.00021 -0.00031
K2 0.00248 -0.03385 0.05409
Ca1 -0.00003 -0.00059 -0.00199
Ca2 0.00066 -0.00380 0.00738
Ca3 0.00040 0.00543 0.00291
Ca4 0.00270 -0.00391 -0.00124
Ca5 -0.00154 0.00913 -0.01374
Ca6 -0.00689 0.00719 -0.00942
Cu1 0.00039 -0.00260 0.00273
Ta1 0.00297 0.00459 -0.00916
Ta2 -0.00412 -0.00930 -0.00030
Ta3 0.01311 0.01062 -0.01659
Ta4 -0.00396 -0.00669 -0.00569
Ta5 -0.00481 0.00240 0.00101
Ta6 -0.00517 0.01086 0.00663
Tl1 -0.00005 -0.00045 -0.00114
Tl2 -0.00036 -0.00211 -0.00034

Ca1 moved by 0.01500 0.00000 -0.00001
O1 0.01532 -0.00315 0.00157
O2 0.01638 -0.00008 -0.00304
O3 0.02200 0.00635 0.00981
O4 -0.00233 0.00043 0.00140
O5 0.02419 -0.00487 0.00066
O6 0.02090 0.00124 0.00522
O7 -0.00303 -0.00077 -0.00137
O8 -0.00272 0.00065 -0.00351
O9 0.02354 0.00001 -0.00152
O10 0.00032 -0.00249 0.00063
O11 -0.00056 0.00245 0.00223
O12 -0.00119 0.00044 -0.00400
O13 0.00964 0.00652 0.00256
O14 0.00814 -0.00025 -0.00564
O15 0.00771 -0.00569 0.00217
O16 0.00380 0.00078 -0.00257
O17 0.00371 0.00159 0.00363
O18 0.00405 -0.00247 0.00036
O19 -0.00039 -0.00118 -0.00078
O20 0.00565 0.00061 -0.00089
O21 0.00569 0.00041 0.00139
O22 -0.00130 0.00082 0.00185
O23 0.00605 -0.00344 -0.00082
O24 -0.00053 0.00148 -0.00200
Na1 0.00179 -0.00014 -0.00043
K1 0.03514 -0.00068 0.00086
K2 -0.00018 0.00061 0.00003
Ca1 -0.12465 0.00503 -0.01917
Ca2 -0.00047 0.00036 -0.00045
Ca3 0.00250 0.00281 0.00750
Ca4 0.00754 0.00018 0.00146
Ca5 0.00255 -0.00877 -0.00044
Ca6 0.00727 0.00172 0.00014
Cu1 0.00144 0.00123 0.00284
Ta1 -0.00017 0.02000 0.00672
Ta2 -0.03179 0.00850 -0.00169
Ta3 -0.03168 -0.00152 -0.01059
Ta4 -0.00392 -0.01386 0.01861
Ta5 -0.00131 -0.00599 -0.02244
Ta6 -0.02862 -0.00538 0.00951
Tl1 0.00014 -0.00040 -0.00063
Tl2 -0.00064 -0.00311 0.00085

Ca1 moved by -0.01500 0.00000 0.00001
O1 -0.01685 0.00529 -0.00002
O2 -0.01705 -0.00185 0.00393
O3 -0.02432 -0.00393 -0.01196
O4 0.00517 0.00236 -0.00121
O5 -0.02546 0.00399 0.00175
O6 -0.02236 0.00140 -0.00430
O7 0.00523 0.00019 0.00215
O8 0.00392 -0.00310 -0.00320
O9 -0.02372 -0.00117 -0.00087
O10 -0.00117 0.00047 -0.00137
O11 -0.00123 -0.00049 -0.00034
O12 -0.00131 -0.00050 0.00110
O13 -0.00683 -0.00460 -0.00214
O14 -0.00565 -0.00032 0.00211
O15 -0.00781 0.00072 -0.00132
O16 -0.00304 -0.00376 0.00723
O17 -0.00319 -0.00347 -0.00415
O18 -0.00260 0.00531 -0.00047
O19 0.00475 0.00134 -0.00221
O20 -0.00559 -0.00119 0.00051
O21 -0.00533 -0.00021 -0.00142
O22 0.00430 -0.00165 0.00018
O23 -0.00482 0.00121 0.00250
O24 0.00309 0.00124 0.00169
Na1 -0.00358 0.00006 -0.00014
K1 -0.03537 -0.00052 0.00025
K2 -0.00101 0.00061 0.00011
Ca1 0.12472 -0.00650 0.01970
Ca2 0.00081 0.00017 -0.00042
Ca3 -0.00273 -0.00472 -0.01047
Ca4 -0.00679 -0.00001 0.00089
Ca5 -0.00370 0.01106 0.00073
Ca6 -0.00725 0.00054 0.00005
Cu1 -0.00100 0.00062 0.00302
Ta1 -0.00372 -0.01922 -0.00205
Ta2 0.03369 -0.00896 0.00312
Ta3 0.03322 0.00692 0.00943
Ta4 -0.00320 0.01778 -0.02109
Ta5 -0.00426 0.00525 0.01800
Ta6 0.03205 0.00304 -0.00950
Tl1 -0.00004 -0.00070 -0.00058
Tl2 0.00002 -0.00273 0.00079

Ca1 moved by -0.00001 0.01500 0.00000
O1 -0.00528 0.01613 -0.00370
O2 0.00411 0.00605 -0.00521
O3 0.00205 0.01687 0.00381
O4 0.00387 0.00644 -0.00169
O5 -0.01174 0.01642 0.00031
O6 0.00956 0.01408 0.00417
O7 -0.00079 -0.00258 -0.00249
O8 0.00130 -0.00004 0.00126
O9 -0.00684 0.00817 -0.00117
O10 -0.00518 -0.01327 0.00206
O11 0.00181 -0.00318 -0.00500
O12 0.00261 -0.00152 0.00560
O13 0.00829 -0.00674 0.01796
O14 -0.00074 -0.01276 -0.01252
O15 -0.00335 0.01216 -0.00099
O16 -0.00141 -0.00252 0.00981
O17 -0.00334 -0.00448 -0.01006
O18 0.00650 -0.01606 0.00040
O19 -0.00002 -0.00604 0.00091
O20 0.00202 -0.00467 -0.00769
O21 0.00045 -0.00533 0.00315
O22 0.00164 -0.00342 -0.00348
O23 -0.00162 0.00387 -0.00165
O24 0.00303 0.00347 0.00040
Na1 -0.00103 -0.00057 -0.00271
K1 -0.00002 -0.00934 0.00032
K2 -0.00058 0.00238 0.00065
Ca1 0.00551 -0.16363 -0.01341
Ca2 0.00007 0.00496 -0.00021
Ca3 0.00290 -0.00253 0.00960
Ca4 0.00210 0.00657 -0.00044
Ca5 -0.00856 0.01815 0.00064
Ca6 -0.00179 0.00111 0.00416
Cu1 -0.00005 0.00093 0.00101
Ta1 0.01129 0.03574 0.00282
Ta2 -0.00593 0.08507 0.00569
Ta3 0.00624 0.00754 0.04211
Ta4 -0.01547 -0.01290 -0.02108
Ta5 -0.00665 -0.00356 0.02699
Ta6 0.00486 0.00653 -0.04850
Tl1 0.00020 0.00103 -0.00008
Tl2 -0.00004 0.00147 -0.00173

Ca1 moved by 0.00001 -0.01500 0.00000
O1 0.00367 -0.01389 0.00531
O2 -0.00481 -0.00809 0.00617
O3 -0.00359 -0.01398 -0.00490
O4 -0.00099 -0.00361 0.00192
O5 0.01035 -0.01719 0.00211
O6 -0.01073 -0.01099 -0.00314
O7 0.00304 0.00192 0.00330
O8 -0.00008 -0.00231 -0.00799
O9 0.00605 -0.00906 -0.00074
O10 0.00425 0.01120 -0.00277
O11 -0.00359 0.00508 0.00683
O12 -0.00510 0.00146 -0.00846
O13 -0.00531 0.00881 -0.01730
O14 0.00327 0.01235 0.00931
O15 0.00329 -0.01706 0.00178
O16 0.00218 -0.00042 -0.00516
O17 0.00384 0.00255 0.00948
O18 -0.00499 0.01881 -0.00052
O19 0.00439 0.00616 -0.00393
O20 -0.00194 0.00411 0.00726
O21 -0.00007 0.00545 -0.00323
O22 0.00136 0.00260 0.00549
O23 0.00288 -0.00606 0.00323
O24 -0.00046 -0.00070 -0.00075
Na1 -0.00077 0.00051 0.00211
K1 -0.00021 0.00814 0.00077
K2 -0.00061 -0.00115 -0.00049
Ca1 -0.00613 0.15895 0.01120
Ca2 0.00026 -0.00441 -0.00062
Ca3 -0.00305 0.00056 -0.01258
Ca4 -0.00133 -0.00646 0.00277
Ca5 0.00768 -0.01595 -0.00033
Ca6 0.00181 0.00124 -0.00387
Cu1 0.00051 0.00092 0.00485
Ta1 -0.01556 -0.03500 0.00198
Ta2 0.00795 -0.08323 -0.00395
Ta3 -0.00448 -0.00180 -0.04367
Ta4 0.00808 0.01626 0.01871
Ta5 0.00094 0.00271 -0.03139
Ta6 -0.00132 -0.00900 0.04903
Tl1 -0.00011 -0.00213 -0.00115
Tl2 -0.00056 -0.00729 0.00331

Ca1 moved by -0.00013 -0.00740 0.01305
O1 -0.00022 -0.00622 0.00958
O2 -0.00442 -0.00305 0.01803
O3 0.00816 0.00231 0.01547
O4 0.00124 -0.00215 -0.00198
O5 0.01467 -0.01234 0.01227
O6 -0.00217 -0.00570 0.00935
O7 0.00439 -0.00231 0.00713
O8 -0.00313 0.00251 -0.00416
O9 -0.00682 -0.00578 0.01125
O10 0.00182 0.00363 -0.00028
O11 0.00149 -0.00300 -0.00440
O12 -0.00722 0.00362 -0.01198
O13 -0.00049 0.01980 -0.00186
O14 -0.00238 -0.00470 0.01115
O15 0.00620 -0.01146 -0.01593
O16 0.00559 0.00649 -0.01288
O17 -0.00118 -0.00648 -0.00581
O18 -0.00286 0.01046 0.00184
O19 0.00289 0.00500 -0.00210
O20 -0.00180 -0.00142 0.00391
O21 0.00184 0.00886 -0.00065
O22 0.00323 -0.00226 0.00162
O23 0.00105 -0.00119 -0.00555
O24 -0.00196 0.00196 -0.00552
Na1 -0.00029 -0.00100 0.00277
K1 -0.00052 0.00383 -0.00704
K2 -0.00070 -0.00079 0.00170
Ca1 -0.01864 0.06980 -0.12996
Ca2 0.00027 -0.00185 0.00381
Ca3 0.00470 0.00804 0.00341
Ca4 -0.00063 -0.00267 -0.00096
Ca5 0.00318 -0.00747 -0.00726
Ca6 0.00016 0.00548 0.00170
Cu1 0.00117 -0.00091 0.00561
Ta1 -0.00716 -0.02471 -0.01497
Ta2 0.00276 -0.03260 -0.02335
Ta3 0.00211 0.03824 0.02571
Ta4 0.01471 -0.01750 0.03628
Ta5 -0.01301 0.01878 -0.00010
Ta6 -0.00506 -0.04381 0.06776
Tl1 -0.00015 -0.00181 0.00131
Tl2 -0.00084 -0.00566 0.00506

Ca1 moved by 0.00013 0.00740 -0.01305
O1 -0.00055 0.00747 -0.00829
O2 0.00358 0.00084 -0.01690
O3 -0.01047 0.00018 -0.01739
O4 0.00161 0.00489 0.00224
O5 -0.01543 0.01093 -0.00934
O6 -0.00010 0.00762 -0.00875
O7 -0.00216 0.00168 -0.00633
O8 0.00437 -0.00491 -0.00265
O9 0.00609 0.00477 -0.01314
O10 -0.00267 -0.00557 -0.00050
O11 -0.00328 0.00495 0.00629
O12 0.00468 -0.00367 0.00905
O13 0.00332 -0.01795 0.00201
O14 0.00486 0.00410 -0.01462
O15 -0.00615 0.00628 0.01655
O16 -0.00479 -0.00943 0.01749
O17 0.00172 0.00460 0.00532
O18 0.00429 -0.00756 -0.00198
O19 0.00147 -0.00484 -0.00088
O20 0.00186 0.00091 -0.00423
O21 -0.00145 -0.00863 0.00065
O22 -0.00022 0.00144 0.00047
O23 0.00020 -0.00094 0.00721
O24 0.00455 0.00081 0.00520
Na1 -0.00149 0.00093 -0.00336
K1 0.00028 -0.00500 0.00814
K2 -0.00048 0.00199 -0.00157
Ca1 0.01889 -0.06779 0.12909
Ca2 0.00007 0.00235 -0.00470
Ca3 -0.00482 -0.00988 -0.00651
Ca4 0.00138 0.00270 0.00335
Ca5 -0.00424 0.00980 0.00749
Ca6 -0.00015 -0.00319 -0.00144
Cu1 -0.00070 0.00276 0.00025
Ta1 0.00315 0.02548 0.01950
Ta2 -0.00067 0.03222 0.02539
Ta3 -0.00038 -0.03328 -0.02715
Ta4 -0.02243 0.02137 -0.03910
Ta5 0.00721 -0.01935 -0.00478
Ta6 0.00860 0.04028 -0.06617
Tl1 0.00023 0.00073 -0.00252
Tl2 0.00023 -0.00013 -0.00340

Ca2 moved by 0.01500 0.00000 -0.00001
O1 0.00546 0.00170 -0.00032
O2 0.00568 -0.00028 0.00230
O3 0.00471 0.00055 -0.00139
O4 0.00184 -0.00080 0.00115
O5 -0.00326 -0.00156 0.00188
O6 -0.00401 0.00213 0.00104
O7 0.00141 -0.00001 -0.00181
O8 0.00191 0.00029 -0.00270
O9 -0.00257 -0.00018 -0.00210
O10 -0.00447 -0.00224 0.00128
O11 -0.00475 0.00272 0.00108
O12 -0.00457 -0.00059 -0.00355
O13 0.00420 0.00386 0.00474
O14 0.00502 0.00154 -0.00569
O15 0.00355 -0.00694 0.00032
O16 0.00746 -0.00191 -0.00217
O17 0.00770 0.00127 0.00176
O18 0.00986 -0.00231 0.00246
O19 0.02353 -0.00202 -0.00564
O20 0.01918 -0.00786 0.00047
O21 0.01939 0.00394 -0.00702
O22 0.02129 -0.00309 0.00392
O23 0.01939 0.00000 0.00540
O24 0.02654 0.00500 -0.00619
Na1 0.00047 -0.00463 -0.00039
K1 0.00031 -0.00064 0.00061
K2 0.03374 0.00062 -0.00014
Ca1 -0.00071 -0.00107 0.00027
Ca2 -0.12411 0.00060 0.00865
Ca3 0.00669 -0.00135 -0.00117
Ca4 0.00308 0.00435 0.00991
Ca5 0.00629 0.00090 -0.00031
Ca6 0.00333 0.00595 -0.00762
Cu1 0.00248 -0.00099 0.00228
Ta1 -0.03400 -0.00389 0.01226
Ta2 0.00245 -0.00752 -0.02196
Ta3 0.00179 -0.01061 0.01335
Ta4 -0.03523 -0.00283 -0.00654
Ta5 -0.03369 0.00990 -0.00304
Ta6 0.00300 0.02122 0.00460
Tl1 -0.00016 -0.00022 -0.00072
Tl2 -0.00020 -0.00300 0.00072

Ca2 moved by -0.01500 0.00000 0.00001
O1 -0.00620 -0.00042 0.00143
O2 -0.00563 -0.00087 -0.00191
O3 -0.00617 0.00213 0.00050
O4 0.00103 0.00361 -0.00091
O5 0.00128 0.00143 -0.00024
O6 0.00178 -0.00047 -0.00046
O7 0.00081 -0.00062 0.00257
O8 -0.00068 -0.00267 -0.00405
O9 0.00158 -0.00048 0.00063
O10 0.00363 0.00023 -0.00196
O11 0.00299 -0.00072 0.00078
O12 0.00209 0.00047 0.00062
O13 -0.00130 -0.00208 -0.00425
O14 -0.00251 -0.00206 0.00222
O15 -0.00360 0.00199 0.00040
O16 -0.00664 -0.00098 0.00691
O17 -0.00715 -0.00327 -0.00225
O18 -0.00834 0.00515 -0.00272
O19 -0.01995 0.00283 0.00193
O20 -0.01829 0.00628 -0.00125
O21 -0.01818 -0.00285 0.00631
O22 -0.01905 0.00135 -0.00210
O23 -0.01746 -0.00219 -0.00275
O24 -0.02467 -0.00196 0.00701
Na1 -0.00222 0.00462 -0.00022
K1 -0.00055 -0.00055 0.00050
K2 -0.03493 0.00064 0.00033
Ca1 0.00057 -0.00088 0.00016
Ca2 0.12420 0.00002 -0.00955
Ca3 -0.00685 -0.00066 -0.00188
Ca4 -0.00226 -0.00429 -0.00765
Ca5 -0.00737 0.00152 0.00056
Ca6 -0.00325 -0.00371 0.00796
Cu1 -0.00201 0.00285 0.00361
Ta1 0.03007 0.00451 -0.00738
Ta2 -0.00066 0.00738 0.02340
Ta3 -0.00029 0.01589 -0.01472
Ta4 0.02793 0.00661 0.00381
Ta5 0.02805 -0.01038 -0.00140
Ta6 0.00033 -0.02368 -0.00440
Tl1 0.00026 -0.00087 -0.00050
Tl2 -0.00042 -0.00283 0.00091

Ca2 moved by -0.00001 0.01500 0.00000
O1 0.00148 -0.00389 -0.00662
O2 0.00006 -0.00596 0.00317
O3 -0.00238 0.00506 -0.00202
O4 -0.00286 -0.00918 0.00280
O5 -0.00322 -0.00559 0.00302
O6 -0.00106 -0.00210 -0.00406
O7 0.00336 -0.00231 0.00717
O8 0.00194 -0.00322 -0.00725
O9 0.00099 0.00021 0.00170
O10 0.00282 0.00568 -0.00269
O11 -0.00178 0.00207 0.00617
O12 -0.00447 -0.00185 -0.00452
O13 -0.00220 -0.00264 -0.00962
O14 -0.00065 -0.00176 0.00614
O15 0.00527 -0.01927 0.00047
O16 -0.00201 -0.01382 -0.01316
O17 0.00472 -0.01065 0.01539
O18 -0.00309 0.01731 -0.00327
O19 -0.00604 0.01450 0.00015
O20 -0.00778 0.01906 -0.00522
O21 0.00748 0.01094 -0.00739
O22 0.00988 0.00931 0.00398
O23 0.00005 0.01098 0.00300
O24 -0.00266 0.01186 0.00262
Na1 -0.00483 0.00811 -0.00033
K1 -0.00016 0.00143 0.00113
K2 -0.00080 -0.00785 -0.00005
Ca1 0.00003 0.00370 0.00044
Ca2 0.00030 -0.14915 0.00022
Ca3 0.00152 0.00561 -0.00319
Ca4 0.00376 -0.00126 0.01193
Ca5 -0.00102 0.00053 -0.00464
Ca6 0.00379 -0.00051 -0.00866
Cu1 -0.00005 0.00090 0.00454
Ta1 0.00220 0.00577 -0.04582
Ta2 -0.00435 -0.00240 0.03357
Ta3 -0.00709 -0.00465 -0.01793
Ta4 0.00042 -0.00046 0.03884
Ta5 -0.00838 0.07610 -0.00111
Ta6 0.01705 0.03601 0.00082
Tl1 -0.00014 0.00432 -0.00209
Tl2 -0.00012 -0.00096 0.00236

Ca2 moved by 0.00001 -0.01500 0.00000
O1 -0.00224 0.00516 0.00775
O2 -0.00003 0.00487 -0.00273
O3 0.00090 -0.00238 0.00123
O4 0.00580 0.01203 -0.00258
O5 0.00123 0.00550 -0.00136
O6 -0.00117 0.00375 0.00465
O7 -0.00113 0.00167 -0.00642
O8 -0.00074 0.00089 0.00053
O9 -0.00199 -0.00089 -0.00314
O10 -0.00369 -0.00773 0.00197
O11 0.00001 -0.00015 -0.00431
O12 0.00193 0.00181 0.00159
O13 0.00512 0.00447 0.01017
O14 0.00313 0.00120 -0.00959
O15 -0.00536 0.01441 0.00026
O16 0.00276 0.01089 0.01758
O17 -0.00427 0.00876 -0.01616
O18 0.00457 -0.01454 0.00310
O19 0.00995 -0.01393 -0.00373
O20 0.00901 -0.02094 0.00429
O21 -0.00629 -0.00990 0.00678
O22 -0.00789 -0.01156 -0.00228
O23 0.00121 -0.01338 -0.00121
O24 0.00523 -0.00902 -0.00265
Na1 0.00294 -0.00808 -0.00029
K1 -0.00009 -0.00262 -0.00004
K2 -0.00040 0.00906 0.00020
Ca1 -0.00016 -0.00567 -0.00005
Ca2 -0.00038 0.15266 0.00162
Ca3 -0.00168 -0.00757 0.00014
Ca4 -0.00302 0.00139 -0.00966
Ca5 -0.00005 0.00186 0.00494
Ca6 -0.00379 0.00290 0.00895
Cu1 0.00053 0.00091 0.00133
Ta1 -0.00629 -0.00503 0.05009
Ta2 0.00633 0.00238 -0.03217
Ta3 0.00878 0.01034 0.01646
Ta4 -0.00782 0.00377 -0.04122
Ta5 0.00254 -0.07861 -0.00348
Ta6 -0.01324 -0.03838 -0.00077
Tl1 0.00022 -0.00543 0.00092
Tl2 -0.00049 -0.00487 -0.00071

Ca2 moved by -0.00013 -0.00740 0.01305
O1 -0.00229 -0.00050 0.00516
O2 0.00214 0.00859 -0.00007
O3 -0.00035 0.00173 -0.00733
O4 0.00342 0.00537 0.00019
O5 -0.00058 0.00510 0.00051
O6 0.00061 -0.00110 0.00152
O7 -0.00373 0.00437 -0.01216
O8 0.00327 -0.00556 -0.00833
O9 -0.00320 0.00076 -0.00763
O10 -0.00099 -0.00572 -0.00234
O11 -0.00292 0.00430 0.00077
O12 0.00269 -0.00110 0.00506
O13 -0.00062 -0.00546 -0.00657
O14 0.00733 0.00748 -0.01761
O15 -0.00362 0.00657 0.00273
O16 -0.00341 -0.00833 0.01685
O17 -0.00137 0.01716 -0.00372
O18 0.00745 -0.00969 -0.01553
O19 0.01194 -0.00801 0.00377
O20 0.00189 -0.00992 0.01025
O21 -0.00664 -0.00426 0.01861
O22 -0.00080 -0.00580 0.01045
O23 0.00665 0.00037 0.01066
O24 -0.00975 -0.00556 0.01754
Na1 0.00084 -0.00431 -0.00322
K1 -0.00005 -0.00201 0.00203
K2 -0.00084 0.00504 -0.00753
Ca1 -0.00011 -0.00308 0.00446
Ca2 0.00895 0.07218 -0.14133
Ca3 -0.00140 -0.00379 -0.00398
Ca4 0.00486 0.00908 0.00467
Ca5 0.00131 -0.00150 0.00699
Ca6 -0.00746 -0.00714 0.01401
Cu1 -0.00164 0.00440 0.00276
Ta1 -0.00963 -0.04069 0.07177
Ta2 -0.01063 0.02224 0.00125
Ta3 0.01370 -0.01628 0.03019
Ta4 -0.00056 0.04217 0.03330
Ta5 0.00011 -0.03351 -0.02344
Ta6 -0.00381 -0.02843 -0.01986
Tl1 -0.00017 -0.00219 0.00271
Tl2 -0.00060 -0.00297 0.00244

Ca2 moved by 0.00013 0.00740 -0.01305
O1 0.00153 0.00170 -0.00412
O2 -0.00211 -0.00978 0.00044
O3 -0.00113 0.00089 0.00648
O4 -0.00055 -0.00264 0.00009
O5 -0.00140 -0.00524 0.00111
O6 -0.00285 0.00274 -0.00100
O7 0.00602 -0.00501 0.01297
O8 -0.00204 0.00319 0.00157
O9 0.00220 -0.00144 0.00616
O10 0.00014 0.00376 0.00158
O11 0.00110 -0.00231 0.00118
O12 -0.00520 0.00104 -0.00799
O13 0.00349 0.00722 0.00701
O14 -0.00487 -0.00804 0.01421
O15 0.00360 -0.01160 -0.00200
O16 0.00418 0.00541 -0.01217
O17 0.00190 -0.01882 0.00334
O18 -0.00609 0.01279 0.01539
O19 -0.00860 0.00916 -0.00785
O20 -0.00175 0.00930 -0.01088
O21 0.00812 0.00558 -0.01944
O22 0.00375 0.00464 -0.00843
O23 -0.00465 -0.00253 -0.00785
O24 0.01165 0.00869 -0.01680
Na1 -0.00264 0.00427 0.00265
K1 -0.00019 0.00083 -0.00091
K2 -0.00036 -0.00385 0.00764
Ca1 -0.00001 0.00117 -0.00402
Ca2 -0.00855 -0.07546 0.14123
Ca3 0.00125 0.00191 0.00089
Ca4 -0.00413 -0.00907 -0.00226
Ca5 -0.00240 0.00390 -0.00672
Ca6 0.00730 0.00937 -0.01359
Cu1 0.00211 -0.00255 0.00310
Ta1 0.00550 0.04249 -0.06866
Ta2 0.01266 -0.02253 0.00073
Ta3 -0.01184 0.02158 -0.03143
Ta4 -0.00679 -0.03788 -0.03553
Ta5 -0.00595 0.03294 0.01842
Ta6 0.00733 0.02596 0.02021
Tl1 0.00026 0.00106 -0.00395
Tl2 -0.00001 -0.00288 -0.00082

Ca3 moved by 0.01500 0.00000 -0.00001
O1 -0.01076 0.00043 0.00470
O2 -0.00278 -0.00144 -0.00101
O3 -0.00149 0.00091 -0.00065
O4 0.02260 -0.01952 0.00206
O5 0.00417 -0.00164 -0.00143
O6 0.01041 -0.00104 0.00294
O7 0.00087 -0.00031 -0.00058
O8 0.00023 -0.00004 -0.00242
O9 -0.00006 -0.00006 -0.00069
O10 0.00202 0.00002 -0.00048
O11 0.00554 -0.00313 -0.00595
O12 0.00185 -0.00116 0.00044
O13 -0.00036 -0.00117 -0.00201
O14 0.00053 -0.00026 -0.00200
O15 0.00869 0.00382 -0.00091
O16 -0.00186 -0.00286 0.00403
O17 -0.00980 -0.00179 -0.00463
O18 -0.00239 0.00253 -0.00185
O19 0.00151 -0.00122 -0.00054
O20 -0.00550 0.00142 -0.00645
O21 -0.00139 -0.00141 -0.00162
O22 -0.01051 -0.00572 0.00306
O23 -0.00010 -0.00070 0.00132
O24 0.00015 -0.00052 -0.00111
Na1 -0.00042 -0.00406 -0.00063
K1 0.00035 -0.00316 -0.00447
K2 -0.00457 0.00155 0.00004
Ca1 0.00260 0.00199 0.00736
Ca2 0.00696 0.00191 -0.00098
Ca3 -0.14517 0.01288 -0.00924
Ca4 0.00021 0.00393 -0.00931
Ca5 -0.00140 0.00098 0.00032
Ca6 0.00005 0.00436 0.00612
Cu1 -0.00026 0.00130 0.00268
Ta1 0.00080 0.00044 0.00294
Ta2 0.00647 -0.00360 0.02484
Ta3 0.00503 0.00054 -0.00473
Ta4 -0.00054 0.00311 -0.00115
Ta5 0.11455 -0.00110 -0.00470
Ta6 0.00168 0.01851 0.00310
Tl1 0.00321 -0.00336 0.00620
Tl2 -0.00115 -0.00135 -0.00261

Ca3 moved by -0.01500 0.00000 0.00001
O1 0.00994 0.00077 -0.00350
O2 0.00282 0.00035 0.00141
O3 -0.00001 0.00181 -0.00020
O4 -0.01685 0.02091 -0.00150
O5 -0.00625 0.00143 0.00309
O6 -0.01273 0.00281 -0.00218
O7 0.00137 -0.00033 0.00135
O8 0.00098 -0.00234 -0.00434
O9 -0.00095 -0.00056 -0.00075
O10 -0.00289 -0.00202 -0.00026
O11 -0.00729 0.00507 0.00781
O12 -0.00437 0.00110 -0.00335
O13 0.00321 0.00295 0.00248
O14 0.00193 -0.00030 -0.00144
O15 -0.01063 -0.00999 0.00174
O16 0.00261 -0.00010 0.00064
O17 0.01027 -0.00020 0.00392
O18 0.00379 0.00034 0.00172
O19 0.00287 0.00137 -0.00243
O20 0.00463 -0.00145 0.00588
O21 0.00174 0.00159 0.00163
O22 0.01446 0.00504 -0.00104
O23 0.00129 -0.00147 0.00029
O24 0.00244 0.00323 0.00079
Na1 -0.00139 0.00397 0.00002
K1 -0.00064 0.00196 0.00555
K2 0.00335 -0.00042 0.00010
Ca1 -0.00264 -0.00396 -0.00699
Ca2 -0.00657 -0.00130 0.00011
Ca3 0.14326 -0.01270 0.00629
Ca4 0.00045 -0.00382 0.01155
Ca5 0.00030 0.00140 -0.00003
Ca6 -0.00013 -0.00205 -0.00580
Cu1 0.00071 0.00055 0.00318
Ta1 -0.00476 0.00042 0.00167
Ta2 -0.00419 0.00344 -0.02344
Ta3 -0.00302 0.00468 0.00324
Ta4 -0.00670 0.00072 -0.00123
Ta5 -0.11978 0.00052 0.00008
Ta6 0.00190 -0.02119 -0.00297
Tl1 -0.00311 0.00222 -0.00732
Tl2 0.00057 -0.00445 0.00422

Ca3 moved by -0.00001 0.01500 0.00000
O1 -0.00007 0.00734 0.00102
O2 -0.00214 -0.00445 -0.00345
O3 0.00076 -0.00070 -0.00254
O4 -0.00784 0.03026 -0.00310
O5 -0.00806 -0.01418 -0.00475
O6 -0.00321 0.01346 -0.00492
O7 0.00082 0.00035 -0.00071
O8 0.00169 -0.00239 -0.00262
O9 -0.00169 -0.00232 -0.00571
O10 -0.00087 -0.00380 0.00488
O11 0.00156 0.01679 0.02020
O12 -0.00126 -0.00603 0.00191
O13 0.00208 0.00124 0.00378
O14 0.00226 0.00197 -0.00538
O15 0.00582 0.01642 -0.00037
O16 -0.00253 -0.00617 0.00738
O17 0.00198 0.00418 -0.00019
O18 0.00188 -0.00183 0.00194
O19 0.00156 -0.00336 -0.00030
O20 0.00449 0.01157 0.00425
O21 -0.00191 -0.00759 -0.00144
O22 -0.01032 0.01758 -0.00086
O23 0.00298 -0.00523 -0.00065
O24 0.00016 -0.00247 -0.00214
Na1 -0.00448 0.00547 -0.00033
K1 -0.00260 -0.00063 0.00580
K2 -0.00029 0.01601 0.00141
Ca1 0.00369 -0.00247 0.00966
Ca2 -0.00018 0.00684 0.00002
Ca3 0.01296 -0.08842 -0.00785
Ca4 0.00433 0.00109 -0.00856
Ca5 -0.00119 0.00497 0.00260
Ca6 0.00433 0.00250 0.00673
Cu1 -0.00109 0.00257 0.00173
Ta1 -0.00098 0.00624 0.00539
Ta2 -0.00555 -0.00037 -0.02571
Ta3 -0.01114 0.00931 0.01430
Ta4 -0.00518 0.00921 -0.00179
Ta5 -0.00067 -0.05488 0.00652
Ta6 0.02042 0.02522 -0.00382
Tl1 -0.00138 -0.00067 -0.00516
Tl2 0.00084 -0.00264 -0.00718

Ca3 moved by 0.00001 -0.01500 0.00000
O1 -0.00067 -0.00608 0.00007
O2 0.00222 0.00331 0.00384
O3 -0.00224 0.00342 0.00169
O4 0.01165 -0.02774 0.00346
O5 0.00616 0.01418 0.00650
O6 0.00084 -0.01179 0.00563
O7 0.00141 -0.00098 0.00151
O8 -0.00047 -0.00002 -0.00418
O9 0.00069 0.00169 0.00427
O10 0.00004 0.00185 -0.00559
O11 -0.00353 -0.01474 -0.01739
O12 -0.00118 0.00604 -0.00487
O13 0.00077 0.00054 -0.00338
O14 0.00024 -0.00252 0.00194
O15 -0.00667 -0.02201 0.00113
O16 0.00333 0.00319 -0.00276
O17 -0.00147 -0.00604 -0.00031
O18 -0.00045 0.00473 -0.00206
O19 0.00278 0.00353 -0.00265
O20 -0.00505 -0.01151 -0.00484
O21 0.00232 0.00776 0.00144
O22 0.01390 -0.01792 0.00280
O23 -0.00172 0.00305 0.00225
O24 0.00238 0.00519 0.00181
Na1 0.00278 -0.00559 -0.00028
K1 0.00237 -0.00051 -0.00470
K2 -0.00090 -0.01455 -0.00124
Ca1 -0.00384 0.00062 -0.00926
Ca2 0.00052 -0.00633 -0.00090
Ca3 -0.01275 0.08629 0.00392
Ca4 -0.00355 -0.00107 0.01085
Ca5 0.00011 -0.00262 -0.00236
Ca6 -0.00430 -0.00026 -0.00644
Cu1 0.00157 -0.00072 0.00417
Ta1 -0.00301 -0.00541 -0.00082
Ta2 0.00752 -0.00003 0.02720
Ta3 0.01281 -0.00413 -0.01578
Ta4 -0.00209 -0.00535 -0.00053
Ta5 -0.00509 0.05402 -0.01105
Ta6 -0.01742 -0.02796 0.00409
Tl1 0.00147 -0.00040 0.00392
Tl2 -0.00147 -0.00315 0.00885

Ca3 moved by -0.00013 -0.00740 0.01305
O1 -0.00349 -0.00355 0.00403
O2 0.00111 0.00021 0.00242
O3 0.00101 -0.00233 -0.00323
O4 0.00633 -0.01766 0.01161
O5 -0.00209 -0.00235 0.00654
O6 -0.00810 -0.00065 0.03706
O7 -0.00001 0.00025 -0.00284
O8 0.00119 -0.00076 -0.00777
O9 -0.00212 -0.00518 -0.00747
O10 0.00144 0.00915 -0.00912
O11 0.00557 0.00582 0.02640
O12 0.00063 0.00356 0.00004
O13 -0.00215 0.00057 -0.01154
O14 0.00375 0.00188 -0.00729
O15 -0.00482 -0.01339 0.00839
O16 0.00096 0.00007 0.00173
O17 0.00427 -0.00251 0.00563
O18 -0.00389 0.01090 -0.00279
O19 0.00313 0.00274 -0.00268
O20 -0.00913 -0.00391 0.01038
O21 0.00043 0.00361 0.00109
O22 0.00990 -0.01010 0.01470
O23 0.00272 -0.00504 0.00343
O24 0.00030 0.00145 0.00137
Na1 0.00063 -0.00252 -0.00187
K1 -0.00358 0.00418 0.00381
K2 -0.00055 -0.00579 -0.00435
Ca1 0.00585 0.00936 0.00601
Ca2 0.00059 -0.00445 -0.00391
Ca3 -0.01159 0.03599 -0.13924
Ca4 -0.01103 -0.00854 0.01423
Ca5 -0.00007 -0.00159 0.00216
Ca6 0.00543 0.00641 0.00307
Cu1 0.00116 0.00017 0.00421
Ta1 -0.00417 -0.00646 0.00704
Ta2 0.03470 -0.03086 0.03473
Ta3 -0.01643 0.01851 0.01349
Ta4 -0.00283 0.00477 0.00388
Ta5 -0.00153 0.03490 -0.03109
Ta6 -0.00359 -0.01233 -0.00947
Tl1 0.00264 -0.00340 0.00391
Tl2 -0.00256 -0.01116 0.01328

Ca3 moved by 0.00013 0.00740 -0.01305
O1 0.00282 0.00483 -0.00308
O2 -0.00107 -0.00137 -0.00210
O3 -0.00249 0.00507 0.00240
O4 -0.00291 0.02040 -0.01146
O5 0.00004 0.00210 -0.00495
O6 0.00539 0.00266 -0.04030
O7 0.00223 -0.00089 0.00361
O8 0.00001 -0.00162 0.00104
O9 0.00113 0.00458 0.00606
O10 -0.00228 -0.01125 0.00841
O11 -0.00762 -0.00280 -0.02306
O12 -0.00307 -0.00360 -0.00288
O13 0.00507 0.00127 0.01202
O14 -0.00124 -0.00246 0.00383
O15 0.00449 0.00817 -0.00778
O16 -0.00021 -0.00306 0.00300
O17 -0.00374 0.00065 -0.00609
O18 0.00540 -0.00816 0.00264
O19 0.00124 -0.00259 -0.00032
O20 0.00911 0.00361 -0.01116
O21 -0.00008 -0.00349 -0.00114
O22 -0.00663 0.00954 -0.01288
O23 -0.00149 0.00286 -0.00179
O24 0.00229 0.00131 -0.00164
Na1 -0.00242 0.00250 0.00125
K1 0.00337 -0.00543 -0.00267
K2 -0.00064 0.00698 0.00455
Ca1 -0.00603 -0.01141 -0.00555
Ca2 -0.00025 0.00497 0.00305
Ca3 0.01223 -0.03970 0.13995
Ca4 0.01208 0.00878 -0.01209
Ca5 -0.00101 0.00403 -0.00184
Ca6 -0.00542 -0.00412 -0.00285
Cu1 -0.00069 0.00168 0.00165
Ta1 0.00019 0.00742 -0.00235
Ta2 -0.03354 0.03120 -0.03362
Ta3 0.01812 -0.01328 -0.01507
Ta4 -0.00446 -0.00100 -0.00636
Ta5 -0.00431 -0.03598 0.02674
Ta6 0.00702 0.01002 0.00954
Tl1 -0.00252 0.00231 -0.00518
Tl2 0.00191 0.00524 -0.01155

Ca4 moved by 0.01500 0.00000 -0.00001
O1 -0.00456 0.00128 -0.00548
O2 -0.00175 -0.00199 -0.00163
O3 -0.00141 0.00162 -0.00020
O4 0.00406 0.00232 0.00024
O5 -0.00204 -0.00101 0.00209
O6 -0.01115 -0.00047 0.00163
O7 0.00472 -0.00106 0.00208
O8 0.00672 -0.00543 -0.00951
O9 -0.00125 -0.00140 -0.00165
O10 0.01350 -0.01570 0.00086
O11 -0.00112 0.00193 0.00201
O12 -0.00154 -0.00015 -0.00216
O13 -0.00784 0.00066 -0.00269
O14 -0.00140 -0.00141 -0.00047
O15 -0.00319 -0.00095 -0.00142
O16 -0.00036 -0.00181 0.00236
O17 -0.00132 -0.00273 -0.00249
O18 0.00881 0.00803 -0.00147
O19 0.00826 -0.00108 -0.00327
O20 -0.00992 -0.00030 0.00368
O21 -0.00298 -0.00079 -0.00088
O22 0.01351 -0.00203 0.00210
O23 0.00009 -0.00133 0.00075
O24 0.00169 0.00108 0.00014
Na1 -0.00131 -0.00020 -0.00015
K1 -0.00554 0.00029 0.00039
K2 -0.00038 -0.00144 -0.00374
Ca1 0.00708 0.00071 0.00011
Ca2 0.00279 0.00366 0.00671
Ca3 -0.00016 0.00296 -0.01252
Ca4 -0.13913 0.00933 -0.00166
Ca5 -0.00049 -0.00742 -0.00036
Ca6 -0.00076 0.00164 0.00038
Cu1 -0.00133 0.00178 0.00345
Ta1 -0.00236 0.01941 0.00496
Ta2 0.12013 -0.00368 -0.00079
Ta3 0.00351 0.00339 -0.00051
Ta4 -0.00036 0.00041 -0.00509
Ta5 0.00180 -0.00321 0.02129
Ta6 0.00505 -0.00155 0.00063
Tl1 -0.00090 0.00053 -0.00466
Tl2 0.00280 -0.00390 0.00695

Ca4 moved by -0.01500 0.00000 0.00001
O1 0.00480 -0.00055 0.00681
O2 0.00181 0.00087 0.00198
O3 -0.00002 0.00107 -0.00064
O4 -0.00119 0.00047 -0.00001
O5 0.00004 0.00088 -0.00048
O6 0.00771 0.00177 -0.00094
O7 -0.00248 0.00044 -0.00129
O8 -0.00554 0.00301 0.00261
O9 0.00024 0.00075 0.00018
O10 -0.01691 0.01493 -0.00183
O11 -0.00068 0.00003 -0.00011
O12 -0.00098 0.00009 -0.00076
O13 0.01076 0.00124 0.00340
O14 0.00392 0.00086 -0.00300
O15 0.00319 -0.00403 0.00215
O16 0.00115 -0.00115 0.00228
O17 0.00189 0.00085 0.00198
O18 -0.00557 -0.00408 0.00129
O19 -0.00381 0.00132 0.00026
O20 0.01006 -0.00021 -0.00416
O21 0.00336 0.00094 0.00084
O22 -0.01040 0.00108 -0.00011
O23 0.00117 -0.00091 0.00088
O24 0.00093 0.00163 -0.00046
Na1 -0.00047 0.00015 -0.00045
K1 0.00532 -0.00135 0.00072
K2 -0.00077 0.00267 0.00391
Ca1 -0.00725 -0.00274 0.00032
Ca2 -0.00253 -0.00311 -0.00751
Ca3 0.00008 -0.00493 0.00959
Ca4 0.14154 -0.01093 0.00359
Ca5 -0.00056 0.00986 0.00066
Ca6 0.00079 0.00065 -0.00014
Cu1 0.00186 0.00007 0.00246
Ta1 -0.00175 -0.01843 -0.00025
Ta2 -0.11863 0.00346 0.00250
Ta3 -0.00192 0.00192 -0.00095
Ta4 -0.00727 0.00346 0.00267
Ta5 -0.00783 0.00251 -0.02567
Ta6 -0.00161 -0.00101 -0.00038
Tl1 0.00095 -0.00167 0.00348
Tl2 -0.00341 -0.00190 -0.00543

Ca4 moved by -0.00001 0.01500 0.00000
O1 0.00376 0.01276 0.00431
O2 -0.00244 -0.00884 -0.00148
O3 0.00077 -0.00159 -0.00218
O4 0.00159 -0.00068 0.00544
O5 -0.00189 -0.00435 0.00149
O6 -0.00983 0.02105 -0.00240
O7 0.00061 -0.00691 0.00467
O8 0.00024 0.01351 0.00811
O9 -0.00193 -0.00356 -0.00219
O10 -0.00843 0.02733 -0.00355
O11 -0.00067 0.00069 0.00176
O12 -0.00218 -0.00021 -0.00258
O13 0.00307 0.00550 -0.00019
O14 -0.00206 -0.00441 0.00404
O15 0.00097 -0.00589 0.00190
O16 0.00113 0.00043 -0.00106
O17 0.00082 -0.00013 0.00288
O18 0.00554 0.02111 -0.00103
O19 -0.00573 -0.01439 -0.00521
O20 0.00008 0.00636 0.00004
O21 -0.00154 -0.00392 -0.00349
O22 -0.00013 0.01248 -0.00125
O23 0.00231 -0.00271 -0.00133
O24 0.00024 -0.00035 -0.00373
Na1 -0.00121 0.00190 0.00045
K1 0.00010 0.01880 0.00125
K2 -0.00277 0.00077 0.00469
Ca1 0.00002 0.00556 0.00083
Ca2 0.00451 -0.00111 0.00931
Ca3 0.00378 0.00015 -0.01080
Ca4 0.01051 -0.09005 0.00381
Ca5 -0.00755 0.01258 -0.00053
Ca6 0.00016 0.00406 -0.00102
Cu1 0.00271 0.00109 0.00660
Ta1 0.01804 0.02579 -0.00346
Ta2 0.00483 -0.05403 0.01046
Ta3 0.00064 0.00768 -0.00258
Ta4 -0.01260 0.00708 0.01167
Ta5 -0.00798 -0.00182 -0.02546
Ta6 0.00316 0.00481 0.00370
Tl1 0.00073 -0.00202 -0.00838
Tl2 -0.00139 -0.00452 -0.00350

Ca4 moved by 0.00001 -0.01500 0.00000
O1 -0.00388 -0.01206 -0.00300
O2 0.00244 0.00771 0.00183
O3 -0.00227 0.00426 0.00137
O4 0.00124 0.00342 -0.00523
O5 -0.00006 0.00421 0.00010
O6 0.00687 -0.01989 0.00311
O7 0.00155 0.00621 -0.00384
O8 0.00116 -0.01604 -0.01567
O9 0.00097 0.00293 0.00076
O10 0.00666 -0.02898 0.00269
O11 -0.00114 0.00129 0.00019
O12 -0.00034 0.00016 -0.00037
O13 -0.00018 -0.00374 0.00064
O14 0.00454 0.00389 -0.00747
O15 -0.00098 0.00086 -0.00117
O16 -0.00036 -0.00339 0.00569
O17 -0.00026 -0.00174 -0.00332
O18 -0.00333 -0.01764 0.00088
O19 0.00999 0.01441 0.00211
O20 -0.00001 -0.00691 -0.00041
O21 0.00188 0.00411 0.00345
O22 0.00326 -0.01335 0.00324
O23 -0.00106 0.00047 0.00297
O24 0.00235 0.00305 0.00342
Na1 -0.00058 -0.00195 -0.00103
K1 -0.00034 -0.02032 -0.00016
K2 0.00157 0.00041 -0.00454
Ca1 -0.00016 -0.00747 -0.00038
Ca2 -0.00414 0.00154 -0.01014
Ca3 -0.00396 -0.00201 0.00780
Ca4 -0.00989 0.09047 -0.00084
Ca5 0.00630 -0.01009 0.00081
Ca6 -0.00013 -0.00176 0.00120
Cu1 -0.00223 0.00077 -0.00072
Ta1 -0.02156 -0.02477 0.00804
Ta2 -0.00283 0.05396 -0.00890
Ta3 0.00095 -0.00240 0.00104
Ta4 0.00528 -0.00312 -0.01405
Ta5 0.00224 0.00134 0.02095
Ta6 0.00031 -0.00735 -0.00338
Tl1 -0.00065 0.00086 0.00715
Tl2 0.00079 -0.00133 0.00515

Ca4 moved by -0.00013 -0.00740 0.01305
O1 -0.00807 -0.00446 0.01056
O2 0.00010 0.00324 0.00082
O3 0.00074 -0.00164 0.00160
O4 0.00333 0.01211 -0.01015
O5 0.00025 0.00319 -0.00076
O6 0.00517 -0.01116 0.01387
O7 0.00281 0.00437 0.00135
O8 0.00423 0.00265 0.01293
O9 -0.00079 0.00005 -0.00025
O10 0.00263 -0.01947 0.01118
O11 0.00094 0.00098 -0.00339
O12 -0.00347 0.00044 -0.00505
O13 0.00564 -0.00080 0.00692
O14 0.00193 0.00154 -0.00298
O15 -0.00438 0.00739 -0.00202
O16 0.00271 -0.00108 -0.00202
O17 -0.00295 -0.00100 -0.01069
O18 -0.00189 -0.00989 0.00817
O19 0.00201 -0.00131 0.00402
O20 -0.00240 -0.00447 0.00305
O21 0.00078 0.00078 0.00186
O22 -0.00632 -0.00002 0.02425
O23 0.00254 -0.00529 -0.00125
O24 0.00149 -0.00513 -0.00559
Na1 -0.00084 -0.00131 0.00088
K1 -0.00019 -0.00921 -0.00440
K2 -0.00313 0.00511 0.00277
Ca1 0.00008 -0.00559 -0.00303
Ca2 0.00568 0.01033 0.00355
Ca3 -0.01120 -0.01006 0.01155
Ca4 -0.00607 0.04716 -0.11018
Ca5 0.00245 -0.00468 -0.00216
Ca6 0.00020 0.00122 0.00418
Cu1 0.00218 0.00298 0.00711
Ta1 -0.00772 -0.01047 -0.00453
Ta2 0.00015 0.03558 -0.02849
Ta3 0.00056 0.00503 0.00386
Ta4 -0.01754 0.01625 0.00770
Ta5 0.02756 -0.03064 0.02961
Ta6 0.00121 -0.00885 0.00583
Tl1 -0.00282 -0.00901 0.01462
Tl2 0.00239 -0.00484 0.00469

Ca4 moved by 0.00013 0.00740 -0.01305
O1 0.00748 0.00543 -0.00908
O2 -0.00003 -0.00430 -0.00041
O3 -0.00220 0.00431 -0.00247
O4 -0.00051 -0.00926 0.01039
O5 -0.00226 -0.00331 0.00243
O6 -0.00776 0.01252 -0.01310
O7 -0.00064 -0.00504 -0.00065
O8 -0.00275 -0.00585 -0.02081
O9 -0.00022 -0.00071 -0.00125
O10 -0.00399 0.01756 -0.01185
O11 -0.00270 0.00096 0.00525
O12 0.00098 -0.00049 0.00215
O13 -0.00276 0.00255 -0.00651
O14 0.00058 -0.00204 -0.00055
O15 0.00429 -0.01227 0.00276
O16 -0.00196 -0.00185 0.00668
O17 0.00345 -0.00092 0.01017
O18 0.00358 0.01294 -0.00820
O19 0.00242 0.00159 -0.00698
O20 0.00241 0.00389 -0.00329
O21 -0.00041 -0.00056 -0.00182
O22 0.00966 -0.00103 -0.01938
O23 -0.00129 0.00304 0.00287
O24 0.00106 0.00782 0.00524
Na1 -0.00095 0.00123 -0.00149
K1 -0.00006 0.00804 0.00542
K2 0.00192 -0.00386 -0.00266
Ca1 -0.00020 0.00366 0.00346
Ca2 -0.00529 -0.00971 -0.00448
Ca3 0.01075 0.00797 -0.01439
Ca4 0.00621 -0.04571 0.10965
Ca5 -0.00355 0.00700 0.00249
Ca6 -0.00017 0.00109 -0.00389
Cu1 -0.00169 -0.00116 -0.00123
Ta1 0.00375 0.01113 0.00931
Ta2 0.00192 -0.03539 0.02986
Ta3 0.00106 0.00032 -0.00523
Ta4 0.01022 -0.01233 -0.00995
Ta5 -0.03254 0.02954 -0.03374
Ta6 0.00224 0.00621 -0.00569
Tl1 0.00298 0.00799 -0.01601
Tl2 -0.00304 -0.00099 -0.00301

Ca5 moved by 0.01500 0.00000 -0.00001
O1 -0.00117 0.00089 0.00026
O2 -0.01127 -0.00471 -0.00269
O3 -0.00395 0.00225 -0.00050
O4 0.00149 0.00076 0.00060
O5 0.00916 -0.00060 -0.00183
O6 -0.00070 0.00091 0.00027
O7 0.02174 0.00512 -0.01660
O8 0.00043 -0.00088 -0.00272
O9 0.00783 0.00213 -0.00142
O10 0.00645 0.00450 -0.00025
O11 0.00292 -0.00010 -0.00050
O12 0.00088 -0.00064 -0.00008
O13 0.00095 0.00111 0.00045
O14 0.00775 0.00069 0.00496
O15 -0.00192 0.00041 0.00005
O16 -0.00223 -0.00070 0.00466
O17 -0.00201 -0.00117 -0.00182
O18 -0.00859 0.00562 0.00149
O19 -0.01010 0.00193 -0.00357
O20 -0.00071 -0.00067 -0.00014
O21 -0.00693 0.00379 0.00568
O22 0.00064 0.00156 -0.00003
O23 -0.00122 0.00114 0.00014
O24 0.00023 0.00002 -0.00140
Na1 -0.00023 0.00359 0.00503
K1 0.00042 0.00588 0.00054
K2 -0.00491 0.00037 0.00097
Ca1 0.00311 -0.00906 -0.00008
Ca2 0.00703 -0.00023 0.00152
Ca3 -0.00094 -0.00163 -0.00137
Ca4 0.00037 -0.00691 0.00069
Ca5 -0.14577 0.00078 0.01709
Ca6 0.00026 0.00688 -0.00775
Cu1 -0.00018 0.00118 0.00292
Ta1 0.11715 0.00366 -0.00038
Ta2 0.00553 0.00414 0.00062
Ta3 0.00045 -0.00990 0.01478
Ta4 -0.00093 0.00229 -0.00159
Ta5 0.00012 -0.00141 -0.00129
Ta6 0.00887 -0.01999 -0.01643
Tl1 0.00152 -0.00326 -0.00393
Tl2 -0.00155 0.00025 0.00363

Ca5 moved by -0.01500 0.00000 0.00001
O1 0.00039 0.00034 0.00083
O2 0.01125 0.00348 0.00294
O3 0.00247 0.00041 -0.00033
O4 0.00139 0.00204 -0.00035
O5 -0.01129 0.00039 0.00359
O6 -0.00156 0.00073 0.00032
O7 -0.01674 -0.00545 0.01600
O8 0.00080 -0.00153 -0.00405
O9 -0.00893 -0.00275 -0.00018
O10 -0.00729 -0.00652 -0.00048
O11 -0.00472 0.00208 0.00241
O12 -0.00339 0.00056 -0.00281
O13 0.00190 0.00066 0.00000
O14 -0.00705 -0.00096 -0.00954
O15 0.00182 -0.00534 0.00068
O16 0.00294 -0.00229 0.00005
O17 0.00251 -0.00072 0.00131
O18 0.00997 -0.00258 -0.00162
O19 0.01552 -0.00187 0.00081
O20 0.00074 0.00014 -0.00020
O21 0.00642 -0.00371 -0.00522
O22 0.00238 -0.00237 0.00206
O23 0.00244 -0.00336 0.00149
O24 0.00235 0.00268 0.00109
Na1 -0.00161 -0.00361 -0.00559
K1 -0.00073 -0.00704 0.00058
K2 0.00369 0.00089 -0.00091
Ca1 -0.00314 0.00717 0.00053
Ca2 -0.00664 0.00073 -0.00233
Ca3 0.00076 -0.00033 -0.00169
Ca4 0.00030 0.00694 0.00163
Ca5 0.14283 0.00092 -0.01505
Ca6 -0.00028 -0.00454 0.00794
Cu1 0.00063 0.00068 0.00295
Ta1 -0.12065 -0.00291 0.00520
Ta2 -0.00325 -0.00418 0.00089
Ta3 0.00132 0.01533 -0.01626
Ta4 -0.00632 0.00160 -0.00080
Ta5 -0.00577 0.00062 -0.00326
Ta6 -0.00502 0.01763 0.01668
Tl1 -0.00143 0.00213 0.00266
Tl2 0.00098 -0.00608 -0.00196

Ca5 moved by -0.00001 0.01500 0.00000
O1 -0.00387 -0.00607 0.00298
O2 0.00366 0.00539 0.00018
O3 0.00066 -0.00105 0.00148
O4 -0.00036 -0.00122 -0.00114
O5 0.00833 0.02966 0.00352
O6 0.00156 -0.01163 0.00251
O7 0.00473 0.01159 -0.00451
O8 0.00123 -0.00360 -0.00542
O9 0.00963 -0.00572 0.01811
O10 -0.01063 0.02712 0.00227
O11 -0.00260 0.00463 0.00550
O12 -0.00428 0.00153 -0.00990
O13 -0.00208 -0.00562 -0.00726
O14 0.00309 0.01072 -0.00676
O15 0.00289 -0.00790 -0.00304
O16 0.00348 -0.00018 -0.00316
O17 0.00277 0.00115 0.00441
O18 -0.00453 0.00611 -0.00014
O19 0.00734 0.01372 -0.00344
O20 -0.00258 -0.00283 0.00636
O21 0.00409 0.01699 0.00145
O22 0.00354 -0.00299 0.00399
O23 0.00293 -0.00453 0.00446
O24 0.00162 0.00006 0.00122
Na1 0.00263 -0.00070 0.00440
K1 0.00675 0.00969 0.00026
K2 -0.00059 0.00133 -0.00858
Ca1 -0.01009 0.01616 -0.00015
Ca2 -0.00015 -0.00036 -0.00393
Ca3 -0.00029 0.00282 -0.00257
Ca4 -0.00817 0.01131 0.00079
Ca5 -0.00009 -0.12219 -0.02629
Ca6 0.00460 0.00072 -0.00571
Cu1 0.00069 0.00123 0.00346
Ta1 -0.00783 -0.02588 0.00986
Ta2 0.02625 0.03351 -0.00701
Ta3 -0.01657 -0.00405 -0.02106
Ta4 -0.00311 0.00894 0.00267
Ta5 -0.00285 0.00666 -0.00845
Ta6 -0.02344 -0.01341 0.03370
Tl1 -0.00053 -0.00098 0.00168
Tl2 0.00215 -0.00014 0.01324

Ca5 moved by 0.00001 -0.01500 0.00000
O1 0.00314 0.00731 -0.00194
O2 -0.00356 -0.00638 0.00023
O3 -0.00212 0.00380 -0.00232
O4 0.00322 0.00405 0.00135
O5 -0.01075 -0.02751 -0.00016
O6 -0.00379 0.01331 -0.00193
O7 -0.00247 -0.01230 0.00533
O8 -0.00002 0.00120 -0.00130
O9 -0.01060 0.00528 -0.01946
O10 0.00937 -0.03330 -0.00337
O11 0.00080 -0.00264 -0.00362
O12 0.00178 -0.00157 0.00698
O13 0.00501 0.00744 0.00783
O14 -0.00046 -0.01116 0.00318
O15 -0.00297 0.00302 0.00379
O16 -0.00271 -0.00277 0.00786
O17 -0.00226 -0.00304 -0.00500
O18 0.00612 -0.00347 0.00000
O19 -0.00282 -0.01368 0.00056
O20 0.00270 0.00229 -0.00682
O21 -0.00368 -0.01674 -0.00141
O22 -0.00055 0.00215 -0.00201
O23 -0.00170 0.00237 -0.00282
O24 0.00097 0.00270 -0.00149
Na1 -0.00441 0.00059 -0.00500
K1 -0.00685 -0.01079 0.00084
K2 -0.00060 -0.00004 0.00876
Ca1 0.00975 -0.01794 0.00057
Ca2 0.00048 0.00097 0.00304
Ca3 0.00012 -0.00477 -0.00041
Ca4 0.00911 -0.01136 0.00155
Ca5 -0.00007 0.12661 0.02504
Ca6 -0.00456 0.00146 0.00602
Cu1 -0.00023 0.00062 0.00240
Ta1 0.00366 0.02688 -0.00537
Ta2 -0.02476 -0.03392 0.00864
Ta3 0.01809 0.00908 0.01969
Ta4 -0.00420 -0.00516 -0.00516
Ta5 -0.00284 -0.00747 0.00401
Ta6 0.02681 0.01059 -0.03346
Tl1 0.00061 -0.00007 -0.00287
Tl2 -0.00279 -0.00564 -0.01174

Ca5 moved by -0.00013 -0.00740 0.01305
O1 0.00114 0.00339 0.00015
O2 0.00070 -0.00429 0.00604
O3 -0.00276 0.00667 -0.00181
O4 0.00186 0.00176 -0.00119
O5 -0.00312 -0.00426 0.01303
O6 -0.00219 0.00517 0.00026
O7 -0.00748 -0.01128 0.02849
O8 0.00031 -0.00009 -0.00241
O9 -0.01082 0.01121 -0.01355
O10 0.00263 -0.01620 0.00506
O11 -0.00052 -0.00001 -0.00745
O12 -0.00184 -0.00244 -0.00643
O13 0.00273 0.00353 0.00463
O14 0.00334 -0.00839 0.01723
O15 0.00096 -0.00554 -0.00051
O16 0.00204 -0.00104 -0.00222
O17 -0.00294 -0.00363 -0.00734
O18 0.00188 0.00026 0.00416
O19 -0.00950 -0.00795 0.01741
O20 0.00140 0.00257 -0.00294
O21 0.00597 -0.00917 0.00627
O22 0.00008 0.00265 -0.00113
O23 -0.00228 0.00522 -0.00559
O24 0.00061 0.00287 -0.00419
Na1 0.00194 0.00405 0.00293
K1 -0.00320 -0.00557 -0.00247
K2 -0.00043 -0.00695 0.01415
Ca1 0.00427 -0.00890 -0.00669
Ca2 -0.00011 -0.00356 0.00574
Ca3 0.00018 -0.00071 0.00221
Ca4 0.00420 -0.00606 -0.00133
Ca5 0.01469 0.04048 -0.07482
Ca6 -0.00787 -0.00409 0.01026
Cu1 0.00068 -0.00014 0.00423
Ta1 0.00204 0.01958 -0.05120
Ta2 -0.00962 -0.01613 -0.00015
Ta3 0.02509 -0.00444 0.02837
Ta4 -0.00258 -0.00562 0.00182
Ta5 -0.00369 -0.00191 0.00396
Ta6 -0.00725 0.02217 0.01412
Tl1 -0.00043 0.00244 0.00123
Tl2 -0.00009 0.00435 0.00165

Ca5 moved by 0.00013 0.00740 -0.01305
O1 -0.00190 -0.00215 0.00096
O2 -0.00066 0.00315 -0.00566
O3 0.00133 -0.00399 0.00093
O4 0.00102 0.00108 0.00143
O5 0.00100 0.00403 -0.01142
O6 -0.00005 -0.00353 0.00034
O7 0.01062 0.01071 -0.02809
O8 0.00092 -0.00233 -0.00437
O9 0.00990 -0.01187 0.01197
O10 -0.00364 0.01352 -0.00602
O11 -0.00122 0.00198 0.00945
O12 -0.00060 0.00232 0.00354
O13 0.00015 -0.00177 -0.00419
O14 -0.00141 0.00808 -0.02126
O15 -0.00104 0.00065 0.00127
O16 -0.00131 -0.00197 0.00695
O17 0.00349 0.00179 0.00684
O18 -0.00043 0.00255 -0.00428
O19 0.01450 0.00790 -0.01993
O20 -0.00131 -0.00309 0.00262
O21 -0.00620 0.00921 -0.00569
O22 0.00290 -0.00345 0.00317
O23 0.00356 -0.00745 0.00722
O24 0.00194 -0.00018 0.00387
Na1 -0.00371 -0.00406 -0.00356
K1 0.00298 0.00436 0.00364
K2 -0.00076 0.00805 -0.01379
Ca1 -0.00443 0.00693 0.00723
Ca2 0.00045 0.00411 -0.00664
Ca3 -0.00035 -0.00129 -0.00530
Ca4 -0.00344 0.00616 0.00361
Ca5 -0.01571 -0.03757 0.07555
Ca6 0.00808 0.00643 -0.01011
Cu1 -0.00022 0.00201 0.00164
Ta1 -0.00610 -0.01865 0.05578
Ta2 0.01160 0.01611 0.00162
Ta3 -0.02400 0.00981 -0.03007
Ta4 -0.00470 0.00957 -0.00420
Ta5 -0.00198 0.00106 -0.00852
Ta6 0.01072 -0.02449 -0.01416
Tl1 0.00052 -0.00354 -0.00243
Tl2 -0.00051 -0.01019 0.00004

Ca6 moved by 0.01500 0.00000 -0.00001
O1 -0.00187 -0.00005 0.00280
O2 -0.00053 -0.00005 -0.00031
O3 -0.00631 -0.00166 0.00250
O4 0.00542 0.00320 -0.00001
O5 -0.00237 -0.00011 0.00364
O6 -0.00195 0.00218 -0.00035
O7 0.00756 -0.00426 0.00706
O8 0.00240 -0.00253 -0.00448
O9 -0.01006 -0.00101 -0.00096
O10 -0.00067 -0.00191 -0.00026
O11 0.01294 0.00930 0.01152
O12 -0.00131 0.00001 -0.00149
O13 -0.00089 -0.00218 -0.00081
O14 -0.00849 -0.00375 0.00074
O15 -0.00276 -0.00073 0.00102
O16 -0.00162 -0.00312 0.00545
O17 0.00331 -0.00192 0.00018
O18 0.00021 0.00093 0.00000
O19 0.00274 -0.00003 -0.00132
O20 -0.00314 -0.00064 0.00019
O21 -0.00059 0.00026 0.00063
O22 0.00695 -0.00144 0.00291
O23 -0.01092 0.00497 -0.00015
O24 0.01007 0.00561 -0.00096
Na1 -0.00129 0.00003 -0.00064
K1 -0.00552 -0.00141 -0.00052
K2 -0.00012 -0.00323 0.00589
Ca1 0.00717 -0.00275 -0.00052
Ca2 0.00342 0.00409 -0.00676
Ca3 0.00003 0.00332 0.00713
Ca4 -0.00039 0.00020 0.00145
Ca5 -0.00023 0.00574 -0.00639
Ca6 -0.13295 -0.02047 -0.00828
Cu1 -0.00092 0.00072 0.00341
Ta1 0.00136 -0.00221 0.00562
Ta2 0.00357 0.00053 0.00162
Ta3 0.11987 0.00063 0.00254
Ta4 0.00720 0.02664 -0.01024
Ta5 -0.00312 -0.00689 -0.01989
Ta6 0.00482 -0.00180 -0.00207
Tl1 -0.00167 -0.00492 0.00005
Tl2 0.00064 0.00071 0.00008

Ca6 moved by -0.01500 0.00000 0.00001
O1 0.00114 0.00128 -0.00170
O2 0.00061 -0.00104 0.00069
O3 0.00592 0.00484 -0.00294
O4 -0.00253 -0.00038 0.00024
O5 0.00037 -0.00002 -0.00203
O6 -0.00030 -0.00053 0.00095
O7 -0.00541 0.00368 -0.00632
O8 -0.00115 0.00014 -0.00227
O9 0.00777 0.00053 -0.00012
O10 -0.00021 -0.00012 -0.00047
O11 -0.01714 -0.00825 -0.01046
O12 -0.00119 -0.00007 -0.00142
O13 0.00382 0.00398 0.00133
O14 0.01106 0.00335 -0.00440
O15 0.00272 -0.00421 -0.00029
O16 0.00242 0.00015 -0.00079
O17 -0.00145 -0.00052 -0.00137
O18 0.00129 0.00186 -0.00012
O19 0.00165 0.00019 -0.00162
O20 0.00322 0.00009 -0.00052
O21 0.00098 -0.00009 -0.00063
O22 -0.00388 0.00055 -0.00093
O23 0.01226 -0.00735 0.00183
O24 -0.00739 -0.00281 0.00080
Na1 -0.00049 -0.00009 0.00004
K1 0.00532 0.00015 0.00152
K2 -0.00100 0.00446 -0.00577
Ca1 -0.00735 0.00084 0.00102
Ca2 -0.00316 -0.00350 0.00584
Ca3 -0.00015 -0.00530 -0.01023
Ca4 0.00116 -0.00010 0.00088
Ca5 -0.00076 -0.00342 0.00675
Ca6 0.13520 0.02339 0.00953
Cu1 0.00142 0.00111 0.00245
Ta1 -0.00573 0.00307 -0.00104
Ta2 -0.00167 -0.00058 -0.00009
Ta3 -0.11894 0.00463 -0.00388
Ta4 -0.01484 -0.02255 0.00768
Ta5 -0.00267 0.00613 0.01525
Ta6 -0.00139 -0.00079 0.00228
Tl1 0.00172 0.00386 -0.00123
Tl2 -0.00124 -0.00659 0.00155

Ca6 moved by -0.00001 0.01500 0.00000
O1 -0.00011 -0.00021 -0.00321
O2 0.00176 0.00368 0.00220
O3 -0.00868 0.01308 -0.00193
O4 0.00274 0.00026 -0.00323
O5 -0.00144 0.00097 0.00083
O6 -0.00055 -0.00091 -0.00161
O7 0.00840 0.01811 -0.01270
O8 0.00202 -0.01275 -0.00718
O9 0.00081 0.01590 0.00451
O10 -0.00130 -0.00340 0.00027
O11 0.00187 0.02015 0.01125
O12 0.00047 -0.00217 0.00003
O13 -0.00303 -0.00606 -0.00728
O14 0.00626 0.00407 -0.00320
O15 0.00094 -0.00482 0.00002
O16 -0.00237 -0.00998 0.00741
O17 -0.00268 0.00904 0.00200
O18 0.00296 -0.00377 0.00076
O19 0.00054 -0.00259 0.00663
O20 0.00089 0.00154 -0.00245
O21 0.00232 -0.00005 0.00463
O22 0.00115 0.00446 -0.00136
O23 -0.00429 0.00529 0.00200
O24 0.00089 0.03135 -0.02093
Na1 -0.00079 0.00130 -0.00125
K1 -0.00023 -0.00051 0.01068
K2 -0.00471 0.00099 -0.00674
Ca1 0.00053 -0.00106 0.00515
Ca2 0.00501 -0.00148 -0.01086
Ca3 0.00311 0.00044 0.00536
Ca4 0.00088 0.00296 0.00293
Ca5 0.00517 0.00085 -0.00605
Ca6 -0.02253 -0.12752 0.03372
Cu1 -0.00360 0.00631 0.00269
Ta1 -0.01903 0.00353 -0.01902
Ta2 -0.00081 0.00549 0.00485
Ta3 0.00513 -0.03644 -0.01573
Ta4 0.03117 0.04397 0.00889
Ta5 -0.00785 0.00004 0.01190
Ta6 0.00130 0.00121 -0.00541
Tl1 -0.00253 0.01649 0.00064
Tl2 0.00019 0.00225 0.00079

Ca6 moved by 0.00001 -0.01500 0.00000
O1 -0.00062 0.00147 0.00423
O2 -0.00170 -0.00479 -0.00179
O3 0.00733 -0.00997 0.00108
O4 0.00007 0.00250 0.00354
O5 -0.00057 -0.00112 0.00086
O6 -0.00170 0.00260 0.00217
O7 -0.00596 -0.01958 0.01507
O8 -0.00087 0.01027 0.00036
O9 -0.00212 -0.01647 -0.00585
O10 0.00045 0.00137 -0.00103
O11 -0.00427 -0.01828 -0.00954
O12 -0.00293 0.00208 -0.00289
O13 0.00587 0.00782 0.00768
O14 -0.00378 -0.00467 -0.00023
O15 -0.00098 -0.00019 0.00072
O16 0.00310 0.00705 -0.00271
O17 0.00352 -0.01107 -0.00286
O18 -0.00151 0.00657 -0.00092
O19 0.00382 0.00274 -0.00954
O20 -0.00082 -0.00207 0.00202
O21 -0.00194 0.00022 -0.00459
O22 0.00191 -0.00533 0.00328
O23 0.00542 -0.00734 -0.00041
O24 0.00250 -0.02568 0.01894
Na1 -0.00100 -0.00135 0.00062
K1 -0.00002 -0.00077 -0.00955
K2 0.00350 0.00016 0.00686
Ca1 -0.00065 -0.00093 -0.00475
Ca2 -0.00464 0.00193 0.00995
Ca3 -0.00330 -0.00232 -0.00837
Ca4 -0.00012 -0.00286 -0.00052
Ca5 -0.00625 0.00159 0.00634
Ca6 0.02117 0.12716 -0.03291
Cu1 0.00403 -0.00438 0.00316
Ta1 0.01501 -0.00259 0.02357
Ta2 0.00273 -0.00559 -0.00319
Ta3 -0.00327 0.04162 0.01425
Ta4 -0.03766 -0.03965 -0.01119
Ta5 0.00221 -0.00061 -0.01631
Ta6 0.00216 -0.00374 0.00549
Tl1 0.00268 -0.01778 -0.00189
Tl2 -0.00082 -0.00805 0.00084

Ca6 moved by -0.00013 -0.00740 0.01305
O1 0.00130 -0.00117 -0.00322
O2 -0.00386 -0.00532 -0.00586
O3 0.00399 -0.00764 0.01401
O4 0.00060 -0.00310 0.00090
O5 0.00144 -0.00125 -0.00331
O6 -0.00124 -0.00007 -0.00113
O7 -0.00810 -0.02726 0.03434
O8 -0.00085 0.00417 0.00168
O9 0.00527 -0.00453 0.01400
O10 0.00081 0.00283 -0.00116
O11 0.00211 0.00002 0.01536
O12 -0.00370 0.00207 -0.00410
O13 0.00444 0.00459 0.00596
O14 -0.00501 -0.00166 0.00322
O15 0.00200 -0.00706 -0.00104
O16 0.00293 0.00476 -0.00121
O17 0.00188 -0.00401 0.00887
O18 -0.00239 0.01107 -0.00139
O19 0.00491 0.00559 -0.01339
O20 0.00061 -0.00090 -0.00313
O21 -0.00337 0.00128 -0.00726
O22 0.00776 -0.00810 -0.01099
O23 0.00437 -0.00499 0.00616
O24 0.00636 -0.01731 0.02757
Na1 -0.00107 -0.00048 0.00182
K1 -0.00037 0.00817 0.00749
K2 0.00668 -0.00521 0.00978
Ca1 -0.00038 0.00257 0.00130
Ca2 -0.00891 -0.00655 0.01408
Ca3 0.00351 0.00404 0.00134
Ca4 0.00036 -0.00238 0.00379
Ca5 -0.01028 -0.00380 0.01055
Ca6 0.00360 0.09310 -0.11599
Cu1 0.00313 -0.00320 0.00193
Ta1 0.02535 -0.01203 0.03641
Ta2 0.00221 -0.00598 0.00320
Ta3 -0.00577 0.00914 -0.03147
Ta4 -0.03027 -0.01979 -0.02700
Ta5 -0.01387 0.01497 0.00366
Ta6 0.00269 0.00000 0.01159
Tl1 0.00158 -0.00898 -0.00667
Tl2 -0.00044 -0.00561 -0.00070

Ca6 moved by 0.00013 0.00740 -0.01305
O1 -0.00205 0.00245 0.00428
O2 0.00385 0.00412 0.00618
O3 -0.00553 0.01043 -0.01493
O4 0.00229 0.00589 -0.00069
O5 -0.00342 0.00107 0.00494
O6 -0.00101 0.00177 0.00171
O7 0.01071 0.02367 -0.02976
O8 0.00206 -0.00657 -0.00848
O9 -0.00648 0.00389 -0.01524
O10 -0.00164 -0.00481 0.00044
O11 -0.00404 0.00191 -0.01335
O12 0.00120 -0.00215 0.00116
O13 -0.00155 -0.00278 -0.00547
O14 0.00736 0.00101 -0.00653
O15 -0.00204 0.00205 0.00173
O16 -0.00214 -0.00768 0.00581
O17 -0.00133 0.00203 -0.00958
O18 0.00381 -0.00814 0.00127
O19 -0.00056 -0.00541 0.01039
O20 -0.00054 0.00040 0.00271
O21 0.00372 -0.00116 0.00723
O22 -0.00482 0.00745 0.01312
O23 -0.00319 0.00289 -0.00461
O24 -0.00307 0.02302 -0.02922
Na1 -0.00072 0.00044 -0.00240
K1 0.00012 -0.00927 -0.00642
K2 -0.00802 0.00648 -0.00972
Ca1 0.00025 -0.00452 -0.00094
Ca2 0.00945 0.00716 -0.01508
Ca3 -0.00370 -0.00598 -0.00425
Ca4 0.00039 0.00243 -0.00149
Ca5 0.00900 0.00612 -0.01012
Ca6 -0.00470 -0.09091 0.11325
Cu1 -0.00266 0.00507 0.00396
Ta1 -0.02887 0.01276 -0.03144
Ta2 -0.00026 0.00579 -0.00164
Ta3 0.00762 -0.00390 0.02982
Ta4 0.02308 0.02355 0.02486
Ta5 0.00830 -0.01582 -0.00789
Ta6 0.00078 -0.00249 -0.01130
Tl1 -0.00149 0.00791 0.00535
Tl2 -0.00017 -0.00019 0.00230

Cu1 moved by 0.01500 0.00000 -0.00001
O1 -0.00189 0.00084 -0.00097
O2 -0.00059 -0.00051 -0.00137
O3 -0.00431 0.00393 -0.00165
O4 0.00186 0.00210 0.00039
O5 -0.00169 0.00146 -0.00385
O6 -0.00025 0.00081 0.00020
O7 0.00074 0.00045 -0.00003
O8 0.08847 -0.01259 0.09015
O9 -0.00021 -0.00082 -0.00114
O10 -0.00039 -0.00186 0.00126
O11 -0.00101 0.00157 0.00145
O12 0.06136 -0.01535 0.07724
O13 -0.00286 0.00007 -0.00116
O14 0.00138 -0.00022 -0.00257
O15 -0.00176 0.00020 -0.00056
O16 -0.00369 -0.00603 0.00553
O17 0.00018 0.00076 -0.00046
O18 0.00003 0.00061 0.00008
O19 0.00249 -0.00047 -0.00091
O20 -0.00039 -0.00019 -0.00002
O21 -0.00149 -0.00143 -0.00111
O22 0.00106 0.00065 0.00052
O23 -0.00389 -0.00066 0.00256
O24 -0.00436 -0.00225 -0.00263
Na1 -0.00203 0.00186 -0.00435
K1 -0.00091 -0.00181 0.00197
K2 -0.00232 0.00284 0.00114
Ca1 0.00114 -0.00126 0.00115
Ca2 0.00241 -0.00002 -0.00273
Ca3 -0.00057 -0.00230 -0.00121
Ca4 -0.00120 0.00250 0.00477
Ca5 -0.00095 0.00165 0.00092
Ca6 -0.00115 -0.00267 0.00128
Cu1 -0.20067 0.04212 -0.16726
Ta1 -0.00103 0.00093 0.00308
Ta2 0.00244 0.00073 -0.00095
Ta3 0.00272 0.00213 -0.00151
Ta4 0.04383 -0.00275 -0.00378
Ta5 -0.00096 -0.00306 -0.00071
Ta6 0.02054 -0.00456 0.01474
Tl1 0.00225 0.00577 -0.00261
Tl2 0.00762 -0.01319 -0.00487

Cu1 moved by -0.01500 0.00000 0.00001
O1 0.00117 0.00041 0.00206
O2 0.00058 -0.00062 0.00166
O3 0.00284 -0.00130 0.00081
O4 0.00099 0.00068 -0.00013
O5 -0.00028 -0.00159 0.00549
O6 -0.00201 0.00086 0.00038
O7 0.00147 -0.00108 0.00080
O8 -0.08281 0.00945 -0.09039
O9 -0.00080 0.00018 -0.00034
O10 -0.00048 -0.00018 -0.00203
O11 -0.00079 0.00039 0.00045
O12 -0.06511 0.01649 -0.08486
O13 0.00598 0.00179 0.00168
O14 0.00113 -0.00033 -0.00092
O15 0.00173 -0.00514 0.00134
O16 0.00460 0.00313 -0.00099
O17 0.00037 -0.00263 -0.00009
O18 0.00144 0.00220 -0.00022
O19 0.00189 0.00064 -0.00208
O20 0.00046 -0.00036 -0.00036
O21 0.00185 0.00158 0.00108
O22 0.00196 -0.00151 0.00151
O23 0.00520 -0.00158 -0.00094
O24 0.00706 0.00461 0.00210
Na1 0.00022 -0.00191 0.00370
K1 0.00068 0.00062 -0.00087
K2 0.00114 -0.00162 -0.00099
Ca1 -0.00130 -0.00071 -0.00071
Ca2 -0.00207 0.00056 0.00187
Ca3 0.00040 0.00036 -0.00182
Ca4 0.00199 -0.00243 -0.00245
Ca5 -0.00014 0.00074 -0.00062
Ca6 0.00119 0.00497 -0.00102
Cu1 0.19736 -0.04090 0.17150
Ta1 -0.00297 0.00000 0.00159
Ta2 -0.00054 -0.00082 0.00259
Ta3 -0.00114 0.00319 0.00008
Ta4 -0.05091 0.00645 0.00158
Ta5 -0.00473 0.00232 -0.00381
Ta6 -0.01712 0.00202 -0.01464
Tl1 -0.00208 -0.00673 0.00141
Tl2 -0.00845 0.00782 0.00657

Cu1 moved by -0.00001 0.01500 0.00000
O1 -0.00028 0.00024 0.00037
O2 0.00138 0.00056 0.00225
O3 0.00016 0.00250 0.00180
O4 0.00081 0.00013 0.00029
O5 -0.00139 -0.00113 0.00367
O6 -0.00093 0.00101 0.00057
O7 0.00125 -0.00114 0.00151
O8 -0.02198 0.02017 -0.02157
O9 -0.00231 -0.00275 0.00056
O10 0.00037 -0.00045 -0.00190
O11 -0.00059 -0.00114 0.00017
O12 -0.00925 0.02016 -0.02104
O13 0.00475 0.00328 0.00341
O14 0.00075 -0.00118 0.00021
O15 0.00222 -0.00756 0.00115
O16 0.00419 0.00240 -0.00033
O17 0.00016 -0.00185 -0.00237
O18 0.00066 0.00155 0.00020
O19 0.00219 0.00087 -0.00229
O20 0.00001 -0.00119 -0.00079
O21 0.00168 0.00369 0.00197
O22 0.00208 -0.00212 0.00033
O23 0.00085 -0.00192 0.00094
O24 0.01426 0.00921 0.00441
Na1 0.00144 -0.00087 -0.00386
K1 -0.00059 -0.00041 -0.00074
K2 0.00136 0.00264 0.00526
Ca1 0.00023 -0.00096 -0.00188
Ca2 -0.00174 0.00027 0.00353
Ca3 0.00029 0.00068 -0.00147
Ca4 0.00125 0.00017 0.00360
Ca5 -0.00029 0.00150 -0.00089
Ca6 -0.00017 0.00649 -0.00159
Cu1 0.04203 -0.06479 0.04498
Ta1 -0.00288 -0.00045 -0.00027
Ta2 -0.00022 -0.00107 0.00052
Ta3 0.00211 0.00785 -0.00134
Ta4 -0.02260 -0.01605 -0.01424
Ta5 -0.00470 0.00433 -0.00062
Ta6 -0.00932 -0.00147 -0.01082
Tl1 0.00694 0.00634 -0.00106
Tl2 -0.01420 0.01245 0.00733

Cu1 moved by 0.00001 -0.01500 0.00000
O1 -0.00045 0.00100 0.00078
O2 -0.00142 -0.00171 -0.00202
O3 -0.00163 0.00014 -0.00267
O4 0.00206 0.00268 -0.00002
O5 -0.00060 0.00102 -0.00210
O6 -0.00134 0.00066 0.00005
O7 0.00096 0.00049 -0.00080
O8 0.02332 -0.02196 0.01454
O9 0.00131 0.00209 -0.00207
O10 -0.00124 -0.00155 0.00114
O11 -0.00119 0.00306 0.00175
O12 0.00669 -0.02045 0.01787
O13 -0.00171 -0.00142 -0.00290
O14 0.00178 0.00061 -0.00374
O15 -0.00224 0.00263 -0.00035
O16 -0.00351 -0.00536 0.00503
O17 0.00035 -0.00006 0.00189
O18 0.00079 0.00130 -0.00034
O19 0.00220 -0.00071 -0.00072
O20 0.00004 0.00064 0.00046
O21 -0.00132 -0.00354 -0.00200
O22 0.00095 0.00127 0.00172
O23 0.00043 -0.00038 0.00068
O24 -0.01164 -0.00694 -0.00499
Na1 -0.00326 0.00076 0.00326
K1 0.00036 -0.00076 0.00184
K2 -0.00257 -0.00145 -0.00521
Ca1 -0.00037 -0.00097 0.00233
Ca2 0.00209 0.00028 -0.00442
Ca3 -0.00046 -0.00261 -0.00161
Ca4 -0.00046 -0.00016 -0.00135
Ca5 -0.00079 0.00089 0.00123
Ca6 0.00021 -0.00421 0.00187
Cu1 -0.04118 0.06599 -0.03870
Ta1 -0.00111 0.00136 0.00504
Ta2 0.00214 0.00089 0.00098
Ta3 -0.00054 -0.00248 -0.00010
Ta4 0.01495 0.02035 0.01221
Ta5 -0.00099 -0.00509 -0.00401
Ta6 0.01293 -0.00119 0.01116
Tl1 -0.00663 -0.00728 -0.00015
Tl2 0.01308 -0.01788 -0.00556

Cu1 moved by -0.00013 -0.00740 0.01305
O1 -0.00075 0.00117 -0.00129
O2 -0.00340 -0.00126 -0.00434
O3 -0.00170 0.00257 -0.00069
O4 0.00217 0.00268 0.00079
O5 -0.00095 0.00153 -0.00384
O6 -0.00010 0.00060 -0.00177
O7 0.00059 0.00010 -0.00139
O8 0.07563 -0.01784 0.10284
O9 0.00149 0.00285 -0.00107
O10 -0.00155 -0.00262 0.00132
O11 -0.00147 0.00220 0.00199
O12 0.06277 -0.03061 0.11347
O13 -0.00223 -0.00143 -0.00254
O14 0.00214 0.00057 -0.00399
O15 -0.00252 0.00274 -0.00022
O16 -0.00481 -0.00471 0.00826
O17 0.00042 -0.00012 0.00102
O18 0.00102 -0.00107 -0.00121
O19 0.00347 -0.00103 -0.00319
O20 0.00022 -0.00024 -0.00120
O21 -0.00181 -0.00294 -0.00285
O22 0.00114 0.00017 0.00029
O23 -0.00142 0.00096 0.00337
O24 0.00136 -0.00233 0.00428
Na1 -0.00719 -0.00336 0.00995
K1 0.00026 -0.00246 0.00306
K2 -0.00059 0.00443 0.00044
Ca1 -0.00031 -0.00265 0.00298
Ca2 0.00051 0.00168 -0.00174
Ca3 -0.00048 -0.00283 -0.00089
Ca4 0.00041 0.00313 0.00590
Ca5 -0.00067 0.00150 0.00223
Ca6 0.00054 -0.00164 -0.00017
Cu1 -0.16529 0.06801 -0.23338
Ta1 -0.00195 0.00290 0.00763
Ta2 0.00124 0.00417 0.00559
Ta3 -0.00066 -0.00178 -0.00201
Ta4 0.01830 -0.00357 -0.01734
Ta5 -0.00110 -0.00429 -0.00150
Ta6 0.02229 -0.00531 0.01897
Tl1 -0.00144 -0.00005 -0.00252
Tl2 0.00640 -0.00986 -0.00526

Cu1 moved by 0.00013 0.00740 -0.01305
O1 0.00001 0.00008 0.00239
O2 0.00339 0.00013 0.00461
O3 0.00026 0.00007 -0.00013
O4 0.00070 0.00013 -0.00055
O5 -0.00099 -0.00165 0.00546
O6 -0.00215 0.00106 0.00237
O7 0.00163 -0.00074 0.00213
O8 -0.06878 0.01583 -0.10567
O9 -0.00249 -0.00350 -0.00040
O10 0.00067 0.00062 -0.00205
O11 -0.00033 -0.00027 -0.00008
O12 -0.07247 0.03227 -0.12518
O13 0.00526 0.00329 0.00305
O14 0.00037 -0.00114 0.00048
O15 0.00248 -0.00765 0.00100
O16 0.00557 0.00180 -0.00358
O17 0.00011 -0.00181 -0.00151
O18 0.00044 0.00390 0.00106
O19 0.00091 0.00120 0.00018
O20 -0.00016 -0.00032 0.00083
O21 0.00218 0.00308 0.00282
O22 0.00188 -0.00103 0.00175
O23 0.00271 -0.00322 -0.00173
O24 0.00142 0.00490 -0.00470
Na1 0.00561 0.00338 -0.01093
K1 -0.00049 0.00125 -0.00193
K2 -0.00059 -0.00323 -0.00028
Ca1 0.00016 0.00069 -0.00255
Ca2 -0.00018 -0.00113 0.00091
Ca3 0.00032 0.00090 -0.00216
Ca4 0.00036 -0.00304 -0.00356
Ca5 -0.00041 0.00088 -0.00192
Ca6 -0.00050 0.00398 0.00040
Cu1 0.16728 -0.06842 0.24463
Ta1 -0.00204 -0.00199 -0.00290
Ta2 0.00069 -0.00427 -0.00403
Ta3 0.00224 0.00717 0.00056
Ta4 -0.02596 0.00743 0.01488
Ta5 -0.00460 0.00354 -0.00309
Ta6 -0.01900 0.00271 -0.01885
Tl1 0.00154 -0.00102 0.00130
Tl2 -0.00706 0.00412 0.00697

Ta1 moved by 0.01500 0.00000 -0.00001
O1 0.00131 -0.00071 0.00046
O2 0.05039 0.02091 0.01706
O3 0.01051 -0.00364 0.00133
O4 0.00209 0.00293 -0.00176
O5 -0.01825 -0.00370 0.00625
O6 -0.00186 -0.00136 0.00052
O7 0.15004 -0.03142 0.09726
O8 0.00152 -0.00221 -0.00445
O9 -0.02161 -0.00775 -0.00308
O10 -0.01585 -0.00456 -0.00175
O11 -0.01474 0.00490 0.00741
O12 -0.00968 0.00153 -0.00568
O13 0.00180 0.00151 0.00037
O14 0.02351 -0.01144 0.01005
O15 0.00506 -0.01295 0.00126
O16 0.00938 -0.00434 -0.00513
O17 0.00916 -0.00033 0.00752
O18 0.04388 -0.02182 0.00176
O19 0.13155 0.02575 -0.08151
O20 0.00123 0.00118 -0.00129
O21 0.00997 -0.02297 -0.02603
O22 0.00531 -0.01028 0.00509
O23 0.00754 -0.01135 0.00562
O24 0.00595 0.00660 0.00647
Na1 0.00151 -0.01193 -0.01170
K1 0.00250 -0.01245 0.00029
K2 0.01102 0.00208 -0.00463
Ca1 0.00163 0.01252 0.00195
Ca2 -0.03196 0.00456 -0.00720
Ca3 0.00271 0.00005 -0.00342
Ca4 0.00014 0.01980 0.00581
Ca5 0.11827 -0.00447 0.00271
Ca6 0.00358 -0.01587 0.02162
Cu1 0.00121 0.00004 0.00249
Ta1 -0.50555 -0.01189 -0.02402
Ta2 0.01038 -0.01084 0.00037
Ta3 0.01512 0.05143 -0.05604
Ta4 -0.01415 0.00098 -0.00331
Ta5 -0.01333 0.00519 -0.00496
Ta6 0.00993 0.05697 0.03421
Tl1 -0.00443 0.00925 0.00987
Tl2 0.00319 -0.00993 -0.00182

Ta1 moved by -0.01500 0.00000 0.00001
O1 -0.00202 0.00193 0.00066
O2 -0.05121 -0.02250 -0.01695
O3 -0.01191 0.00622 -0.00216
O4 0.00077 -0.00008 0.00200
O5 0.01638 0.00339 -0.00474
O6 -0.00042 0.00303 0.00005
O7 -0.15725 0.03368 -0.10693
O8 -0.00030 -0.00022 -0.00234
O9 0.02060 0.00696 0.00173
O10 0.01513 0.00281 0.00103
O11 0.01290 -0.00291 -0.00545
O12 0.00716 -0.00158 0.00273
O13 0.00113 0.00022 0.00007
O14 -0.01872 0.01172 -0.01627
O15 -0.00499 0.00789 -0.00051
O16 -0.00851 0.00131 0.00973
O17 -0.00857 -0.00152 -0.00801
O18 -0.04326 0.02479 -0.00188
O19 -0.13565 -0.02881 0.08707
O20 -0.00111 -0.00171 0.00095
O21 -0.00811 0.02261 0.02712
O22 -0.00230 0.00940 -0.00302
O23 -0.00627 0.00911 -0.00398
O24 -0.00335 -0.00385 -0.00675
Na1 -0.00324 0.01197 0.01121
K1 -0.00267 0.01133 0.00083
K2 -0.01215 -0.00090 0.00482
Ca1 -0.00192 -0.01433 -0.00147
Ca2 0.03213 -0.00394 0.00608
Ca3 -0.00284 -0.00198 0.00039
Ca4 0.00075 -0.01979 -0.00346
Ca5 -0.11952 0.00691 -0.00258
Ca6 -0.00353 0.01814 -0.02144
Cu1 -0.00073 0.00182 0.00338
Ta1 0.51795 0.01185 0.03305
Ta2 -0.00896 0.01083 0.00116
Ta3 -0.01350 -0.04572 0.05385
Ta4 0.00681 0.00292 0.00094
Ta5 0.00755 -0.00596 0.00035
Ta6 -0.00701 -0.05886 -0.03374
Tl1 0.00451 -0.01024 -0.01094
Tl2 -0.00379 0.00405 0.00340

Ta1 moved by -0.00001 0.01500 0.00000
O1 -0.00283 -0.02193 0.00652
O2 -0.01505 0.13424 0.02123
O3 -0.00291 -0.01172 0.01378
O4 0.00027 -0.00820 -0.00594
O5 -0.01177 0.00256 -0.00501
O6 0.01206 -0.02338 0.00382
O7 -0.03437 0.05354 -0.03243
O8 0.00193 -0.00731 -0.01067
O9 -0.00021 -0.00188 0.00484
O10 0.01219 0.00112 -0.00580
O11 -0.00427 0.00461 0.00858
O12 -0.01667 0.00648 -0.01821
O13 -0.00071 -0.01818 -0.01945
O14 0.00279 0.01800 0.00441
O15 -0.00136 -0.01668 -0.00669
O16 0.00177 0.00425 -0.01033
O17 0.00334 0.00071 0.01040
O18 0.01296 0.05655 0.00608
O19 0.03707 0.04746 -0.03288
O20 0.00241 -0.01320 0.01612
O21 0.00119 0.04984 0.00729
O22 0.00370 -0.01144 0.01104
O23 0.00263 -0.00715 0.00926
O24 0.00137 -0.00009 0.00566
Na1 -0.01020 -0.00323 0.01128
K1 -0.01177 0.01683 -0.00216
K2 0.00113 0.00003 -0.00501
Ca1 0.01970 0.03452 -0.00841
Ca2 -0.00409 0.00573 -0.04494
Ca3 -0.00008 0.00484 -0.00615
Ca4 0.01910 0.02516 0.00326
Ca5 0.00282 -0.02516 0.00710
Ca6 -0.00265 0.00409 -0.01230
Cu1 0.00069 0.00002 0.00523
Ta1 -0.01532 -0.41304 0.02204
Ta2 -0.07262 0.09184 -0.00888
Ta3 0.00664 0.01165 -0.03266
Ta4 -0.00190 0.01899 0.00485
Ta5 -0.00541 0.02814 -0.01674
Ta6 0.06857 -0.03089 0.07685
Tl1 0.00243 -0.00241 0.01382
Tl2 -0.00259 -0.00534 0.01119

Ta1 moved by 0.00001 -0.01500 0.00000
O1 0.00206 0.02325 -0.00553
O2 0.01696 -0.12214 -0.01351
O3 0.00139 0.01435 -0.01438
O4 0.00261 0.01104 0.00613
O5 0.00972 -0.00259 0.00662
O6 -0.01433 0.02503 -0.00328
O7 0.03661 -0.05487 0.03349
O8 -0.00068 0.00491 0.00401
O9 -0.00083 0.00138 -0.00638
O10 -0.01329 -0.00323 0.00513
O11 0.00249 -0.00266 -0.00677
O12 0.01418 -0.00660 0.01528
O13 0.00359 0.02002 0.02005
O14 -0.00081 -0.01882 -0.00707
O15 0.00133 0.01183 0.00742
O16 -0.00099 -0.00731 0.01509
O17 -0.00285 -0.00261 -0.01110
O18 -0.00954 -0.06648 -0.00752
O19 -0.03160 -0.04646 0.02951
O20 -0.00242 0.01280 -0.01661
O21 -0.00195 -0.04982 -0.00833
O22 -0.00067 0.01064 -0.00913
O23 -0.00143 0.00495 -0.00762
O24 0.00127 0.00284 -0.00596
Na1 0.00831 0.00314 -0.01173
K1 0.01128 -0.01781 0.00321
K2 -0.00226 0.00122 0.00516
Ca1 -0.01952 -0.03621 0.00880
Ca2 0.00432 -0.00505 0.04463
Ca3 -0.00008 -0.00681 0.00320
Ca4 -0.01874 -0.02540 -0.00095
Ca5 -0.00365 0.02759 -0.00700
Ca6 0.00264 -0.00204 0.01280
Cu1 -0.00024 0.00183 0.00062
Ta1 0.00782 0.41400 -0.02451
Ta2 0.07545 -0.09293 0.01045
Ta3 -0.00500 -0.00666 0.03162
Ta4 -0.00544 -0.01505 -0.00748
Ta5 -0.00027 -0.02905 0.01251
Ta6 -0.06507 0.02867 -0.07630
Tl1 -0.00237 0.00149 -0.01497
Tl2 0.00200 -0.00039 -0.00959

Ta1 moved by -0.00013 -0.00740 0.01305
O1 0.00138 0.00861 -0.00088
O2 0.01079 -0.01634 0.05284
O3 -0.00013 0.02771 -0.01152
O4 0.00207 0.00446 -0.00452
O5 -0.00233 -0.01202 0.01241
O6 -0.00600 0.00945 0.00107
O7 0.11152 -0.05731 0.14247
O8 0.00027 0.00044 0.00030
O9 0.00270 0.01472 -0.00309
O10 -0.00309 -0.00170 0.01126
O11 0.00489 -0.00329 -0.01505
O12 -0.00419 -0.00511 -0.01281
O13 0.00247 0.01091 0.01080
O14 -0.00766 -0.00131 0.01492
O15 0.00452 -0.01157 -0.00065
O16 0.00540 -0.00333 -0.01660
O17 -0.00511 -0.00503 -0.02686
O18 0.00034 -0.04114 0.03285
O19 -0.09015 -0.04509 0.12114
O20 -0.00175 0.01167 -0.00616
O21 -0.01680 -0.04449 -0.00461
O22 -0.00091 0.01553 -0.00769
O23 -0.00643 0.01855 -0.01921
O24 0.00150 0.00620 -0.01773
Na1 -0.00348 0.01422 0.00772
K1 0.00463 -0.01081 -0.00579
K2 -0.00489 -0.00555 0.01046
Ca1 -0.00595 -0.01817 -0.01242
Ca2 0.01112 -0.04463 0.06907
Ca3 0.00044 -0.00118 0.00703
Ca4 -0.00670 -0.01759 -0.00968
Ca5 -0.00567 0.02085 -0.05304
Ca6 0.00411 -0.01870 0.02946
Cu1 0.00063 -0.00090 0.00576
Ta1 -0.00977 0.22612 -0.44214
Ta2 0.02982 -0.04133 -0.00620
Ta3 -0.01157 -0.05056 0.07398
Ta4 -0.00220 -0.02244 0.01682
Ta5 -0.00229 -0.00981 0.01993
Ta6 -0.00034 0.07024 0.02143
Tl1 0.00025 0.01820 0.01204
Tl2 -0.00144 0.01150 0.00290

Ta1 moved by 0.00013 0.00740 -0.01305
O1 -0.00215 -0.00729 0.00199
O2 -0.01094 0.01508 -0.05308
O3 -0.00144 -0.02536 0.01084
O4 0.00081 -0.00158 0.00482
O5 0.00037 0.01189 -0.01076
O6 0.00376 -0.00778 -0.00051
O7 -0.11906 0.05804 -0.14826
O8 0.00099 -0.00290 -0.00711
O9 -0.00371 -0.01536 0.00160
O10 0.00219 -0.00034 -0.01196
O11 -0.00666 0.00531 0.01694
O12 0.00181 0.00499 0.01004
O13 0.00039 -0.00925 -0.01041
O14 0.01402 0.00154 -0.02212
O15 -0.00454 0.00674 0.00148
O16 -0.00470 0.00021 0.02143
O17 0.00562 0.00322 0.02641
O18 0.00124 0.04236 -0.03375
O19 0.08575 0.04306 -0.11790
O20 0.00177 -0.01209 0.00584
O21 0.01825 0.04414 0.00607
O22 0.00393 -0.01625 0.00974
O23 0.00765 -0.02079 0.02081
O24 0.00108 -0.00358 0.01734
Na1 0.00168 -0.01414 -0.00836
K1 -0.00489 0.00965 0.00701
K2 0.00369 0.00676 -0.01029
Ca1 0.00581 0.01621 0.01310
Ca2 -0.01071 0.04419 -0.06851
Ca3 -0.00061 -0.00082 -0.01007
Ca4 0.00743 0.01769 0.01194
Ca5 0.00450 -0.01852 0.05346
Ca6 -0.00426 0.02107 -0.02943
Cu1 -0.00019 0.00281 0.00010
Ta1 0.01989 -0.22240 0.44979
Ta2 -0.02788 0.04122 0.00766
Ta3 0.01346 0.05585 -0.07575
Ta4 -0.00503 0.02668 -0.01923
Ta5 -0.00336 0.00880 -0.02456
Ta6 0.00336 -0.07243 -0.02190
Tl1 -0.00018 -0.01932 -0.01320
Tl2 0.00085 -0.01729 -0.00124

Ta2 moved by 0.01500 0.00000 -0.00001
O1 0.01010 -0.00847 0.03321
O2 0.00696 0.00763 0.00725
O3 0.00045 -0.00063 -0.00042
O4 -0.00898 -0.00173 0.00087
O5 0.00360 0.00519 -0.00525
O6 0.11637 -0.07237 0.01039
O7 -0.01218 0.00307 -0.00699
O8 -0.01033 -0.00064 -0.00134
O9 0.00250 0.00433 0.00353
O10 0.14312 0.09742 -0.01989
O11 0.00129 -0.00330 -0.00354
O12 -0.00034 0.00156 0.00047
O13 0.04153 0.01710 0.02046
O14 0.01184 0.00552 -0.00794
O15 0.01173 -0.00734 0.00692
O16 0.00181 -0.00002 0.00077
O17 0.00507 0.00498 0.00797
O18 0.02790 0.01344 0.00155
O19 -0.01601 0.00432 0.00579
O20 0.05260 0.00408 -0.02629
O21 0.01204 0.00467 0.00373
O22 -0.01931 0.00453 0.00180
O23 0.00173 -0.00145 0.00159
O24 0.00021 0.00270 0.00076
Na1 0.00057 -0.00012 -0.00072
K1 0.01172 -0.00472 0.00077
K2 0.00151 0.00520 0.00855
Ca1 -0.03274 -0.00779 -0.00210
Ca2 0.00181 -0.00506 -0.01674
Ca3 0.00519 -0.00754 0.03415
Ca4 0.11983 0.00399 0.00343
Ca5 0.00383 0.02673 0.00243
Ca6 0.00262 -0.00063 0.00058
Cu1 0.00169 -0.00025 0.00262
Ta1 0.00768 -0.07321 -0.00643
Ta2 -0.48892 -0.02417 0.01580
Ta3 -0.00914 0.00071 -0.00205
Ta4 0.00500 0.00831 0.01202
Ta5 0.00388 -0.00038 -0.07206
Ta6 -0.01056 -0.00372 0.00014
Tl1 0.00208 0.00041 0.00543
Tl2 -0.00973 -0.00238 -0.02123

Ta2 moved by -0.01500 0.00000 0.00001
O1 -0.01268 0.00819 -0.03189
O2 -0.00694 -0.00873 -0.00688
O3 -0.00197 0.00329 -0.00040
O4 0.01189 0.00458 -0.00066
O5 -0.00560 -0.00533 0.00691
O6 -0.11099 0.06613 -0.00810
O7 0.01444 -0.00372 0.00780
O8 0.01142 -0.00171 -0.00521
O9 -0.00350 -0.00499 -0.00499
O10 -0.13527 -0.08991 0.01631
O11 -0.00307 0.00529 0.00549
O12 -0.00216 -0.00163 -0.00342
O13 -0.03775 -0.01522 -0.01997
O14 -0.00941 -0.00606 0.00452
O15 -0.01189 0.00244 -0.00628
O16 -0.00108 -0.00295 0.00381
O17 -0.00465 -0.00694 -0.00860
O18 -0.02934 -0.00732 -0.00223
O19 0.02039 -0.00432 -0.00882
O20 -0.05161 -0.00453 0.02514
O21 -0.01173 -0.00459 -0.00382
O22 0.02222 -0.00532 -0.00001
O23 -0.00052 -0.00081 0.00005
O24 0.00238 0.00002 -0.00108
Na1 -0.00236 0.00007 0.00014
K1 -0.01201 0.00345 0.00031
K2 -0.00276 -0.00395 -0.00834
Ca1 0.03275 0.00612 0.00247
Ca2 -0.00131 0.00565 0.01607
Ca3 -0.00549 0.00548 -0.03697
Ca4 -0.11892 -0.00377 -0.00131
Ca5 -0.00495 -0.02429 -0.00219
Ca6 -0.00262 0.00291 -0.00030
Cu1 -0.00129 0.00210 0.00329
Ta1 -0.01165 0.07483 0.01098
Ta2 0.47699 0.01937 -0.01300
Ta3 0.01083 0.00466 0.00055
Ta4 -0.01182 -0.00425 -0.01420
Ta5 -0.00910 -0.00036 0.06828
Ta6 0.01406 0.00114 0.00015
Tl1 -0.00199 -0.00151 -0.00667
Tl2 0.00905 -0.00352 0.02305

Ta2 moved by -0.00001 0.01500 0.00000
O1 -0.01440 0.02067 0.03629
O2 -0.00644 -0.02751 -0.00707
O3 -0.00296 -0.00810 -0.00857
O4 0.00076 -0.00489 0.01157
O5 -0.00240 -0.01899 0.00485
O6 -0.06658 0.10564 -0.01036
O7 0.00642 -0.01101 0.01210
O8 -0.00585 0.00582 -0.00910
O9 -0.00144 -0.01194 -0.00617
O10 0.10791 0.14056 -0.02077
O11 -0.00222 0.00193 0.00531
O12 -0.00240 0.00057 -0.00182
O13 0.00801 0.05857 0.02741
O14 -0.00460 -0.02003 0.01651
O15 0.00415 -0.01977 0.01132
O16 0.00092 0.00157 -0.00823
O17 0.00510 0.00436 0.01147
O18 -0.01887 0.02826 -0.00489
O19 0.00581 -0.01129 -0.01247
O20 0.00907 0.05401 -0.01801
O21 -0.00125 -0.02456 -0.01709
O22 0.00044 0.01762 0.00671
O23 0.00347 -0.00537 -0.00489
O24 -0.00503 0.00019 -0.00718
Na1 -0.00111 0.00383 0.00066
K1 -0.00347 0.00978 0.00283
K2 0.00310 0.00017 0.01052
Ca1 0.00867 0.08226 0.01063
Ca2 -0.00728 -0.00221 0.02397
Ca3 -0.00361 -0.00105 -0.03726
Ca4 -0.00321 -0.05401 0.01132
Ca5 0.00370 0.03499 0.00073
Ca6 0.00057 0.00667 -0.00351
Cu1 0.00100 -0.00005 0.00726
Ta1 -0.01297 0.09298 0.00706
Ta2 -0.02603 -0.48811 0.03696
Ta3 0.00164 0.02027 -0.00875
Ta4 0.02303 0.01779 0.04107
Ta5 -0.00347 -0.01596 -0.07460
Ta6 0.00466 0.03052 0.00872
Tl1 -0.00068 -0.00312 -0.01415
Tl2 -0.00214 -0.01107 -0.03039

Ta2 moved by 0.00001 -0.01500 0.00000
O1 0.01222 -0.02111 -0.03483
O2 0.00651 0.02642 0.00741
O3 0.00154 0.01082 0.00786
O4 0.00205 0.00758 -0.01131
O5 0.00041 0.01889 -0.00334
O6 0.07178 -0.10956 0.01224
O7 -0.00419 0.01044 -0.01128
O8 0.00706 -0.00827 0.00234
O9 0.00044 0.01134 0.00482
O10 -0.09983 -0.13677 0.01778
O11 0.00041 0.00005 -0.00329
O12 -0.00015 -0.00061 -0.00117
O13 -0.00536 -0.05683 -0.02916
O14 0.00712 0.01947 -0.01990
O15 -0.00413 0.01460 -0.01064
O16 -0.00014 -0.00454 0.01273
O17 -0.00461 -0.00628 -0.01188
O18 0.01602 -0.02166 0.00389
O19 -0.00143 0.01147 0.00949
O20 -0.00877 -0.05390 0.01717
O21 0.00170 0.02439 0.01686
O22 0.00259 -0.01845 -0.00469
O23 -0.00222 0.00314 0.00659
O24 0.00759 0.00258 0.00687
Na1 -0.00067 -0.00387 -0.00123
K1 0.00322 -0.01100 -0.00174
K2 -0.00427 0.00098 -0.01030
Ca1 -0.00883 -0.08605 -0.01045
Ca2 0.00760 0.00257 -0.02465
Ca3 0.00348 -0.00072 0.03438
Ca4 0.00402 0.05398 -0.00897
Ca5 -0.00462 -0.03241 -0.00051
Ca6 -0.00054 -0.00441 0.00373
Cu1 -0.00056 0.00191 -0.00135
Ta1 0.00871 -0.09183 -0.00259
Ta2 0.01697 0.48637 -0.03147
Ta3 -0.00004 -0.01498 0.00704
Ta4 -0.03021 -0.01378 -0.04346
Ta5 -0.00190 0.01581 0.07012
Ta6 -0.00124 -0.03288 -0.00816
Tl1 0.00075 0.00200 0.01296
Tl2 0.00153 0.00509 0.03207

Ta2 moved by -0.00013 -0.00740 0.01305
O1 0.01348 -0.00132 0.00984
O2 0.00396 0.01630 0.00585
O3 -0.00075 -0.00956 0.00350
O4 0.01468 0.02455 -0.01651
O5 0.00111 0.01399 -0.00196
O6 0.04795 -0.06694 0.04350
O7 -0.00032 0.00616 -0.00334
O8 -0.00982 -0.00447 0.00025
O9 -0.00061 0.00183 0.00060
O10 -0.07654 -0.09497 0.05190
O11 0.00117 0.00165 -0.01626
O12 -0.00485 0.00087 -0.01116
O13 -0.00986 -0.01930 0.03889
O14 0.00294 0.01213 -0.01160
O15 -0.00646 0.03089 -0.01188
O16 0.00197 0.00248 -0.01137
O17 -0.00171 -0.00553 -0.02761
O18 0.00846 -0.01100 0.02619
O19 0.00004 0.00459 0.00991
O20 0.00614 -0.00900 0.13160
O21 0.00204 0.00492 0.01165
O22 0.01060 -0.01168 -0.00360
O23 0.00339 -0.01481 -0.00974
O24 -0.00818 -0.01196 -0.01212
Na1 -0.00054 -0.00437 0.00096
K1 0.00220 -0.00701 -0.00471
K2 0.00507 0.01095 0.00179
Ca1 -0.00617 -0.03825 -0.02716
Ca2 -0.01599 0.03022 0.00403
Ca3 0.02298 -0.02408 0.03749
Ca4 -0.00039 0.03511 -0.02831
Ca5 -0.00273 -0.02253 -0.00490
Ca6 0.00046 0.00195 0.00635
Cu1 -0.00171 0.00122 0.00551
Ta1 0.00292 -0.05303 -0.01161
Ta2 0.02621 0.27015 -0.39971
Ta3 -0.00123 0.00826 0.02287
Ta4 0.03920 0.04992 0.04546
Ta5 -0.06397 -0.05792 0.08292
Ta6 -0.00094 -0.03042 0.01189
Tl1 0.00208 -0.00815 0.01556
Tl2 -0.00629 -0.02187 0.04502

Ta2 moved by 0.00013 0.00740 -0.01305
O1 -0.01454 0.00205 -0.00826
O2 -0.00391 -0.01734 -0.00544
O3 -0.00071 0.01211 -0.00435
O4 -0.01174 -0.02164 0.01669
O5 -0.00310 -0.01405 0.00362
O6 -0.04808 0.06686 -0.04287
O7 0.00252 -0.00677 0.00405
O8 0.01097 0.00209 -0.00705
O9 -0.00042 -0.00254 -0.00214
O10 0.08082 0.09650 -0.05259
O11 -0.00292 0.00022 0.01797
O12 0.00236 -0.00090 0.00825
O13 0.01174 0.01832 -0.04394
O14 -0.00039 -0.01261 0.00801
O15 0.00641 -0.03558 0.01258
O16 -0.00118 -0.00534 0.01589
O17 0.00226 0.00356 0.02687
O18 -0.00794 0.01459 -0.02595
O19 0.00433 -0.00433 -0.01282
O20 -0.00715 0.00967 -0.11937
O21 -0.00166 -0.00473 -0.01160
O22 -0.00746 0.01076 0.00569
O23 -0.00210 0.01244 0.01128
O24 0.01057 0.01454 0.01165
Na1 -0.00124 0.00427 -0.00156
K1 -0.00247 0.00580 0.00576
K2 -0.00620 -0.00965 -0.00167
Ca1 0.00610 0.03625 0.02722
Ca2 0.01614 -0.02939 -0.00483
Ca3 -0.02245 0.02164 -0.03990
Ca4 0.00101 -0.03492 0.03057
Ca5 0.00168 0.02477 0.00524
Ca6 -0.00043 0.00038 -0.00604
Cu1 0.00216 0.00063 0.00039
Ta1 -0.00690 0.05364 0.01639
Ta2 -0.02818 -0.27016 0.39240
Ta3 0.00281 -0.00273 -0.02403
Ta4 -0.04601 -0.04573 -0.04739
Ta5 0.05723 0.05653 -0.08655
Ta6 0.00435 0.02759 -0.01165
Tl1 -0.00203 0.00701 -0.01674
Tl2 0.00576 0.01616 -0.04380

Ta3 moved by 0.01500 0.00000 -0.00001
O1 0.00505 0.00222 -0.00930
O2 0.00056 -0.00071 0.00330
O3 0.01259 0.03323 -0.00740
O4 -0.01258 -0.00570 0.00024
O5 0.00428 0.00118 -0.01172
O6 0.00237 -0.00568 0.00228
O7 -0.01677 0.00374 -0.00393
O8 -0.00640 0.00182 -0.00126
O9 0.16263 0.06773 0.09497
O10 0.00071 0.00077 -0.00096
O11 0.15592 -0.06910 -0.08167
O12 -0.00061 0.00063 -0.00177
O13 0.00985 0.01141 0.00337
O14 0.04886 0.01539 -0.02275
O15 0.00988 -0.00902 -0.00226
O16 0.00542 0.00409 -0.00841
O17 0.00932 -0.01676 -0.02897
O18 0.00131 0.00126 0.00062
O19 0.00050 0.00160 -0.00307
O20 0.01097 0.00036 -0.00262
O21 0.00199 0.00068 -0.00106
O22 -0.01426 0.00441 -0.00460
O23 0.04927 -0.02886 0.01065
O24 -0.01419 -0.00061 -0.00671
Na1 0.00030 0.00031 0.00059
K1 0.01242 0.00283 0.00462
K2 0.00221 0.00818 -0.00997
Ca1 -0.03240 0.00427 0.00425
Ca2 0.00129 -0.00759 0.00971
Ca3 0.00392 -0.01298 -0.02814
Ca4 0.00308 -0.00010 0.00080
Ca5 -0.00103 -0.01614 0.01857
Ca6 0.11954 0.00540 -0.00399
Cu1 0.00214 0.00225 0.00205
Ta1 0.01257 0.00625 -0.00868
Ta2 -0.00899 0.00082 -0.00121
Ta3 -0.53737 0.03964 -0.01174
Ta4 -0.00136 -0.05935 0.03569
Ta5 0.00499 0.02149 0.06167
Ta6 -0.00882 -0.00220 0.00811
Tl1 0.00464 0.00675 -0.00420
Tl2 -0.00380 -0.01395 0.00489

Ta3 moved by -0.01500 0.00000 0.00001
O1 -0.00584 -0.00097 0.01044
O2 -0.00057 -0.00037 -0.00294
O3 -0.01574 -0.02965 0.00773
O4 0.01554 0.00860 0.00000
O5 -0.00628 -0.00130 0.01342
O6 -0.00462 0.00737 -0.00170
O7 0.01888 -0.00423 0.00448
O8 0.00760 -0.00423 -0.00548
O9 -0.15433 -0.06263 -0.08742
O10 -0.00157 -0.00284 0.00025
O11 -0.14792 0.06400 0.07553
O12 -0.00189 -0.00066 -0.00118
O13 -0.00704 -0.00970 -0.00286
O14 -0.04550 -0.01596 0.01947
O15 -0.01003 0.00418 0.00301
O16 -0.00478 -0.00706 0.01317
O17 -0.01028 0.01399 0.02728
O18 0.00010 0.00152 -0.00072
O19 0.00392 -0.00143 0.00006
O20 -0.01099 -0.00095 0.00239
O21 -0.00165 -0.00049 0.00108
O22 0.01735 -0.00527 0.00680
O23 -0.04724 0.02646 -0.00867
O24 0.01663 0.00312 0.00648
Na1 -0.00210 -0.00037 -0.00119
K1 -0.01274 -0.00401 -0.00347
K2 -0.00347 -0.00691 0.01005
Ca1 0.03248 -0.00638 -0.00399
Ca2 -0.00079 0.00826 -0.01064
Ca3 -0.00411 0.01098 0.02510
Ca4 -0.00235 0.00020 0.00149
Ca5 -0.00017 0.01849 -0.01817
Ca6 -0.11925 -0.00312 0.00420
Cu1 -0.00173 -0.00040 0.00384
Ta1 -0.01609 -0.00543 0.01328
Ta2 0.01098 -0.00087 0.00270
Ta3 0.52054 -0.03270 0.01020
Ta4 -0.00521 0.06369 -0.03870
Ta5 -0.01073 -0.02277 -0.06714
Ta6 0.01237 -0.00048 -0.00794
Tl1 -0.00460 -0.00797 0.00302
Tl2 0.00320 0.00830 -0.00329

Ta3 moved by -0.00001 0.01500 0.00000
O1 0.00311 -0.00261 -0.01413
O2 -0.00010 0.00924 0.00674
O3 0.00939 0.01345 -0.00145
O4 0.00058 -0.00388 -0.00259
O5 -0.00111 0.00348 -0.00307
O6 -0.00165 -0.00532 -0.00817
O7 -0.01030 0.00745 0.00120
O8 0.01785 -0.01945 -0.01356
O9 0.05901 0.07693 0.05466
O10 -0.00178 -0.00813 0.00260
O11 -0.06936 0.08442 0.05414
O12 -0.00053 -0.00807 0.00031
O13 -0.00743 -0.02450 -0.01915
O14 -0.00713 0.04572 0.00193
O15 0.00208 -0.01488 -0.00412
O16 -0.00225 -0.02171 0.01896
O17 -0.00047 0.01769 -0.01092
O18 0.00164 -0.01087 0.00283
O19 -0.00714 -0.00573 0.01420
O20 0.00127 0.00762 -0.00818
O21 0.00058 -0.00186 0.01425
O22 -0.00058 0.00723 -0.00818
O23 0.00911 0.11082 -0.06652
O24 0.02191 0.00021 0.01107
Na1 -0.00101 0.00170 -0.00155
K1 0.00191 -0.00055 0.00788
K2 0.00666 -0.00212 -0.01065
Ca1 -0.00417 0.00359 0.04409
Ca2 -0.01316 -0.00723 -0.02671
Ca3 -0.00213 0.00582 0.02064
Ca4 0.00111 0.00510 0.00677
Ca5 -0.01315 -0.00531 -0.01191
Ca6 -0.00223 -0.03795 -0.01451
Cu1 -0.00032 0.00609 0.00072
Ta1 0.04666 0.00967 -0.05328
Ta2 -0.00099 0.01763 0.01715
Ta3 0.03628 -0.43201 -0.04420
Ta4 -0.07452 0.11143 0.00978
Ta5 0.00077 0.01046 0.04715
Ta6 0.00224 0.01205 -0.01369
Tl1 0.00299 0.01634 -0.00169
Tl2 -0.00363 0.02803 0.00117

Ta3 moved by 0.00001 -0.01500 0.00000
O1 -0.00387 0.00385 0.01521
O2 0.00016 -0.01028 -0.00627
O3 -0.01129 -0.01016 0.00087
O4 0.00233 0.00667 0.00286
O5 -0.00093 -0.00361 0.00486
O6 -0.00061 0.00700 0.00871
O7 0.01260 -0.00813 -0.00043
O8 -0.01655 0.01699 0.00671
O9 -0.05822 -0.07718 -0.05464
O10 0.00091 0.00607 -0.00338
O11 0.07147 -0.08345 -0.05472
O12 -0.00190 0.00795 -0.00311
O13 0.01027 0.02618 0.01951
O14 0.00879 -0.04982 -0.00085
O15 -0.00213 0.00987 0.00488
O16 0.00300 0.01865 -0.01413
O17 0.00077 -0.01918 0.01006
O18 -0.00017 0.01356 -0.00297
O19 0.01145 0.00582 -0.01702
O20 -0.00123 -0.00814 0.00781
O21 -0.00019 0.00203 -0.01412
O22 0.00363 -0.00806 0.01013
O23 -0.00923 -0.10282 0.06084
O24 -0.01921 0.00260 -0.01135
Na1 -0.00078 -0.00175 0.00092
K1 -0.00224 -0.00069 -0.00678
K2 -0.00779 0.00328 0.01072
Ca1 0.00420 -0.00574 -0.04333
Ca2 0.01336 0.00776 0.02559
Ca3 0.00198 -0.00763 -0.02351
Ca4 -0.00036 -0.00498 -0.00437
Ca5 0.01208 0.00782 0.01218
Ca6 0.00190 0.04011 0.01480
Cu1 0.00074 -0.00423 0.00516
Ta1 -0.05042 -0.00869 0.05768
Ta2 0.00293 -0.01761 -0.01544
Ta3 -0.03659 0.42932 0.04654
Ta4 0.06628 -0.10629 -0.01228
Ta5 -0.00648 -0.01116 -0.05184
Ta6 0.00123 -0.01454 0.01355
Tl1 -0.00296 -0.01742 0.00049
Tl2 0.00307 -0.03395 0.00046

Ta3 moved by -0.00013 -0.00740 0.01305
O1 0.00193 -0.00257 -0.01001
O2 0.00056 -0.00902 -0.01969
O3 0.00408 -0.03656 0.03963
O4 -0.00181 -0.00692 -0.00059
O5 0.00296 -0.00336 -0.01565
O6 -0.00139 -0.00268 -0.00448
O7 0.01302 0.00255 0.00418
O8 -0.01464 0.00516 0.00880
O9 0.05349 0.01337 0.07622
O10 0.00257 0.01162 -0.00254
O11 -0.04362 0.00754 0.07080
O12 -0.00433 0.00831 -0.00798
O13 0.00492 0.00839 0.01318
O14 0.00746 -0.04583 0.04721
O15 0.00395 -0.01444 -0.00467
O16 -0.00066 0.01229 -0.00670
O17 -0.00490 -0.01970 0.00516
O18 -0.00118 0.02554 -0.00685
O19 0.01573 0.01215 -0.02441
O20 -0.00049 -0.00413 -0.01912
O21 -0.00167 0.00506 -0.02179
O22 0.00082 -0.00222 -0.00634
O23 -0.02416 -0.06265 0.09690
O24 -0.01477 0.00525 0.00442
Na1 -0.00091 0.00079 0.00354
K1 0.00261 0.00464 0.00370
K2 -0.01250 -0.00748 0.01586
Ca1 -0.00633 0.03420 0.02616
Ca2 0.01877 -0.01086 0.03467
Ca3 -0.00255 0.00894 0.00965
Ca4 0.00018 -0.00403 0.00207
Ca5 0.01942 -0.01321 0.02541
Ca6 0.00261 0.00726 -0.03066
Cu1 -0.00024 -0.00218 0.00245
Ta1 -0.07421 -0.03231 0.08871
Ta2 0.00092 -0.01569 0.01221
Ta3 -0.02115 0.17304 -0.38461
Ta4 0.07155 -0.05001 -0.07241
Ta5 0.00190 0.02279 0.03083
Ta6 0.00026 -0.00134 0.03609
Tl1 -0.00192 -0.00359 -0.00975
Tl2 0.00372 -0.01812 -0.00961

Ta3 moved by 0.00013 0.00740 -0.01305
O1 -0.00265 0.00382 0.01110
O2 -0.00044 0.00786 0.01991
O3 -0.00445 0.03828 -0.04088
O4 0.00471 0.00969 0.00078
O5 -0.00495 0.00314 0.01723
O6 -0.00090 0.00438 0.00506
O7 -0.01056 -0.00319 -0.00332
O8 0.01588 -0.00761 -0.01552
O9 -0.05417 -0.01308 -0.07782
O10 -0.00344 -0.01354 0.00185
O11 0.04218 -0.00611 -0.06823
O12 0.00180 -0.00840 0.00500
O13 -0.00204 -0.00658 -0.01257
O14 -0.00734 0.03710 -0.04125
O15 -0.00398 0.00939 0.00534
O16 0.00141 -0.01520 0.01126
O17 0.00580 0.01825 -0.00527
O18 0.00264 -0.02265 0.00674
O19 -0.01133 -0.01203 0.02143
O20 0.00057 0.00374 0.01893
O21 0.00205 -0.00496 0.02167
O22 0.00223 0.00143 0.00828
O23 0.02375 0.07263 -0.10253
O24 0.01742 -0.00252 -0.00486
Na1 -0.00088 -0.00082 -0.00411
K1 -0.00293 -0.00582 -0.00264
K2 0.01157 0.00880 -0.01594
Ca1 0.00634 -0.03571 -0.02564
Ca2 -0.01874 0.01152 -0.03584
Ca3 0.00240 -0.01080 -0.01237
Ca4 0.00057 0.00409 0.00025
Ca5 -0.02005 0.01544 -0.02476
Ca6 -0.00289 -0.00509 0.03083
Cu1 0.00066 0.00401 0.00344
Ta1 0.06945 0.03281 -0.08328
Ta2 0.00104 0.01545 -0.01084
Ta3 0.02492 -0.17249 0.37968
Ta4 -0.07893 0.05443 0.07004
Ta5 -0.00765 -0.02354 -0.03511
Ta6 0.00319 -0.00105 -0.03563
Tl1 0.00198 0.00255 0.00849
Tl2 -0.00428 0.01237 0.01111

Ta4 moved by 0.01500 0.00000 -0.00001
O1 0.01054 0.00303 -0.00590
O2 0.00097 -0.00018 -0.00049
O3 0.04626 -0.01470 0.00578
O4 0.00274 0.00399 -0.00364
O5 -0.00229 0.00107 -0.00165
O6 -0.01558 0.00524 -0.00669
O7 0.00271 -0.00141 0.00636
O8 0.08388 -0.02628 -0.05748
O9 -0.01633 -0.00009 -0.00923
O10 -0.01278 -0.00901 0.00169
O11 -0.01206 0.00611 0.00362
O12 -0.01456 0.00006 -0.00738
O13 0.01710 -0.01671 -0.01818
O14 0.00818 0.00630 -0.01166
O15 0.00085 -0.00162 -0.00065
O16 0.03099 0.00809 -0.01279
O17 0.01242 0.00890 -0.00004
O18 0.01068 -0.00778 -0.00182
O19 0.00504 0.00053 -0.00871
O20 0.00612 0.00232 -0.00954
O21 0.00098 -0.00089 0.00188
O22 0.00398 -0.00645 0.00015
O23 0.03623 0.02163 -0.02443
O24 0.11627 0.06628 0.06698
Na1 -0.00118 -0.00404 0.00394
K1 0.00342 0.00495 -0.00889
K2 0.01299 0.00308 0.00192
Ca1 -0.00049 -0.01276 0.01492
Ca2 -0.03141 0.00442 0.00519
Ca3 0.00300 -0.00252 -0.00143
Ca4 0.00383 -0.00884 -0.01973
Ca5 0.00217 0.00171 0.00169
Ca6 0.01105 0.03533 -0.01088
Cu1 0.04741 -0.01782 0.01813
Ta1 -0.01250 0.00219 0.00486
Ta2 0.00934 0.02658 0.06483
Ta3 0.00252 -0.06791 0.04599
Ta4 -0.37560 -0.00585 -0.02129
Ta5 -0.01340 -0.00217 0.00085
Ta6 0.01381 0.00497 -0.00695
Tl1 -0.00457 -0.01510 0.00710
Tl2 0.00728 0.00536 -0.00643

Ta4 moved by -0.01500 0.00000 0.00001
O1 -0.01131 -0.00179 0.00695
O2 -0.00088 -0.00095 0.00084
O3 -0.04875 0.01852 -0.00738
O4 0.00012 -0.00117 0.00387
O5 0.00025 -0.00124 0.00337
O6 0.01343 -0.00365 0.00726
O7 -0.00050 0.00078 -0.00557
O8 -0.08870 0.02841 0.05607
O9 0.01549 -0.00042 0.00780
O10 0.01199 0.00703 -0.00244
O11 0.01031 -0.00412 -0.00173
O12 0.01235 -0.00022 0.00465
O13 -0.01209 0.02023 0.02097
O14 -0.00561 -0.00683 0.00811
O15 -0.00084 -0.00333 0.00136
O16 -0.03140 -0.01133 0.01805
O17 -0.01186 -0.01082 -0.00048
O18 -0.00926 0.01069 0.00173
O19 -0.00069 -0.00037 0.00572
O20 -0.00605 -0.00287 0.00925
O21 -0.00054 0.00106 -0.00191
O22 -0.00098 0.00562 0.00188
O23 -0.03244 -0.02623 0.02423
O24 -0.12035 -0.06970 -0.07436
Na1 -0.00053 0.00401 -0.00457
K1 -0.00363 -0.00621 0.01013
K2 -0.01415 -0.00190 -0.00186
Ca1 0.00023 0.01077 -0.01438
Ca2 0.03174 -0.00375 -0.00596
Ca3 -0.00316 0.00057 -0.00161
Ca4 -0.00307 0.00906 0.02226
Ca5 -0.00323 0.00062 -0.00141
Ca6 -0.01098 -0.03349 0.01118
Cu1 -0.04735 0.01968 -0.01243
Ta1 0.00845 -0.00133 -0.00017
Ta2 -0.00753 -0.02663 -0.06341
Ta3 -0.00135 0.07288 -0.04728
Ta4 0.37935 0.01164 0.01956
Ta5 0.00771 0.00138 -0.00538
Ta6 -0.01100 -0.00756 0.00727
Tl1 0.00475 0.01398 -0.00836
Tl2 -0.00794 -0.01105 0.00813

Ta4 moved by -0.00001 0.01500 0.00000
O1 0.00349 0.00821 -0.01082
O2 0.00212 -0.00248 0.01797
O3 0.01216 0.08868 -0.04231
O4 -0.00091 -0.00796 0.00517
O5 -0.01214 -0.00567 0.02015
O6 -0.00550 0.01008 -0.01050
O7 0.00271 -0.01612 0.00691
O8 -0.02702 0.04286 0.02697
O9 0.01204 -0.00350 0.01444
O10 -0.00304 -0.00756 -0.00536
O11 0.01381 -0.02316 -0.01613
O12 -0.01155 0.00546 0.00436
O13 0.01427 0.02514 -0.00400
O14 -0.00268 -0.02223 0.01628
O15 0.00142 -0.01726 0.00410
O16 -0.00666 0.04928 -0.00758
O17 -0.00662 -0.02917 -0.02166
O18 0.00452 -0.01365 -0.00623
O19 0.00203 0.00198 -0.00397
O20 0.00387 -0.00438 -0.01910
O21 0.00030 0.01027 0.00865
O22 0.00278 -0.00940 -0.00873
O23 -0.01675 0.02524 0.01701
O24 0.04385 0.07103 0.03176
Na1 -0.00533 -0.00159 -0.00583
K1 0.00574 -0.00542 -0.00853
K2 0.00153 -0.00192 0.00851
Ca1 -0.01582 -0.01551 -0.03041
Ca2 -0.00455 -0.00172 0.04417
Ca3 0.00111 0.00628 0.00591
Ca4 -0.00115 0.00512 0.02043
Ca5 -0.00020 0.00822 -0.00455
Ca6 0.02425 0.04259 -0.00087
Cu1 -0.00426 -0.01737 -0.01373
Ta1 -0.00298 0.01739 -0.01610
Ta2 0.00725 0.01564 0.06467
Ta3 -0.06022 0.11081 0.00033
Ta4 -0.01239 -0.43122 -0.02749
Ta5 -0.00715 0.02323 0.01721
Ta6 0.04727 0.01402 -0.06987
Tl1 -0.00573 0.03696 -0.00186
Tl2 0.00613 0.01878 0.00060

Ta4 moved by 0.00001 -0.01500 0.00000
O1 -0.00425 -0.00700 0.01192
O2 -0.00210 0.00138 -0.01777
O3 -0.01348 -0.09459 0.04787
O4 0.00379 0.01080 -0.00491
O5 0.01028 0.00561 -0.01873
O6 0.00330 -0.00846 0.01117
O7 -0.00051 0.01563 -0.00627
O8 0.02612 -0.04455 -0.03264
O9 -0.01318 0.00287 -0.01597
O10 0.00218 0.00559 0.00463
O11 -0.01568 0.02523 0.01813
O12 0.00907 -0.00551 -0.00729
O13 -0.01007 -0.02303 0.00577
O14 0.00523 0.02188 -0.01999
O15 -0.00150 0.01249 -0.00339
O16 0.00829 -0.04829 0.00686
O17 0.00720 0.02747 0.02133
O18 -0.00310 0.01656 0.00609
O19 0.00238 -0.00181 0.00086
O20 -0.00378 0.00386 0.01881
O21 0.00006 -0.01019 -0.00880
O22 0.00023 0.00858 0.01081
O23 0.01988 -0.02878 -0.01666
O24 -0.04324 -0.06926 -0.03376
Na1 0.00355 0.00150 0.00525
K1 -0.00604 0.00428 0.00969
K2 -0.00267 0.00320 -0.00841
Ca1 0.01585 0.01365 0.03114
Ca2 0.00480 0.00252 -0.04534
Ca3 -0.00128 -0.00828 -0.00900
Ca4 0.00188 -0.00508 -0.01818
Ca5 -0.00088 -0.00588 0.00491
Ca6 -0.02493 -0.04101 0.00104
Cu1 0.00500 0.01902 0.01966
Ta1 -0.00104 -0.01664 0.02110
Ta2 -0.00536 -0.01591 -0.06325
Ta3 0.06282 -0.10691 -0.00178
Ta4 0.00474 0.44235 0.02487
Ta5 0.00150 -0.02419 -0.02189
Ta6 -0.04424 -0.01676 0.07054
Tl1 0.00576 -0.03778 0.00060
Tl2 -0.00663 -0.02455 0.00099

Ta4 moved by -0.00013 -0.00740 0.01305
O1 0.00008 -0.00365 -0.01683
O2 -0.00330 0.00573 -0.02270
O3 -0.01954 -0.05091 0.08018
O4 0.00340 0.01024 -0.00276
O5 0.01461 0.01074 -0.02291
O6 -0.00343 -0.00288 -0.00682
O7 0.00107 0.01158 -0.00437
O8 -0.01645 -0.00793 0.03697
O9 -0.00843 0.00574 0.00335
O10 -0.00549 -0.01095 0.00211
O11 -0.01288 0.01016 0.01540
O12 0.01812 0.00378 -0.00053
O13 0.01072 -0.01530 0.02597
O14 -0.00131 0.01342 -0.00865
O15 -0.00111 0.02053 -0.00667
O16 0.00696 -0.04580 0.06509
O17 0.00175 0.00578 0.01090
O18 0.00501 -0.00987 -0.00410
O19 0.00429 -0.00139 -0.01424
O20 0.00240 -0.00362 -0.01013
O21 0.00210 -0.00620 -0.02020
O22 0.00084 -0.00415 -0.00293
O23 0.00219 -0.03767 0.04240
O24 0.01774 -0.00463 0.05231
Na1 0.00644 -0.00527 0.00834
K1 -0.01109 -0.00574 0.01443
K2 0.00009 0.00542 0.00239
Ca1 0.02526 -0.01108 0.04359
Ca2 -0.00179 0.03582 0.03142
Ca3 -0.00066 -0.00509 -0.00037
Ca4 -0.00227 0.00879 0.00689
Ca5 -0.00107 0.00109 0.00738
Ca6 -0.02010 -0.01114 -0.02046
Cu1 -0.00008 -0.00145 -0.01150
Ta1 -0.00326 -0.00267 0.03244
Ta2 0.00920 0.02869 0.03589
Ta3 0.06352 -0.04108 -0.06716
Ta4 -0.01572 0.19459 -0.34995
Ta5 -0.00140 -0.01408 0.00901
Ta6 -0.06947 -0.04066 0.09537
Tl1 0.00619 -0.01978 -0.01437
Tl2 -0.00315 -0.00911 -0.01419

Ta4 moved by 0.00013 0.00740 -0.01305
O1 -0.00085 0.00477 0.01782
O2 0.00333 -0.00678 0.02311
O3 0.01844 0.04313 -0.07453
O4 -0.00052 -0.00746 0.00293
O5 -0.01660 -0.01080 0.02450
O6 0.00118 0.00449 0.00743
O7 0.00117 -0.01218 0.00521
O8 0.01792 0.00554 -0.04466
O9 0.00740 -0.00633 -0.00469
O10 0.00462 0.00896 -0.00276
O11 0.01108 -0.00810 -0.01355
O12 -0.02085 -0.00392 -0.00241
O13 -0.00741 0.01744 -0.02607
O14 0.00384 -0.01398 0.00524
O15 0.00104 -0.02547 0.00735
O16 -0.00404 0.05285 -0.07233
O17 -0.00119 -0.00767 -0.01148
O18 -0.00357 0.01276 0.00403
O19 0.00011 0.00160 0.01129
O20 -0.00232 0.00311 0.00973
O21 -0.00181 0.00634 0.02028
O22 0.00219 0.00331 0.00493
O23 -0.00219 0.03677 -0.04015
O24 -0.01414 0.00771 -0.05228
Na1 -0.00837 0.00527 -0.00904
K1 0.01063 0.00447 -0.01312
K2 -0.00121 -0.00420 -0.00222
Ca1 -0.02494 0.00893 -0.04260
Ca2 0.00200 -0.03584 -0.03256
Ca3 0.00050 0.00315 -0.00263
Ca4 0.00303 -0.00870 -0.00470
Ca5 0.00000 0.00124 -0.00713
Ca6 0.01996 0.01325 0.02051
Cu1 0.00087 0.00328 0.01760
Ta1 -0.00073 0.00342 -0.02795
Ta2 -0.00730 -0.02882 -0.03466
Ta3 -0.06178 0.04586 0.06560
Ta4 0.00501 -0.19120 0.35388
Ta5 -0.00432 0.01332 -0.01336
Ta6 0.07340 0.03850 -0.09576
Tl1 -0.00615 0.01870 0.01333
Tl2 0.00256 0.00324 0.01591

Ta5 moved by 0.01500 0.00000 -0.00001
O1 0.04785 0.00558 -0.02344
O2 0.00997 0.00441 0.00525
O3 0.00085 0.00241 0.00084
O4 0.16436 0.12182 -0.01600
O5 -0.01564 0.00389 0.00906
O6 -0.02230 0.00639 0.00055
O7 0.00224 0.00058 0.00297
O8 0.00255 -0.00580 -0.00697
O9 -0.00149 0.00023 0.00129
O10 -0.01042 -0.00455 0.00056
O11 -0.01520 0.00222 0.00420
O12 -0.01218 0.00480 -0.00860
O13 0.00708 0.00772 0.00912
O14 0.00227 -0.00043 -0.00184
O15 0.02647 0.01436 0.00225
O16 0.00867 0.00492 -0.00474
O17 0.04382 0.01522 0.02152
O18 0.01241 -0.00270 0.00649
O19 0.00517 0.00635 -0.00607
O20 0.00709 -0.01183 0.03528
O21 0.00594 0.00779 0.00611
O22 0.10907 -0.06038 0.01102
O23 0.00157 -0.00324 -0.00081
O24 0.00556 0.00923 0.00509
Na1 0.00040 0.01022 0.00108
K1 0.00246 0.00471 0.01073
K2 0.00941 -0.00348 0.00008
Ca1 0.00134 -0.00481 -0.01364
Ca2 -0.03079 -0.00533 -0.00030
Ca3 0.11703 0.00120 0.00259
Ca4 0.00526 -0.00499 0.03275
Ca5 0.00241 0.00118 -0.00083
Ca6 -0.00014 -0.00388 -0.01544
Cu1 0.00212 -0.00093 0.00391
Ta1 -0.01246 -0.00213 0.00132
Ta2 0.00723 -0.00080 -0.06968
Ta3 0.00839 0.00620 0.00685
Ta4 -0.01426 -0.00245 -0.00209
Ta5 -0.48810 -0.05335 0.01904
Ta6 0.01160 -0.07380 -0.01158
Tl1 -0.00934 0.00682 -0.02517
Tl2 0.00172 -0.00341 0.00724

Ta5 moved by -0.01500 0.00000 0.00001
O1 -0.04953 -0.00444 0.02534
O2 -0.00986 -0.00545 -0.00480
O3 -0.00227 0.00032 -0.00168
O4 -0.17167 -0.13029 0.01914
O5 0.01362 -0.00386 -0.00735
O6 0.02014 -0.00477 0.00027
O7 -0.00002 -0.00120 -0.00213
O8 -0.00132 0.00336 0.00016
O9 0.00044 -0.00090 -0.00280
O10 0.00950 0.00248 -0.00127
O11 0.01355 -0.00037 -0.00255
O12 0.00963 -0.00483 0.00563
O13 -0.00409 -0.00586 -0.00852
O14 0.00029 -0.00010 -0.00157
O15 -0.02415 -0.02203 -0.00114
O16 -0.00783 -0.00788 0.00934
O17 -0.04433 -0.01737 -0.02247
O18 -0.01083 0.00549 -0.00653
O19 -0.00080 -0.00616 0.00309
O20 -0.00551 0.01249 -0.03576
O21 -0.00555 -0.00763 -0.00612
O22 -0.11336 0.06705 -0.01065
O23 -0.00028 0.00105 0.00242
O24 -0.00296 -0.00644 -0.00539
Na1 -0.00218 -0.01035 -0.00166
K1 -0.00263 -0.00594 -0.00969
K2 -0.01055 0.00477 0.00008
Ca1 -0.00161 0.00282 0.01390
Ca2 0.03094 0.00561 -0.00049
Ca3 -0.11730 -0.00332 -0.00550
Ca4 -0.00438 0.00520 -0.03061
Ca5 -0.00347 0.00118 0.00109
Ca6 0.00031 0.00620 0.01575
Cu1 -0.00165 0.00278 0.00195
Ta1 0.00842 0.00300 0.00323
Ta2 -0.00575 0.00070 0.07045
Ta3 -0.00728 -0.00101 -0.00833
Ta4 0.00686 0.00623 -0.00030
Ta5 0.49841 0.05934 -0.02457
Ta6 -0.00812 0.07037 0.01183
Tl1 0.00947 -0.00781 0.02376
Tl2 -0.00233 -0.00242 -0.00557

Ta5 moved by -0.00001 0.01500 0.00000
O1 0.00897 0.05067 -0.01534
O2 -0.00262 -0.02294 -0.01670
O3 0.00067 -0.00290 -0.00603
O4 0.12431 0.16261 -0.01589
O5 0.00331 -0.01165 -0.01256
O6 -0.00256 0.01872 0.00566
O7 0.00049 0.00235 -0.00058
O8 0.00225 -0.00484 0.00000
O9 -0.00465 -0.00260 -0.00908
O10 -0.00222 -0.00831 0.01155
O11 -0.00340 0.01003 -0.00394
O12 0.00489 -0.01065 0.00681
O13 0.00679 0.00578 0.01137
O14 0.00118 0.00166 -0.01019
O15 -0.00692 0.01048 -0.00302
O16 -0.00463 -0.02182 0.01823
O17 0.00883 0.05642 0.03633
O18 0.00427 -0.01291 0.01224
O19 0.00004 -0.01498 0.00512
O20 -0.01663 0.01585 0.03961
O21 -0.00560 -0.02554 -0.00686
O22 -0.06720 0.11066 -0.01201
O23 0.00048 -0.01130 -0.00788
O24 0.00006 -0.01427 -0.01074
Na1 0.00188 0.01495 0.00082
K1 0.00478 -0.00089 0.01237
K2 -0.00408 0.01147 0.00303
Ca1 -0.00568 -0.00403 0.02025
Ca2 0.01037 0.07846 0.00540
Ca3 -0.00098 -0.05536 0.00835
Ca4 -0.00251 -0.00161 -0.03443
Ca5 -0.00156 0.00824 0.00241
Ca6 -0.00650 0.00143 0.01796
Cu1 -0.00246 0.00564 0.00108
Ta1 0.00361 0.02896 0.00775
Ta2 0.00077 -0.01621 -0.07401
Ta3 0.02291 0.01337 0.03226
Ta4 -0.00540 0.02566 -0.00342
Ta5 -0.05216 -0.48315 0.02218
Ta6 -0.01096 0.09304 0.01209
Tl1 -0.00145 0.00204 -0.03604
Tl2 -0.00069 -0.00254 -0.01414

Ta5 moved by 0.00001 -0.01500 0.00000
O1 -0.00999 -0.05006 0.01701
O2 0.00259 0.02207 0.01725
O3 -0.00215 0.00560 0.00512
O4 -0.13189 -0.16652 0.01834
O5 -0.00530 0.01151 0.01419
O6 0.00030 -0.01705 -0.00506
O7 0.00176 -0.00300 0.00142
O8 -0.00103 0.00244 -0.00685
O9 0.00365 0.00191 0.00760
O10 0.00141 0.00639 -0.01231
O11 0.00159 -0.00801 0.00584
O12 -0.00738 0.01053 -0.00975
O13 -0.00388 -0.00398 -0.01099
O14 0.00132 -0.00220 0.00688
O15 0.01069 -0.01925 0.00438
O16 0.00537 0.01885 -0.01364
O17 -0.00828 -0.05848 -0.03516
O18 -0.00287 0.01592 -0.01232
O19 0.00434 0.01509 -0.00799
O20 0.01779 -0.01496 -0.04024
O21 0.00593 0.02565 0.00688
O22 0.06285 -0.10574 0.01269
O23 0.00072 0.00911 0.00939
O24 0.00253 0.01696 0.01032
Na1 -0.00375 -0.01514 -0.00140
K1 -0.00505 -0.00023 -0.01134
K2 0.00288 -0.01022 -0.00287
Ca1 0.00554 0.00224 -0.01993
Ca2 -0.00995 -0.07626 -0.00614
Ca3 0.00074 0.05354 -0.01137
Ca4 0.00325 0.00154 0.03662
Ca5 0.00046 -0.00589 -0.00217
Ca6 0.00650 0.00078 -0.01768
Cu1 0.00293 -0.00377 0.00480
Ta1 -0.00755 -0.02825 -0.00339
Ta2 0.00086 0.01555 0.07550
Ta3 -0.02138 -0.00827 -0.03370
Ta4 -0.00185 -0.02177 0.00122
Ta5 0.05995 0.48553 -0.03006
Ta6 0.01468 -0.09593 -0.01171
Tl1 0.00153 -0.00301 0.03488
Tl2 0.00010 -0.00325 0.01577

Ta5 moved by -0.00013 -0.00740 0.01305
O1 0.00673 -0.00643 0.10848
O2 0.00340 0.00387 0.01151
O3 -0.00084 -0.00950 -0.01051
O4 -0.09202 -0.10884 0.05061
O5 -0.00434 0.00415 0.01320
O6 0.00825 -0.01030 -0.00313
O7 -0.00115 0.00075 -0.00993
O8 -0.00124 0.00288 -0.01888
O9 -0.00911 -0.00935 -0.01566
O10 0.01296 0.02224 -0.01619
O11 -0.00992 -0.00513 0.00540
O12 -0.00257 0.00506 -0.00281
O13 -0.00271 -0.00466 -0.02962
O14 0.00258 0.00460 -0.01586
O15 0.00045 -0.00576 0.02513
O16 0.00144 0.00970 -0.00554
O17 -0.00738 -0.01334 0.06050
O18 -0.00522 0.03170 -0.01262
O19 0.00423 0.01150 -0.00591
O20 0.01453 0.00023 0.00632
O21 0.00396 0.01641 0.00559
O22 0.04905 -0.06912 0.04912
O23 0.00039 -0.01236 0.00466
O24 -0.00004 0.00224 0.00553
Na1 -0.00216 -0.00934 -0.00355
K1 0.00643 0.00980 0.00271
K2 0.00162 -0.00611 -0.00545
Ca1 -0.01479 0.02584 0.00695
Ca2 -0.00532 -0.03673 -0.02345
Ca3 -0.00271 0.03344 -0.03096
Ca4 0.02188 -0.01910 0.03853
Ca5 0.00078 -0.00767 0.00220
Ca6 -0.01203 0.01329 0.00401
Cu1 0.00290 0.00012 0.00548
Ta1 -0.00693 -0.02625 0.01455
Ta2 -0.05955 -0.05485 0.08621
Ta3 0.04566 0.04023 0.04070
Ta4 0.00006 0.00715 0.02065
Ta5 0.05022 0.26120 -0.39446
Ta6 0.00670 -0.05409 -0.01944
Tl1 -0.00571 -0.02710 0.03981
Tl2 0.00150 -0.01041 0.01613

Ta5 moved by 0.00013 0.00740 -0.01305
O1 -0.00632 0.00662 -0.11919
O2 -0.00337 -0.00502 -0.01120
O3 -0.00064 0.01236 0.00976
O4 0.08968 0.10827 -0.05074
O5 0.00235 -0.00437 -0.01165
O6 -0.01063 0.01205 0.00365
O7 0.00338 -0.00144 0.01073
O8 0.00243 -0.00523 0.01231
O9 0.00821 0.00882 0.01437
O10 -0.01390 -0.02440 0.01553
O11 0.00814 0.00709 -0.00347
O12 0.00011 -0.00516 -0.00004
O13 0.00560 0.00654 0.03038
O14 -0.00010 -0.00522 0.01253
O15 0.00017 0.00009 -0.02464
O16 -0.00071 -0.01273 0.01030
O17 0.00866 0.01445 -0.05457
O18 0.00670 -0.02912 0.01255
O19 0.00013 -0.01143 0.00294
O20 -0.01430 -0.00043 -0.00710
O21 -0.00360 -0.01634 -0.00564
O22 -0.04826 0.07018 -0.04701
O23 0.00083 0.01032 -0.00304
O24 0.00264 0.00062 -0.00579
Na1 0.00036 0.00934 0.00292
K1 -0.00674 -0.01109 -0.00158
K2 -0.00280 0.00735 0.00565
Ca1 0.01486 -0.02808 -0.00660
Ca2 0.00561 0.03742 0.02294
Ca3 0.00267 -0.03551 0.02804
Ca4 -0.02175 0.01962 -0.03682
Ca5 -0.00188 0.01014 -0.00192
Ca6 0.01210 -0.01100 -0.00383
Cu1 -0.00242 0.00178 0.00037
Ta1 0.00299 0.02737 -0.00998
Ta2 0.06255 0.05541 -0.08563
Ta3 -0.04447 -0.03521 -0.04253
Ta4 -0.00732 -0.00355 -0.02335
Ta5 -0.05131 -0.26275 0.39708
Ta6 -0.00330 0.05186 0.01957
Tl1 0.00569 0.02578 -0.04076
Tl2 -0.00208 0.00463 -0.01454

Ta6 moved by 0.01500 0.00000 -0.00001
O1 0.00037 0.00336 -0.00110
O2 0.01904 -0.02858 -0.02744
O3 0.00402 -0.00648 0.00232
O4 -0.01214 -0.00101 -0.00005
O5 0.13920 0.03890 -0.09240
O6 0.00258 -0.00770 0.00326
O7 -0.00941 0.00016 -0.00460
O8 -0.01400 0.00539 0.00152
O9 0.00271 0.00071 0.00873
O10 0.00156 0.00343 -0.00341
O11 0.00004 -0.00036 -0.00024
O12 0.14351 -0.04312 0.09810
O13 0.00901 0.00446 0.00937
O14 0.01224 -0.00477 -0.01121
O15 0.04177 -0.02552 0.00199
O16 0.01759 -0.01781 0.03636
O17 0.00094 -0.00101 0.00042
O18 0.00646 -0.00975 0.00112
O19 -0.01719 -0.00524 0.00335
O20 0.00196 -0.00114 -0.00062
O21 0.05136 0.01960 0.01507
O22 0.00011 -0.00172 0.00105
O23 0.00954 -0.00793 0.00187
O24 -0.01385 -0.00528 -0.00054
Na1 0.05005 -0.00173 -0.00050
K1 0.01147 0.00022 -0.00269
K2 0.00274 -0.01330 0.00014
Ca1 -0.03034 0.00212 -0.00613
Ca2 0.00158 0.01532 0.00176
Ca3 -0.00025 0.01801 0.00312
Ca4 0.00369 0.00146 0.00139
Ca5 0.00634 -0.02403 -0.02451
Ca6 0.00311 0.00071 0.00100
Cu1 0.01900 -0.01016 0.02064
Ta1 0.00671 0.06687 0.03793
Ta2 -0.01130 0.00290 -0.00072
Ta3 -0.00977 0.00313 -0.00227
Ta4 0.00870 0.04754 -0.05690
Ta5 0.00726 -0.01323 -0.00366
Ta6 -0.46329 -0.00437 -0.01956
Tl1 0.00531 -0.00630 -0.00557
Tl2 -0.00841 0.00624 0.01361

Ta6 moved by -0.01500 0.00000 0.00001
O1 -0.00118 -0.00214 0.00217
O2 -0.02081 0.02805 0.02621
O3 -0.00550 0.00916 -0.00315
O4 0.01485 0.00358 0.00022
O5 -0.13368 -0.03590 0.08559
O6 -0.00481 0.00937 -0.00269
O7 0.01166 -0.00078 0.00542
O8 0.01538 -0.00787 -0.00829
O9 -0.00370 -0.00136 -0.01020
O10 -0.00241 -0.00550 0.00270
O11 -0.00183 0.00238 0.00217
O12 -0.13641 0.03973 -0.09105
O13 -0.00617 -0.00271 -0.00887
O14 -0.00984 0.00430 0.00781
O15 -0.04081 0.02025 -0.00129
O16 -0.01816 0.01433 -0.03017
O17 -0.00046 -0.00082 -0.00093
O18 -0.00511 0.01271 -0.00125
O19 0.02146 0.00556 -0.00619
O20 -0.00193 0.00061 0.00023
O21 -0.05001 -0.01853 -0.01463
O22 0.00295 0.00084 0.00099
O23 -0.00836 0.00579 -0.00026
O24 0.01649 0.00808 0.00014
Na1 -0.05191 0.00167 -0.00005
K1 -0.01176 -0.00136 0.00373
K2 -0.00399 0.01442 0.00002
Ca1 0.03033 -0.00408 0.00672
Ca2 -0.00109 -0.01497 -0.00266
Ca3 -0.00004 -0.01983 -0.00614
Ca4 -0.00296 -0.00139 0.00090
Ca5 -0.00755 0.02624 0.02454
Ca6 -0.00310 0.00156 -0.00075
Cu1 -0.01866 0.01205 -0.01457
Ta1 -0.01024 -0.06669 -0.03369
Ta2 0.01332 -0.00298 0.00229
Ta3 0.01142 0.00212 0.00077
Ta4 -0.01606 -0.04405 0.05526
Ta5 -0.01247 0.01241 -0.00084
Ta6 0.45059 0.00265 0.01743
Tl1 -0.00525 0.00525 0.00445
Tl2 0.00778 -0.01215 -0.01214

Ta6 moved by -0.00001 0.01500 0.00000
O1 0.00187 -0.01416 0.01730
O2 0.00493 0.05325 0.01214
O3 0.00104 -0.00468 0.00771
O4 0.01435 0.00068 -0.00655
O5 0.03161 0.05321 -0.02449
O6 0.00166 -0.01143 0.01035
O7 -0.01003 0.00595 -0.01431
O8 -0.00216 0.00162 0.00353
O9 -0.00036 0.00104 0.00395
O10 -0.00158 -0.01247 -0.00617
O11 0.00156 -0.00658 -0.00794
O12 -0.03813 0.05570 -0.03319
O13 0.00567 0.00334 0.01222
O14 0.00320 0.00653 -0.01511
O15 0.00691 0.06787 0.00870
O16 0.00379 0.01794 0.01118
O17 0.00005 -0.01711 -0.01942
O18 -0.00090 -0.01299 -0.00678
O19 -0.00492 0.00246 -0.00825
O20 -0.00214 -0.02351 0.00639
O21 -0.01578 0.11615 0.01486
O22 0.01398 -0.02522 0.00486
O23 -0.00002 -0.01321 0.01229
O24 -0.00016 -0.00183 0.00575
Na1 0.00033 -0.01256 0.00312
K1 0.00129 -0.00083 -0.00490
K2 -0.01337 0.01846 -0.00376
Ca1 -0.00424 0.00676 -0.04404
Ca2 0.02243 0.03727 -0.01035
Ca3 0.01997 0.02580 0.00093
Ca4 0.00010 0.00614 -0.00410
Ca5 -0.01927 -0.01078 0.01985
Ca6 -0.00050 0.00362 0.00297
Cu1 -0.00315 0.00091 -0.00181
Ta1 0.05588 -0.02944 0.06781
Ta2 -0.00146 0.03173 -0.01477
Ta3 -0.00003 0.01592 0.00671
Ta4 0.00256 0.01746 -0.03799
Ta5 -0.07532 0.09454 -0.01029
Ta6 -0.00001 -0.42935 0.01627
Tl1 -0.00270 -0.00793 0.01002
Tl2 0.00302 -0.01026 0.01528

Ta6 moved by 0.00001 -0.01500 0.00000
O1 -0.00252 0.01525 -0.01609
O2 -0.00393 -0.05424 -0.01080
O3 -0.00249 0.00739 -0.00856
O4 -0.01128 0.00215 0.00671
O5 -0.03460 -0.05400 0.02652
O6 -0.00392 0.01305 -0.00965
O7 0.01226 -0.00649 0.01511
O8 0.00347 -0.00409 -0.01022
O9 -0.00067 -0.00168 -0.00545
O10 0.00068 0.01038 0.00552
O11 -0.00335 0.00853 0.00974
O12 0.03580 -0.05510 0.03008
O13 -0.00275 -0.00156 -0.01158
O14 -0.00072 -0.00701 0.01161
O15 -0.00911 -0.05985 -0.00590
O16 -0.00279 -0.02051 -0.00712
O17 0.00049 0.01522 0.01882
O18 0.00235 0.01576 0.00669
O19 0.00934 -0.00238 0.00532
O20 0.00222 0.02291 -0.00666
O21 0.01510 -0.12868 -0.02188
O22 -0.01095 0.02441 -0.00280
O23 0.00131 0.01096 -0.01082
O24 0.00275 0.00444 -0.00607
Na1 -0.00219 0.01247 -0.00365
K1 -0.00158 -0.00038 0.00600
K2 0.01247 -0.01750 0.00399
Ca1 0.00419 -0.00876 0.04389
Ca2 -0.02246 -0.03712 0.00956
Ca3 -0.01973 -0.02738 -0.00393
Ca4 0.00064 -0.00602 0.00632
Ca5 0.01834 0.01321 -0.01983
Ca6 0.00052 -0.00133 -0.00269
Cu1 0.00345 0.00118 0.00764
Ta1 -0.06001 0.03012 -0.06358
Ta2 0.00341 -0.03167 0.01601
Ta3 0.00167 -0.01067 -0.00801
Ta4 -0.00992 -0.01329 0.03538
Ta5 0.06887 -0.09438 0.00582
Ta6 0.00647 0.42572 -0.01042
Tl1 0.00276 0.00672 -0.01121
Tl2 -0.00358 0.00421 -0.01381

Ta6 moved by -0.00013 -0.00740 0.01305
O1 -0.00176 0.01285 -0.00404
O2 -0.01201 -0.05127 -0.00531
O3 -0.00586 0.02227 -0.02200
O4 -0.00176 0.00137 0.01345
O5 -0.09010 -0.05038 0.10949
O6 -0.00397 0.01792 -0.00695
O7 -0.00178 -0.00619 -0.01485
O8 0.00259 -0.00087 -0.01825
O9 -0.00444 0.00020 -0.02096
O10 -0.00070 -0.00237 -0.00804
O11 -0.00098 0.00041 0.00311
O12 0.11138 -0.06123 0.12988
O13 -0.00599 -0.00345 -0.02880
O14 0.00680 -0.00453 -0.02302
O15 0.00111 -0.04233 0.03344
O16 -0.01078 0.00044 0.00619
O17 -0.00095 0.00513 0.00784
O18 0.00636 -0.01140 -0.00171
O19 -0.00046 -0.01559 0.01026
O20 0.00130 0.00709 -0.00076
O21 0.00793 -0.01416 0.05348
O22 -0.00260 0.00728 0.00251
O23 -0.00366 0.02671 -0.00999
O24 0.00636 0.02084 -0.00195
Na1 -0.00360 0.00851 -0.02423
K1 -0.00430 -0.00894 0.01021
K2 0.00598 -0.01199 -0.00671
Ca1 0.01058 -0.04676 0.06430
Ca2 -0.00702 -0.01757 -0.01527
Ca3 -0.00723 -0.01771 -0.01415
Ca4 0.00093 0.00013 0.01124
Ca5 -0.00569 0.03643 0.02116
Ca6 -0.00165 -0.00485 0.00746
Cu1 0.01457 -0.00843 0.01881
Ta1 -0.00090 0.08102 0.02955
Ta2 0.00226 -0.00828 0.02437
Ta3 0.00831 -0.01590 0.02487
Ta4 -0.01313 -0.06727 0.07860
Ta5 0.02250 -0.03655 -0.01196
Ta6 -0.01605 0.22022 -0.44608
Tl1 -0.00086 0.01845 0.00194
Tl2 -0.00072 0.02073 0.02283

Ta6 moved by 0.00013 0.00740 -0.01305
O1 0.00105 -0.01170 0.00507
O2 0.01051 0.05073 0.00345
O3 0.00439 -0.01953 0.02119
O4 0.00463 0.00143 -0.01324
O5 0.09718 0.05283 -0.11519
O6 0.00171 -0.01634 0.00750
O7 0.00393 0.00558 0.01547
O8 -0.00128 -0.00162 0.01154
O9 0.00342 -0.00079 0.01957
O10 -0.00017 0.00028 0.00724
O11 -0.00085 0.00161 -0.00115
O12 -0.10455 0.05943 -0.12669
O13 0.00886 0.00516 0.02919
O14 -0.00424 0.00408 0.01940
O15 -0.00110 0.03835 -0.03192
O16 0.00808 -0.00455 0.00218
O17 0.00147 -0.00689 -0.00829
O18 -0.00493 0.01414 0.00152
O19 0.00483 0.01577 -0.01320
O20 -0.00122 -0.00768 0.00037
O21 -0.00728 0.01481 -0.05259
O22 0.00560 -0.00812 -0.00045
O23 0.00493 -0.02869 0.01150
O24 -0.00372 -0.01807 0.00162
Na1 0.00188 -0.00854 0.02359
K1 0.00405 0.00777 -0.00913
K2 -0.00710 0.01314 0.00674
Ca1 -0.01070 0.04578 -0.06517
Ca2 0.00734 0.01800 0.01416
Ca3 0.00708 0.01573 0.01119
Ca4 -0.00017 -0.00001 -0.00892
Ca5 0.00465 -0.03424 -0.02081
Ca6 0.00168 0.00707 -0.00720
Cu1 -0.01392 0.01035 -0.01278
Ta1 -0.00276 -0.08043 -0.02448
Ta2 -0.00036 0.00836 -0.02271
Ta3 -0.00670 0.02091 -0.02633
Ta4 0.00555 0.07083 -0.08032
Ta5 -0.02808 0.03570 0.00755
Ta6 0.00525 -0.22476 0.44486
Tl1 0.00092 -0.01948 -0.00315
Tl2 0.00014 -0.02642 -0.02119

Tl1 moved by 0.01500 0.00000 -0.00001
O1 0.00013 0.00057 0.00036
O2 0.00029 -0.00051 0.00019
O3 -0.00054 0.00141 -0.00059
O4 0.00749 0.00499 0.00041
O5 -0.00200 0.00001 0.00101
O6 -0.00185 0.00097 0.00008
O7 0.00381 -0.00117 0.00093
O8 0.00226 -0.00104 -0.00539
O9 -0.00146 -0.00071 -0.00082
O10 -0.00232 -0.00122 -0.00016
O11 -0.00390 0.00249 0.00171
O12 -0.00372 -0.00010 -0.00270
O13 0.00085 0.00146 -0.00052
O14 0.00081 -0.00153 -0.00262
O15 -0.00064 -0.00264 0.00290
O16 0.00175 -0.00133 0.00060
O17 0.00171 -0.00040 0.00210
O18 0.00145 0.00088 -0.00013
O19 0.00280 -0.00003 -0.00146
O20 0.00025 0.00021 -0.00012
O21 0.00009 0.00001 0.00026
O22 0.00240 0.00031 0.00139
O23 0.00037 -0.00136 0.00048
O24 0.00266 0.00163 -0.00065
Na1 -0.00184 0.00156 0.00157
K1 -0.00007 -0.00044 0.00067
K2 -0.00053 0.00069 0.00022
Ca1 0.00002 -0.00082 0.00009
Ca2 -0.00004 0.00009 -0.00079
Ca3 0.00309 -0.00239 0.00066
Ca4 -0.00053 0.00074 -0.00181
Ca5 0.00094 0.00063 -0.00070
Ca6 -0.00166 -0.00150 0.00040
Cu1 0.00237 0.00762 0.00508
Ta1 -0.00653 0.00283 0.00385
Ta2 0.00298 -0.00077 0.00279
Ta3 0.00542 0.00567 -0.00124
Ta4 -0.00836 -0.00381 0.00259
Ta5 -0.01233 -0.00191 -0.00973
Ta6 0.00699 -0.00405 -0.00244
Tl1 -0.03179 -0.00095 -0.00049
Tl2 0.02918 -0.00609 0.00203

Tl1 moved by -0.01500 0.00000 0.00001
O1 -0.00085 0.00068 0.00071
O2 -0.00023 -0.00060 0.00018
O3 -0.00091 0.00129 -0.00026
O4 -0.00456 -0.00215 -0.00017
O5 -0.00001 -0.00015 0.00063
O6 -0.00042 0.00071 0.00050
O7 -0.00155 0.00057 -0.00009
O8 -0.00100 -0.00135 -0.00137
O9 0.00044 0.00005 -0.00066
O10 0.00144 -0.00079 -0.00061
O11 0.00209 -0.00054 0.00020
O12 0.00122 0.00006 -0.00022
O13 0.00207 0.00036 0.00099
O14 0.00173 0.00096 -0.00088
O15 0.00063 -0.00232 -0.00214
O16 -0.00091 -0.00172 0.00399
O17 -0.00111 -0.00142 -0.00261
O18 0.00003 0.00193 -0.00001
O19 0.00159 0.00019 -0.00153
O20 -0.00016 -0.00075 -0.00026
O21 0.00029 0.00016 -0.00028
O22 0.00062 -0.00113 0.00063
O23 0.00087 -0.00086 0.00117
O24 -0.00006 0.00111 0.00035
Na1 0.00007 -0.00160 -0.00215
K1 -0.00016 -0.00075 0.00044
K2 -0.00066 0.00054 -0.00008
Ca1 -0.00016 -0.00113 0.00034
Ca2 0.00038 0.00045 -0.00008
Ca3 -0.00322 0.00046 -0.00372
Ca4 0.00132 -0.00065 0.00411
Ca5 -0.00200 0.00176 0.00101
Ca6 0.00172 0.00372 -0.00014
Cu1 -0.00197 -0.00595 0.00077
Ta1 0.00242 -0.00195 0.00075
Ta2 -0.00108 0.00065 -0.00115
Ta3 -0.00383 -0.00029 -0.00023
Ta4 0.00096 0.00769 -0.00501
Ta5 0.00646 0.00105 0.00528
Ta6 -0.00357 0.00141 0.00261
Tl1 0.03107 0.00017 -0.00078
Tl2 -0.02904 0.00013 -0.00027

Tl1 moved by -0.00001 0.01500 0.00000
O1 -0.00158 -0.00028 0.00667
O2 -0.00175 -0.00240 -0.00361
O3 0.00080 -0.00717 0.00092
O4 0.00102 0.00508 0.00022
O5 0.00147 0.00091 -0.00295
O6 -0.00133 0.00063 0.00302
O7 -0.00335 0.00123 -0.00767
O8 0.00303 -0.00054 -0.00670
O9 -0.00196 -0.00435 -0.00268
O10 -0.00089 0.00062 0.00055
O11 0.00164 -0.00118 0.00019
O12 -0.00297 0.00145 -0.00460
O13 0.00508 0.00179 0.00706
O14 -0.00206 -0.00144 -0.00415
O15 -0.00278 0.00484 0.00072
O16 0.00592 -0.00458 -0.00298
O17 -0.00469 -0.00590 0.00524
O18 -0.00025 0.00698 0.00051
O19 0.00301 0.00116 -0.00587
O20 -0.00187 -0.00164 0.00433
O21 -0.00066 -0.00144 -0.00468
O22 0.00323 -0.00275 0.00474
O23 0.00334 -0.01125 0.00086
O24 0.00040 -0.00624 -0.00291
Na1 0.00063 0.00012 0.00524
K1 -0.00023 0.00105 -0.00059
K2 -0.00067 0.00204 0.00076
Ca1 0.00008 0.00061 -0.00033
Ca2 0.00050 0.00514 0.00044
Ca3 -0.00285 -0.00114 -0.00490
Ca4 0.00147 -0.00136 -0.00938
Ca5 -0.00324 0.00072 0.00330
Ca6 -0.00445 0.01840 0.00010
Cu1 0.00631 0.00760 0.00735
Ta1 0.00778 -0.00156 0.02294
Ta2 0.00192 -0.00256 -0.00935
Ta3 0.00825 0.01955 0.00542
Ta4 -0.01806 0.03902 -0.00227
Ta5 0.00435 0.00194 -0.03129
Ta6 -0.00398 -0.00854 0.01767
Tl1 -0.00039 -0.04083 0.00889
Tl2 -0.00020 -0.01374 -0.00023

Tl1 moved by 0.00001 -0.01500 0.00000
O1 0.00084 0.00154 -0.00563
O2 0.00180 0.00127 0.00397
O3 -0.00228 0.00988 -0.00182
O4 0.00198 -0.00204 -0.00030
O5 -0.00349 -0.00107 0.00458
O6 -0.00092 0.00102 -0.00247
O7 0.00552 -0.00159 0.00859
O8 -0.00185 -0.00234 0.00018
O9 0.00095 0.00370 0.00117
O10 0.00000 -0.00268 -0.00123
O11 -0.00346 0.00322 0.00174
O12 0.00043 -0.00154 0.00166
O13 -0.00226 -0.00009 -0.00666
O14 0.00454 0.00095 0.00063
O15 0.00277 -0.00982 -0.00003
O16 -0.00512 0.00136 0.00761
O17 0.00528 0.00428 -0.00568
O18 0.00173 -0.00415 -0.00059
O19 0.00137 -0.00098 0.00288
O20 0.00195 0.00112 -0.00468
O21 0.00101 0.00161 0.00467
O22 -0.00020 0.00198 -0.00268
O23 -0.00213 0.00906 0.00080
O24 0.00223 0.00897 0.00265
Na1 -0.00243 -0.00012 -0.00586
K1 0.00000 -0.00225 0.00174
K2 -0.00053 -0.00082 -0.00063
Ca1 -0.00022 -0.00255 0.00080
Ca2 -0.00015 -0.00462 -0.00136
Ca3 0.00274 -0.00086 0.00188
Ca4 -0.00072 0.00152 0.01177
Ca5 0.00215 0.00163 -0.00300
Ca6 0.00434 -0.01587 0.00018
Cu1 -0.00620 -0.00602 -0.00161
Ta1 -0.01174 0.00234 -0.01819
Ta2 0.00001 0.00256 0.01097
Ta3 -0.00647 -0.01422 -0.00682
Ta4 0.01102 -0.03573 -0.00012
Ta5 -0.01026 -0.00312 0.02648
Ta6 0.00755 0.00611 -0.01753
Tl1 0.00069 0.04032 -0.00991
Tl2 -0.00047 0.00803 0.00183

Tl1 moved by -0.00013 -0.00740 0.01305
O1 0.00218 0.00374 -0.00979
O2 -0.00039 -0.00475 -0.00281
O3 -0.00219 0.00550 -0.00021
O4 0.01137 0.00948 0.00517
O5 -0.00195 -0.00281 0.00006
O6 -0.00265 0.00369 -0.00434
O7 0.00056 -0.00365 0.00044
O8 -0.00311 0.00326 0.00219
O9 0.00151 0.00145 0.00181
O10 0.00187 0.00035 -0.00198
O11 -0.00299 0.00325 0.00443
O12 0.00043 -0.00141 0.00190
O13 -0.00165 0.00287 -0.00284
O14 -0.00007 -0.00318 0.00201
O15 0.00696 -0.00949 -0.00252
O16 -0.00121 -0.00622 0.01021
O17 0.00560 0.00586 0.00485
O18 -0.00357 0.00115 -0.00665
O19 0.00305 -0.00077 -0.00368
O20 0.00320 0.00481 -0.00773
O21 -0.00103 -0.00219 -0.00189
O22 -0.00118 0.00804 -0.00439
O23 -0.00062 0.00432 0.00242
O24 0.00062 0.00617 0.00337
Na1 0.00040 0.00592 0.00264
K1 -0.00002 -0.00080 0.00331
K2 -0.00059 -0.00055 0.00000
Ca1 -0.00016 -0.00131 0.00266
Ca2 -0.00008 -0.00341 0.00173
Ca3 0.00709 -0.00482 0.00250
Ca4 -0.00375 -0.00605 0.01795
Ca5 -0.00208 0.00340 0.00150
Ca6 0.00273 -0.00620 -0.00518
Cu1 -0.00467 -0.00292 -0.00149
Ta1 0.00223 0.01401 0.01189
Ta2 0.00582 -0.01056 0.01527
Ta3 -0.00596 -0.00665 -0.01335
Ta4 0.01031 -0.01754 -0.01521
Ta5 -0.02740 -0.03219 0.03428
Ta6 0.00018 0.01149 -0.00075
Tl1 0.00082 0.02743 -0.04242
Tl2 0.00040 0.00130 -0.00537

Tl1 moved by 0.00013 0.00740 -0.01305
O1 -0.00296 -0.00248 0.01095
O2 0.00042 0.00367 0.00320
O3 0.00074 -0.00281 -0.00064
O4 -0.00886 -0.00651 -0.00619
O5 -0.00003 0.00273 0.00157
O6 0.00040 -0.00202 0.00496
O7 0.00173 0.00313 0.00055
O8 0.00430 -0.00594 -0.00873
O9 -0.00254 -0.00209 -0.00331
O10 -0.00276 -0.00244 0.00131
O11 0.00119 -0.00126 -0.00259
O12 -0.00297 0.00138 -0.00490
O13 0.00451 -0.00107 0.00341
O14 0.00260 0.00269 -0.00547
O15 -0.00713 0.00468 0.00324
O16 0.00200 0.00319 -0.00559
O17 -0.00505 -0.00761 -0.00561
O18 0.00503 0.00155 0.00660
O19 0.00133 0.00090 0.00073
O20 -0.00317 -0.00541 0.00739
O21 0.00140 0.00234 0.00187
O22 0.00422 -0.00898 0.00644
O23 0.00185 -0.00656 -0.00078
O24 0.00201 -0.00347 -0.00366
Na1 -0.00220 -0.00606 -0.00324
K1 -0.00022 -0.00041 -0.00223
K2 -0.00061 0.00179 0.00016
Ca1 0.00003 -0.00068 -0.00226
Ca2 0.00043 0.00402 -0.00257
Ca3 -0.00737 0.00292 -0.00554
Ca4 0.00438 0.00606 -0.01543
Ca5 0.00102 -0.00102 -0.00125
Ca6 -0.00274 0.00845 0.00555
Cu1 0.00503 0.00471 0.00728
Ta1 -0.00634 -0.01293 -0.00743
Ta2 -0.00375 0.01049 -0.01376
Ta3 0.00767 0.01196 0.01206
Ta4 -0.01755 0.02136 0.01258
Ta5 0.02218 0.03200 -0.03951
Ta6 0.00330 -0.01425 0.00109
Tl1 -0.00047 -0.02896 0.04279
Tl2 -0.00106 -0.00706 0.00694

Tl2 moved by 0.01500 0.00000 -0.00001
O1 -0.00037 0.00093 0.00089
O2 0.00035 -0.00058 0.00074
O3 -0.00109 0.00127 -0.00080
O4 -0.00051 0.00056 0.00055
O5 -0.00034 -0.00039 0.00127
O6 -0.00002 0.00124 0.00055
O7 -0.00101 -0.00065 -0.00045
O8 -0.00225 0.00001 -0.00266
O9 0.00035 -0.00002 -0.00086
O10 0.00539 0.00076 0.00005
O11 0.00145 0.00125 -0.00019
O12 0.00202 -0.00292 -0.00322
O13 0.00389 0.00386 0.00085
O14 0.00150 0.00104 -0.00211
O15 0.00098 -0.00372 0.00062
O16 0.00034 -0.00249 0.00088
O17 -0.00032 -0.00047 -0.00111
O18 0.00030 0.00161 0.00215
O19 0.00108 0.00012 -0.00106
O20 0.00033 -0.00033 -0.00015
O21 0.00088 0.00028 0.00021
O22 0.00096 -0.00032 0.00077
O23 0.00067 -0.00091 0.00067
O24 -0.00116 0.00199 -0.00024
Na1 0.00009 -0.00027 -0.00110
K1 -0.00002 -0.00070 0.00061
K2 -0.00061 0.00035 -0.00001
Ca1 -0.00040 -0.00071 -0.00026
Ca2 0.00029 0.00045 -0.00067
Ca3 -0.00096 0.00019 -0.00342
Ca4 0.00348 -0.00105 0.00372
Ca5 -0.00183 0.00363 0.00175
Ca6 0.00094 0.00166 0.00027
Cu1 0.00834 -0.01291 0.00298
Ta1 0.00151 -0.00183 -0.00024
Ta2 -0.00834 -0.00184 -0.00735
Ta3 -0.00264 -0.00072 0.00194
Ta4 0.00398 0.00826 -0.00076
Ta5 -0.00080 -0.00076 -0.00045
Ta6 -0.00631 0.00200 0.00141
Tl1 0.02877 -0.00034 0.00054
Tl2 -0.03890 0.00250 0.00369

Tl2 moved by -0.01500 0.00000 0.00001
O1 -0.00039 0.00032 0.00021
O2 -0.00031 -0.00054 -0.00038
O3 -0.00038 0.00143 -0.00006
O4 0.00339 0.00222 -0.00027
O5 -0.00167 0.00026 0.00037
O6 -0.00224 0.00042 0.00004
O7 0.00325 0.00001 0.00121
O8 0.00349 -0.00239 -0.00408
O9 -0.00136 -0.00063 -0.00061
O10 -0.00629 -0.00284 -0.00075
O11 -0.00326 0.00080 0.00209
O12 -0.00460 0.00287 0.00025
O13 -0.00105 -0.00221 -0.00035
O14 0.00095 -0.00158 -0.00135
O15 -0.00106 -0.00121 0.00012
O16 0.00037 -0.00048 0.00377
O17 0.00082 -0.00145 0.00060
O18 0.00112 0.00122 -0.00231
O19 0.00332 0.00004 -0.00194
O20 -0.00029 -0.00022 -0.00020
O21 -0.00053 -0.00012 -0.00023
O22 0.00207 -0.00054 0.00126
O23 0.00056 -0.00129 0.00096
O24 0.00378 0.00071 -0.00006
Na1 -0.00189 0.00020 0.00049
K1 -0.00022 -0.00049 0.00050
K2 -0.00059 0.00088 0.00016
Ca1 0.00027 -0.00124 0.00068
Ca2 0.00006 0.00009 -0.00019
Ca3 0.00076 -0.00214 0.00043
Ca4 -0.00273 0.00112 -0.00134
Ca5 0.00071 -0.00130 -0.00150
Ca6 -0.00094 0.00064 -0.00001
Cu1 -0.00774 0.01437 0.00281
Ta1 -0.00548 0.00276 0.00494
Ta2 0.01044 0.00181 0.00881
Ta3 0.00437 0.00599 -0.00340
Ta4 -0.01125 -0.00452 -0.00161
Ta5 -0.00485 0.00002 -0.00415
Ta6 0.00989 -0.00458 -0.00115
Tl1 -0.02945 -0.00063 -0.00189
Tl2 0.03897 -0.00782 -0.00189

Tl2 moved by -0.00001 0.01500 0.00000
O1 -0.00174 -0.00011 0.00533
O2 -0.00122 -0.00204 -0.00416
O3 0.00121 -0.00720 0.00026
O4 0.00073 0.00223 0.00162
O5 0.00026 0.00083 -0.00406
O6 0.00030 0.00031 0.00403
O7 -0.00053 -0.00053 -0.00245
O8 0.00087 -0.00109 -0.00312
O9 -0.00218 -0.00534 -0.00347
O10 0.00103 0.00653 -0.00382
O11 0.00203 -0.00694 0.00044
O12 -0.00825 0.00784 -0.00111
O13 -0.00014 0.00287 0.00518
O14 0.00650 -0.00468 -0.00751
O15 0.00003 0.00362 0.00347
O16 -0.00196 -0.00148 -0.00118
O17 0.00387 -0.00169 0.00388
O18 -0.00023 0.00687 -0.00097
O19 0.00406 0.00075 -0.00513
O20 -0.00064 -0.00117 0.00437
O21 -0.00073 -0.00175 -0.00409
O22 0.00143 -0.00118 0.00292
O23 0.00385 -0.01055 0.00221
O24 0.00092 -0.00566 -0.00145
Na1 -0.00177 -0.00080 0.00147
K1 -0.00009 0.00034 0.00044
K2 -0.00046 0.00259 0.00025
Ca1 -0.00026 0.00342 -0.00045
Ca2 0.00009 0.00222 0.00060
Ca3 0.00147 -0.00075 -0.01083
Ca4 -0.00065 -0.00152 -0.00198
Ca5 0.00266 0.00389 0.01015
Ca6 0.00369 0.00630 -0.00003
Cu1 -0.01001 0.01584 0.00334
Ta1 -0.00905 -0.00211 0.01749
Ta2 0.00162 -0.00794 -0.02561
Ta3 -0.01042 0.03390 -0.00078
Ta4 0.00444 0.02358 0.00405
Ta5 -0.00335 -0.00009 -0.01076
Ta6 0.01097 -0.00847 0.02321
Tl1 -0.00304 -0.01148 -0.00199
Tl2 0.00468 -0.03939 0.00025

Tl2 moved by 0.00001 -0.01500 0.00000
O1 0.00098 0.00134 -0.00425
O2 0.00127 0.00091 0.00450
O3 -0.00263 0.00982 -0.00112
O4 0.00217 0.00063 -0.00144
O5 -0.00227 -0.00098 0.00567
O6 -0.00255 0.00130 -0.00346
O7 0.00277 -0.00005 0.00321
O8 0.00042 -0.00138 -0.00364
O9 0.00114 0.00464 0.00194
O10 -0.00198 -0.00867 0.00330
O11 -0.00378 0.00899 0.00144
O12 0.00582 -0.00820 -0.00225
O13 0.00280 -0.00168 -0.00455
O14 -0.00394 0.00424 0.00397
O15 -0.00010 -0.00852 -0.00278
O16 0.00272 -0.00162 0.00587
O17 -0.00327 -0.00014 -0.00430
O18 0.00165 -0.00400 0.00089
O19 0.00035 -0.00056 0.00212
O20 0.00071 0.00061 -0.00468
O21 0.00108 0.00192 0.00406
O22 0.00158 0.00035 -0.00086
O23 -0.00257 0.00828 -0.00053
O24 0.00171 0.00835 0.00117
Na1 -0.00002 0.00075 -0.00206
K1 -0.00015 -0.00152 0.00068
K2 -0.00073 -0.00136 -0.00014
Ca1 0.00012 -0.00534 0.00094
Ca2 0.00025 -0.00168 -0.00151
Ca3 -0.00162 -0.00126 0.00771
Ca4 0.00137 0.00166 0.00428
Ca5 -0.00368 -0.00160 -0.00975
Ca6 -0.00360 -0.00399 0.00030
Cu1 0.01101 -0.01450 0.00243
Ta1 0.00491 0.00284 -0.01267
Ta2 0.00050 0.00823 0.02726
Ta3 0.01182 -0.02808 -0.00066
Ta4 -0.01197 -0.01977 -0.00649
Ta5 -0.00235 -0.00080 0.00613
Ta6 -0.00746 0.00599 -0.02298
Tl1 0.00320 0.01030 0.00081
Tl2 -0.00568 0.03453 0.00142

Tl2 moved by -0.00013 -0.00740 0.01305
O1 0.00247 0.00535 -0.00707
O2 -0.00178 -0.00298 -0.00255
O3 -0.00108 0.00563 0.00086
O4 0.00357 0.00339 -0.00137
O5 0.00036 -0.00113 -0.00311
O6 -0.00369 0.00775 -0.00532
O7 0.00122 -0.00111 0.00272
O8 0.00185 -0.00158 -0.00031
O9 0.00011 0.00207 0.00219
O10 0.00617 0.00181 0.00298
O11 -0.00451 0.00889 0.00407
O12 -0.00151 -0.00293 -0.00376
O13 0.00632 0.00455 0.00735
O14 -0.00034 -0.00248 0.00412
O15 -0.00450 -0.00139 -0.00621
O16 -0.00245 -0.00694 0.00786
O17 -0.00206 0.00150 -0.00143
O18 0.00622 -0.00477 -0.00241
O19 0.00123 -0.00235 -0.00230
O20 0.00233 0.00255 -0.00964
O21 -0.00053 -0.00467 -0.00358
O22 -0.00002 0.00253 -0.00282
O23 -0.00105 0.00267 0.00126
O24 0.00341 0.00398 0.00169
Na1 -0.00170 0.00097 0.00031
K1 -0.00008 -0.00154 0.00101
K2 -0.00071 0.00103 0.00191
Ca1 0.00005 -0.00537 0.00354
Ca2 0.00012 0.00067 0.00145
Ca3 -0.00374 -0.00803 0.01143
Ca4 0.00628 -0.00293 0.00445
Ca5 0.00034 0.01071 0.00218
Ca6 -0.00243 -0.00142 -0.00130
Cu1 0.00034 -0.00079 -0.00029
Ta1 -0.00084 0.01077 0.00204
Ta2 -0.01867 -0.02340 0.04310
Ta3 0.00984 -0.01227 -0.01078
Ta4 -0.01420 -0.00897 -0.01912
Ta5 0.00287 -0.01354 0.00991
Ta6 0.00852 0.01472 0.01807
Tl1 0.00235 0.00389 -0.00655
Tl2 -0.00007 0.01516 -0.04457

Tl2 moved by 0.00013 0.00740 -0.01305
O1 -0.00317 -0.00408 0.00815
O2 0.00182 0.00188 0.00292
O3 -0.00036 -0.00295 -0.00170
O4 -0.00067 -0.00051 0.00154
O5 -0.00236 0.00104 0.00470
O6 0.00142 -0.00603 0.00588
O7 0.00102 0.00050 -0.00189
O8 -0.00054 -0.00087 -0.00638
O9 -0.00112 -0.00272 -0.00369
O10 -0.00678 -0.00390 -0.00283
O11 0.00276 -0.00686 -0.00229
O12 -0.00109 0.00284 0.00063
O13 -0.00355 -0.00317 -0.00648
O14 0.00281 0.00200 -0.00757
O15 0.00445 -0.00342 0.00686
O16 0.00319 0.00391 -0.00324
O17 0.00262 -0.00339 0.00083
O18 -0.00468 0.00749 0.00232
O19 0.00313 0.00248 -0.00069
O20 -0.00224 -0.00313 0.00921
O21 0.00091 0.00481 0.00354
O22 0.00305 -0.00339 0.00483
O23 0.00230 -0.00491 0.00039
O24 -0.00075 -0.00133 -0.00199
Na1 -0.00009 -0.00104 -0.00088
K1 -0.00015 0.00034 0.00009
K2 -0.00048 0.00023 -0.00174
Ca1 -0.00020 0.00335 -0.00313
Ca2 0.00021 -0.00008 -0.00228
Ca3 0.00370 0.00619 -0.01461
Ca4 -0.00543 0.00300 -0.00213
Ca5 -0.00142 -0.00827 -0.00195
Ca6 0.00247 0.00371 0.00158
Cu1 0.00007 0.00272 0.00612
Ta1 -0.00313 -0.00979 0.00253
Ta2 0.02022 0.02294 -0.04076
Ta3 -0.00829 0.01763 0.00951
Ta4 0.00671 0.01286 0.01650
Ta5 -0.00874 0.01282 -0.01443
Ta6 -0.00496 -0.01768 -0.01772
Tl1 -0.00221 -0.00506 0.00541
Tl2 -0.00046 -0.02020 0.04482
```

### The modes' shifts

Each relaxed mode's eigenvector was applied to the two cells' dynamical matrices, which gives its frequency in each to first order and keeps the modes paired. The bulk modulus from the two cells is 2.6151/0.02400 = 109.0 GPa. For the highest mode the slope is (853.24 − 838.30)/2.6151 = 5.71 cm⁻¹ per GPa, and its Grüneisen parameter, the modulus times the slope over the frequency, is 109.0 × 5.71/845.8 = 0.74. An error bar is half the difference between the slopes from squeezing and from stretching, so it holds both the noise and the curvature.

| cm⁻¹ | Symmetry | Squeezed | Stretched | Slope (cm⁻¹ per GPa) | Grüneisen parameter | Kinetic energy and motion |
| --- | --- | --- | --- | --- | --- | --- |
| 19.51 | A | 18.90 | 20.10 | -0.46 ± 0.01 | -2.55 | Tl 81% |
| 37.05 | A | 39.30 | 34.94 | 1.67 ± 0.02 | 4.91 | Tl 94% |
| 48.78 | A | 50.69 | 47.01 | 1.41 ± 0.02 | 3.15 | Tl 85% |
| 54.90 | A | 56.88 | 52.96 | 1.50 ± 0.03 | 2.98 | Tl 81% |
| 60.81 | A | 62.42 | 59.25 | 1.21 ± 0.02 | 2.17 | Tl 68%, Ta 19% |
| 69.05 | A | 69.73 | 68.40 | 0.51 ± 0.01 | 0.81 | Tl 89% |
| 78.23 | A | 78.70 | 77.87 | 0.32 ± 0.04 | 0.45 | Ta 56%, Cu 17%, O 16% |
| 88.02 | A | 88.40 | 87.69 | 0.27 ± 0.02 | 0.33 | Ta 57%, Cu 17% |
| 92.85 | A | 94.01 | 91.77 | 0.85 ± 0.01 | 1.00 | Ta 65%, O 16% |
| 94.89 | A | 96.10 | 93.77 | 0.89 ± 0.02 | 1.03 | Ta 57%, Ca 18%, O 17% |
| 96.71 | A | 97.80 | 95.67 | 0.82 ± 0.01 | 0.92 | Ta 64% |
| 100.33 | A | 101.51 | 99.21 | 0.88 ± 0.01 | 0.95 | Ta 68% |
| 104.53 | A | 105.54 | 103.56 | 0.76 ± 0.01 | 0.79 | Ta 64%, O 17% |
| 107.65 | A | 108.63 | 106.73 | 0.73 ± 0.01 | 0.74 | Ta 37%, Cu 31% |
| 110.10 | A | 110.96 | 109.29 | 0.64 ± 0.01 | 0.63 | Ta 54%, O 18% |
| 115.46 | A | 116.62 | 114.33 | 0.88 ± 0.02 | 0.83 | Ta 50%, Cu 20% |
| 117.98 | A | 119.56 | 116.47 | 1.18 ± 0.01 | 1.09 | Ta 52%, Ca 17% |
| 121.10 | A | 122.69 | 119.58 | 1.19 ± 0.01 | 1.07 | Ta 47%, Ca 15% |
| 124.13 | A | 125.50 | 122.83 | 1.02 ± 0.01 | 0.90 | Ta 48%, Ca 17%, Cu 15% |
| 129.80 | A | 131.55 | 128.18 | 1.29 ± 0.02 | 1.08 | K 30%, Ca 19%, Ta 19% |
| 131.10 | A | 133.62 | 128.74 | 1.86 ± 0.01 | 1.55 | Ta 30%, K 25%, O 16% |
| 138.35 | A | 140.81 | 135.99 | 1.84 ± 0.01 | 1.45 | Ca 39%, K 27%, Ta 22% |
| 141.21 | A | 143.76 | 138.76 | 1.91 ± 0.01 | 1.47 | K 40%, Ca 31% |
| 146.45 | A | 148.36 | 144.66 | 1.42 ± 0.01 | 1.05 | K 29%, Ca 27%, O 24% |
| 151.01 | A | 152.48 | 149.60 | 1.10 ± 0.01 | 0.80 | Ta 46%, O 22%, Ca 20% |
| 154.75 | A | 157.07 | 152.54 | 1.73 ± 0.01 | 1.22 | Ca 38%, K 21%, O 20% |
| 157.28 | A | 159.78 | 154.87 | 1.88 ± 0.02 | 1.30 | Ta 29%, Ca 26%, O 22% |
| 159.54 | A | 161.23 | 157.92 | 1.27 ± 0.02 | 0.87 | Ta 37%, O 19%, Ca 18% |
| 164.86 | A | 167.56 | 162.32 | 2.01 ± 0.01 | 1.33 | Ta 25%, Na 22%, Ca 19% |
| 165.42 | A | 168.11 | 162.85 | 2.01 ± 0.01 | 1.33 | K 29%, Ca 25%, Ta 24% |
| 168.23 | A | 170.86 | 165.73 | 1.96 ± 0.01 | 1.27 | O 30%, Ca 25%, Ta 21% |
| 172.25 | A | 173.97 | 170.64 | 1.27 ± 0.01 | 0.81 | O 35%, Ca 27%, K 20% |
| 174.81 | A | 177.10 | 172.71 | 1.68 ± 0.03 | 1.05 | Ca 34%, O 32%, Na 16% |
| 182.47 | A | 184.57 | 180.58 | 1.53 ± 0.04 | 0.91 | O 36%, Ca 23% |
| 184.36 | A | 186.38 | 182.44 | 1.51 ± 0.01 | 0.89 | O 32%, Ca 29%, Ta 16% |
| 187.07 | A | 189.49 | 184.76 | 1.81 ± 0.01 | 1.05 | O 30%, Ta 26%, Ca 21% |
| 191.26 | A | 193.31 | 189.29 | 1.54 ± 0.02 | 0.88 | O 32%, Ca 29%, K 18% |
| 197.99 | A | 199.81 | 196.27 | 1.35 ± 0.01 | 0.74 | O 48%, Ca 23% |
| 200.02 | A | 202.22 | 197.98 | 1.62 ± 0.02 | 0.88 | O 57%, Ta 17% |
| 203.87 | A | 207.04 | 200.85 | 2.37 ± 0.01 | 1.26 | O 42%, Ca 28%, Ta 19% |
| 206.10 | A | 208.30 | 204.02 | 1.64 ± 0.01 | 0.86 | O 61%, Ca 18% |
| 210.84 | A | 213.33 | 208.53 | 1.84 ± 0.02 | 0.95 | O 46%, Ca 27%, K 17% |
| 214.46 | A | 217.82 | 211.23 | 2.52 ± 0.02 | 1.28 | O 45%, Ca 26% |
| 215.59 | A | 217.59 | 213.67 | 1.50 ± 0.01 | 0.76 | O 55%, Ca 23% |
| 218.04 | A | 221.06 | 215.15 | 2.26 ± 0.01 | 1.13 | O 39%, Na 25%, Ca 15% |
| 228.19 | A | 231.84 | 224.74 | 2.71 ± 0.01 | 1.30 | O 54% |
| 232.26 | A | 234.74 | 229.87 | 1.86 ± 0.02 | 0.87 | O 54%, Ca 24% |
| 234.61 | A | 237.12 | 232.22 | 1.87 ± 0.01 | 0.87 | O 60%, Ca 19% |
| 244.31 | A | 248.58 | 240.20 | 3.20 ± 0.03 | 1.43 | O 36%, K 31%, Ca 18% |
| 247.84 | A | 251.64 | 244.14 | 2.87 ± 0.04 | 1.26 | O 49%, Ca 29% |
| 251.46 | A | 256.49 | 246.59 | 3.78 ± 0.04 | 1.64 | Ca 35%, O 35%, Ta 16% |
| 254.79 | A | 259.89 | 249.82 | 3.85 ± 0.06 | 1.65 | O 38%, Ca 28%, K 20% |
| 257.21 | A | 260.47 | 254.10 | 2.44 ± 0.02 | 1.03 | O 55%, Ca 19% |
| 262.68 | A | 267.37 | 258.09 | 3.55 ± 0.06 | 1.47 | Ca 43%, O 28%, Na 17% |
| 264.95 | A | 269.79 | 260.18 | 3.67 ± 0.07 | 1.51 | Ca 59%, O 26% |
| 269.76 | A | 275.00 | 264.62 | 3.97 ± 0.07 | 1.60 | Ca 36%, O 36% |
| 272.08 | A | 277.60 | 266.66 | 4.18 ± 0.08 | 1.67 | Ca 48%, O 37% |
| 274.17 | A | 278.13 | 270.33 | 2.98 ± 0.04 | 1.18 | O 63%, Ca 20% |
| 275.80 | A | 281.86 | 269.84 | 4.59 ± 0.08 | 1.82 | Ca 48%, O 30% |
| 277.66 | A | 281.75 | 273.69 | 3.08 ± 0.04 | 1.21 | O 49%, Ca 32% |
| 281.05 | A | 285.53 | 276.65 | 3.40 ± 0.06 | 1.32 | O 46%, Ca 37% |
| 287.13 | A | 290.92 | 283.45 | 2.86 ± 0.04 | 1.08 | O 45%, Ca 39% |
| 289.15 | A | 293.74 | 284.69 | 3.46 ± 0.05 | 1.31 | O 48%, Ca 35% |
| 297.58 | A | 302.41 | 292.86 | 3.65 ± 0.06 | 1.34 | O 64%, Ca 22% |
| 309.11 | A | 313.85 | 304.48 | 3.58 ± 0.05 | 1.26 | O 67%, Ca 26% |
| 315.08 | A | 320.55 | 309.71 | 4.14 ± 0.07 | 1.43 | O 68%, Ca 21% |
| 321.42 | A | 327.08 | 315.92 | 4.27 ± 0.06 | 1.45 | O 75%, Ca 20% |
| 323.24 | A | 327.16 | 319.43 | 2.95 ± 0.04 | 1.00 | O 82% |
| 330.12 | A | 336.42 | 323.99 | 4.76 ± 0.07 | 1.57 | O 75%, Ca 20% |
| 330.71 | A | 337.47 | 324.13 | 5.10 ± 0.07 | 1.68 | O 79%, Ca 17% |
| 333.28 | A | 339.49 | 327.21 | 4.70 ± 0.08 | 1.54 | O 74%, Ca 20% |
| 336.27 | A | 342.90 | 329.80 | 5.01 ± 0.07 | 1.62 | O 76%, Ca 16% |
| 338.57 | A | 344.20 | 333.02 | 4.28 ± 0.08 | 1.38 | O 75%, Ca 20% |
| 345.31 | A | 351.66 | 339.13 | 4.79 ± 0.06 | 1.51 | O 76%, Ca 17% |
| 349.15 | A | 354.54 | 343.91 | 4.06 ± 0.06 | 1.27 | O 82% |
| 350.42 | A | 355.85 | 345.09 | 4.11 ± 0.07 | 1.28 | O 77%, Ca 18% |
| 354.19 | A | 360.81 | 347.73 | 5.00 ± 0.07 | 1.54 | O 83% |
| 356.84 | A | 362.60 | 351.20 | 4.36 ± 0.07 | 1.33 | O 77%, Ca 16% |
| 360.05 | A | 365.95 | 354.26 | 4.47 ± 0.08 | 1.35 | O 81% |
| 366.30 | A | 370.15 | 362.56 | 2.90 ± 0.04 | 0.86 | O 83% |
| 374.52 | A | 379.62 | 369.58 | 3.84 ± 0.04 | 1.12 | O 79% |
| 377.60 | A | 382.65 | 372.64 | 3.83 ± 0.07 | 1.10 | O 87% |
| 383.78 | A | 388.17 | 379.46 | 3.33 ± 0.06 | 0.95 | O 89% |
| 391.17 | A | 396.13 | 386.30 | 3.76 ± 0.06 | 1.05 | O 88% |
| 396.70 | A | 402.30 | 391.21 | 4.24 ± 0.08 | 1.16 | O 87% |
| 404.90 | A | 409.43 | 400.42 | 3.45 ± 0.07 | 0.93 | O 90% |
| 411.80 | A | 416.60 | 407.08 | 3.64 ± 0.07 | 0.96 | O 93% |
| 416.79 | A | 421.12 | 412.54 | 3.28 ± 0.06 | 0.86 | O 90% |
| 429.89 | A | 434.43 | 425.44 | 3.44 ± 0.06 | 0.87 | O 92% |
| 439.01 | A | 443.09 | 435.03 | 3.08 ± 0.04 | 0.77 | O 93% |
| 449.84 | A | 455.39 | 444.38 | 4.21 ± 0.08 | 1.02 | O 91% |
| 461.65 | A | 467.03 | 456.36 | 4.08 ± 0.08 | 0.96 | O 96% |
| 472.88 | A | 477.65 | 468.17 | 3.62 ± 0.08 | 0.84 | O 95% |
| 477.77 | A | 482.54 | 473.07 | 3.62 ± 0.07 | 0.83 | O 96% |
| 487.33 | A | 492.28 | 482.47 | 3.75 ± 0.07 | 0.84 | O 96% |
| 494.01 | A | 499.28 | 488.82 | 4.00 ± 0.08 | 0.88 | O 97% |
| 495.44 | A | 500.13 | 490.82 | 3.56 ± 0.07 | 0.78 | O 98%; stretches Ta–O |
| 501.43 | A | 506.64 | 496.25 | 3.97 ± 0.10 | 0.86 | O 97%; stretches Ta–O |
| 509.34 | A | 515.95 | 502.77 | 5.04 ± 0.12 | 1.08 | O 97%; stretches Ta–O |
| 516.68 | A | 523.84 | 509.59 | 5.45 ± 0.12 | 1.15 | O 97%; stretches Ta–O |
| 529.56 | A | 537.04 | 522.14 | 5.70 ± 0.13 | 1.17 | O 97%; stretches Ta–O |
| 534.82 | A | 542.01 | 527.65 | 5.49 ± 0.14 | 1.12 | O 98%; stretches Ta–O |
| 539.20 | A | 545.89 | 532.51 | 5.12 ± 0.14 | 1.03 | O 97%; stretches Ta–O |
| 550.65 | A | 557.34 | 543.96 | 5.12 ± 0.14 | 1.01 | O 95%; stretches Ta–O |
| 566.69 | A | 572.79 | 560.57 | 4.67 ± 0.13 | 0.90 | O 97%; stretches Ta–O |
| 570.23 | A | 575.86 | 564.61 | 4.30 ± 0.11 | 0.82 | O 95%; stretches Ta–O |
| 576.97 | A | 582.23 | 571.70 | 4.03 ± 0.11 | 0.76 | O 96%; stretches Ta–O |
| 591.45 | A | 596.32 | 586.61 | 3.71 ± 0.09 | 0.68 | O 97%; stretches Ta–O |
| 601.92 | A | 606.08 | 597.77 | 3.18 ± 0.09 | 0.58 | O 91%; stretches Cu–O |
| 605.84 | A | 610.14 | 601.54 | 3.29 ± 0.09 | 0.59 | O 96%; stretches Ta–O |
| 612.32 | A | 617.58 | 607.10 | 4.01 ± 0.10 | 0.71 | O 96%; stretches Ta–O |
| 624.59 | A | 630.25 | 618.96 | 4.32 ± 0.11 | 0.75 | O 96%; stretches Ta–O |
| 640.55 | A | 646.48 | 634.65 | 4.52 ± 0.12 | 0.77 | O 93%; stretches Ta–O |
| 649.69 | A | 655.37 | 644.04 | 4.33 ± 0.10 | 0.73 | O 94%; stretches Ta–O |
| 658.18 | A | 662.85 | 653.54 | 3.56 ± 0.09 | 0.59 | O 93%; stretches Ta–O |
| 673.32 | A | 677.72 | 668.92 | 3.36 ± 0.09 | 0.54 | O 94%; stretches Ta–O |
| 700.64 | A | 705.36 | 695.88 | 3.63 ± 0.11 | 0.56 | O 95%; stretches Ta–O |
| 747.39 | A | 752.46 | 742.27 | 3.90 ± 0.12 | 0.57 | O 97%; stretches Ta–O |
| 773.77 | A | 778.79 | 768.76 | 3.83 ± 0.10 | 0.54 | O 97%; stretches Ta–O |
| 776.22 | A | 782.00 | 770.44 | 4.42 ± 0.12 | 0.62 | O 98%; stretches Ta–O |
| 790.47 | A | 796.62 | 784.32 | 4.70 ± 0.12 | 0.65 | O 98%; stretches Ta–O |
| 798.45 | A | 803.90 | 793.01 | 4.16 ± 0.11 | 0.57 | O 98%; stretches Ta–O |
| 845.82 | A | 853.24 | 838.30 | 5.71 ± 0.19 | 0.74 | O 96%; stretches Ta–O and Cu–O |

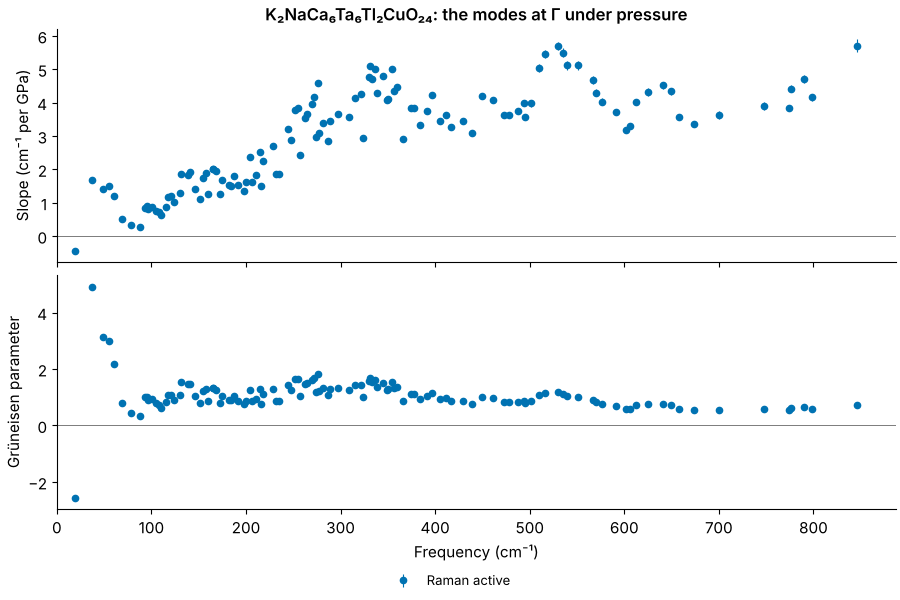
The slope with pressure (top) and the Grüneisen parameter (bottom) of each mode at Γ of polymorph S98 of K2NaCa6Ta6Tl2CuO24. An error bar is half the difference between the slopes from squeezing and from stretching.

The error bars are numerical, and rounded up. They leave out the functional's own error, which is usually the larger, and all effects of temperature.

```
Our DFT code, r²SCAN+rVV10, the forces in the squeezed cell: 42 atoms (P1 at rest), 5×4×4 k-points, 500 eV, 6 s (median of 253 runs) on one NVIDIA H100 GPU
Our DFT code, r²SCAN+rVV10, the forces in the stretched cell: 42 atoms (P1 at rest), 5×4×4 k-points, 500 eV, 6 s (median of 253 runs) on one NVIDIA H100 GPU
```

## Thermal expansion and heat capacity of polymorph S98

The phonons here are calculated in the learned interatomic potential that was used for the structure search.

A harmonic crystal doesn't expand. A real one does because its frequencies change with strain, so that straining it can lower the phonons' free energy at the cost of some elastic energy. Two routes are taken. The first expands to first order about the static structure, which gives every direction. The second finds the least of the free energy over several volumes, which also gives the bulk modulus against temperature, but it keeps the static shape of the cell at each volume. Neither includes the change of frequency that the phonons' own amplitudes bring.

### Polymorph S98

The structure (P1, 42 atoms) was taken from DFT and relaxed again in the learned potential, since phonons need a structure at rest in the forces that are used. Its volume went from 13.431 to 13.464 Å³ per atom, a change of 0.2%, and the furthest that an atom moved within the cell was 0.038 Å. The conventional cell is then a = 6.715, b = 9.819 and c = 9.860 Å, with α = 119.6°, β = 90.3° and γ = 90.1°.

The force constants come from moving each of the 42 atoms of the primitive cell by ±0.02 Å along three axes, in a supercell of 3024 atoms whose shortest repeat is 37.3 Å. On a mesh of 8×6×6 wave vectors, which avoids Γ, the frequencies reach 25.92 THz and average 9.80 THz. The lowest is 0.30 THz, so none is imaginary.

The mesh's modes are spread as follows, per atom of the crystal. Each mode is divided among the elements by their shares of its kinetic energy.

| Frequency (THz) | All | O | Na | K | Ca | Cu | Ta | Tl |
| --- | --- | --- | --- | --- | --- | --- | --- | --- |
| 0.00 to 0.86 | 0.0152 | 0.0006 | 0.0000 | 0.0001 | 0.0003 | 0.0003 | 0.0017 | 0.0122 |
| 0.86 to 1.73 | 0.1151 | 0.0046 | 0.0004 | 0.0008 | 0.0030 | 0.0025 | 0.0154 | 0.0885 |
| 1.73 to 2.59 | 0.1362 | 0.0191 | 0.0011 | 0.0027 | 0.0106 | 0.0081 | 0.0611 | 0.0336 |
| 2.59 to 3.46 | 0.1415 | 0.0208 | 0.0021 | 0.0054 | 0.0156 | 0.0190 | 0.0743 | 0.0044 |
| 3.46 to 4.32 | 0.1913 | 0.0288 | 0.0040 | 0.0258 | 0.0336 | 0.0159 | 0.0811 | 0.0020 |
| 4.32 to 5.18 | 0.1923 | 0.0411 | 0.0101 | 0.0396 | 0.0400 | 0.0037 | 0.0572 | 0.0007 |
| 5.18 to 6.05 | 0.1994 | 0.0736 | 0.0151 | 0.0276 | 0.0496 | 0.0044 | 0.0288 | 0.0004 |
| 6.05 to 6.91 | 0.1794 | 0.0734 | 0.0148 | 0.0216 | 0.0484 | 0.0024 | 0.0184 | 0.0003 |
| 6.91 to 7.78 | 0.1738 | 0.0727 | 0.0126 | 0.0140 | 0.0554 | 0.0036 | 0.0152 | 0.0002 |
| 7.78 to 8.64 | 0.1754 | 0.0763 | 0.0070 | 0.0031 | 0.0680 | 0.0037 | 0.0171 | 0.0002 |
| 8.64 to 9.51 | 0.1176 | 0.0687 | 0.0021 | 0.0008 | 0.0343 | 0.0014 | 0.0101 | 0.0001 |
| 9.51 to 10.37 | 0.1667 | 0.1266 | 0.0009 | 0.0004 | 0.0293 | 0.0011 | 0.0082 | 0.0001 |
| 10.37 to 11.23 | 0.1417 | 0.1155 | 0.0003 | 0.0002 | 0.0190 | 0.0008 | 0.0059 | 0.0000 |
| 11.23 to 12.10 | 0.1172 | 0.1036 | 0.0002 | 0.0002 | 0.0066 | 0.0002 | 0.0063 | 0.0000 |
| 12.10 to 12.96 | 0.0936 | 0.0854 | 0.0002 | 0.0001 | 0.0040 | 0.0001 | 0.0038 | 0.0000 |
| 12.96 to 13.83 | 0.0818 | 0.0760 | 0.0001 | 0.0000 | 0.0029 | 0.0001 | 0.0027 | 0.0000 |
| 13.83 to 14.69 | 0.1055 | 0.1001 | 0.0001 | 0.0001 | 0.0029 | 0.0001 | 0.0022 | 0.0000 |
| 14.69 to 15.55 | 0.0842 | 0.0815 | 0.0001 | 0.0001 | 0.0010 | 0.0003 | 0.0012 | 0.0000 |
| 15.55 to 16.42 | 0.0784 | 0.0757 | 0.0000 | 0.0000 | 0.0006 | 0.0001 | 0.0019 | 0.0000 |
| 16.42 to 17.28 | 0.0683 | 0.0654 | 0.0000 | 0.0000 | 0.0007 | 0.0002 | 0.0020 | 0.0000 |
| 17.28 to 18.15 | 0.0901 | 0.0851 | 0.0000 | 0.0000 | 0.0006 | 0.0022 | 0.0022 | 0.0000 |
| 18.15 to 19.01 | 0.0708 | 0.0676 | 0.0000 | 0.0000 | 0.0003 | 0.0004 | 0.0024 | 0.0000 |
| 19.01 to 19.87 | 0.0352 | 0.0330 | 0.0000 | 0.0000 | 0.0002 | 0.0001 | 0.0019 | 0.0000 |
| 19.87 to 20.74 | 0.0443 | 0.0414 | 0.0000 | 0.0000 | 0.0004 | 0.0001 | 0.0024 | 0.0000 |
| 20.74 to 21.60 | 0.0377 | 0.0351 | 0.0000 | 0.0000 | 0.0005 | 0.0001 | 0.0020 | 0.0000 |
| 21.60 to 22.47 | 0.0045 | 0.0041 | 0.0000 | 0.0000 | 0.0001 | 0.0000 | 0.0002 | 0.0000 |
| 22.47 to 23.33 | 0.0369 | 0.0358 | 0.0000 | 0.0000 | 0.0002 | 0.0000 | 0.0008 | 0.0000 |
| 23.33 to 24.20 | 0.0716 | 0.0698 | 0.0000 | 0.0000 | 0.0004 | 0.0000 | 0.0013 | 0.0000 |
| 24.20 to 25.06 | 0.0106 | 0.0103 | 0.0000 | 0.0000 | 0.0000 | 0.0000 | 0.0002 | 0.0000 |
| 25.06 to 25.92 | 0.0238 | 0.0228 | 0.0000 | 0.0000 | 0.0001 | 0.0005 | 0.0004 | 0.0000 |

#### Heat capacity and entropy

With x = hν/kT, a mode adds k·x²eˣ/(eˣ − 1)² to the heat capacity, k[x/(eˣ − 1) − ln(1 − e⁻ˣ)] to the entropy, and hν/2 + kT ln(1 − e⁻ˣ) to the free energy. These are averaged over the mesh, and given per atom. The mean square frequency is 132.51 THz², which corresponds to a Debye temperature of (h/k)·√(5⟨ν²⟩/3) = 713 K.

| T (K) | Free energy (meV) | Energy (meV) | Entropy (k) | Cv (k) | Cv (J/(g K)) |
| --- | --- | --- | --- | --- | --- |
| 0 | 60.82 | 60.82 | 0.0000 | 0.0000 | 0.0000 |
| 30 | 60.74 | 61.00 | 0.1007 | 0.2022 | 0.0309 |
| 40 | 60.62 | 61.22 | 0.1751 | 0.3226 | 0.0493 |
| 50 | 60.43 | 61.56 | 0.2608 | 0.4521 | 0.0691 |
| 75 | 59.61 | 62.89 | 0.5068 | 0.7816 | 0.1195 |
| 100 | 58.23 | 64.91 | 0.7743 | 1.0872 | 0.1663 |
| 125 | 56.27 | 67.54 | 1.0464 | 1.3555 | 0.2073 |
| 150 | 53.73 | 70.72 | 1.3145 | 1.5857 | 0.2425 |
| 200 | 46.95 | 78.37 | 1.8229 | 1.9457 | 0.2975 |
| 250 | 38.08 | 87.33 | 2.2861 | 2.2004 | 0.3365 |
| 300 | 27.32 | 97.23 | 2.7041 | 2.3810 | 0.3641 |
| 350 | 14.84 | 107.78 | 3.0815 | 2.5109 | 0.3840 |
| 400 | 0.82 | 118.81 | 3.4233 | 2.6060 | 0.3985 |
| 450 | −14.62 | 130.20 | 3.7345 | 2.6771 | 0.4094 |
| 500 | −31.33 | 141.86 | 4.0195 | 2.7312 | 0.4177 |
| 600 | −68.20 | 165.74 | 4.5246 | 2.8063 | 0.4291 |
| 700 | −109.11 | 190.15 | 4.9611 | 2.8544 | 0.4365 |
| 800 | −153.55 | 214.89 | 5.3445 | 2.8868 | 0.4414 |
| 900 | −201.10 | 239.87 | 5.6859 | 2.9096 | 0.4449 |
| 1000 | −251.45 | 265.02 | 5.9934 | 2.9262 | 0.4475 |

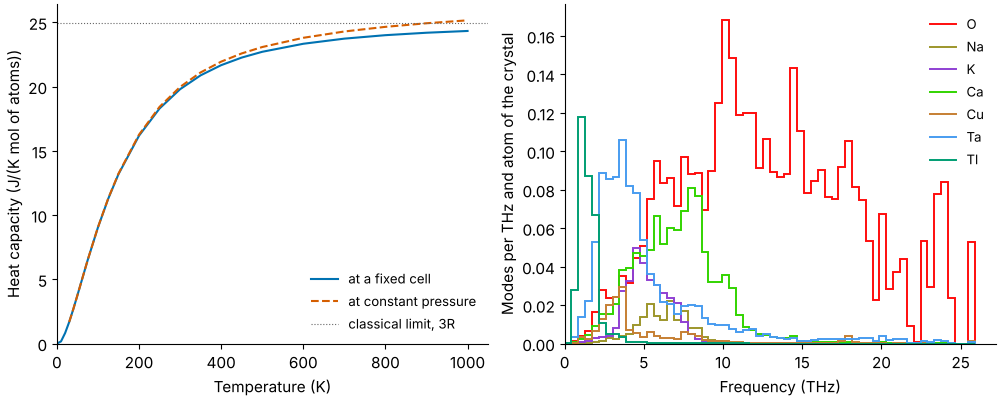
The lattice's heat capacity in S98 (left), and the density of the phonons from which it comes, divided among the elements by their shares of each mode's kinetic energy (right).

#### Stiffness

The cell was strained by ±0.6% in each of the six Voigt directions, with shears as engineering strains, and its atoms were relaxed each time. x, y and z are the Cartesian axes in which the conventional cell's unit vectors are a = (1.000, 0.000, 0.000), b = (−0.002, 1.000, 0.000), c = (−0.006, −0.493, 0.870). Stresses are in GPa, and positive in tension.

| Strain | xx | yy | zz | yz | xz | xy | Energy (meV/atom) | Largest shift (Å) |
| --- | --- | --- | --- | --- | --- | --- | --- | --- |
| +xx | 1.220 | 0.372 | 0.385 | 0.013 | 0.059 | −0.018 | 0.310 | 0.016 |
| −xx | −1.278 | −0.388 | −0.400 | −0.013 | −0.060 | 0.020 | 0.323 | 0.015 |
| +yy | 0.371 | 1.050 | 0.418 | 0.010 | −0.012 | −0.018 | 0.266 | 0.013 |
| −yy | −0.390 | −1.082 | −0.430 | −0.009 | 0.013 | 0.021 | 0.274 | 0.013 |
| +zz | 0.383 | 0.415 | 1.094 | 0.016 | 0.047 | −0.007 | 0.277 | 0.021 |
| −zz | −0.402 | −0.433 | −1.121 | −0.017 | −0.051 | 0.007 | 0.284 | 0.021 |
| +yz | 0.012 | 0.009 | 0.013 | 0.314 | 0.011 | −0.005 | 0.082 | 0.010 |
| −yz | −0.015 | −0.009 | −0.020 | −0.314 | −0.010 | 0.006 | 0.082 | 0.010 |
| +xz | 0.057 | −0.014 | 0.047 | 0.010 | 0.353 | −0.016 | 0.092 | 0.013 |
| −xz | −0.062 | 0.011 | −0.051 | −0.011 | −0.351 | 0.017 | 0.091 | 0.013 |
| +xy | −0.022 | −0.022 | −0.009 | −0.006 | −0.016 | 0.310 | 0.081 | 0.016 |
| −xy | 0.016 | 0.017 | 0.005 | 0.005 | 0.017 | −0.309 | 0.080 | 0.017 |

Each column of the stiffness is the difference between two such stresses over 0.012. So C₁₁ = (1.220 − (−1.278))/0.012 = 208.2 GPa. Making the matrix symmetric and giving it the relaxed structure's symmetry changes no entry by more than 0.1 GPa.

| C (GPa) | xx | yy | zz | yz | xz | xy |
| --- | --- | --- | --- | --- | --- | --- |
| xx | 208.2 | 63.4 | 65.4 | 2.2 | 9.9 | −3.1 |
| yy | 63.4 | 177.6 | 70.6 | 1.6 | −2.1 | −3.3 |
| zz | 65.4 | 70.6 | 184.6 | 2.7 | 8.2 | −1.2 |
| yz | 2.2 | 1.6 | 2.7 | 52.3 | 1.8 | −1.0 |
| xz | 9.9 | −2.1 | 8.2 | 1.8 | 58.6 | −2.8 |
| xy | −3.1 | −3.3 | −1.2 | −1.0 | −2.8 | 51.5 |

Its least eigenvalue is 50.3 GPa, so it resists every strain. Its inverse is the compliance S, and one over the sum of S's upper left nine entries is the static bulk modulus under even pressure, 106.8 GPa.

#### Grüneisen parameters

The force constants were calculated again in each of the twelve strained cells. A mode with eigenvector e and angular frequency ω then has γᵢ = −⟨e|∂D/∂εᵢ|e⟩/(2ω²) = −∂ln ω/∂εᵢ, where D is the dynamical matrix, and its volume parameter is the mean of γ along x, y and z. The optical modes at Γ are these. Modes within 0.005 THz share their mean. No separate long-range electric term is added to the phonons, so the splitting of longitudinal from transverse optical modes is missing at Γ and rough near it.

| Mode | THz | Mostly | γ xx | γ yy | γ zz | γ volume |
| --- | --- | --- | --- | --- | --- | --- |
| 4 | 0.64 | Tl 81% | −2.24 | 0.48 | −5.20 | −2.32 |
| 5 | 1.01 | Tl 94% | 0.77 | 10.91 | 5.10 | 5.59 |
| 6 | 1.41 | Tl 85% | 1.22 | 3.96 | 3.41 | 2.86 |
| 7 | 1.55 | Tl 83% | 1.31 | 4.86 | 3.56 | 3.24 |
| 8 | 1.77 | Tl 70% | 0.97 | 2.31 | 3.44 | 2.24 |
| 9 | 2.10 | Tl 87% | 2.84 | −0.48 | −0.25 | 0.70 |
| 10 | 2.33 | Ta 49% | −0.25 | 0.31 | 0.72 | 0.26 |
| 11 | 2.63 | Ta 56% | 0.04 | 1.05 | 0.29 | 0.46 |
| 12 | 2.82 | Ta 67% | 0.76 | 1.19 | 0.96 | 0.97 |
| 13 | 2.86 | Ta 56% | 0.89 | 0.75 | 0.81 | 0.82 |
| 14 | 2.90 | Ta 65% | 0.59 | 1.06 | 0.97 | 0.87 |
| 15 | 3.04 | Ta 67% | 0.86 | 1.45 | 1.01 | 1.11 |
| 16 | 3.13 | Ta 64% | 0.05 | 0.69 | 1.37 | 0.70 |
| 17 | 3.20 | Ta 45% | 0.64 | 1.03 | 0.43 | 0.70 |
| 18 | 3.29 | Ta 54% | 0.13 | 0.96 | 0.73 | 0.61 |
| 19 | 3.49 | Ta 52% | 1.11 | 1.25 | 0.63 | 1.00 |
| 20 | 3.58 | Ta 43% | 1.63 | 0.85 | 0.97 | 1.15 |
| 21 | 3.65 | Ta 49% | 1.55 | 0.91 | 0.97 | 1.14 |
| 22 | 3.75 | Ta 49% | 1.32 | 0.83 | 1.00 | 1.05 |
| 23 | 3.88 | K 35% | 1.66 | 1.00 | 1.17 | 1.28 |
| 24 | 3.94 | Ta 33% | 1.32 | 1.23 | 0.90 | 1.15 |
| 25 | 4.17 | Ca 36% | 2.23 | 1.31 | 1.05 | 1.53 |
| 26 | 4.24 | K 42% | 2.08 | 1.52 | 0.83 | 1.48 |
| 27 | 4.42 | K 31% | 1.39 | 0.82 | 0.40 | 0.87 |
| 28 | 4.56 | Ta 45% | 0.84 | 0.74 | 0.61 | 0.73 |
| 29 | 4.69 | Ca 32% | 1.49 | 1.46 | 0.86 | 1.27 |
| 30 | 4.72 | Ta 27% | 1.45 | 1.26 | 1.45 | 1.39 |
| 31 | 4.82 | Ta 40% | 0.99 | 1.15 | 0.61 | 0.92 |
| 32 | 4.96 | Na 26% | 2.13 | 1.24 | 1.15 | 1.51 |
| 33 | 4.99 | Ta 35% | 1.59 | 1.06 | 0.79 | 1.15 |
| 34 | 5.10 | O 29% | 1.78 | 1.00 | 0.99 | 1.26 |
| 35 | 5.21 | O 36% | 0.52 | 0.80 | 0.65 | 0.66 |
| 36 | 5.30 | Ca 34% | 1.52 | 0.69 | 0.68 | 0.96 |
| 37 | 5.49 | O 39% | 0.41 | 0.81 | 0.78 | 0.66 |
| 38 | 5.59 | O 35% | 0.98 | 0.68 | 0.93 | 0.86 |
| 39 | 5.66 | Ta 27% | 1.49 | 0.99 | 0.68 | 1.05 |
| 40 | 5.76 | O 32% | 0.56 | 1.27 | 0.52 | 0.78 |
| 41 | 5.98 | O 44% | 0.27 | 0.97 | 0.75 | 0.66 |
| 42 | 6.04 | O 53% | 0.93 | 1.09 | 0.75 | 0.93 |
| 43 | 6.13 | O 47% | 0.75 | 1.21 | 0.92 | 0.96 |
| 44 | 6.27 | O 62% | 0.98 | 0.75 | 0.65 | 0.80 |
| 45 | 6.39 | O 48% | 1.09 | 0.74 | 0.90 | 0.91 |
| 46 | 6.46 | O 44% | 1.88 | 0.77 | 0.97 | 1.21 |
| 47 | 6.55 | O 55% | 1.30 | 0.35 | 0.78 | 0.81 |
| 48 | 6.57 | O 37% | 2.70 | 0.45 | 0.66 | 1.27 |
| 49 | 6.80 | O 63% | 0.84 | 1.00 | 1.16 | 1.00 |
| 50 | 7.03 | O 48% | 1.35 | 0.47 | 1.15 | 0.99 |
| 51 | 7.14 | O 65% | 1.43 | 0.32 | 0.56 | 0.77 |
| 52 | 7.37 | O 38% | 2.31 | 1.08 | 0.88 | 1.43 |
| 53 | 7.50 | O 44% | 2.11 | 0.99 | 0.61 | 1.24 |
| 54 | 7.56 | O 49% | 2.59 | 1.05 | 0.77 | 1.47 |
| 55 | 7.62 | O 36% | 1.77 | 1.37 | 1.09 | 1.41 |
| 56 | 7.71 | O 37% | 2.45 | 1.00 | 0.86 | 1.44 |
| 57 | 7.94 | Ca 44% | 2.14 | 1.75 | 0.63 | 1.51 |
| 58 | 8.03 | Ca 50% | 1.70 | 1.11 | 1.80 | 1.54 |
| 59 | 8.12 | O 39% | 2.53 | 1.18 | 1.08 | 1.59 |
| 60 | 8.22 | Ca 44% | 2.52 | 1.50 | 1.04 | 1.69 |
| 61 | 8.31 | Ca 45% | 1.92 | 1.34 | 1.14 | 1.47 |
| 62 | 8.32 | O 46% | 2.53 | 1.01 | 1.25 | 1.60 |
| 63 | 8.43 | O 52% | 1.92 | 0.81 | 0.83 | 1.19 |
| 64 | 8.52 | O 45% | 1.96 | 0.96 | 1.26 | 1.39 |
| 65 | 8.69 | O 51% | 1.11 | 1.00 | 1.01 | 1.04 |
| 66 | 8.78 | Ca 47% | 1.46 | 1.36 | 1.05 | 1.29 |
| 67 | 9.02 | O 62% | 1.44 | 1.30 | 1.25 | 1.33 |
| 68 | 9.36 | O 65% | 1.16 | 1.29 | 1.48 | 1.31 |
| 69 | 9.49 | O 68% | 1.43 | 1.87 | 1.14 | 1.48 |
| 70 | 9.77 | O 74% | 1.43 | 1.29 | 1.55 | 1.42 |
| 71 | 9.80 | O 82% | 1.15 | 1.12 | 1.24 | 1.17 |
| 72 | 9.97 | O 73% | 2.47 | 1.77 | 1.13 | 1.79 |
| 73 | 10.02 | O 76% | 2.05 | 1.16 | 1.41 | 1.54 |
| 74 | 10.06 | O 78% | 2.34 | 1.14 | 1.40 | 1.63 |
| 75 | 10.12 | O 73% | 2.16 | 1.41 | 1.28 | 1.62 |
| 76 | 10.25 | O 81% | 1.10 | 1.18 | 1.50 | 1.26 |
| 77 | 10.44 | O 78% | 1.63 | 1.40 | 1.38 | 1.47 |
| 78 | 10.64 | O 83% | 1.51 | 1.27 | 0.97 | 1.25 |
| 79 | 10.70 | O 82% | 1.64 | 0.72 | 1.20 | 1.19 |
| 80 | 10.77 | O 83% | 1.77 | 1.49 | 1.00 | 1.42 |
| 81 | 10.84 | O 79% | 1.43 | 1.43 | 1.24 | 1.36 |
| 82 | 10.95 | O 81% | 1.55 | 1.16 | 1.25 | 1.32 |
| 83 | 11.10 | O 83% | 0.82 | 0.89 | 0.95 | 0.89 |
| 84 | 11.39 | O 82% | 1.08 | 1.22 | 1.02 | 1.11 |
| 85 | 11.47 | O 87% | 1.56 | 0.87 | 0.85 | 1.09 |
| 86 | 11.64 | O 88% | 1.20 | 0.83 | 0.77 | 0.94 |
| 87 | 11.84 | O 88% | 1.46 | 0.67 | 1.15 | 1.09 |
| 88 | 12.04 | O 86% | 1.38 | 1.06 | 0.98 | 1.14 |
| 89 | 12.21 | O 89% | 0.89 | 0.94 | 0.96 | 0.93 |
| 90 | 12.45 | O 93% | 1.06 | 0.97 | 0.93 | 0.98 |
| 91 | 12.62 | O 90% | 0.86 | 0.81 | 1.04 | 0.90 |
| 92 | 13.02 | O 92% | 0.81 | 0.76 | 1.01 | 0.86 |
| 93 | 13.30 | O 93% | 1.03 | 0.59 | 0.77 | 0.80 |
| 94 | 13.61 | O 91% | 1.07 | 0.95 | 1.02 | 1.01 |
| 95 | 13.88 | O 96% | 1.12 | 0.99 | 0.81 | 0.97 |
| 96 | 14.26 | O 95% | 1.02 | 0.76 | 0.69 | 0.82 |
| 97 | 14.43 | O 96% | 1.07 | 0.68 | 0.77 | 0.84 |
| 98 | 14.69 | O 95% | 1.10 | 0.72 | 0.78 | 0.87 |
| 99 | 14.86 | O 97% | 1.17 | 0.68 | 0.67 | 0.84 |
| 100 | 14.92 | O 98% | 1.03 | 0.59 | 0.86 | 0.83 |
| 101 | 15.16 | O 97% | 0.90 | 0.82 | 0.84 | 0.85 |
| 102 | 15.29 | O 97% | 0.79 | 1.02 | 1.26 | 1.02 |
| 103 | 15.57 | O 98% | 0.73 | 1.38 | 1.23 | 1.11 |
| 104 | 15.90 | O 98% | 0.84 | 1.48 | 1.35 | 1.22 |
| 105 | 16.10 | O 97% | 0.54 | 1.36 | 0.91 | 0.93 |
| 106 | 16.29 | O 97% | 0.93 | 0.82 | 1.23 | 0.99 |
| 107 | 16.62 | O 95% | 0.95 | 1.28 | 0.74 | 0.99 |
| 108 | 16.98 | O 97% | 0.56 | 0.80 | 0.99 | 0.78 |
| 109 | 17.22 | O 96% | 0.57 | 0.66 | 1.24 | 0.82 |
| 110 | 17.45 | O 96% | 0.91 | 0.46 | 0.95 | 0.77 |
| 111 | 17.73 | O 97% | 0.45 | 0.73 | 0.87 | 0.68 |
| 112 | 18.01 | O 90% | 0.91 | 0.20 | 0.96 | 0.69 |
| 113 | 18.19 | O 97% | 0.34 | 0.76 | 0.62 | 0.58 |
| 114 | 18.43 | O 96% | 0.47 | 0.81 | 0.78 | 0.68 |
| 115 | 18.76 | O 96% | 0.42 | 0.95 | 0.82 | 0.73 |
| 116 | 19.26 | O 93% | 0.74 | 0.93 | 0.67 | 0.78 |
| 117 | 19.50 | O 94% | 0.63 | 0.85 | 0.60 | 0.69 |
| 118 | 19.89 | O 93% | 0.80 | 0.48 | 0.42 | 0.57 |
| 119 | 20.37 | O 94% | 0.79 | 0.26 | 0.53 | 0.53 |
| 120 | 21.21 | O 94% | 0.79 | 0.24 | 0.41 | 0.48 |
| 121 | 22.67 | O 97% | 0.52 | 0.44 | 0.67 | 0.54 |
| 122 | 23.31 | O 98% | 0.47 | 0.88 | 0.36 | 0.57 |
| 123 | 23.43 | O 98% | 0.54 | 0.57 | 0.68 | 0.60 |
| 124 | 23.84 | O 98% | 0.61 | 0.80 | 0.51 | 0.64 |
| 125 | 24.11 | O 98% | 0.60 | 0.25 | 0.71 | 0.52 |
| 126 | 25.72 | O 96% | 1.05 | 0.35 | 0.88 | 0.76 |

Over the whole mesh, with the branches numbered by frequency at each wave vector:

| Branch | Range (THz) | Mean γ | Its standard deviation | Heat capacity at 300 K (k) | Mostly |
| --- | --- | --- | --- | --- | --- |
| 1 | 0.30 to 0.97 | 1.18 | 2.09 | 0.999 | Tl 91% |
| 2 | 0.38 to 1.13 | 3.66 | 1.15 | 0.998 | Tl 85% |
| 3 | 0.58 to 1.33 | 2.62 | 0.86 | 0.997 | Tl 77% |
| 4 | 0.77 to 1.45 | 2.49 | 0.75 | 0.996 | Tl 74% |
| 5 | 1.02 to 1.72 | 2.00 | 0.67 | 0.995 | Tl 70% |
| 6 | 1.42 to 1.96 | 1.20 | 0.98 | 0.993 | Tl 50% |
| 7 | 1.57 to 2.16 | 1.21 | 0.67 | 0.992 | Tl 40% |
| 8 | 1.79 to 2.27 | 0.92 | 0.40 | 0.991 | Ta 41% |
| 9 | 2.03 to 2.43 | 0.73 | 0.25 | 0.990 | Ta 43% |
| 10 | 2.11 to 2.54 | 0.73 | 0.22 | 0.988 | Ta 52% |
| 11 | 2.19 to 2.75 | 0.67 | 0.19 | 0.987 | Ta 55% |
| 12 | 2.26 to 2.84 | 0.72 | 0.19 | 0.986 | Ta 55% |
| 13 | 2.49 to 2.91 | 0.78 | 0.21 | 0.984 | Ta 55% |
| 14 | 2.80 to 3.06 | 0.75 | 0.16 | 0.982 | Ta 55% |
| 15 | 2.98 to 3.25 | 0.71 | 0.15 | 0.980 | Ta 55% |
| 16 | 3.10 to 3.36 | 0.67 | 0.14 | 0.978 | Ta 56% |
| 17 | 3.22 to 3.48 | 0.82 | 0.13 | 0.976 | Ta 41% |
| 18 | 3.35 to 3.58 | 0.85 | 0.17 | 0.974 | Ta 42% |
| 19 | 3.50 to 3.74 | 0.88 | 0.19 | 0.973 | Ta 45% |
| 20 | 3.58 to 3.84 | 0.98 | 0.21 | 0.971 | Ta 44% |
| 21 | 3.66 to 3.93 | 1.15 | 0.25 | 0.970 | Ta 43% |
| 22 | 3.75 to 4.01 | 1.19 | 0.24 | 0.968 | Ta 43% |
| 23 | 3.83 to 4.20 | 1.20 | 0.21 | 0.967 | Ta 43% |
| 24 | 3.96 to 4.35 | 1.13 | 0.19 | 0.965 | Ta 44% |
| 25 | 4.07 to 4.47 | 1.15 | 0.15 | 0.962 | Ta 41% |
| 26 | 4.24 to 4.53 | 1.13 | 0.17 | 0.961 | Ta 35% |
| 27 | 4.32 to 4.59 | 1.22 | 0.21 | 0.959 | Ta 34% |
| 28 | 4.48 to 4.71 | 1.12 | 0.13 | 0.957 | Ta 32% |
| 29 | 4.56 to 4.77 | 1.17 | 0.17 | 0.955 | Ta 30% |
| 30 | 4.66 to 4.99 | 1.12 | 0.18 | 0.953 | Ta 30% |
| 31 | 4.77 to 5.12 | 1.13 | 0.20 | 0.950 | Ta 28% |
| 32 | 4.84 to 5.19 | 1.21 | 0.17 | 0.948 | Ta 25% |
| 33 | 4.94 to 5.28 | 1.17 | 0.20 | 0.946 | O 26% |
| 34 | 5.04 to 5.41 | 1.10 | 0.22 | 0.944 | O 30% |
| 35 | 5.16 to 5.53 | 1.14 | 0.23 | 0.942 | O 30% |
| 36 | 5.25 to 5.63 | 1.10 | 0.22 | 0.940 | O 34% |
| 37 | 5.35 to 5.74 | 0.99 | 0.24 | 0.937 | O 37% |
| 38 | 5.47 to 5.84 | 0.88 | 0.21 | 0.935 | O 39% |
| 39 | 5.56 to 5.95 | 0.90 | 0.18 | 0.932 | O 38% |
| 40 | 5.67 to 6.06 | 0.91 | 0.17 | 0.930 | O 38% |
| 41 | 5.73 to 6.10 | 0.90 | 0.16 | 0.928 | O 40% |
| 42 | 5.81 to 6.17 | 0.89 | 0.15 | 0.926 | O 42% |
| 43 | 5.97 to 6.29 | 0.98 | 0.23 | 0.923 | O 41% |
| 44 | 6.13 to 6.41 | 1.08 | 0.18 | 0.920 | O 43% |
| 45 | 6.28 to 6.51 | 1.08 | 0.13 | 0.917 | O 43% |
| 46 | 6.39 to 6.60 | 1.08 | 0.15 | 0.914 | O 42% |
| 47 | 6.50 to 6.70 | 1.16 | 0.16 | 0.912 | O 37% |
| 48 | 6.58 to 6.85 | 1.16 | 0.15 | 0.909 | O 41% |
| 49 | 6.73 to 7.00 | 1.17 | 0.18 | 0.906 | O 44% |
| 50 | 6.81 to 7.11 | 1.24 | 0.14 | 0.902 | O 37% |
| 51 | 6.90 to 7.26 | 1.24 | 0.17 | 0.899 | O 38% |
| 52 | 7.06 to 7.37 | 1.28 | 0.16 | 0.895 | O 40% |
| 53 | 7.18 to 7.53 | 1.29 | 0.15 | 0.892 | O 42% |
| 54 | 7.34 to 7.59 | 1.27 | 0.13 | 0.889 | O 40% |
| 55 | 7.45 to 7.71 | 1.26 | 0.13 | 0.887 | O 43% |
| 56 | 7.50 to 7.80 | 1.30 | 0.15 | 0.884 | O 47% |
| 57 | 7.62 to 7.96 | 1.28 | 0.18 | 0.880 | O 47% |
| 58 | 7.77 to 8.05 | 1.36 | 0.20 | 0.877 | O 42% |
| 59 | 7.86 to 8.20 | 1.41 | 0.20 | 0.874 | O 43% |
| 60 | 7.96 to 8.30 | 1.47 | 0.19 | 0.870 | Ca 41% |
| 61 | 8.05 to 8.36 | 1.48 | 0.24 | 0.867 | Ca 43% |
| 62 | 8.20 to 8.49 | 1.37 | 0.17 | 0.864 | O 44% |
| 63 | 8.36 to 8.59 | 1.38 | 0.11 | 0.860 | O 46% |
| 64 | 8.47 to 8.74 | 1.38 | 0.15 | 0.856 | O 48% |
| 65 | 8.59 to 8.85 | 1.27 | 0.10 | 0.852 | O 45% |
| 66 | 8.75 to 9.06 | 1.23 | 0.12 | 0.846 | O 54% |
| 67 | 8.91 to 9.40 | 1.29 | 0.15 | 0.839 | O 63% |
| 68 | 9.08 to 9.51 | 1.27 | 0.13 | 0.834 | O 67% |
| 69 | 9.19 to 9.59 | 1.23 | 0.13 | 0.830 | O 69% |
| 70 | 9.46 to 9.79 | 1.29 | 0.14 | 0.824 | O 71% |
| 71 | 9.62 to 9.94 | 1.36 | 0.18 | 0.819 | O 72% |
| 72 | 9.76 to 10.04 | 1.43 | 0.18 | 0.815 | O 77% |
| 73 | 9.89 to 10.11 | 1.55 | 0.16 | 0.811 | O 79% |
| 74 | 9.97 to 10.20 | 1.47 | 0.15 | 0.809 | O 79% |
| 75 | 10.11 to 10.31 | 1.50 | 0.09 | 0.805 | O 78% |
| 76 | 10.24 to 10.44 | 1.49 | 0.11 | 0.800 | O 77% |
| 77 | 10.37 to 10.57 | 1.45 | 0.08 | 0.796 | O 80% |
| 78 | 10.54 to 10.71 | 1.32 | 0.10 | 0.790 | O 79% |
| 79 | 10.60 to 10.89 | 1.25 | 0.10 | 0.787 | O 80% |
| 80 | 10.74 to 11.01 | 1.26 | 0.13 | 0.783 | O 82% |
| 81 | 10.85 to 11.17 | 1.18 | 0.12 | 0.777 | O 85% |
| 82 | 10.94 to 11.37 | 1.13 | 0.11 | 0.771 | O 86% |
| 83 | 11.17 to 11.50 | 1.07 | 0.08 | 0.765 | O 87% |
| 84 | 11.38 to 11.68 | 1.01 | 0.11 | 0.759 | O 88% |
| 85 | 11.55 to 11.81 | 0.99 | 0.13 | 0.753 | O 88% |
| 86 | 11.73 to 12.01 | 1.08 | 0.10 | 0.746 | O 89% |
| 87 | 11.87 to 12.21 | 1.03 | 0.07 | 0.740 | O 90% |
| 88 | 12.10 to 12.57 | 1.04 | 0.08 | 0.731 | O 90% |
| 89 | 12.23 to 12.79 | 1.04 | 0.05 | 0.722 | O 92% |
| 90 | 12.48 to 12.92 | 1.00 | 0.06 | 0.716 | O 92% |
| 91 | 12.70 to 13.28 | 0.98 | 0.07 | 0.708 | O 92% |
| 92 | 13.03 to 13.44 | 0.95 | 0.07 | 0.699 | O 92% |
| 93 | 13.28 to 13.56 | 0.94 | 0.07 | 0.691 | O 93% |
| 94 | 13.46 to 13.81 | 0.93 | 0.06 | 0.683 | O 94% |
| 95 | 13.81 to 14.19 | 0.96 | 0.05 | 0.669 | O 94% |
| 96 | 14.07 to 14.40 | 0.87 | 0.03 | 0.661 | O 95% |
| 97 | 14.25 to 14.59 | 0.87 | 0.03 | 0.654 | O 96% |
| 98 | 14.35 to 14.80 | 0.87 | 0.05 | 0.649 | O 95% |
| 99 | 14.50 to 14.87 | 0.86 | 0.04 | 0.643 | O 96% |
| 100 | 14.65 to 14.96 | 0.83 | 0.02 | 0.638 | O 97% |
| 101 | 14.99 to 15.24 | 0.83 | 0.02 | 0.628 | O 98% |
| 102 | 15.26 to 15.58 | 1.11 | 0.03 | 0.618 | O 96% |
| 103 | 15.59 to 15.95 | 1.06 | 0.06 | 0.604 | O 97% |
| 104 | 15.85 to 16.08 | 1.03 | 0.07 | 0.596 | O 97% |
| 105 | 16.10 to 16.43 | 1.00 | 0.05 | 0.587 | O 97% |
| 106 | 16.28 to 16.81 | 0.95 | 0.05 | 0.576 | O 96% |
| 107 | 16.46 to 17.10 | 0.96 | 0.06 | 0.568 | O 96% |
| 108 | 16.88 to 17.27 | 0.87 | 0.04 | 0.556 | O 96% |
| 109 | 17.19 to 17.57 | 0.74 | 0.05 | 0.545 | O 95% |
| 110 | 17.47 to 17.76 | 0.68 | 0.05 | 0.535 | O 96% |
| 111 | 17.70 to 18.09 | 0.69 | 0.08 | 0.527 | O 94% |
| 112 | 18.01 to 18.20 | 0.68 | 0.04 | 0.519 | O 94% |
| 113 | 18.17 to 18.49 | 0.67 | 0.05 | 0.513 | O 96% |
| 114 | 18.32 to 18.78 | 0.63 | 0.05 | 0.502 | O 96% |
| 115 | 18.61 to 19.18 | 0.73 | 0.04 | 0.493 | O 95% |
| 116 | 19.02 to 19.60 | 0.76 | 0.04 | 0.479 | O 94% |
| 117 | 19.51 to 20.18 | 0.66 | 0.06 | 0.457 | O 94% |
| 118 | 19.93 to 20.46 | 0.58 | 0.06 | 0.445 | O 93% |
| 119 | 20.37 to 21.33 | 0.62 | 0.09 | 0.425 | O 93% |
| 120 | 21.14 to 22.19 | 0.48 | 0.05 | 0.407 | O 94% |
| 121 | 22.64 to 22.82 | 0.53 | 0.01 | 0.368 | O 97% |
| 122 | 23.28 to 23.39 | 0.57 | 0.01 | 0.350 | O 98% |
| 123 | 23.42 to 23.69 | 0.62 | 0.03 | 0.343 | O 97% |
| 124 | 23.76 to 23.88 | 0.60 | 0.02 | 0.336 | O 98% |
| 125 | 24.08 to 24.27 | 0.50 | 0.02 | 0.326 | O 98% |
| 126 | 25.72 to 25.92 | 0.75 | 0.01 | 0.284 | O 96% |

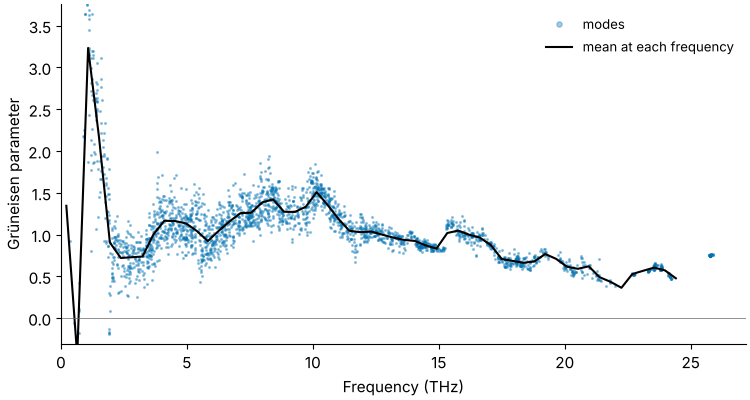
The volume Grüneisen parameters of 2,500 modes of S98 picked at random from the mesh, of which 21 lie outside the plot. A positive one softens as the crystal swells. Modes with a negative one hold 0.5% of the heat capacity at 300 K.

#### Expansion to first order

Warming at a fixed cell builds up a thermal pressure, positive in compression, whose slope with temperature is Σ c·γᵢ/V over the modes, where c is a mode's heat capacity. Letting the cell yield turns that into α = S·Σ c·γ/V. At 300 K, Cv = 2.3810 k per atom and V = 13.464 Å³ per atom, so Cv/V = 2.4417 MPa/K.

| Direction | γ, weighted by heat capacity | Thermal pressure's slope (MPa/K) | α (10⁻⁶/K) |
| --- | --- | --- | --- |
| xx | 1.296 | 3.165 | 10.76 |
| yy | 1.119 | 2.732 | 9.28 |
| zz | 0.974 | 2.378 | 5.67 |
| yz | −0.012 | −0.030 | −1.48 |
| xz | −0.017 | −0.041 | −2.90 |
| xy | −0.007 | −0.017 | 0.86 |

The first three add up to a volume coefficient of 25.7×10⁻⁶/K, and the shears are engineering strains. The tensor's principal values are 5.2, 9.2, 11.3×10⁻⁶/K. Zero-point motion alone swells the static cell by 0.65% in volume. The heat capacity at constant pressure adds T·V·α·C·α, which is 0.0214 k per atom at 300 K.

| T (K) | γ = αBV/Cv | α along a (10⁻⁶/K) | along b | along c | α volume | Volume over the static one (%) | Cp (J/(K mol of atoms)) |
| --- | --- | --- | --- | --- | --- | --- | --- |
| 30 | 1.608 | 0.31 | 2.28 | 0.86 | 3.12 | 0.654 | 1.682 |
| 40 | 1.423 | 0.74 | 2.86 | 1.31 | 4.41 | 0.658 | 2.683 |
| 50 | 1.325 | 1.32 | 3.36 | 1.73 | 5.75 | 0.663 | 3.760 |
| 75 | 1.233 | 3.07 | 4.48 | 2.70 | 9.25 | 0.681 | 6.505 |
| 100 | 1.206 | 4.78 | 5.44 | 3.56 | 12.58 | 0.709 | 9.054 |
| 125 | 1.191 | 6.23 | 6.27 | 4.32 | 15.49 | 0.744 | 11.297 |
| 150 | 1.178 | 7.39 | 6.97 | 4.97 | 17.93 | 0.786 | 13.228 |
| 200 | 1.156 | 9.04 | 8.04 | 5.99 | 21.58 | 0.885 | 16.261 |
| 250 | 1.138 | 10.08 | 8.77 | 6.70 | 24.04 | 1.000 | 18.425 |
| 300 | 1.125 | 10.76 | 9.28 | 7.20 | 25.71 | 1.124 | 19.975 |
| 350 | 1.115 | 11.23 | 9.63 | 7.56 | 26.89 | 1.256 | 21.103 |
| 400 | 1.108 | 11.56 | 9.89 | 7.82 | 27.73 | 1.393 | 21.943 |
| 450 | 1.103 | 11.80 | 10.08 | 8.01 | 28.35 | 1.533 | 22.581 |
| 500 | 1.099 | 11.98 | 10.22 | 8.16 | 28.82 | 1.676 | 23.079 |
| 600 | 1.094 | 12.23 | 10.42 | 8.36 | 29.46 | 1.968 | 23.798 |
| 700 | 1.090 | 12.38 | 10.54 | 8.49 | 29.87 | 2.264 | 24.290 |
| 800 | 1.088 | 12.48 | 10.63 | 8.57 | 30.14 | 2.565 | 24.650 |
| 900 | 1.086 | 12.56 | 10.68 | 8.63 | 30.33 | 2.867 | 24.930 |
| 1000 | 1.085 | 12.61 | 10.73 | 8.68 | 30.47 | 3.171 | 25.158 |

Under 30 K the mesh is too coarse for the few modes that count.

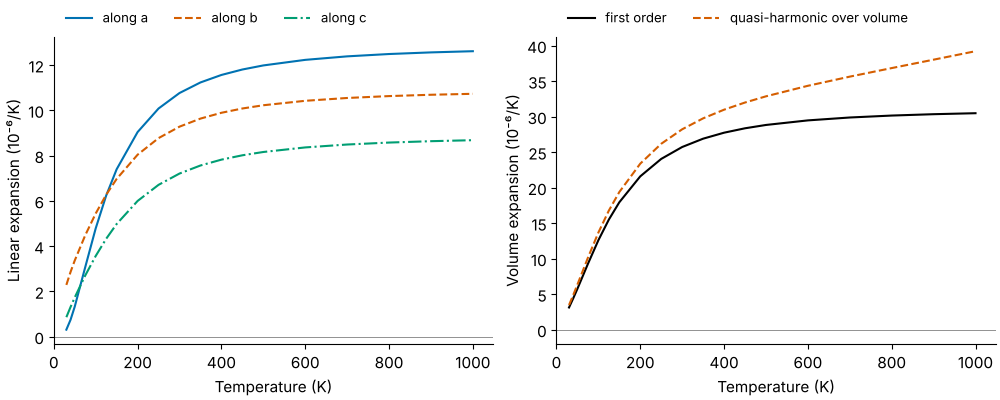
The coefficients of thermal expansion of S98, along the conventional cell's axes to first order (left) and of its volume (right). The quasi-harmonic curve ends where its least free energy leaves the volumes in the fit, or at 1,000 K.

#### The quasi-harmonic approximation over volume

At each of these volumes the cell's shape and the atoms were relaxed in the static potential, and the phonons were calculated again. Energies are in meV per atom, the static one being measured from the static minimum.

| Change (%) | Volume (Å³/atom) | Static energy | Static pressure (GPa) | Lowest mode (THz) | Mean (THz) | Phonons' free energy at 0 K | 300 K | 600 K | 900 K | In the fit |
| --- | --- | --- | --- | --- | --- | --- | --- | --- | --- | --- |
| −3.5 | 12.992 | 5.87 | 4.122 | 0.31 | 10.145 | 62.93 | 30.87 | −62.03 | −192.14 | yes |
| −2.0 | 13.194 | 1.86 | 2.259 | 0.31 | 9.995 | 62.01 | 29.33 | −64.70 | −196.02 | yes |
| −1.0 | 13.329 | 0.46 | 1.099 | 0.31 | 9.898 | 61.40 | 28.31 | −66.47 | −198.58 | yes |
| 0.0 | 13.464 | 0.00 | 0.000 | 0.31 | 9.804 | 60.82 | 27.32 | −68.20 | −201.10 | yes |
| 1.0 | 13.598 | 0.44 | −1.039 | 0.30 | 9.710 | 60.24 | 26.30 | −69.99 | −203.72 | yes |
| 2.0 | 13.733 | 1.73 | −2.017 | 0.30 | 9.617 | 59.66 | 25.28 | −71.78 | −206.33 | yes |
| 3.5 | 13.935 | 5.14 | −3.376 | 0.28 | 9.482 | 58.82 | 23.69 | −74.62 | −210.49 | yes |
| 5.0 | 14.137 | 10.19 | −4.612 | 0.27 | 9.353 | 58.02 | 22.18 | −77.31 | −214.43 | yes |
| 7.0 | 14.406 | 19.20 | −6.074 | 0.25 | 9.189 | 57.01 | 20.15 | −80.98 | −219.82 | yes |
| 9.5 | 14.743 | 33.62 | −7.596 | 0.23 | 9.002 | 55.85 | 17.68 | −85.50 | −226.47 | yes |

The static energy is fitted by a third-order Birch–Murnaghan curve, which gives the calculated pressures within 0.06 GPa, and the phonons' free energy by a parabola, which misses it at 300 K by at most 0.036 meV per atom. Their sum F is least at the equilibrium volume. There B = V·∂²F/∂V², α = (∂s/∂V)/B with s the entropy, and Cp = Cv + T·V·B·α².

| T (K) | Volume (Å³/atom) | B (GPa) | α volume (10⁻⁶/K) | The same to first order | Cp (J/(K mol of atoms)) |
| --- | --- | --- | --- | --- | --- |
| 0 | 13.5507 | 104.9 | 0.0 | 0.0 | 0.000 |
| 50 | 13.5525 | 104.7 | 6.3 | 5.8 | 3.802 |
| 75 | 13.5551 | 104.5 | 10.1 | 9.3 | 6.571 |
| 100 | 13.5590 | 104.2 | 13.7 | 12.6 | 9.137 |
| 125 | 13.5643 | 103.8 | 16.8 | 15.5 | 11.391 |
| 150 | 13.5704 | 103.4 | 19.4 | 17.9 | 13.327 |
| 200 | 13.5853 | 102.6 | 23.4 | 21.6 | 16.364 |
| 250 | 13.6019 | 101.7 | 26.2 | 24.0 | 18.528 |
| 300 | 13.6207 | 100.7 | 28.2 | 25.7 | 20.079 |
| 350 | 13.6404 | 99.7 | 29.7 | 26.9 | 21.209 |
| 400 | 13.6610 | 98.8 | 31.0 | 27.7 | 22.052 |
| 450 | 13.6824 | 97.8 | 32.0 | 28.3 | 22.696 |
| 500 | 13.7047 | 96.8 | 32.8 | 28.8 | 23.202 |
| 600 | 13.7511 | 94.7 | 34.3 | 29.5 | 23.942 |
| 700 | 13.7993 | 92.7 | 35.6 | 29.9 | 24.465 |
| 800 | 13.8491 | 90.6 | 36.8 | 30.1 | 24.865 |
| 900 | 13.9012 | 88.5 | 38.0 | 30.3 | 25.194 |
| 1000 | 13.9550 | 86.3 | 39.2 | 30.5 | 25.480 |

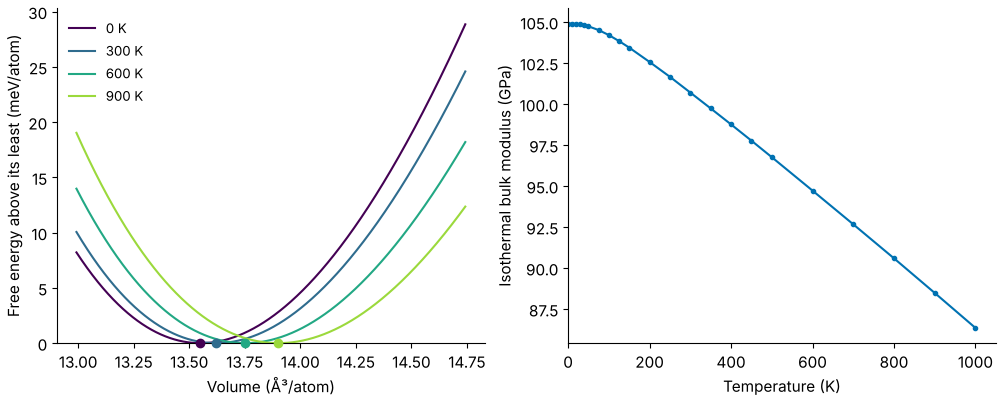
The fitted quasi-harmonic free energy of S98 against volume, each curve measured from its own lowest value, with a dot on each minimum that lies inside the range (left). The bulk modulus is the curvature at the minimum (right).

#### Error bars

The first-order calculation was repeated with a supercell of 1344 atoms, a mesh of 6×6×4 and strains of ±1.0%. Its lowest mode is 0.47 THz. At 300 K the two runs give the following.

| Run | α along a (10⁻⁶/K) | along b | along c | α volume | γ = αBV/Cv | Static B (GPa) | Cp (J/(K mol of atoms)) | Entropy (J/(K mol of atoms)) |
| --- | --- | --- | --- | --- | --- | --- | --- | --- |
| Main | 10.76 | 9.28 | 7.20 | 25.71 | 1.13 | 106.83 | 19.97 | 22.48 |
| Repeated | 10.64 | 9.16 | 7.25 | 25.76 | 1.13 | 106.87 | 19.98 | 22.49 |

The fit over volume was repeated without an outer volume.

| Fit | B (GPa) | α volume (10⁻⁶/K) |
| --- | --- | --- |
| All volumes | 100.69 | 28.21 |
| Without the smallest | 101.27 | 28.09 |
| Without the largest | 100.38 | 28.32 |

The potential was tested against r²SCAN+rVV10 in a cell of 42 atoms of S98, at rest and with every atom moved at random by about 0.06 Å along each axis, one way and then the opposite way. The part of the forces that changes sign is harmonic, and the part that keeps its sign is anharmonic.

| Part | DFT's rms force (eV/Å) | The potential's over DFT's, by least squares | Rms miss |
| --- | --- | --- | --- |
| Harmonic | 1.1158 | 1.01 | 3% |
| Anharmonic | 0.1961 | 0.98 | 4% |

Scaling each set of constants to match DFT gives a further row. The expansion goes as the cubic constants over the square of the harmonic ones, γ as their plain ratio, B as the harmonic ones, and the entropy as −1.5R times their logarithm.

| Value | Source | Arithmetic | Change |
| --- | --- | --- | --- |
| Volume expansion, first order (10⁻⁶/K) | supercell, mesh and strain | 25.76 − 25.71 | 0.05 |
| Volume expansion, first order (10⁻⁶/K) | the two theories | 28.21 − 25.71 | 2.50 |
| Volume expansion, first order (10⁻⁶/K) | the potential against DFT | 25.71 × (1.01²/0.98 − 1) | 1.05 |
| Volume expansion, quasi-harmonic over volume (10⁻⁶/K) | the two theories | 25.71 − 28.21 | −2.50 |
| Volume expansion, quasi-harmonic over volume (10⁻⁶/K) | the fit's range | 28.09 − 28.21 | −0.12 |
| Volume expansion, quasi-harmonic over volume (10⁻⁶/K) | the potential against DFT | 28.21 × (1.01²/0.98 − 1) | 1.15 |
| Grüneisen parameter, αBV/Cv | supercell, mesh and strain | 1.13 − 1.13 | 0.00 |
| Grüneisen parameter, αBV/Cv | the two theories | 2.50 × 0.0438, which is BV/Cv in 10⁶ K | 0.11 |
| Grüneisen parameter, αBV/Cv | the potential against DFT | 1.13 × (1.01/0.98 − 1) | 0.03 |
| Cp (J/(K mol of atoms)) | supercell, mesh and strain | 19.98 − 19.97 | 0.01 |
| Cp (J/(K mol of atoms)) | the expansion's bar | 2 × 2.71/25.71 × 0.18, which is Cp − Cv | 0.04 |
| Vibrational entropy (J/(K mol of atoms)) | supercell, mesh and strain | 22.49 − 22.48 | 0.01 |
| Vibrational entropy (J/(K mol of atoms)) | the potential against DFT | 1.5R × ln 1.01 | 0.12 |
| Static bulk modulus (GPa) | supercell, mesh and strain | 106.87 − 106.83 | 0.04 |
| Static bulk modulus (GPa) | the potential against DFT | 106.83 × (1/1.01 − 1) | −1.06 |
| Bulk modulus, quasi-harmonic over volume (GPa) | the fit's range | 101.27 − 100.69 | 0.58 |
| Bulk modulus, quasi-harmonic over volume (GPa) | the potential against DFT | 100.69 × (1/1.01 − 1) | −1.00 |

A value's bar is the root of the sum of the squares of its changes, and at least one in the last place that is printed.

### The polymorph's values

| At 300 K | Value | Error bar | The bar covers |
| --- | --- | --- | --- |
| Volume expansion, first order (10⁻⁶/K) | 25.7 | ±2.7 | supercell, mesh and strain; the two theories; the potential against DFT |
| Volume expansion, quasi-harmonic over volume (10⁻⁶/K) | 28.2 | ±2.8 | the two theories; the fit's range; the potential against DFT |
| Grüneisen parameter, αBV/Cv | 1.13 | ±0.11 | supercell, mesh and strain; the two theories; the potential against DFT |
| Cp (J/(K mol of atoms)) | 19.97 | ±0.04 | supercell, mesh and strain; the expansion's bar |
| Vibrational entropy (J/(K mol of atoms)) | 22.48 | ±0.12 | supercell, mesh and strain; the potential against DFT |
| Static bulk modulus (GPa) | 106.8 | ±1.1 | supercell, mesh and strain; the potential against DFT |
| Bulk modulus, quasi-harmonic over volume (GPa) | 100.7 | ±1.2 | the fit's range; the potential against DFT |
| Cp (J/(g K)) | 0.367 | ±0.001 | supercell, mesh and strain; the expansion's bar |
| Debye temperature of the hot limit, from the mean square frequency (K) | 713 | not calculated | nothing |

The linear expansion of S98 at 300 K, to first order and in 10⁻⁶/K, is:

| Run | Along a | Along b | Along c | Least principal value | Middle | Greatest |
| --- | --- | --- | --- | --- | --- | --- |
| Main | 10.8 | 9.3 | 7.2 | 5.2 | 9.2 | 11.3 |
| Repeated with other settings | 10.6 | 9.2 | 7.3 | 5.6 | 9.1 | 11.1 |

As a test, six supercells were drawn from the harmonic phonons' own distribution of displacements, with zero-point motion. This is the rms force that the harmonic constants miss in them, as a share of the whole, at the first of 100, 300 and 600 K where it passes 40%. The test's supercell is smaller than the phonons', and has harmonic constants of its own. A large share need not shift an element's mean frequency much.

| T (K) | All atoms of S98 | O | Na | K | Ca | Cu | Ta | Tl |
| --- | --- | --- | --- | --- | --- | --- | --- | --- |
| 300 | 22% | 21% | 26% | 18% | 23% | 31% | 23% | 41% |

No bar covers anharmonicity beyond the quasi-harmonic level or the functional's error. The test against DFT enters only as overall ratios of the forces in a fixed cell, and strains nothing, so the potential's error can be far over these bars, most of all in the bulk modulus. For Tl in S98 41% of the rms force isn't harmonic at 300 K, so that element's motion is rough from there. No separate long-range electric term is added to the phonons, so the splitting of longitudinal from transverse optical modes is missing at Γ and rough near it. Values above room temperature assume that the phase survives.

